# Simulated properties of ZrTa2In3F23, polymorph F2 (part 2 of 3)

The nominal charges in ZrTa2In3F23 are Zr +4, Ta +5, In +3 and F -1. A structure search gave the polymorphs and their orderings their names. “The learned potential” is the interatomic potential of that search. PET-MAD and PET-OMat are open learned potentials, and are named wherever they're used. Our DFT code, like VASP, is a plane-wave DFT code. These logs supplement a report on the compound, whose other calculations supply the inputs that aren't derived here.

F2-1, one ordering of polymorph F2, as partly relaxed in r²SCAN+rVV10 with no U, in fractional coordinates:
P1; a 5.247, b 9.759, c 16.033, α 80.3, β 80.6, γ 87.0
Zr 0.815 0.196 0.665
Zr 0.287 0.670 0.672
Ta 0.068 0.603 0.131
Ta 0.417 0.412 0.372
Ta 0.509 0.121 0.123
Ta 0.920 0.902 0.376
In 0.625 0.439 0.982
In 0.816 0.525 0.544
In 0.212 0.324 0.824
In 0.114 0.971 0.978
In 0.342 0.061 0.535
In 0.695 0.823 0.831
F 0.998 0.786 0.063
F 0.288 0.551 0.024
F 0.495 0.422 0.868
F 0.281 0.126 0.888
F 0.979 0.364 0.937
F 0.797 0.549 0.073
F 0.154 0.423 0.179
F 0.364 0.684 0.146
F 0.166 0.858 0.287
F 0.955 0.719 0.449
F 0.702 0.018 0.758
F 0.978 0.654 0.612
F 0.557 0.518 0.681
F 0.012 0.381 0.633
F 0.144 0.318 0.351
F 0.852 0.644 0.226
F 0.183 0.466 0.473
F 0.461 0.255 0.727
F 0.100 0.519 0.764
F 0.909 0.241 0.782
F 0.313 0.581 0.315
F 0.683 0.493 0.423
F 0.482 0.652 0.547
F 0.834 0.105 0.031
F 0.665 0.954 0.167
F 0.820 0.928 0.917
F 0.738 0.633 0.909
F 0.331 0.836 0.903
F 0.402 0.981 0.050
F 0.480 0.153 0.235
F 0.679 0.303 0.106
F 0.659 0.381 0.280
F 0.506 0.231 0.441
F 0.662 0.950 0.473
F 0.628 0.335 0.573
F 0.152 0.086 0.666
F 0.271 0.864 0.601
F 0.149 0.116 0.150
F 0.406 0.250 0.016
F 0.643 0.831 0.340
F 0.043 0.779 0.757
F 0.637 0.064 0.606
F 0.537 0.754 0.734
F 0.879 0.083 0.324
F 0.172 0.968 0.440
F 0.029 0.193 0.532
Zr has 7 or 8 F at 2.00–2.25 Å; Ta has 6 or 7 F at 1.84–2.09 Å; In has 6 to 8 F at 2.03–2.39 Å.
By those neighbours, no two Zr share an anion; no two Ta share an anion; the In polyhedra share corners with one another and form isolated groups and sheets. All the bonds between cations and anions together form sheets.

A calculation below may use another cell or other axes, or relax the structure again.

## The vibrations under pressure: polymorph F2 of ZrTa2In3F23

The state of this polymorph that was run is F2-1.

The modes are from r²SCAN+rVV10, in our DFT code.

Pressure shortens bonds and usually raises their frequencies, and a mode that falls instead may point to a coming distortion. The elastic constants and the atoms' shifts under strain, from strained cells, gave the cell and the atoms for a small pressure of each sign. Each of those cells then had its force constants calculated as the relaxed one had, by displacements of 0.015 Å in r²SCAN+rVV10, in our DFT code.

### The squeezed cell

Its vectors, as rows in Å, are:

```
 5.2129  -0.0053   0.0043
 0.4937   9.7346   0.0052
 2.6048   2.5631  15.5379
```

It returned this stress in GPa, positive in tension:

```
-0.2366   0.0038   0.0021
 0.0038  -0.2428  -0.0015
 0.0021  -0.0015  -0.2442
```

So its pressure is +0.2418 GPa from the relaxed cell's -0.0006, at a volume -1.20% from it. The largest force left on an atom is 17.3 meV/Å. Its displaced cells returned these forces in eV/Å, with the shifts in Å:

```
at rest
F1 0.00216 -0.00549 0.00425
F2 -0.00140 0.00027 0.00373
F3 -0.00015 0.00034 0.00092
F4 -0.00111 -0.00025 0.00108
F5 -0.00018 0.00020 -0.00103
F6 0.00665 0.00249 0.00342
F7 -0.00442 0.00800 -0.00740
F8 -0.01462 -0.00911 -0.00198
F9 -0.00421 0.00272 0.00704
F10 -0.00076 0.00193 -0.00130
F11 -0.00036 -0.00088 -0.00023
F12 0.00037 -0.00178 -0.00178
F13 -0.00102 0.00168 0.00094
F14 -0.00061 0.00007 -0.00015
F15 0.00527 0.00339 0.00138
F16 0.00066 -0.00146 -0.00541
F17 0.00024 -0.00024 -0.00238
F18 0.00013 -0.00009 0.00110
F19 0.00166 -0.00029 -0.00052
F20 -0.00004 0.00023 -0.00004
F21 0.00200 0.00022 0.00214
F22 -0.00176 -0.00084 -0.00029
F23 -0.00071 0.00006 0.00070
F24 -0.00051 0.00002 0.00059
F25 -0.00165 0.00386 -0.00147
F26 -0.00031 -0.00189 -0.00147
F27 -0.00078 0.00076 -0.00017
F28 0.00088 0.00096 0.00009
F29 -0.00111 0.00122 -0.00080
F30 0.00049 -0.00137 -0.00367
F31 -0.00066 -0.00229 -0.00200
F32 -0.00066 0.00124 0.00510
F33 -0.00135 0.00182 -0.00074
F34 0.00218 -0.00176 -0.00340
F35 0.00050 -0.00052 0.00045
F36 -0.00043 -0.00029 -0.00040
F37 -0.00020 0.00080 -0.00076
F38 0.00507 0.00176 -0.00264
F39 0.00068 -0.00015 0.00156
F40 0.00874 0.00323 0.00349
F41 0.00041 -0.00079 -0.00071
F42 0.00083 0.00104 0.00067
F43 -0.00088 0.00013 0.00123
F44 -0.00007 -0.00346 0.00400
F45 -0.00256 -0.00090 -0.00065
F46 -0.00017 -0.00046 0.00219
Zr1 -0.00017 -0.00021 -0.00146
Zr2 -0.00066 0.00086 0.00112
In1 -0.00055 0.00149 -0.00146
In2 0.00211 0.00124 0.00022
In3 0.00037 0.00095 -0.00202
In4 0.00127 -0.00097 -0.00087
In5 -0.00037 -0.00045 0.00016
In6 0.00074 -0.00106 0.00170
Ta1 0.00892 0.00235 -0.00218
Ta2 -0.00300 -0.00420 0.00075
Ta3 -0.00083 -0.00209 0.00097
Ta4 -0.00407 -0.00204 -0.00161

F1 moved by 0.01500 -0.00002 0.00001
F1 -0.06674 0.01603 -0.01465
F2 0.00164 -0.00698 0.00091
F3 -0.00012 0.00025 0.00074
F4 -0.00120 -0.00040 0.00115
F5 -0.00036 0.00024 -0.00090
F6 0.00814 0.01785 0.00046
F7 0.00150 0.00298 -0.00648
F8 0.00371 -0.02193 0.01409
F9 -0.00434 0.00295 0.00722
F10 -0.00079 0.00199 -0.00122
F11 -0.00018 -0.00113 0.00035
F12 0.00046 -0.00173 -0.00163
F13 -0.00106 0.00170 0.00103
F14 -0.00062 -0.00003 0.00001
F15 0.00531 0.00329 0.00159
F16 -0.00328 0.00240 -0.00670
F17 0.00005 -0.00013 -0.00196
F18 0.00009 -0.00011 0.00122
F19 0.00161 -0.00033 -0.00040
F20 -0.00002 0.00017 0.00016
F21 0.00224 -0.00022 0.00300
F22 -0.00156 -0.00073 0.00000
F23 -0.00077 0.00012 0.00090
F24 0.00025 -0.00158 0.00026
F25 0.00131 -0.00069 -0.00296
F26 0.00162 -0.00412 0.00548
F27 0.00001 0.00151 0.00015
F28 0.00329 0.00070 -0.00545
F29 0.00510 0.00735 0.00065
F30 0.00061 -0.00210 -0.00405
F31 -0.00028 -0.00219 -0.00240
F32 -0.00067 0.00115 0.00531
F33 -0.00129 0.00145 -0.00039
F34 0.00211 -0.00172 -0.00328
F35 0.00055 -0.00061 0.00065
F36 -0.00048 -0.00029 -0.00024
F37 -0.00020 0.00073 -0.00062
F38 0.00529 0.00178 -0.00266
F39 0.00099 -0.00059 0.00180
F40 0.00868 0.00330 0.00342
F41 0.00010 -0.00052 -0.00030
F42 0.00092 0.00108 0.00085
F43 -0.00079 0.00012 0.00121
F44 -0.00011 -0.00346 0.00394
F45 -0.00252 -0.00087 -0.00058
F46 -0.00022 -0.00047 0.00239
Zr1 -0.00013 0.00007 -0.00235
Zr2 -0.00052 0.00069 0.00050
In1 -0.00385 0.00132 -0.00114
In2 0.00217 0.00113 -0.00040
In3 0.00054 0.00121 -0.00222
In4 0.01200 0.02260 -0.02031
In5 -0.00034 -0.00032 -0.00034
In6 -0.00203 -0.00210 -0.00021
Ta1 0.03637 -0.03545 0.02748
Ta2 -0.00351 -0.00340 -0.00098
Ta3 -0.00495 0.00040 -0.00038
Ta4 -0.00374 -0.00238 -0.00173

F1 moved by -0.01500 0.00002 -0.00001
F1 0.07170 -0.02671 0.02273
F2 -0.00447 0.00745 0.00658
F3 -0.00019 0.00043 0.00110
F4 -0.00103 -0.00009 0.00101
F5 0.00000 0.00015 -0.00116
F6 0.00523 -0.01304 0.00638
F7 -0.01040 0.01329 -0.00839
F8 -0.03240 0.00328 -0.01745
F9 -0.00409 0.00250 0.00687
F10 -0.00073 0.00187 -0.00137
F11 -0.00055 -0.00063 -0.00081
F12 0.00028 -0.00184 -0.00193
F13 -0.00097 0.00166 0.00085
F14 -0.00059 0.00018 -0.00032
F15 0.00522 0.00349 0.00116
F16 0.00465 -0.00529 -0.00419
F17 0.00044 -0.00036 -0.00280
F18 0.00017 -0.00008 0.00097
F19 0.00171 -0.00026 -0.00065
F20 -0.00006 0.00028 -0.00024
F21 0.00175 0.00065 0.00129
F22 -0.00196 -0.00096 -0.00058
F23 -0.00065 -0.00002 0.00049
F24 -0.00126 0.00164 0.00090
F25 -0.00463 0.00850 0.00005
F26 -0.00221 0.00040 -0.00851
F27 -0.00159 0.00000 -0.00049
F28 -0.00153 0.00123 0.00557
F29 -0.00723 -0.00475 -0.00225
F30 0.00037 -0.00063 -0.00327
F31 -0.00104 -0.00238 -0.00160
F32 -0.00064 0.00134 0.00488
F33 -0.00141 0.00219 -0.00110
F34 0.00224 -0.00180 -0.00352
F35 0.00045 -0.00042 0.00025
F36 -0.00039 -0.00029 -0.00056
F37 -0.00019 0.00087 -0.00091
F38 0.00485 0.00176 -0.00261
F39 0.00036 0.00030 0.00131
F40 0.00879 0.00317 0.00355
F41 0.00072 -0.00106 -0.00114
F42 0.00074 0.00100 0.00048
F43 -0.00097 0.00013 0.00124
F44 -0.00003 -0.00346 0.00405
F45 -0.00260 -0.00093 -0.00072
F46 -0.00012 -0.00044 0.00198
Zr1 -0.00021 -0.00049 -0.00057
Zr2 -0.00080 0.00104 0.00175
In1 0.00275 0.00165 -0.00181
In2 0.00206 0.00136 0.00086
In3 0.00021 0.00069 -0.00182
In4 -0.01001 -0.02471 0.01873
In5 -0.00040 -0.00058 0.00067
In6 0.00352 -0.00002 0.00365
Ta1 -0.01932 0.04016 -0.03193
Ta2 -0.00248 -0.00499 0.00252
Ta3 0.00331 -0.00470 0.00229
Ta4 -0.00439 -0.00171 -0.00149

F1 moved by 0.00076 0.01498 0.00001
F1 0.01765 -0.21958 0.13651
F2 -0.01416 0.01464 0.01601
F3 0.00072 0.00214 0.00276
F4 -0.00038 0.00505 -0.00265
F5 -0.00119 0.00331 0.00127
F6 0.02702 0.03378 0.00792
F7 -0.01664 0.04530 -0.01641
F8 -0.02971 -0.01750 -0.00586
F9 -0.00430 0.00168 0.00729
F10 -0.00069 0.00141 -0.00186
F11 -0.00006 0.00154 -0.00412
F12 -0.00034 -0.00227 -0.00292
F13 -0.00076 0.00139 0.00033
F14 -0.00046 0.00102 -0.00140
F15 0.00488 0.00407 -0.00008
F16 0.00581 -0.00618 -0.01926
F17 0.00173 -0.00123 -0.00540
F18 0.00067 0.00020 -0.00021
F19 0.00173 -0.00025 -0.00060
F20 -0.00041 0.00088 -0.00141
F21 0.00089 0.00165 -0.00090
F22 -0.00292 -0.00151 -0.00273
F23 -0.00025 -0.00052 -0.00086
F24 -0.01006 0.01323 0.00661
F25 -0.00625 0.00969 0.00405
F26 -0.01135 -0.00622 -0.01545
F27 -0.00068 -0.00515 0.00532
F28 0.00733 -0.00720 -0.00891
F29 0.01551 0.01517 0.00796
F30 0.00070 0.00214 0.00170
F31 0.00126 0.00829 -0.00256
F32 0.00095 0.00195 0.00190
F33 -0.00171 0.00446 -0.00329
F34 0.00254 -0.00211 -0.00427
F35 0.00013 0.00033 -0.00117
F36 -0.00020 -0.00026 -0.00173
F37 -0.00021 0.00120 -0.00180
F38 0.00403 0.00477 -0.00074
F39 0.00033 0.00648 0.00065
F40 0.00824 0.00208 0.00324
F41 0.00125 -0.00263 -0.00258
F42 0.00018 0.00078 -0.00074
F43 -0.00188 -0.00139 -0.00068
F44 0.00004 -0.00341 0.00436
F45 -0.00294 -0.00121 -0.00126
F46 0.00020 -0.00032 0.00059
Zr1 -0.00067 -0.00267 0.00538
Zr2 -0.00027 0.00325 0.00564
In1 0.00083 -0.01268 -0.01522
In2 0.00181 0.00202 0.00517
In3 0.00048 -0.00536 -0.00099
In4 0.01376 0.04063 -0.03191
In5 -0.00060 -0.00136 0.00420
In6 -0.00034 0.00914 0.00876
Ta1 -0.00870 0.09585 -0.07259
Ta2 -0.00234 -0.00797 0.01348
Ta3 0.00330 -0.03150 -0.01757
Ta4 -0.00354 0.00094 -0.00097

F1 moved by -0.00076 -0.01498 -0.00001
F1 -0.01738 0.21398 -0.13134
F2 0.01156 -0.01428 -0.00871
F3 -0.00103 -0.00145 -0.00094
F4 -0.00186 -0.00560 0.00485
F5 0.00084 -0.00292 -0.00337
F6 -0.01442 -0.02982 -0.00109
F7 0.00792 -0.03006 0.00167
F8 0.00053 -0.00031 0.00174
F9 -0.00413 0.00376 0.00679
F10 -0.00083 0.00245 -0.00072
F11 -0.00067 -0.00333 0.00369
F12 0.00109 -0.00130 -0.00062
F13 -0.00128 0.00198 0.00156
F14 -0.00076 -0.00088 0.00110
F15 0.00567 0.00271 0.00284
F16 -0.00462 0.00354 0.00852
F17 -0.00125 0.00075 0.00066
F18 -0.00042 -0.00039 0.00240
F19 0.00160 -0.00032 -0.00046
F20 0.00033 -0.00044 0.00132
F21 0.00310 -0.00119 0.00518
F22 -0.00059 -0.00017 0.00217
F23 -0.00118 0.00063 0.00227
F24 0.00888 -0.01297 -0.00539
F25 0.00290 -0.00198 -0.00690
F26 0.01061 0.00229 0.01244
F27 -0.00087 0.00674 -0.00566
F28 -0.00562 0.00900 0.00918
F29 -0.01743 -0.01267 -0.00949
F30 0.00028 -0.00489 -0.00902
F31 -0.00260 -0.01291 -0.00143
F32 -0.00228 0.00055 0.00833
F33 -0.00100 -0.00084 0.00183
F34 0.00181 -0.00141 -0.00251
F35 0.00088 -0.00137 0.00208
F36 -0.00067 -0.00032 0.00094
F37 -0.00018 0.00040 0.00029
F38 0.00611 -0.00126 -0.00454
F39 0.00101 -0.00678 0.00244
F40 0.00924 0.00439 0.00373
F41 -0.00044 0.00106 0.00117
F42 0.00149 0.00130 0.00208
F43 0.00013 0.00166 0.00316
F44 -0.00018 -0.00352 0.00364
F45 -0.00217 -0.00060 -0.00003
F46 -0.00054 -0.00060 0.00380
Zr1 0.00034 0.00228 -0.00833
Zr2 -0.00106 -0.00156 -0.00345
In1 -0.00193 0.01560 0.01245
In2 0.00242 0.00046 -0.00476
In3 0.00026 0.00726 -0.00302
In4 -0.00983 -0.03867 0.02633
In5 -0.00014 0.00048 -0.00390
In6 0.00185 -0.01127 -0.00546
Ta1 0.02970 -0.09915 0.07537
Ta2 -0.00366 -0.00046 -0.01205
Ta3 -0.00493 0.02741 0.01943
Ta4 -0.00460 -0.00499 -0.00226

F1 moved by 0.00245 0.00241 0.01460
F1 -0.02427 0.09495 -0.11173
F2 -0.00102 0.00201 -0.00547
F3 -0.00030 0.00025 0.00022
F4 -0.00152 -0.00339 0.00241
F5 0.00033 -0.00053 -0.00244
F6 0.00164 0.00218 -0.00809
F7 0.00407 -0.01300 0.00242
F8 0.00422 -0.01744 0.00329
F9 -0.00485 0.00393 0.00880
F10 -0.00080 0.00139 0.00022
F11 -0.00076 -0.00371 0.00370
F12 0.00131 -0.00124 -0.00022
F13 -0.00137 0.00211 0.00187
F14 -0.00072 -0.00069 0.00110
F15 0.00559 0.00303 0.00253
F16 -0.00083 -0.00967 0.00712
F17 -0.00104 0.00056 0.00034
F18 -0.00038 -0.00015 0.00227
F19 0.00149 -0.00023 0.00011
F20 0.00025 -0.00011 0.00116
F21 0.00296 -0.00140 0.00469
F22 -0.00077 -0.00034 0.00190
F23 -0.00130 0.00060 0.00267
F24 0.00430 -0.00529 -0.00477
F25 -0.00492 0.00858 -0.00276
F26 0.00893 -0.00475 0.01137
F27 -0.00027 0.00535 -0.00253
F28 -0.00807 0.00355 0.01176
F29 -0.00598 -0.00292 -0.00821
F30 0.00040 -0.00231 -0.00618
F31 -0.00080 -0.00434 -0.00337
F32 -0.00178 0.00071 0.00725
F33 -0.00110 -0.00020 0.00152
F34 0.00124 -0.00096 -0.00151
F35 0.00088 -0.00125 0.00207
F36 -0.00070 -0.00033 0.00100
F37 -0.00016 -0.00012 0.00088
F38 0.00600 0.00093 -0.00400
F39 0.00051 -0.00088 -0.00048
F40 0.00939 0.00414 0.00433
F41 -0.00066 0.00093 0.00181
F42 0.00158 0.00141 0.00227
F43 0.00049 0.00175 0.00390
F44 -0.00011 -0.00345 0.00427
F45 -0.00167 -0.00018 0.00079
F46 -0.00059 -0.00042 0.00393
Zr1 0.00035 0.00199 -0.00840
Zr2 -0.00117 -0.00149 -0.00560
In1 -0.00123 0.00217 0.00699
In2 0.00252 0.00079 -0.00530
In3 0.00022 0.00349 -0.00302
In4 -0.00506 -0.02012 0.02696
In5 -0.00011 -0.00012 -0.00490
In6 0.00189 -0.00670 -0.00749
Ta1 0.02340 -0.03608 0.06026
Ta2 -0.00364 -0.00102 -0.00949
Ta3 -0.00187 0.00294 0.01544
Ta4 -0.00416 -0.00490 -0.00768

F1 moved by -0.00245 -0.00241 -0.01460
F1 0.02744 -0.10471 0.12037
F2 -0.00182 -0.00142 0.01296
F3 0.00000 0.00043 0.00163
F4 -0.00071 0.00289 -0.00023
F5 -0.00069 0.00093 0.00039
F6 0.01175 0.00303 0.01491
F7 -0.01285 0.02896 -0.01701
F8 -0.03304 -0.00096 -0.00726
F9 -0.00357 0.00151 0.00528
F10 -0.00072 0.00248 -0.00282
F11 0.00003 0.00197 -0.00418
F12 -0.00057 -0.00233 -0.00333
F13 -0.00067 0.00125 0.00002
F14 -0.00050 0.00084 -0.00141
F15 0.00494 0.00374 0.00023
F16 0.00209 0.00644 -0.01757
F17 0.00153 -0.00104 -0.00509
F18 0.00063 -0.00003 -0.00008
F19 0.00183 -0.00036 -0.00115
F20 -0.00032 0.00057 -0.00123
F21 0.00104 0.00184 -0.00041
F22 -0.00274 -0.00135 -0.00248
F23 -0.00013 -0.00049 -0.00128
F24 -0.00534 0.00534 0.00597
F25 0.00158 -0.00082 -0.00017
F26 -0.00975 0.00114 -0.01459
F27 -0.00131 -0.00388 0.00222
F28 0.01004 -0.00164 -0.01182
F29 0.00374 0.00530 0.00662
F30 0.00058 -0.00044 -0.00117
F31 -0.00052 -0.00024 -0.00064
F32 0.00046 0.00177 0.00295
F33 -0.00160 0.00383 -0.00300
F34 0.00311 -0.00256 -0.00529
F35 0.00012 0.00021 -0.00117
F36 -0.00016 -0.00025 -0.00180
F37 -0.00023 0.00172 -0.00241
F38 0.00415 0.00259 -0.00127
F39 0.00084 0.00057 0.00361
F40 0.00808 0.00233 0.00264
F41 0.00148 -0.00252 -0.00325
F42 0.00009 0.00067 -0.00094
F43 -0.00226 -0.00150 -0.00145
F44 -0.00003 -0.00346 0.00372
F45 -0.00345 -0.00162 -0.00209
F46 0.00025 -0.00050 0.00044
Zr1 -0.00068 -0.00242 0.00549
Zr2 -0.00016 0.00323 0.00784
In1 0.00014 0.00080 -0.01000
In2 0.00171 0.00169 0.00575
In3 0.00053 -0.00160 -0.00105
In4 0.00804 0.01944 -0.02919
In5 -0.00063 -0.00077 0.00523
In6 -0.00041 0.00462 0.01094
Ta1 -0.00521 0.03839 -0.06442
Ta2 -0.00235 -0.00736 0.01100
Ta3 0.00021 -0.00708 -0.01346
Ta4 -0.00398 0.00080 0.00449

F2 moved by 0.01500 -0.00002 0.00001
F1 0.00522 -0.01846 0.00631
F2 -0.13211 0.06370 0.07797
F3 -0.00401 -0.00356 -0.00559
F4 -0.00142 -0.00146 0.00161
F5 0.00130 0.00122 0.00055
F6 0.05575 0.00894 0.00325
F7 -0.01035 0.01387 -0.01380
F8 -0.02116 -0.00600 0.00451
F9 -0.00398 0.00201 0.00627
F10 -0.00075 0.00217 -0.00217
F11 -0.00029 -0.00049 -0.00070
F12 -0.00017 -0.00204 -0.00277
F13 -0.00087 0.00167 -0.00008
F14 -0.00065 0.00024 -0.00092
F15 0.00514 0.00373 0.00076
F16 0.01488 -0.00759 -0.02131
F17 0.00101 -0.00070 -0.00398
F18 0.00075 -0.00085 -0.00008
F19 0.00176 0.00028 -0.00184
F20 -0.00024 -0.00032 -0.00094
F21 0.00151 0.00132 0.00065
F22 -0.00228 -0.00107 -0.00166
F23 -0.00038 -0.00023 -0.00058
F24 -0.00013 -0.00112 0.00113
F25 -0.00043 0.00138 -0.00058
F26 0.00073 -0.00103 0.00005
F27 0.00895 0.01107 -0.01275
F28 -0.00089 0.00195 0.00166
F29 -0.00161 -0.00034 -0.00031
F30 0.00025 -0.00110 -0.00192
F31 0.00080 -0.00659 0.00247
F32 0.00004 0.00180 0.00395
F33 -0.00150 0.00301 -0.00201
F34 0.00265 -0.00219 -0.00439
F35 0.00033 -0.00023 -0.00048
F36 -0.00029 -0.00041 -0.00099
F37 -0.00022 0.00158 -0.00178
F38 0.00440 0.00153 -0.00164
F39 -0.00072 -0.00891 0.00621
F40 0.00818 0.00241 0.00287
F41 0.00131 -0.00086 -0.00214
F42 0.00049 0.00079 -0.00005
F43 -0.00154 0.00002 0.00015
F44 -0.00004 -0.00363 0.00399
F45 -0.00306 -0.00131 -0.00142
F46 0.00007 -0.00051 0.00127
Zr1 -0.00052 0.00028 0.00194
Zr2 -0.00052 0.00056 0.00558
In1 0.05176 -0.04603 -0.02937
In2 0.00184 0.00165 0.00381
In3 0.00277 0.00350 -0.00016
In4 0.00248 0.00413 -0.00650
In5 -0.00055 -0.00075 0.00277
In6 0.00186 -0.00670 0.00426
Ta1 0.02216 -0.00902 -0.02192
Ta2 -0.00291 -0.00676 0.00668
Ta3 -0.00121 0.00532 -0.00734
Ta4 -0.00360 0.00014 0.00147

F2 moved by -0.01500 0.00002 -0.00001
F1 -0.00088 0.00761 0.00223
F2 0.12615 -0.06021 -0.07000
F3 0.00364 0.00422 0.00737
F4 -0.00080 0.00096 0.00055
F5 -0.00169 -0.00085 -0.00263
F6 -0.04328 -0.00381 0.00426
F7 0.00164 0.00212 -0.00120
F8 -0.00806 -0.01225 -0.00861
F9 -0.00444 0.00343 0.00782
F10 -0.00077 0.00169 -0.00042
F11 -0.00044 -0.00127 0.00024
F12 0.00091 -0.00153 -0.00079
F13 -0.00116 0.00168 0.00196
F14 -0.00056 -0.00009 0.00061
F15 0.00539 0.00305 0.00199
F16 -0.01370 0.00464 0.01034
F17 -0.00052 0.00022 -0.00078
F18 -0.00049 0.00066 0.00227
F19 0.00157 -0.00087 0.00079
F20 0.00016 0.00076 0.00085
F21 0.00248 -0.00087 0.00361
F22 -0.00124 -0.00062 0.00107
F23 -0.00105 0.00034 0.00197
F24 -0.00090 0.00116 0.00005
F25 -0.00287 0.00634 -0.00236
F26 -0.00134 -0.00274 -0.00298
F27 -0.01034 -0.00932 0.01207
F28 0.00264 -0.00005 -0.00145
F29 -0.00061 0.00277 -0.00128
F30 0.00073 -0.00164 -0.00540
F31 -0.00212 0.00188 -0.00638
F32 -0.00135 0.00069 0.00625
F33 -0.00120 0.00063 0.00052
F34 0.00170 -0.00134 -0.00240
F35 0.00068 -0.00080 0.00138
F36 -0.00058 -0.00017 0.00019
F37 -0.00017 0.00003 0.00026
F38 0.00574 0.00199 -0.00363
F39 0.00199 0.00857 -0.00308
F40 0.00929 0.00405 0.00410
F41 -0.00048 -0.00072 0.00069
F42 0.00118 0.00129 0.00138
F43 -0.00023 0.00023 0.00229
F44 -0.00011 -0.00329 0.00400
F45 -0.00206 -0.00049 0.00012
F46 -0.00041 -0.00040 0.00310
Zr1 0.00018 -0.00070 -0.00485
Zr2 -0.00081 0.00116 -0.00332
In1 -0.04879 0.04515 0.02447
In2 0.00238 0.00084 -0.00334
In3 -0.00203 -0.00159 -0.00387
In4 0.00004 -0.00604 0.00476
In5 -0.00019 -0.00015 -0.00243
In6 -0.00034 0.00452 -0.00083
Ta1 -0.00450 0.01441 0.01907
Ta2 -0.00308 -0.00166 -0.00515
Ta3 -0.00039 -0.00944 0.00926
Ta4 -0.00454 -0.00421 -0.00467

F2 moved by 0.00076 0.01498 0.00001
F1 -0.00501 0.00884 0.00494
F2 0.05299 -0.08967 -0.05583
F3 0.00220 0.00426 0.00936
F4 -0.00071 0.00250 0.00039
F5 0.00139 0.00158 0.00059
F6 -0.00367 -0.00928 -0.00374
F7 0.00005 -0.00267 -0.01755
F8 -0.01143 -0.00063 0.01499
F9 -0.00463 0.00382 0.00825
F10 -0.00078 0.00172 -0.00050
F11 -0.00029 -0.00030 -0.00052
F12 0.00074 -0.00172 -0.00100
F13 -0.00103 0.00133 0.00203
F14 -0.00052 -0.00007 0.00061
F15 0.00503 0.00288 0.00151
F16 -0.00891 0.00746 0.00958
F17 -0.00033 -0.00002 -0.00111
F18 -0.00069 0.00094 0.00255
F19 0.00168 -0.00179 0.00144
F20 0.00043 0.00124 0.00145
F21 0.00266 -0.00162 0.00404
F22 -0.00142 -0.00083 0.00078
F23 -0.00094 0.00020 0.00173
F24 -0.00169 0.00261 0.00058
F25 -0.00348 0.00806 -0.00265
F26 -0.00087 -0.00154 -0.00276
F27 -0.00072 -0.00719 0.00162
F28 0.00203 0.00292 -0.00341
F29 0.00007 0.00500 -0.00050
F30 0.00061 -0.00147 -0.00576
F31 -0.00188 0.00233 -0.00649
F32 -0.00094 0.00046 0.00548
F33 -0.00124 0.00082 0.00025
F34 0.00171 -0.00126 -0.00248
F35 0.00064 -0.00078 0.00128
F36 -0.00063 0.00002 0.00007
F37 -0.00016 0.00019 -0.00004
F38 0.00556 0.00286 -0.00384
F39 -0.00107 0.01518 -0.00438
F40 0.00931 0.00417 0.00414
F41 0.00023 -0.00118 -0.00054
F42 0.00116 0.00141 0.00125
F43 -0.00086 -0.00029 0.00130
F44 -0.00018 -0.00280 0.00372
F45 -0.00206 -0.00042 0.00004
F46 -0.00040 -0.00034 0.00294
Zr1 0.00012 -0.00180 -0.00469
Zr2 -0.00067 0.00285 -0.00226
In1 -0.03491 0.03859 0.01508
In2 0.00234 0.00123 -0.00289
In3 -0.00195 -0.00318 -0.00733
In4 0.00055 -0.01189 0.00417
In5 -0.00020 -0.00052 -0.00186
In6 -0.00077 0.00151 0.00367
Ta1 0.00920 0.03835 0.01847
Ta2 -0.00302 -0.00019 -0.00351
Ta3 0.00169 -0.01658 0.01198
Ta4 -0.00429 -0.00526 -0.00464

F2 moved by -0.00076 -0.01498 -0.00001
F1 0.00907 -0.01950 0.00370
F2 -0.05761 0.09109 0.06296
F3 -0.00252 -0.00360 -0.00764
F4 -0.00152 -0.00299 0.00176
F5 -0.00183 -0.00118 -0.00266
F6 0.01714 0.01422 0.01047
F7 -0.00885 0.01873 0.00268
F8 -0.01767 -0.01748 -0.01851
F9 -0.00380 0.00163 0.00585
F10 -0.00074 0.00214 -0.00209
F11 -0.00043 -0.00147 0.00007
F12 0.00001 -0.00185 -0.00255
F13 -0.00101 0.00203 -0.00015
F14 -0.00070 0.00023 -0.00092
F15 0.00550 0.00390 0.00124
F16 0.01027 -0.01022 -0.02051
F17 0.00083 -0.00047 -0.00366
F18 0.00096 -0.00113 -0.00037
F19 0.00165 0.00122 -0.00250
F20 -0.00051 -0.00079 -0.00154
F21 0.00133 0.00206 0.00023
F22 -0.00209 -0.00086 -0.00137
F23 -0.00049 -0.00009 -0.00034
F24 0.00067 -0.00257 0.00060
F25 0.00019 -0.00035 -0.00029
F26 0.00024 -0.00226 -0.00019
F27 -0.00088 0.00869 -0.00190
F28 -0.00025 -0.00097 0.00353
F29 -0.00229 -0.00258 -0.00109
F30 0.00037 -0.00126 -0.00154
F31 0.00059 -0.00693 0.00254
F32 -0.00037 0.00203 0.00471
F33 -0.00147 0.00283 -0.00173
F34 0.00264 -0.00226 -0.00432
F35 0.00037 -0.00026 -0.00038
F36 -0.00024 -0.00061 -0.00087
F37 -0.00023 0.00141 -0.00148
F38 0.00458 0.00066 -0.00141
F39 0.00247 -0.01584 0.00755
F40 0.00816 0.00229 0.00284
F41 0.00059 -0.00040 -0.00089
F42 0.00050 0.00067 0.00008
F43 -0.00090 0.00054 0.00115
F44 0.00004 -0.00412 0.00428
F45 -0.00305 -0.00138 -0.00133
F46 0.00006 -0.00057 0.00143
Zr1 -0.00046 0.00139 0.00179
Zr2 -0.00066 -0.00114 0.00449
In1 0.03608 -0.03660 -0.01896
In2 0.00189 0.00126 0.00335
In3 0.00271 0.00507 0.00333
In4 0.00200 0.00996 -0.00585
In5 -0.00054 -0.00038 0.00219
In6 0.00224 -0.00358 -0.00027
Ta1 0.00812 -0.03381 -0.02180
Ta2 -0.00298 -0.00822 0.00506
Ta3 -0.00337 0.01244 -0.01018
Ta4 -0.00384 0.00119 0.00141

F2 moved by 0.00245 0.00241 0.01460
F1 -0.00125 0.00699 -0.00619
F2 0.06168 -0.06806 -0.16904
F3 0.00173 0.00815 0.01056
F4 -0.00082 0.00179 -0.00020
F5 0.00211 0.00313 -0.00089
F6 -0.00819 -0.00569 -0.01077
F7 -0.00943 -0.00377 0.01800
F8 -0.00864 0.00783 0.01297
F9 -0.00496 0.00430 0.00908
F10 -0.00080 0.00122 0.00074
F11 -0.00062 -0.00192 0.00116
F12 0.00160 -0.00123 0.00045
F13 -0.00139 0.00175 0.00311
F14 -0.00050 -0.00033 0.00159
F15 0.00570 0.00284 0.00285
F16 -0.01382 0.00776 0.02205
F17 -0.00148 0.00084 0.00124
F18 -0.00121 0.00138 0.00355
F19 0.00145 -0.00163 0.00276
F20 0.00066 0.00155 0.00224
F21 0.00323 -0.00210 0.00556
F22 -0.00048 -0.00021 0.00267
F23 -0.00146 0.00069 0.00351
F24 0.00011 0.00086 -0.00188
F25 -0.00310 0.00734 -0.00323
F26 -0.00155 -0.00342 -0.00377
F27 -0.00872 -0.00754 0.00749
F28 0.00205 -0.00342 -0.00105
F29 -0.00140 0.00244 -0.00307
F30 0.00059 -0.00236 -0.00651
F31 -0.00125 -0.00110 -0.00652
F32 -0.00214 0.00048 0.00774
F33 -0.00102 -0.00075 0.00213
F34 0.00105 -0.00082 -0.00108
F35 0.00091 -0.00116 0.00253
F36 -0.00078 -0.00002 0.00099
F37 -0.00012 -0.00094 0.00151
F38 0.00595 0.00192 -0.00429
F39 -0.00013 0.00946 -0.00616
F40 0.00972 0.00466 0.00468
F41 -0.00057 -0.00063 0.00166
F42 0.00165 0.00163 0.00234
F43 0.00018 0.00038 0.00350
F44 -0.00011 -0.00342 0.00428
F45 -0.00145 -0.00002 0.00114
F46 -0.00073 -0.00031 0.00431
Zr1 0.00049 -0.00115 -0.00934
Zr2 -0.00104 0.00175 -0.00928
In1 -0.00361 0.00661 0.01683
In2 0.00274 0.00041 -0.00767
In3 -0.00281 -0.00597 -0.00834
In4 -0.00010 -0.00425 0.00995
In5 0.00003 0.00015 -0.00588
In6 0.00103 0.00664 -0.00305
Ta1 -0.01111 0.04074 0.09849
Ta2 -0.00377 0.00036 -0.01253
Ta3 0.00046 -0.00807 0.01598
Ta4 -0.00458 -0.00578 -0.00893

F2 moved by -0.00245 -0.00241 -0.01460
F1 0.00555 -0.01791 0.01451
F2 -0.06031 0.06478 0.16858
F3 -0.00198 -0.00760 -0.00886
F4 -0.00140 -0.00229 0.00237
F5 -0.00253 -0.00276 -0.00114
F6 0.02141 0.01052 0.01726
F7 0.00040 0.01925 -0.03199
F8 -0.02032 -0.02543 -0.01647
F9 -0.00347 0.00117 0.00502
F10 -0.00072 0.00265 -0.00332
F11 -0.00010 0.00014 -0.00159
F12 -0.00084 -0.00233 -0.00399
F13 -0.00064 0.00161 -0.00121
F14 -0.00071 0.00047 -0.00188
F15 0.00484 0.00393 -0.00008
F16 0.01490 -0.01049 -0.03214
F17 0.00196 -0.00132 -0.00598
F18 0.00146 -0.00157 -0.00135
F19 0.00187 0.00103 -0.00379
F20 -0.00073 -0.00110 -0.00230
F21 0.00078 0.00251 -0.00125
F22 -0.00303 -0.00147 -0.00323
F23 0.00002 -0.00058 -0.00210
F24 -0.00114 -0.00079 0.00305
F25 -0.00021 0.00043 0.00026
F26 0.00093 -0.00037 0.00084
F27 0.00724 0.00907 -0.00778
F28 -0.00028 0.00535 0.00124
F29 -0.00081 0.00001 0.00146
F30 0.00040 -0.00039 -0.00088
F31 -0.00008 -0.00339 0.00245
F32 0.00081 0.00200 0.00246
F33 -0.00168 0.00437 -0.00358
F34 0.00330 -0.00270 -0.00570
F35 0.00010 0.00012 -0.00161
F36 -0.00009 -0.00056 -0.00178
F37 -0.00027 0.00253 -0.00302
F38 0.00421 0.00161 -0.00101
F39 0.00146 -0.00966 0.00925
F40 0.00776 0.00182 0.00230
F41 0.00137 -0.00094 -0.00307
F42 0.00002 0.00045 -0.00100
F43 -0.00192 -0.00012 -0.00102
F44 -0.00004 -0.00349 0.00370
F45 -0.00366 -0.00177 -0.00243
F46 0.00038 -0.00060 0.00008
Zr1 -0.00083 0.00074 0.00635
Zr2 -0.00029 -0.00004 0.01145
In1 0.00283 -0.00387 -0.01984
In2 0.00149 0.00207 0.00807
In3 0.00357 0.00788 0.00425
In4 0.00263 0.00233 -0.01166
In5 -0.00077 -0.00104 0.00616
In6 0.00045 -0.00874 0.00639
Ta1 0.02463 -0.03221 -0.09627
Ta2 -0.00224 -0.00870 0.01395
Ta3 -0.00211 0.00374 -0.01386
Ta4 -0.00356 0.00164 0.00567

F3 moved by 0.01500 -0.00002 0.00001
F1 0.00219 -0.00462 0.00394
F2 -0.00521 0.00280 0.00583
F3 -0.13564 -0.06871 -0.07163
F4 0.00003 0.00896 -0.00459
F5 0.03665 -0.00684 -0.01481
F6 0.00779 0.00305 0.00460
F7 -0.00438 0.00789 -0.00682
F8 -0.01432 -0.00874 -0.00168
F9 -0.00451 0.00290 0.00778
F10 -0.00076 0.00138 -0.00051
F11 -0.00052 0.00050 -0.00132
F12 0.00074 -0.00200 -0.00091
F13 -0.00203 0.00092 0.00219
F14 -0.00034 0.00020 0.00027
F15 0.00541 0.00347 0.00175
F16 0.00018 -0.00105 -0.00431
F17 -0.00025 0.00010 -0.00133
F18 -0.00517 0.00591 0.00846
F19 0.01055 -0.00996 0.00988
F20 0.00260 -0.00189 -0.00272
F21 0.00219 -0.00011 0.00278
F22 -0.00133 -0.00060 0.00053
F23 -0.00084 0.00012 0.00151
F24 0.00039 -0.00064 -0.00015
F25 -0.00144 0.00339 -0.00127
F26 0.00024 -0.00069 -0.00181
F27 0.00525 0.01761 -0.00200
F28 0.00015 0.00233 -0.00024
F29 -0.00169 0.00066 -0.00164
F30 0.00047 -0.00126 -0.00278
F31 -0.00053 -0.00342 -0.00136
F32 -0.00108 0.00140 0.00609
F33 -0.00129 0.00134 0.00004
F34 0.00179 -0.00147 -0.00261
F35 0.00043 -0.00074 0.00138
F36 -0.00059 0.00019 -0.00031
F37 -0.00013 0.00009 -0.00028
F38 0.00489 0.00141 -0.00207
F39 -0.00311 -0.00502 0.00472
F40 0.00894 0.00334 0.00385
F41 0.00174 -0.00230 -0.00262
F42 0.00101 0.00151 0.00118
F43 -0.00226 -0.00072 -0.00041
F44 -0.00001 -0.00382 0.00447
F45 -0.00220 -0.00064 -0.00001
F46 -0.00041 -0.00025 0.00292
Zr1 0.00350 -0.00255 -0.00247
Zr2 0.00141 0.00724 -0.00294
In1 0.01765 0.01256 0.03399
In2 0.00242 0.00141 -0.00221
In3 0.07028 0.05055 0.03569
In4 -0.00023 -0.00345 0.00322
In5 -0.00027 -0.00079 -0.00166
In6 0.00172 -0.00629 0.00799
Ta1 0.00888 0.00012 -0.00610
Ta2 -0.00306 -0.00422 -0.00289
Ta3 -0.00177 0.00131 -0.00199
Ta4 -0.00413 -0.00187 -0.00460

F3 moved by -0.01500 0.00002 -0.00001
F1 0.00212 -0.00636 0.00456
F2 0.00244 -0.00231 0.00157
F3 0.14049 0.07325 0.07453
F4 -0.00221 -0.00957 0.00681
F5 -0.03709 0.00716 0.01319
F6 0.00552 0.00194 0.00224
F7 -0.00447 0.00811 -0.00799
F8 -0.01491 -0.00949 -0.00228
F9 -0.00392 0.00254 0.00630
F10 -0.00076 0.00249 -0.00209
F11 -0.00021 -0.00227 0.00087
F12 -0.00001 -0.00157 -0.00266
F13 0.00002 0.00241 -0.00026
F14 -0.00088 -0.00006 -0.00059
F15 0.00512 0.00331 0.00100
F16 0.00115 -0.00186 -0.00653
F17 0.00075 -0.00059 -0.00343
F18 0.00549 -0.00614 -0.00632
F19 -0.00736 0.00962 -0.01124
F20 -0.00263 0.00230 0.00261
F21 0.00181 0.00056 0.00150
F22 -0.00219 -0.00109 -0.00111
F23 -0.00058 -0.00002 -0.00012
F24 -0.00143 0.00069 0.00135
F25 -0.00187 0.00435 -0.00168
F26 -0.00085 -0.00309 -0.00112
F27 -0.00681 -0.01583 0.00169
F28 0.00161 -0.00041 0.00043
F29 -0.00053 0.00178 0.00006
F30 0.00051 -0.00149 -0.00457
F31 -0.00082 -0.00118 -0.00264
F32 -0.00024 0.00109 0.00410
F33 -0.00141 0.00230 -0.00152
F34 0.00256 -0.00205 -0.00418
F35 0.00057 -0.00029 -0.00048
F36 -0.00027 -0.00078 -0.00049
F37 -0.00026 0.00152 -0.00125
F38 0.00526 0.00212 -0.00322
F39 0.00442 0.00483 -0.00181
F40 0.00853 0.00312 0.00312
F41 -0.00092 0.00074 0.00120
F42 0.00066 0.00057 0.00016
F43 0.00051 0.00097 0.00288
F44 -0.00014 -0.00310 0.00352
F45 -0.00292 -0.00117 -0.00129
F46 0.00007 -0.00066 0.00145
Zr1 -0.00381 0.00214 -0.00045
Zr2 -0.00283 -0.00557 0.00523
In1 -0.01817 -0.00911 -0.03506
In2 0.00181 0.00108 0.00266
In3 -0.07517 -0.05322 -0.04268
In4 0.00276 0.00153 -0.00499
In5 -0.00047 -0.00011 0.00200
In6 -0.00021 0.00417 -0.00459
Ta1 0.00892 0.00460 0.00178
Ta2 -0.00294 -0.00418 0.00442
Ta3 0.00018 -0.00553 0.00399
Ta4 -0.00401 -0.00222 0.00140

F3 moved by 0.00076 0.01498 0.00001
F1 0.00207 -0.00364 0.00386
F2 -0.00549 0.00452 0.01192
F3 -0.07676 -0.07497 -0.03757
F4 0.00246 0.01155 -0.00518
F5 0.00951 -0.00845 -0.00913
F6 0.00727 0.00259 0.00487
F7 -0.00427 0.00720 -0.00632
F8 -0.01415 -0.00835 -0.00135
F9 -0.00435 0.00296 0.00738
F10 -0.00076 0.00188 -0.00117
F11 -0.00034 0.00226 -0.00155
F12 -0.00001 -0.00231 -0.00225
F13 -0.00077 -0.00034 -0.00026
F14 -0.00060 -0.00130 0.00094
F15 0.00531 0.00329 0.00166
F16 -0.00020 -0.00077 -0.00363
F17 -0.00010 -0.00018 -0.00164
F18 -0.00402 0.00598 0.01048
F19 0.00181 -0.00701 0.00033
F20 -0.00172 0.00196 0.00292
F21 0.00221 -0.00019 0.00275
F22 -0.00152 -0.00085 0.00026
F23 -0.00052 -0.00019 0.00037
F24 0.00007 0.00002 -0.00051
F25 -0.00195 0.00464 -0.00177
F26 0.00078 0.00096 -0.00109
F27 0.00977 0.01800 0.00085
F28 -0.00027 0.00453 0.00072
F29 -0.00143 0.00173 -0.00162
F30 0.00039 -0.00167 -0.00393
F31 -0.00127 -0.00413 -0.00195
F32 -0.00097 0.00119 0.00579
F33 -0.00130 0.00130 -0.00002
F34 0.00197 -0.00142 -0.00297
F35 0.00048 -0.00161 0.00183
F36 -0.00101 0.00105 0.00036
F37 -0.00026 0.00183 -0.00147
F38 0.00526 0.00187 -0.00299
F39 -0.00087 -0.00057 -0.00798
F40 0.00888 0.00343 0.00365
F41 0.00110 -0.00088 -0.00256
F42 0.00140 0.00218 0.00154
F43 -0.00186 0.00075 -0.00127
F44 -0.00008 -0.00343 0.00407
F45 -0.00234 -0.00061 -0.00033
F46 -0.00052 -0.00020 0.00318
Zr1 0.00312 -0.00464 -0.00816
Zr2 0.00143 0.00334 0.00609
In1 0.00575 0.01883 0.01261
In2 0.00199 0.00323 -0.00061
In3 0.05329 0.04722 0.02267
In4 -0.00057 -0.00859 0.00325
In5 -0.00034 -0.00196 -0.00144
In6 0.00066 -0.01292 0.00702
Ta1 0.01050 -0.00105 -0.00990
Ta2 -0.00304 -0.00335 -0.00202
Ta3 0.00030 -0.00190 0.00401
Ta4 -0.00411 -0.00281 -0.00272

F3 moved by -0.00076 -0.01498 -0.00001
F1 0.00225 -0.00734 0.00464
F2 0.00268 -0.00399 -0.00440
F3 0.07909 0.07652 0.04053
F4 -0.00476 -0.01225 0.00743
F5 -0.00990 0.00890 0.00708
F6 0.00603 0.00238 0.00196
F7 -0.00458 0.00880 -0.00848
F8 -0.01508 -0.00987 -0.00261
F9 -0.00408 0.00249 0.00670
F10 -0.00076 0.00198 -0.00142
F11 -0.00038 -0.00402 0.00109
F12 0.00076 -0.00126 -0.00131
F13 -0.00125 0.00369 0.00218
F14 -0.00062 0.00146 -0.00125
F15 0.00523 0.00348 0.00109
F16 0.00152 -0.00214 -0.00720
F17 0.00059 -0.00030 -0.00312
F18 0.00431 -0.00624 -0.00842
F19 0.00151 0.00640 -0.00134
F20 0.00172 -0.00150 -0.00301
F21 0.00179 0.00063 0.00153
F22 -0.00199 -0.00084 -0.00084
F23 -0.00090 0.00030 0.00102
F24 -0.00112 0.00005 0.00170
F25 -0.00136 0.00310 -0.00118
F26 -0.00139 -0.00474 -0.00183
F27 -0.01099 -0.01612 -0.00103
F28 0.00203 -0.00261 -0.00053
F29 -0.00077 0.00073 0.00005
F30 0.00058 -0.00107 -0.00342
F31 -0.00005 -0.00044 -0.00208
F32 -0.00035 0.00129 0.00441
F33 -0.00140 0.00234 -0.00146
F34 0.00239 -0.00210 -0.00383
F35 0.00052 0.00058 -0.00093
F36 0.00014 -0.00163 -0.00116
F37 -0.00013 -0.00024 -0.00005
F38 0.00489 0.00166 -0.00230
F39 0.00222 0.00036 0.01113
F40 0.00859 0.00304 0.00332
F41 -0.00027 -0.00071 0.00112
F42 0.00026 -0.00010 -0.00021
F43 0.00009 -0.00049 0.00370
F44 -0.00007 -0.00349 0.00392
F45 -0.00278 -0.00120 -0.00097
F46 0.00018 -0.00071 0.00119
Zr1 -0.00349 0.00422 0.00526
Zr2 -0.00274 -0.00155 -0.00385
In1 -0.00684 -0.01603 -0.01554
In2 0.00224 -0.00075 0.00106
In3 -0.05551 -0.04622 -0.02810
In4 0.00313 0.00665 -0.00506
In5 -0.00040 0.00107 0.00179
In6 0.00080 0.01076 -0.00358
Ta1 0.00735 0.00578 0.00553
Ta2 -0.00296 -0.00505 0.00355
Ta3 -0.00193 -0.00236 -0.00201
Ta4 -0.00403 -0.00128 -0.00048

F3 moved by 0.00245 0.00241 0.01460
F1 0.00197 -0.00323 0.00315
F2 -0.00906 0.01006 0.01482
F3 -0.10637 -0.05748 -0.15367
F4 0.00027 0.00840 -0.00771
F5 0.01726 -0.00898 -0.01597
F6 0.00813 0.00406 0.00540
F7 -0.00443 0.00789 -0.00559
F8 -0.01382 -0.00797 -0.00092
F9 -0.00515 0.00324 0.00936
F10 -0.00077 0.00015 0.00117
F11 -0.00029 0.00240 -0.00293
F12 0.00081 -0.00220 -0.00002
F13 0.00021 -0.00232 0.00953
F14 -0.00031 0.00026 0.00157
F15 0.00574 0.00369 0.00253
F16 -0.00091 -0.00020 -0.00195
F17 -0.00131 0.00084 0.00088
F18 -0.00544 0.01047 0.01251
F19 0.00929 -0.01048 0.00782
F20 -0.00198 0.00258 -0.00039
F21 0.00256 -0.00077 0.00404
F22 -0.00044 -0.00005 0.00220
F23 -0.00085 -0.00022 0.00348
F24 0.00157 -0.00202 -0.00137
F25 -0.00063 0.00179 -0.00071
F26 -0.00045 -0.00096 -0.00363
F27 0.00589 0.01893 -0.00915
F28 0.00081 0.00226 -0.00208
F29 -0.00232 -0.00074 -0.00260
F30 0.00049 -0.00067 -0.00048
F31 0.00007 -0.00441 0.00031
F32 -0.00193 0.00177 0.00808
F33 -0.00118 0.00041 0.00160
F34 0.00097 -0.00089 -0.00094
F35 0.00057 -0.00077 0.00283
F36 -0.00107 0.00117 0.00043
F37 -0.00010 -0.00104 0.00078
F38 0.00441 0.00072 -0.00087
F39 -0.00095 -0.01957 0.02233
F40 0.00937 0.00353 0.00463
F41 0.00260 -0.00350 -0.00454
F42 0.00159 0.00242 0.00219
F43 -0.00291 -0.00244 -0.00159
F44 0.00014 -0.00463 0.00552
F45 -0.00144 -0.00011 0.00135
F46 -0.00088 0.00015 0.00433
Zr1 0.00497 -0.00863 -0.00837
Zr2 -0.00207 0.01427 -0.00526
In1 0.04263 0.02357 0.09700
In2 0.00347 0.00156 -0.00825
In3 0.04043 0.03014 0.03657
In4 0.00028 -0.00268 0.00825
In5 -0.00005 -0.00128 -0.00544
In6 0.00178 -0.00592 0.01511
Ta1 0.01138 -0.00481 -0.01439
Ta2 -0.00321 -0.00449 -0.01029
Ta3 -0.00510 0.00803 -0.00956
Ta4 -0.00424 -0.00131 -0.01109

F3 moved by -0.00245 -0.00241 -0.01460
F1 0.00234 -0.00772 0.00532
F2 0.00606 -0.00930 -0.00716
F3 0.10369 0.05771 0.14768
F4 -0.00245 -0.00881 0.00984
F5 -0.01723 0.00924 0.01365
F6 0.00516 0.00091 0.00141
F7 -0.00442 0.00811 -0.00920
F8 -0.01541 -0.01024 -0.00304
F9 -0.00328 0.00221 0.00473
F10 -0.00074 0.00371 -0.00375
F11 -0.00044 -0.00417 0.00249
F12 -0.00005 -0.00137 -0.00352
F13 -0.00226 0.00575 -0.00787
F14 -0.00090 -0.00012 -0.00186
F15 0.00479 0.00308 0.00022
F16 0.00222 -0.00270 -0.00886
F17 0.00180 -0.00132 -0.00563
F18 0.00573 -0.01082 -0.01046
F19 -0.00612 0.01000 -0.00889
F20 0.00195 -0.00210 0.00038
F21 0.00144 0.00121 0.00025
F22 -0.00307 -0.00164 -0.00277
F23 -0.00059 0.00034 -0.00209
F24 -0.00257 0.00206 0.00252
F25 -0.00266 0.00593 -0.00224
F26 -0.00017 -0.00281 0.00069
F27 -0.00739 -0.01721 0.00863
F28 0.00095 -0.00034 0.00226
F29 0.00009 0.00316 0.00099
F30 0.00049 -0.00207 -0.00685
F31 -0.00138 -0.00018 -0.00432
F32 0.00060 0.00072 0.00213
F33 -0.00152 0.00322 -0.00307
F34 0.00338 -0.00263 -0.00585
F35 0.00044 -0.00027 -0.00192
F36 0.00020 -0.00175 -0.00122
F37 -0.00029 0.00263 -0.00229
F38 0.00573 0.00280 -0.00439
F39 0.00217 0.01880 -0.01885
F40 0.00810 0.00293 0.00234
F41 -0.00178 0.00193 0.00312
F42 0.00008 -0.00034 -0.00084
F43 0.00116 0.00270 0.00407
F44 -0.00029 -0.00230 0.00248
F45 -0.00367 -0.00169 -0.00264
F46 0.00054 -0.00106 0.00006
Zr1 -0.00535 0.00822 0.00539
Zr2 0.00076 -0.01260 0.00742
In1 -0.03864 -0.01829 -0.09141
In2 0.00074 0.00093 0.00869
In3 -0.04244 -0.03001 -0.04100
In4 0.00225 0.00070 -0.00989
In5 -0.00069 0.00039 0.00574
In6 -0.00027 0.00382 -0.01169
Ta1 0.00651 0.00945 0.00997
Ta2 -0.00279 -0.00390 0.01177
Ta3 0.00341 -0.01215 0.01149
Ta4 -0.00390 -0.00278 0.00785

F4 moved by 0.01500 -0.00002 0.00001
F1 0.00208 -0.00474 0.00373
F2 -0.00171 0.00069 0.00401
F3 0.00093 0.00389 0.00151
F4 -0.05521 -0.01008 0.02955
F5 0.00219 -0.00495 -0.00320
F6 0.00664 0.00249 0.00331
F7 -0.00451 0.00823 -0.00744
F8 -0.01468 -0.00909 -0.00202
F9 -0.00418 0.00270 0.00695
F10 -0.00076 0.00199 -0.00138
F11 0.00177 -0.00225 -0.00220
F12 0.00037 -0.00180 -0.00180
F13 -0.00108 0.00193 0.00079
F14 -0.00056 0.00001 0.00020
F15 0.00525 0.00338 0.00134
F16 0.00066 -0.00142 -0.00550
F17 0.00028 -0.00026 -0.00245
F18 0.00062 0.00106 -0.00453
F19 0.00152 -0.00040 -0.00042
F20 0.00812 -0.00125 0.00825
F21 0.00197 0.00027 0.00207
F22 -0.00181 -0.00086 -0.00039
F23 -0.00073 0.00008 0.00064
F24 0.00621 -0.00238 -0.00640
F25 -0.00108 0.00369 -0.00180
F26 0.00756 0.00261 0.00069
F27 -0.00048 0.00126 -0.00009
F28 -0.00153 0.00033 0.00146
F29 -0.00183 0.00003 0.00245
F30 0.00035 -0.00142 -0.00382
F31 0.00017 -0.00259 -0.00183
F32 -0.00062 0.00123 0.00500
F33 -0.00137 0.00188 -0.00085
F34 0.00223 -0.00182 -0.00352
F35 0.00066 -0.00039 0.00008
F36 -0.00034 -0.00023 -0.00027
F37 -0.00020 0.00079 -0.00077
F38 0.00524 0.00174 -0.00232
F39 0.00280 0.00282 0.00736
F40 0.00870 0.00322 0.00343
F41 0.00038 -0.00070 -0.00043
F42 0.00090 0.00114 0.00044
F43 -0.00091 0.00009 0.00130
F44 -0.00009 -0.00342 0.00393
F45 -0.00261 -0.00094 -0.00073
F46 -0.00016 -0.00048 0.00214
Zr1 -0.00418 -0.00173 -0.00153
Zr2 -0.00034 0.00067 0.00106
In1 -0.00396 0.00004 -0.00234
In2 0.00194 0.00114 0.00043
In3 0.01279 -0.03010 0.01404
In4 0.02756 0.03899 -0.04642
In5 -0.00027 -0.00035 0.00044
In6 -0.00131 0.00061 -0.00023
Ta1 0.00938 0.00147 -0.00180
Ta2 -0.00296 -0.00423 0.00114
Ta3 -0.00575 -0.00053 -0.00003
Ta4 -0.00406 -0.00203 -0.00120

F4 moved by -0.01500 0.00002 -0.00001
F1 0.00224 -0.00622 0.00476
F2 -0.00110 -0.00015 0.00346
F3 -0.00128 -0.00319 0.00030
F4 0.05197 0.01056 -0.02835
F5 -0.00250 0.00537 0.00112
F6 0.00666 0.00250 0.00352
F7 -0.00434 0.00778 -0.00736
F8 -0.01455 -0.00913 -0.00195
F9 -0.00425 0.00275 0.00714
F10 -0.00076 0.00187 -0.00121
F11 -0.00247 0.00046 0.00169
F12 0.00037 -0.00177 -0.00175
F13 -0.00096 0.00143 0.00110
F14 -0.00065 0.00014 -0.00051
F15 0.00529 0.00340 0.00142
F16 0.00066 -0.00149 -0.00533
F17 0.00021 -0.00022 -0.00230
F18 -0.00045 -0.00122 0.00677
F19 0.00182 -0.00020 -0.00062
F20 -0.00827 0.00181 -0.00851
F21 0.00202 0.00017 0.00221
F22 -0.00171 -0.00083 -0.00018
F23 -0.00070 0.00003 0.00076
F24 -0.00729 0.00244 0.00769
F25 -0.00223 0.00403 -0.00115
F26 -0.00821 -0.00651 -0.00361
F27 -0.00109 0.00025 -0.00023
F28 0.00326 0.00164 -0.00127
F29 -0.00043 0.00238 -0.00403
F30 0.00063 -0.00132 -0.00352
F31 -0.00150 -0.00199 -0.00218
F32 -0.00070 0.00126 0.00520
F33 -0.00134 0.00176 -0.00063
F34 0.00212 -0.00170 -0.00328
F35 0.00034 -0.00064 0.00083
F36 -0.00052 -0.00035 -0.00053
F37 -0.00019 0.00081 -0.00075
F38 0.00491 0.00178 -0.00295
F39 -0.00148 -0.00309 -0.00420
F40 0.00877 0.00325 0.00354
F41 0.00045 -0.00089 -0.00100
F42 0.00076 0.00094 0.00089
F43 -0.00085 0.00016 0.00116
F44 -0.00006 -0.00350 0.00406
F45 -0.00251 -0.00086 -0.00056
F46 -0.00018 -0.00044 0.00224
Zr1 0.00388 0.00129 -0.00135
Zr2 -0.00099 0.00107 0.00116
In1 0.00285 0.00292 -0.00058
In2 0.00229 0.00134 0.00001
In3 -0.01138 0.03166 -0.01790
In4 -0.02438 -0.04169 0.04549
In5 -0.00047 -0.00055 -0.00012
In6 0.00282 -0.00267 0.00365
Ta1 0.00846 0.00322 -0.00255
Ta2 -0.00303 -0.00417 0.00036
Ta3 0.00413 -0.00364 0.00196
Ta4 -0.00408 -0.00205 -0.00203

F4 moved by 0.00076 0.01498 0.00001
F1 0.00201 -0.00009 0.00013
F2 -0.00262 0.00310 0.00560
F3 0.00927 0.01207 0.00638
F4 -0.01215 -0.20316 0.13491
F5 -0.01263 0.01291 0.01142
F6 0.00804 0.00463 0.00501
F7 -0.00487 0.00954 -0.00781
F8 -0.01413 -0.00786 -0.00247
F9 -0.00373 0.00248 0.00582
F10 -0.00076 0.00278 -0.00229
F11 -0.00258 -0.00653 0.00681
F12 0.00055 -0.00109 -0.00204
F13 -0.00151 0.00393 -0.00041
F14 -0.00101 0.00055 -0.00176
F15 0.00508 0.00324 0.00095
F16 0.00077 -0.00108 -0.00608
F17 0.00088 -0.00056 -0.00374
F18 0.00946 -0.00624 -0.01500
F19 0.00182 0.00439 -0.00381
F20 -0.01018 -0.00590 -0.00901
F21 0.00174 0.00077 0.00137
F22 -0.00225 -0.00103 -0.00128
F23 -0.00080 0.00042 0.00011
F24 0.00620 -0.00744 -0.00468
F25 -0.00171 0.00234 -0.00287
F26 0.00910 0.00506 0.00266
F27 -0.00107 0.00881 -0.00208
F28 -0.00644 0.02339 0.00554
F29 -0.01028 -0.00437 -0.01364
F30 0.00026 -0.00206 -0.00541
F31 -0.00073 -0.00546 0.00053
F32 -0.00027 0.00108 0.00420
F33 -0.00140 0.00221 -0.00164
F34 0.00268 -0.00222 -0.00441
F35 0.00063 0.00011 -0.00138
F36 0.00063 -0.00251 -0.00030
F37 -0.00024 0.00121 -0.00087
F38 0.00551 0.00016 -0.00302
F39 0.00474 -0.00175 0.01230
F40 0.00846 0.00314 0.00296
F41 -0.00081 0.00222 0.00229
F42 0.00016 -0.00058 0.00012
F43 0.00080 0.00280 0.00429
F44 -0.00015 -0.00315 0.00338
F45 -0.00305 -0.00134 -0.00149
F46 0.00045 -0.00108 0.00098
Zr1 -0.00368 0.01224 0.00488
Zr2 -0.00129 -0.00806 0.00155
In1 0.00128 -0.00717 -0.01296
In2 0.00183 -0.00047 0.00359
In3 -0.02273 0.10127 -0.05619
In4 0.03485 0.06480 -0.06434
In5 -0.00052 0.00097 0.00211
In6 0.00642 -0.01213 -0.01145
Ta1 0.00896 -0.00708 0.00021
Ta2 -0.00282 -0.00428 0.00485
Ta3 -0.00212 0.01418 0.00483
Ta4 -0.00406 -0.00212 0.00262

F4 moved by -0.00076 -0.01498 -0.00001
F1 0.00230 -0.01083 0.00834
F2 -0.00019 -0.00255 0.00190
F3 -0.00935 -0.01115 -0.00446
F4 0.01447 0.19860 -0.13269
F5 0.01203 -0.01231 -0.01324
F6 0.00528 0.00037 0.00185
F7 -0.00397 0.00646 -0.00698
F8 -0.01510 -0.01036 -0.00149
F9 -0.00470 0.00297 0.00826
F10 -0.00076 0.00108 -0.00030
F11 0.00186 0.00480 -0.00727
F12 0.00019 -0.00248 -0.00153
F13 -0.00052 -0.00058 0.00228
F14 -0.00021 -0.00042 0.00145
F15 0.00545 0.00354 0.00180
F16 0.00054 -0.00183 -0.00474
F17 -0.00039 0.00007 -0.00102
F18 -0.00913 0.00589 0.01707
F19 0.00153 -0.00502 0.00277
F20 0.01004 0.00622 0.00894
F21 0.00225 -0.00032 0.00291
F22 -0.00127 -0.00066 0.00070
F23 -0.00062 -0.00031 0.00128
F24 -0.00715 0.00749 0.00577
F25 -0.00158 0.00539 -0.00009
F26 -0.00982 -0.00884 -0.00560
F27 -0.00048 -0.00727 0.00175
F28 0.00831 -0.02206 -0.00538
F29 0.00811 0.00687 0.01207
F30 0.00071 -0.00069 -0.00194
F31 -0.00061 0.00083 -0.00452
F32 -0.00105 0.00140 0.00600
F33 -0.00130 0.00142 0.00016
F34 0.00167 -0.00130 -0.00239
F35 0.00037 -0.00115 0.00228
F36 -0.00149 0.00192 -0.00049
F37 -0.00015 0.00041 -0.00066
F38 0.00465 0.00336 -0.00226
F39 -0.00335 0.00139 -0.00906
F40 0.00902 0.00332 0.00401
F41 0.00162 -0.00379 -0.00372
F42 0.00150 0.00266 0.00122
F43 -0.00257 -0.00254 -0.00186
F44 0.00001 -0.00377 0.00460
F45 -0.00206 -0.00046 0.00018
F46 -0.00079 0.00016 0.00339
Zr1 0.00333 -0.01264 -0.00786
Zr2 -0.00003 0.00977 0.00073
In1 -0.00237 0.01019 0.00991
In2 0.00239 0.00297 -0.00313
In3 0.02124 -0.09191 0.04701
In4 -0.03473 -0.06977 0.06747
In5 -0.00022 -0.00188 -0.00179
In6 -0.00501 0.00994 0.01492
Ta1 0.00888 0.01174 -0.00462
Ta2 -0.00318 -0.00411 -0.00333
Ta3 0.00044 -0.01828 -0.00278
Ta4 -0.00407 -0.00197 -0.00582

F4 moved by 0.00245 0.00241 0.01460
F1 0.00218 -0.00816 0.00541
F2 -0.00112 0.00010 0.00281
F3 -0.00405 -0.00312 -0.00500
F4 0.01754 0.09535 -0.11996
F5 0.00124 0.00045 -0.00766
F6 0.00638 0.00222 0.00288
F7 -0.00433 0.00783 -0.00689
F8 -0.01488 -0.00980 -0.00158
F9 -0.00508 0.00307 0.00914
F10 -0.00074 0.00060 0.00043
F11 -0.00179 0.00393 -0.00143
F12 0.00050 -0.00211 -0.00125
F13 -0.00061 -0.00007 0.00151
F14 -0.00066 -0.00171 0.00185
F15 0.00562 0.00368 0.00224
F16 0.00034 -0.00146 -0.00432
F17 -0.00082 0.00032 -0.00009
F18 -0.00917 -0.00202 0.01867
F19 0.00158 -0.00219 -0.00032
F20 0.01004 -0.00114 0.00713
F21 0.00239 -0.00056 0.00340
F22 -0.00089 -0.00047 0.00143
F23 -0.00085 -0.00007 0.00171
F24 -0.00892 0.00339 0.00718
F25 -0.00059 0.00315 0.00074
F26 -0.00409 -0.00490 -0.00760
F27 -0.00076 0.00022 -0.00161
F28 0.00360 -0.00307 -0.00724
F29 0.00688 0.00092 0.01144
F30 0.00088 -0.00021 0.00006
F31 0.00055 0.00035 -0.00193
F32 -0.00149 0.00172 0.00711
F33 -0.00126 0.00068 0.00125
F34 0.00106 -0.00076 -0.00115
F35 0.00063 -0.00198 0.00322
F36 -0.00117 0.00122 0.00148
F37 -0.00021 0.00110 -0.00025
F38 0.00432 0.00244 -0.00134
F39 0.00601 0.00912 0.00719
F40 0.00927 0.00340 0.00446
F41 0.00090 -0.00113 -0.00212
F42 0.00196 0.00268 0.00256
F43 -0.00141 -0.00027 -0.00014
F44 0.00012 -0.00434 0.00537
F45 -0.00152 -0.00002 0.00115
F46 -0.00087 -0.00001 0.00460
Zr1 0.00346 -0.00530 -0.01303
Zr2 -0.00073 0.00370 0.00046
In1 -0.00201 -0.00176 0.00702
In2 0.00245 0.00351 -0.00450
In3 0.00959 -0.03154 0.02879
In4 -0.02913 -0.05138 0.06463
In5 -0.00008 -0.00249 -0.00565
In6 0.00019 -0.00296 0.01156
Ta1 0.00908 0.00548 -0.00463
Ta2 -0.00321 -0.00425 -0.00707
Ta3 -0.00219 -0.00966 -0.01228
Ta4 -0.00414 -0.00170 -0.00983

F4 moved by -0.00245 -0.00241 -0.01460
F1 0.00213 -0.00279 0.00306
F2 -0.00167 0.00044 0.00465
F3 0.00370 0.00376 0.00682
F4 -0.01843 -0.09470 0.12082
F5 -0.00155 -0.00011 0.00553
F6 0.00692 0.00276 0.00394
F7 -0.00452 0.00819 -0.00791
F8 -0.01436 -0.00843 -0.00239
F9 -0.00335 0.00238 0.00495
F10 -0.00078 0.00326 -0.00301
F11 0.00110 -0.00573 0.00098
F12 0.00025 -0.00146 -0.00229
F13 -0.00143 0.00344 0.00038
F14 -0.00055 0.00186 -0.00216
F15 0.00492 0.00310 0.00052
F16 0.00098 -0.00145 -0.00651
F17 0.00131 -0.00080 -0.00466
F18 0.00962 0.00201 -0.01691
F19 0.00176 0.00158 -0.00070
F20 -0.01027 0.00167 -0.00724
F21 0.00160 0.00100 0.00088
F22 -0.00263 -0.00121 -0.00200
F23 -0.00058 0.00018 -0.00031
F24 0.00777 -0.00330 -0.00595
F25 -0.00270 0.00458 -0.00368
F26 0.00348 0.00113 0.00466
F27 -0.00081 0.00130 0.00128
F28 -0.00184 0.00503 0.00740
F29 -0.00894 0.00143 -0.01277
F30 0.00010 -0.00253 -0.00738
F31 -0.00186 -0.00492 -0.00208
F32 0.00017 0.00077 0.00309
F33 -0.00145 0.00295 -0.00272
F34 0.00329 -0.00276 -0.00564
F35 0.00038 0.00095 -0.00232
F36 0.00030 -0.00181 -0.00228
F37 -0.00018 0.00049 -0.00126
F38 0.00582 0.00109 -0.00393
F39 -0.00449 -0.00916 -0.00387
F40 0.00820 0.00306 0.00251
F41 -0.00009 -0.00045 0.00070
F42 -0.00029 -0.00060 -0.00122
F43 -0.00034 0.00053 0.00260
F44 -0.00026 -0.00258 0.00263
F45 -0.00360 -0.00178 -0.00244
F46 0.00053 -0.00091 -0.00022
Zr1 -0.00383 0.00490 0.01011
Zr2 -0.00060 -0.00197 0.00172
In1 0.00087 0.00474 -0.00986
In2 0.00177 -0.00104 0.00493
In3 -0.00892 0.03447 -0.03272
In4 0.03015 0.04688 -0.06512
In5 -0.00067 0.00161 0.00597
In6 0.00131 0.00083 -0.00820
Ta1 0.00877 -0.00077 0.00030
Ta2 -0.00279 -0.00416 0.00858
Ta3 0.00050 0.00541 0.01418
Ta4 -0.00400 -0.00237 0.00659

F5 moved by 0.01500 -0.00002 0.00001
F1 0.00197 -0.00649 0.00496
F2 0.00012 0.00180 0.00561
F3 0.03679 0.00823 0.01092
F4 0.00121 -0.01277 0.00417
F5 -0.16816 0.07792 0.08852
F6 0.00252 -0.00124 -0.00065
F7 -0.00446 0.00789 -0.00757
F8 -0.01502 -0.00952 -0.00190
F9 -0.00395 0.00259 0.00640
F10 -0.00076 0.00243 -0.00200
F11 -0.00034 -0.00202 0.00023
F12 0.00011 -0.00166 -0.00238
F13 -0.00081 0.00207 0.00044
F14 -0.00079 0.00025 -0.00089
F15 0.00515 0.00330 0.00102
F16 0.00074 -0.00171 -0.00600
F17 0.00074 -0.00057 -0.00340
F18 0.00119 -0.00057 0.00004
F19 0.00086 0.00542 -0.00619
F20 -0.00425 -0.00158 -0.00193
F21 0.00186 0.00046 0.00161
F22 -0.00216 -0.00109 -0.00103
F23 -0.00057 -0.00002 0.00003
F24 -0.00236 0.00315 0.00077
F25 -0.00184 0.00443 -0.00176
F26 -0.00081 -0.00296 -0.00106
F27 0.00014 -0.01169 0.00712
F28 0.00163 -0.00048 0.00030
F29 -0.00017 0.00207 0.00074
F30 0.00093 -0.00079 -0.00477
F31 0.00173 0.00403 -0.00946
F32 -0.00022 0.00101 0.00402
F33 -0.00139 0.00229 -0.00151
F34 0.00255 -0.00204 -0.00416
F35 0.00038 -0.00027 -0.00028
F36 -0.00021 -0.00071 -0.00085
F37 -0.00025 0.00128 -0.00121
F38 0.00548 0.00204 -0.00305
F39 0.01309 0.00260 0.00267
F40 0.00855 0.00316 0.00316
F41 -0.00050 0.00003 0.00053
F42 0.00048 0.00058 0.00012
F43 -0.00013 0.00064 0.00219
F44 -0.00015 -0.00306 0.00351
F45 -0.00290 -0.00116 -0.00128
F46 0.00007 -0.00063 0.00142
Zr1 -0.00048 0.00174 0.00185
Zr2 -0.00176 -0.00265 0.00353
In1 0.10364 -0.05613 -0.05541
In2 0.00200 0.00098 0.00244
In3 0.01621 -0.01497 -0.03783
In4 0.00358 0.00274 -0.00678
In5 -0.00051 -0.00013 0.00206
In6 -0.00018 0.00285 -0.00265
Ta1 0.01203 0.00433 -0.00169
Ta2 -0.00308 -0.00399 0.00427
Ta3 -0.00354 -0.00909 0.00179
Ta4 -0.00400 -0.00233 0.00120

F5 moved by -0.01500 0.00002 -0.00001
F1 0.00234 -0.00447 0.00352
F2 -0.00287 -0.00127 0.00186
F3 -0.03695 -0.00746 -0.00956
F4 -0.00346 0.01217 -0.00202
F5 0.17530 -0.08205 -0.09338
F6 0.01083 0.00626 0.00751
F7 -0.00439 0.00812 -0.00723
F8 -0.01421 -0.00871 -0.00207
F9 -0.00449 0.00285 0.00770
F10 -0.00076 0.00143 -0.00058
F11 -0.00038 0.00027 -0.00069
F12 0.00064 -0.00191 -0.00117
F13 -0.00123 0.00129 0.00144
F14 -0.00043 -0.00011 0.00059
F15 0.00539 0.00348 0.00173
F16 0.00058 -0.00120 -0.00483
F17 -0.00025 0.00009 -0.00135
F18 -0.00094 0.00038 0.00216
F19 0.00241 -0.00604 0.00522
F20 0.00424 0.00208 0.00193
F21 0.00213 -0.00002 0.00268
F22 -0.00135 -0.00060 0.00046
F23 -0.00087 0.00014 0.00136
F24 0.00140 -0.00307 0.00035
F25 -0.00144 0.00328 -0.00120
F26 0.00019 -0.00082 -0.00188
F27 -0.00163 0.01336 -0.00754
F28 0.00014 0.00240 -0.00013
F29 -0.00205 0.00034 -0.00234
F30 0.00004 -0.00195 -0.00255
F31 -0.00300 -0.00867 0.00557
F32 -0.00111 0.00148 0.00619
F33 -0.00131 0.00133 0.00004
F34 0.00180 -0.00147 -0.00262
F35 0.00063 -0.00077 0.00119
F36 -0.00066 0.00013 0.00006
F37 -0.00014 0.00032 -0.00031
F38 0.00466 0.00148 -0.00221
F39 -0.01166 -0.00319 0.00072
F40 0.00892 0.00331 0.00382
F41 0.00133 -0.00162 -0.00197
F42 0.00119 0.00151 0.00122
F43 -0.00164 -0.00039 0.00025
F44 0.00000 -0.00387 0.00449
F45 -0.00221 -0.00065 -0.00001
F46 -0.00042 -0.00028 0.00296
Zr1 0.00012 -0.00218 -0.00483
Zr2 0.00045 0.00440 -0.00132
In1 -0.11302 0.06432 0.05693
In2 0.00222 0.00151 -0.00201
In3 -0.01512 0.01626 0.03225
In4 -0.00101 -0.00469 0.00507
In5 -0.00023 -0.00077 -0.00176
In6 0.00165 -0.00499 0.00608
Ta1 0.00583 0.00036 -0.00267
Ta2 -0.00292 -0.00442 -0.00280
Ta3 0.00182 0.00502 0.00008
Ta4 -0.00413 -0.00175 -0.00445

F5 moved by 0.00076 0.01498 0.00001
F1 0.00220 -0.00242 0.00302
F2 -0.00027 0.00167 0.00647
F3 -0.00529 -0.00760 -0.00536
F4 -0.00605 0.01190 0.00021
F5 0.07150 -0.06757 -0.04804
F6 0.00996 0.00713 0.00970
F7 -0.00413 0.00741 -0.00644
F8 -0.01376 -0.00789 -0.00153
F9 -0.00432 0.00297 0.00731
F10 -0.00077 0.00192 -0.00115
F11 -0.00023 0.00116 -0.00069
F12 0.00012 -0.00207 -0.00205
F13 -0.00063 0.00081 0.00081
F14 -0.00066 -0.00106 0.00090
F15 0.00530 0.00327 0.00166
F16 0.00016 -0.00070 -0.00379
F17 -0.00011 -0.00011 -0.00163
F18 -0.00051 -0.00002 0.00231
F19 0.00267 -0.00321 -0.00293
F20 0.00451 0.00388 0.00852
F21 0.00220 -0.00015 0.00276
F22 -0.00151 -0.00078 0.00025
F23 -0.00061 -0.00008 0.00063
F24 0.00340 0.00651 -0.00727
F25 -0.00147 0.00448 -0.00249
F26 0.00091 0.00120 -0.00078
F27 -0.00644 0.01697 -0.00755
F28 -0.00042 0.00416 0.00059
F29 -0.00141 0.00157 -0.00199
F30 0.00011 -0.00202 -0.00419
F31 -0.00157 -0.00755 0.00005
F32 -0.00102 0.00119 0.00591
F33 -0.00130 0.00126 -0.00006
F34 0.00199 -0.00150 -0.00302
F35 0.00069 -0.00121 0.00129
F36 -0.00090 0.00052 0.00038
F37 -0.00023 0.00150 -0.00116
F38 0.00521 0.00163 -0.00293
F39 -0.00212 -0.00320 -0.00015
F40 0.00886 0.00344 0.00361
F41 0.00114 -0.00073 -0.00217
F42 0.00145 0.00186 0.00135
F43 -0.00151 0.00009 0.00000
F44 -0.00008 -0.00345 0.00403
F45 -0.00237 -0.00068 -0.00037
F46 -0.00047 -0.00030 0.00300
Zr1 -0.00108 -0.00265 -0.00753
Zr2 -0.00077 0.00189 0.00345
In1 -0.05100 0.03428 0.02203
In2 0.00203 0.00240 -0.00083
In3 -0.01053 0.02070 0.02437
In4 0.00108 -0.01206 0.00343
In5 -0.00030 -0.00132 -0.00125
In6 0.00180 -0.00996 0.00632
Ta1 0.00602 -0.00371 -0.00933
Ta2 -0.00296 -0.00342 -0.00212
Ta3 -0.00243 0.00240 0.00696
Ta4 -0.00410 -0.00276 -0.00253

F5 moved by -0.00076 -0.01498 -0.00001
F1 0.00212 -0.00856 0.00549
F2 -0.00249 -0.00114 0.00102
F3 0.00498 0.00825 0.00722
F4 0.00400 -0.01260 0.00186
F5 -0.07078 0.06804 0.04562
F6 0.00335 -0.00209 -0.00279
F7 -0.00471 0.00858 -0.00835
F8 -0.01546 -0.01033 -0.00243
F9 -0.00411 0.00248 0.00678
F10 -0.00075 0.00194 -0.00144
F11 -0.00050 -0.00292 0.00022
F12 0.00063 -0.00150 -0.00150
F13 -0.00141 0.00255 0.00109
F14 -0.00056 0.00121 -0.00121
F15 0.00524 0.00351 0.00110
F16 0.00115 -0.00221 -0.00703
F17 0.00060 -0.00037 -0.00312
F18 0.00075 -0.00015 -0.00010
F19 0.00065 0.00256 0.00192
F20 -0.00461 -0.00342 -0.00866
F21 0.00180 0.00059 0.00153
F22 -0.00200 -0.00091 -0.00082
F23 -0.00081 0.00019 0.00077
F24 -0.00454 -0.00667 0.00868
F25 -0.00184 0.00326 -0.00045
F26 -0.00153 -0.00498 -0.00216
F27 0.00470 -0.01515 0.00712
F28 0.00218 -0.00224 -0.00042
F29 -0.00080 0.00087 0.00041
F30 0.00087 -0.00072 -0.00315
F31 0.00028 0.00298 -0.00410
F32 -0.00030 0.00130 0.00430
F33 -0.00140 0.00237 -0.00142
F34 0.00236 -0.00202 -0.00377
F35 0.00032 0.00017 -0.00038
F36 0.00003 -0.00110 -0.00118
F37 -0.00016 0.00009 -0.00036
F38 0.00493 0.00190 -0.00235
F39 0.00348 0.00297 0.00323
F40 0.00861 0.00303 0.00336
F41 -0.00031 -0.00087 0.00072
F42 0.00021 0.00022 -0.00001
F43 -0.00026 0.00015 0.00244
F44 -0.00006 -0.00347 0.00396
F45 -0.00274 -0.00113 -0.00092
F46 0.00012 -0.00061 0.00137
Zr1 0.00075 0.00221 0.00461
Zr2 -0.00054 -0.00011 -0.00125
In1 0.04867 -0.03160 -0.02435
In2 0.00220 0.00009 0.00126
In3 0.01147 -0.01851 -0.02869
In4 0.00145 0.01017 -0.00520
In5 -0.00044 0.00043 0.00157
In6 -0.00031 0.00783 -0.00286
Ta1 0.01180 0.00841 0.00493
Ta2 -0.00304 -0.00498 0.00362
Ta3 0.00080 -0.00668 -0.00502
Ta4 -0.00404 -0.00132 -0.00070

F5 moved by 0.00245 0.00241 0.01460
F1 0.00226 -0.00288 0.00234
F2 0.00058 0.00224 0.00407
F3 -0.00884 -0.00686 -0.00974
F4 -0.00363 0.01187 -0.00676
F5 0.07143 -0.04714 -0.12879
F6 0.01049 0.00945 0.00988
F7 -0.00434 0.00875 -0.00639
F8 -0.01361 -0.00783 -0.00155
F9 -0.00500 0.00313 0.00895
F10 -0.00076 0.00051 0.00074
F11 0.00006 0.00171 -0.00156
F12 0.00117 -0.00196 -0.00009
F13 -0.00151 0.00094 0.00243
F14 -0.00025 -0.00054 0.00206
F15 0.00565 0.00363 0.00239
F16 0.00005 -0.00053 -0.00321
F17 -0.00113 0.00068 0.00048
F18 -0.00105 0.00120 0.00288
F19 -0.00039 -0.01245 0.01344
F20 0.00780 0.00893 0.01185
F21 0.00243 -0.00052 0.00370
F22 -0.00065 -0.00017 0.00179
F23 -0.00119 0.00034 0.00267
F24 0.00049 -0.00596 -0.00104
F25 -0.00091 0.00232 -0.00070
F26 -0.00073 -0.00155 -0.00377
F27 -0.00127 0.00613 -0.00810
F28 0.00108 0.00194 -0.00182
F29 -0.00274 -0.00062 -0.00363
F30 0.00015 -0.00183 -0.00077
F31 -0.00691 -0.01024 0.00883
F32 -0.00185 0.00180 0.00793
F33 -0.00122 0.00045 0.00141
F34 0.00109 -0.00095 -0.00119
F35 0.00096 -0.00118 0.00231
F36 -0.00119 0.00088 0.00094
F37 -0.00003 -0.00069 0.00073
F38 0.00489 0.00103 -0.00207
F39 0.00205 -0.00524 0.00229
F40 0.00928 0.00348 0.00444
F41 0.00153 -0.00249 -0.00251
F42 0.00193 0.00237 0.00218
F43 -0.00197 -0.00093 -0.00026
F44 0.00013 -0.00455 0.00535
F45 -0.00155 -0.00018 0.00115
F46 -0.00086 0.00000 0.00428
Zr1 -0.00173 -0.00575 -0.01148
Zr2 0.00162 0.00853 -0.00562
In1 -0.02889 0.01709 0.02689
In2 0.00240 0.00174 -0.00605
In3 -0.03515 0.03096 0.08439
In4 -0.00077 -0.00268 0.01077
In5 0.00002 -0.00108 -0.00518
In6 0.00082 -0.00358 0.00913
Ta1 0.00479 -0.00648 -0.00878
Ta2 -0.00296 -0.00457 -0.00902
Ta3 0.00215 0.01072 -0.00291
Ta4 -0.00424 -0.00139 -0.00973

F5 moved by -0.00245 -0.00241 -0.01460
F1 0.00205 -0.00807 0.00614
F2 -0.00333 -0.00170 0.00337
F3 0.00864 0.00766 0.01178
F4 0.00143 -0.01246 0.00903
F5 -0.07538 0.05007 0.13277
F6 0.00281 -0.00437 -0.00297
F7 -0.00451 0.00727 -0.00841
F8 -0.01561 -0.01039 -0.00242
F9 -0.00343 0.00231 0.00513
F10 -0.00076 0.00335 -0.00333
F11 -0.00079 -0.00350 0.00113
F12 -0.00042 -0.00160 -0.00346
F13 -0.00052 0.00242 -0.00054
F14 -0.00097 0.00069 -0.00238
F15 0.00489 0.00314 0.00036
F16 0.00127 -0.00238 -0.00762
F17 0.00162 -0.00116 -0.00524
F18 0.00126 -0.00135 -0.00063
F19 0.00374 0.01213 -0.01476
F20 -0.00807 -0.00868 -0.01217
F21 0.00156 0.00097 0.00058
F22 -0.00287 -0.00152 -0.00237
F23 -0.00024 -0.00023 -0.00128
F24 -0.00152 0.00600 0.00216
F25 -0.00239 0.00541 -0.00226
F26 0.00011 -0.00224 0.00083
F27 -0.00025 -0.00476 0.00782
F28 0.00070 -0.00003 0.00199
F29 0.00052 0.00306 0.00203
F30 0.00083 -0.00093 -0.00657
F31 0.00543 0.00556 -0.01263
F32 0.00053 0.00069 0.00227
F33 -0.00148 0.00318 -0.00289
F34 0.00326 -0.00257 -0.00561
F35 0.00004 0.00015 -0.00141
F36 0.00032 -0.00146 -0.00174
F37 -0.00036 0.00230 -0.00225
F38 0.00526 0.00249 -0.00322
F39 -0.00063 0.00493 0.00075
F40 0.00819 0.00298 0.00253
F41 -0.00072 0.00093 0.00111
F42 -0.00027 -0.00029 -0.00085
F43 0.00023 0.00119 0.00274
F44 -0.00028 -0.00237 0.00264
F45 -0.00356 -0.00163 -0.00245
F46 0.00052 -0.00091 0.00009
Zr1 0.00144 0.00538 0.00860
Zr2 -0.00298 -0.00687 0.00786
In1 0.02746 -0.01404 -0.03017
In2 0.00182 0.00074 0.00650
In3 0.03989 -0.03168 -0.09424
In4 0.00333 0.00072 -0.01250
In5 -0.00076 0.00020 0.00552
In6 0.00066 0.00153 -0.00581
Ta1 0.01300 0.01113 0.00445
Ta2 -0.00304 -0.00383 0.01054
Ta3 -0.00378 -0.01486 0.00495
Ta4 -0.00390 -0.00269 0.00653

F6 moved by 0.01500 -0.00002 0.00001
F1 0.00351 0.01519 -0.00465
F2 0.04835 -0.01267 -0.01791
F3 0.00098 0.00090 0.00217
F4 -0.00112 0.00114 0.00057
F5 -0.00432 0.00373 0.00305
F6 -0.19771 -0.07664 -0.08570
F7 0.00629 -0.00390 0.00038
F8 0.02985 0.00463 -0.01239
F9 -0.00467 0.00383 0.00832
F10 -0.00079 0.00169 -0.00036
F11 -0.00043 -0.00131 0.00033
F12 0.00095 -0.00152 -0.00075
F13 -0.00123 0.00178 0.00181
F14 -0.00056 -0.00013 0.00064
F15 0.00554 0.00301 0.00211
F16 -0.00579 0.00257 0.00385
F17 -0.00045 0.00012 -0.00083
F18 -0.00044 0.00045 0.00209
F19 0.00139 -0.00099 0.00104
F20 0.00048 0.00092 0.00122
F21 0.00297 -0.00150 0.00432
F22 -0.00126 -0.00069 0.00102
F23 -0.00107 0.00036 0.00198
F24 -0.00119 0.00212 0.00057
F25 -0.00323 0.00728 -0.00279
F26 -0.00137 -0.00280 -0.00290
F27 0.00060 -0.00654 0.01213
F28 0.00231 -0.00006 -0.00163
F29 -0.00006 0.00355 -0.00077
F30 0.00102 -0.00118 -0.00618
F31 0.00300 0.02119 -0.00996
F32 -0.00091 0.00052 0.00501
F33 -0.00115 0.00058 0.00050
F34 0.00162 -0.00124 -0.00230
F35 0.00069 -0.00083 0.00138
F36 -0.00059 -0.00017 0.00022
F37 -0.00016 0.00002 0.00029
F38 0.00628 0.00181 -0.00346
F39 0.00188 0.00239 -0.00003
F40 0.00925 0.00406 0.00408
F41 -0.00048 -0.00066 0.00071
F42 0.00120 0.00131 0.00141
F43 -0.00014 0.00032 0.00243
F44 -0.00018 -0.00302 0.00386
F45 -0.00200 -0.00041 0.00017
F46 -0.00041 -0.00040 0.00313
Zr1 0.00001 -0.00059 -0.00503
Zr2 -0.00067 0.00099 -0.00350
In1 -0.00978 -0.00052 -0.00500
In2 0.00237 0.00091 -0.00337
In3 0.00082 -0.00147 -0.00587
In4 0.00086 -0.00666 0.00581
In5 -0.00019 -0.00022 -0.00248
In6 -0.00047 0.00410 -0.00095
Ta1 0.12476 0.05493 0.10459
Ta2 -0.00454 -0.00043 -0.00454
Ta3 -0.00550 -0.01485 0.00729
Ta4 -0.00413 -0.00500 -0.00511

F6 moved by -0.01500 0.00002 -0.00001
F1 0.00058 -0.02609 0.01305
F2 -0.05067 0.01316 0.02485
F3 -0.00129 -0.00023 -0.00033
F4 -0.00111 -0.00163 0.00159
F5 0.00399 -0.00331 -0.00507
F6 0.20034 0.07642 0.08597
F7 -0.01501 0.01965 -0.01498
F8 -0.05848 -0.02248 0.00831
F9 -0.00377 0.00163 0.00579
F10 -0.00073 0.00217 -0.00222
F11 -0.00029 -0.00046 -0.00078
F12 -0.00020 -0.00205 -0.00279
F13 -0.00080 0.00158 0.00008
F14 -0.00066 0.00027 -0.00094
F15 0.00500 0.00376 0.00065
F16 0.00675 -0.00545 -0.01455
F17 0.00094 -0.00060 -0.00391
F18 0.00069 -0.00063 0.00012
F19 0.00194 0.00040 -0.00207
F20 -0.00055 -0.00046 -0.00129
F21 0.00104 0.00192 -0.00001
F22 -0.00225 -0.00099 -0.00159
F23 -0.00036 -0.00025 -0.00058
F24 0.00016 -0.00207 0.00060
F25 -0.00007 0.00047 -0.00017
F26 0.00075 -0.00100 -0.00003
F27 -0.00204 0.00812 -0.01248
F28 -0.00054 0.00198 0.00181
F29 -0.00216 -0.00111 -0.00083
F30 -0.00004 -0.00157 -0.00118
F31 -0.00408 -0.02575 0.00601
F32 -0.00040 0.00196 0.00517
F33 -0.00155 0.00304 -0.00197
F34 0.00273 -0.00227 -0.00448
F35 0.00032 -0.00021 -0.00047
F36 -0.00028 -0.00041 -0.00101
F37 -0.00023 0.00157 -0.00180
F38 0.00387 0.00172 -0.00182
F39 -0.00054 -0.00273 0.00315
F40 0.00823 0.00241 0.00290
F41 0.00130 -0.00091 -0.00213
F42 0.00047 0.00078 -0.00007
F43 -0.00162 -0.00007 0.00003
F44 0.00004 -0.00389 0.00413
F45 -0.00310 -0.00138 -0.00146
F46 0.00007 -0.00051 0.00126
Zr1 -0.00034 0.00017 0.00207
Zr2 -0.00066 0.00073 0.00569
In1 0.00793 0.00291 0.00142
In2 0.00186 0.00158 0.00378
In3 -0.00005 0.00335 0.00179
In4 0.00171 0.00474 -0.00752
In5 -0.00055 -0.00068 0.00278
In6 0.00194 -0.00620 0.00433
Ta1 -0.09651 -0.04468 -0.10136
Ta2 -0.00150 -0.00792 0.00601
Ta3 0.00381 0.01061 -0.00530
Ta4 -0.00401 0.00088 0.00185

F6 moved by 0.00076 0.01498 0.00001
F1 0.01802 0.02708 -0.00443
F2 0.00732 -0.01241 -0.00468
F3 0.00046 0.00045 0.00250
F4 -0.00111 0.00195 0.00042
F5 -0.00410 0.00513 0.00604
F6 -0.08036 -0.10450 -0.04162
F7 -0.00621 -0.00505 -0.00836
F8 -0.00489 0.00448 -0.00412
F9 -0.00462 0.00380 0.00822
F10 -0.00078 0.00183 -0.00067
F11 -0.00035 -0.00061 -0.00036
F12 0.00070 -0.00169 -0.00114
F13 -0.00112 0.00157 0.00161
F14 -0.00054 -0.00006 0.00043
F15 0.00521 0.00292 0.00160
F16 0.00254 0.00074 0.00347
F17 -0.00015 -0.00015 -0.00145
F18 -0.00040 0.00047 0.00196
F19 0.00150 -0.00140 0.00108
F20 0.00058 0.00109 0.00129
F21 0.00281 -0.00159 0.00394
F22 -0.00155 -0.00091 0.00054
F23 -0.00092 0.00021 0.00152
F24 -0.00205 0.00341 0.00154
F25 -0.00387 0.00841 -0.00277
F26 -0.00123 -0.00189 -0.00318
F27 -0.00114 -0.00666 0.00244
F28 0.00221 0.00028 -0.00197
F29 0.00105 0.00532 0.00055
F30 0.00103 -0.00062 -0.00614
F31 0.01313 0.03855 -0.01358
F32 -0.00059 0.00036 0.00454
F33 -0.00122 0.00097 0.00001
F34 0.00178 -0.00133 -0.00265
F35 0.00062 -0.00074 0.00108
F36 -0.00057 -0.00010 -0.00003
F37 -0.00017 0.00032 -0.00016
F38 0.00614 0.00235 -0.00320
F39 0.00181 0.00271 0.00078
F40 0.00920 0.00400 0.00398
F41 0.00011 -0.00100 -0.00028
F42 0.00108 0.00129 0.00112
F43 -0.00069 -0.00002 0.00155
F44 -0.00022 -0.00269 0.00362
F45 -0.00214 -0.00048 -0.00011
F46 -0.00034 -0.00039 0.00276
Zr1 -0.00011 -0.00115 -0.00391
Zr2 -0.00055 0.00188 -0.00170
In1 -0.00049 0.01439 0.00316
In2 0.00225 0.00120 -0.00220
In3 0.00133 -0.00175 -0.00699
In4 0.00003 -0.01121 0.00656
In5 -0.00024 -0.00047 -0.00139
In6 0.00008 0.00197 0.00232
Ta1 0.05510 0.04587 0.04781
Ta2 -0.00387 0.00004 -0.00225
Ta3 -0.00547 -0.02086 0.00501
Ta4 -0.00407 -0.00531 -0.00411

F6 moved by -0.00076 -0.01498 -0.00001
F1 -0.01308 -0.03706 0.01277
F2 -0.01042 0.01305 0.01228
F3 -0.00076 0.00025 -0.00066
F4 -0.00111 -0.00245 0.00173
F5 0.00382 -0.00482 -0.00823
F6 0.09279 0.11116 0.04791
F7 -0.00268 0.02101 -0.00645
F8 -0.02465 -0.02261 0.00019
F9 -0.00381 0.00164 0.00587
F10 -0.00073 0.00203 -0.00192
F11 -0.00037 -0.00116 -0.00010
F12 0.00004 -0.00188 -0.00242
F13 -0.00092 0.00179 0.00028
F14 -0.00068 0.00021 -0.00074
F15 0.00533 0.00387 0.00115
F16 -0.00118 -0.00368 -0.01422
F17 0.00064 -0.00034 -0.00332
F18 0.00066 -0.00066 0.00023
F19 0.00183 0.00083 -0.00214
F20 -0.00066 -0.00065 -0.00139
F21 0.00118 0.00205 0.00032
F22 -0.00197 -0.00078 -0.00113
F23 -0.00051 -0.00010 -0.00013
F24 0.00103 -0.00338 -0.00038
F25 0.00059 -0.00072 -0.00016
F26 0.00059 -0.00191 0.00023
F27 -0.00039 0.00817 -0.00268
F28 -0.00042 0.00162 0.00213
F29 -0.00326 -0.00290 -0.00216
F30 -0.00006 -0.00212 -0.00114
F31 -0.01500 -0.04476 0.01007
F32 -0.00072 0.00214 0.00564
F33 -0.00148 0.00267 -0.00150
F34 0.00257 -0.00219 -0.00414
F35 0.00039 -0.00029 -0.00018
F36 -0.00030 -0.00048 -0.00077
F37 -0.00022 0.00128 -0.00136
F38 0.00398 0.00118 -0.00206
F39 -0.00048 -0.00301 0.00231
F40 0.00827 0.00246 0.00300
F41 0.00071 -0.00058 -0.00114
F42 0.00058 0.00078 0.00022
F43 -0.00106 0.00027 0.00091
F44 0.00007 -0.00424 0.00438
F45 -0.00297 -0.00133 -0.00118
F46 0.00000 -0.00052 0.00161
Zr1 -0.00023 0.00073 0.00101
Zr2 -0.00078 -0.00016 0.00394
In1 -0.00136 -0.01216 -0.00709
In2 0.00197 0.00129 0.00265
In3 -0.00060 0.00364 0.00301
In4 0.00251 0.00930 -0.00821
In5 -0.00050 -0.00043 0.00172
In6 0.00140 -0.00404 0.00107
Ta1 -0.03527 -0.04161 -0.05121
Ta2 -0.00214 -0.00847 0.00382
Ta3 0.00390 0.01680 -0.00310
Ta4 -0.00406 0.00125 0.00087

F6 moved by 0.00245 0.00241 0.01460
F1 0.00190 0.00725 -0.01029
F2 0.00696 -0.01060 -0.01362
F3 0.00127 0.00180 0.00295
F4 -0.00121 0.00185 0.00014
F5 -0.00536 0.00774 0.00672
F6 -0.12444 -0.06688 -0.11890
F7 0.00616 -0.00289 -0.00357
F8 0.01606 0.01116 -0.00526
F9 -0.00492 0.00430 0.00894
F10 -0.00082 0.00145 0.00038
F11 -0.00053 -0.00189 0.00105
F12 0.00146 -0.00126 0.00015
F13 -0.00144 0.00193 0.00254
F14 -0.00053 -0.00032 0.00135
F15 0.00529 0.00270 0.00239
F16 0.00654 0.00622 0.00630
F17 -0.00133 0.00072 0.00089
F18 -0.00091 0.00086 0.00290
F19 0.00118 -0.00147 0.00230
F20 0.00093 0.00146 0.00227
F21 0.00316 -0.00201 0.00540
F22 -0.00059 -0.00024 0.00227
F23 -0.00138 0.00066 0.00310
F24 -0.00029 0.00160 -0.00101
F25 -0.00329 0.00784 -0.00338
F26 -0.00171 -0.00360 -0.00357
F27 0.00507 -0.01161 0.02308
F28 0.00279 -0.00111 -0.00220
F29 -0.00077 0.00316 -0.00207
F30 0.00091 -0.00161 -0.00700
F31 0.00213 0.00959 -0.01255
F32 -0.00222 0.00033 0.00841
F33 -0.00107 -0.00059 0.00185
F34 0.00122 -0.00095 -0.00145
F35 0.00087 -0.00110 0.00222
F36 -0.00073 -0.00010 0.00081
F37 -0.00013 -0.00067 0.00121
F38 0.00611 0.00193 -0.00395
F39 0.00115 0.00396 -0.00231
F40 0.00954 0.00441 0.00442
F41 -0.00115 -0.00046 0.00193
F42 0.00154 0.00151 0.00210
F43 0.00052 0.00059 0.00361
F44 -0.00016 -0.00319 0.00405
F45 -0.00162 -0.00014 0.00082
F46 -0.00065 -0.00037 0.00400
Zr1 0.00018 -0.00069 -0.00826
Zr2 -0.00073 0.00089 -0.00763
In1 -0.00299 0.00478 0.01234
In2 0.00263 0.00044 -0.00649
In3 0.00135 -0.00349 -0.00887
In4 0.00113 -0.00568 0.00848
In5 -0.00001 0.00020 -0.00497
In6 -0.00083 0.00770 -0.00341
Ta1 0.08465 0.04304 0.10640
Ta2 -0.00301 0.00040 -0.01162
Ta3 -0.00366 -0.01367 0.01230
Ta4 -0.00424 -0.00588 -0.00768

F6 moved by -0.00245 -0.00241 -0.01460
F1 0.00219 -0.01856 0.01876
F2 -0.01028 0.01129 0.02132
F3 -0.00158 -0.00113 -0.00110
F4 -0.00101 -0.00238 0.00204
F5 0.00514 -0.00752 -0.00893
F6 0.13205 0.07027 0.12521
F7 -0.01484 0.01875 -0.01120
F8 -0.04465 -0.02900 0.00144
F9 -0.00351 0.00115 0.00514
F10 -0.00070 0.00242 -0.00297
F11 -0.00019 0.00013 -0.00150
F12 -0.00072 -0.00232 -0.00371
F13 -0.00059 0.00143 -0.00066
F14 -0.00069 0.00047 -0.00166
F15 0.00524 0.00408 0.00036
F16 -0.00498 -0.00885 -0.01676
F17 0.00183 -0.00121 -0.00566
F18 0.00117 -0.00105 -0.00072
F19 0.00216 0.00088 -0.00337
F20 -0.00101 -0.00102 -0.00236
F21 0.00083 0.00245 -0.00112
F22 -0.00293 -0.00145 -0.00286
F23 -0.00005 -0.00055 -0.00172
F24 -0.00074 -0.00155 0.00221
F25 -0.00001 -0.00012 0.00042
F26 0.00111 -0.00017 0.00068
F27 -0.00684 0.01349 -0.02418
F28 -0.00106 0.00305 0.00242
F29 -0.00145 -0.00074 0.00049
F30 0.00007 -0.00112 -0.00035
F31 -0.00331 -0.01392 0.00862
F32 0.00091 0.00214 0.00177
F33 -0.00163 0.00423 -0.00333
F34 0.00314 -0.00257 -0.00535
F35 0.00013 0.00007 -0.00132
F36 -0.00014 -0.00048 -0.00161
F37 -0.00026 0.00228 -0.00275
F38 0.00404 0.00159 -0.00133
F39 0.00020 -0.00430 0.00547
F40 0.00793 0.00205 0.00255
F41 0.00199 -0.00112 -0.00338
F42 0.00013 0.00057 -0.00077
F43 -0.00229 -0.00034 -0.00117
F44 0.00001 -0.00372 0.00393
F45 -0.00350 -0.00166 -0.00213
F46 0.00031 -0.00054 0.00037
Zr1 -0.00052 0.00028 0.00536
Zr2 -0.00059 0.00083 0.00991
In1 0.00047 -0.00349 -0.01691
In2 0.00159 0.00206 0.00696
In3 -0.00062 0.00543 0.00487
In4 0.00143 0.00382 -0.01034
In5 -0.00074 -0.00110 0.00532
In6 0.00234 -0.00993 0.00682
Ta1 -0.06006 -0.03575 -0.10855
Ta2 -0.00300 -0.00877 0.01320
Ta3 0.00196 0.00945 -0.01038
Ta4 -0.00390 0.00177 0.00449

F7 moved by 0.01500 -0.00002 0.00001
F1 0.00807 -0.01831 0.01420
F2 -0.00747 0.00502 -0.00097
F3 -0.00011 0.00050 0.00088
F4 -0.00120 -0.00070 0.00127
F5 -0.00021 0.00048 -0.00099
F6 0.01726 0.00028 0.01270
F7 -0.06758 0.11181 -0.05018
F8 -0.02365 0.00118 -0.00740
F9 -0.00419 0.00239 0.00661
F10 -0.00082 0.00200 -0.00129
F11 -0.00042 -0.00129 0.00030
F12 0.00053 -0.00167 -0.00153
F13 -0.00109 0.00178 0.00112
F14 -0.00062 -0.00001 0.00009
F15 0.00594 0.00350 0.00402
F16 0.00432 -0.01117 -0.00907
F17 0.00005 0.00004 -0.00172
F18 0.00001 -0.00005 0.00134
F19 0.00162 -0.00030 -0.00033
F20 0.00005 0.00024 0.00021
F21 0.00331 0.00151 0.00459
F22 -0.00109 -0.00032 0.00020
F23 -0.00080 0.00019 0.00100
F24 0.00040 -0.00124 -0.00032
F25 -0.00088 0.00221 -0.00151
F26 0.00014 -0.00213 -0.00061
F27 -0.00053 0.00095 0.00055
F28 0.00049 0.00106 0.00077
F29 -0.00195 -0.00016 -0.00167
F30 0.00115 -0.00337 -0.00479
F31 0.00282 -0.00445 -0.00428
F32 0.00511 0.00163 0.00292
F33 -0.00114 0.00121 -0.00006
F34 0.00220 -0.00191 -0.00339
F35 0.00058 -0.00060 0.00076
F36 -0.00047 -0.00031 -0.00015
F37 -0.00019 0.00061 -0.00050
F38 0.00503 0.00094 -0.00300
F39 0.00086 -0.00056 0.00067
F40 0.00850 0.00284 0.00317
F41 0.00020 -0.00057 -0.00027
F42 0.00094 0.00105 0.00092
F43 -0.00065 0.00033 0.00165
F44 -0.00003 -0.00416 0.00428
F45 -0.00265 -0.00108 -0.00064
F46 -0.00026 -0.00051 0.00261
Zr1 -0.00006 0.00006 -0.00272
Zr2 -0.00071 0.00052 -0.00003
In1 -0.00421 -0.00171 0.00111
In2 0.00226 0.00080 -0.00072
In3 0.00042 0.00105 -0.00236
In4 0.00266 0.00334 -0.00305
In5 -0.00036 0.00007 -0.00075
In6 0.00070 -0.00111 0.00013
Ta1 0.06199 -0.09258 0.03717
Ta2 -0.00815 -0.00512 -0.00492
Ta3 -0.00243 0.00614 0.00501
Ta4 -0.00372 -0.00036 -0.00102

F7 moved by -0.01500 0.00002 -0.00001
F1 -0.00380 0.00698 -0.00542
F2 0.00453 -0.00451 0.00862
F3 -0.00020 0.00019 0.00096
F4 -0.00102 0.00019 0.00090
F5 -0.00014 -0.00009 -0.00108
F6 -0.00406 0.00489 -0.00609
F7 0.05726 -0.09646 0.03553
F8 -0.00560 -0.01930 0.00344
F9 -0.00424 0.00306 0.00747
F10 -0.00070 0.00187 -0.00130
F11 -0.00031 -0.00048 -0.00074
F12 0.00023 -0.00190 -0.00202
F13 -0.00094 0.00158 0.00077
F14 -0.00060 0.00016 -0.00039
F15 0.00458 0.00327 -0.00127
F16 -0.00292 0.00840 -0.00181
F17 0.00042 -0.00051 -0.00301
F18 0.00025 -0.00014 0.00086
F19 0.00171 -0.00029 -0.00071
F20 -0.00012 0.00021 -0.00029
F21 0.00068 -0.00102 -0.00029
F22 -0.00242 -0.00135 -0.00076
F23 -0.00063 -0.00008 0.00040
F24 -0.00140 0.00126 0.00148
F25 -0.00240 0.00549 -0.00144
F26 -0.00074 -0.00166 -0.00231
F27 -0.00105 0.00059 -0.00089
F28 0.00126 0.00086 -0.00057
F29 -0.00030 0.00256 0.00005
F30 -0.00016 0.00059 -0.00256
F31 -0.00406 -0.00026 0.00020
F32 -0.00651 0.00086 0.00747
F33 -0.00157 0.00241 -0.00140
F34 0.00215 -0.00161 -0.00340
F35 0.00043 -0.00044 0.00016
F36 -0.00040 -0.00027 -0.00064
F37 -0.00020 0.00098 -0.00101
F38 0.00512 0.00257 -0.00228
F39 0.00048 0.00025 0.00243
F40 0.00897 0.00363 0.00380
F41 0.00062 -0.00100 -0.00115
F42 0.00073 0.00103 0.00042
F43 -0.00110 -0.00007 0.00082
F44 -0.00012 -0.00277 0.00372
F45 -0.00247 -0.00072 -0.00065
F46 -0.00009 -0.00040 0.00177
Zr1 -0.00027 -0.00047 -0.00023
Zr2 -0.00062 0.00120 0.00223
In1 0.00314 0.00464 -0.00395
In2 0.00197 0.00167 0.00114
In3 0.00032 0.00086 -0.00169
In4 -0.00009 -0.00517 0.00127
In5 -0.00038 -0.00096 0.00105
In6 0.00078 -0.00102 0.00325
Ta1 -0.04251 0.09792 -0.04195
Ta2 0.00215 -0.00333 0.00626
Ta3 0.00078 -0.01016 -0.00298
Ta4 -0.00442 -0.00370 -0.00220

F7 moved by 0.00076 0.01498 0.00001
F1 -0.00267 0.03227 -0.02245
F2 0.00416 -0.01061 -0.00735
F3 -0.00026 -0.00044 0.00095
F4 -0.00089 0.00127 0.00060
F5 -0.00030 -0.00037 -0.00016
F6 -0.00461 -0.01019 -0.00317
F7 0.10060 -0.34966 0.14709
F8 -0.00155 0.00490 -0.00399
F9 -0.00480 0.00433 0.00881
F10 -0.00073 0.00212 -0.00138
F11 -0.00019 0.00029 -0.00168
F12 -0.00001 -0.00209 -0.00239
F13 -0.00082 0.00139 0.00052
F14 -0.00058 0.00027 -0.00074
F15 0.00167 0.00150 -0.00412
F16 -0.01137 0.00903 0.00777
F17 0.00138 -0.00186 -0.00444
F18 0.00040 -0.00018 0.00053
F19 0.00176 -0.00046 -0.00086
F20 -0.00018 0.00027 -0.00053
F21 0.00407 -0.00414 0.00575
F22 -0.00326 -0.00251 -0.00159
F23 -0.00049 -0.00029 -0.00002
F24 -0.00326 0.00400 0.00349
F25 -0.00387 0.00953 -0.00176
F26 -0.00151 -0.00124 -0.00363
F27 -0.00084 -0.00010 -0.00125
F28 0.00213 0.00092 -0.00222
F29 0.00161 0.00680 0.00217
F30 -0.00107 0.00311 -0.00103
F31 -0.00197 0.00012 0.00231
F32 0.00189 -0.00135 0.00032
F33 -0.00166 0.00271 -0.00229
F34 0.00208 -0.00123 -0.00343
F35 0.00032 -0.00035 -0.00030
F36 -0.00036 -0.00021 -0.00104
F37 -0.00022 0.00132 -0.00145
F38 0.00269 0.00738 -0.00079
F39 -0.00016 0.00080 0.00488
F40 0.00956 0.00449 0.00426
F41 0.00092 -0.00138 -0.00190
F42 0.00056 0.00102 0.00002
F43 -0.00148 -0.00044 0.00007
F44 -0.00038 -0.00054 0.00265
F45 -0.00233 -0.00031 -0.00071
F46 0.00005 -0.00033 0.00110
Zr1 -0.00047 -0.00101 0.00167
Zr2 -0.00048 0.00188 0.00402
In1 0.00104 0.01247 -0.00701
In2 0.00176 0.00248 0.00240
In3 0.00056 0.00066 -0.00192
In4 -0.00143 -0.01437 0.00531
In5 -0.00041 -0.00182 0.00263
In6 0.00041 -0.00082 0.00611
Ta1 -0.08858 0.31832 -0.12719
Ta2 0.00081 0.00927 0.01075
Ta3 0.00699 -0.02747 -0.01060
Ta4 -0.00423 -0.00916 -0.00279

F7 moved by -0.00076 -0.01498 -0.00001
F1 0.00690 -0.04236 0.03041
F2 -0.00696 0.01090 0.01505
F3 -0.00004 0.00113 0.00088
F4 -0.00133 -0.00174 0.00153
F5 -0.00006 0.00077 -0.00191
F6 0.01783 0.01491 0.01003
F7 -0.10035 0.34462 -0.15004
F8 -0.02730 -0.02279 -0.00004
F9 -0.00364 0.00111 0.00531
F10 -0.00078 0.00172 -0.00120
F11 -0.00053 -0.00204 0.00121
F12 0.00075 -0.00148 -0.00118
F13 -0.00121 0.00196 0.00135
F14 -0.00064 -0.00012 0.00042
F15 0.00885 0.00533 0.00684
F16 0.01241 -0.01178 -0.01826
F17 -0.00086 0.00136 -0.00037
F18 -0.00014 -0.00001 0.00164
F19 0.00157 -0.00012 -0.00020
F20 0.00010 0.00018 0.00043
F21 -0.00012 0.00457 -0.00153
F22 -0.00028 0.00080 0.00098
F23 -0.00094 0.00039 0.00140
F24 0.00222 -0.00392 -0.00231
F25 0.00057 -0.00179 -0.00118
F26 0.00086 -0.00256 0.00064
F27 -0.00074 0.00160 0.00093
F28 -0.00033 0.00098 0.00236
F29 -0.00380 -0.00434 -0.00376
F30 0.00210 -0.00589 -0.00624
F31 0.00071 -0.00465 -0.00635
F32 -0.00316 0.00386 0.00979
F33 -0.00105 0.00098 0.00076
F34 0.00227 -0.00228 -0.00335
F35 0.00069 -0.00068 0.00119
F36 -0.00051 -0.00037 0.00023
F37 -0.00017 0.00029 -0.00008
F38 0.00748 -0.00399 -0.00450
F39 0.00153 -0.00109 -0.00182
F40 0.00792 0.00197 0.00273
F41 -0.00010 -0.00021 0.00046
F42 0.00110 0.00106 0.00131
F43 -0.00029 0.00068 0.00237
F44 0.00023 -0.00638 0.00536
F45 -0.00278 -0.00149 -0.00058
F46 -0.00039 -0.00058 0.00325
Zr1 0.00013 0.00058 -0.00453
Zr2 -0.00085 -0.00014 -0.00174
In1 -0.00209 -0.00962 0.00402
In2 0.00246 0.00004 -0.00189
In3 0.00019 0.00121 -0.00208
In4 0.00394 0.01234 -0.00689
In5 -0.00033 0.00089 -0.00228
In6 0.00107 -0.00126 -0.00265
Ta1 0.09730 -0.29320 0.11096
Ta2 -0.00673 -0.01774 -0.00892
Ta3 -0.00878 0.02329 0.01256
Ta4 -0.00391 0.00510 -0.00052

F7 moved by 0.00245 0.00241 0.01460
F1 0.00325 -0.01054 0.01268
F2 -0.00750 -0.01007 0.02838
F3 0.00041 0.00126 0.00246
F4 -0.00113 -0.00048 0.00163
F5 -0.00037 0.00109 0.00001
F6 0.01393 -0.00112 0.00659
F7 -0.03953 0.11456 -0.10467
F8 -0.02000 -0.00816 -0.00782
F9 -0.00399 0.00268 0.00624
F10 -0.00087 0.00241 -0.00106
F11 -0.00056 -0.00185 0.00117
F12 0.00101 -0.00138 -0.00069
F13 -0.00128 0.00188 0.00188
F14 -0.00061 -0.00031 0.00092
F15 0.00859 0.00215 0.01065
F16 -0.00034 0.00569 -0.01837
F17 -0.00115 0.00102 0.00051
F18 -0.00055 0.00038 0.00236
F19 0.00150 -0.00084 0.00085
F20 0.00045 0.00067 0.00135
F21 0.00490 0.00218 0.00651
F22 -0.00009 0.00038 0.00185
F23 -0.00110 0.00058 0.00209
F24 0.00013 -0.00030 -0.00034
F25 -0.00173 0.00368 -0.00236
F26 0.00003 -0.00224 -0.00068
F27 -0.00119 -0.00026 0.00185
F28 0.00052 0.00039 0.00112
F29 -0.00184 0.00021 -0.00178
F30 0.00081 -0.00333 -0.00722
F31 -0.00077 -0.00004 -0.00399
F32 -0.00220 0.00116 0.00775
F33 -0.00072 -0.00052 0.00162
F34 0.00209 -0.00187 -0.00306
F35 0.00078 -0.00098 0.00176
F36 -0.00059 -0.00025 0.00049
F37 -0.00016 0.00007 0.00025
F38 0.00536 0.00188 -0.00376
F39 0.00006 0.00198 0.00045
F40 0.00868 0.00329 0.00324
F41 -0.00020 -0.00032 0.00067
F42 0.00125 0.00119 0.00160
F43 -0.00020 0.00060 0.00257
F44 -0.00007 -0.00421 0.00400
F45 -0.00254 -0.00105 -0.00043
F46 -0.00049 -0.00063 0.00363
Zr1 0.00020 0.00014 -0.00643
Zr2 -0.00081 0.00042 -0.00381
In1 0.00305 -0.00478 -0.00479
In2 0.00256 -0.00013 -0.00416
In3 -0.00002 -0.00009 -0.00551
In4 0.00180 0.00220 -0.00176
In5 -0.00021 0.00108 -0.00304
In6 0.00097 0.00021 -0.00235
Ta1 0.04531 -0.09198 0.07082
Ta2 -0.00965 -0.00488 -0.01154
Ta3 -0.00114 -0.00129 0.01059
Ta4 -0.00404 -0.00152 -0.00088

F7 moved by -0.00245 -0.00241 -0.01460
F1 0.00113 -0.00091 -0.00390
F2 0.00490 0.01105 -0.02172
F3 -0.00071 -0.00058 -0.00062
F4 -0.00109 -0.00003 0.00055
F5 0.00001 -0.00070 -0.00206
F6 -0.00071 0.00626 0.00024
F7 0.03046 -0.09962 0.08861
F8 -0.00929 -0.01019 0.00384
F9 -0.00443 0.00276 0.00783
F10 -0.00065 0.00146 -0.00153
F11 -0.00017 0.00007 -0.00160
F12 -0.00025 -0.00219 -0.00285
F13 -0.00076 0.00148 0.00001
F14 -0.00061 0.00045 -0.00122
F15 0.00205 0.00453 -0.00746
F16 0.00160 -0.00859 0.00745
F17 0.00163 -0.00148 -0.00523
F18 0.00080 -0.00056 -0.00015
F19 0.00183 0.00025 -0.00188
F20 -0.00052 -0.00022 -0.00141
F21 -0.00083 -0.00163 -0.00211
F22 -0.00340 -0.00204 -0.00240
F23 -0.00034 -0.00046 -0.00068
F24 -0.00114 0.00033 0.00151
F25 -0.00156 0.00403 -0.00060
F26 -0.00063 -0.00154 -0.00222
F27 -0.00037 0.00180 -0.00218
F28 0.00124 0.00155 -0.00091
F29 -0.00040 0.00219 0.00017
F30 0.00017 0.00056 -0.00017
F31 -0.00055 -0.00454 -0.00002
F32 0.00090 0.00132 0.00246
F33 -0.00197 0.00412 -0.00306
F34 0.00226 -0.00166 -0.00373
F35 0.00023 -0.00007 -0.00084
F36 -0.00028 -0.00033 -0.00128
F37 -0.00023 0.00152 -0.00176
F38 0.00479 0.00163 -0.00152
F39 0.00130 -0.00231 0.00265
F40 0.00879 0.00318 0.00373
F41 0.00101 -0.00125 -0.00208
F42 0.00041 0.00089 -0.00025
F43 -0.00156 -0.00034 -0.00010
F44 -0.00008 -0.00272 0.00399
F45 -0.00258 -0.00076 -0.00087
F46 0.00014 -0.00029 0.00077
Zr1 -0.00053 -0.00055 0.00344
Zr2 -0.00052 0.00129 0.00600
In1 -0.00419 0.00777 0.00183
In2 0.00168 0.00259 0.00456
In3 0.00077 0.00201 0.00144
In4 0.00078 -0.00403 -0.00008
In5 -0.00053 -0.00195 0.00333
In6 0.00051 -0.00235 0.00571
Ta1 -0.02739 0.09771 -0.07367
Ta2 0.00349 -0.00356 0.01290
Ta3 -0.00053 -0.00282 -0.00856
Ta4 -0.00409 -0.00255 -0.00230

F8 moved by 0.01500 -0.00002 0.00001
F1 0.02008 -0.02135 0.02278
F2 -0.00784 0.00382 0.01030
F3 0.00014 0.00079 0.00161
F4 -0.00118 0.00024 0.00075
F5 -0.00058 0.00106 -0.00009
F6 0.05048 0.00994 0.02557
F7 -0.01325 0.02126 -0.01351
F8 -0.36457 -0.17326 -0.04434
F9 -0.00564 0.00368 0.00899
F10 -0.00085 0.00144 -0.00073
F11 -0.00038 -0.00105 0.00002
F12 0.00056 -0.00173 -0.00143
F13 -0.00107 0.00168 0.00124
F14 -0.00060 0.00001 0.00009
F15 0.00456 0.00291 0.00086
F16 0.01886 -0.00632 -0.02104
F17 0.00009 -0.00040 -0.00182
F18 -0.00005 0.00009 0.00142
F19 0.00160 -0.00055 0.00001
F20 0.00011 0.00045 0.00036
F21 0.00197 -0.00308 0.00634
F22 -0.00144 -0.00080 -0.00029
F23 -0.00081 0.00008 0.00110
F24 -0.00002 0.00024 -0.00009
F25 -0.00160 0.00760 -0.00253
F26 0.00035 -0.00216 -0.00117
F27 -0.00053 -0.00084 0.00159
F28 0.00042 0.00076 -0.00009
F29 -0.00227 0.00399 -0.00219
F30 0.00032 -0.00048 -0.00362
F31 0.00023 0.00091 -0.00308
F32 0.00047 0.00097 0.00393
F33 -0.00131 0.00137 -0.00032
F34 0.00168 -0.00133 -0.00263
F35 0.00055 -0.00057 0.00067
F36 -0.00051 -0.00023 -0.00018
F37 -0.00019 0.00050 -0.00035
F38 0.00478 0.00277 -0.00260
F39 0.00066 0.00174 0.00063
F40 0.00889 0.00303 0.00355
F41 0.00021 -0.00074 -0.00031
F42 0.00099 0.00119 0.00096
F43 -0.00069 0.00019 0.00160
F44 -0.00021 -0.00281 0.00389
F45 -0.00221 -0.00054 -0.00013
F46 -0.00027 -0.00036 0.00246
Zr1 -0.00009 -0.00042 -0.00261
Zr2 -0.00070 0.00105 -0.00047
In1 -0.00244 -0.00219 -0.00481
In2 0.00233 0.00142 -0.00071
In3 0.00037 0.00001 -0.00327
In4 0.00472 0.00187 -0.00102
In5 -0.00028 -0.00073 -0.00084
In6 0.00038 0.00001 0.00133
Ta1 0.29375 0.16023 0.01605
Ta2 -0.00452 0.00064 -0.00045
Ta3 -0.00095 -0.01258 0.00317
Ta4 -0.00253 -0.00342 -0.00453

F8 moved by -0.01500 0.00002 -0.00001
F1 -0.01602 0.01077 -0.01476
F2 0.00526 -0.00309 -0.00273
F3 -0.00045 -0.00012 0.00022
F4 -0.00104 -0.00074 0.00142
F5 0.00024 -0.00069 -0.00200
F6 -0.03780 -0.00533 -0.01944
F7 0.00480 -0.00540 -0.00112
F8 0.35848 0.17023 0.04396
F9 -0.00275 0.00171 0.00501
F10 -0.00067 0.00243 -0.00187
F11 -0.00034 -0.00071 -0.00048
F12 0.00019 -0.00184 -0.00213
F13 -0.00097 0.00168 0.00065
F14 -0.00062 0.00014 -0.00040
F15 0.00599 0.00387 0.00191
F16 -0.01766 0.00348 0.01061
F17 0.00040 -0.00007 -0.00294
F18 0.00031 -0.00029 0.00077
F19 0.00173 -0.00004 -0.00107
F20 -0.00019 0.00000 -0.00045
F21 0.00195 0.00362 -0.00220
F22 -0.00208 -0.00088 -0.00029
F23 -0.00062 0.00003 0.00029
F24 -0.00101 -0.00021 0.00127
F25 -0.00170 0.00015 -0.00041
F26 -0.00097 -0.00161 -0.00177
F27 -0.00106 0.00239 -0.00197
F28 0.00134 0.00116 0.00028
F29 0.00003 -0.00162 0.00062
F30 0.00066 -0.00227 -0.00371
F31 -0.00158 -0.00556 -0.00090
F32 -0.00182 0.00152 0.00632
F33 -0.00139 0.00227 -0.00116
F34 0.00268 -0.00220 -0.00418
F35 0.00046 -0.00046 0.00023
F36 -0.00036 -0.00036 -0.00062
F37 -0.00020 0.00111 -0.00118
F38 0.00535 0.00073 -0.00267
F39 0.00068 -0.00206 0.00248
F40 0.00860 0.00344 0.00343
F41 0.00061 -0.00084 -0.00113
F42 0.00067 0.00088 0.00037
F43 -0.00108 0.00007 0.00085
F44 0.00007 -0.00413 0.00411
F45 -0.00292 -0.00127 -0.00118
F46 -0.00007 -0.00055 0.00192
Zr1 -0.00024 0.00000 -0.00030
Zr2 -0.00063 0.00067 0.00272
In1 0.00147 0.00524 0.00198
In2 0.00189 0.00106 0.00117
In3 0.00037 0.00191 -0.00074
In4 -0.00225 -0.00378 -0.00077
In5 -0.00046 -0.00016 0.00118
In6 0.00112 -0.00216 0.00210
Ta1 -0.29867 -0.17092 -0.02340
Ta2 -0.00140 -0.00914 0.00193
Ta3 -0.00064 0.00852 -0.00123
Ta4 -0.00568 -0.00062 0.00139

F8 moved by 0.00076 0.01498 0.00001
F1 -0.00947 -0.01434 0.00018
F2 0.00133 0.00869 0.01911
F3 0.00023 0.00111 0.00193
F4 -0.00109 0.00103 0.00014
F5 -0.00060 0.00148 0.00020
F6 0.02245 0.01565 0.02073
F7 0.00518 0.02179 -0.01054
F8 -0.20047 -0.15247 -0.02491
F9 -0.00620 0.00514 0.01167
F10 -0.00079 0.00093 -0.00041
F11 -0.00033 -0.00071 -0.00048
F12 0.00047 -0.00184 -0.00156
F13 -0.00101 0.00160 0.00116
F14 -0.00056 0.00016 -0.00014
F15 0.00488 0.00337 0.00073
F16 0.00415 -0.01122 -0.01588
F17 0.00059 -0.00063 -0.00290
F18 0.00002 0.00015 0.00124
F19 0.00161 -0.00058 0.00005
F20 0.00006 0.00055 0.00018
F21 0.00164 -0.00122 0.00018
F22 -0.00203 -0.00116 -0.00078
F23 -0.00076 -0.00007 0.00092
F24 -0.00071 0.00138 0.00033
F25 -0.00207 0.00837 -0.00230
F26 -0.00050 -0.00229 -0.00252
F27 -0.00084 -0.00162 0.00202
F28 0.00129 0.00002 -0.00112
F29 -0.00092 0.00743 -0.00289
F30 0.00040 0.00008 -0.00291
F31 0.00050 0.00233 -0.00316
F32 0.00029 0.00101 0.00345
F33 -0.00145 0.00238 -0.00116
F34 0.00144 -0.00107 -0.00226
F35 0.00048 -0.00043 0.00040
F36 -0.00050 -0.00019 -0.00035
F37 -0.00019 0.00049 -0.00040
F38 0.00494 0.00332 -0.00249
F39 0.00068 0.00290 0.00030
F40 0.00871 0.00305 0.00378
F41 0.00032 -0.00099 -0.00056
F42 0.00094 0.00124 0.00082
F43 -0.00082 -0.00002 0.00136
F44 -0.00026 -0.00246 0.00394
F45 -0.00200 -0.00032 0.00013
F46 -0.00021 -0.00025 0.00223
Zr1 -0.00016 -0.00089 -0.00167
Zr2 -0.00067 0.00152 0.00002
In1 -0.00012 -0.00498 -0.00748
In2 0.00218 0.00194 0.00005
In3 0.00036 -0.00093 -0.00320
In4 0.00346 -0.00356 0.00468
In5 -0.00033 -0.00137 -0.00046
In6 0.00037 0.00128 0.00225
Ta1 0.17269 0.12978 0.00938
Ta2 -0.00318 -0.00275 0.00433
Ta3 -0.00148 -0.01757 0.00157
Ta4 -0.00191 -0.00425 -0.00697

F8 moved by -0.00076 -0.01498 -0.00001
F1 0.01386 0.00320 0.00834
F2 -0.00424 -0.00820 -0.01191
F3 -0.00054 -0.00042 -0.00009
F4 -0.00113 -0.00152 0.00200
F5 0.00025 -0.00109 -0.00226
F6 -0.00908 -0.01083 -0.01396
F7 -0.01440 -0.00622 -0.00416
F8 0.17916 0.13546 0.02215
F9 -0.00226 0.00035 0.00251
F10 -0.00072 0.00292 -0.00217
F11 -0.00039 -0.00105 0.00003
F12 0.00028 -0.00173 -0.00200
F13 -0.00102 0.00176 0.00072
F14 -0.00065 -0.00001 -0.00018
F15 0.00567 0.00342 0.00202
F16 -0.00273 0.00836 0.00510
F17 -0.00009 0.00014 -0.00186
F18 0.00024 -0.00033 0.00095
F19 0.00172 0.00000 -0.00109
F20 -0.00014 -0.00010 -0.00027
F21 0.00233 0.00172 0.00402
F22 -0.00149 -0.00053 0.00019
F23 -0.00067 0.00018 0.00048
F24 -0.00031 -0.00133 0.00083
F25 -0.00120 -0.00057 -0.00065
F26 -0.00012 -0.00151 -0.00042
F27 -0.00073 0.00314 -0.00233
F28 0.00048 0.00189 0.00129
F29 -0.00130 -0.00483 0.00119
F30 0.00058 -0.00281 -0.00442
F31 -0.00182 -0.00688 -0.00085
F32 -0.00162 0.00149 0.00675
F33 -0.00126 0.00127 -0.00033
F34 0.00290 -0.00244 -0.00452
F35 0.00052 -0.00060 0.00051
F36 -0.00037 -0.00039 -0.00044
F37 -0.00020 0.00111 -0.00112
F38 0.00521 0.00022 -0.00279
F39 0.00067 -0.00317 0.00279
F40 0.00876 0.00341 0.00320
F41 0.00050 -0.00059 -0.00087
F42 0.00073 0.00084 0.00051
F43 -0.00094 0.00028 0.00110
F44 0.00011 -0.00445 0.00406
F45 -0.00311 -0.00148 -0.00142
F46 -0.00013 -0.00066 0.00215
Zr1 -0.00017 0.00047 -0.00125
Zr2 -0.00066 0.00020 0.00221
In1 -0.00098 0.00786 0.00451
In2 0.00204 0.00056 0.00040
In3 0.00039 0.00282 -0.00083
In4 -0.00087 0.00169 -0.00637
In5 -0.00041 0.00046 0.00078
In6 0.00111 -0.00338 0.00115
Ta1 -0.16256 -0.12573 -0.01469
Ta2 -0.00281 -0.00574 -0.00275
Ta3 -0.00020 0.01324 0.00039
Ta4 -0.00621 0.00016 0.00367

F8 moved by 0.00245 0.00241 0.01460
F1 0.01826 -0.01382 0.00995
F2 0.00431 0.01786 0.01802
F3 0.00025 0.00114 0.00210
F4 -0.00115 -0.00044 0.00137
F5 -0.00023 0.00098 -0.00033
F6 0.00618 0.00431 0.00846
F7 -0.00949 0.01073 -0.01357
F8 -0.14346 -0.07929 -0.06246
F9 -0.00579 0.00531 0.01038
F10 -0.00089 0.00164 -0.00043
F11 -0.00051 -0.00164 0.00086
F12 0.00089 -0.00153 -0.00087
F13 -0.00119 0.00178 0.00167
F14 -0.00061 -0.00023 0.00059
F15 0.00452 0.00250 0.00125
F16 -0.00203 -0.01056 -0.01663
F17 -0.00049 -0.00015 -0.00058
F18 -0.00035 0.00024 0.00200
F19 0.00153 -0.00072 0.00053
F20 0.00030 0.00054 0.00095
F21 0.00478 -0.00696 0.01604
F22 -0.00098 -0.00064 0.00066
F23 -0.00101 0.00031 0.00183
F24 0.00016 -0.00030 -0.00048
F25 -0.00188 0.00597 -0.00288
F26 -0.00005 -0.00229 -0.00084
F27 -0.00099 0.00006 0.00140
F28 0.00059 0.00046 0.00099
F29 -0.00204 -0.00018 -0.00213
F30 0.00041 -0.00140 -0.00529
F31 -0.00036 -0.00069 -0.00325
F32 0.00026 0.00044 0.00408
F33 -0.00112 0.00022 0.00077
F34 0.00150 -0.00116 -0.00222
F35 0.00068 -0.00084 0.00131
F36 -0.00059 -0.00021 0.00026
F37 -0.00017 0.00017 0.00017
F38 0.00532 0.00207 -0.00335
F39 0.00045 0.00150 0.00026
F40 0.00885 0.00346 0.00362
F41 -0.00009 -0.00039 0.00042
F42 0.00122 0.00130 0.00145
F43 -0.00031 0.00052 0.00234
F44 -0.00027 -0.00270 0.00372
F45 -0.00203 -0.00038 0.00015
F46 -0.00041 -0.00040 0.00305
Zr1 0.00008 -0.00005 -0.00500
Zr2 -0.00082 0.00063 -0.00293
In1 0.00249 -0.00399 -0.00297
In2 0.00250 0.00104 -0.00293
In3 0.00006 0.00012 -0.00449
In4 0.00201 0.00331 -0.00162
In5 -0.00017 -0.00033 -0.00240
In6 0.00100 -0.00008 -0.00173
Ta1 0.11977 0.06982 0.04078
Ta2 -0.00575 0.00405 -0.00430
Ta3 -0.00068 -0.00601 0.00758
Ta4 -0.00244 -0.00511 -0.00534

F8 moved by -0.00245 -0.00241 -0.01460
F1 -0.01427 0.00295 -0.00143
F2 -0.00735 -0.01792 -0.01100
F3 -0.00055 -0.00045 -0.00026
F4 -0.00107 -0.00005 0.00079
F5 -0.00014 -0.00058 -0.00172
F6 0.00757 0.00086 -0.00130
F7 0.00070 0.00539 -0.00129
F8 0.11543 0.06167 0.05667
F9 -0.00267 0.00021 0.00379
F10 -0.00063 0.00222 -0.00215
F11 -0.00022 -0.00013 -0.00130
F12 -0.00014 -0.00203 -0.00267
F13 -0.00084 0.00158 0.00022
F14 -0.00060 0.00037 -0.00089
F15 0.00600 0.00426 0.00150
F16 0.00338 0.00766 0.00574
F17 0.00097 -0.00033 -0.00415
F18 0.00060 -0.00043 0.00020
F19 0.00180 0.00012 -0.00157
F20 -0.00038 -0.00009 -0.00102
F21 -0.00075 0.00719 -0.01125
F22 -0.00252 -0.00105 -0.00123
F23 -0.00042 -0.00020 -0.00042
F24 -0.00119 0.00035 0.00165
F25 -0.00142 0.00179 -0.00009
F26 -0.00057 -0.00150 -0.00208
F27 -0.00057 0.00145 -0.00170
F28 0.00117 0.00146 -0.00080
F29 -0.00018 0.00261 0.00053
F30 0.00057 -0.00134 -0.00207
F31 -0.00095 -0.00386 -0.00077
F32 -0.00156 0.00203 0.00609
F33 -0.00158 0.00339 -0.00223
F34 0.00284 -0.00235 -0.00456
F35 0.00032 -0.00020 -0.00039
F36 -0.00028 -0.00037 -0.00105
F37 -0.00022 0.00142 -0.00168
F38 0.00483 0.00146 -0.00193
F39 0.00091 -0.00180 0.00284
F40 0.00862 0.00301 0.00335
F41 0.00090 -0.00118 -0.00184
F42 0.00045 0.00078 -0.00010
F43 -0.00144 -0.00027 0.00012
F44 0.00012 -0.00421 0.00427
F45 -0.00308 -0.00141 -0.00144
F46 0.00007 -0.00051 0.00133
Zr1 -0.00041 -0.00036 0.00204
Zr2 -0.00051 0.00109 0.00512
In1 -0.00368 0.00690 -0.00004
In2 0.00173 0.00144 0.00335
In3 0.00069 0.00178 0.00043
In4 0.00054 -0.00522 -0.00013
In5 -0.00057 -0.00057 0.00270
In6 0.00048 -0.00203 0.00510
Ta1 -0.10303 -0.06544 -0.04356
Ta2 -0.00029 -0.01233 0.00577
Ta3 -0.00097 0.00176 -0.00557
Ta4 -0.00568 0.00098 0.00208

F9 moved by 0.01500 -0.00002 0.00001
F1 0.00203 -0.00557 0.00363
F2 -0.00117 -0.00016 0.00300
F3 -0.00045 0.00022 0.00003
F4 -0.00107 0.00024 0.00010
F5 0.00009 0.00008 -0.00187
F6 0.00620 0.00212 0.00283
F7 -0.00440 0.00742 -0.00709
F8 -0.01607 -0.01101 -0.00303
F9 -0.17316 0.09048 0.18809
F10 -0.00391 0.00867 -0.00531
F11 -0.00027 -0.00039 -0.00131
F12 0.00001 -0.00156 -0.00248
F13 -0.00105 0.00188 0.00046
F14 -0.00069 0.00008 -0.00034
F15 0.00489 0.00274 0.00194
F16 0.00064 -0.00100 -0.00448
F17 -0.00055 0.00033 -0.00099
F18 0.00061 -0.00044 0.00024
F19 0.00181 0.00031 -0.00151
F20 -0.00041 -0.00008 -0.00107
F21 0.00342 -0.00541 0.00469
F22 -0.00086 -0.00034 0.00079
F23 -0.00046 0.00058 0.00016
F24 -0.00006 0.00001 -0.00049
F25 0.00081 0.00590 -0.00368
F26 -0.00066 -0.00223 -0.00240
F27 -0.00075 0.00112 -0.00098
F28 0.00122 0.00065 -0.00084
F29 -0.00150 0.00113 -0.00195
F30 0.00157 0.00035 -0.00356
F31 -0.00036 -0.00154 -0.00244
F32 -0.00073 0.00097 0.00617
F33 -0.00068 -0.00146 0.00127
F34 0.02148 -0.01294 -0.02120
F35 0.00048 -0.00072 0.00040
F36 -0.00004 -0.00069 -0.00107
F37 0.00035 0.00225 -0.00254
F38 0.00485 0.00297 -0.00339
F39 0.00064 0.00052 0.00052
F40 0.04029 0.00646 0.00100
F41 0.00085 -0.00113 -0.00174
F42 -0.00030 -0.00045 -0.00110
F43 -0.00135 -0.00015 0.00023
F44 0.00156 -0.01758 0.00569
F45 -0.00799 0.00087 0.00434
F46 -0.00011 -0.00094 0.00186
Zr1 -0.00012 0.00133 0.00153
Zr2 -0.00047 -0.00046 0.00476
In1 -0.00080 0.00127 0.00076
In2 0.00197 -0.00098 0.00075
In3 0.00062 0.00081 0.00057
In4 0.00153 -0.00074 0.00228
In5 -0.00454 0.00431 0.00325
In6 0.00063 -0.00096 0.00466
Ta1 0.01184 0.00593 -0.00118
Ta2 -0.00490 0.00149 -0.00641
Ta3 -0.00286 -0.00822 0.00652
Ta4 0.12231 -0.07639 -0.16809

F9 moved by -0.01500 0.00002 -0.00001
F1 0.00228 -0.00541 0.00487
F2 -0.00163 0.00070 0.00447
F3 0.00014 0.00046 0.00181
F4 -0.00115 -0.00073 0.00206
F5 -0.00045 0.00031 -0.00020
F6 0.00711 0.00287 0.00400
F7 -0.00445 0.00859 -0.00771
F8 -0.01318 -0.00721 -0.00093
F9 0.16703 -0.08890 -0.18267
F10 0.00246 -0.00483 0.00263
F11 -0.00045 -0.00137 0.00085
F12 0.00074 -0.00201 -0.00107
F13 -0.00098 0.00148 0.00142
F14 -0.00053 0.00007 0.00003
F15 0.00565 0.00404 0.00082
F16 0.00066 -0.00191 -0.00634
F17 0.00104 -0.00081 -0.00377
F18 -0.00035 0.00025 0.00195
F19 0.00152 -0.00090 0.00046
F20 0.00034 0.00053 0.00099
F21 0.00055 0.00584 -0.00041
F22 -0.00265 -0.00134 -0.00137
F23 -0.00096 -0.00047 0.00124
F24 -0.00096 0.00004 0.00166
F25 -0.00403 0.00187 0.00065
F26 0.00004 -0.00156 -0.00053
F27 -0.00082 0.00040 0.00065
F28 0.00055 0.00127 0.00102
F29 -0.00073 0.00130 0.00036
F30 -0.00058 -0.00307 -0.00381
F31 -0.00097 -0.00305 -0.00156
F32 -0.00059 0.00152 0.00403
F33 -0.00202 0.00510 -0.00275
F34 -0.01728 0.00941 0.01439
F35 0.00052 -0.00032 0.00051
F36 -0.00082 0.00011 0.00028
F37 -0.00074 -0.00065 0.00102
F38 0.00526 0.00054 -0.00187
F39 0.00071 -0.00083 0.00259
F40 -0.02294 -0.00001 0.00643
F41 -0.00003 -0.00045 0.00032
F42 0.00196 0.00253 0.00243
F43 -0.00041 0.00040 0.00223
F44 -0.00162 0.01077 0.00227
F45 0.00293 -0.00264 -0.00563
F46 -0.00024 0.00004 0.00252
Zr1 -0.00021 -0.00175 -0.00446
Zr2 -0.00086 0.00218 -0.00253
In1 -0.00030 0.00170 -0.00369
In2 0.00224 0.00346 -0.00030
In3 0.00013 0.00109 -0.00461
In4 0.00101 -0.00118 -0.00402
In5 0.00378 -0.00522 -0.00295
In6 0.00086 -0.00116 -0.00125
Ta1 0.00602 -0.00128 -0.00322
Ta2 -0.00110 -0.00990 0.00792
Ta3 0.00125 0.00398 -0.00450
Ta4 -0.13271 0.07610 0.17328

F9 moved by 0.00076 0.01498 0.00001
F1 0.00237 -0.00653 0.00558
F2 -0.00210 0.00137 0.00523
F3 0.00001 0.00056 0.00133
F4 -0.00113 -0.00047 0.00143
F5 -0.00029 0.00044 -0.00068
F6 0.00772 0.00349 0.00464
F7 -0.00475 0.00959 -0.00763
F8 -0.01371 -0.00689 0.00000
F9 0.07733 -0.08349 -0.09906
F10 0.00359 -0.00364 -0.00783
F11 -0.00041 -0.00124 0.00046
F12 0.00014 -0.00209 -0.00210
F13 -0.00091 0.00159 0.00100
F14 -0.00052 0.00054 -0.00032
F15 0.00643 0.00519 0.00113
F16 0.00115 0.00135 -0.00251
F17 0.00067 -0.00001 -0.00356
F18 -0.00017 0.00019 0.00154
F19 0.00157 -0.00050 -0.00012
F20 0.00017 0.00046 0.00049
F21 -0.00174 0.01114 -0.00156
F22 -0.00196 -0.00044 -0.00114
F23 -0.00045 -0.00046 0.00034
F24 -0.00022 -0.00030 0.00033
F25 -0.00095 0.00218 -0.00165
F26 -0.00014 -0.00193 -0.00100
F27 -0.00081 0.00052 0.00046
F28 0.00069 0.00095 0.00063
F29 -0.00142 0.00026 -0.00092
F30 0.00084 -0.00112 -0.00674
F31 -0.00050 -0.00135 -0.00258
F32 -0.00100 0.00242 0.00487
F33 -0.00208 0.00599 -0.00280
F34 -0.00545 0.00776 0.00611
F35 0.00047 0.00014 0.00017
F36 -0.00077 0.00006 0.00019
F37 -0.00026 -0.00088 0.00089
F38 0.00575 0.00260 -0.00454
F39 0.00070 0.00025 0.00130
F40 0.00561 -0.00663 -0.00371
F41 0.00021 -0.00075 -0.00020
F42 0.00162 0.00221 0.00206
F43 -0.00069 0.00014 0.00172
F44 -0.01268 0.01006 0.01220
F45 -0.00008 0.00135 0.00670
F46 -0.00038 0.00055 0.00282
Zr1 -0.00006 -0.00208 -0.00342
Zr2 -0.00068 0.00253 -0.00023
In1 -0.00037 -0.00010 -0.00270
In2 0.00175 0.00084 0.00226
In3 0.00026 0.00069 -0.00311
In4 0.00130 0.00044 -0.00233
In5 0.00051 -0.00446 -0.00401
In6 0.00081 -0.00075 -0.00002
Ta1 0.00754 -0.00397 -0.00918
Ta2 -0.00114 -0.01591 0.00693
Ta3 -0.00224 0.00059 0.00574
Ta4 -0.06915 0.06754 0.09707

F9 moved by -0.00076 -0.01498 -0.00001
F1 0.00194 -0.00442 0.00289
F2 -0.00069 -0.00085 0.00222
F3 -0.00032 0.00012 0.00049
F4 -0.00109 -0.00002 0.00073
F5 -0.00006 -0.00005 -0.00140
F6 0.00557 0.00148 0.00217
F7 -0.00409 0.00640 -0.00716
F8 -0.01553 -0.01139 -0.00402
F9 -0.08473 0.09062 0.11200
F10 -0.00512 0.00757 0.00531
F11 -0.00031 -0.00052 -0.00093
F12 0.00061 -0.00147 -0.00146
F13 -0.00112 0.00177 0.00088
F14 -0.00070 -0.00039 0.00001
F15 0.00410 0.00156 0.00164
F16 0.00013 -0.00433 -0.00839
F17 -0.00020 -0.00047 -0.00116
F18 0.00043 -0.00039 0.00064
F19 0.00176 -0.00008 -0.00094
F20 -0.00025 -0.00002 -0.00059
F21 0.00587 -0.01111 0.00595
F22 -0.00154 -0.00123 0.00058
F23 -0.00098 0.00058 0.00106
F24 -0.00081 0.00034 0.00085
F25 -0.00234 0.00555 -0.00129
F26 -0.00049 -0.00186 -0.00195
F27 -0.00076 0.00101 -0.00081
F28 0.00108 0.00097 -0.00046
F29 -0.00080 0.00217 -0.00067
F30 0.00015 -0.00160 -0.00061
F31 -0.00082 -0.00325 -0.00143
F32 -0.00031 0.00005 0.00534
F33 -0.00061 -0.00242 0.00138
F34 0.01008 -0.01140 -0.01325
F35 0.00054 -0.00118 0.00074
F36 -0.00009 -0.00064 -0.00099
F37 -0.00012 0.00251 -0.00245
F38 0.00439 0.00095 -0.00077
F39 0.00065 -0.00055 0.00181
F40 0.01194 0.01318 0.01062
F41 0.00062 -0.00084 -0.00125
F42 0.00003 -0.00015 -0.00075
F43 -0.00108 0.00011 0.00072
F44 0.01210 -0.01660 -0.00393
F45 -0.00505 -0.00318 -0.00792
F46 0.00004 -0.00147 0.00156
Zr1 -0.00027 0.00170 0.00052
Zr2 -0.00064 -0.00084 0.00251
In1 -0.00073 0.00309 -0.00020
In2 0.00248 0.00162 -0.00185
In3 0.00049 0.00122 -0.00089
In4 0.00124 -0.00239 0.00062
In5 -0.00131 0.00367 0.00437
In6 0.00067 -0.00137 0.00346
Ta1 0.01033 0.00873 0.00493
Ta2 -0.00490 0.00764 -0.00556
Ta3 0.00059 -0.00475 -0.00382
Ta4 0.06004 -0.07337 -0.09913

F9 moved by 0.00245 0.00241 0.01460
F1 0.00234 -0.00544 0.00606
F2 -0.00223 0.00158 0.00582
F3 0.00054 0.00065 0.00299
F4 -0.00121 -0.00139 0.00329
F5 -0.00079 0.00050 0.00086
F6 0.00798 0.00367 0.00504
F7 -0.00489 0.00988 -0.00839
F8 -0.01276 -0.00473 0.00040
F9 0.16894 -0.11237 -0.25418
F10 -0.00422 -0.00987 0.01027
F11 -0.00060 -0.00204 0.00219
F12 0.00134 -0.00211 0.00007
F13 -0.00100 0.00126 0.00216
F14 -0.00049 -0.00011 0.00050
F15 0.00552 0.00423 0.00013
F16 0.00170 0.00171 -0.00442
F17 0.00187 -0.00171 -0.00506
F18 -0.00096 0.00065 0.00306
F19 0.00134 -0.00169 0.00180
F20 0.00081 0.00089 0.00231
F21 -0.00007 0.00480 -0.00222
F22 -0.00336 -0.00194 -0.00259
F23 -0.00138 -0.00085 0.00235
F24 -0.00121 0.00000 0.00265
F25 -0.00177 -0.00030 0.00111
F26 0.00052 -0.00118 0.00070
F27 -0.00087 -0.00006 0.00176
F28 0.00008 0.00164 0.00225
F29 -0.00059 0.00109 0.00155
F30 -0.00054 -0.00365 -0.00737
F31 -0.00116 -0.00357 -0.00153
F32 0.00035 0.00141 0.00205
F33 -0.00206 0.00704 -0.00429
F34 -0.01454 0.01206 0.02224
F35 0.00052 -0.00032 0.00077
F36 -0.00122 0.00054 0.00120
F37 -0.00050 -0.00200 0.00296
F38 0.00338 -0.00211 -0.00017
F39 0.00062 -0.00147 0.00377
F40 0.00009 -0.00670 -0.00993
F41 -0.00065 0.00007 0.00169
F42 0.00260 0.00366 0.00378
F43 0.00026 0.00086 0.00356
F44 -0.00234 0.00843 -0.00882
F45 0.00279 0.00773 0.00954
F46 -0.00062 0.00129 0.00349
Zr1 0.00019 -0.00288 -0.00853
Zr2 -0.00125 0.00321 -0.00765
In1 0.00005 0.00151 -0.00656
In2 0.00272 0.00657 -0.00187
In3 -0.00019 0.00129 -0.00800
In4 0.00080 -0.00094 -0.00848
In5 0.00203 -0.00979 -0.00727
In6 0.00102 -0.00132 -0.00513
Ta1 0.00548 -0.00890 -0.00745
Ta2 -0.00141 -0.01092 0.01495
Ta3 0.00372 0.00993 -0.00434
Ta4 -0.15471 0.10223 0.24495

F9 moved by -0.00245 -0.00241 -0.01460
F1 0.00197 -0.00555 0.00243
F2 -0.00057 -0.00106 0.00164
F3 -0.00085 0.00003 -0.00116
F4 -0.00101 0.00090 -0.00114
F5 0.00043 -0.00011 -0.00293
F6 0.00532 0.00131 0.00179
F7 -0.00395 0.00610 -0.00639
F8 -0.01648 -0.01360 -0.00443
F9 -0.16560 0.11168 0.25775
F10 0.00263 0.01357 -0.01271
F11 -0.00013 0.00029 -0.00265
F12 -0.00060 -0.00146 -0.00363
F13 -0.00103 0.00209 -0.00029
F14 -0.00073 0.00027 -0.00082
F15 0.00502 0.00255 0.00263
F16 -0.00041 -0.00466 -0.00638
F17 -0.00137 0.00123 0.00029
F18 0.00123 -0.00084 -0.00088
F19 0.00199 0.00110 -0.00285
F20 -0.00088 -0.00045 -0.00240
F21 0.00404 -0.00426 0.00649
F22 -0.00015 0.00026 0.00201
F23 -0.00004 0.00096 -0.00098
F24 0.00018 0.00005 -0.00148
F25 -0.00150 0.00807 -0.00407
F26 -0.00114 -0.00261 -0.00364
F27 -0.00070 0.00159 -0.00209
F28 0.00169 0.00028 -0.00209
F29 -0.00162 0.00136 -0.00315
F30 0.00152 0.00091 0.00012
F31 -0.00017 -0.00102 -0.00246
F32 -0.00168 0.00109 0.00817
F33 -0.00064 -0.00339 0.00279
F34 0.01880 -0.01545 -0.02865
F35 0.00049 -0.00071 0.00013
F36 0.00035 -0.00112 -0.00200
F37 0.00011 0.00360 -0.00448
F38 0.00678 0.00572 -0.00514
F39 0.00074 0.00117 -0.00066
F40 0.01735 0.01296 0.01662
F41 0.00147 -0.00165 -0.00312
F42 -0.00093 -0.00157 -0.00244
F43 -0.00202 -0.00061 -0.00112
F44 0.00233 -0.01538 0.01656
F45 -0.00781 -0.00934 -0.01061
F46 0.00027 -0.00219 0.00087
Zr1 -0.00053 0.00245 0.00563
Zr2 -0.00008 -0.00147 0.00992
In1 -0.00116 0.00148 0.00364
In2 0.00150 -0.00408 0.00236
In3 0.00094 0.00061 0.00399
In4 0.00175 -0.00100 0.00680
In5 -0.00276 0.00886 0.00761
In6 0.00046 -0.00080 0.00856
Ta1 0.01242 0.01372 0.00306
Ta2 -0.00456 0.00243 -0.01342
Ta3 -0.00543 -0.01423 0.00620
Ta4 0.13479 -0.10007 -0.23781

F10 moved by 0.01500 -0.00002 0.00001
F1 0.00213 -0.00541 0.00420
F2 -0.00139 0.00025 0.00370
F3 -0.00015 0.00034 0.00091
F4 -0.00111 -0.00025 0.00110
F5 -0.00018 0.00019 -0.00102
F6 0.00662 0.00247 0.00337
F7 -0.00448 0.00803 -0.00751
F8 -0.01470 -0.00914 -0.00209
F9 -0.00744 0.00726 0.00334
F10 -0.05660 0.02905 -0.02136
F11 -0.00038 -0.00092 -0.00020
F12 -0.00022 -0.00250 0.00312
F13 -0.00117 0.00171 0.00053
F14 -0.00080 -0.00011 0.00011
F15 0.00550 0.00342 0.00115
F16 0.00053 -0.00133 -0.00532
F17 0.00247 -0.00777 -0.00244
F18 0.00011 -0.00005 0.00110
F19 0.00181 -0.00025 -0.00047
F20 -0.00003 0.00024 0.00002
F21 0.00323 -0.00203 0.00155
F22 0.00296 0.00489 0.00190
F23 0.00962 0.00043 -0.00730
F24 -0.00056 0.00002 0.00067
F25 -0.00145 0.00364 -0.00114
F26 -0.00030 -0.00188 -0.00146
F27 -0.00079 0.00076 -0.00018
F28 0.00088 0.00097 0.00009
F29 -0.00104 0.00127 -0.00074
F30 0.00065 -0.00145 -0.00355
F31 -0.00070 -0.00240 -0.00197
F32 0.00001 0.00090 0.00470
F33 -0.00073 0.00109 -0.00051
F34 0.00619 -0.01199 -0.00536
F35 0.00041 -0.00020 0.00028
F36 -0.00046 -0.00025 -0.00027
F37 0.00051 0.00036 -0.00035
F38 0.00512 0.00182 -0.00265
F39 0.00069 -0.00020 0.00161
F40 0.01671 -0.00699 0.01671
F41 0.00062 -0.00095 -0.00075
F42 0.00062 0.00081 0.00033
F43 -0.00097 0.00006 0.00122
F44 0.00517 -0.00612 0.00460
F45 -0.00046 0.01075 -0.00179
F46 -0.00040 -0.00025 0.00263
Zr1 0.00039 -0.00022 -0.00171
Zr2 -0.00361 0.00207 0.00193
In1 -0.00055 0.00158 -0.00145
In2 0.01196 0.00776 -0.00620
In3 0.00032 0.00091 -0.00205
In4 0.00128 -0.00104 -0.00091
In5 -0.00374 -0.00056 -0.00045
In6 0.00076 -0.00105 0.00168
Ta1 0.00931 0.00222 -0.00188
Ta2 -0.00887 -0.00120 0.00176
Ta3 -0.00117 -0.00181 0.00057
Ta4 0.01787 -0.02695 0.01815

F10 moved by -0.01500 0.00002 -0.00001
F1 0.00219 -0.00556 0.00429
F2 -0.00141 0.00029 0.00377
F3 -0.00015 0.00034 0.00093
F4 -0.00111 -0.00024 0.00106
F5 -0.00018 0.00020 -0.00104
F6 0.00668 0.00252 0.00346
F7 -0.00437 0.00797 -0.00729
F8 -0.01453 -0.00908 -0.00187
F9 -0.00107 -0.00179 0.01075
F10 0.05485 -0.02437 0.01823
F11 -0.00034 -0.00085 -0.00025
F12 0.00089 -0.00107 -0.00673
F13 -0.00086 0.00164 0.00137
F14 -0.00042 0.00025 -0.00042
F15 0.00502 0.00333 0.00159
F16 0.00079 -0.00158 -0.00551
F17 -0.00200 0.00718 -0.00232
F18 0.00015 -0.00014 0.00109
F19 0.00151 -0.00034 -0.00057
F20 -0.00005 0.00021 -0.00009
F21 0.00077 0.00244 0.00270
F22 -0.00653 -0.00671 -0.00252
F23 -0.01127 -0.00037 0.00900
F24 -0.00047 0.00003 0.00052
F25 -0.00184 0.00409 -0.00181
F26 -0.00031 -0.00190 -0.00147
F27 -0.00078 0.00076 -0.00015
F28 0.00088 0.00096 0.00009
F29 -0.00117 0.00117 -0.00084
F30 0.00033 -0.00129 -0.00377
F31 -0.00063 -0.00219 -0.00203
F32 -0.00132 0.00158 0.00548
F33 -0.00196 0.00252 -0.00097
F34 -0.00180 0.00860 -0.00146
F35 0.00060 -0.00085 0.00064
F36 -0.00041 -0.00033 -0.00052
F37 -0.00090 0.00127 -0.00118
F38 0.00502 0.00170 -0.00261
F39 0.00066 -0.00011 0.00151
F40 0.00060 0.01373 -0.01015
F41 0.00019 -0.00062 -0.00067
F42 0.00104 0.00127 0.00100
F43 -0.00078 0.00020 0.00124
F44 -0.00527 -0.00115 0.00352
F45 -0.00471 -0.01242 0.00046
F46 0.00006 -0.00066 0.00174
Zr1 -0.00072 -0.00018 -0.00122
Zr2 0.00231 -0.00038 0.00021
In1 -0.00056 0.00140 -0.00150
In2 -0.00761 -0.00527 0.00666
In3 0.00043 0.00100 -0.00201
In4 0.00126 -0.00090 -0.00084
In5 0.00298 -0.00033 0.00081
In6 0.00072 -0.00108 0.00171
Ta1 0.00853 0.00247 -0.00248
Ta2 0.00287 -0.00709 -0.00020
Ta3 -0.00047 -0.00238 0.00132
Ta4 -0.02536 0.02211 -0.02070

F10 moved by 0.00076 0.01498 0.00001
F1 0.00221 -0.00600 0.00376
F2 -0.00116 0.00005 0.00299
F3 -0.00071 0.00032 -0.00082
F4 -0.00105 0.00060 -0.00043
F5 0.00033 0.00016 -0.00257
F6 0.00641 0.00241 0.00297
F7 -0.00436 0.00821 -0.00697
F8 -0.01512 -0.01008 -0.00204
F9 0.00243 -0.00313 -0.00532
F10 0.02403 -0.18211 0.10540
F11 -0.00020 -0.00051 -0.00070
F12 -0.00707 -0.00862 -0.01368
F13 0.00034 0.00155 -0.00176
F14 -0.00030 0.00515 -0.00342
F15 0.00942 0.00888 0.00302
F16 0.00057 -0.00249 -0.00495
F17 -0.01588 0.02203 0.00603
F18 0.00022 0.00054 0.00012
F19 0.00172 0.00117 -0.00297
F20 -0.00024 0.00064 -0.00122
F21 0.00092 0.00113 0.00590
F22 0.01267 0.01344 0.00899
F23 0.00906 -0.00568 -0.00787
F24 0.00067 -0.00040 -0.00155
F25 -0.00250 0.00500 -0.00361
F26 -0.00081 -0.00256 -0.00276
F27 -0.00072 0.00122 -0.00138
F28 0.00137 0.00032 -0.00121
F29 -0.00215 0.00002 -0.00285
F30 0.00017 -0.00064 -0.00702
F31 -0.00012 -0.00020 -0.00343
F32 -0.00381 0.00433 0.01029
F33 -0.00241 0.01084 -0.00259
F34 -0.01438 0.01605 0.00931
F35 0.00037 0.00460 -0.00212
F36 -0.00143 0.00086 0.00069
F37 -0.00043 -0.00638 0.00451
F38 0.00639 0.00218 -0.00456
F39 0.00052 0.00138 -0.00069
F40 -0.00469 -0.00540 -0.00192
F41 0.00145 -0.00279 -0.00270
F42 0.00273 0.00414 0.00386
F43 -0.00237 -0.00194 -0.00075
F44 -0.00513 0.03621 -0.00676
F45 0.01324 0.02089 0.00617
F46 -0.00138 0.00380 0.00461
Zr1 -0.00018 -0.01050 -0.00058
Zr2 0.00193 0.01178 0.01130
In1 -0.00088 0.00000 0.00255
In2 0.00002 -0.00102 0.00889
In3 0.00076 -0.00086 0.00288
In4 0.00144 0.00030 0.00366
In5 0.00053 -0.01230 -0.01551
In6 0.00052 0.00058 0.00567
Ta1 0.00948 0.00502 -0.00238
Ta2 -0.00277 -0.03018 -0.02076
Ta3 -0.00192 -0.00554 0.01246
Ta4 -0.01779 0.10354 -0.08617

F10 moved by -0.00076 -0.01498 -0.00001
F1 0.00210 -0.00496 0.00473
F2 -0.00164 0.00049 0.00447
F3 0.00040 0.00036 0.00264
F4 -0.00117 -0.00109 0.00259
F5 -0.00068 0.00023 0.00050
F6 0.00690 0.00258 0.00386
F7 -0.00449 0.00781 -0.00784
F8 -0.01411 -0.00814 -0.00192
F9 -0.01074 0.00830 0.01939
F10 -0.02316 0.17885 -0.10145
F11 -0.00053 -0.00127 0.00026
F12 0.00780 0.00520 0.00999
F13 -0.00238 0.00185 0.00364
F14 -0.00091 -0.00500 0.00314
F15 0.00110 -0.00211 -0.00027
F16 0.00075 -0.00041 -0.00587
F17 0.01682 -0.02307 -0.01082
F18 0.00003 -0.00072 0.00208
F19 0.00161 -0.00173 0.00190
F20 0.00017 -0.00019 0.00115
F21 0.00306 -0.00061 -0.00167
F22 -0.01647 -0.01538 -0.00971
F23 -0.01052 0.00595 0.00918
F24 -0.00169 0.00045 0.00272
F25 -0.00080 0.00272 0.00066
F26 0.00019 -0.00123 -0.00019
F27 -0.00085 0.00031 0.00104
F28 0.00040 0.00159 0.00138
F29 -0.00008 0.00241 0.00125
F30 0.00081 -0.00212 -0.00035
F31 -0.00121 -0.00438 -0.00059
F32 0.00251 -0.00185 -0.00013
F33 -0.00029 -0.00721 0.00113
F34 0.01842 -0.01929 -0.01592
F35 0.00065 -0.00563 0.00305
F36 0.00057 -0.00145 -0.00148
F37 0.00003 0.00793 -0.00602
F38 0.00377 0.00134 -0.00073
F39 0.00083 -0.00168 0.00379
F40 0.02207 0.01150 0.00901
F41 -0.00062 0.00119 0.00125
F42 -0.00106 -0.00207 -0.00251
F43 0.00059 0.00218 0.00318
F44 0.00495 -0.04238 0.01471
F45 -0.01797 -0.02220 -0.00743
F46 0.00103 -0.00471 -0.00021
Zr1 -0.00015 0.01011 -0.00240
Zr2 -0.00321 -0.01006 -0.00891
In1 -0.00022 0.00296 -0.00545
In2 0.00366 0.00180 -0.00705
In3 -0.00001 0.00273 -0.00690
In4 0.00110 -0.00222 -0.00537
In5 -0.00127 0.01149 0.01571
In6 0.00096 -0.00268 -0.00222
Ta1 0.00837 -0.00036 -0.00197
Ta2 -0.00322 0.02170 0.02242
Ta3 0.00026 0.00139 -0.01046
Ta4 0.00759 -0.09921 0.07500

F10 moved by 0.00245 0.00241 0.01460
F1 0.00223 -0.00612 0.00576
F2 -0.00222 0.00105 0.00565
F3 0.00052 0.00042 0.00296
F4 -0.00118 -0.00108 0.00273
F5 -0.00079 0.00037 0.00085
F6 0.00752 0.00304 0.00477
F7 -0.00442 0.00795 -0.00709
F8 -0.01416 -0.00844 -0.00137
F9 -0.00748 -0.00358 0.01751
F10 -0.02436 0.07749 -0.11674
F11 -0.00047 -0.00092 0.00055
F12 0.01155 -0.00187 0.02544
F13 -0.00158 0.00048 0.00285
F14 -0.00088 -0.00363 0.00111
F15 0.00396 0.00197 0.00006
F16 -0.00003 -0.00016 -0.00351
F17 0.00648 -0.00743 -0.01085
F18 -0.00005 -0.00046 0.00193
F19 0.00168 -0.00262 0.00280
F20 0.00023 0.00005 0.00119
F21 0.00006 0.00413 0.00032
F22 -0.00352 -0.00136 -0.00608
F23 -0.00877 0.00021 0.00567
F24 -0.00165 0.00046 0.00269
F25 -0.00085 0.00249 0.00048
F26 0.00035 -0.00115 0.00022
F27 -0.00088 -0.00009 0.00172
F28 0.00023 0.00168 0.00187
F29 -0.00018 0.00215 0.00120
F30 0.00076 -0.00175 -0.00130
F31 -0.00101 -0.00361 -0.00065
F32 0.00073 0.00040 0.00255
F33 -0.00111 0.00167 -0.00287
F34 0.00335 0.00031 -0.01442
F35 0.00017 -0.00287 0.00037
F36 -0.00028 -0.00027 -0.00078
F37 0.00042 0.00544 -0.00317
F38 0.00409 0.00143 -0.00113
F39 0.00086 -0.00140 0.00377
F40 0.02316 -0.00507 0.01195
F41 -0.00079 0.00122 0.00207
F42 0.00025 0.00054 -0.00062
F43 0.00093 0.00220 0.00417
F44 0.00420 -0.02648 0.01538
F45 -0.00723 -0.00120 -0.01131
F46 0.00048 -0.00166 0.00028
Zr1 0.00019 0.00393 -0.00200
Zr2 -0.00715 -0.00449 -0.01147
In1 -0.00008 0.00222 -0.00683
In2 0.00302 0.00873 0.01115
In3 -0.00014 0.00296 -0.00733
In4 0.00118 -0.00170 -0.00628
In5 -0.00095 -0.00054 0.00878
In6 0.00103 -0.00285 -0.00422
Ta1 0.00882 -0.00032 -0.00823
Ta2 -0.00314 -0.00154 0.01613
Ta3 -0.00016 0.00072 -0.00878
Ta4 0.00702 -0.04105 0.07008

F10 moved by -0.00245 -0.00241 -0.01460
F1 0.00208 -0.00485 0.00274
F2 -0.00059 -0.00051 0.00183
F3 -0.00083 0.00026 -0.00112
F4 -0.00104 0.00058 -0.00057
F5 0.00043 0.00002 -0.00290
F6 0.00579 0.00195 0.00207
F7 -0.00443 0.00805 -0.00770
F8 -0.01507 -0.00978 -0.00259
F9 -0.00085 0.00928 -0.00368
F10 0.02345 -0.07621 0.11405
F11 -0.00026 -0.00083 -0.00101
F12 -0.01048 -0.00178 -0.02796
F13 -0.00046 0.00286 -0.00096
F14 -0.00034 0.00375 -0.00142
F15 0.00658 0.00480 0.00270
F16 0.00135 -0.00275 -0.00731
F17 -0.00599 0.00699 0.00605
F18 0.00032 0.00026 0.00026
F19 0.00165 0.00201 -0.00382
F20 -0.00031 0.00039 -0.00127
F21 0.00395 -0.00370 0.00395
F22 0.00001 -0.00032 0.00550
F23 0.00726 -0.00010 -0.00432
F24 0.00062 -0.00041 -0.00151
F25 -0.00245 0.00523 -0.00342
F26 -0.00097 -0.00264 -0.00315
F27 -0.00069 0.00161 -0.00205
F28 0.00154 0.00025 -0.00169
F29 -0.00204 0.00028 -0.00278
F30 0.00022 -0.00099 -0.00602
F31 -0.00032 -0.00098 -0.00335
F32 -0.00205 0.00209 0.00766
F33 -0.00159 0.00195 0.00139
F34 0.00106 -0.00395 0.00758
F35 0.00084 0.00183 0.00052
F36 -0.00058 -0.00032 -0.00002
F37 -0.00080 -0.00379 0.00161
F38 0.00606 0.00209 -0.00415
F39 0.00049 0.00110 -0.00065
F40 -0.00608 0.01179 -0.00513
F41 0.00161 -0.00278 -0.00348
F42 0.00141 0.00154 0.00193
F43 -0.00268 -0.00193 -0.00170
F44 -0.00440 0.01961 -0.00764
F45 0.00205 -0.00076 0.01000
F46 -0.00082 0.00074 0.00407
Zr1 -0.00051 -0.00432 -0.00088
Zr2 0.00569 0.00616 0.01365
In1 -0.00102 0.00075 0.00389
In2 0.00101 -0.00677 -0.01029
In3 0.00089 -0.00104 0.00328
In4 0.00137 -0.00023 0.00453
In5 0.00020 -0.00033 -0.00835
In6 0.00045 0.00071 0.00760
Ta1 0.00902 0.00502 0.00383
Ta2 -0.00286 -0.00690 -0.01465
Ta3 -0.00150 -0.00491 0.01071
Ta4 -0.01537 0.03988 -0.07384

F11 moved by 0.01500 -0.00002 0.00001
F1 0.00234 -0.00519 0.00377
F2 -0.00133 0.00033 0.00345
F3 -0.00031 0.00036 0.00101
F4 0.00100 -0.00254 -0.00036
F5 -0.00016 0.00033 -0.00062
F6 0.00659 0.00251 0.00325
F7 -0.00448 0.00817 -0.00761
F8 -0.01463 -0.00908 -0.00213
F9 -0.00413 0.00267 0.00680
F10 -0.00078 0.00210 -0.00142
F11 -0.04541 -0.00643 0.00080
F12 0.00072 -0.00147 -0.00140
F13 -0.00112 0.00205 0.00164
F14 0.00053 0.00157 -0.00045
F15 0.00524 0.00338 0.00119
F16 0.00078 -0.00151 -0.00577
F17 0.00042 -0.00022 -0.00281
F18 0.00261 -0.01142 0.00457
F19 0.00200 -0.00009 -0.00045
F20 0.00550 0.01230 0.00315
F21 0.00190 0.00042 0.00187
F22 -0.00190 -0.00081 -0.00065
F23 -0.00074 0.00025 0.00087
F24 -0.00026 -0.00004 0.00041
F25 -0.00171 0.00389 -0.00164
F26 0.00005 -0.00326 0.00472
F27 -0.00104 0.00123 -0.00037
F28 0.00374 0.00165 -0.00439
F29 -0.00154 0.00087 -0.00136
F30 0.00047 -0.00148 -0.00408
F31 -0.00070 -0.00230 -0.00211
F32 -0.00050 0.00119 0.00472
F33 -0.00128 0.00194 -0.00111
F34 0.00229 -0.00172 -0.00338
F35 -0.00159 0.00134 -0.00141
F36 0.01587 0.00297 -0.01427
F37 0.00035 -0.00027 -0.00032
F38 0.00513 0.00171 -0.00278
F39 0.00058 -0.00023 0.00140
F40 0.00866 0.00320 0.00339
F41 0.00363 -0.00699 -0.00130
F42 0.00036 -0.00111 0.01181
F43 0.00225 0.00675 0.00413
F44 -0.00010 -0.00342 0.00386
F45 -0.00279 -0.00119 -0.00098
F46 -0.00042 -0.00051 0.00102
Zr1 0.01844 0.00914 -0.01253
Zr2 -0.00504 0.00015 -0.00046
In1 -0.00037 0.00101 -0.00139
In2 0.00215 -0.00055 0.00044
In3 -0.00367 0.00214 -0.00317
In4 -0.00170 -0.00004 0.00100
In5 -0.00304 0.00158 0.00236
In6 0.00574 -0.00919 0.00619
Ta1 0.00887 0.00193 -0.00078
Ta2 -0.00299 -0.00444 0.00238
Ta3 -0.00067 -0.00171 0.00211
Ta4 -0.00384 -0.00192 -0.00081

F11 moved by -0.01500 0.00002 -0.00001
F1 0.00197 -0.00578 0.00473
F2 -0.00147 0.00020 0.00402
F3 0.00000 0.00032 0.00082
F4 -0.00325 0.00210 0.00257
F5 -0.00020 0.00006 -0.00144
F6 0.00672 0.00248 0.00358
F7 -0.00437 0.00783 -0.00718
F8 -0.01460 -0.00914 -0.00183
F9 -0.00430 0.00278 0.00729
F10 -0.00074 0.00176 -0.00116
F11 0.04464 0.00344 -0.00039
F12 0.00002 -0.00210 -0.00215
F13 -0.00091 0.00130 0.00024
F14 -0.00179 -0.00150 0.00016
F15 0.00530 0.00339 0.00156
F16 0.00053 -0.00140 -0.00506
F17 0.00006 -0.00026 -0.00193
F18 -0.00231 0.01139 -0.00242
F19 0.00133 -0.00051 -0.00060
F20 -0.00560 -0.01168 -0.00323
F21 0.00209 0.00002 0.00242
F22 -0.00162 -0.00088 0.00007
F23 -0.00068 -0.00015 0.00052
F24 -0.00077 0.00009 0.00076
F25 -0.00159 0.00383 -0.00131
F26 -0.00074 -0.00055 -0.00764
F27 -0.00053 0.00029 0.00003
F28 -0.00197 0.00023 0.00462
F29 -0.00068 0.00157 -0.00023
F30 0.00051 -0.00126 -0.00325
F31 -0.00063 -0.00229 -0.00190
F32 -0.00082 0.00130 0.00549
F33 -0.00142 0.00169 -0.00036
F34 0.00206 -0.00179 -0.00341
F35 0.00260 -0.00237 0.00231
F36 -0.01635 -0.00339 0.01298
F37 -0.00074 0.00187 -0.00120
F38 0.00502 0.00181 -0.00250
F39 0.00078 -0.00008 0.00171
F40 0.00882 0.00327 0.00359
F41 -0.00281 0.00530 -0.00012
F42 0.00148 0.00320 -0.01042
F43 -0.00398 -0.00655 -0.00168
F44 -0.00005 -0.00350 0.00413
F45 -0.00232 -0.00061 -0.00032
F46 0.00005 -0.00038 0.00337
Zr1 -0.01896 -0.00962 0.00970
Zr2 0.00372 0.00161 0.00271
In1 -0.00074 0.00197 -0.00154
In2 0.00206 0.00305 -0.00001
In3 0.00442 -0.00026 -0.00084
In4 0.00427 -0.00189 -0.00277
In5 0.00227 -0.00247 -0.00199
In6 -0.00447 0.00808 -0.00343
Ta1 0.00897 0.00276 -0.00359
Ta2 -0.00301 -0.00396 -0.00089
Ta3 -0.00099 -0.00248 -0.00017
Ta4 -0.00429 -0.00216 -0.00243

F11 moved by 0.00076 0.01498 0.00001
F1 0.00191 -0.00301 0.00093
F2 -0.00101 0.00084 0.00250
F3 0.00122 0.00341 0.00357
F4 -0.00235 -0.00601 0.00711
F5 -0.00132 0.00230 0.00152
F6 0.00623 0.00279 0.00240
F7 -0.00483 0.00920 -0.00852
F8 -0.01478 -0.00893 -0.00276
F9 -0.00372 0.00234 0.00582
F10 -0.00079 0.00234 -0.00141
F11 -0.00847 -0.18112 0.10094
F12 0.00348 0.00188 0.00163
F13 -0.00358 0.00872 0.00217
F14 0.00487 0.01409 -0.00287
F15 0.00512 0.00344 0.00048
F16 0.00127 -0.00167 -0.00721
F17 0.00119 -0.00002 -0.00458
F18 -0.01665 0.02330 0.00275
F19 0.00201 0.00720 -0.00206
F20 0.01724 0.02207 0.01063
F21 0.00149 0.00136 0.00074
F22 -0.00233 -0.00046 -0.00179
F23 -0.00226 0.00221 0.00363
F24 0.00035 -0.00187 -0.00075
F25 -0.00166 0.00364 -0.00215
F26 -0.00949 -0.01105 -0.01429
F27 -0.00068 0.00645 -0.00367
F28 0.00941 -0.00158 -0.00996
F29 -0.00181 -0.00069 -0.00234
F30 0.00041 -0.00184 -0.00543
F31 -0.00061 -0.00229 -0.00230
F32 0.00013 0.00105 0.00324
F33 -0.00136 0.00314 -0.00316
F34 0.00287 -0.00328 -0.00479
F35 -0.00409 0.00602 -0.00571
F36 0.00991 -0.00866 -0.00435
F37 -0.00011 -0.00443 0.00369
F38 0.00531 0.00146 -0.00317
F39 0.00075 -0.00035 0.00195
F40 0.00834 0.00292 0.00296
F41 -0.01563 0.01577 0.01021
F42 -0.00423 -0.00996 -0.00442
F43 0.01371 0.01929 0.01455
F44 -0.00012 -0.00346 0.00339
F45 -0.00335 -0.00227 -0.00173
F46 0.00298 -0.00373 -0.00370
Zr1 0.00531 0.03623 -0.02677
Zr2 -0.00492 -0.01900 -0.01784
In1 -0.00074 -0.00443 -0.00156
In2 0.00310 -0.00982 0.00240
In3 -0.00177 -0.00948 -0.01579
In4 0.00403 0.00981 0.00370
In5 -0.00068 0.00868 0.00434
In6 -0.00046 0.08418 -0.05346
Ta1 0.00936 -0.00073 0.00502
Ta2 -0.00294 -0.00621 0.00866
Ta3 -0.00130 0.00053 0.00523
Ta4 -0.00394 -0.00031 0.00236

F11 moved by -0.00076 -0.01498 -0.00001
F1 0.00239 -0.00794 0.00754
F2 -0.00179 -0.00030 0.00497
F3 -0.00152 -0.00273 -0.00170
F4 0.00016 0.00543 -0.00495
F5 0.00096 -0.00191 -0.00356
F6 0.00708 0.00220 0.00443
F7 -0.00402 0.00681 -0.00628
F8 -0.01445 -0.00929 -0.00120
F9 -0.00471 0.00311 0.00827
F10 -0.00072 0.00155 -0.00119
F11 0.00649 0.18312 -0.10432
F12 -0.00274 -0.00544 -0.00520
F13 0.00154 -0.00536 -0.00029
F14 -0.00604 -0.01381 0.00257
F15 0.00542 0.00333 0.00226
F16 0.00005 -0.00124 -0.00363
F17 -0.00068 -0.00047 -0.00020
F18 0.01635 -0.02284 -0.00064
F19 0.00131 -0.00776 0.00102
F20 -0.01677 -0.02098 -0.01046
F21 0.00250 -0.00091 0.00353
F22 -0.00120 -0.00123 0.00119
F23 0.00084 -0.00209 -0.00226
F24 -0.00136 0.00190 0.00191
F25 -0.00164 0.00409 -0.00080
F26 0.00884 0.00744 0.01126
F27 -0.00090 -0.00485 0.00330
F28 -0.00776 0.00357 0.01024
F29 -0.00041 0.00312 0.00073
F30 0.00057 -0.00090 -0.00192
F31 -0.00071 -0.00231 -0.00170
F32 -0.00145 0.00143 0.00694
F33 -0.00134 0.00048 0.00168
F34 0.00147 -0.00022 -0.00199
F35 0.00501 -0.00699 0.00655
F36 -0.01078 0.00785 0.00373
F37 -0.00028 0.00609 -0.00524
F38 0.00484 0.00205 -0.00211
F39 0.00060 0.00003 0.00116
F40 0.00914 0.00355 0.00401
F41 0.01673 -0.01751 -0.01174
F42 0.00596 0.01189 0.00610
F43 -0.01572 -0.01939 -0.01229
F44 -0.00003 -0.00346 0.00460
F45 -0.00177 0.00046 0.00043
F46 -0.00325 0.00272 0.00799
Zr1 -0.00473 -0.03368 0.02058
Zr2 0.00364 0.02065 0.02014
In1 -0.00036 0.00740 -0.00139
In2 0.00112 0.01226 -0.00189
In3 0.00247 0.01147 0.01160
In4 -0.00145 -0.01174 -0.00533
In5 -0.00012 -0.00957 -0.00411
In6 0.00231 -0.09382 0.06290
Ta1 0.00849 0.00540 -0.00935
Ta2 -0.00306 -0.00217 -0.00710
Ta3 -0.00036 -0.00468 -0.00324
Ta4 -0.00419 -0.00380 -0.00556

F11 moved by 0.00245 0.00241 0.01460
F1 0.00271 -0.00889 0.00813
F2 -0.00178 0.00010 0.00498
F3 -0.00103 -0.00039 -0.00098
F4 -0.00289 0.00546 -0.00021
F5 0.00009 0.00009 -0.00191
F6 0.00711 0.00238 0.00443
F7 -0.00399 0.00679 -0.00608
F8 -0.01440 -0.00934 -0.00105
F9 -0.00517 0.00338 0.00928
F10 -0.00075 0.00155 -0.00048
F11 -0.00785 0.06899 -0.12001
F12 -0.00091 -0.00303 -0.00344
F13 0.00013 -0.00045 -0.00050
F14 -0.00582 -0.01032 0.00104
F15 0.00552 0.00334 0.00241
F16 -0.00010 -0.00112 -0.00314
F17 -0.00064 -0.00017 -0.00032
F18 0.00690 -0.00778 -0.00769
F19 0.00207 -0.00058 -0.00279
F20 0.00135 0.00579 -0.00922
F21 0.00260 -0.00102 0.00381
F22 -0.00112 -0.00092 0.00122
F23 -0.00015 -0.00054 -0.00061
F24 -0.00223 0.00224 0.00340
F25 -0.00145 0.00367 -0.00017
F26 0.01240 -0.00162 0.01981
F27 -0.00082 -0.00247 0.00072
F28 -0.00416 -0.00054 0.00498
F29 -0.00017 0.00305 0.00162
F30 0.00066 -0.00064 -0.00073
F31 -0.00067 -0.00207 -0.00122
F32 -0.00162 0.00152 0.00744
F33 -0.00106 -0.00086 0.00277
F34 0.00055 0.00073 0.00010
F35 0.00269 -0.00452 0.00349
F36 -0.01039 -0.00139 0.00205
F37 -0.00008 0.00539 -0.00350
F38 0.00462 0.00207 -0.00165
F39 0.00084 0.00030 0.00210
F40 0.00943 0.00376 0.00452
F41 0.00613 -0.00620 -0.00964
F42 0.01551 0.00019 0.03604
F43 -0.00433 -0.00166 -0.00675
F44 0.00004 -0.00401 0.00529
F45 -0.00134 0.00049 0.00132
F46 -0.00155 -0.00006 0.00522
Zr1 -0.00205 -0.00964 0.04157
Zr2 -0.00047 0.00379 0.01320
In1 -0.00028 0.00328 -0.00192
In2 0.00141 0.00677 -0.00175
In3 0.00033 -0.00048 0.00843
In4 -0.00262 -0.00621 -0.00909
In5 -0.00419 -0.00572 -0.00778
In6 0.00179 -0.03722 0.03998
Ta1 0.00837 0.00569 -0.01058
Ta2 -0.00332 -0.00172 -0.00839
Ta3 -0.00011 -0.00501 -0.00758
Ta4 -0.00375 -0.00421 -0.01015

F11 moved by -0.00245 -0.00241 -0.01460
F1 0.00161 -0.00210 0.00038
F2 -0.00101 0.00043 0.00248
F3 0.00071 0.00107 0.00280
F4 0.00063 -0.00590 0.00237
F5 -0.00045 0.00030 -0.00017
F6 0.00619 0.00260 0.00240
F7 -0.00486 0.00922 -0.00872
F8 -0.01483 -0.00889 -0.00292
F9 -0.00325 0.00206 0.00480
F10 -0.00077 0.00231 -0.00210
F11 0.00693 -0.07082 0.12120
F12 0.00168 -0.00052 -0.00009
F13 -0.00217 0.00382 0.00240
F14 0.00469 0.01061 -0.00137
F15 0.00501 0.00344 0.00034
F16 0.00142 -0.00179 -0.00769
F17 0.00113 -0.00031 -0.00443
F18 -0.00661 0.00749 0.00998
F19 0.00125 0.00000 0.00174
F20 -0.00146 -0.00538 0.00910
F21 0.00139 0.00147 0.00047
F22 -0.00239 -0.00076 -0.00179
F23 -0.00129 0.00066 0.00203
F24 0.00120 -0.00218 -0.00221
F25 -0.00185 0.00406 -0.00278
F26 -0.01270 -0.00230 -0.02213
F27 -0.00076 0.00401 -0.00109
F28 0.00589 0.00242 -0.00480
F29 -0.00205 -0.00061 -0.00321
F30 0.00032 -0.00210 -0.00661
F31 -0.00065 -0.00251 -0.00278
F32 0.00031 0.00097 0.00276
F33 -0.00165 0.00452 -0.00428
F34 0.00381 -0.00428 -0.00691
F35 -0.00168 0.00348 -0.00258
F36 0.00963 0.00081 -0.00274
F37 -0.00032 -0.00383 0.00202
F38 0.00553 0.00145 -0.00362
F39 0.00051 -0.00060 0.00100
F40 0.00804 0.00270 0.00245
F41 -0.00537 0.00472 0.00822
F42 -0.01445 0.00199 -0.03629
F43 0.00262 0.00197 0.00925
F44 -0.00018 -0.00292 0.00270
F45 -0.00377 -0.00230 -0.00261
F46 0.00120 -0.00084 -0.00083
Zr1 0.00215 0.01085 -0.04569
Zr2 -0.00089 -0.00216 -0.01110
In1 -0.00083 -0.00031 -0.00097
In2 0.00283 -0.00432 0.00217
In3 0.00043 0.00239 -0.01240
In4 0.00511 0.00426 0.00737
In5 0.00354 0.00487 0.00808
In6 -0.00038 0.03346 -0.03619
Ta1 0.00947 -0.00097 0.00623
Ta2 -0.00267 -0.00670 0.00990
Ta3 -0.00154 0.00081 0.00953
Ta4 -0.00439 0.00015 0.00693

F12 moved by 0.01500 -0.00002 0.00001
F1 0.00224 -0.00621 0.00533
F2 -0.00195 0.00066 0.00502
F3 0.00022 -0.00007 0.00137
F4 -0.00111 -0.00007 0.00118
F5 -0.00045 -0.00005 -0.00012
F6 0.00723 0.00280 0.00440
F7 -0.00427 0.00761 -0.00671
F8 -0.01443 -0.00902 -0.00150
F9 -0.00458 0.00250 0.00815
F10 -0.00125 -0.00552 0.01143
F11 0.00000 0.00225 -0.00215
F12 -0.18508 -0.06435 -0.08036
F13 0.02969 -0.00473 -0.01325
F14 -0.00502 0.00719 -0.00585
F15 0.00568 0.00396 0.00171
F16 0.00019 -0.00114 -0.00407
F17 -0.00357 0.00271 0.00122
F18 0.00084 -0.00041 -0.00027
F19 0.00162 -0.00872 0.00836
F20 -0.00068 -0.00019 -0.00165
F21 0.00203 0.00023 0.00290
F22 -0.00053 -0.00006 0.00067
F23 0.03698 -0.00782 -0.01351
F24 -0.00100 0.00031 0.00144
F25 -0.00146 0.00355 -0.00088
F26 0.00011 -0.00107 -0.00047
F27 -0.00091 -0.00049 0.00166
F28 0.00030 0.00187 0.00156
F29 -0.00071 0.00170 0.00005
F30 0.00055 -0.00110 -0.00239
F31 -0.00073 -0.00261 -0.00133
F32 -0.00138 0.00165 0.00642
F33 -0.00134 0.00291 -0.00136
F34 0.00390 -0.00316 -0.00484
F35 0.00085 0.00187 -0.00130
F36 -0.00126 0.00155 -0.00083
F37 0.00778 0.02178 -0.00893
F38 0.00485 0.00177 -0.00215
F39 0.00078 -0.00061 0.00243
F40 0.00920 0.00289 0.00400
F41 -0.00298 0.00389 0.00486
F42 0.00148 0.00201 0.00006
F43 0.01986 0.01227 0.01087
F44 0.00013 -0.00517 0.00483
F45 -0.00396 -0.00216 -0.00212
F46 -0.00042 0.00062 0.00130
Zr1 -0.00122 -0.00739 0.00518
Zr2 0.08897 0.02352 0.06431
In1 -0.00010 0.00239 -0.00436
In2 0.01415 0.02370 0.02188
In3 -0.00070 0.00490 -0.00189
In4 0.00119 -0.00203 -0.00336
In5 -0.00145 -0.00532 0.00645
In6 0.00078 -0.00486 -0.00344
Ta1 0.00877 0.00236 -0.00698
Ta2 -0.00233 -0.00759 -0.00360
Ta3 -0.00071 -0.00201 -0.00298
Ta4 -0.00477 0.00648 -0.00643

F12 moved by -0.01500 0.00002 -0.00001
F1 0.00207 -0.00477 0.00318
F2 -0.00086 -0.00012 0.00247
F3 -0.00053 0.00074 0.00048
F4 -0.00111 -0.00042 0.00098
F5 0.00009 0.00043 -0.00193
F6 0.00609 0.00219 0.00245
F7 -0.00457 0.00839 -0.00808
F8 -0.01480 -0.00920 -0.00246
F9 -0.00385 0.00294 0.00595
F10 -0.00012 0.00933 -0.01387
F11 -0.00071 -0.00394 0.00165
F12 0.17818 0.06072 0.07275
F13 -0.03197 0.00753 0.01543
F14 0.00389 -0.00665 0.00546
F15 0.00486 0.00283 0.00105
F16 0.00112 -0.00177 -0.00674
F17 0.00400 -0.00313 -0.00588
F18 -0.00057 0.00020 0.00244
F19 0.00152 0.00800 -0.00932
F20 0.00060 0.00064 0.00152
F21 0.00196 0.00021 0.00140
F22 -0.00298 -0.00164 -0.00125
F23 -0.03821 0.00779 0.01440
F24 -0.00003 -0.00026 -0.00025
F25 -0.00184 0.00417 -0.00206
F26 -0.00073 -0.00270 -0.00245
F27 -0.00066 0.00199 -0.00196
F28 0.00145 0.00007 -0.00134
F29 -0.00150 0.00074 -0.00162
F30 0.00043 -0.00163 -0.00492
F31 -0.00060 -0.00198 -0.00267
F32 0.00004 0.00085 0.00380
F33 -0.00136 0.00074 -0.00012
F34 0.00047 -0.00037 -0.00198
F35 0.00018 -0.00293 0.00219
F36 0.00037 -0.00210 0.00003
F37 -0.00815 -0.01966 0.00719
F38 0.00530 0.00175 -0.00312
F39 0.00058 0.00029 0.00070
F40 0.00828 0.00357 0.00298
F41 0.00365 -0.00541 -0.00625
F42 0.00020 0.00008 0.00127
F43 -0.02111 -0.01159 -0.00803
F44 -0.00026 -0.00178 0.00318
F45 -0.00117 0.00033 0.00081
F46 0.00008 -0.00151 0.00307
Zr1 0.00078 0.00681 -0.00799
Zr2 -0.08166 -0.02022 -0.05662
In1 -0.00100 0.00060 0.00138
In2 -0.01115 -0.02323 -0.02296
In3 0.00148 -0.00293 -0.00214
In4 0.00135 0.00007 0.00159
In5 0.00072 0.00437 -0.00604
In6 0.00064 0.00266 0.00674
Ta1 0.00907 0.00234 0.00253
Ta2 -0.00361 -0.00086 0.00501
Ta3 -0.00094 -0.00217 0.00485
Ta4 -0.00341 -0.01043 0.00311

F12 moved by 0.00076 0.01498 0.00001
F1 0.00222 -0.00601 0.00493
F2 -0.00168 0.00036 0.00439
F3 -0.00036 -0.00019 0.00063
F4 -0.00112 0.00046 0.00064
F5 -0.00007 -0.00010 -0.00115
F6 0.00694 0.00259 0.00395
F7 -0.00430 0.00767 -0.00692
F8 -0.01455 -0.00916 -0.00170
F9 -0.00401 0.00239 0.00679
F10 -0.00149 -0.00534 0.00063
F11 -0.00003 0.00290 -0.00225
F12 -0.06982 -0.10971 -0.04136
F13 0.01557 -0.00735 -0.00756
F14 0.00132 0.03213 -0.00925
F15 0.00577 0.00418 0.00188
F16 0.00041 -0.00143 -0.00470
F17 -0.00434 0.00389 0.00429
F18 0.00049 -0.00005 -0.00006
F19 -0.00115 -0.00445 -0.00265
F20 -0.00043 0.00063 -0.00207
F21 0.00216 -0.00028 0.00314
F22 -0.00103 -0.00049 0.00099
F23 0.00550 -0.00886 -0.00472
F24 -0.00072 0.00027 0.00091
F25 -0.00163 0.00387 -0.00133
F26 0.00003 -0.00112 -0.00069
F27 -0.00090 -0.00063 0.00133
F28 0.00057 0.00173 0.00123
F29 -0.00093 0.00152 -0.00042
F30 0.00051 -0.00112 -0.00318
F31 -0.00064 -0.00229 -0.00177
F32 -0.00159 0.00173 0.00665
F33 -0.00148 0.00366 -0.00135
F34 0.00324 -0.00203 -0.00556
F35 0.00152 0.00186 -0.00025
F36 -0.00219 0.00321 -0.00005
F37 0.01606 0.02032 -0.00513
F38 0.00502 0.00183 -0.00250
F39 0.00071 -0.00022 0.00175
F40 0.00851 0.00277 0.00334
F41 0.00096 0.00288 0.00701
F42 0.00261 0.00452 0.00172
F43 -0.00064 0.00343 0.00537
F44 -0.00007 -0.00364 0.00379
F45 -0.00349 -0.00115 -0.00230
F46 -0.00085 0.00223 0.00262
Zr1 -0.00472 -0.01683 0.00375
Zr2 0.00443 0.02805 0.01110
In1 -0.00038 0.00259 -0.00248
In2 0.03427 0.06007 0.03897
In3 0.00094 0.00202 0.00068
In4 0.00114 -0.00222 -0.00214
In5 -0.00094 -0.01061 0.00473
In6 0.00195 -0.00461 -0.00407
Ta1 0.00881 0.00294 -0.00494
Ta2 -0.00123 -0.00804 -0.00584
Ta3 -0.00081 -0.00263 -0.00033
Ta4 -0.00405 0.00182 0.00152

F12 moved by -0.00076 -0.01498 -0.00001
F1 0.00210 -0.00496 0.00355
F2 -0.00111 0.00017 0.00307
F3 0.00004 0.00088 0.00119
F4 -0.00110 -0.00096 0.00153
F5 -0.00029 0.00050 -0.00093
F6 0.00636 0.00240 0.00287
F7 -0.00454 0.00834 -0.00788
F8 -0.01468 -0.00906 -0.00226
F9 -0.00441 0.00306 0.00730
F10 0.00001 0.00918 -0.00310
F11 -0.00071 -0.00471 0.00183
F12 0.07370 0.10972 0.04074
F13 -0.01776 0.01074 0.00954
F14 -0.00248 -0.03309 0.00921
F15 0.00477 0.00259 0.00087
F16 0.00091 -0.00148 -0.00613
F17 0.00492 -0.00443 -0.00914
F18 -0.00026 -0.00011 0.00228
F19 0.00444 0.00398 0.00152
F20 0.00037 -0.00016 0.00204
F21 0.00183 0.00074 0.00113
F22 -0.00248 -0.00118 -0.00156
F23 -0.00713 0.00909 0.00621
F24 -0.00031 -0.00022 0.00026
F25 -0.00167 0.00386 -0.00162
F26 -0.00065 -0.00268 -0.00224
F27 -0.00067 0.00216 -0.00168
F28 0.00121 0.00018 -0.00106
F29 -0.00129 0.00091 -0.00117
F30 0.00047 -0.00162 -0.00417
F31 -0.00068 -0.00230 -0.00224
F32 0.00028 0.00076 0.00353
F33 -0.00122 -0.00003 -0.00014
F34 0.00112 -0.00151 -0.00125
F35 -0.00054 -0.00290 0.00115
F36 0.00133 -0.00381 -0.00073
F37 -0.01587 -0.01826 0.00358
F38 0.00513 0.00169 -0.00278
F39 0.00064 -0.00008 0.00136
F40 0.00896 0.00369 0.00364
F41 -0.00008 -0.00446 -0.00834
F42 -0.00094 -0.00244 -0.00038
F43 -0.00135 -0.00335 -0.00308
F44 -0.00007 -0.00329 0.00420
F45 -0.00163 -0.00067 0.00099
F46 0.00051 -0.00315 0.00174
Zr1 0.00448 0.01652 -0.00678
Zr2 -0.00620 -0.02633 -0.00903
In1 -0.00072 0.00037 -0.00041
In2 -0.03300 -0.06062 -0.04165
In3 -0.00019 -0.00021 -0.00472
In4 0.00140 0.00029 0.00042
In5 0.00020 0.00971 -0.00436
In6 -0.00044 0.00256 0.00752
Ta1 0.00903 0.00175 0.00061
Ta2 -0.00480 -0.00037 0.00741
Ta3 -0.00085 -0.00155 0.00230
Ta4 -0.00409 -0.00583 -0.00473

F12 moved by 0.00245 0.00241 0.01460
F1 0.00232 -0.00681 0.00624
F2 -0.00250 0.00115 0.00629
F3 0.00073 -0.00031 0.00263
F4 -0.00114 -0.00035 0.00159
F5 -0.00080 -0.00014 0.00092
F6 0.00778 0.00313 0.00533
F7 -0.00415 0.00729 -0.00607
F8 -0.01424 -0.00891 -0.00105
F9 -0.00492 0.00236 0.00918
F10 0.00371 -0.01203 0.02830
F11 0.00012 0.00354 -0.00315
F12 -0.11449 -0.06385 -0.12029
F13 0.00756 -0.01219 -0.00830
F14 -0.00260 0.01010 -0.01050
F15 0.00600 0.00446 0.00205
F16 -0.00026 -0.00081 -0.00282
F17 -0.00557 0.00633 0.00483
F18 0.00168 -0.00169 -0.00137
F19 0.00784 -0.01271 0.01488
F20 -0.00118 -0.00097 -0.00277
F21 0.00201 0.00035 0.00357
F22 -0.00023 0.00078 0.00109
F23 0.00971 -0.00637 -0.01257
F24 -0.00145 0.00050 0.00226
F25 -0.00124 0.00319 -0.00028
F26 0.00039 -0.00058 0.00023
F27 -0.00105 -0.00086 0.00287
F28 0.00006 0.00241 0.00244
F29 -0.00035 0.00207 0.00081
F30 0.00061 -0.00087 -0.00114
F31 -0.00080 -0.00295 -0.00063
F32 -0.00207 0.00204 0.00766
F33 -0.00145 0.00369 -0.00198
F34 0.00447 -0.00403 -0.00601
F35 0.00055 0.00239 -0.00298
F36 -0.00094 0.00133 -0.00192
F37 0.00250 0.01290 -0.01253
F38 0.00462 0.00175 -0.00166
F39 0.00088 -0.00117 0.00344
F40 0.00964 0.00245 0.00459
F41 0.00059 0.00726 0.00885
F42 0.00077 0.00190 -0.00099
F43 0.00816 0.01063 0.01205
F44 0.00047 -0.00680 0.00566
F45 -0.00449 -0.00313 -0.00273
F46 -0.00009 0.00063 0.00010
Zr1 -0.00251 -0.00790 0.01043
Zr2 0.05599 0.01986 0.06036
In1 0.00015 0.00274 -0.00763
In2 0.02687 0.04042 0.04351
In3 -0.00073 0.00893 -0.00362
In4 0.00118 -0.00245 -0.00557
In5 -0.00116 -0.00411 0.00942
In6 0.00193 -0.00815 -0.00685
Ta1 0.00864 0.00214 -0.01142
Ta2 -0.00086 -0.01095 -0.00765
Ta3 -0.00064 -0.00169 -0.00691
Ta4 -0.00604 0.01399 -0.01020

F12 moved by -0.00245 -0.00241 -0.01460
F1 0.00199 -0.00416 0.00225
F2 -0.00030 -0.00061 0.00118
F3 -0.00103 0.00099 -0.00080
F4 -0.00108 -0.00014 0.00056
F5 0.00044 0.00052 -0.00298
F6 0.00552 0.00186 0.00151
F7 -0.00470 0.00872 -0.00872
F8 -0.01499 -0.00931 -0.00291
F9 -0.00350 0.00309 0.00490
F10 -0.00539 0.01619 -0.03190
F11 -0.00084 -0.00527 0.00266
F12 0.11378 0.06320 0.11799
F13 -0.00933 0.01539 0.01008
F14 0.00148 -0.00969 0.01022
F15 0.00454 0.00231 0.00070
F16 0.00158 -0.00210 -0.00801
F17 0.00615 -0.00690 -0.00967
F18 -0.00141 0.00149 0.00354
F19 -0.00432 0.01182 -0.01552
F20 0.00108 0.00140 0.00265
F21 0.00199 0.00008 0.00071
F22 -0.00328 -0.00248 -0.00165
F23 -0.01144 0.00659 0.01403
F24 0.00043 -0.00045 -0.00108
F25 -0.00205 0.00454 -0.00267
F26 -0.00101 -0.00320 -0.00316
F27 -0.00053 0.00238 -0.00320
F28 0.00172 -0.00049 -0.00226
F29 -0.00187 0.00036 -0.00241
F30 0.00036 -0.00188 -0.00620
F31 -0.00053 -0.00164 -0.00338
F32 0.00075 0.00045 0.00254
F33 -0.00126 -0.00008 0.00053
F34 -0.00015 0.00053 -0.00074
F35 0.00047 -0.00341 0.00389
F36 0.00008 -0.00191 0.00111
F37 -0.00306 -0.01141 0.01091
F38 0.00553 0.00177 -0.00362
F39 0.00047 0.00086 -0.00033
F40 0.00782 0.00403 0.00238
F41 0.00028 -0.00862 -0.01005
F42 0.00090 0.00018 0.00233
F43 -0.00988 -0.01029 -0.00949
F44 -0.00062 -0.00008 0.00232
F45 -0.00060 0.00134 0.00147
F46 -0.00025 -0.00154 0.00430
Zr1 0.00213 0.00740 -0.01330
Zr2 -0.05312 -0.01741 -0.05693
In1 -0.00125 0.00024 0.00470
In2 -0.02550 -0.04185 -0.04512
In3 0.00147 -0.00697 -0.00038
In4 0.00137 0.00051 0.00384
In5 0.00043 0.00325 -0.00917
In6 -0.00041 0.00600 0.01028
Ta1 0.00920 0.00255 0.00706
Ta2 -0.00516 0.00258 0.00914
Ta3 -0.00101 -0.00250 0.00887
Ta4 -0.00207 -0.01825 0.00696

F13 moved by 0.01500 -0.00002 0.00001
F1 0.00211 -0.00522 0.00385
F2 -0.00126 0.00025 0.00333
F3 -0.00118 0.00064 0.00229
F4 -0.00117 -0.00074 0.00159
F5 0.00003 0.00058 -0.00163
F6 0.00644 0.00240 0.00303
F7 -0.00450 0.00820 -0.00769
F8 -0.01466 -0.00911 -0.00215
F9 -0.00425 0.00283 0.00705
F10 -0.00091 0.00330 -0.00207
F11 -0.00048 -0.00344 0.00140
F12 0.03147 0.01354 -0.00089
F13 -0.13105 0.09064 -0.00813
F14 0.01167 -0.01055 -0.00206
F15 0.00504 0.00312 0.00112
F16 0.00081 -0.00149 -0.00586
F17 0.00149 -0.00066 -0.00406
F18 -0.00350 0.00172 0.00260
F19 0.02536 0.00266 -0.01995
F20 0.00156 0.00038 0.00187
F21 0.00185 0.00057 0.00164
F22 -0.00257 -0.00087 -0.00131
F23 -0.01214 -0.00033 0.01703
F24 -0.00039 -0.00010 0.00039
F25 -0.00166 0.00386 -0.00158
F26 -0.00054 -0.00258 -0.00203
F27 -0.00029 0.00166 -0.00133
F28 0.00096 0.00045 -0.00043
F29 -0.00120 0.00102 -0.00100
F30 0.00048 -0.00150 -0.00401
F31 -0.00063 -0.00222 -0.00219
F32 -0.00032 0.00107 0.00439
F33 -0.00147 0.00121 -0.00097
F34 0.00143 -0.00176 -0.00257
F35 -0.00158 -0.00681 -0.00103
F36 0.00067 -0.00252 -0.00063
F37 -0.00126 -0.01172 0.01038
F38 0.00511 0.00173 -0.00273
F39 0.00066 -0.00014 0.00153
F40 0.00872 0.00336 0.00352
F41 0.00676 -0.00627 -0.00966
F42 -0.00023 -0.00100 0.00015
F43 -0.00854 0.00254 0.00015
F44 -0.00007 -0.00348 0.00403
F45 -0.00204 -0.00086 0.00013
F46 0.00051 -0.00211 0.00170
Zr1 -0.00059 0.01445 -0.00534
Zr2 0.07993 -0.07955 -0.00179
In1 -0.00130 0.00057 -0.00097
In2 0.00213 -0.00242 0.01686
In3 0.00320 -0.00600 -0.00123
In4 0.00145 -0.00007 -0.00023
In5 0.00038 0.00589 -0.00177
In6 -0.00177 0.00130 0.00403
Ta1 0.00903 0.00211 -0.00045
Ta2 -0.00294 -0.00334 0.00389
Ta3 -0.00090 -0.00186 0.00184
Ta4 -0.00390 -0.00331 -0.00204

F13 moved by -0.01500 0.00002 -0.00001
F1 0.00220 -0.00575 0.00464
F2 -0.00154 0.00028 0.00414
F3 0.00086 0.00005 -0.00053
F4 -0.00105 0.00026 0.00056
F5 -0.00039 -0.00019 -0.00042
F6 0.00687 0.00258 0.00380
F7 -0.00435 0.00780 -0.00711
F8 -0.01457 -0.00912 -0.00181
F9 -0.00418 0.00261 0.00703
F10 -0.00061 0.00056 -0.00053
F11 -0.00026 0.00169 -0.00185
F12 -0.03021 -0.01671 -0.00292
F13 0.13235 -0.09335 0.01026
F14 -0.01258 0.01032 0.00164
F15 0.00550 0.00366 0.00164
F16 0.00051 -0.00142 -0.00497
F17 -0.00100 0.00018 -0.00070
F18 0.00376 -0.00177 -0.00042
F19 -0.02269 -0.00318 0.01959
F20 -0.00163 0.00005 -0.00193
F21 0.00214 -0.00012 0.00265
F22 -0.00094 -0.00081 0.00074
F23 0.01098 0.00027 -0.01543
F24 -0.00064 0.00014 0.00078
F25 -0.00164 0.00387 -0.00137
F26 -0.00008 -0.00120 -0.00090
F27 -0.00129 -0.00015 0.00102
F28 0.00081 0.00147 0.00061
F29 -0.00102 0.00141 -0.00059
F30 0.00050 -0.00124 -0.00333
F31 -0.00070 -0.00237 -0.00182
F32 -0.00100 0.00142 0.00581
F33 -0.00123 0.00243 -0.00051
F34 0.00293 -0.00176 -0.00423
F35 0.00250 0.00587 0.00201
F36 -0.00155 0.00196 -0.00016
F37 0.00091 0.01358 -0.01213
F38 0.00504 0.00180 -0.00254
F39 0.00069 -0.00016 0.00157
F40 0.00875 0.00310 0.00345
F41 -0.00604 0.00474 0.00835
F42 0.00190 0.00310 0.00119
F43 0.00680 -0.00252 0.00227
F44 -0.00008 -0.00344 0.00396
F45 -0.00309 -0.00095 -0.00145
F46 -0.00086 0.00121 0.00268
Zr1 0.00041 -0.01484 0.00239
Zr2 -0.08530 0.08718 0.00359
In1 0.00022 0.00242 -0.00194
In2 0.00248 0.00485 -0.01674
In3 -0.00264 0.00789 -0.00269
In4 0.00109 -0.00187 -0.00150
In5 -0.00114 -0.00685 0.00212
In6 0.00331 -0.00343 -0.00063
Ta1 0.00882 0.00259 -0.00391
Ta2 -0.00307 -0.00508 -0.00240
Ta3 -0.00076 -0.00233 0.00013
Ta4 -0.00423 -0.00076 -0.00116

F13 moved by 0.00076 0.01498 0.00001
F1 0.00218 -0.00577 0.00472
F2 -0.00140 -0.00009 0.00385
F3 -0.00095 -0.00161 -0.00272
F4 -0.00086 0.00197 -0.00110
F5 0.00022 -0.00067 -0.00174
F6 0.00675 0.00237 0.00366
F7 -0.00433 0.00772 -0.00718
F8 -0.01462 -0.00919 -0.00187
F9 -0.00402 0.00263 0.00660
F10 -0.00073 0.00184 -0.00252
F11 0.00002 0.00602 -0.00356
F12 -0.00431 -0.00987 -0.01352
F13 0.08687 -0.16841 0.02887
F14 -0.00735 0.00511 0.00281
F15 0.00542 0.00349 0.00169
F16 0.00060 -0.00154 -0.00523
F17 -0.00051 -0.00077 -0.00089
F18 0.00262 0.02266 -0.00575
F19 0.00012 -0.01537 0.00540
F20 -0.00109 0.00080 -0.00180
F21 0.00224 -0.00044 0.00267
F22 -0.00125 -0.00167 0.00071
F23 -0.00229 -0.00607 -0.02329
F24 -0.00048 0.00029 0.00049
F25 -0.00175 0.00412 -0.00159
F26 0.00019 -0.00054 -0.00057
F27 -0.00095 -0.00183 0.00220
F28 0.00015 0.00258 0.00205
F29 -0.00107 0.00159 -0.00073
F30 0.00048 -0.00127 -0.00369
F31 -0.00067 -0.00224 -0.00213
F32 -0.00094 0.00131 0.00570
F33 -0.00109 0.00228 0.00016
F34 0.00266 -0.00110 -0.00422
F35 -0.00158 0.01381 0.01109
F36 -0.00223 0.00361 0.00034
F37 0.00082 0.01329 -0.00954
F38 0.00512 0.00186 -0.00272
F39 0.00063 0.00015 0.00095
F40 0.00870 0.00324 0.00319
F41 -0.00447 0.00578 0.00932
F42 0.00254 0.00512 0.00191
F43 0.00669 0.02633 0.01642
F44 -0.00017 -0.00276 0.00361
F45 -0.00281 -0.00031 -0.00130
F46 -0.00164 0.00203 0.00366
Zr1 0.00762 -0.02259 -0.00063
Zr2 -0.08140 0.11215 -0.00783
In1 0.00015 0.00419 -0.00057
In2 0.00844 0.02102 -0.01510
In3 -0.00633 0.00383 0.01040
In4 0.00091 -0.00387 -0.00115
In5 -0.00110 -0.01048 0.00113
In6 -0.00035 -0.00829 -0.00725
Ta1 0.00879 0.00317 -0.00325
Ta2 -0.00327 -0.00344 -0.00287
Ta3 -0.00074 -0.00295 0.00156
Ta4 -0.00418 -0.00324 0.00114

F13 moved by -0.00076 -0.01498 -0.00001
F1 0.00214 -0.00521 0.00378
F2 -0.00140 0.00062 0.00362
F3 0.00064 0.00232 0.00451
F4 -0.00137 -0.00246 0.00327
F5 -0.00058 0.00107 -0.00033
F6 0.00656 0.00261 0.00317
F7 -0.00452 0.00828 -0.00762
F8 -0.01461 -0.00903 -0.00209
F9 -0.00441 0.00282 0.00749
F10 -0.00079 0.00200 -0.00005
F11 -0.00074 -0.00777 0.00310
F12 0.00483 0.00607 0.00975
F13 -0.08314 0.16816 -0.02630
F14 0.00631 -0.00491 -0.00320
F15 0.00512 0.00329 0.00106
F16 0.00072 -0.00137 -0.00560
F17 0.00099 0.00030 -0.00386
F18 -0.00258 -0.02383 0.00828
F19 0.00336 0.01469 -0.00653
F20 0.00103 -0.00033 0.00173
F21 0.00176 0.00089 0.00161
F22 -0.00225 0.00000 -0.00128
F23 0.00089 0.00582 0.02460
F24 -0.00055 -0.00024 0.00070
F25 -0.00154 0.00361 -0.00136
F26 -0.00081 -0.00324 -0.00236
F27 -0.00061 0.00332 -0.00252
F28 0.00161 -0.00065 -0.00184
F29 -0.00115 0.00085 -0.00085
F30 0.00050 -0.00147 -0.00364
F31 -0.00066 -0.00235 -0.00188
F32 -0.00039 0.00118 0.00451
F33 -0.00162 0.00136 -0.00165
F34 0.00169 -0.00243 -0.00258
F35 0.00260 -0.01516 -0.01058
F36 0.00136 -0.00419 -0.00114
F37 -0.00120 -0.01164 0.00798
F38 0.00502 0.00166 -0.00256
F39 0.00073 -0.00045 0.00216
F40 0.00877 0.00322 0.00378
F41 0.00528 -0.00730 -0.01065
F42 -0.00087 -0.00304 -0.00059
F43 -0.00829 -0.02519 -0.01349
F44 0.00002 -0.00417 0.00439
F45 -0.00232 -0.00150 -0.00001
F46 0.00131 -0.00294 0.00070
Zr1 -0.00806 0.02217 -0.00222
Zr2 0.07416 -0.10558 0.00961
In1 -0.00124 -0.00120 -0.00233
In2 -0.00405 -0.01878 0.01530
In3 0.00709 -0.00210 -0.01444
In4 0.00163 0.00192 -0.00061
In5 0.00036 0.00959 -0.00076
In6 0.00180 0.00619 0.01057
Ta1 0.00905 0.00154 -0.00113
Ta2 -0.00273 -0.00500 0.00436
Ta3 -0.00091 -0.00125 0.00038
Ta4 -0.00396 -0.00080 -0.00438

F13 moved by 0.00245 0.00241 0.01460
F1 0.00224 -0.00609 0.00527
F2 -0.00237 0.00132 0.00584
F3 0.00075 -0.00121 0.00940
F4 -0.00123 -0.00128 0.00162
F5 -0.00057 0.00000 0.00035
F6 0.00748 0.00306 0.00476
F7 -0.00425 0.00757 -0.00643
F8 -0.01434 -0.00892 -0.00135
F9 -0.00466 0.00280 0.00827
F10 -0.00119 -0.00048 0.00079
F11 0.00036 0.00098 -0.00226
F12 -0.00950 -0.00830 -0.00898
F13 -0.01700 0.01622 -0.08227
F14 -0.00309 0.00487 -0.00470
F15 0.00583 0.00399 0.00196
F16 -0.00001 -0.00102 -0.00361
F17 -0.00063 0.00106 -0.00063
F18 0.00173 -0.00636 -0.00375
F19 -0.01323 0.00293 0.00110
F20 -0.00100 -0.00176 -0.00304
F21 0.00231 -0.00013 0.00328
F22 -0.00023 0.00065 0.00225
F23 0.01588 -0.02805 0.03461
F24 -0.00099 0.00004 0.00154
F25 -0.00134 0.00331 -0.00069
F26 -0.00020 -0.00165 -0.00127
F27 -0.00050 0.00175 0.00062
F28 0.00048 0.00162 0.00083
F29 -0.00071 0.00151 0.00006
F30 0.00056 -0.00096 -0.00181
F31 -0.00072 -0.00287 -0.00087
F32 -0.00141 0.00172 0.00691
F33 -0.00109 0.00240 -0.00040
F34 0.00225 -0.00243 -0.00339
F35 -0.00173 0.01625 0.00346
F36 -0.00050 -0.00009 -0.00171
F37 0.00059 0.00392 -0.00467
F38 0.00478 0.00169 -0.00194
F39 0.00081 -0.00153 0.00363
F40 0.00869 0.00292 0.00416
F41 0.00295 -0.00243 -0.00560
F42 0.00047 0.00176 -0.00072
F43 -0.00116 0.01667 0.00223
F44 0.00005 -0.00436 0.00477
F45 -0.00266 -0.00132 -0.00069
F46 -0.00058 0.00045 0.00121
Zr1 -0.00058 -0.00368 0.01318
Zr2 0.01678 -0.01581 0.04739
In1 -0.00138 0.00085 -0.00791
In2 0.00914 -0.00015 0.00944
In3 0.00560 0.01184 -0.00537
In4 0.00151 -0.00081 -0.00300
In5 -0.00084 -0.00165 0.00309
In6 -0.00184 -0.00565 0.00060
Ta1 0.00888 0.00168 -0.00861
Ta2 -0.00399 -0.00723 -0.00602
Ta3 -0.00094 -0.00114 -0.00471
Ta4 -0.00367 0.00149 -0.00622

F13 moved by -0.00245 -0.00241 -0.01460
F1 0.00207 -0.00487 0.00322
F2 -0.00043 -0.00078 0.00164
F3 -0.00104 0.00184 -0.00729
F4 -0.00099 0.00077 0.00055
F5 0.00022 0.00039 -0.00242
F6 0.00583 0.00192 0.00207
F7 -0.00460 0.00843 -0.00837
F8 -0.01489 -0.00930 -0.00261
F9 -0.00377 0.00265 0.00583
F10 -0.00032 0.00435 -0.00338
F11 -0.00109 -0.00277 0.00182
F12 0.01031 0.00482 0.00563
F13 0.01418 -0.01289 0.08658
F14 0.00188 -0.00471 0.00446
F15 0.00470 0.00278 0.00079
F16 0.00132 -0.00189 -0.00722
F17 0.00112 -0.00154 -0.00411
F18 -0.00147 0.00623 0.00587
F19 0.01639 -0.00344 -0.00235
F20 0.00093 0.00220 0.00295
F21 0.00168 0.00057 0.00100
F22 -0.00330 -0.00234 -0.00284
F23 -0.01798 0.02938 -0.03446
F24 -0.00003 0.00000 -0.00036
F25 -0.00196 0.00442 -0.00226
F26 -0.00042 -0.00214 -0.00168
F27 -0.00106 -0.00019 -0.00098
F28 0.00129 0.00029 -0.00067
F29 -0.00151 0.00092 -0.00166
F30 0.00041 -0.00178 -0.00553
F31 -0.00060 -0.00172 -0.00313
F32 0.00009 0.00077 0.00329
F33 -0.00162 0.00122 -0.00108
F34 0.00209 -0.00109 -0.00338
F35 0.00277 -0.01778 -0.00269
F36 -0.00036 -0.00051 0.00092
F37 -0.00101 -0.00249 0.00332
F38 0.00536 0.00183 -0.00333
F39 0.00054 0.00121 -0.00050
F40 0.00879 0.00355 0.00281
F41 -0.00207 0.00078 0.00402
F42 0.00118 0.00028 0.00205
F43 -0.00066 -0.01621 0.00007
F44 -0.00020 -0.00256 0.00322
F45 -0.00245 -0.00048 -0.00059
F46 0.00025 -0.00138 0.00317
Zr1 0.00021 0.00333 -0.01616
Zr2 -0.01726 0.01683 -0.04490
In1 0.00025 0.00210 0.00495
In2 -0.00426 0.00240 -0.01044
In3 -0.00476 -0.00990 0.00136
In4 0.00104 -0.00110 0.00129
In5 0.00011 0.00083 -0.00281
In6 0.00329 0.00355 0.00289
Ta1 0.00897 0.00300 0.00425
Ta2 -0.00199 -0.00116 0.00753
Ta3 -0.00072 -0.00303 0.00665
Ta4 -0.00447 -0.00560 0.00298

F14 moved by 0.01500 -0.00002 0.00001
F1 0.00214 -0.00534 0.00412
F2 -0.00145 0.00036 0.00384
F3 0.00012 0.00034 0.00118
F4 -0.00107 -0.00065 0.00109
F5 -0.00036 0.00015 -0.00062
F6 0.00670 0.00256 0.00348
F7 -0.00444 0.00803 -0.00740
F8 -0.01461 -0.00907 -0.00199
F9 -0.00429 0.00282 0.00717
F10 -0.00095 0.00223 -0.00158
F11 0.00079 0.00450 -0.00669
F12 -0.00412 0.00024 -0.00350
F13 0.01103 -0.00565 -0.00236
F14 -0.11547 -0.04183 -0.02166
F15 0.00530 0.00311 0.00127
F16 0.00064 -0.00142 -0.00538
F17 -0.00073 0.00007 -0.01068
F18 0.00813 -0.00304 -0.00090
F19 0.00364 0.00384 0.00367
F20 -0.00626 -0.00220 -0.00130
F21 0.00220 0.00019 0.00176
F22 -0.00085 -0.00090 0.00099
F23 0.00086 0.00000 0.00035
F24 -0.00047 -0.00010 0.00055
F25 -0.00163 0.00382 -0.00145
F26 -0.00066 -0.00199 -0.00201
F27 -0.00087 0.00117 -0.00019
F28 0.00112 0.00106 -0.00023
F29 -0.00113 0.00115 -0.00086
F30 0.00049 -0.00138 -0.00360
F31 -0.00069 -0.00240 -0.00191
F32 -0.00033 0.00116 0.00471
F33 -0.00078 0.00124 0.00053
F34 0.00191 -0.00127 -0.00288
F35 0.03646 0.01227 0.01591
F36 -0.00454 -0.00292 0.00051
F37 -0.00014 0.00168 -0.00115
F38 0.00507 0.00173 -0.00261
F39 0.00068 -0.00030 0.00170
F40 0.00880 0.00333 0.00354
F41 -0.00005 0.00021 -0.00046
F42 0.00453 0.00342 0.00355
F43 -0.00038 0.00077 0.00160
F44 -0.00010 -0.00342 0.00406
F45 -0.00241 -0.00069 -0.00047
F46 -0.00378 -0.00090 0.00298
Zr1 0.04773 0.05377 -0.00734
Zr2 -0.00691 -0.00848 0.00041
In1 -0.00043 0.00132 -0.00203
In2 0.03602 -0.01650 0.02940
In3 -0.00239 0.00349 -0.00811
In4 0.00138 -0.00066 -0.00051
In5 -0.00249 -0.00041 -0.00031
In6 0.00110 -0.00380 0.00282
Ta1 0.00896 0.00205 -0.00224
Ta2 -0.00633 -0.00221 0.00250
Ta3 -0.00084 -0.00179 0.00079
Ta4 -0.00388 -0.00276 -0.00210

F14 moved by -0.01500 0.00002 -0.00001
F1 0.00217 -0.00564 0.00438
F2 -0.00136 0.00018 0.00364
F3 -0.00042 0.00034 0.00066
F4 -0.00116 0.00016 0.00107
F5 0.00000 0.00023 -0.00144
F6 0.00660 0.00243 0.00335
F7 -0.00441 0.00797 -0.00740
F8 -0.01462 -0.00916 -0.00197
F9 -0.00414 0.00263 0.00692
F10 -0.00057 0.00161 -0.00100
F11 -0.00154 -0.00628 0.00626
F12 0.00480 -0.00394 -0.00007
F13 -0.01322 0.00926 0.00437
F14 0.11691 0.04352 0.02292
F15 0.00523 0.00367 0.00149
F16 0.00068 -0.00149 -0.00545
F17 0.00109 -0.00055 0.00603
F18 -0.00776 0.00278 0.00317
F19 -0.00035 -0.00438 -0.00465
F20 0.00615 0.00274 0.00103
F21 0.00179 0.00025 0.00252
F22 -0.00267 -0.00078 -0.00158
F23 -0.00227 0.00014 0.00102
F24 -0.00056 0.00015 0.00063
F25 -0.00167 0.00391 -0.00149
F26 0.00004 -0.00180 -0.00092
F27 -0.00070 0.00035 -0.00014
F28 0.00065 0.00086 0.00041
F29 -0.00108 0.00129 -0.00073
F30 0.00049 -0.00136 -0.00374
F31 -0.00064 -0.00219 -0.00209
F32 -0.00100 0.00133 0.00550
F33 -0.00194 0.00239 -0.00203
F34 0.00244 -0.00224 -0.00392
F35 -0.03654 -0.01387 -0.01572
F36 0.00366 0.00231 -0.00131
F37 -0.00025 -0.00006 -0.00039
F38 0.00508 0.00179 -0.00266
F39 0.00067 0.00000 0.00141
F40 0.00867 0.00314 0.00343
F41 0.00087 -0.00179 -0.00096
F42 -0.00284 -0.00132 -0.00217
F43 -0.00137 -0.00051 0.00085
F44 -0.00005 -0.00351 0.00393
F45 -0.00270 -0.00111 -0.00082
F46 0.00343 0.00014 0.00149
Zr1 -0.04863 -0.05668 0.00496
Zr2 0.00564 0.01000 0.00184
In1 -0.00067 0.00166 -0.00091
In2 -0.03264 0.02030 -0.03056
In3 0.00317 -0.00157 0.00396
In4 0.00117 -0.00127 -0.00122
In5 0.00179 -0.00047 0.00066
In6 0.00038 0.00167 0.00058
Ta1 0.00888 0.00265 -0.00213
Ta2 0.00038 -0.00621 -0.00101
Ta3 -0.00081 -0.00239 0.00114
Ta4 -0.00427 -0.00131 -0.00113

F14 moved by 0.00076 0.01498 0.00001
F1 0.00205 -0.00453 0.00332
F2 -0.00124 0.00012 0.00334
F3 -0.00001 -0.00105 0.00133
F4 -0.00117 0.00023 -0.00082
F5 -0.00001 -0.00095 -0.00149
F6 0.00646 0.00237 0.00307
F7 -0.00451 0.00820 -0.00780
F8 -0.01468 -0.00902 -0.00229
F9 -0.00421 0.00319 0.00677
F10 -0.00094 0.00701 -0.00591
F11 0.00125 0.01315 -0.01371
F12 0.00707 0.03112 0.00175
F13 -0.01082 0.00678 0.00654
F14 -0.04647 -0.15323 0.03202
F15 0.00421 0.00166 0.00127
F16 0.00095 -0.00156 -0.00627
F17 0.00776 -0.00710 -0.01700
F18 0.00688 -0.00692 -0.00446
F19 0.00440 -0.00011 0.01012
F20 -0.00363 -0.00309 -0.01861
F21 0.00216 -0.00017 0.00120
F22 -0.00315 -0.00296 -0.00190
F23 -0.00066 0.00168 0.00003
F24 0.00006 -0.00037 -0.00038
F25 -0.00177 0.00409 -0.00190
F26 -0.00096 -0.00137 -0.00291
F27 -0.00094 0.00118 0.00025
F28 0.00118 0.00194 -0.00036
F29 -0.00146 0.00093 -0.00160
F30 0.00043 -0.00161 -0.00437
F31 -0.00071 -0.00251 -0.00230
F32 0.00056 0.00046 0.00330
F33 -0.00146 -0.00229 0.00300
F34 0.00087 0.00102 -0.00118
F35 0.01063 -0.01858 0.01380
F36 -0.00713 0.01109 0.00072
F37 0.00079 0.01049 -0.00384
F38 0.00522 0.00170 -0.00293
F39 0.00054 -0.00041 0.00114
F40 0.00900 0.00407 0.00327
F41 -0.00202 0.00403 0.00305
F42 0.00961 0.00905 0.01109
F43 0.00237 0.00502 0.00519
F44 -0.00023 -0.00212 0.00372
F45 -0.00115 0.00182 0.00114
F46 -0.00185 0.01364 0.01817
Zr1 0.03544 0.08259 -0.02259
Zr2 -0.01175 -0.02283 -0.01092
In1 -0.00073 0.00261 -0.00122
In2 -0.00042 0.02532 -0.00542
In3 0.00150 0.01455 -0.00159
In4 0.00142 -0.00206 0.00237
In5 0.00182 -0.01070 -0.00983
In6 0.00113 -0.01140 0.00211
Ta1 0.00901 0.00168 0.00055
Ta2 -0.00575 0.00637 0.00656
Ta3 -0.00096 -0.00145 0.00366
Ta4 -0.00397 -0.01076 -0.00027

F14 moved by -0.00076 -0.01498 -0.00001
F1 0.00226 -0.00645 0.00519
F2 -0.00156 0.00042 0.00414
F3 -0.00030 0.00173 0.00050
F4 -0.00105 -0.00071 0.00298
F5 -0.00035 0.00134 -0.00058
F6 0.00685 0.00261 0.00377
F7 -0.00434 0.00780 -0.00699
F8 -0.01455 -0.00920 -0.00167
F9 -0.00421 0.00225 0.00731
F10 -0.00058 -0.00319 0.00331
F11 -0.00199 -0.01516 0.01352
F12 -0.00635 -0.03360 -0.00540
F13 0.00880 -0.00354 -0.00462
F14 0.05103 0.15854 -0.03340
F15 0.00634 0.00514 0.00150
F16 0.00037 -0.00135 -0.00455
F17 -0.00736 0.00656 0.01249
F18 -0.00680 0.00690 0.00672
F19 -0.00104 -0.00048 -0.01103
F20 0.00361 0.00377 0.01868
F21 0.00183 0.00060 0.00311
F22 -0.00035 0.00127 0.00136
F23 -0.00074 -0.00161 0.00133
F24 -0.00110 0.00043 0.00157
F25 -0.00153 0.00363 -0.00104
F26 0.00036 -0.00240 0.00000
F27 -0.00063 0.00032 -0.00057
F28 0.00058 -0.00002 0.00056
F29 -0.00075 0.00151 0.00002
F30 0.00055 -0.00112 -0.00296
F31 -0.00061 -0.00208 -0.00170
F32 -0.00190 0.00204 0.00693
F33 -0.00123 0.00599 -0.00450
F34 0.00349 -0.00456 -0.00565
F35 -0.00943 0.01796 -0.01291
F36 0.00645 -0.01198 -0.00152
F37 -0.00117 -0.00893 0.00232
F38 0.00493 0.00183 -0.00235
F39 0.00081 0.00010 0.00197
F40 0.00847 0.00238 0.00370
F41 0.00286 -0.00565 -0.00449
F42 -0.00810 -0.00712 -0.00998
F43 -0.00415 -0.00481 -0.00274
F44 0.00009 -0.00479 0.00427
F45 -0.00397 -0.00364 -0.00246
F46 0.00150 -0.01486 -0.01425
Zr1 -0.04037 -0.08990 0.02205
Zr2 0.01024 0.02471 0.01308
In1 -0.00037 0.00037 -0.00171
In2 0.00348 -0.02174 0.00445
In3 -0.00070 -0.01269 -0.00231
In4 0.00112 0.00011 -0.00414
In5 -0.00257 0.00974 0.01031
In6 0.00035 0.00937 0.00123
Ta1 0.00883 0.00304 -0.00497
Ta2 -0.00020 -0.01488 -0.00525
Ta3 -0.00069 -0.00275 -0.00175
Ta4 -0.00416 0.00673 -0.00290

F14 moved by 0.00245 0.00241 0.01460
F1 0.00230 -0.00653 0.00550
F2 -0.00212 0.00104 0.00541
F3 0.00033 0.00116 0.00250
F4 -0.00077 -0.00182 0.00298
F5 -0.00090 0.00107 0.00113
F6 0.00740 0.00301 0.00466
F7 -0.00421 0.00746 -0.00634
F8 -0.01439 -0.00908 -0.00133
F9 -0.00441 0.00266 0.00774
F10 -0.00056 -0.00040 -0.00033
F11 -0.00022 -0.00034 -0.00181
F12 -0.00473 -0.00500 -0.00945
F13 -0.00248 0.00435 -0.00347
F14 -0.04736 0.00055 -0.10181
F15 0.00595 0.00438 0.00234
F16 0.00004 -0.00120 -0.00369
F17 -0.01001 -0.00020 0.02236
F18 0.00293 -0.00230 -0.00062
F19 0.00630 0.00891 0.00354
F20 -0.00228 -0.01424 0.02456
F21 0.00231 -0.00078 0.00427
F22 -0.00117 -0.00073 0.00118
F23 0.00064 -0.00161 -0.00284
F24 -0.00126 0.00023 0.00196
F25 -0.00141 0.00343 -0.00071
F26 -0.00028 -0.00226 -0.00094
F27 -0.00086 0.00115 0.00033
F28 0.00084 0.00078 0.00043
F29 -0.00061 0.00157 0.00031
F30 0.00058 -0.00080 -0.00175
F31 -0.00069 -0.00253 -0.00094
F32 -0.00239 0.00188 0.00815
F33 -0.00152 0.00360 -0.00093
F34 0.00258 -0.00211 -0.00429
F35 0.02518 0.01415 -0.00111
F36 0.00070 -0.00346 -0.00397
F37 -0.00048 0.00169 -0.00270
F38 0.00481 0.00179 -0.00198
F39 0.00089 -0.00075 0.00312
F40 0.00884 0.00303 0.00377
F41 0.00058 -0.00062 -0.00160
F42 -0.00335 -0.00160 -0.00516
F43 -0.00125 -0.00002 0.00030
F44 0.00002 -0.00367 0.00438
F45 -0.00256 -0.00052 -0.00058
F46 0.00034 0.01409 0.00569
Zr1 0.01436 0.01202 0.03153
Zr2 -0.00124 -0.00550 0.01340
In1 -0.00006 0.00016 -0.00598
In2 0.02362 -0.01238 0.03764
In3 -0.00623 -0.00063 -0.01095
In4 0.00131 0.00051 -0.00444
In5 0.00178 -0.00439 0.00670
In6 0.00104 -0.00069 0.00190
Ta1 0.00870 0.00262 -0.00852
Ta2 0.00075 -0.00885 -0.01130
Ta3 -0.00073 -0.00214 -0.00488
Ta4 -0.00461 -0.00013 -0.00337

F14 moved by -0.00245 -0.00241 -0.01460
F1 0.00201 -0.00443 0.00298
F2 -0.00068 -0.00051 0.00205
F3 -0.00064 -0.00048 -0.00066
F4 -0.00145 0.00132 -0.00083
F5 0.00054 -0.00068 -0.00319
F6 0.00591 0.00197 0.00217
F7 -0.00464 0.00854 -0.00846
F8 -0.01484 -0.00914 -0.00263
F9 -0.00402 0.00279 0.00636
F10 -0.00096 0.00428 -0.00226
F11 -0.00050 -0.00130 0.00120
F12 0.00550 0.00136 0.00593
F13 0.00050 -0.00105 0.00533
F14 0.04749 -0.00208 0.10276
F15 0.00457 0.00238 0.00041
F16 0.00128 -0.00170 -0.00714
F17 0.01087 -0.00018 -0.02801
F18 -0.00256 0.00203 0.00276
F19 -0.00282 -0.00921 -0.00436
F20 0.00202 0.01411 -0.02383
F21 0.00168 0.00123 -0.00001
F22 -0.00234 -0.00096 -0.00176
F23 -0.00206 0.00172 0.00424
F24 0.00023 -0.00018 -0.00078
F25 -0.00189 0.00429 -0.00224
F26 -0.00035 -0.00153 -0.00202
F27 -0.00071 0.00039 -0.00067
F28 0.00093 0.00114 -0.00026
F29 -0.00161 0.00086 -0.00191
F30 0.00040 -0.00195 -0.00560
F31 -0.00063 -0.00206 -0.00307
F32 0.00109 0.00061 0.00202
F33 -0.00117 -0.00001 -0.00051
F34 0.00176 -0.00140 -0.00247
F35 -0.02469 -0.01545 0.00219
F36 -0.00163 0.00296 0.00317
F37 0.00009 -0.00006 0.00118
F38 0.00534 0.00173 -0.00330
F39 0.00046 0.00045 -0.00001
F40 0.00864 0.00344 0.00321
F41 0.00023 -0.00094 0.00017
F42 0.00507 0.00371 0.00657
F43 -0.00050 0.00029 0.00215
F44 -0.00017 -0.00325 0.00362
F45 -0.00255 -0.00127 -0.00071
F46 -0.00070 -0.01537 -0.00142
Zr1 -0.01433 -0.01174 -0.03435
Zr2 -0.00012 0.00716 -0.01111
In1 -0.00104 0.00281 0.00305
In2 -0.02095 0.01666 -0.03865
In3 0.00690 0.00257 0.00688
In4 0.00123 -0.00242 0.00273
In5 -0.00253 0.00346 -0.00648
In6 0.00045 -0.00149 0.00155
Ta1 0.00915 0.00206 0.00418
Ta2 -0.00682 0.00055 0.01288
Ta3 -0.00092 -0.00203 0.00683
Ta4 -0.00352 -0.00399 0.00011

F15 moved by 0.01500 -0.00002 0.00001
F1 0.00220 -0.00589 0.00464
F2 -0.00152 0.00004 0.00424
F3 -0.00001 0.00038 0.00138
F4 -0.00113 -0.00043 0.00147
F5 -0.00030 0.00023 -0.00062
F6 0.00692 0.00242 0.00341
F7 -0.00372 0.00433 -0.00351
F8 -0.01533 -0.00947 -0.00257
F9 -0.00459 0.00391 0.00716
F10 -0.00051 0.00610 -0.00337
F11 -0.00040 -0.00103 0.00007
F12 0.00079 -0.00130 -0.00117
F13 -0.00125 0.00184 0.00154
F14 -0.00057 -0.00100 0.00073
F15 -0.33455 -0.19318 -0.06604
F16 0.00151 -0.00175 -0.00696
F17 -0.00799 0.00140 0.00318
F18 0.00010 -0.00018 0.00151
F19 0.00161 -0.00058 0.00000
F20 0.00004 0.00019 0.00034
F21 -0.00749 0.01185 -0.00568
F22 0.03573 0.01220 0.02158
F23 -0.00135 0.00128 0.00218
F24 -0.00083 0.00022 0.00109
F25 -0.00176 0.00443 -0.00143
F26 -0.00017 -0.00174 -0.00113
F27 -0.00081 0.00060 0.00016
F28 0.00076 0.00109 0.00042
F29 -0.00088 0.00169 -0.00031
F30 0.00003 -0.00136 -0.00270
F31 -0.00090 -0.00291 -0.00168
F32 0.02042 -0.00203 -0.00919
F33 0.01552 -0.01245 0.01819
F34 0.00304 -0.00201 -0.00449
F35 0.00115 -0.00222 0.00247
F36 -0.00053 -0.00031 -0.00096
F37 -0.00028 0.00159 -0.00115
F38 0.00462 0.00210 -0.00210
F39 0.00064 -0.00048 0.00212
F40 0.00982 0.00470 0.00335
F41 0.00016 -0.00045 -0.00026
F42 0.00129 0.00080 0.00086
F43 -0.00060 0.00045 0.00167
F44 0.00158 0.00391 0.00264
F45 -0.00271 0.00032 -0.00145
F46 -0.00131 0.00007 -0.00184
Zr1 -0.00153 0.00199 -0.00142
Zr2 -0.00047 -0.00060 -0.00104
In1 -0.00029 0.00186 -0.00259
In2 -0.00016 -0.00022 -0.00611
In3 0.00029 0.00118 -0.00333
In4 0.00125 -0.00130 -0.00192
In5 0.00369 0.00168 -0.00007
In6 0.00078 -0.00127 0.00065
Ta1 0.00756 0.00769 -0.00227
Ta2 0.27734 0.17952 0.04980
Ta3 0.00046 -0.00337 -0.00254
Ta4 -0.00535 -0.01453 0.00305

F15 moved by -0.01500 0.00002 -0.00001
F1 0.00211 -0.00508 0.00385
F2 -0.00128 0.00049 0.00323
F3 -0.00030 0.00030 0.00047
F4 -0.00109 -0.00006 0.00069
F5 -0.00006 0.00016 -0.00144
F6 0.00638 0.00256 0.00342
F7 -0.00507 0.01160 -0.01121
F8 -0.01390 -0.00876 -0.00140
F9 -0.00384 0.00155 0.00691
F10 -0.00100 -0.00220 0.00077
F11 -0.00033 -0.00073 -0.00052
F12 -0.00003 -0.00226 -0.00237
F13 -0.00079 0.00152 0.00036
F14 -0.00064 0.00113 -0.00103
F15 0.32582 0.18471 0.06387
F16 -0.00017 -0.00117 -0.00392
F17 0.00830 -0.00206 -0.00802
F18 0.00016 -0.00001 0.00069
F19 0.00172 -0.00001 -0.00104
F20 -0.00011 0.00026 -0.00042
F21 0.01112 -0.01137 0.00979
F22 -0.03856 -0.01358 -0.02166
F23 -0.00009 -0.00115 -0.00075
F24 -0.00021 -0.00016 0.00010
F25 -0.00155 0.00333 -0.00152
F26 -0.00045 -0.00204 -0.00180
F27 -0.00076 0.00092 -0.00048
F28 0.00101 0.00083 -0.00023
F29 -0.00132 0.00076 -0.00127
F30 0.00093 -0.00133 -0.00453
F31 -0.00044 -0.00170 -0.00231
F32 -0.02165 0.00455 0.01905
F33 -0.01797 0.01575 -0.01921
F34 0.00131 -0.00151 -0.00231
F35 -0.00014 0.00115 -0.00151
F36 -0.00034 -0.00027 0.00015
F37 -0.00011 0.00002 -0.00037
F38 0.00555 0.00142 -0.00317
F39 0.00071 0.00016 0.00101
F40 0.00766 0.00178 0.00362
F41 0.00065 -0.00112 -0.00116
F42 0.00038 0.00128 0.00048
F43 -0.00116 -0.00019 0.00079
F44 -0.00175 -0.01090 0.00533
F45 -0.00238 -0.00209 0.00015
F46 0.00100 -0.00097 0.00614
Zr1 0.00116 -0.00238 -0.00151
Zr2 -0.00086 0.00230 0.00323
In1 -0.00081 0.00113 -0.00036
In2 0.00429 0.00266 0.00640
In3 0.00045 0.00072 -0.00073
In4 0.00129 -0.00064 0.00017
In5 -0.00436 -0.00260 0.00045
In6 0.00070 -0.00086 0.00274
Ta1 0.01023 -0.00292 -0.00205
Ta2 -0.26450 -0.17245 -0.04368
Ta3 -0.00211 -0.00087 0.00435
Ta4 -0.00283 0.01036 -0.00624

F15 moved by 0.00076 0.01498 0.00001
F1 0.00206 -0.00483 0.00381
F2 -0.00107 -0.00027 0.00324
F3 -0.00007 0.00024 0.00126
F4 -0.00112 -0.00040 0.00142
F5 -0.00028 0.00009 -0.00072
F6 0.00630 0.00204 0.00285
F7 -0.00427 0.00587 -0.00808
F8 -0.01513 -0.00913 -0.00284
F9 -0.00488 0.00462 0.00771
F10 -0.00070 0.00761 -0.00375
F11 -0.00037 -0.00083 -0.00027
F12 0.00096 -0.00100 -0.00086
F13 -0.00130 0.00180 0.00162
F14 -0.00089 -0.00170 0.00124
F15 -0.20514 -0.16949 -0.03905
F16 0.00148 -0.00178 -0.00752
F17 0.00074 0.00793 0.01334
F18 0.00027 -0.00038 0.00128
F19 0.00163 -0.00060 -0.00002
F20 -0.00007 0.00002 0.00014
F21 0.01209 0.01901 -0.00317
F22 0.01678 0.01389 0.01605
F23 -0.00123 0.00164 0.00259
F24 -0.00114 0.00037 0.00137
F25 -0.00201 0.00516 -0.00131
F26 -0.00022 -0.00166 -0.00125
F27 -0.00080 0.00072 -0.00010
F28 0.00081 0.00117 0.00027
F29 -0.00056 0.00221 -0.00004
F30 -0.00133 0.00174 0.00289
F31 -0.00110 -0.00368 -0.00122
F32 0.00536 -0.00755 -0.00620
F33 -0.01068 -0.00870 -0.00390
F34 0.00222 -0.00075 -0.00390
F35 0.00071 -0.00327 0.00213
F36 -0.00027 -0.00048 -0.00128
F37 -0.00026 0.00241 -0.00167
F38 0.00511 0.00207 -0.00195
F39 0.00077 -0.00096 0.00243
F40 0.01028 0.00549 0.00356
F41 0.00018 -0.00036 -0.00035
F42 0.00062 0.00062 -0.00008
F43 -0.00059 0.00055 0.00160
F44 0.00213 0.00536 0.00283
F45 -0.00162 0.00168 -0.00105
F46 0.00019 -0.00116 -0.00301
Zr1 -0.00120 0.00353 -0.00022
Zr2 -0.00055 -0.00157 -0.00121
In1 -0.00046 0.00286 -0.00210
In2 0.00240 -0.00110 -0.00872
In3 0.00031 0.00151 -0.00305
In4 0.00115 -0.00205 -0.00167
In5 0.00182 -0.00258 0.00577
In6 0.00076 -0.00162 0.00119
Ta1 0.00886 0.00482 0.00246
Ta2 0.17892 0.14470 0.03233
Ta3 -0.00005 -0.00419 -0.00641
Ta4 -0.00556 -0.01967 0.00156

F15 moved by -0.00076 -0.01498 -0.00001
F1 0.00225 -0.00616 0.00469
F2 -0.00174 0.00081 0.00424
F3 -0.00024 0.00044 0.00058
F4 -0.00110 -0.00009 0.00074
F5 -0.00008 0.00031 -0.00134
F6 0.00702 0.00295 0.00399
F7 -0.00456 0.01008 -0.00664
F8 -0.01411 -0.00910 -0.00113
F9 -0.00354 0.00081 0.00637
F10 -0.00082 -0.00380 0.00119
F11 -0.00035 -0.00093 -0.00018
F12 -0.00021 -0.00258 -0.00269
F13 -0.00074 0.00155 0.00026
F14 -0.00033 0.00185 -0.00156
F15 0.20580 0.17330 0.03987
F16 -0.00016 -0.00114 -0.00330
F17 -0.00018 -0.00834 -0.01785
F18 -0.00002 0.00019 0.00090
F19 0.00169 0.00001 -0.00102
F20 0.00000 0.00043 -0.00023
F21 -0.00772 -0.01796 0.00728
F22 -0.02027 -0.01538 -0.01658
F23 -0.00019 -0.00154 -0.00120
F24 0.00011 -0.00032 -0.00020
F25 -0.00129 0.00256 -0.00164
F26 -0.00040 -0.00213 -0.00168
F27 -0.00077 0.00080 -0.00023
F28 0.00096 0.00074 -0.00009
F29 -0.00167 0.00021 -0.00156
F30 0.00236 -0.00453 -0.01034
F31 -0.00022 -0.00088 -0.00280
F32 -0.00675 0.00995 0.01630
F33 0.00787 0.01247 0.00236
F34 0.00212 -0.00276 -0.00286
F35 0.00030 0.00223 -0.00124
F36 -0.00060 -0.00010 0.00049
F37 -0.00013 -0.00082 0.00016
F38 0.00504 0.00145 -0.00334
F39 0.00058 0.00067 0.00067
F40 0.00718 0.00096 0.00341
F41 0.00064 -0.00122 -0.00108
F42 0.00105 0.00147 0.00141
F43 -0.00117 -0.00029 0.00086
F44 -0.00240 -0.01249 0.00515
F45 -0.00350 -0.00352 -0.00022
F46 -0.00053 0.00029 0.00740
Zr1 0.00087 -0.00396 -0.00269
Zr2 -0.00078 0.00330 0.00343
In1 -0.00065 0.00010 -0.00083
In2 0.00182 0.00366 0.00921
In3 0.00044 0.00039 -0.00098
In4 0.00139 0.00013 -0.00005
In5 -0.00260 0.00162 -0.00550
In6 0.00072 -0.00050 0.00222
Ta1 0.00897 -0.00002 -0.00690
Ta2 -0.17524 -0.15091 -0.02883
Ta3 -0.00161 0.00000 0.00844
Ta4 -0.00254 0.01574 -0.00484

F15 moved by 0.00245 0.00241 0.01460
F1 0.00235 -0.00687 0.00558
F2 -0.00196 0.00031 0.00526
F3 0.00025 0.00059 0.00209
F4 -0.00115 -0.00071 0.00212
F5 -0.00056 0.00047 0.00010
F6 0.00734 0.00259 0.00418
F7 -0.00177 0.00172 0.00241
F8 -0.01531 -0.00977 -0.00214
F9 -0.00383 0.00294 0.00588
F10 -0.00093 0.00509 -0.00355
F11 -0.00055 -0.00175 0.00101
F12 0.00085 -0.00110 -0.00100
F13 -0.00135 0.00204 0.00171
F14 -0.00076 -0.00049 0.00120
F15 -0.14341 -0.08940 -0.06766
F16 0.00137 -0.00218 -0.00665
F17 0.00393 0.01497 0.01072
F18 -0.00053 0.00029 0.00233
F19 0.00157 -0.00070 0.00051
F20 0.00046 0.00057 0.00134
F21 -0.00458 0.00152 -0.00603
F22 0.00342 0.00253 0.00765
F23 -0.00082 0.00104 0.00169
F24 -0.00117 0.00044 0.00157
F25 -0.00196 0.00477 -0.00145
F26 0.00006 -0.00163 -0.00053
F27 -0.00083 0.00025 0.00084
F28 0.00056 0.00115 0.00099
F29 -0.00067 0.00188 0.00008
F30 -0.00123 0.00166 0.00055
F31 -0.00080 -0.00254 -0.00121
F32 0.00006 -0.00756 -0.00753
F33 0.01430 -0.00563 0.00620
F34 0.00324 -0.00264 -0.00514
F35 0.00084 -0.00116 0.00189
F36 -0.00035 -0.00050 0.00043
F37 -0.00018 0.00066 -0.00062
F38 0.00506 0.00220 -0.00223
F39 0.00080 -0.00058 0.00265
F40 0.00878 0.00368 0.00281
F41 -0.00001 -0.00039 0.00023
F42 0.00087 0.00063 0.00110
F43 -0.00040 0.00053 0.00213
F44 0.00091 0.00120 0.00207
F45 -0.00347 -0.00136 -0.00233
F46 -0.00074 -0.00249 0.00694
Zr1 0.00048 0.00095 -0.00642
Zr2 -0.00073 -0.00037 -0.00219
In1 -0.00013 0.00149 -0.00484
In2 0.00413 -0.00272 -0.00368
In3 0.00008 0.00073 -0.00542
In4 0.00130 -0.00103 -0.00360
In5 -0.00004 0.00433 -0.00043
In6 0.00084 -0.00082 -0.00127
Ta1 0.00665 0.01026 -0.00578
Ta2 0.12412 0.08396 0.05368
Ta3 -0.00018 -0.00510 -0.00455
Ta4 -0.00423 -0.00794 0.00629

F15 moved by -0.00245 -0.00241 -0.01460
F1 0.00196 -0.00408 0.00289
F2 -0.00083 0.00023 0.00219
F3 -0.00056 0.00009 -0.00026
F4 -0.00107 0.00022 0.00002
F5 0.00020 -0.00008 -0.00218
F6 0.00596 0.00239 0.00264
F7 -0.00715 0.01448 -0.01761
F8 -0.01390 -0.00845 -0.00181
F9 -0.00460 0.00251 0.00822
F10 -0.00060 -0.00126 0.00098
F11 -0.00017 0.00000 -0.00148
F12 -0.00011 -0.00247 -0.00256
F13 -0.00068 0.00132 0.00016
F14 -0.00046 0.00063 -0.00152
F15 0.15131 0.09471 0.07205
F16 -0.00007 -0.00072 -0.00414
F17 -0.00330 -0.01494 -0.01509
F18 0.00080 -0.00048 -0.00015
F19 0.00176 0.00012 -0.00157
F20 -0.00054 -0.00012 -0.00144
F21 0.00849 -0.00119 0.01038
F22 -0.00730 -0.00442 -0.00845
F23 -0.00059 -0.00095 -0.00032
F24 0.00014 -0.00040 -0.00040
F25 -0.00134 0.00294 -0.00149
F26 -0.00069 -0.00216 -0.00242
F27 -0.00073 0.00128 -0.00118
F28 0.00122 0.00077 -0.00082
F29 -0.00156 0.00055 -0.00168
F30 0.00226 -0.00447 -0.00794
F31 -0.00052 -0.00205 -0.00280
F32 -0.00144 0.01001 0.01777
F33 -0.01668 0.00916 -0.00765
F34 0.00110 -0.00088 -0.00164
F35 0.00016 0.00014 -0.00101
F36 -0.00052 -0.00008 -0.00123
F37 -0.00021 0.00094 -0.00091
F38 0.00509 0.00132 -0.00305
F39 0.00055 0.00027 0.00045
F40 0.00869 0.00278 0.00417
F41 0.00084 -0.00119 -0.00167
F42 0.00079 0.00146 0.00023
F43 -0.00136 -0.00028 0.00031
F44 -0.00107 -0.00817 0.00596
F45 -0.00163 -0.00044 0.00104
F46 0.00038 0.00153 -0.00242
Zr1 -0.00081 -0.00137 0.00354
Zr2 -0.00060 0.00210 0.00446
In1 -0.00099 0.00149 0.00195
In2 0.00016 0.00525 0.00423
In3 0.00067 0.00117 0.00142
In4 0.00124 -0.00090 0.00190
In5 -0.00069 -0.00526 0.00079
In6 0.00064 -0.00130 0.00471
Ta1 0.01123 -0.00570 0.00143
Ta2 -0.12750 -0.09092 -0.05396
Ta3 -0.00149 0.00097 0.00654
Ta4 -0.00391 0.00392 -0.00960

F16 moved by 0.01500 -0.00002 0.00001
F1 -0.00183 -0.00008 0.00260
F2 0.01290 -0.01002 -0.01163
F3 -0.00064 -0.00050 -0.00047
F4 -0.00111 -0.00013 0.00074
F5 -0.00010 -0.00030 -0.00159
F6 0.00036 0.00466 0.01001
F7 -0.00083 -0.00413 -0.00704
F8 0.00374 -0.00660 -0.00843
F9 -0.00422 0.00324 0.00804
F10 -0.00089 0.00185 -0.00197
F11 -0.00024 -0.00028 -0.00113
F12 -0.00009 -0.00201 -0.00260
F13 -0.00086 0.00161 0.00025
F14 -0.00063 0.00036 -0.00083
F15 0.00610 0.00416 0.00184
F16 -0.13043 0.07299 0.17544
F17 0.00089 -0.00051 -0.00362
F18 0.00058 -0.00042 0.00023
F19 0.00178 0.00014 -0.00152
F20 -0.00035 -0.00008 -0.00096
F21 0.00875 0.00070 0.00321
F22 -0.00165 -0.00050 -0.00185
F23 -0.00040 -0.00023 -0.00042
F24 -0.00091 0.00007 0.00127
F25 -0.00053 0.00165 0.00009
F26 -0.00045 -0.00167 -0.00189
F27 -0.00018 0.00170 -0.00158
F28 0.00103 0.00139 -0.00053
F29 -0.00052 0.00187 -0.00014
F30 0.00073 -0.00136 -0.00209
F31 -0.00069 -0.00380 -0.00102
F32 0.00238 0.00612 0.00155
F33 -0.00126 0.00278 -0.00168
F34 0.00246 -0.00224 -0.00421
F35 0.00033 -0.00011 -0.00042
F36 -0.00030 -0.00037 -0.00096
F37 -0.00022 0.00130 -0.00154
F38 0.00515 0.00146 -0.00212
F39 0.00097 -0.00181 0.00257
F40 0.00716 0.00031 0.00146
F41 0.00085 -0.00112 -0.00170
F42 0.00051 0.00083 0.00001
F43 -0.00137 -0.00020 0.00028
F44 -0.00011 -0.00418 0.00440
F45 -0.00307 -0.00141 -0.00129
F46 0.00002 -0.00049 0.00147
Zr1 -0.00035 -0.00036 0.00170
Zr2 -0.00056 0.00104 0.00479
In1 -0.00512 0.00583 0.00034
In2 0.00213 0.00144 0.00344
In3 0.00080 0.00173 0.00036
In4 0.00119 -0.00291 -0.00026
In5 -0.00055 -0.00052 0.00228
In6 0.00058 -0.00200 0.00447
Ta1 0.11110 -0.06426 -0.16848
Ta2 -0.00888 -0.00797 0.00575
Ta3 -0.00235 0.00145 -0.00450
Ta4 -0.00082 0.00187 -0.00008

F16 moved by -0.01500 0.00002 -0.00001
F1 0.00610 -0.01092 0.00601
F2 -0.01566 0.01062 0.01922
F3 0.00033 0.00118 0.00231
F4 -0.00111 -0.00036 0.00143
F5 -0.00026 0.00070 -0.00047
F6 0.01290 0.00029 -0.00321
F7 -0.00806 0.02005 -0.00779
F8 -0.03279 -0.01164 0.00409
F9 -0.00419 0.00222 0.00604
F10 -0.00063 0.00202 -0.00062
F11 -0.00049 -0.00148 0.00068
F12 0.00084 -0.00156 -0.00095
F13 -0.00117 0.00174 0.00164
F14 -0.00059 -0.00022 0.00052
F15 0.00442 0.00261 0.00091
F16 0.13163 -0.07334 -0.18036
F17 -0.00041 0.00003 -0.00112
F18 -0.00033 0.00024 0.00196
F19 0.00155 -0.00073 0.00048
F20 0.00028 0.00053 0.00089
F21 -0.00479 -0.00033 0.00124
F22 -0.00185 -0.00119 0.00129
F23 -0.00103 0.00035 0.00182
F24 -0.00011 -0.00002 -0.00010
F25 -0.00277 0.00610 -0.00304
F26 -0.00016 -0.00212 -0.00104
F27 -0.00140 -0.00017 0.00125
F28 0.00073 0.00053 0.00071
F29 -0.00170 0.00056 -0.00145
F30 0.00024 -0.00139 -0.00526
F31 -0.00064 -0.00079 -0.00298
F32 -0.00369 -0.00370 0.00868
F33 -0.00145 0.00084 0.00022
F34 0.00189 -0.00128 -0.00258
F35 0.00068 -0.00093 0.00134
F36 -0.00056 -0.00021 0.00017
F37 -0.00017 0.00030 0.00002
F38 0.00500 0.00206 -0.00315
F39 0.00038 0.00151 0.00053
F40 0.01035 0.00617 0.00552
F41 -0.00003 -0.00046 0.00027
F42 0.00115 0.00125 0.00132
F43 -0.00039 0.00045 0.00218
F44 -0.00004 -0.00274 0.00359
F45 -0.00204 -0.00039 0.00000
F46 -0.00036 -0.00043 0.00291
Zr1 0.00002 -0.00006 -0.00464
Zr2 -0.00077 0.00068 -0.00257
In1 0.00406 -0.00287 -0.00325
In2 0.00209 0.00104 -0.00301
In3 -0.00005 0.00017 -0.00440
In4 0.00136 0.00100 -0.00148
In5 -0.00019 -0.00037 -0.00196
In6 0.00091 -0.00012 -0.00108
Ta1 -0.09329 0.06653 0.15827
Ta2 0.00291 -0.00035 -0.00432
Ta3 0.00071 -0.00564 0.00648
Ta4 -0.00735 -0.00594 -0.00312

F16 moved by 0.00076 0.01498 0.00001
F1 0.00580 -0.01030 -0.00395
F2 -0.00690 0.00897 0.01201
F3 0.00023 0.00097 0.00196
F4 -0.00108 0.00014 0.00099
F5 -0.00043 0.00094 -0.00019
F6 0.01035 0.00463 0.01045
F7 -0.01386 0.01817 -0.00035
F8 -0.01861 -0.01856 -0.00922
F9 -0.00374 0.00561 0.00985
F10 -0.00064 0.00087 0.00017
F11 -0.00041 -0.00107 0.00012
F12 0.00067 -0.00178 -0.00121
F13 -0.00105 0.00159 0.00138
F14 -0.00057 -0.00002 0.00008
F15 0.00502 0.00312 0.00075
F16 0.06683 -0.08895 -0.12432
F17 0.00083 -0.00097 -0.00312
F18 -0.00013 0.00015 0.00156
F19 0.00157 -0.00069 0.00024
F20 0.00016 0.00050 0.00051
F21 0.00232 -0.00224 0.00211
F22 -0.00245 -0.00177 -0.00071
F23 -0.00090 -0.00004 0.00140
F24 -0.00046 0.00065 0.00007
F25 -0.00371 0.00793 -0.00351
F26 -0.00051 -0.00212 -0.00170
F27 -0.00092 -0.00051 0.00139
F28 0.00116 0.00044 -0.00009
F29 -0.00128 0.00147 -0.00132
F30 0.00039 -0.00031 -0.00407
F31 -0.00004 0.00058 -0.00269
F32 0.00484 0.00654 -0.00167
F33 -0.00143 0.00244 -0.00136
F34 0.00133 -0.00057 -0.00166
F35 0.00053 -0.00062 0.00068
F36 -0.00057 -0.00014 -0.00009
F37 -0.00018 0.00034 -0.00005
F38 0.00511 0.00255 -0.00302
F39 0.00052 0.00176 0.00056
F40 0.00964 0.00805 0.00771
F41 0.00013 -0.00067 -0.00012
F42 0.00109 0.00140 0.00114
F43 -0.00059 0.00025 0.00180
F44 -0.00025 -0.00159 0.00351
F45 -0.00148 0.00025 0.00071
F46 -0.00026 -0.00017 0.00247
Zr1 -0.00007 -0.00065 -0.00299
Zr2 -0.00075 0.00125 -0.00139
In1 0.00086 -0.00252 -0.00499
In2 0.00213 0.00246 -0.00120
In3 0.00018 -0.00001 -0.00370
In4 0.00103 -0.00163 0.00099
In5 -0.00031 -0.00195 -0.00136
In6 0.00071 0.00017 0.00034
Ta1 -0.04986 0.07407 0.11254
Ta2 -0.00441 0.00142 0.00632
Ta3 0.00041 -0.01071 0.00513
Ta4 -0.00600 -0.00913 -0.00893

F16 moved by -0.00076 -0.01498 -0.00001
F1 -0.00149 -0.00073 0.01236
F2 0.00388 -0.00829 -0.00420
F3 -0.00053 -0.00027 -0.00010
F4 -0.00114 -0.00063 0.00117
F5 0.00007 -0.00054 -0.00187
F6 0.00298 0.00039 -0.00369
F7 0.00532 -0.00241 -0.01471
F8 -0.01065 0.00027 0.00533
F9 -0.00465 -0.00008 0.00430
F10 -0.00087 0.00297 -0.00273
F11 -0.00032 -0.00070 -0.00056
F12 0.00009 -0.00178 -0.00234
F13 -0.00099 0.00176 0.00052
F14 -0.00064 0.00017 -0.00039
F15 0.00551 0.00366 0.00200
F16 -0.06623 0.08455 0.11451
F17 -0.00034 0.00049 -0.00164
F18 0.00038 -0.00034 0.00064
F19 0.00175 0.00010 -0.00127
F20 -0.00023 -0.00004 -0.00058
F21 0.00166 0.00269 0.00214
F22 -0.00107 0.00007 0.00013
F23 -0.00054 0.00014 0.00001
F24 -0.00056 -0.00060 0.00109
F25 0.00036 -0.00011 0.00052
F26 -0.00011 -0.00168 -0.00124
F27 -0.00066 0.00202 -0.00169
F28 0.00061 0.00146 0.00027
F29 -0.00095 0.00095 -0.00029
F30 0.00058 -0.00243 -0.00329
F31 -0.00128 -0.00513 -0.00134
F32 -0.00631 -0.00433 0.01199
F33 -0.00127 0.00120 -0.00012
F34 0.00300 -0.00293 -0.00509
F35 0.00048 -0.00041 0.00023
F36 -0.00030 -0.00044 -0.00070
F37 -0.00021 0.00125 -0.00145
F38 0.00504 0.00097 -0.00227
F39 0.00083 -0.00203 0.00252
F40 0.00782 -0.00145 -0.00059
F41 0.00068 -0.00090 -0.00130
F42 0.00058 0.00069 0.00021
F43 -0.00116 0.00001 0.00067
F44 0.00010 -0.00530 0.00448
F45 -0.00362 -0.00203 -0.00198
F46 -0.00008 -0.00074 0.00191
Zr1 -0.00026 0.00023 0.00003
Zr2 -0.00058 0.00047 0.00357
In1 -0.00190 0.00538 0.00204
In2 0.00210 0.00004 0.00161
In3 0.00056 0.00190 -0.00036
In4 0.00151 -0.00028 -0.00270
In5 -0.00043 0.00103 0.00164
In6 0.00077 -0.00227 0.00304
Ta1 0.06850 -0.06754 -0.11817
Ta2 -0.00159 -0.00986 -0.00476
Ta3 -0.00205 0.00645 -0.00308
Ta4 -0.00217 0.00496 0.00558

F16 moved by 0.00245 0.00241 0.01460
F1 0.00089 -0.01878 0.01734
F2 -0.01540 0.01538 0.02952
F3 0.00091 0.00199 0.00386
F4 -0.00119 -0.00082 0.00223
F5 -0.00077 0.00184 0.00105
F6 0.01515 0.01124 0.01414
F7 -0.00895 0.02063 -0.02048
F8 -0.02774 -0.01954 -0.01103
F9 -0.00322 0.00609 0.00800
F10 -0.00067 0.00220 0.00065
F11 -0.00070 -0.00255 0.00231
F12 0.00164 -0.00119 0.00046
F13 -0.00143 0.00186 0.00275
F14 -0.00057 -0.00074 0.00164
F15 0.00388 0.00148 0.00067
F16 0.15790 -0.12519 -0.31857
F17 -0.00092 -0.00009 0.00022
F18 -0.00106 0.00071 0.00337
F19 0.00134 -0.00146 0.00210
F20 0.00083 0.00099 0.00246
F21 0.00552 -0.00543 0.00600
F22 -0.00237 -0.00224 0.00386
F23 -0.00156 0.00080 0.00368
F24 0.00051 -0.00042 -0.00089
F25 -0.00308 0.00616 -0.00434
F26 0.00036 -0.00236 0.00012
F27 -0.00127 -0.00128 0.00362
F28 0.00010 0.00033 0.00220
F29 -0.00256 -0.00065 -0.00247
F30 0.00021 -0.00179 -0.00824
F31 0.00010 0.00179 -0.00450
F32 -0.00221 -0.00324 0.00355
F33 -0.00113 -0.00089 0.00156
F34 0.00111 -0.00030 -0.00101
F35 0.00096 -0.00162 0.00277
F36 -0.00079 -0.00008 0.00113
F37 -0.00014 -0.00050 0.00134
F38 0.00554 0.00219 -0.00420
F39 0.00036 0.00275 -0.00033
F40 0.01040 0.01015 0.00761
F41 -0.00080 0.00018 0.00196
F42 0.00170 0.00164 0.00244
F43 0.00047 0.00108 0.00383
F44 -0.00032 -0.00107 0.00274
F45 -0.00112 0.00059 0.00119
F46 -0.00065 -0.00036 0.00412
Zr1 0.00031 0.00029 -0.00999
Zr2 -0.00096 0.00026 -0.00869
In1 0.00321 -0.00911 -0.00766
In2 0.00219 0.00103 -0.00855
In3 -0.00036 -0.00057 -0.00840
In4 0.00227 0.00546 -0.00399
In5 0.00004 -0.00051 -0.00548
In6 0.00108 0.00084 -0.00596
Ta1 -0.12974 0.11348 0.28794
Ta2 0.00092 0.01115 -0.00593
Ta3 -0.00023 -0.00718 0.01410
Ta4 -0.00800 -0.01463 -0.00783

F16 moved by -0.00245 -0.00241 -0.01460
F1 0.00345 0.00804 -0.00905
F2 0.01272 -0.01506 -0.02255
F3 -0.00122 -0.00132 -0.00203
F4 -0.00103 0.00032 -0.00006
F5 0.00042 -0.00146 -0.00312
F6 -0.00201 -0.00645 -0.00754
F7 0.00003 -0.00468 0.00599
F8 -0.00132 0.00159 0.00735
F9 -0.00518 -0.00062 0.00606
F10 -0.00085 0.00168 -0.00324
F11 -0.00002 0.00079 -0.00276
F12 -0.00090 -0.00238 -0.00401
F13 -0.00060 0.00150 -0.00087
F14 -0.00065 0.00088 -0.00194
F15 0.00666 0.00529 0.00208
F16 -0.16972 0.13021 0.32386
F17 0.00143 -0.00040 -0.00499
F18 0.00132 -0.00090 -0.00117
F19 0.00199 0.00087 -0.00314
F20 -0.00091 -0.00054 -0.00254
F21 -0.00146 0.00584 -0.00173
F22 -0.00119 0.00051 -0.00438
F23 0.00013 -0.00068 -0.00228
F24 -0.00154 0.00046 0.00209
F25 -0.00018 0.00150 0.00141
F26 -0.00097 -0.00142 -0.00305
F27 -0.00030 0.00281 -0.00396
F28 0.00166 0.00160 -0.00201
F29 0.00035 0.00308 0.00089
F30 0.00077 -0.00095 0.00090
F31 -0.00143 -0.00640 0.00052
F32 0.00096 0.00576 0.00651
F33 -0.00158 0.00453 -0.00305
F34 0.00324 -0.00322 -0.00579
F35 0.00004 0.00057 -0.00185
F36 -0.00008 -0.00050 -0.00192
F37 -0.00025 0.00211 -0.00286
F38 0.00461 0.00133 -0.00108
F39 0.00099 -0.00309 0.00347
F40 0.00704 -0.00353 -0.00056
F41 0.00162 -0.00176 -0.00339
F42 -0.00004 0.00044 -0.00110
F43 -0.00222 -0.00082 -0.00138
F44 0.00017 -0.00583 0.00524
F45 -0.00399 -0.00239 -0.00249
F46 0.00031 -0.00055 0.00026
Zr1 -0.00065 -0.00070 0.00706
Zr2 -0.00037 0.00145 0.01092
In1 -0.00435 0.01215 0.00472
In2 0.00203 0.00147 0.00898
In3 0.00111 0.00249 0.00437
In4 0.00027 -0.00740 0.00222
In5 -0.00078 -0.00039 0.00581
In6 0.00040 -0.00298 0.00937
Ta1 0.16061 -0.11696 -0.30819
Ta2 -0.00692 -0.01946 0.00759
Ta3 -0.00146 0.00308 -0.01221
Ta4 -0.00018 0.01046 0.00465

F17 moved by 0.01500 -0.00002 0.00001
F1 0.00196 -0.00398 0.00271
F2 -0.00064 -0.00035 0.00195
F3 -0.00065 0.00002 -0.00053
F4 -0.00108 0.00039 -0.00012
F5 0.00031 -0.00019 -0.00246
F6 0.00596 0.00213 0.00198
F7 -0.00460 0.00913 -0.00897
F8 -0.01476 -0.00876 -0.00276
F9 -0.00501 0.00320 0.00876
F10 0.00149 -0.01447 0.00741
F11 -0.00018 0.00004 -0.00131
F12 -0.00338 -0.00620 -0.00640
F13 0.00022 0.00087 -0.00003
F14 -0.00143 0.00767 -0.01197
F15 -0.00291 0.00428 0.00637
F16 0.00131 -0.00091 -0.00682
F17 -0.11254 0.04325 0.08595
F18 0.00048 -0.00009 -0.00010
F19 0.00156 0.00000 -0.00197
F20 -0.00038 0.00045 -0.00202
F21 -0.00408 0.00584 -0.00407
F22 0.04824 0.00707 0.00434
F23 0.00171 0.00188 0.00289
F24 0.00009 -0.00037 -0.00041
F25 -0.00158 0.00373 -0.00164
F26 -0.00071 -0.00215 -0.00252
F27 -0.00074 0.00132 -0.00145
F28 0.00126 0.00075 -0.00097
F29 -0.00149 0.00085 -0.00166
F30 0.00030 -0.00244 -0.00503
F31 -0.00092 -0.00274 -0.00296
F32 0.01852 -0.00253 -0.01200
F33 0.00195 -0.01144 0.00350
F34 0.00244 -0.00276 -0.00235
F35 0.00704 0.00406 -0.00025
F36 -0.00100 0.00044 -0.00015
F37 -0.00056 -0.00051 0.00016
F38 0.00510 0.00152 -0.00294
F39 0.00045 0.00011 0.00043
F40 0.00989 0.00354 0.00450
F41 0.00085 -0.00152 -0.00194
F42 0.00194 0.00208 0.00208
F43 -0.00156 -0.00072 0.00003
F44 0.00051 -0.00706 0.00543
F45 -0.00268 -0.00160 0.00041
F46 -0.00208 0.00428 0.00315
Zr1 -0.00247 -0.00854 0.00113
Zr2 0.00221 0.00417 0.00363
In1 -0.00080 0.00198 0.00281
In2 0.02847 -0.01413 -0.02539
In3 0.00104 0.00084 0.00238
In4 0.00120 -0.00131 0.00234
In5 0.00187 0.00291 -0.00713
In6 0.00059 -0.00095 0.00512
Ta1 0.00907 -0.00050 0.00509
Ta2 0.01658 -0.02895 -0.03975
Ta3 -0.00059 -0.00004 0.00468
Ta4 -0.00580 0.00644 -0.01116

F17 moved by -0.01500 0.00002 -0.00001
F1 0.00235 -0.00699 0.00579
F2 -0.00217 0.00089 0.00553
F3 0.00035 0.00066 0.00238
F4 -0.00115 -0.00088 0.00229
F5 -0.00067 0.00058 0.00040
F6 0.00735 0.00285 0.00486
F7 -0.00424 0.00687 -0.00581
F8 -0.01446 -0.00946 -0.00120
F9 -0.00341 0.00225 0.00532
F10 -0.00294 0.01853 -0.01010
F11 -0.00055 -0.00181 0.00087
F12 0.00419 0.00268 0.00291
F13 -0.00227 0.00249 0.00193
F14 0.00037 -0.00756 0.01164
F15 0.01338 0.00253 -0.00348
F16 0.00001 -0.00201 -0.00401
F17 0.11515 -0.04437 -0.09058
F18 -0.00023 -0.00009 0.00231
F19 0.00177 -0.00060 0.00093
F20 0.00030 0.00001 0.00194
F21 0.00794 -0.00538 0.00859
F22 -0.05121 -0.00875 -0.00558
F23 -0.00314 -0.00171 -0.00144
F24 -0.00113 0.00042 0.00160
F25 -0.00172 0.00400 -0.00131
F26 0.00010 -0.00163 -0.00041
F27 -0.00083 0.00020 0.00112
F28 0.00050 0.00117 0.00115
F29 -0.00072 0.00159 0.00007
F30 0.00068 -0.00029 -0.00231
F31 -0.00041 -0.00185 -0.00104
F32 -0.01969 0.00508 0.02237
F33 -0.00467 0.01498 -0.00502
F34 0.00191 -0.00076 -0.00446
F35 -0.00609 -0.00528 0.00131
F36 0.00014 -0.00103 -0.00065
F37 0.00017 0.00213 -0.00168
F38 0.00505 0.00201 -0.00233
F39 0.00090 -0.00042 0.00268
F40 0.00758 0.00292 0.00247
F41 -0.00004 -0.00005 0.00052
F42 -0.00027 -0.00002 -0.00075
F43 -0.00020 0.00098 0.00243
F44 -0.00066 0.00016 0.00255
F45 -0.00243 -0.00020 -0.00172
F46 0.00179 -0.00517 0.00119
Zr1 0.00207 0.00817 -0.00408
Zr2 -0.00354 -0.00246 -0.00142
In1 -0.00031 0.00100 -0.00576
In2 -0.02764 0.01842 0.02830
In3 -0.00029 0.00106 -0.00644
In4 0.00135 -0.00062 -0.00409
In5 -0.00259 -0.00384 0.00748
In6 0.00089 -0.00118 -0.00174
Ta1 0.00876 0.00521 -0.00949
Ta2 -0.02200 0.01928 0.03871
Ta3 -0.00106 -0.00416 -0.00276
Ta4 -0.00235 -0.01057 0.00800

F17 moved by 0.00076 0.01498 0.00001
F1 0.00226 -0.00641 0.00514
F2 -0.00183 0.00049 0.00480
F3 0.00016 0.00037 0.00189
F4 -0.00113 -0.00053 0.00165
F5 -0.00048 0.00032 -0.00013
F6 0.00698 0.00255 0.00426
F7 -0.00416 0.00643 -0.00597
F8 -0.01479 -0.00947 -0.00183
F9 -0.00368 0.00294 0.00548
F10 -0.00823 0.02432 -0.01088
F11 -0.00033 -0.00060 -0.00025
F12 0.00310 0.00202 0.00366
F13 -0.00137 0.00111 0.00238
F14 -0.00034 -0.00638 0.00028
F15 0.00655 0.01141 0.01516
F16 0.00042 -0.00215 -0.00516
F17 0.03809 -0.08209 -0.05945
F18 0.00043 -0.00064 0.00115
F19 0.00158 -0.00148 0.00116
F20 -0.00013 -0.00016 0.00034
F21 0.00593 -0.00910 -0.00576
F22 -0.00815 -0.01101 -0.00833
F23 0.00201 0.00275 0.00428
F24 -0.00095 0.00036 0.00123
F25 -0.00188 0.00442 -0.00157
F26 -0.00005 -0.00161 -0.00083
F27 -0.00083 0.00031 0.00080
F28 0.00062 0.00124 0.00081
F29 -0.00083 0.00160 -0.00025
F30 0.00055 -0.00012 -0.00211
F31 -0.00044 -0.00198 -0.00118
F32 -0.01239 0.00821 0.01996
F33 -0.00700 0.01235 -0.00146
F34 0.00107 0.00074 -0.00319
F35 -0.00105 -0.00397 0.00004
F36 -0.00036 -0.00033 -0.00170
F37 -0.00007 0.00377 -0.00182
F38 0.00513 0.00206 -0.00243
F39 0.00085 -0.00037 0.00232
F40 0.00837 0.00398 0.00247
F41 -0.00030 0.00040 0.00076
F42 0.00071 0.00119 -0.00047
F43 0.00008 0.00129 0.00271
F44 -0.00080 0.00165 0.00235
F45 -0.00133 0.00168 -0.00028
F46 0.00284 0.00792 -0.00463
Zr1 -0.00070 0.00465 0.00214
Zr2 -0.00293 -0.00337 -0.00673
In1 -0.00042 0.00155 -0.00439
In2 -0.00506 0.01363 0.00632
In3 0.00013 0.00221 -0.00442
In4 0.00131 -0.00109 -0.00269
In5 0.00025 -0.00917 0.00538
In6 0.00088 -0.00216 -0.00085
Ta1 0.00906 0.00595 -0.00595
Ta2 -0.01363 0.04095 0.04036
Ta3 -0.00098 -0.00457 -0.00196
Ta4 -0.00271 -0.01803 0.00740

F17 moved by -0.00076 -0.01498 -0.00001
F1 0.00205 -0.00457 0.00336
F2 -0.00098 0.00005 0.00268
F3 -0.00047 0.00031 -0.00005
F4 -0.00109 0.00004 0.00051
F5 0.00013 0.00007 -0.00194
F6 0.00633 0.00243 0.00257
F7 -0.00469 0.00957 -0.00882
F8 -0.01444 -0.00876 -0.00212
F9 -0.00474 0.00249 0.00859
F10 0.00641 -0.01988 0.00812
F11 -0.00039 -0.00115 -0.00021
F12 -0.00234 -0.00555 -0.00714
F13 -0.00065 0.00223 -0.00049
F14 -0.00084 0.00657 -0.00069
F15 0.00392 -0.00478 -0.01281
F16 0.00089 -0.00077 -0.00566
F17 -0.03785 0.08156 0.05608
F18 -0.00017 0.00045 0.00104
F19 0.00175 0.00087 -0.00220
F20 0.00006 0.00061 -0.00043
F21 -0.00199 0.00950 0.01014
F22 0.00453 0.00931 0.00782
F23 -0.00335 -0.00258 -0.00281
F24 -0.00008 -0.00031 -0.00005
F25 -0.00142 0.00331 -0.00138
F26 -0.00056 -0.00218 -0.00210
F27 -0.00074 0.00121 -0.00113
F28 0.00114 0.00068 -0.00063
F29 -0.00139 0.00083 -0.00135
F30 0.00043 -0.00262 -0.00524
F31 -0.00088 -0.00260 -0.00283
F32 0.01106 -0.00589 -0.00972
F33 0.00449 -0.00892 -0.00012
F34 0.00327 -0.00425 -0.00359
F35 0.00205 0.00297 0.00084
F36 -0.00052 -0.00024 0.00091
F37 -0.00032 -0.00217 0.00031
F38 0.00502 0.00147 -0.00285
F39 0.00050 0.00007 0.00079
F40 0.00908 0.00248 0.00449
F41 0.00112 -0.00197 -0.00218
F42 0.00096 0.00091 0.00182
F43 -0.00183 -0.00103 -0.00024
F44 0.00065 -0.00854 0.00563
F45 -0.00378 -0.00347 -0.00102
F46 -0.00330 -0.00912 0.00916
Zr1 0.00036 -0.00515 -0.00505
Zr2 0.00158 0.00510 0.00889
In1 -0.00069 0.00142 0.00146
In2 0.00912 -0.01121 -0.00569
In3 0.00062 -0.00030 0.00039
In4 0.00123 -0.00084 0.00096
In5 -0.00098 0.00824 -0.00509
In6 0.00061 0.00003 0.00424
Ta1 0.00878 -0.00124 0.00155
Ta2 0.00840 -0.04898 -0.04012
Ta3 -0.00068 0.00038 0.00392
Ta4 -0.00541 0.01385 -0.01052

F17 moved by 0.00245 0.00241 0.01460
F1 0.00255 -0.00837 0.00728
F2 -0.00291 0.00152 0.00727
F3 0.00084 0.00096 0.00381
F4 -0.00119 -0.00151 0.00350
F5 -0.00115 0.00093 0.00178
F6 0.00809 0.00328 0.00620
F7 -0.00378 0.00592 -0.00432
F8 -0.01413 -0.00965 -0.00030
F9 -0.00291 0.00160 0.00438
F10 -0.00160 0.01104 -0.01124
F11 -0.00076 -0.00280 0.00207
F12 0.00369 0.00454 0.00402
F13 -0.00252 0.00299 0.00277
F14 -0.00902 -0.01391 0.02737
F15 0.00958 0.01946 0.01373
F16 -0.00049 -0.00214 -0.00267
F17 0.07256 -0.06514 -0.18865
F18 -0.00059 -0.00011 0.00327
F19 0.00177 -0.00101 0.00238
F20 0.00078 -0.00013 0.00377
F21 -0.00197 -0.00981 0.02661
F22 -0.01664 -0.00959 -0.01624
F23 0.00260 0.00377 0.00151
F24 -0.00174 0.00077 0.00264
F25 -0.00169 0.00397 -0.00098
F26 0.00051 -0.00136 0.00066
F27 -0.00088 -0.00033 0.00236
F28 0.00012 0.00140 0.00222
F29 -0.00032 0.00197 0.00099
F30 0.00064 0.00064 -0.00081
F31 -0.00028 -0.00165 -0.00012
F32 -0.01919 0.00722 0.03274
F33 -0.00441 0.01407 -0.01282
F34 0.00314 -0.00152 -0.00657
F35 -0.00071 -0.00596 0.00126
F36 0.00050 -0.00171 -0.00112
F37 0.00008 0.00371 -0.00263
F38 0.00494 0.00219 -0.00194
F39 0.00109 -0.00077 0.00384
F40 0.00753 0.00274 0.00187
F41 -0.00064 0.00075 0.00173
F42 -0.00104 -0.00089 -0.00183
F43 0.00053 0.00177 0.00361
F44 -0.00057 0.00104 0.00172
F45 -0.00346 -0.00081 -0.00336
F46 0.00123 -0.00519 -0.00213
Zr1 0.00433 0.01533 -0.00570
Zr2 -0.00381 -0.00758 -0.00720
In1 -0.00002 0.00057 -0.00983
In2 -0.00277 0.00525 0.01968
In3 -0.00086 0.00122 -0.01080
In4 0.00140 -0.00033 -0.00736
In5 -0.00253 -0.00232 0.01218
In6 0.00102 -0.00124 -0.00513
Ta1 0.00790 0.00697 -0.01646
Ta2 -0.02854 0.04314 0.10446
Ta3 -0.00107 -0.00549 -0.00688
Ta4 -0.00320 -0.00940 0.01342

F17 moved by -0.00245 -0.00241 -0.01460
F1 0.00176 -0.00259 0.00120
F2 0.00011 -0.00099 0.00018
F3 -0.00115 -0.00028 -0.00199
F4 -0.00104 0.00103 -0.00135
F5 0.00079 -0.00055 -0.00386
F6 0.00521 0.00171 0.00061
F7 -0.00507 0.01011 -0.01049
F8 -0.01511 -0.00857 -0.00367
F9 -0.00554 0.00385 0.00974
F10 0.00015 -0.00739 0.00870
F11 0.00004 0.00105 -0.00253
F12 -0.00293 -0.00803 -0.00751
F13 0.00048 0.00036 -0.00091
F14 0.00753 0.01375 -0.02683
F15 0.00077 -0.01325 -0.01135
F16 0.00182 -0.00076 -0.00815
F17 -0.07644 0.06879 0.19059
F18 0.00085 -0.00009 -0.00110
F19 0.00156 0.00043 -0.00344
F20 -0.00086 0.00056 -0.00385
F21 0.00614 0.01067 -0.02315
F22 0.01315 0.00802 0.01596
F23 -0.00394 -0.00362 -0.00014
F24 0.00072 -0.00072 -0.00147
F25 -0.00160 0.00375 -0.00197
F26 -0.00113 -0.00243 -0.00360
F27 -0.00069 0.00186 -0.00271
F28 0.00166 0.00052 -0.00205
F29 -0.00190 0.00046 -0.00259
F30 0.00034 -0.00340 -0.00654
F31 -0.00105 -0.00295 -0.00389
F32 0.01817 -0.00482 -0.02325
F33 0.00169 -0.01045 0.01152
F34 0.00122 -0.00201 -0.00022
F35 0.00171 0.00491 -0.00040
F36 -0.00136 0.00112 0.00030
F37 -0.00047 -0.00209 0.00109
F38 0.00521 0.00133 -0.00334
F39 0.00026 0.00047 -0.00074
F40 0.00995 0.00372 0.00512
F41 0.00146 -0.00233 -0.00317
F42 0.00270 0.00297 0.00314
F43 -0.00229 -0.00152 -0.00117
F44 0.00043 -0.00801 0.00630
F45 -0.00165 -0.00100 0.00208
F46 -0.00156 0.00439 0.00642
Zr1 -0.00463 -0.01568 0.00291
Zr2 0.00245 0.00928 0.00949
In1 -0.00108 0.00241 0.00695
In2 0.00599 -0.00227 -0.01872
In3 0.00160 0.00069 0.00680
In4 0.00114 -0.00161 0.00566
In5 0.00183 0.00137 -0.01185
In6 0.00046 -0.00089 0.00858
Ta1 0.00995 -0.00233 0.01216
Ta2 0.02770 -0.05580 -0.10955
Ta3 -0.00058 0.00135 0.00884
Ta4 -0.00495 0.00547 -0.01682

F18 moved by 0.01500 -0.00002 0.00001
F1 0.00211 -0.00493 0.00364
F2 -0.00077 -0.00060 0.00239
F3 -0.00551 -0.00359 -0.00333
F4 -0.00049 0.00905 -0.01023
F5 0.00090 -0.00049 -0.00230
F6 0.00608 0.00199 0.00252
F7 -0.00454 0.00828 -0.00812
F8 -0.01480 -0.00921 -0.00243
F9 -0.00373 0.00240 0.00588
F10 -0.00078 0.00203 -0.00150
F11 0.00202 -0.01766 0.00914
F12 0.00108 -0.00144 -0.00035
F13 -0.00465 0.00431 0.00281
F14 0.00734 0.00663 0.00020
F15 0.00524 0.00354 0.00067
F16 0.00112 -0.00174 -0.00667
F17 0.00060 0.00005 -0.00323
F18 -0.15237 0.06622 0.10035
F19 0.00339 -0.01051 0.00508
F20 0.04653 0.00968 0.01797
F21 0.00163 0.00099 0.00120
F22 -0.00215 -0.00057 -0.00133
F23 -0.00115 0.00053 0.00204
F24 0.00039 -0.00003 -0.00060
F25 -0.00196 0.00438 -0.00223
F26 0.00094 -0.00092 0.00008
F27 -0.00095 -0.00102 0.00045
F28 0.00002 0.00199 0.00130
F29 -0.00187 0.00112 -0.00210
F30 0.00040 -0.00180 -0.00549
F31 -0.00066 -0.00200 -0.00299
F32 -0.00010 0.00107 0.00370
F33 -0.00132 0.00320 -0.00277
F34 0.00294 -0.00295 -0.00496
F35 -0.00287 0.00567 -0.00980
F36 0.02087 -0.00370 0.00730
F37 -0.00016 -0.00254 0.00097
F38 0.00534 0.00179 -0.00329
F39 0.00035 0.00049 -0.00015
F40 0.00835 0.00294 0.00296
F41 0.00090 -0.00267 -0.00004
F42 -0.00319 -0.00359 -0.00318
F43 -0.00125 -0.00101 0.00184
F44 -0.00015 -0.00327 0.00330
F45 -0.00336 -0.00203 -0.00188
F46 0.00359 -0.00243 -0.00549
Zr1 0.06412 -0.03501 -0.06127
Zr2 0.00086 0.00850 -0.00826
In1 -0.00026 0.00365 0.00272
In2 0.00178 -0.00406 -0.00022
In3 0.01928 -0.02625 -0.04306
In4 -0.00075 -0.00524 0.00213
In5 -0.00089 0.00367 0.00329
In6 0.00097 0.00349 -0.00441
Ta1 0.00899 0.00276 0.00225
Ta2 -0.00281 -0.00610 0.00622
Ta3 -0.00068 -0.00250 0.00657
Ta4 -0.00396 -0.00055 0.00272

F18 moved by -0.01500 0.00002 -0.00001
F1 0.00220 -0.00603 0.00484
F2 -0.00202 0.00112 0.00506
F3 0.00515 0.00419 0.00507
F4 -0.00159 -0.00950 0.01229
F5 -0.00123 0.00087 0.00021
F6 0.00722 0.00299 0.00430
F7 -0.00431 0.00773 -0.00669
F8 -0.01443 -0.00901 -0.00154
F9 -0.00469 0.00305 0.00819
F10 -0.00074 0.00183 -0.00109
F11 -0.00287 0.01568 -0.00942
F12 -0.00032 -0.00211 -0.00318
F13 0.00260 -0.00120 -0.00080
F14 -0.00856 -0.00626 -0.00064
F15 0.00530 0.00324 0.00207
F16 0.00021 -0.00118 -0.00418
F17 -0.00011 -0.00052 -0.00154
F18 0.14771 -0.06443 -0.09674
F19 -0.00006 0.01000 -0.00612
F20 -0.04625 -0.00917 -0.01750
F21 0.00235 -0.00054 0.00307
F22 -0.00136 -0.00111 0.00075
F23 -0.00028 -0.00042 -0.00061
F24 -0.00140 0.00007 0.00176
F25 -0.00134 0.00336 -0.00073
F26 -0.00154 -0.00286 -0.00300
F27 -0.00063 0.00252 -0.00078
F28 0.00174 -0.00005 -0.00111
F29 -0.00036 0.00131 0.00048
F30 0.00057 -0.00095 -0.00188
F31 -0.00067 -0.00258 -0.00103
F32 -0.00121 0.00142 0.00648
F33 -0.00138 0.00046 0.00126
F34 0.00142 -0.00059 -0.00186
F35 0.00365 -0.00664 0.01081
F36 -0.02149 0.00280 -0.00809
F37 -0.00023 0.00406 -0.00246
F38 0.00482 0.00174 -0.00199
F39 0.00100 -0.00078 0.00323
F40 0.00912 0.00352 0.00400
F41 -0.00008 0.00107 -0.00138
F42 0.00471 0.00561 0.00449
F43 -0.00051 0.00124 0.00062
F44 0.00000 -0.00365 0.00468
F45 -0.00177 0.00020 0.00056
F46 -0.00383 0.00147 0.00961
Zr1 -0.05883 0.03153 0.05413
Zr2 -0.00230 -0.00664 0.01040
In1 -0.00081 -0.00064 -0.00556
In2 0.00252 0.00647 0.00064
In3 -0.01947 0.02972 0.04149
In4 0.00326 0.00325 -0.00382
In5 0.00008 -0.00448 -0.00290
In6 0.00052 -0.00559 0.00776
Ta1 0.00885 0.00193 -0.00654
Ta2 -0.00320 -0.00235 -0.00463
Ta3 -0.00097 -0.00169 -0.00453
Ta4 -0.00417 -0.00350 -0.00588

F18 moved by 0.00076 0.01498 0.00001
F1 0.00214 -0.00516 0.00411
F2 -0.00213 0.00130 0.00514
F3 0.00563 0.00598 0.00972
F4 0.00006 -0.00587 -0.00075
F5 -0.00059 0.00024 0.00026
F6 0.00717 0.00300 0.00417
F7 -0.00439 0.00793 -0.00695
F8 -0.01443 -0.00889 -0.00173
F9 -0.00454 0.00302 0.00776
F10 -0.00071 0.00257 -0.00179
F11 -0.01137 0.02161 -0.00949
F12 0.00010 -0.00173 -0.00330
F13 0.00067 0.02542 -0.00973
F14 -0.00312 -0.00637 -0.00075
F15 0.00518 0.00311 0.00180
F16 0.00035 -0.00121 -0.00464
F17 0.00026 -0.00077 -0.00234
F18 0.05798 -0.09094 -0.05440
F19 -0.00057 0.00812 -0.00462
F20 -0.00593 -0.00965 -0.00673
F21 0.00223 -0.00031 0.00265
F22 -0.00181 -0.00127 -0.00013
F23 -0.00076 0.00028 -0.00168
F24 -0.00045 -0.00049 0.00070
F25 -0.00145 0.00346 -0.00114
F26 -0.00124 -0.00217 -0.00322
F27 -0.00048 0.00333 -0.00076
F28 0.00138 0.00122 -0.00095
F29 -0.00110 0.00096 -0.00076
F30 0.00051 -0.00119 -0.00268
F31 -0.00073 -0.00289 -0.00118
F32 -0.00094 0.00126 0.00584
F33 -0.00142 0.00023 0.00099
F34 0.00146 -0.00045 -0.00184
F35 0.00231 -0.00792 -0.00176
F36 0.00178 0.00794 0.00219
F37 -0.00029 0.00589 -0.00289
F38 0.00494 0.00162 -0.00226
F39 0.00072 -0.00158 0.00323
F40 0.00905 0.00358 0.00380
F41 -0.00120 0.00302 0.00041
F42 0.00143 0.00574 0.00640
F43 0.00075 0.00347 0.00238
F44 -0.00005 -0.00344 0.00442
F45 -0.00187 0.00010 0.00037
F46 -0.00152 -0.00011 0.00692
Zr1 -0.01995 0.02408 0.01718
Zr2 0.00279 -0.01468 0.00795
In1 -0.00176 -0.00033 -0.00721
In2 0.00061 0.00503 0.00461
In3 -0.02740 0.03423 0.04525
In4 0.00187 0.00053 0.00006
In5 -0.00087 -0.00486 -0.00627
In6 0.00082 -0.01044 0.00700
Ta1 0.00899 0.00100 -0.00502
Ta2 -0.00299 -0.00181 -0.00206
Ta3 -0.00107 -0.00045 -0.00194
Ta4 -0.00405 -0.00428 -0.00433

F18 moved by -0.00076 -0.01498 -0.00001
F1 0.00217 -0.00581 0.00438
F2 -0.00068 -0.00076 0.00234
F3 -0.00587 -0.00524 -0.00777
F4 -0.00226 0.00545 0.00286
F5 0.00025 0.00013 -0.00236
F6 0.00614 0.00198 0.00266
F7 -0.00446 0.00807 -0.00785
F8 -0.01480 -0.00934 -0.00223
F9 -0.00389 0.00243 0.00633
F10 -0.00080 0.00129 -0.00080
F11 0.01110 -0.02400 0.00925
F12 0.00064 -0.00185 -0.00027
F13 -0.00253 -0.02118 0.01125
F14 0.00190 0.00651 0.00045
F15 0.00536 0.00366 0.00096
F16 0.00097 -0.00170 -0.00619
F17 0.00023 0.00028 -0.00241
F18 -0.05724 0.09023 0.05529
F19 0.00384 -0.00862 0.00356
F20 0.00573 0.01006 0.00660
F21 0.00177 0.00075 0.00163
F22 -0.00170 -0.00042 -0.00043
F23 -0.00067 -0.00018 0.00303
F24 -0.00057 0.00054 0.00048
F25 -0.00185 0.00427 -0.00181
F26 0.00063 -0.00160 0.00031
F27 -0.00109 -0.00181 0.00044
F28 0.00037 0.00072 0.00115
F29 -0.00112 0.00147 -0.00084
F30 0.00047 -0.00155 -0.00466
F31 -0.00060 -0.00170 -0.00282
F32 -0.00038 0.00123 0.00436
F33 -0.00129 0.00341 -0.00247
F34 0.00290 -0.00307 -0.00496
F35 -0.00138 0.00679 0.00288
F36 -0.00292 -0.00859 -0.00308
F37 -0.00011 -0.00426 0.00135
F38 0.00521 0.00191 -0.00301
F39 0.00063 0.00126 -0.00012
F40 0.00842 0.00289 0.00317
F41 0.00203 -0.00460 -0.00183
F42 0.00027 -0.00374 -0.00518
F43 -0.00250 -0.00321 0.00008
F44 -0.00009 -0.00348 0.00357
F45 -0.00324 -0.00190 -0.00167
F46 0.00116 -0.00079 -0.00254
Zr1 0.01996 -0.02422 -0.02027
Zr2 -0.00406 0.01633 -0.00567
In1 0.00065 0.00332 0.00426
In2 0.00362 -0.00244 -0.00414
In3 0.02702 -0.03225 -0.04762
In4 0.00066 -0.00251 -0.00177
In5 0.00015 0.00393 0.00660
In6 0.00067 0.00832 -0.00366
Ta1 0.00885 0.00369 0.00064
Ta2 -0.00301 -0.00658 0.00354
Ta3 -0.00059 -0.00372 0.00389
Ta4 -0.00408 0.00019 0.00113

F18 moved by 0.00245 0.00241 0.01460
F1 0.00227 -0.00663 0.00550
F2 -0.00257 0.00179 0.00615
F3 0.00722 0.00958 0.01058
F4 -0.00645 -0.01524 0.02052
F5 -0.00110 0.00132 0.00069
F6 0.00761 0.00329 0.00492
F7 -0.00421 0.00748 -0.00613
F8 -0.01430 -0.00896 -0.00118
F9 -0.00503 0.00320 0.00901
F10 -0.00075 0.00109 -0.00041
F11 0.00157 0.00180 -0.00999
F12 -0.00088 -0.00279 -0.00385
F13 0.00015 -0.00115 -0.00434
F14 -0.00177 -0.00531 -0.00064
F15 0.00565 0.00353 0.00248
F16 -0.00016 -0.00096 -0.00315
F17 -0.00087 -0.00017 -0.00013
F18 0.08352 -0.06432 -0.15880
F19 0.00038 0.00920 -0.00829
F20 -0.00129 -0.00752 -0.01245
F21 0.00263 -0.00101 0.00386
F22 -0.00048 -0.00104 0.00243
F23 0.00002 -0.00112 -0.00125
F24 -0.00208 0.00028 0.00278
F25 -0.00113 0.00299 -0.00016
F26 -0.00173 -0.00341 -0.00312
F27 -0.00026 0.00349 -0.00126
F28 0.00186 -0.00072 -0.00155
F29 0.00013 0.00148 0.00139
F30 0.00065 -0.00062 -0.00055
F31 -0.00063 -0.00270 -0.00039
F32 -0.00170 0.00166 0.00767
F33 -0.00099 0.00031 0.00218
F34 0.00102 -0.00016 -0.00101
F35 -0.00904 -0.01148 0.03012
F36 -0.00480 0.01150 -0.00142
F37 -0.00035 0.00520 -0.00295
F38 0.00461 0.00173 -0.00151
F39 0.00115 -0.00129 0.00450
F40 0.00932 0.00358 0.00439
F41 0.00105 0.00003 -0.00297
F42 0.00091 0.00742 0.00538
F43 -0.00160 0.00025 -0.00108
F44 0.00005 -0.00398 0.00519
F45 -0.00144 0.00041 0.00112
F46 -0.00132 0.00049 0.00555
Zr1 -0.01954 0.01210 0.04579
Zr2 -0.00194 -0.00396 0.01457
In1 -0.00195 -0.00218 -0.00900
In2 0.00389 0.01130 -0.00056
In3 -0.04820 0.05120 0.08198
In4 0.00390 0.00551 -0.00595
In5 -0.00124 -0.00716 -0.00719
In6 0.00042 -0.00357 0.00990
Ta1 0.00884 0.00187 -0.01010
Ta2 -0.00389 -0.00279 -0.00954
Ta3 -0.00103 -0.00159 -0.00874
Ta4 -0.00409 -0.00324 -0.00900

F18 moved by -0.00245 -0.00241 -0.01460
F1 0.00205 -0.00435 0.00299
F2 -0.00024 -0.00124 0.00133
F3 -0.00737 -0.00870 -0.00857
F4 0.00407 0.01441 -0.01790
F5 0.00077 -0.00094 -0.00280
F6 0.00570 0.00170 0.00192
F7 -0.00464 0.00852 -0.00867
F8 -0.01493 -0.00926 -0.00278
F9 -0.00340 0.00225 0.00508
F10 -0.00077 0.00277 -0.00217
F11 -0.00240 -0.00335 0.00945
F12 0.00163 -0.00078 0.00031
F13 -0.00217 0.00431 0.00631
F14 0.00054 0.00546 0.00037
F15 0.00489 0.00324 0.00028
F16 0.00148 -0.00194 -0.00767
F17 0.00136 -0.00031 -0.00461
F18 -0.08047 0.06110 0.15774
F19 0.00292 -0.00972 0.00719
F20 0.00122 0.00789 0.01220
F21 0.00136 0.00146 0.00042
F22 -0.00305 -0.00064 -0.00302
F23 -0.00146 0.00123 0.00267
F24 0.00104 -0.00023 -0.00160
F25 -0.00217 0.00473 -0.00279
F26 0.00109 -0.00040 0.00015
F27 -0.00130 -0.00193 0.00091
F28 -0.00008 0.00262 0.00170
F29 -0.00234 0.00096 -0.00297
F30 0.00033 -0.00212 -0.00678
F31 -0.00069 -0.00189 -0.00361
F32 0.00038 0.00083 0.00254
F33 -0.00172 0.00332 -0.00365
F34 0.00332 -0.00336 -0.00577
F35 0.01046 0.01077 -0.03035
F36 0.00394 -0.01227 0.00063
F37 -0.00004 -0.00362 0.00145
F38 0.00554 0.00179 -0.00376
F39 0.00020 0.00098 -0.00138
F40 0.00816 0.00288 0.00259
F41 -0.00024 -0.00160 0.00153
F42 0.00082 -0.00546 -0.00413
F43 -0.00016 0.00000 0.00353
F44 -0.00020 -0.00294 0.00280
F45 -0.00367 -0.00220 -0.00240
F46 0.00094 -0.00138 -0.00108
Zr1 0.02023 -0.01278 -0.04899
Zr2 0.00056 0.00574 -0.01234
In1 0.00082 0.00513 0.00604
In2 0.00032 -0.00886 0.00092
In3 0.04485 -0.04587 -0.08173
In4 -0.00132 -0.00739 0.00421
In5 0.00053 0.00627 0.00750
In6 0.00106 0.00139 -0.00640
Ta1 0.00900 0.00282 0.00572
Ta2 -0.00209 -0.00560 0.01103
Ta3 -0.00063 -0.00259 0.01065
Ta4 -0.00405 -0.00084 0.00575

F19 moved by 0.01500 -0.00002 0.00001
F1 0.00211 -0.00542 0.00407
F2 -0.00131 0.00028 0.00351
F3 0.00885 0.00000 0.00748
F4 -0.00126 -0.00009 0.00098
F5 -0.00094 0.00124 -0.00319
F6 0.00638 0.00235 0.00299
F7 -0.00447 0.00810 -0.00757
F8 -0.01468 -0.00916 -0.00210
F9 -0.00407 0.00263 0.00670
F10 -0.00061 0.00198 -0.00131
F11 -0.00003 -0.00055 0.00008
F12 0.00046 -0.00458 0.00492
F13 0.02332 -0.00117 -0.01821
F14 0.00141 0.00270 0.00376
F15 0.00521 0.00336 0.00129
F16 0.00077 -0.00155 -0.00575
F17 0.00014 -0.00032 -0.00224
F18 0.00186 -0.00240 -0.00014
F19 -0.08470 0.01007 0.03024
F20 0.00090 0.00570 0.00102
F21 0.00194 0.00028 0.00198
F22 -0.00196 -0.00111 -0.00066
F23 0.00019 -0.00081 -0.00146
F24 -0.00037 0.00004 0.00033
F25 -0.00169 0.00393 -0.00164
F26 -0.00036 -0.00200 -0.00150
F27 0.00068 -0.00061 -0.00220
F28 0.00092 0.00095 0.00026
F29 -0.00118 0.00112 -0.00095
F30 0.00047 -0.00142 -0.00403
F31 -0.00056 -0.00211 -0.00224
F32 -0.00057 0.00120 0.00484
F33 -0.00140 0.00201 -0.00092
F34 0.00255 -0.00183 -0.00388
F35 0.00103 -0.00146 0.00058
F36 -0.00096 0.00050 0.00035
F37 -0.00122 0.00931 -0.00489
F38 0.00512 0.00176 -0.00275
F39 0.00058 -0.00027 0.00166
F40 0.00867 0.00318 0.00332
F41 -0.00466 -0.00482 0.00176
F42 0.00150 0.00164 0.00115
F43 0.00274 0.00276 0.00296
F44 -0.00010 -0.00329 0.00378
F45 -0.00288 -0.00099 -0.00116
F46 -0.00035 0.00007 0.00254
Zr1 -0.00368 -0.00288 -0.00446
Zr2 0.03938 0.02994 -0.04356
In1 -0.00316 0.00034 -0.00007
In2 -0.00206 0.00255 0.00145
In3 0.02134 -0.04303 0.01980
In4 0.00141 -0.00105 -0.00046
In5 -0.00069 -0.00272 0.00097
In6 -0.00137 0.00134 0.00019
Ta1 0.00914 0.00252 -0.00095
Ta2 -0.00269 -0.00410 0.00158
Ta3 -0.00101 -0.00218 0.00196
Ta4 -0.00409 -0.00194 -0.00022

F19 moved by -0.01500 0.00002 -0.00001
F1 0.00221 -0.00555 0.00442
F2 -0.00150 0.00026 0.00396
F3 -0.00909 0.00061 -0.00549
F4 -0.00096 -0.00039 0.00117
F5 0.00063 -0.00087 0.00109
F6 0.00693 0.00264 0.00385
F7 -0.00438 0.00790 -0.00722
F8 -0.01455 -0.00906 -0.00186
F9 -0.00436 0.00282 0.00739
F10 -0.00091 0.00188 -0.00128
F11 -0.00069 -0.00120 -0.00054
F12 0.00035 0.00104 -0.00853
F13 -0.02472 0.00445 0.01936
F14 -0.00257 -0.00257 -0.00407
F15 0.00533 0.00341 0.00146
F16 0.00054 -0.00136 -0.00508
F17 0.00035 -0.00016 -0.00252
F18 -0.00162 0.00221 0.00233
F19 0.08801 -0.01072 -0.02990
F20 -0.00092 -0.00529 -0.00108
F21 0.00206 0.00017 0.00230
F22 -0.00156 -0.00058 0.00008
F23 -0.00163 0.00096 0.00289
F24 -0.00066 0.00000 0.00084
F25 -0.00161 0.00379 -0.00131
F26 -0.00026 -0.00178 -0.00144
F27 -0.00225 0.00217 0.00191
F28 0.00084 0.00098 -0.00008
F29 -0.00104 0.00131 -0.00064
F30 0.00050 -0.00132 -0.00331
F31 -0.00077 -0.00248 -0.00176
F32 -0.00075 0.00129 0.00536
F33 -0.00130 0.00162 -0.00056
F34 0.00180 -0.00169 -0.00291
F35 -0.00003 0.00040 0.00033
F36 0.00009 -0.00108 -0.00114
F37 0.00086 -0.00768 0.00337
F38 0.00503 0.00176 -0.00253
F39 0.00077 -0.00004 0.00146
F40 0.00881 0.00328 0.00366
F41 0.00556 0.00309 -0.00318
F42 0.00017 0.00044 0.00019
F43 -0.00452 -0.00247 -0.00054
F44 -0.00004 -0.00363 0.00421
F45 -0.00224 -0.00081 -0.00014
F46 0.00000 -0.00098 0.00184
Zr1 0.00335 0.00247 0.00151
Zr2 -0.04101 -0.02735 0.04464
In1 0.00204 0.00265 -0.00290
In2 0.00627 -0.00006 -0.00095
In3 -0.02120 0.04437 -0.02346
In4 0.00113 -0.00089 -0.00126
In5 -0.00005 0.00182 -0.00065
In6 0.00283 -0.00352 0.00322
Ta1 0.00871 0.00217 -0.00342
Ta2 -0.00330 -0.00430 -0.00008
Ta3 -0.00064 -0.00200 -0.00002
Ta4 -0.00405 -0.00215 -0.00300

F19 moved by 0.00076 0.01498 0.00001
F1 0.00212 -0.00545 0.00430
F2 -0.00082 -0.00127 0.00251
F3 -0.00945 -0.00581 -0.00660
F4 -0.00121 0.00450 -0.00163
F5 0.00548 -0.00287 -0.01412
F6 0.00595 0.00140 0.00248
F7 -0.00443 0.00784 -0.00794
F8 -0.01487 -0.00939 -0.00233
F9 -0.00360 0.00248 0.00553
F10 -0.00070 0.00338 -0.00391
F11 -0.00014 0.00660 -0.00178
F12 -0.00799 -0.00577 -0.01197
F13 0.00300 -0.01368 0.00543
F14 0.00358 0.00021 0.00860
F15 0.00498 0.00310 0.00105
F16 0.00110 -0.00188 -0.00664
F17 0.00054 -0.00143 -0.00296
F18 -0.00995 0.00861 0.01092
F19 0.00538 -0.17708 0.09646
F20 0.01322 0.01734 0.00887
F21 0.00188 0.00020 0.00155
F22 -0.00248 -0.00210 -0.00142
F23 0.00382 -0.00655 -0.00782
F24 -0.00007 0.00092 -0.00045
F25 -0.00209 0.00483 -0.00234
F26 0.00071 0.00056 0.00038
F27 -0.00217 -0.00453 0.00518
F28 0.00018 0.00324 0.00259
F29 -0.00125 0.00182 -0.00122
F30 0.00042 -0.00166 -0.00557
F31 -0.00034 -0.00146 -0.00372
F32 -0.00020 0.00092 0.00394
F33 -0.00144 0.00221 -0.00096
F34 0.00298 -0.00137 -0.00485
F35 0.00128 -0.00312 0.00292
F36 -0.00278 0.00434 0.00175
F37 -0.00262 0.01663 -0.00902
F38 0.00538 0.00201 -0.00339
F39 0.00044 0.00142 -0.00107
F40 0.00840 0.00321 0.00269
F41 -0.00802 0.03697 0.00311
F42 0.00305 0.00461 0.00275
F43 0.00611 0.00518 0.00654
F44 -0.00027 -0.00225 0.00291
F45 -0.00320 -0.00063 -0.00203
F46 -0.00117 0.00105 0.00404
Zr1 0.00031 -0.01413 -0.01880
Zr2 0.02293 0.05267 -0.03799
In1 -0.00265 0.00976 0.00502
In2 -0.00029 0.01307 0.00173
In3 -0.02540 0.07483 -0.04031
In4 0.00055 -0.00709 -0.00027
In5 -0.00116 -0.00889 0.00140
In6 0.00534 -0.01040 -0.01167
Ta1 0.00905 0.00443 0.00147
Ta2 -0.00261 -0.00241 0.00416
Ta3 -0.00087 -0.00487 0.00731
Ta4 -0.00394 -0.00427 0.00519

F19 moved by -0.00076 -0.01498 -0.00001
F1 0.00219 -0.00553 0.00419
F2 -0.00197 0.00180 0.00494
F3 0.00918 0.00663 0.00842
F4 -0.00101 -0.00494 0.00377
F5 -0.00589 0.00336 0.01217
F6 0.00735 0.00358 0.00434
F7 -0.00442 0.00817 -0.00686
F8 -0.01436 -0.00883 -0.00163
F9 -0.00482 0.00296 0.00855
F10 -0.00081 0.00048 0.00133
F11 -0.00061 -0.00837 0.00133
F12 0.00868 0.00209 0.00845
F13 -0.00520 0.01695 -0.00325
F14 -0.00482 -0.00002 -0.00902
F15 0.00555 0.00368 0.00171
F16 0.00022 -0.00104 -0.00420
F17 -0.00005 0.00095 -0.00179
F18 0.01035 -0.00892 -0.00887
F19 -0.00619 0.17974 -0.09831
F20 -0.01361 -0.01727 -0.00903
F21 0.00211 0.00025 0.00273
F22 -0.00103 0.00041 0.00084
F23 -0.00518 0.00654 0.00909
F24 -0.00096 -0.00087 0.00164
F25 -0.00121 0.00290 -0.00061
F26 -0.00133 -0.00434 -0.00329
F27 0.00061 0.00601 -0.00551
F28 0.00159 -0.00134 -0.00241
F29 -0.00097 0.00062 -0.00037
F30 0.00056 -0.00108 -0.00178
F31 -0.00099 -0.00312 -0.00029
F32 -0.00112 0.00157 0.00625
F33 -0.00126 0.00143 -0.00053
F34 0.00138 -0.00215 -0.00196
F35 -0.00028 0.00212 -0.00203
F36 0.00192 -0.00493 -0.00256
F37 0.00223 -0.01504 0.00754
F38 0.00477 0.00151 -0.00189
F39 0.00091 -0.00171 0.00417
F40 0.00907 0.00326 0.00428
F41 0.00865 -0.03709 -0.00458
F42 -0.00140 -0.00254 -0.00142
F43 -0.00780 -0.00492 -0.00406
F44 0.00013 -0.00467 0.00508
F45 -0.00191 -0.00118 0.00073
F46 0.00083 -0.00196 0.00032
Zr1 -0.00066 0.01367 0.01603
Zr2 -0.02264 -0.04879 0.03699
In1 0.00155 -0.00681 -0.00785
In2 0.00449 -0.01060 -0.00140
In3 0.02915 -0.07932 0.04033
In4 0.00199 0.00516 -0.00149
In5 0.00042 0.00800 -0.00105
In6 -0.00381 0.00838 0.01497
Ta1 0.00879 0.00028 -0.00579
Ta2 -0.00339 -0.00600 -0.00264
Ta3 -0.00078 0.00067 -0.00534
Ta4 -0.00420 0.00020 -0.00840

F19 moved by 0.00245 0.00241 0.01460
F1 0.00226 -0.00554 0.00485
F2 -0.00257 0.00201 0.00667
F3 0.01008 -0.00045 0.00731
F4 -0.00106 -0.00266 0.00132
F5 -0.00498 -0.00230 0.01201
F6 0.00801 0.00378 0.00554
F7 -0.00425 0.00766 -0.00612
F8 -0.01414 -0.00864 -0.00118
F9 -0.00506 0.00312 0.00916
F10 -0.00068 -0.00020 0.00196
F11 -0.00020 -0.00112 -0.00246
F12 0.00752 -0.00524 0.01159
F13 -0.01580 0.00553 0.00264
F14 0.00437 0.01048 0.00340
F15 0.00572 0.00380 0.00219
F16 -0.00023 -0.00076 -0.00301
F17 -0.00113 0.00126 0.00041
F18 0.00418 -0.00327 -0.00543
F19 0.01795 0.06556 -0.10339
F20 -0.00539 -0.00465 -0.00840
F21 0.00236 -0.00031 0.00358
F22 -0.00059 0.00031 0.00170
F23 -0.00254 0.00224 0.00500
F24 -0.00096 -0.00080 0.00167
F25 -0.00114 0.00287 -0.00035
F26 -0.00081 -0.00233 -0.00265
F27 -0.00273 0.00686 -0.00053
F28 0.00129 0.00093 -0.00133
F29 -0.00087 0.00107 -0.00018
F30 0.00057 -0.00091 -0.00094
F31 -0.00111 -0.00372 0.00021
F32 -0.00167 0.00173 0.00743
F33 -0.00124 0.00117 0.00038
F34 0.00124 -0.00172 -0.00159
F35 0.00082 0.00196 -0.00043
F36 0.00044 -0.00173 -0.00223
F37 0.00246 -0.01158 0.00620
F38 0.00468 0.00151 -0.00163
F39 0.00085 -0.00244 0.00454
F40 0.00928 0.00335 0.00455
F41 0.00295 -0.00230 -0.01184
F42 -0.00015 -0.00021 -0.00043
F43 -0.00690 -0.00379 -0.00806
F44 0.00017 -0.00480 0.00539
F45 -0.00167 -0.00075 0.00112
F46 0.00003 -0.00029 0.00191
Zr1 -0.00295 -0.00252 0.01175
Zr2 -0.02511 -0.02247 0.05995
In1 0.00253 -0.00191 -0.01163
In2 0.00134 -0.00510 -0.00766
In3 0.01085 -0.02000 0.02315
In4 0.00156 0.00134 -0.00131
In5 0.00061 0.00398 -0.00176
In6 0.00124 -0.00311 0.01287
Ta1 0.00869 -0.00019 -0.01075
Ta2 -0.00302 -0.00589 -0.00753
Ta3 -0.00074 0.00099 -0.00719
Ta4 -0.00439 0.00017 -0.01047

F19 moved by -0.00245 -0.00241 -0.01460
F1 0.00205 -0.00542 0.00364
F2 -0.00023 -0.00147 0.00080
F3 -0.01025 0.00107 -0.00545
F4 -0.00116 0.00219 0.00081
F5 0.00457 0.00255 -0.01384
F6 0.00530 0.00120 0.00130
F7 -0.00460 0.00834 -0.00867
F8 -0.01509 -0.00958 -0.00278
F9 -0.00337 0.00233 0.00493
F10 -0.00084 0.00407 -0.00457
F11 -0.00052 -0.00062 0.00200
F12 -0.00699 0.00185 -0.01554
F13 0.01390 -0.00223 -0.00059
F14 -0.00571 -0.01057 -0.00386
F15 0.00482 0.00298 0.00056
F16 0.00155 -0.00215 -0.00782
F17 0.00162 -0.00175 -0.00516
F18 -0.00399 0.00314 0.00768
F19 -0.01606 -0.06709 0.10374
F20 0.00537 0.00519 0.00834
F21 0.00164 0.00075 0.00071
F22 -0.00292 -0.00200 -0.00228
F23 0.00111 -0.00213 -0.00360
F24 -0.00007 0.00084 -0.00050
F25 -0.00215 0.00486 -0.00260
F26 0.00019 -0.00146 -0.00030
F27 0.00111 -0.00528 0.00023
F28 0.00047 0.00100 0.00150
F29 -0.00135 0.00135 -0.00142
F30 0.00041 -0.00183 -0.00640
F31 -0.00022 -0.00088 -0.00421
F32 0.00035 0.00076 0.00278
F33 -0.00147 0.00246 -0.00185
F34 0.00310 -0.00180 -0.00520
F35 0.00019 -0.00301 0.00135
F36 -0.00132 0.00116 0.00146
F37 -0.00289 0.01324 -0.00779
F38 0.00547 0.00201 -0.00365
F39 0.00050 0.00213 -0.00143
F40 0.00820 0.00311 0.00243
F41 -0.00212 0.00053 0.01043
F42 0.00183 0.00231 0.00178
F43 0.00519 0.00406 0.01059
F44 -0.00032 -0.00212 0.00260
F45 -0.00344 -0.00105 -0.00242
F46 -0.00038 -0.00061 0.00248
Zr1 0.00264 0.00206 -0.01481
Zr2 0.02514 0.02618 -0.05902
In1 -0.00360 0.00488 0.00870
In2 0.00292 0.00766 0.00808
In3 -0.00990 0.02104 -0.02720
In4 0.00098 -0.00328 -0.00039
In5 -0.00135 -0.00491 0.00206
In6 0.00021 0.00097 -0.00942
Ta1 0.00915 0.00487 0.00638
Ta2 -0.00298 -0.00250 0.00902
Ta3 -0.00091 -0.00516 0.00914
Ta4 -0.00374 -0.00427 0.00726

F20 moved by 0.01500 -0.00002 0.00001
F1 0.00218 -0.00586 0.00460
F2 -0.00161 0.00075 0.00441
F3 0.00243 -0.00150 -0.00123
F4 0.00713 -0.01093 0.01203
F5 -0.00447 0.00499 0.00709
F6 0.00717 0.00309 0.00423
F7 -0.00434 0.00786 -0.00689
F8 -0.01447 -0.00902 -0.00167
F9 -0.00459 0.00296 0.00794
F10 -0.00075 0.00172 -0.00098
F11 0.00521 0.01574 -0.00250
F12 -0.00027 -0.00216 -0.00277
F13 0.00058 0.00054 -0.00013
F14 -0.00681 -0.00329 -0.00061
F15 0.00534 0.00335 0.00189
F16 0.00034 -0.00124 -0.00450
F17 -0.00010 -0.00031 -0.00145
F18 0.04633 -0.00835 -0.00694
F19 0.00255 0.01316 -0.00845
F20 -0.14776 -0.06277 -0.05506
F21 0.00225 -0.00032 0.00286
F22 -0.00146 -0.00092 0.00044
F23 -0.00037 -0.00043 -0.00001
F24 -0.00131 -0.00008 0.00148
F25 -0.00140 0.00346 -0.00088
F26 -0.00164 -0.00263 -0.00300
F27 -0.00102 0.00212 -0.00096
F28 0.00178 -0.00011 -0.00117
F29 -0.00048 0.00124 0.00028
F30 0.00055 -0.00108 -0.00227
F31 -0.00087 -0.00268 -0.00103
F32 -0.00111 0.00140 0.00619
F33 -0.00139 0.00084 0.00069
F34 0.00159 -0.00091 -0.00217
F35 0.00207 -0.00384 0.00240
F36 -0.00363 -0.00216 -0.00541
F37 -0.00018 0.00280 -0.00186
F38 0.00490 0.00175 -0.00216
F39 0.00100 -0.00037 0.00246
F40 0.00902 0.00343 0.00390
F41 -0.00013 0.00086 -0.00117
F42 0.00653 0.00604 0.00324
F43 -0.00034 0.00113 0.00090
F44 -0.00001 -0.00368 0.00455
F45 -0.00201 -0.00019 0.00022
F46 -0.00341 0.00081 0.00595
Zr1 0.01029 0.00384 0.00900
Zr2 -0.00335 -0.00338 0.00845
In1 0.00235 -0.00050 -0.00238
In2 0.00207 0.00454 -0.00062
In3 0.08129 0.05112 0.03853
In4 0.00352 0.00369 -0.00389
In5 -0.00094 -0.00312 -0.00186
In6 0.00096 -0.00557 0.00728
Ta1 0.00864 0.00185 -0.00532
Ta2 -0.00302 -0.00316 -0.00348
Ta3 -0.00077 -0.00165 -0.00314
Ta4 -0.00408 -0.00286 -0.00503

F20 moved by -0.01500 0.00002 -0.00001
F1 0.00213 -0.00511 0.00390
F2 -0.00120 -0.00021 0.00307
F3 -0.00279 0.00220 0.00308
F4 -0.00923 0.01017 -0.00958
F5 0.00403 -0.00457 -0.00907
F6 0.00614 0.00190 0.00261
F7 -0.00451 0.00815 -0.00791
F8 -0.01476 -0.00920 -0.00229
F9 -0.00384 0.00249 0.00615
F10 -0.00077 0.00214 -0.00160
F11 -0.00590 -0.01772 0.00202
F12 0.00101 -0.00142 -0.00079
F13 -0.00261 0.00283 0.00200
F14 0.00561 0.00335 0.00055
F15 0.00520 0.00343 0.00087
F16 0.00097 -0.00167 -0.00632
F17 0.00058 -0.00016 -0.00328
F18 -0.04646 0.00801 0.00848
F19 0.00070 -0.01359 0.00732
F20 0.14182 0.05957 0.05263
F21 0.00175 0.00076 0.00143
F22 -0.00205 -0.00077 -0.00101
F23 -0.00105 0.00054 0.00140
F24 0.00027 0.00013 -0.00030
F25 -0.00190 0.00427 -0.00207
F26 0.00102 -0.00114 0.00005
F27 -0.00055 -0.00059 0.00062
F28 0.00000 0.00201 0.00134
F29 -0.00173 0.00119 -0.00185
F30 0.00043 -0.00166 -0.00506
F31 -0.00046 -0.00191 -0.00296
F32 -0.00022 0.00109 0.00402
F33 -0.00131 0.00280 -0.00217
F34 0.00276 -0.00260 -0.00461
F35 -0.00104 0.00279 -0.00150
F36 0.00273 0.00159 0.00470
F37 -0.00022 -0.00118 0.00033
F38 0.00525 0.00178 -0.00311
F39 0.00036 0.00007 0.00065
F40 0.00846 0.00304 0.00308
F41 0.00095 -0.00243 -0.00027
F42 -0.00484 -0.00389 -0.00187
F43 -0.00142 -0.00088 0.00155
F44 -0.00013 -0.00324 0.00345
F45 -0.00310 -0.00161 -0.00151
F46 0.00312 -0.00174 -0.00163
Zr1 -0.01109 -0.00460 -0.01259
Zr2 0.00203 0.00508 -0.00617
In1 -0.00346 0.00348 -0.00054
In2 0.00212 -0.00202 0.00104
In3 -0.07384 -0.04484 -0.03944
In4 -0.00092 -0.00558 0.00214
In5 0.00019 0.00222 0.00214
In6 0.00050 0.00343 -0.00385
Ta1 0.00920 0.00284 0.00094
Ta2 -0.00297 -0.00525 0.00495
Ta3 -0.00089 -0.00253 0.00506
Ta4 -0.00405 -0.00123 0.00178

F20 moved by 0.00076 0.01498 0.00001
F1 0.00210 -0.00484 0.00382
F2 -0.00195 0.00134 0.00505
F3 -0.00215 0.00208 0.00327
F4 -0.00223 -0.00674 0.00141
F5 -0.00222 0.00419 0.00816
F6 0.00737 0.00336 0.00448
F7 -0.00440 0.00804 -0.00693
F8 -0.01438 -0.00880 -0.00173
F9 -0.00454 0.00299 0.00779
F10 -0.00075 0.00233 -0.00153
F11 0.01168 0.02056 -0.00015
F12 -0.00008 -0.00139 -0.00305
F13 -0.00076 0.00216 -0.00127
F14 -0.00336 -0.00346 -0.01377
F15 0.00524 0.00318 0.00180
F16 0.00034 -0.00116 -0.00458
F17 0.00044 -0.00064 -0.00265
F18 0.01192 -0.01083 -0.00704
F19 0.00731 0.01762 -0.00978
F20 -0.06930 -0.08412 -0.03821
F21 0.00223 -0.00027 0.00267
F22 -0.00166 -0.00113 0.00013
F23 -0.00040 -0.00012 -0.00061
F24 -0.00037 -0.00092 0.00053
F25 -0.00140 0.00335 -0.00113
F26 -0.00105 -0.00119 -0.00366
F27 -0.00091 0.00383 -0.00111
F28 0.00134 0.00134 -0.00109
F29 -0.00118 0.00075 -0.00099
F30 0.00049 -0.00123 -0.00261
F31 -0.00097 -0.00326 -0.00078
F32 -0.00095 0.00130 0.00591
F33 -0.00137 0.00041 0.00093
F34 0.00148 -0.00071 -0.00203
F35 0.00196 -0.00633 0.00303
F36 -0.00599 0.00707 0.01088
F37 -0.00041 0.00554 -0.00255
F38 0.00495 0.00154 -0.00225
F39 0.00077 -0.00168 0.00320
F40 0.00903 0.00352 0.00382
F41 -0.00087 0.00290 -0.00015
F42 0.00369 0.00499 0.00281
F43 0.00050 0.00283 0.00180
F44 -0.00004 -0.00355 0.00446
F45 -0.00188 -0.00001 0.00036
F46 -0.00167 -0.00061 0.00568
Zr1 0.00223 0.02715 0.01255
Zr2 -0.00340 -0.01090 0.01030
In1 0.00177 -0.00203 -0.00726
In2 0.00322 0.00386 0.00273
In3 0.04629 0.03759 0.02025
In4 0.00276 0.00070 0.00203
In5 0.00020 -0.00389 -0.00588
In6 0.00086 -0.01149 0.00692
Ta1 0.00879 0.00026 -0.00516
Ta2 -0.00328 -0.00221 -0.00230
Ta3 -0.00095 0.00044 -0.00199
Ta4 -0.00410 -0.00375 -0.00452

F20 moved by -0.00076 -0.01498 -0.00001
F1 0.00221 -0.00613 0.00468
F2 -0.00085 -0.00080 0.00243
F3 0.00178 -0.00141 -0.00141
F4 0.00000 0.00630 0.00070
F5 0.00187 -0.00378 -0.01011
F6 0.00594 0.00163 0.00236
F7 -0.00444 0.00796 -0.00787
F8 -0.01485 -0.00943 -0.00223
F9 -0.00389 0.00246 0.00630
F10 -0.00077 0.00153 -0.00107
F11 -0.01289 -0.02299 -0.00045
F12 0.00081 -0.00219 -0.00052
F13 -0.00126 0.00117 0.00315
F14 0.00218 0.00350 0.01343
F15 0.00530 0.00360 0.00096
F16 0.00098 -0.00175 -0.00625
F17 0.00004 0.00016 -0.00209
F18 -0.01160 0.01066 0.00930
F19 -0.00381 -0.01781 0.00860
F20 0.06763 0.08470 0.03818
F21 0.00176 0.00071 0.00162
F22 -0.00186 -0.00056 -0.00071
F23 -0.00102 0.00022 0.00199
F24 -0.00066 0.00096 0.00064
F25 -0.00190 0.00438 -0.00183
F26 0.00044 -0.00259 0.00075
F27 -0.00066 -0.00230 0.00079
F28 0.00042 0.00059 0.00128
F29 -0.00105 0.00168 -0.00061
F30 0.00048 -0.00151 -0.00473
F31 -0.00036 -0.00134 -0.00322
F32 -0.00037 0.00119 0.00429
F33 -0.00133 0.00322 -0.00241
F34 0.00287 -0.00280 -0.00476
F35 -0.00098 0.00533 -0.00213
F36 0.00524 -0.00775 -0.01191
F37 0.00002 -0.00392 0.00102
F38 0.00520 0.00198 -0.00302
F39 0.00058 0.00136 -0.00009
F40 0.00844 0.00294 0.00315
F41 0.00169 -0.00447 -0.00128
F42 -0.00194 -0.00283 -0.00143
F43 -0.00227 -0.00258 0.00065
F44 -0.00011 -0.00338 0.00353
F45 -0.00323 -0.00179 -0.00166
F46 0.00132 -0.00030 -0.00130
Zr1 -0.00291 -0.02779 -0.01615
Zr2 0.00204 0.01260 -0.00796
In1 -0.00286 0.00502 0.00431
In2 0.00098 -0.00133 -0.00230
In3 -0.04340 -0.03527 -0.02334
In4 -0.00023 -0.00269 -0.00374
In5 -0.00096 0.00297 0.00621
In6 0.00062 0.00938 -0.00357
Ta1 0.00905 0.00443 0.00078
Ta2 -0.00271 -0.00619 0.00379
Ta3 -0.00071 -0.00461 0.00394
Ta4 -0.00403 -0.00034 0.00129

F20 moved by 0.00245 0.00241 0.01460
F1 0.00234 -0.00677 0.00560
F2 -0.00239 0.00200 0.00620
F3 -0.00268 0.00333 0.00047
F4 0.00819 -0.01213 0.01014
F5 -0.00303 0.01011 0.01270
F6 0.00807 0.00397 0.00561
F7 -0.00417 0.00751 -0.00584
F8 -0.01416 -0.00885 -0.00101
F9 -0.00533 0.00337 0.00972
F10 -0.00070 0.00081 0.00013
F11 0.00560 0.01528 -0.01178
F12 -0.00133 -0.00369 -0.00424
F13 0.00112 -0.00024 -0.00255
F14 -0.00310 -0.01882 0.02460
F15 0.00564 0.00351 0.00282
F16 -0.00034 -0.00080 -0.00259
F17 -0.00170 0.00015 0.00176
F18 0.02619 -0.01035 -0.01522
F19 0.00369 0.01319 -0.01315
F20 -0.08567 -0.05673 -0.13294
F21 0.00271 -0.00126 0.00433
F22 -0.00071 -0.00078 0.00203
F23 -0.00009 -0.00095 -0.00086
F24 -0.00201 -0.00047 0.00367
F25 -0.00102 0.00256 0.00032
F26 -0.00228 -0.00506 -0.00385
F27 -0.00087 0.00425 -0.00229
F28 0.00226 -0.00088 -0.00241
F29 -0.00024 0.00121 0.00122
F30 0.00069 -0.00046 0.00045
F31 -0.00101 -0.00314 0.00055
F32 -0.00209 0.00178 0.00844
F33 -0.00131 -0.00057 0.00293
F34 0.00051 0.00037 0.00003
F35 0.00376 -0.00681 0.00449
F36 -0.00866 0.01117 0.00735
F37 -0.00035 0.00642 -0.00331
F38 0.00448 0.00163 -0.00118
F39 0.00119 -0.00125 0.00499
F40 0.00955 0.00373 0.00473
F41 0.00091 0.00036 -0.00354
F42 0.01129 0.01323 0.00644
F43 -0.00143 0.00069 -0.00140
F44 0.00012 -0.00430 0.00567
F45 -0.00101 0.00086 0.00185
F46 -0.00380 0.00116 0.00845
Zr1 0.01080 0.01542 0.06985
Zr2 -0.00223 -0.00429 0.01676
In1 0.00394 -0.00665 -0.00899
In2 -0.00041 0.01066 -0.00385
In3 0.03724 0.02593 0.03563
In4 0.00200 0.00838 -0.00669
In5 -0.00054 -0.00703 -0.00900
In6 0.00119 -0.00540 0.01471
Ta1 0.00838 0.00108 -0.01189
Ta2 -0.00284 -0.00250 -0.01214
Ta3 -0.00021 -0.00046 -0.01205
Ta4 -0.00417 -0.00350 -0.01192

F20 moved by -0.00245 -0.00241 -0.01460
F1 0.00197 -0.00418 0.00287
F2 -0.00040 -0.00148 0.00124
F3 0.00232 -0.00269 0.00128
F4 -0.01026 0.01156 -0.00798
F5 0.00271 -0.00957 -0.01460
F6 0.00523 0.00102 0.00121
F7 -0.00469 0.00850 -0.00898
F8 -0.01507 -0.00938 -0.00296
F9 -0.00309 0.00207 0.00434
F10 -0.00082 0.00305 -0.00272
F11 -0.00633 -0.01715 0.01159
F12 0.00210 0.00014 0.00074
F13 -0.00316 0.00358 0.00451
F14 0.00207 0.01959 -0.02560
F15 0.00489 0.00327 -0.00008
F16 0.00167 -0.00211 -0.00826
F17 0.00220 -0.00063 -0.00655
F18 -0.02651 0.01037 0.01781
F19 -0.00046 -0.01400 0.01219
F20 0.08593 0.05846 0.13966
F21 0.00128 0.00172 -0.00007
F22 -0.00281 -0.00090 -0.00263
F23 -0.00135 0.00107 0.00230
F24 0.00099 0.00051 -0.00251
F25 -0.00228 0.00518 -0.00328
F26 0.00167 0.00129 0.00091
F27 -0.00070 -0.00274 0.00195
F28 -0.00050 0.00281 0.00259
F29 -0.00198 0.00121 -0.00283
F30 0.00028 -0.00229 -0.00782
F31 -0.00032 -0.00145 -0.00457
F32 0.00078 0.00070 0.00173
F33 -0.00139 0.00423 -0.00446
F34 0.00386 -0.00392 -0.00686
F35 -0.00283 0.00593 -0.00365
F36 0.00805 -0.01203 -0.00821
F37 -0.00004 -0.00492 0.00185
F38 0.00568 0.00189 -0.00411
F39 0.00016 0.00096 -0.00191
F40 0.00792 0.00273 0.00223
F41 -0.00009 -0.00196 0.00213
F42 -0.00995 -0.01152 -0.00526
F43 -0.00033 -0.00045 0.00387
F44 -0.00027 -0.00262 0.00231
F45 -0.00412 -0.00268 -0.00317
F46 0.00355 -0.00210 -0.00419
Zr1 -0.01421 -0.01872 -0.07985
Zr2 0.00093 0.00618 -0.01480
In1 -0.00500 0.00963 0.00616
In2 0.00466 -0.00830 0.00426
In3 -0.03351 -0.02243 -0.03914
In4 0.00054 -0.01033 0.00505
In5 -0.00017 0.00622 0.00940
In6 0.00028 0.00327 -0.01135
Ta1 0.00946 0.00360 0.00762
Ta2 -0.00316 -0.00595 0.01375
Ta3 -0.00143 -0.00372 0.01409
Ta4 -0.00397 -0.00054 0.00878

F21 moved by 0.01500 -0.00002 0.00001
F1 0.00240 -0.00660 0.00537
F2 -0.00188 0.00095 0.00496
F3 0.00003 0.00054 0.00143
F4 -0.00114 -0.00050 0.00153
F5 -0.00032 0.00040 -0.00060
F6 0.00762 0.00325 0.00432
F7 -0.00311 0.01001 -0.00503
F8 -0.01458 -0.00946 0.00094
F9 -0.00277 -0.00115 0.00534
F10 0.00047 0.00082 -0.00330
F11 -0.00046 -0.00138 0.00049
F12 0.00041 -0.00162 -0.00180
F13 -0.00116 0.00192 0.00125
F14 -0.00040 0.00023 0.00011
F15 -0.00401 0.01373 -0.00550
F16 0.00738 -0.00145 -0.00307
F17 -0.00571 0.00405 -0.00630
F18 -0.00023 0.00015 0.00176
F19 0.00160 -0.00040 -0.00013
F20 0.00021 0.00045 0.00061
F21 -0.07523 0.11757 -0.05993
F22 0.00997 -0.00139 0.00975
F23 -0.00093 0.00057 0.00106
F24 -0.00047 -0.00010 0.00068
F25 -0.00144 0.00315 -0.00135
F26 -0.00014 -0.00188 -0.00100
F27 -0.00081 0.00055 0.00039
F28 0.00071 0.00097 0.00058
F29 -0.00119 0.00086 -0.00070
F30 0.00023 -0.00205 -0.00483
F31 -0.00075 -0.00208 -0.00233
F32 0.00795 -0.01389 0.00090
F33 0.00559 -0.01235 0.00983
F34 0.00346 -0.00352 -0.00476
F35 0.00090 -0.00062 0.00177
F36 -0.00052 -0.00032 0.00006
F37 -0.00023 0.00038 -0.00052
F38 0.00497 0.00166 -0.00274
F39 0.00059 -0.00005 0.00166
F40 0.00904 0.00315 0.00313
F41 0.00023 -0.00067 -0.00029
F42 0.00125 0.00088 0.00136
F43 -0.00069 0.00025 0.00162
F44 0.00043 -0.00516 0.00402
F45 -0.00354 -0.00210 -0.00168
F46 -0.00062 -0.00050 0.00287
Zr1 -0.00040 -0.00021 -0.00420
Zr2 -0.00046 0.00067 -0.00003
In1 -0.00026 0.00045 -0.00277
In2 -0.00035 -0.00178 -0.00080
In3 0.00026 0.00068 -0.00347
In4 0.00131 -0.00014 -0.00224
In5 0.00125 0.00369 -0.00246
In6 0.00080 -0.00076 0.00016
Ta1 0.00336 0.00061 -0.01218
Ta2 0.05897 -0.10523 0.06083
Ta3 -0.00054 -0.00073 0.00211
Ta4 -0.00705 0.00549 0.00315

F21 moved by -0.01500 0.00002 -0.00001
F1 0.00191 -0.00435 0.00310
F2 -0.00090 -0.00043 0.00249
F3 -0.00035 0.00014 0.00040
F4 -0.00109 0.00001 0.00062
F5 -0.00004 -0.00002 -0.00148
F6 0.00567 0.00172 0.00249
F7 -0.00574 0.00594 -0.00981
F8 -0.01461 -0.00876 -0.00489
F9 -0.00565 0.00663 0.00878
F10 -0.00200 0.00308 0.00076
F11 -0.00027 -0.00037 -0.00096
F12 0.00034 -0.00195 -0.00176
F13 -0.00087 0.00143 0.00063
F14 -0.00081 -0.00008 -0.00043
F15 0.01460 -0.00701 0.00824
F16 -0.00616 -0.00143 -0.00800
F17 0.00632 -0.00449 0.00136
F18 0.00049 -0.00034 0.00042
F19 0.00172 -0.00018 -0.00093
F20 -0.00029 0.00000 -0.00071
F21 0.08048 -0.11524 0.06335
F22 -0.01335 -0.00042 -0.01006
F23 -0.00051 -0.00046 0.00034
F24 -0.00056 0.00015 0.00050
F25 -0.00186 0.00459 -0.00160
F26 -0.00049 -0.00191 -0.00194
F27 -0.00076 0.00098 -0.00073
F28 0.00106 0.00095 -0.00042
F29 -0.00103 0.00158 -0.00089
F30 0.00075 -0.00069 -0.00249
F31 -0.00057 -0.00251 -0.00168
F32 -0.00926 0.01604 0.00931
F33 -0.00822 0.01629 -0.01155
F34 0.00086 0.00003 -0.00201
F35 0.00010 -0.00043 -0.00086
F36 -0.00034 -0.00026 -0.00087
F37 -0.00016 0.00123 -0.00101
F38 0.00518 0.00186 -0.00254
F39 0.00076 -0.00026 0.00145
F40 0.00845 0.00334 0.00386
F41 0.00059 -0.00091 -0.00114
F42 0.00041 0.00120 -0.00004
F43 -0.00107 0.00000 0.00082
F44 -0.00058 -0.00174 0.00398
F45 -0.00155 0.00032 0.00040
F46 0.00030 -0.00041 0.00149
Zr1 0.00006 -0.00020 0.00132
Zr2 -0.00086 0.00105 0.00228
In1 -0.00085 0.00254 -0.00012
In2 0.00453 0.00430 0.00121
In3 0.00049 0.00123 -0.00053
In4 0.00123 -0.00181 0.00054
In5 -0.00202 -0.00466 0.00284
In6 0.00068 -0.00137 0.00328
Ta1 0.01448 0.00412 0.00806
Ta2 -0.06648 0.09510 -0.05826
Ta3 -0.00111 -0.00346 -0.00017
Ta4 -0.00106 -0.00970 -0.00645

F21 moved by 0.00076 0.01498 0.00001
F1 0.00174 -0.00412 0.00249
F2 -0.00034 -0.00158 0.00158
F3 -0.00048 -0.00004 0.00006
F4 -0.00106 0.00028 0.00021
F5 0.00005 -0.00017 -0.00175
F6 0.00500 0.00081 0.00177
F7 -0.00308 0.00368 -0.00478
F8 -0.01795 -0.01046 -0.00829
F9 -0.00982 0.01411 0.01064
F10 -0.00295 0.00285 0.00286
F11 -0.00016 0.00021 -0.00168
F12 0.00039 -0.00229 -0.00155
F13 -0.00068 0.00101 0.00066
F14 -0.00062 -0.00030 -0.00111
F15 0.01623 0.02154 -0.00241
F16 0.00152 -0.00396 -0.01072
F17 0.00553 -0.00951 -0.01252
F18 0.00087 -0.00065 -0.00016
F19 0.00172 -0.00033 -0.00105
F20 -0.00056 -0.00022 -0.00136
F21 0.10960 -0.30157 0.15925
F22 -0.00949 -0.01297 -0.00334
F23 -0.00063 -0.00079 0.00130
F24 -0.00062 0.00039 0.00035
F25 -0.00247 0.00625 -0.00229
F26 -0.00062 -0.00191 -0.00233
F27 -0.00075 0.00107 -0.00109
F28 0.00120 0.00094 -0.00081
F29 -0.00100 0.00201 -0.00106
F30 0.00063 0.00060 -0.00077
F31 -0.00044 -0.00236 -0.00130
F32 -0.01703 0.01194 0.01594
F33 -0.00592 0.03454 -0.02237
F34 -0.00115 0.00304 0.00055
F35 -0.00021 -0.00129 -0.00106
F36 -0.00030 -0.00011 -0.00154
F37 -0.00018 0.00194 -0.00109
F38 0.00527 0.00230 -0.00247
F39 0.00079 -0.00018 0.00134
F40 0.01251 0.00733 0.00522
F41 0.00061 -0.00085 -0.00130
F42 0.00010 0.00153 -0.00067
F43 -0.00109 0.00003 0.00068
F44 -0.00094 0.00245 0.00338
F45 0.00069 0.00337 0.00262
F46 0.00112 -0.00002 -0.00040
Zr1 -0.00054 -0.00003 0.00449
Zr2 -0.00072 0.00113 0.00179
In1 -0.00094 0.00346 0.00046
In2 0.00183 0.00875 0.00042
In3 0.00062 0.00162 0.00059
In4 0.00123 -0.00256 0.00186
In5 -0.00279 -0.01137 0.00615
In6 0.00064 -0.00177 0.00439
Ta1 0.01427 0.01550 0.01001
Ta2 -0.09687 0.24864 -0.13393
Ta3 -0.00080 -0.00739 -0.00110
Ta4 -0.00098 -0.02452 -0.01477

F21 moved by -0.00076 -0.01498 -0.00001
F1 0.00258 -0.00690 0.00604
F2 -0.00248 0.00214 0.00593
F3 0.00017 0.00073 0.00179
F4 -0.00116 -0.00078 0.00196
F5 -0.00041 0.00057 -0.00031
F6 0.00832 0.00419 0.00510
F7 -0.00573 0.01231 -0.00997
F8 -0.01127 -0.00782 0.00436
F9 0.00126 -0.00830 0.00340
F10 0.00139 0.00099 -0.00539
F11 -0.00056 -0.00199 0.00124
F12 0.00036 -0.00129 -0.00200
F13 -0.00135 0.00235 0.00123
F14 -0.00059 0.00046 0.00079
F15 -0.00606 -0.01530 0.00531
F16 -0.00020 0.00102 -0.00006
F17 -0.00506 0.00923 0.00757
F18 -0.00062 0.00047 0.00237
F19 0.00161 -0.00026 0.00001
F20 0.00049 0.00068 0.00130
F21 -0.11427 0.31717 -0.16694
F22 0.00600 0.01148 0.00268
F23 -0.00080 0.00089 0.00010
F24 -0.00041 -0.00034 0.00083
F25 -0.00083 0.00148 -0.00067
F26 0.00000 -0.00188 -0.00059
F27 -0.00083 0.00045 0.00077
F28 0.00056 0.00098 0.00100
F29 -0.00122 0.00041 -0.00053
F30 0.00034 -0.00334 -0.00660
F31 -0.00088 -0.00220 -0.00271
F32 0.01610 -0.00959 -0.00603
F33 0.00327 -0.03157 0.02119
F34 0.00550 -0.00658 -0.00733
F35 0.00123 0.00028 0.00197
F36 -0.00058 -0.00047 0.00076
F37 -0.00021 -0.00036 -0.00041
F38 0.00488 0.00122 -0.00281
F39 0.00056 -0.00011 0.00177
F40 0.00499 -0.00084 0.00175
F41 0.00020 -0.00072 -0.00012
F42 0.00158 0.00056 0.00203
F43 -0.00066 0.00023 0.00178
F44 0.00079 -0.00936 0.00460
F45 -0.00581 -0.00518 -0.00391
F46 -0.00149 -0.00087 0.00482
Zr1 0.00021 -0.00043 -0.00748
Zr2 -0.00061 0.00062 0.00040
In1 -0.00015 -0.00053 -0.00343
In2 0.00236 -0.00622 0.00007
In3 0.00013 0.00027 -0.00466
In4 0.00132 0.00066 -0.00362
In5 0.00208 0.01052 -0.00595
In6 0.00085 -0.00035 -0.00103
Ta1 0.00346 -0.01070 -0.01465
Ta2 0.09961 -0.27173 0.14766
Ta3 -0.00086 0.00317 0.00312
Ta4 -0.00711 0.02045 0.01151

F21 moved by 0.00245 0.00241 0.01460
F1 0.00294 -0.00842 0.00703
F2 -0.00274 0.00199 0.00689
F3 0.00044 0.00086 0.00255
F4 -0.00118 -0.00095 0.00240
F5 -0.00068 0.00079 0.00046
F6 0.00862 0.00399 0.00591
F7 -0.00168 0.01098 -0.00334
F8 -0.01105 -0.01138 0.01045
F9 -0.00240 0.00013 0.00323
F10 -0.00148 0.00563 -0.00327
F11 -0.00061 -0.00213 0.00158
F12 0.00111 -0.00090 -0.00059
F13 -0.00148 0.00215 0.00207
F14 -0.00096 -0.00088 0.00209
F15 -0.00190 0.00334 -0.00649
F16 0.00274 -0.00190 -0.00218
F17 -0.00613 -0.00872 0.02296
F18 -0.00071 0.00039 0.00277
F19 0.00151 -0.00088 0.00100
F20 0.00061 0.00066 0.00185
F21 -0.05217 0.13221 -0.12248
F22 0.00783 -0.00239 0.00451
F23 -0.00097 0.00115 0.00210
F24 -0.00066 0.00002 0.00108
F25 -0.00144 0.00291 -0.00150
F26 0.00019 -0.00176 -0.00012
F27 -0.00086 0.00002 0.00158
F28 0.00039 0.00106 0.00152
F29 -0.00116 0.00061 -0.00038
F30 0.00040 -0.00174 -0.00548
F31 -0.00050 -0.00119 -0.00214
F32 -0.00195 0.00832 -0.01048
F33 0.00135 -0.01032 0.01294
F34 0.00353 -0.00329 -0.00543
F35 0.00100 -0.00137 0.00248
F36 -0.00051 -0.00045 0.00055
F37 -0.00016 0.00044 -0.00025
F38 0.00507 0.00181 -0.00291
F39 0.00068 0.00011 0.00213
F40 0.00804 0.00270 0.00205
F41 -0.00026 -0.00017 0.00078
F42 0.00126 0.00072 0.00159
F43 -0.00012 0.00075 0.00267
F44 -0.00002 -0.00368 0.00302
F45 -0.00383 -0.00212 -0.00236
F46 -0.00071 -0.00140 0.00331
Zr1 0.00032 0.00163 -0.00783
Zr2 -0.00080 -0.00070 -0.00402
In1 0.00001 -0.00094 -0.00617
In2 0.00484 -0.00370 -0.00555
In3 -0.00004 0.00055 -0.00662
In4 0.00140 0.00089 -0.00474
In5 0.00067 0.00457 -0.00212
In6 0.00092 -0.00055 -0.00298
Ta1 -0.00093 0.00069 -0.01838
Ta2 0.05007 -0.11902 0.10022
Ta3 -0.00089 -0.00170 0.00243
Ta4 -0.00497 0.00054 0.00962

F21 moved by -0.00245 -0.00241 -0.01460
F1 0.00135 -0.00250 0.00143
F2 -0.00005 -0.00148 0.00054
F3 -0.00075 -0.00019 -0.00073
F4 -0.00105 0.00046 -0.00025
F5 0.00033 -0.00041 -0.00254
F6 0.00465 0.00098 0.00089
F7 -0.00726 0.00489 -0.01160
F8 -0.01826 -0.00667 -0.01501
F9 -0.00603 0.00529 0.01090
F10 -0.00006 -0.00175 0.00070
F11 -0.00011 0.00038 -0.00205
F12 -0.00037 -0.00267 -0.00297
F13 -0.00056 0.00121 -0.00019
F14 -0.00027 0.00102 -0.00239
F15 0.01246 0.00361 0.00922
F16 -0.00155 -0.00097 -0.00866
F17 0.00642 0.00788 -0.02691
F18 0.00098 -0.00059 -0.00060
F19 0.00182 0.00030 -0.00206
F20 -0.00069 -0.00022 -0.00195
F21 0.05539 -0.12817 0.12708
F22 -0.01120 0.00060 -0.00505
F23 -0.00045 -0.00104 -0.00073
F24 -0.00037 0.00003 0.00010
F25 -0.00186 0.00483 -0.00144
F26 -0.00082 -0.00203 -0.00283
F27 -0.00071 0.00151 -0.00194
F28 0.00139 0.00086 -0.00136
F29 -0.00105 0.00184 -0.00121
F30 0.00058 -0.00099 -0.00182
F31 -0.00082 -0.00342 -0.00186
F32 0.00062 -0.00574 0.02078
F33 -0.00411 0.01429 -0.01453
F34 0.00080 -0.00021 -0.00135
F35 0.00000 0.00033 -0.00159
F36 -0.00035 -0.00014 -0.00136
F37 -0.00023 0.00118 -0.00129
F38 0.00508 0.00171 -0.00235
F39 0.00067 -0.00042 0.00098
F40 0.00943 0.00377 0.00493
F41 0.00109 -0.00142 -0.00222
F42 0.00038 0.00135 -0.00028
F43 -0.00165 -0.00050 -0.00023
F44 -0.00013 -0.00323 0.00498
F45 -0.00127 0.00033 0.00107
F46 0.00039 0.00047 0.00104
Zr1 -0.00065 -0.00202 0.00497
Zr2 -0.00053 0.00241 0.00631
In1 -0.00113 0.00396 0.00330
In2 -0.00057 0.00617 0.00604
In3 0.00079 0.00136 0.00263
In4 0.00115 -0.00285 0.00304
In5 -0.00144 -0.00553 0.00254
In6 0.00056 -0.00158 0.00644
Ta1 0.01903 0.00402 0.01425
Ta2 -0.05510 0.10682 -0.09936
Ta3 -0.00077 -0.00249 -0.00056
Ta4 -0.00316 -0.00464 -0.01293

F22 moved by 0.01500 -0.00002 0.00001
F1 0.00235 -0.00666 0.00542
F2 -0.00192 0.00063 0.00507
F3 0.00027 0.00055 0.00215
F4 -0.00116 -0.00073 0.00206
F5 -0.00058 0.00046 0.00012
F6 0.00715 0.00268 0.00450
F7 -0.00377 0.00649 -0.00557
F8 -0.01430 -0.00940 -0.00120
F9 -0.00332 0.00247 0.00529
F10 0.00402 0.01638 -0.00628
F11 -0.00050 -0.00144 0.00054
F12 0.00160 -0.00112 -0.00051
F13 -0.00184 0.00222 0.00256
F14 0.00030 -0.00139 0.00056
F15 0.04207 0.01990 -0.00206
F16 0.00074 -0.00215 -0.00590
F17 0.04976 -0.00911 -0.02430
F18 -0.00027 -0.00013 0.00248
F19 0.00147 -0.00101 0.00082
F20 0.00025 0.00031 0.00097
F21 0.01356 -0.00802 0.01121
F22 -0.16479 -0.07265 -0.06822
F23 -0.00582 0.00328 0.00346
F24 -0.00107 0.00041 0.00146
F25 -0.00183 0.00426 -0.00143
F26 0.00003 -0.00163 -0.00059
F27 -0.00082 0.00026 0.00093
F28 0.00056 0.00118 0.00099
F29 -0.00075 0.00163 -0.00004
F30 0.00052 -0.00009 -0.00194
F31 -0.00049 -0.00200 -0.00109
F32 -0.00633 0.00482 0.01316
F33 -0.00251 0.01469 -0.00896
F34 0.00183 -0.00038 -0.00415
F35 -0.00251 -0.00888 0.00809
F36 -0.00002 -0.00066 -0.00088
F37 -0.00022 0.00260 -0.00139
F38 0.00509 0.00205 -0.00234
F39 0.00087 -0.00043 0.00254
F40 0.00835 0.00405 0.00252
F41 -0.00024 0.00003 0.00049
F42 0.00027 0.00016 -0.00026
F43 -0.00013 0.00096 0.00242
F44 -0.00035 0.00084 0.00237
F45 -0.00194 0.00074 -0.00128
F46 0.00145 -0.00113 -0.00031
Zr1 -0.00271 0.00487 -0.00404
Zr2 0.00003 -0.00235 -0.00423
In1 -0.00035 0.00130 -0.00505
In2 -0.00277 0.00217 -0.00176
In3 0.00025 0.00127 -0.00544
In4 0.00132 -0.00088 -0.00348
In5 -0.00112 -0.00433 0.00662
In6 0.00084 -0.00135 -0.00128
Ta1 0.00721 0.00589 -0.00717
Ta2 0.07739 0.04778 0.07693
Ta3 -0.00090 -0.00442 -0.00276
Ta4 -0.00425 -0.01501 0.00821

F22 moved by -0.01500 0.00002 -0.00001
F1 0.00196 -0.00430 0.00307
F2 -0.00088 -0.00009 0.00239
F3 -0.00058 0.00012 -0.00033
F4 -0.00106 0.00025 0.00009
F5 0.00023 -0.00007 -0.00220
F6 0.00615 0.00230 0.00232
F7 -0.00509 0.00954 -0.00925
F8 -0.01494 -0.00882 -0.00277
F9 -0.00512 0.00299 0.00881
F10 -0.00550 -0.01231 0.00368
F11 -0.00022 -0.00032 -0.00100
F12 -0.00085 -0.00245 -0.00302
F13 -0.00020 0.00113 -0.00069
F14 -0.00153 0.00151 -0.00083
F15 -0.03227 -0.01343 0.00489
F16 0.00055 -0.00075 -0.00490
F17 -0.04970 0.00860 0.02006
F18 0.00053 -0.00006 -0.00031
F19 0.00187 0.00043 -0.00188
F20 -0.00033 0.00014 -0.00106
F21 -0.00975 0.00866 -0.00719
F22 0.16933 0.07657 0.07213
F23 0.00440 -0.00325 -0.00220
F24 0.00005 -0.00036 -0.00029
F25 -0.00147 0.00346 -0.00152
F26 -0.00065 -0.00216 -0.00236
F27 -0.00075 0.00127 -0.00127
F28 0.00121 0.00074 -0.00082
F29 -0.00147 0.00080 -0.00157
F30 0.00046 -0.00267 -0.00542
F31 -0.00084 -0.00259 -0.00292
F32 0.00534 -0.00229 -0.00302
F33 -0.00003 -0.01107 0.00757
F34 0.00251 -0.00315 -0.00263
F35 0.00337 0.00793 -0.00740
F36 -0.00085 0.00008 0.00010
F37 -0.00016 -0.00102 -0.00012
F38 0.00506 0.00147 -0.00294
F39 0.00048 0.00013 0.00056
F40 0.00909 0.00237 0.00446
F41 0.00107 -0.00162 -0.00193
F42 0.00139 0.00193 0.00160
F43 -0.00164 -0.00071 0.00002
F44 0.00020 -0.00778 0.00564
F45 -0.00317 -0.00255 0.00000
F46 -0.00180 0.00021 0.00472
Zr1 0.00245 -0.00532 0.00115
Zr2 -0.00141 0.00410 0.00655
In1 -0.00075 0.00167 0.00216
In2 0.00765 0.00059 0.00301
In3 0.00050 0.00063 0.00144
In4 0.00123 -0.00105 0.00178
In5 0.00036 0.00345 -0.00634
In6 0.00064 -0.00077 0.00472
Ta1 0.01068 -0.00125 0.00285
Ta2 -0.09120 -0.06210 -0.08085
Ta3 -0.00076 0.00027 0.00475
Ta4 -0.00381 0.01097 -0.01147

F22 moved by 0.00076 0.01498 0.00001
F1 0.00228 -0.00623 0.00492
F2 -0.00165 0.00031 0.00448
F3 0.00011 0.00033 0.00176
F4 -0.00113 -0.00045 0.00154
F5 -0.00044 0.00028 -0.00026
F6 0.00683 0.00243 0.00408
F7 -0.00388 0.00624 -0.00587
F8 -0.01456 -0.00944 -0.00169
F9 -0.00366 0.00308 0.00567
F10 0.00540 0.01692 -0.00538
F11 -0.00033 -0.00052 -0.00034
F12 0.00122 -0.00145 -0.00022
F13 -0.00109 0.00086 0.00271
F14 -0.00063 -0.00211 0.00035
F15 0.02006 0.01812 0.00031
F16 0.00101 -0.00243 -0.00675
F17 0.01074 -0.01124 -0.01215
F18 0.00038 -0.00054 0.00098
F19 0.00139 -0.00158 0.00098
F20 -0.00010 -0.00005 0.00013
F21 0.00213 -0.01236 0.00319
F22 -0.08318 -0.09286 -0.04614
F23 -0.00630 0.00811 0.01338
F24 -0.00093 0.00036 0.00117
F25 -0.00197 0.00460 -0.00167
F26 -0.00009 -0.00162 -0.00092
F27 -0.00082 0.00035 0.00067
F28 0.00066 0.00122 0.00071
F29 -0.00084 0.00162 -0.00030
F30 0.00054 -0.00002 -0.00190
F31 -0.00048 -0.00202 -0.00120
F32 0.00192 0.00459 0.01603
F33 0.00709 0.02315 -0.00883
F34 0.00099 0.00110 -0.00296
F35 -0.00143 -0.00379 -0.00558
F36 -0.00038 -0.00012 -0.00113
F37 -0.00039 0.00385 -0.00150
F38 0.00515 0.00207 -0.00242
F39 0.00084 -0.00037 0.00225
F40 0.01004 0.00598 0.00267
F41 -0.00049 0.00042 0.00066
F42 0.00036 0.00116 -0.00035
F43 0.00007 0.00114 0.00256
F44 -0.00046 0.00187 0.00235
F45 -0.00087 0.00225 -0.00012
F46 0.00101 -0.00057 -0.00051
Zr1 -0.00033 0.00236 0.00069
Zr2 0.00082 -0.00249 -0.00756
In1 -0.00045 0.00169 -0.00404
In2 -0.00280 0.01182 -0.00267
In3 0.00024 0.00216 -0.00395
In4 0.00128 -0.00121 -0.00240
In5 -0.00168 -0.00905 0.00707
In6 0.00086 -0.00207 -0.00053
Ta1 0.00786 0.00663 -0.00465
Ta2 0.04682 0.05294 0.04871
Ta3 -0.00089 -0.00482 -0.00198
Ta4 -0.00587 -0.02063 0.00592

F22 moved by -0.00076 -0.01498 -0.00001
F1 0.00203 -0.00475 0.00357
F2 -0.00115 0.00022 0.00299
F3 -0.00042 0.00035 0.00008
F4 -0.00109 -0.00003 0.00061
F5 0.00009 0.00011 -0.00181
F6 0.00648 0.00255 0.00275
F7 -0.00497 0.00977 -0.00892
F8 -0.01467 -0.00878 -0.00227
F9 -0.00476 0.00236 0.00840
F10 -0.00671 -0.01278 0.00281
F11 -0.00039 -0.00123 -0.00012
F12 -0.00048 -0.00213 -0.00332
F13 -0.00094 0.00248 -0.00082
F14 -0.00059 0.00226 -0.00068
F15 -0.00950 -0.01155 0.00246
F16 0.00031 -0.00049 -0.00408
F17 -0.01009 0.01078 0.00735
F18 -0.00012 0.00035 0.00120
F19 0.00194 0.00098 -0.00203
F20 0.00002 0.00050 -0.00022
F21 0.00194 0.01289 0.00113
F22 0.08285 0.09183 0.04703
F23 0.00478 -0.00790 -0.01176
F24 -0.00010 -0.00032 0.00001
F25 -0.00134 0.00313 -0.00128
F26 -0.00053 -0.00217 -0.00202
F27 -0.00075 0.00117 -0.00101
F28 0.00111 0.00070 -0.00054
F29 -0.00138 0.00081 -0.00130
F30 0.00044 -0.00272 -0.00544
F31 -0.00085 -0.00256 -0.00281
F32 -0.00329 -0.00210 -0.00601
F33 -0.01013 -0.02017 0.00749
F34 0.00336 -0.00461 -0.00382
F35 0.00240 0.00284 0.00647
F36 -0.00050 -0.00045 0.00034
F37 0.00000 -0.00225 -0.00002
F38 0.00500 0.00145 -0.00286
F39 0.00051 0.00006 0.00085
F40 0.00745 0.00052 0.00429
F41 0.00131 -0.00200 -0.00209
F42 0.00132 0.00095 0.00170
F43 -0.00183 -0.00089 -0.00010
F44 0.00032 -0.00876 0.00563
F45 -0.00424 -0.00404 -0.00116
F46 -0.00138 -0.00030 0.00490
Zr1 0.00003 -0.00285 -0.00356
Zr2 -0.00215 0.00423 0.00974
In1 -0.00065 0.00129 0.00112
In2 0.00712 -0.00920 0.00330
In3 0.00051 -0.00025 -0.00007
In4 0.00126 -0.00072 0.00067
In5 0.00096 0.00813 -0.00685
In6 0.00062 -0.00006 0.00394
Ta1 0.00998 -0.00193 0.00027
Ta2 -0.05610 -0.06181 -0.04899
Ta3 -0.00077 0.00063 0.00395
Ta4 -0.00229 0.01644 -0.00909

F22 moved by 0.00245 0.00241 0.01460
F1 0.00248 -0.00819 0.00708
F2 -0.00286 0.00145 0.00706
F3 0.00075 0.00086 0.00353
F4 -0.00123 -0.00132 0.00320
F5 -0.00101 0.00081 0.00139
F6 0.00804 0.00327 0.00592
F7 -0.00377 0.00621 -0.00460
F8 -0.01456 -0.00968 -0.00079
F9 -0.00293 0.00185 0.00422
F10 0.00314 0.01560 -0.01043
F11 -0.00074 -0.00235 0.00168
F12 0.00164 -0.00044 -0.00032
F13 -0.00216 0.00265 0.00403
F14 0.00079 -0.00216 0.00157
F15 0.03426 0.02306 0.00261
F16 -0.00081 -0.00204 -0.00127
F17 0.01472 -0.01153 -0.02309
F18 -0.00091 0.00003 0.00416
F19 0.00123 -0.00170 0.00216
F20 0.00070 0.00057 0.00230
F21 0.01334 -0.00648 0.00743
F22 -0.10762 -0.06815 -0.13751
F23 -0.00933 0.01297 0.01373
F24 -0.00159 0.00069 0.00236
F25 -0.00173 0.00406 -0.00113
F26 0.00044 -0.00137 0.00045
F27 -0.00087 -0.00030 0.00217
F28 0.00018 0.00138 0.00204
F29 -0.00043 0.00188 0.00075
F30 0.00063 0.00061 -0.00104
F31 -0.00037 -0.00171 -0.00039
F32 0.00685 0.01210 0.01872
F33 -0.00259 0.01292 -0.01407
F34 0.00288 -0.00103 -0.00620
F35 0.00182 -0.02143 0.02450
F36 0.00048 -0.00116 -0.00125
F37 -0.00048 0.00436 -0.00205
F38 0.00501 0.00218 -0.00205
F39 0.00103 -0.00068 0.00353
F40 0.00762 0.00297 0.00170
F41 -0.00097 0.00088 0.00175
F42 -0.00017 -0.00103 -0.00095
F43 0.00063 0.00171 0.00361
F44 -0.00044 0.00174 0.00157
F45 -0.00301 0.00002 -0.00291
F46 0.00215 -0.00213 -0.00191
Zr1 -0.00547 0.00982 -0.00777
Zr2 0.00183 -0.00568 -0.01036
In1 -0.00007 0.00068 -0.00888
In2 0.00778 0.00857 0.03265
In3 0.00008 0.00131 -0.00933
In4 0.00141 -0.00042 -0.00662
In5 -0.00103 -0.00371 0.01095
In6 0.00096 -0.00137 -0.00468
Ta1 0.00892 0.00628 -0.01596
Ta2 0.03969 0.03099 0.08797
Ta3 -0.00103 -0.00537 -0.00589
Ta4 -0.00332 -0.01306 0.01461

F22 moved by -0.00245 -0.00241 -0.01460
F1 0.00183 -0.00279 0.00143
F2 0.00005 -0.00090 0.00043
F3 -0.00106 -0.00018 -0.00168
F4 -0.00100 0.00083 -0.00103
F5 0.00065 -0.00041 -0.00345
F6 0.00528 0.00173 0.00092
F7 -0.00508 0.00980 -0.01019
F8 -0.01467 -0.00854 -0.00317
F9 -0.00550 0.00359 0.00986
F10 -0.00462 -0.01163 0.00771
F11 0.00001 0.00058 -0.00212
F12 -0.00090 -0.00314 -0.00324
F13 0.00012 0.00071 -0.00212
F14 -0.00198 0.00229 -0.00187
F15 -0.02412 -0.01654 -0.00013
F16 0.00211 -0.00085 -0.00954
F17 -0.01372 0.01097 0.01806
F18 0.00116 -0.00022 -0.00195
F19 0.00210 0.00111 -0.00320
F20 -0.00078 -0.00012 -0.00237
F21 -0.00957 0.00702 -0.00321
F22 0.10737 0.06849 0.13433
F23 0.00765 -0.01251 -0.01211
F24 0.00055 -0.00064 -0.00117
F25 -0.00156 0.00366 -0.00181
F26 -0.00105 -0.00241 -0.00338
F27 -0.00070 0.00182 -0.00249
F28 0.00159 0.00054 -0.00186
F29 -0.00179 0.00055 -0.00234
F30 0.00034 -0.00336 -0.00629
F31 -0.00096 -0.00288 -0.00361
F32 -0.00841 -0.01005 -0.00902
F33 0.00003 -0.00904 0.01257
F34 0.00147 -0.00248 -0.00062
F35 -0.00089 0.01979 -0.02299
F36 -0.00133 0.00057 0.00044
F37 0.00009 -0.00271 0.00051
F38 0.00514 0.00134 -0.00322
F39 0.00032 0.00037 -0.00041
F40 0.00982 0.00345 0.00527
F41 0.00178 -0.00245 -0.00316
F42 0.00182 0.00308 0.00226
F43 -0.00238 -0.00145 -0.00114
F44 0.00029 -0.00866 0.00642
F45 -0.00211 -0.00182 0.00159
F46 -0.00247 0.00122 0.00623
Zr1 0.00507 -0.01014 0.00483
Zr2 -0.00312 0.00734 0.01252
In1 -0.00103 0.00228 0.00592
In2 -0.00130 -0.00464 -0.02813
In3 0.00067 0.00060 0.00526
In4 0.00113 -0.00151 0.00485
In5 0.00027 0.00276 -0.01049
In6 0.00052 -0.00076 0.00806
Ta1 0.00893 -0.00162 0.01150
Ta2 -0.05068 -0.04226 -0.08748
Ta3 -0.00062 0.00121 0.00780
Ta4 -0.00477 0.00901 -0.01777

F23 moved by 0.01500 -0.00002 0.00001
F1 0.00210 -0.00502 0.00358
F2 -0.00107 0.00003 0.00296
F3 -0.00028 0.00054 0.00077
F4 -0.00112 -0.00034 0.00096
F5 -0.00003 0.00029 -0.00156
F6 0.00630 0.00230 0.00282
F7 -0.00451 0.00823 -0.00781
F8 -0.01471 -0.00915 -0.00226
F9 -0.00396 0.00298 0.00627
F10 0.00981 0.01132 -0.01299
F11 -0.00039 -0.00243 0.00062
F12 0.03783 0.00274 0.00234
F13 -0.01270 0.00066 0.02040
F14 0.00095 0.00001 0.00098
F15 0.00464 0.00290 0.00144
F16 0.00097 -0.00165 -0.00631
F17 0.00266 0.00227 0.00013
F18 -0.00031 -0.00012 0.00194
F19 0.00258 0.00418 -0.00329
F20 0.00030 0.00052 0.00051
F21 0.00179 0.00032 0.00189
F22 -0.00690 -0.00612 -0.00729
F23 -0.12399 0.07845 0.01340
F24 -0.00021 -0.00016 0.00006
F25 -0.00176 0.00405 -0.00183
F26 -0.00059 -0.00240 -0.00216
F27 -0.00065 0.00150 -0.00123
F28 0.00112 0.00053 -0.00065
F29 -0.00134 0.00093 -0.00131
F30 0.00045 -0.00154 -0.00441
F31 -0.00063 -0.00213 -0.00240
F32 -0.00071 0.00097 0.00454
F33 -0.00162 0.00088 -0.00018
F34 0.00096 -0.00016 -0.00245
F35 -0.00014 -0.00786 0.00421
F36 0.00025 -0.00178 -0.00036
F37 0.00123 -0.01599 -0.00279
F38 0.00522 0.00175 -0.00293
F39 0.00061 0.00009 0.00104
F40 0.00831 0.00350 0.00321
F41 0.00548 -0.00540 -0.00450
F42 0.00054 -0.00005 0.00114
F43 -0.00409 -0.00105 0.00004
F44 -0.00006 -0.00217 0.00350
F45 -0.00113 0.00001 0.00089
F46 0.00022 -0.00115 0.00281
Zr1 -0.00239 0.00366 -0.00607
Zr2 0.01147 -0.00449 -0.00496
In1 -0.00084 0.00099 0.00025
In2 0.07147 -0.05724 -0.00868
In3 0.00137 -0.00078 -0.00181
In4 0.00137 -0.00042 0.00071
In5 0.00120 0.00413 -0.00432
In6 -0.00032 0.00078 0.00468
Ta1 0.00895 0.00233 0.00079
Ta2 0.00169 -0.00224 0.00092
Ta3 -0.00091 -0.00210 0.00332
Ta4 -0.00444 -0.00987 0.00147

F23 moved by -0.01500 0.00002 -0.00001
F1 0.00221 -0.00595 0.00491
F2 -0.00173 0.00051 0.00451
F3 -0.00003 0.00014 0.00105
F4 -0.00110 -0.00015 0.00120
F5 -0.00033 0.00010 -0.00051
F6 0.00700 0.00268 0.00401
F7 -0.00434 0.00778 -0.00699
F8 -0.01452 -0.00907 -0.00170
F9 -0.00446 0.00248 0.00781
F10 -0.01110 -0.00724 0.01003
F11 -0.00033 0.00066 -0.00107
F12 -0.03736 -0.00609 -0.00531
F13 0.01043 0.00273 -0.01870
F14 -0.00218 0.00009 -0.00127
F15 0.00590 0.00387 0.00131
F16 0.00035 -0.00126 -0.00453
F17 -0.00218 -0.00284 -0.00493
F18 0.00056 -0.00006 0.00026
F19 0.00075 -0.00474 0.00223
F20 -0.00038 -0.00006 -0.00058
F21 0.00221 0.00012 0.00239
F22 0.00332 0.00445 0.00670
F23 0.11761 -0.07385 -0.01201
F24 -0.00081 0.00021 0.00112
F25 -0.00154 0.00368 -0.00112
F26 -0.00003 -0.00139 -0.00078
F27 -0.00092 0.00003 0.00090
F28 0.00065 0.00139 0.00083
F29 -0.00088 0.00150 -0.00029
F30 0.00053 -0.00120 -0.00294
F31 -0.00070 -0.00246 -0.00161
F32 -0.00061 0.00151 0.00566
F33 -0.00108 0.00275 -0.00129
F34 0.00336 -0.00336 -0.00431
F35 0.00110 0.00677 -0.00328
F36 -0.00112 0.00119 -0.00043
F37 -0.00147 0.01767 0.00131
F38 0.00493 0.00177 -0.00235
F39 0.00074 -0.00039 0.00206
F40 0.00914 0.00296 0.00377
F41 -0.00461 0.00375 0.00301
F42 0.00112 0.00213 0.00020
F43 0.00236 0.00132 0.00241
F44 -0.00009 -0.00473 0.00449
F45 -0.00397 -0.00179 -0.00218
F46 -0.00056 0.00024 0.00157
Zr1 0.00209 -0.00406 0.00311
Zr2 -0.01305 0.00638 0.00746
In1 -0.00026 0.00198 -0.00316
In2 -0.06183 0.05480 0.00883
In3 -0.00063 0.00266 -0.00220
In4 0.00118 -0.00151 -0.00242
In5 -0.00195 -0.00500 0.00462
In6 0.00178 -0.00289 -0.00126
Ta1 0.00889 0.00236 -0.00513
Ta2 -0.00774 -0.00615 0.00060
Ta3 -0.00075 -0.00208 -0.00135
Ta4 -0.00362 0.00565 -0.00465

F23 moved by 0.00076 0.01498 0.00001
F1 0.00222 -0.00604 0.00485
F2 -0.00167 0.00042 0.00437
F3 -0.00009 0.00011 0.00065
F4 -0.00109 0.00011 0.00088
F5 -0.00025 0.00006 -0.00074
F6 0.00694 0.00262 0.00393
F7 -0.00430 0.00767 -0.00685
F8 -0.01460 -0.00924 -0.00171
F9 -0.00367 0.00219 0.00608
F10 0.00014 -0.00346 -0.00079
F11 -0.00016 0.00116 -0.00118
F12 -0.00548 -0.01015 -0.00553
F13 -0.00184 -0.00418 -0.02641
F14 -0.00059 0.00174 -0.00206
F15 0.00644 0.00489 0.00194
F16 0.00039 -0.00154 -0.00464
F17 0.00212 0.00245 0.00080
F18 0.00057 0.00013 -0.00017
F19 0.00081 -0.00658 0.00280
F20 -0.00051 0.00010 -0.00093
F21 0.00250 -0.00063 0.00330
F22 0.00124 0.00667 0.01048
F23 0.06785 -0.09631 0.00053
F24 -0.00066 0.00018 0.00082
F25 -0.00169 0.00396 -0.00148
F26 -0.00009 -0.00147 -0.00095
F27 -0.00087 -0.00002 0.00080
F28 0.00064 0.00141 0.00083
F29 -0.00101 0.00138 -0.00056
F30 0.00050 -0.00102 -0.00332
F31 -0.00061 -0.00215 -0.00178
F32 -0.00116 0.00204 0.00695
F33 -0.00125 0.00481 -0.00183
F34 0.00423 0.00056 -0.00686
F35 -0.00149 0.01060 -0.00485
F36 -0.00196 0.00269 0.00020
F37 -0.01280 0.02863 0.00846
F38 0.00509 0.00186 -0.00259
F39 0.00072 -0.00016 0.00172
F40 0.00864 0.00269 0.00283
F41 -0.00153 0.00182 0.00160
F42 0.00213 0.00429 0.00129
F43 0.00110 0.00059 0.00439
F44 -0.00010 -0.00281 0.00322
F45 -0.00345 -0.00079 -0.00218
F46 -0.00112 0.00190 0.00199
Zr1 0.00274 -0.01014 0.00424
Zr2 -0.00301 0.03043 0.00124
In1 -0.00028 0.00193 -0.00252
In2 -0.04517 0.04963 0.00592
In3 -0.00069 0.00247 -0.00084
In4 0.00122 -0.00153 -0.00184
In5 -0.00096 -0.01277 0.00410
In6 0.00098 -0.00289 -0.00153
Ta1 0.00888 0.00314 -0.00500
Ta2 -0.00716 -0.01121 -0.00711
Ta3 -0.00085 -0.00284 0.00018
Ta4 -0.00591 0.00064 0.00489

F23 moved by -0.00076 -0.01498 -0.00001
F1 0.00209 -0.00493 0.00363
F2 -0.00113 0.00012 0.00309
F3 -0.00022 0.00058 0.00118
F4 -0.00114 -0.00060 0.00128
F5 -0.00010 0.00033 -0.00133
F6 0.00636 0.00236 0.00289
F7 -0.00455 0.00834 -0.00795
F8 -0.01464 -0.00898 -0.00225
F9 -0.00475 0.00325 0.00801
F10 -0.00169 0.00728 -0.00174
F11 -0.00057 -0.00295 0.00075
F12 0.00632 0.00656 0.00194
F13 -0.00012 0.00779 0.02844
F14 -0.00062 -0.00157 0.00177
F15 0.00408 0.00188 0.00081
F16 0.00094 -0.00137 -0.00620
F17 -0.00171 -0.00296 -0.00558
F18 -0.00033 -0.00029 0.00239
F19 0.00251 0.00599 -0.00385
F20 0.00044 0.00036 0.00087
F21 0.00149 0.00109 0.00097
F22 -0.00476 -0.00848 -0.01128
F23 -0.07177 0.09685 0.00090
F24 -0.00036 -0.00014 0.00035
F25 -0.00161 0.00377 -0.00147
F26 -0.00053 -0.00233 -0.00199
F27 -0.00070 0.00155 -0.00114
F28 0.00113 0.00050 -0.00066
F29 -0.00121 0.00105 -0.00104
F30 0.00047 -0.00172 -0.00403
F31 -0.00072 -0.00243 -0.00222
F32 -0.00016 0.00045 0.00323
F33 -0.00146 -0.00118 0.00035
F34 0.00017 -0.00402 0.00000
F35 0.00253 -0.01187 0.00585
F36 0.00109 -0.00326 -0.00098
F37 0.01189 -0.02613 -0.00950
F38 0.00506 0.00167 -0.00269
F39 0.00063 -0.00014 0.00138
F40 0.00883 0.00377 0.00414
F41 0.00246 -0.00350 -0.00313
F42 -0.00046 -0.00222 0.00006
F43 -0.00289 -0.00037 -0.00193
F44 -0.00005 -0.00412 0.00477
F45 -0.00168 -0.00103 0.00087
F46 0.00078 -0.00282 0.00239
Zr1 -0.00310 0.00972 -0.00727
Zr2 0.00164 -0.02857 0.00083
In1 -0.00082 0.00104 -0.00038
In2 0.05227 -0.04840 -0.00571
In3 0.00143 -0.00062 -0.00319
In4 0.00133 -0.00040 0.00012
In5 0.00022 0.01186 -0.00375
In6 0.00047 0.00081 0.00497
Ta1 0.00896 0.00155 0.00068
Ta2 0.00122 0.00282 0.00867
Ta3 -0.00081 -0.00134 0.00180
Ta4 -0.00224 -0.00463 -0.00811

F23 moved by 0.00245 0.00241 0.01460
F1 0.00235 -0.00704 0.00645
F2 -0.00264 0.00133 0.00656
F3 0.00063 -0.00003 0.00357
F4 -0.00117 -0.00077 0.00215
F5 -0.00082 0.00015 0.00103
F6 0.00790 0.00323 0.00549
F7 -0.00413 0.00728 -0.00592
F8 -0.01423 -0.00895 -0.00095
F9 -0.00462 0.00235 0.00859
F10 -0.00692 -0.00543 0.00468
F11 -0.00016 0.00210 -0.00209
F12 -0.00843 -0.00716 -0.01219
F13 0.01307 -0.02413 0.03598
F14 -0.00068 -0.00026 -0.00370
F15 0.00679 0.00533 0.00196
F16 -0.00043 -0.00077 -0.00238
F17 0.00301 0.00393 -0.00153
F18 0.00144 -0.00244 -0.00078
F19 -0.00047 -0.00884 0.00563
F20 -0.00075 -0.00099 -0.00138
F21 0.00240 0.00066 0.00356
F22 0.00074 0.01154 0.01077
F23 0.00571 -0.00488 -0.15331
F24 -0.00155 0.00052 0.00244
F25 -0.00119 0.00308 -0.00018
F26 0.00044 -0.00071 0.00042
F27 -0.00099 -0.00063 0.00265
F28 0.00015 0.00210 0.00224
F29 -0.00030 0.00205 0.00094
F30 0.00062 -0.00077 -0.00100
F31 -0.00077 -0.00288 -0.00052
F32 -0.00144 0.00241 0.00784
F33 -0.00122 0.00497 -0.00315
F34 0.00375 -0.00499 -0.00632
F35 -0.00081 0.00451 -0.00584
F36 -0.00075 0.00091 -0.00188
F37 -0.00554 0.02010 -0.00881
F38 0.00464 0.00177 -0.00163
F39 0.00091 -0.00124 0.00370
F40 0.00719 0.00130 0.00464
F41 -0.00814 0.00966 0.00768
F42 0.00031 0.00151 -0.00159
F43 0.00385 0.00426 0.00564
F44 0.00011 -0.00560 0.00496
F45 -0.00446 -0.00338 -0.00339
F46 0.00014 0.00019 -0.00084
Zr1 0.00015 -0.00170 0.00987
Zr2 -0.01169 0.01209 0.09239
In1 -0.00007 0.00214 -0.00830
In2 0.01815 -0.00794 0.02576
In3 0.00060 0.00720 -0.00640
In4 0.00118 -0.00187 -0.00612
In5 -0.00194 -0.00417 0.01208
In6 0.00235 -0.00601 -0.00577
Ta1 0.00874 0.00216 -0.01257
Ta2 -0.00857 -0.01685 -0.00748
Ta3 -0.00074 -0.00172 -0.00749
Ta4 -0.00165 0.01130 -0.00614

F23 moved by -0.00245 -0.00241 -0.01460
F1 0.00196 -0.00394 0.00206
F2 -0.00017 -0.00079 0.00093
F3 -0.00093 0.00070 -0.00172
F4 -0.00105 0.00028 0.00001
F5 0.00046 0.00023 -0.00308
F6 0.00542 0.00176 0.00135
F7 -0.00472 0.00872 -0.00887
F8 -0.01500 -0.00928 -0.00300
F9 -0.00381 0.00310 0.00552
F10 0.00543 0.00924 -0.00717
F11 -0.00057 -0.00381 0.00159
F12 0.00898 0.00343 0.00834
F13 -0.01456 0.02644 -0.03300
F14 -0.00053 0.00045 0.00334
F15 0.00375 0.00145 0.00080
F16 0.00175 -0.00214 -0.00843
F17 -0.00258 -0.00444 -0.00318
F18 -0.00116 0.00222 0.00293
F19 0.00378 0.00807 -0.00658
F20 0.00066 0.00143 0.00126
F21 0.00160 -0.00023 0.00074
F22 -0.00415 -0.01346 -0.01148
F23 -0.00436 0.00410 0.14748
F24 0.00052 -0.00047 -0.00125
F25 -0.00210 0.00464 -0.00277
F26 -0.00105 -0.00307 -0.00334
F27 -0.00059 0.00214 -0.00295
F28 0.00162 -0.00017 -0.00204
F29 -0.00191 0.00039 -0.00252
F30 0.00036 -0.00197 -0.00631
F31 -0.00056 -0.00171 -0.00348
F32 0.00011 0.00008 0.00238
F33 -0.00148 -0.00135 0.00169
F34 0.00061 0.00145 -0.00045
F35 0.00179 -0.00539 0.00667
F36 -0.00012 -0.00148 0.00107
F37 0.00511 -0.01831 0.00708
F38 0.00551 0.00176 -0.00364
F39 0.00044 0.00093 -0.00058
F40 0.01031 0.00519 0.00233
F41 0.00877 -0.01098 -0.00893
F42 0.00136 0.00059 0.00291
F43 -0.00553 -0.00396 -0.00314
F44 -0.00025 -0.00134 0.00305
F45 -0.00066 0.00157 0.00210
F46 -0.00049 -0.00109 0.00521
Zr1 -0.00047 0.00118 -0.01261
Zr2 0.00762 -0.00863 -0.08345
In1 -0.00103 0.00085 0.00533
In2 -0.01424 0.01060 -0.02553
In3 0.00015 -0.00522 0.00237
In4 0.00136 -0.00008 0.00436
In5 0.00118 0.00326 -0.01172
In6 -0.00083 0.00382 0.00912
Ta1 0.00910 0.00253 0.00814
Ta2 0.00261 0.00846 0.00889
Ta3 -0.00091 -0.00247 0.00939
Ta4 -0.00651 -0.01534 0.00279

F24 moved by 0.01500 -0.00002 0.00001
F1 0.00287 -0.01503 0.01065
F2 -0.00102 -0.00093 0.00451
F3 0.00076 0.00089 0.00280
F4 0.00569 0.00614 -0.00978
F5 -0.00208 0.00422 -0.00033
F6 0.00597 0.00098 0.00400
F7 -0.00353 0.00522 -0.00644
F8 -0.01412 -0.00934 -0.00133
F9 -0.00377 0.00299 0.00621
F10 -0.00080 0.00311 -0.00264
F11 -0.00010 -0.00004 -0.00216
F12 -0.00011 -0.00196 -0.00263
F13 -0.00090 0.00171 0.00043
F14 -0.00057 0.00065 -0.00102
F15 0.00496 0.00278 0.00086
F16 0.00026 -0.00139 -0.00431
F17 0.00085 -0.00070 -0.00366
F18 0.00102 -0.00008 -0.00065
F19 0.00181 0.00014 -0.00107
F20 -0.00082 0.00041 -0.00147
F21 0.00204 0.00012 0.00200
F22 -0.00231 -0.00123 -0.00122
F23 -0.00042 -0.00011 -0.00038
F24 -0.13123 0.05446 0.07534
F25 -0.00493 0.01331 -0.01092
F26 -0.00848 -0.00597 -0.00589
F27 -0.00091 -0.00111 0.00106
F28 0.00165 -0.00071 -0.00035
F29 0.03766 0.01873 0.00916
F30 -0.00449 -0.00574 -0.01514
F31 -0.00297 -0.01533 -0.00377
F32 -0.00027 0.00033 0.00388
F33 -0.00136 0.00216 -0.00184
F34 0.00290 -0.00226 -0.00494
F35 0.00029 -0.00007 -0.00060
F36 -0.00017 -0.00050 -0.00143
F37 -0.00021 0.00135 -0.00179
F38 0.03089 0.00555 0.00553
F39 0.01939 -0.01485 0.00664
F40 0.00837 0.00345 0.00279
F41 0.00099 -0.00168 -0.00188
F42 0.00025 0.00055 -0.00049
F43 -0.00146 -0.00055 0.00021
F44 -0.00050 -0.00214 0.00262
F45 -0.00319 -0.00130 -0.00196
F46 0.00016 -0.00066 0.00093
Zr1 -0.00075 -0.00060 0.00378
Zr2 -0.00052 0.00138 0.00465
In1 0.00240 0.00788 -0.00960
In2 0.00186 0.00089 0.00322
In3 0.00026 -0.00575 0.00060
In4 0.03219 -0.04010 -0.03108
In5 -0.00051 0.00004 0.00401
In6 0.00099 0.00294 0.00511
Ta1 0.00740 0.01013 -0.00864
Ta2 -0.00300 -0.00194 0.00480
Ta3 0.02525 -0.01609 -0.03039
Ta4 -0.00363 -0.00438 0.00401

F24 moved by -0.01500 0.00002 -0.00001
F1 0.00139 0.00403 -0.00215
F2 -0.00178 0.00148 0.00295
F3 -0.00106 -0.00020 -0.00097
F4 -0.00783 -0.00656 0.01172
F5 0.00168 -0.00389 -0.00170
F6 0.00733 0.00401 0.00282
F7 -0.00533 0.01080 -0.00836
F8 -0.01511 -0.00889 -0.00263
F9 -0.00467 0.00245 0.00788
F10 -0.00071 0.00074 0.00006
F11 -0.00062 -0.00174 0.00173
F12 0.00086 -0.00160 -0.00092
F13 -0.00114 0.00165 0.00146
F14 -0.00065 -0.00051 0.00072
F15 0.00558 0.00400 0.00190
F16 0.00106 -0.00152 -0.00653
F17 -0.00037 0.00023 -0.00108
F18 -0.00076 -0.00011 0.00284
F19 0.00152 -0.00074 0.00003
F20 0.00075 0.00004 0.00140
F21 0.00195 0.00033 0.00228
F22 -0.00119 -0.00045 0.00066
F23 -0.00102 0.00022 0.00179
F24 0.13223 -0.05251 -0.07609
F25 0.00195 -0.00566 0.00782
F26 0.00788 0.00233 0.00307
F27 -0.00066 0.00265 -0.00140
F28 0.00011 0.00265 0.00054
F29 -0.04045 -0.01680 -0.01062
F30 0.00565 0.00313 0.00817
F31 0.00188 0.01069 -0.00035
F32 -0.00105 0.00217 0.00633
F33 -0.00135 0.00147 0.00038
F34 0.00144 -0.00126 -0.00184
F35 0.00072 -0.00097 0.00152
F36 -0.00070 -0.00008 0.00064
F37 -0.00018 0.00024 0.00028
F38 -0.02074 -0.00199 -0.01065
F39 -0.01859 0.01512 -0.00364
F40 0.00911 0.00301 0.00419
F41 -0.00018 0.00011 0.00047
F42 0.00143 0.00153 0.00184
F43 -0.00030 0.00081 0.00225
F44 0.00036 -0.00480 0.00538
F45 -0.00192 -0.00051 0.00068
F46 -0.00050 -0.00025 0.00345
Zr1 0.00042 0.00019 -0.00676
Zr2 -0.00080 0.00033 -0.00246
In1 -0.00360 -0.00487 0.00673
In2 0.00237 0.00160 -0.00281
In3 0.00054 0.00763 -0.00464
In4 -0.02767 0.03498 0.02757
In5 -0.00023 -0.00094 -0.00372
In6 0.00045 -0.00511 -0.00176
Ta1 0.01046 -0.00546 0.00432
Ta2 -0.00300 -0.00649 -0.00333
Ta3 -0.03046 0.01294 0.03583
Ta4 -0.00451 0.00033 -0.00728

F24 moved by 0.00076 0.01498 0.00001
F1 0.00062 0.00711 -0.00274
F2 -0.00252 0.00285 0.00438
F3 -0.00077 0.00038 -0.00097
F4 -0.00318 -0.00725 0.00558
F5 0.00289 0.00695 -0.00882
F6 0.00872 0.00570 0.00417
F7 -0.00562 0.01187 -0.00812
F8 -0.01436 -0.00777 -0.00254
F9 -0.00420 0.00242 0.00703
F10 -0.00077 0.00157 -0.00085
F11 -0.00042 -0.00271 0.00225
F12 0.00063 -0.00157 -0.00142
F13 -0.00113 0.00195 0.00091
F14 -0.00073 -0.00029 0.00010
F15 0.00544 0.00369 0.00170
F16 0.00068 -0.00082 -0.00591
F17 -0.00011 0.00009 -0.00167
F18 0.00012 -0.00061 0.00136
F19 0.00169 0.00063 -0.00155
F20 -0.00019 -0.00070 -0.00045
F21 0.00188 0.00059 0.00209
F22 -0.00140 -0.00054 0.00023
F23 -0.00088 0.00021 0.00115
F24 0.04479 -0.12893 -0.03471
F25 0.00717 -0.00014 -0.01884
F26 0.00789 0.01046 0.01288
F27 -0.00074 0.00487 -0.00202
F28 0.00031 0.00261 0.00121
F29 0.00288 -0.00245 -0.00893
F30 0.00186 -0.00013 -0.00037
F31 -0.01232 0.02509 0.01492
F32 -0.00109 0.00194 0.00638
F33 -0.00134 0.00149 -0.00010
F34 0.00193 -0.00167 -0.00284
F35 0.00062 -0.00077 0.00090
F36 -0.00050 -0.00044 0.00014
F37 -0.00021 0.00068 -0.00029
F38 -0.00003 -0.00013 -0.00239
F39 -0.01199 0.00580 0.00061
F40 0.00857 0.00306 0.00340
F41 -0.00039 0.00056 0.00072
F42 0.00108 0.00109 0.00127
F43 -0.00028 0.00098 0.00218
F44 0.00006 -0.00449 0.00479
F45 -0.00237 -0.00086 -0.00019
F46 -0.00029 -0.00045 0.00276
Zr1 0.00024 0.00179 -0.00364
Zr2 -0.00086 -0.00124 -0.00031
In1 0.00161 -0.01150 0.00532
In2 0.00223 0.00115 -0.00094
In3 -0.00100 0.00574 0.00223
In4 -0.04291 0.05629 0.02795
In5 -0.00033 -0.00037 -0.00163
In6 -0.00073 -0.00701 -0.00365
Ta1 0.01005 -0.01217 0.00199
Ta2 -0.00269 -0.00592 -0.00199
Ta3 0.00629 0.03140 0.00057
Ta4 -0.00392 -0.00008 -0.00327

F24 moved by -0.00076 -0.01498 -0.00001
F1 0.00372 -0.01830 0.01134
F2 -0.00029 -0.00232 0.00310
F3 0.00047 0.00029 0.00281
F4 0.00098 0.00680 -0.00345
F5 -0.00315 -0.00633 0.00655
F6 0.00459 -0.00072 0.00267
F7 -0.00322 0.00410 -0.00666
F8 -0.01486 -0.01044 -0.00142
F9 -0.00422 0.00303 0.00705
F10 -0.00075 0.00231 -0.00175
F11 -0.00030 0.00097 -0.00273
F12 0.00011 -0.00200 -0.00214
F13 -0.00090 0.00140 0.00097
F14 -0.00049 0.00044 -0.00041
F15 0.00509 0.00308 0.00106
F16 0.00063 -0.00208 -0.00490
F17 0.00061 -0.00057 -0.00309
F18 0.00014 0.00042 0.00082
F19 0.00164 -0.00121 0.00049
F20 0.00011 0.00115 0.00036
F21 0.00212 -0.00015 0.00219
F22 -0.00211 -0.00115 -0.00081
F23 -0.00055 -0.00010 0.00023
F24 -0.04858 0.13035 0.03780
F25 -0.01048 0.00799 0.01605
F26 -0.00869 -0.01451 -0.01617
F27 -0.00083 -0.00336 0.00169
F28 0.00145 -0.00067 -0.00101
F29 -0.00509 0.00500 0.00746
F30 -0.00096 -0.00264 -0.00709
F31 0.01061 -0.02878 -0.01815
F32 -0.00023 0.00054 0.00382
F33 -0.00136 0.00214 -0.00139
F34 0.00243 -0.00186 -0.00397
F35 0.00038 -0.00026 0.00000
F36 -0.00037 -0.00015 -0.00094
F37 -0.00018 0.00093 -0.00124
F38 0.01024 0.00367 -0.00290
F39 0.01311 -0.00613 0.00254
F40 0.00890 0.00341 0.00357
F41 0.00122 -0.00216 -0.00217
F42 0.00058 0.00099 0.00005
F43 -0.00148 -0.00073 0.00026
F44 -0.00021 -0.00242 0.00318
F45 -0.00275 -0.00095 -0.00112
F46 -0.00005 -0.00046 0.00161
Zr1 -0.00058 -0.00221 0.00075
Zr2 -0.00047 0.00297 0.00258
In1 -0.00267 0.01448 -0.00826
In2 0.00200 0.00134 0.00141
In3 0.00174 -0.00381 -0.00625
In4 0.04870 -0.06065 -0.03189
In5 -0.00041 -0.00052 0.00199
In6 0.00223 0.00492 0.00711
Ta1 0.00775 0.01693 -0.00645
Ta2 -0.00330 -0.00245 0.00350
Ta3 -0.00780 -0.03553 0.00120
Ta4 -0.00421 -0.00403 0.00012

F24 moved by 0.00245 0.00241 0.01460
F1 0.00172 0.00099 -0.00220
F2 -0.00100 0.00046 0.00141
F3 -0.00084 -0.00061 -0.00074
F4 -0.00721 -0.00513 0.00860
F5 0.00022 -0.00588 -0.00249
F6 0.00687 0.00372 0.00186
F7 -0.00535 0.01108 -0.00862
F8 -0.01516 -0.00914 -0.00289
F9 -0.00519 0.00251 0.00919
F10 -0.00070 -0.00003 0.00100
F11 -0.00051 -0.00233 0.00292
F12 0.00117 -0.00150 -0.00036
F13 -0.00121 0.00163 0.00186
F14 -0.00067 -0.00084 0.00129
F15 0.00573 0.00409 0.00213
F16 0.00127 -0.00188 -0.00685
F17 -0.00070 0.00041 -0.00036
F18 -0.00089 -0.00001 0.00322
F19 0.00144 -0.00109 0.00052
F20 0.00068 0.00001 0.00263
F21 0.00207 0.00002 0.00262
F22 -0.00094 -0.00034 0.00119
F23 -0.00121 0.00031 0.00250
F24 0.06125 -0.05128 -0.12037
F25 -0.01428 -0.01290 0.02285
F26 0.00767 0.01461 0.01123
F27 -0.00056 0.00358 -0.00218
F28 0.00069 0.00258 -0.00010
F29 -0.00621 -0.00482 -0.01513
F30 0.00339 0.00174 0.00322
F31 -0.00757 0.02347 0.00031
F32 -0.00133 0.00223 0.00686
F33 -0.00133 0.00117 0.00093
F34 0.00087 -0.00081 -0.00074
F35 0.00086 -0.00121 0.00208
F36 -0.00089 0.00005 0.00121
F37 -0.00017 -0.00014 0.00093
F38 -0.00272 0.00096 -0.00047
F39 0.00121 0.00053 -0.00947
F40 0.00940 0.00304 0.00479
F41 -0.00071 0.00072 0.00136
F42 0.00179 0.00185 0.00252
F43 0.00000 0.00108 0.00273
F44 0.00034 -0.00511 0.00616
F45 -0.00136 -0.00009 0.00153
F46 -0.00069 -0.00011 0.00414
Zr1 0.00034 0.00031 -0.00998
Zr2 -0.00081 0.00020 -0.00480
In1 -0.00229 -0.00018 0.01144
In2 0.00251 0.00188 -0.00471
In3 0.00123 0.00813 -0.00594
In4 -0.01661 0.02103 0.02558
In5 -0.00013 -0.00134 -0.00583
In6 -0.00126 -0.00756 -0.00396
Ta1 0.00973 -0.00345 0.00665
Ta2 -0.00308 -0.00638 -0.00552
Ta3 -0.01436 0.00921 0.06622
Ta4 -0.00458 0.00057 -0.01195

F24 moved by -0.00245 -0.00241 -0.01460
F1 0.00259 -0.01187 0.01065
F2 -0.00181 0.00008 0.00605
F3 0.00054 0.00129 0.00259
F4 0.00510 0.00466 -0.00651
F5 -0.00057 0.00629 0.00047
F6 0.00644 0.00128 0.00497
F7 -0.00350 0.00495 -0.00618
F8 -0.01408 -0.00908 -0.00108
F9 -0.00324 0.00293 0.00490
F10 -0.00082 0.00389 -0.00359
F11 -0.00022 0.00057 -0.00338
F12 -0.00042 -0.00207 -0.00319
F13 -0.00083 0.00172 0.00003
F14 -0.00055 0.00099 -0.00160
F15 0.00480 0.00269 0.00063
F16 0.00005 -0.00103 -0.00400
F17 0.00119 -0.00090 -0.00440
F18 0.00114 -0.00018 -0.00103
F19 0.00189 0.00049 -0.00156
F20 -0.00076 0.00045 -0.00272
F21 0.00192 0.00042 0.00165
F22 -0.00258 -0.00135 -0.00176
F23 -0.00022 -0.00020 -0.00110
F24 -0.06040 0.05183 0.11878
F25 0.01063 0.02000 -0.02517
F26 -0.00838 -0.01877 -0.01437
F27 -0.00101 -0.00207 0.00186
F28 0.00106 -0.00064 0.00031
F29 0.00413 0.00729 0.01349
F30 -0.00243 -0.00449 -0.01058
F31 0.00609 -0.02754 -0.00432
F32 0.00001 0.00026 0.00333
F33 -0.00137 0.00247 -0.00241
F34 0.00348 -0.00271 -0.00604
F35 0.00015 0.00018 -0.00117
F36 0.00002 -0.00063 -0.00201
F37 -0.00022 0.00174 -0.00245
F38 0.01270 0.00257 -0.00463
F39 0.00025 -0.00094 0.01255
F40 0.00808 0.00343 0.00219
F41 0.00153 -0.00230 -0.00279
F42 -0.00013 0.00024 -0.00118
F43 -0.00176 -0.00082 -0.00027
F44 -0.00049 -0.00181 0.00184
F45 -0.00375 -0.00172 -0.00282
F46 0.00034 -0.00080 0.00023
Zr1 -0.00067 -0.00073 0.00706
Zr2 -0.00052 0.00152 0.00702
In1 0.00119 0.00322 -0.01437
In2 0.00171 0.00061 0.00516
In3 -0.00050 -0.00626 0.00188
In4 0.02015 -0.02389 -0.02745
In5 -0.00061 0.00044 0.00616
In6 0.00276 0.00546 0.00736
Ta1 0.00812 0.00807 -0.01094
Ta2 -0.00292 -0.00203 0.00703
Ta3 0.01024 -0.01257 -0.06187
Ta4 -0.00356 -0.00464 0.00870

F25 moved by 0.01500 -0.00002 0.00001
F1 0.00513 -0.01027 0.00116
F2 -0.00018 -0.00164 0.00235
F3 0.00006 0.00003 0.00198
F4 -0.00054 -0.00034 0.00208
F5 -0.00038 0.00038 -0.00027
F6 0.00507 0.00033 0.00234
F7 -0.00366 0.00573 -0.00724
F8 -0.01456 -0.00956 -0.00216
F9 -0.00180 0.00330 0.00644
F10 -0.00057 0.00106 -0.00035
F11 -0.00043 -0.00089 -0.00001
F12 0.00057 -0.00178 -0.00139
F13 -0.00103 0.00157 0.00129
F14 -0.00059 -0.00004 0.00011
F15 0.00516 0.00303 0.00113
F16 0.00178 -0.00356 -0.00676
F17 0.00031 -0.00047 -0.00240
F18 -0.00018 0.00013 0.00165
F19 0.00162 -0.00074 0.00008
F20 0.00021 0.00046 0.00053
F21 0.00221 -0.00061 0.00246
F22 -0.00194 -0.00115 -0.00030
F23 -0.00083 0.00002 0.00119
F24 -0.00407 0.00900 -0.01300
F25 -0.11321 0.13879 -0.05862
F26 -0.00075 -0.00197 -0.00194
F27 -0.00088 0.00013 0.00005
F28 0.00097 0.00150 0.00039
F29 0.01810 0.00524 0.02256
F30 -0.00276 -0.01371 -0.01457
F31 -0.00999 -0.01130 -0.00016
F32 -0.00053 0.00053 0.00428
F33 -0.00141 0.00192 -0.00084
F34 0.00174 -0.00112 -0.00237
F35 0.00054 -0.00063 0.00071
F36 -0.00054 -0.00016 -0.00013
F37 -0.00019 0.00051 -0.00030
F38 0.01976 0.00116 -0.00416
F39 0.00411 -0.00462 0.01176
F40 0.01005 0.00332 0.00678
F41 0.00030 -0.00074 -0.00044
F42 0.00103 0.00130 0.00104
F43 -0.00073 0.00020 0.00154
F44 0.00041 -0.00247 0.00485
F45 -0.00172 -0.00019 0.00020
F46 -0.00026 -0.00029 0.00249
Zr1 -0.00004 -0.00061 -0.00294
Zr2 -0.00073 0.00128 -0.00055
In1 0.00053 0.00652 -0.00421
In2 0.00218 0.00188 -0.00087
In3 -0.00021 0.00089 -0.00405
In4 -0.00684 -0.00299 0.00399
In5 -0.00027 -0.00127 -0.00097
In6 0.00102 -0.00089 0.00122
Ta1 0.00653 0.01294 0.00079
Ta2 -0.00308 -0.00181 0.00176
Ta3 0.09436 -0.12347 0.05039
Ta4 -0.00886 -0.00385 -0.00864

F25 moved by -0.01500 0.00002 -0.00001
F1 -0.00080 -0.00080 0.00728
F2 -0.00262 0.00217 0.00511
F3 -0.00037 0.00065 -0.00014
F4 -0.00169 -0.00015 0.00007
F5 0.00002 0.00000 -0.00180
F6 0.00824 0.00465 0.00448
F7 -0.00518 0.01027 -0.00756
F8 -0.01465 -0.00867 -0.00181
F9 -0.00663 0.00214 0.00771
F10 -0.00095 0.00280 -0.00223
F11 -0.00030 -0.00087 -0.00045
F12 0.00018 -0.00179 -0.00216
F13 -0.00101 0.00178 0.00060
F14 -0.00063 0.00019 -0.00041
F15 0.00538 0.00374 0.00162
F16 -0.00046 0.00063 -0.00408
F17 0.00018 -0.00001 -0.00236
F18 0.00044 -0.00031 0.00055
F19 0.00171 0.00015 -0.00112
F20 -0.00029 -0.00001 -0.00061
F21 0.00179 0.00105 0.00182
F22 -0.00158 -0.00054 -0.00028
F23 -0.00060 0.00009 0.00020
F24 0.00281 -0.00901 0.01432
F25 0.11061 -0.13587 0.05845
F26 0.00013 -0.00181 -0.00099
F27 -0.00069 0.00139 -0.00038
F28 0.00081 0.00042 -0.00022
F29 -0.02060 -0.00282 -0.02477
F30 0.00395 0.01082 0.00722
F31 0.00881 0.00686 -0.00384
F32 -0.00079 0.00196 0.00592
F33 -0.00130 0.00172 -0.00064
F34 0.00261 -0.00239 -0.00441
F35 0.00047 -0.00041 0.00019
F36 -0.00033 -0.00042 -0.00067
F37 -0.00020 0.00109 -0.00122
F38 -0.00939 0.00262 -0.00121
F39 -0.00280 0.00426 -0.00857
F40 0.00740 0.00314 0.00020
F41 0.00052 -0.00084 -0.00099
F42 0.00063 0.00078 0.00030
F43 -0.00103 0.00006 0.00091
F44 -0.00055 -0.00444 0.00317
F45 -0.00339 -0.00161 -0.00150
F46 -0.00008 -0.00062 0.00189
Zr1 -0.00029 0.00019 0.00001
Zr2 -0.00060 0.00044 0.00277
In1 -0.00161 -0.00351 0.00132
In2 0.00205 0.00061 0.00131
In3 0.00095 0.00102 0.00000
In4 0.00941 0.00100 -0.00565
In5 -0.00047 0.00037 0.00128
In6 0.00046 -0.00124 0.00219
Ta1 0.01127 -0.00819 -0.00515
Ta2 -0.00291 -0.00657 -0.00026
Ta3 -0.09674 0.12406 -0.05077
Ta4 0.00070 -0.00024 0.00532

F25 moved by 0.00076 0.01498 0.00001
F1 -0.00223 0.00032 0.00861
F2 -0.00381 0.00450 0.00690
F3 -0.00062 0.00112 -0.00122
F4 -0.00126 -0.00178 0.00069
F5 0.00039 0.00078 -0.00277
F6 0.00997 0.00677 0.00614
F7 -0.00601 0.01363 -0.00824
F8 -0.01091 -0.00488 -0.00118
F9 -0.00207 0.00098 0.00266
F10 -0.00097 0.00305 -0.00282
F11 -0.00034 -0.00111 -0.00038
F12 0.00008 -0.00176 -0.00240
F13 -0.00102 0.00193 0.00035
F14 -0.00065 0.00030 -0.00062
F15 0.00581 0.00465 0.00200
F16 -0.00149 0.00254 -0.00339
F17 0.00011 0.00031 -0.00233
F18 0.00062 -0.00051 0.00022
F19 0.00173 0.00065 -0.00169
F20 -0.00043 -0.00026 -0.00121
F21 0.00129 0.00260 0.00090
F22 -0.00136 -0.00014 -0.00026
F23 -0.00053 0.00014 -0.00013
F24 0.00882 -0.00417 -0.01782
F25 0.13502 -0.29208 0.09765
F26 -0.00054 -0.00289 -0.00110
F27 -0.00068 0.00219 -0.00037
F28 0.00049 0.00091 0.00093
F29 0.00212 -0.01050 0.00270
F30 -0.01247 0.02925 0.02002
F31 0.00465 0.00812 -0.00461
F32 -0.00103 0.00298 0.00661
F33 -0.00134 0.00196 -0.00053
F34 0.00329 -0.00332 -0.00539
F35 0.00046 -0.00029 0.00004
F36 -0.00025 -0.00056 -0.00080
F37 -0.00020 0.00123 -0.00145
F38 -0.01123 -0.00482 0.00387
F39 -0.00267 0.01043 -0.01856
F40 0.00538 0.00191 -0.00194
F41 0.00055 -0.00078 -0.00100
F42 0.00050 0.00057 0.00010
F43 -0.00101 0.00015 0.00094
F44 0.00020 -0.00757 0.00554
F45 -0.00396 -0.00246 -0.00205
F46 -0.00004 -0.00073 0.00180
Zr1 -0.00028 0.00069 0.00091
Zr2 -0.00063 -0.00017 0.00371
In1 -0.00253 -0.01051 0.00223
In2 0.00201 0.00003 0.00210
In3 0.00098 0.00137 0.00227
In4 0.00239 0.00908 -0.00669
In5 -0.00053 0.00111 0.00163
In6 0.00091 -0.00143 0.00149
Ta1 0.00982 -0.02031 -0.00827
Ta2 -0.00282 -0.01124 -0.00076
Ta3 -0.12117 0.25946 -0.09132
Ta4 -0.00052 0.00855 0.00827

F25 moved by -0.00076 -0.01498 -0.00001
F1 0.00664 -0.01133 -0.00025
F2 0.00102 -0.00396 0.00056
F3 0.00031 -0.00044 0.00302
F4 -0.00097 0.00126 0.00150
F5 -0.00074 -0.00040 0.00069
F6 0.00333 -0.00179 0.00067
F7 -0.00283 0.00236 -0.00655
F8 -0.01837 -0.01339 -0.00279
F9 -0.00634 0.00449 0.01140
F10 -0.00055 0.00084 0.00020
F11 -0.00039 -0.00065 -0.00007
F12 0.00067 -0.00181 -0.00116
F13 -0.00101 0.00143 0.00153
F14 -0.00057 -0.00015 0.00031
F15 0.00472 0.00213 0.00076
F16 0.00284 -0.00550 -0.00742
F17 0.00037 -0.00078 -0.00241
F18 -0.00036 0.00032 0.00197
F19 0.00160 -0.00123 0.00063
F20 0.00035 0.00070 0.00112
F21 0.00270 -0.00216 0.00339
F22 -0.00215 -0.00154 -0.00030
F23 -0.00089 -0.00002 0.00152
F24 -0.00979 0.00401 0.01897
F25 -0.12738 0.28480 -0.09312
F26 -0.00007 -0.00088 -0.00182
F27 -0.00089 -0.00065 0.00002
F28 0.00128 0.00103 -0.00075
F29 -0.00403 0.01293 -0.00398
F30 0.01298 -0.03114 -0.02657
F31 -0.00595 -0.01268 0.00063
F32 -0.00030 -0.00048 0.00361
F33 -0.00136 0.00166 -0.00094
F34 0.00108 -0.00021 -0.00143
F35 0.00055 -0.00075 0.00087
F36 -0.00062 -0.00002 0.00000
F37 -0.00019 0.00038 -0.00008
F38 0.02098 0.00814 -0.00890
F39 0.00394 -0.01051 0.02121
F40 0.01208 0.00460 0.00891
F41 0.00027 -0.00080 -0.00043
F42 0.00116 0.00150 0.00123
F43 -0.00075 0.00010 0.00151
F44 -0.00037 0.00065 0.00241
F45 -0.00117 0.00065 0.00074
F46 -0.00030 -0.00019 0.00257
Zr1 -0.00006 -0.00110 -0.00382
Zr2 -0.00070 0.00187 -0.00146
In1 0.00137 0.01344 -0.00510
In2 0.00221 0.00244 -0.00166
In3 -0.00022 0.00056 -0.00628
In4 0.00015 -0.01111 0.00486
In5 -0.00021 -0.00198 -0.00129
In6 0.00058 -0.00071 0.00192
Ta1 0.00801 0.02503 0.00394
Ta2 -0.00318 0.00285 0.00219
Ta3 0.10908 -0.24909 0.08502
Ta4 -0.00758 -0.01270 -0.01133

F25 moved by 0.00245 0.00241 0.01460
F1 0.00047 0.00009 0.00253
F2 -0.00073 -0.00055 0.00233
F3 0.00001 0.00012 0.00154
F4 -0.00136 -0.00184 0.00365
F5 -0.00040 -0.00066 -0.00020
F6 0.00566 0.00163 0.00220
F7 -0.00459 0.00826 -0.00834
F8 -0.01504 -0.00925 -0.00298
F9 -0.00560 0.00246 0.00920
F10 -0.00044 -0.00014 0.00086
F11 -0.00053 -0.00157 0.00122
F12 0.00094 -0.00167 -0.00073
F13 -0.00112 0.00159 0.00172
F14 -0.00059 -0.00033 0.00064
F15 0.00538 0.00369 0.00142
F16 0.00202 -0.00318 -0.00811
F17 0.00007 -0.00028 -0.00184
F18 -0.00058 0.00024 0.00242
F19 0.00150 -0.00106 0.00068
F20 0.00052 0.00050 0.00152
F21 0.00204 -0.00033 0.00207
F22 -0.00168 -0.00098 0.00008
F23 -0.00105 0.00008 0.00200
F24 -0.00858 -0.01550 0.02350
F25 -0.05427 0.07375 -0.11538
F26 0.00030 -0.00058 0.00004
F27 -0.00081 0.00085 0.00001
F28 0.00034 0.00222 0.00145
F29 0.02362 0.00152 0.02027
F30 -0.01212 0.02349 -0.00961
F31 -0.00501 -0.00715 -0.00169
F32 -0.00039 0.00134 0.00455
F33 -0.00144 0.00209 -0.00038
F34 0.00101 -0.00054 -0.00099
F35 0.00067 -0.00083 0.00131
F36 -0.00073 -0.00002 0.00053
F37 -0.00017 -0.00005 0.00057
F38 0.01384 0.00378 -0.00733
F39 0.00031 0.00018 0.00107
F40 0.01194 0.00186 0.01151
F41 -0.00015 -0.00019 0.00051
F42 0.00144 0.00167 0.00183
F43 -0.00028 0.00063 0.00240
F44 0.00049 -0.00269 0.00515
F45 -0.00117 0.00023 0.00139
F46 -0.00048 -0.00007 0.00330
Zr1 0.00017 -0.00052 -0.00624
Zr2 -0.00085 0.00108 -0.00349
In1 -0.00119 0.00457 -0.00216
In2 0.00236 0.00231 -0.00282
In3 0.00025 0.00244 -0.00569
In4 0.00097 -0.00682 -0.00521
In5 -0.00020 -0.00193 -0.00375
In6 0.00093 -0.00236 -0.00177
Ta1 0.00892 0.00341 0.00706
Ta2 -0.00330 -0.00419 0.00060
Ta3 0.04739 -0.07752 0.07798
Ta4 -0.00872 -0.00334 -0.01241

F25 moved by -0.00245 -0.00241 -0.01460
F1 0.00389 -0.01114 0.00593
F2 -0.00206 0.00106 0.00513
F3 -0.00031 0.00055 0.00033
F4 -0.00086 0.00137 -0.00150
F5 0.00003 0.00105 -0.00185
F6 0.00763 0.00333 0.00462
F7 -0.00425 0.00772 -0.00646
F8 -0.01419 -0.00898 -0.00099
F9 -0.00283 0.00298 0.00490
F10 -0.00107 0.00397 -0.00342
F11 -0.00019 -0.00020 -0.00167
F12 -0.00018 -0.00190 -0.00281
F13 -0.00091 0.00176 0.00017
F14 -0.00062 0.00047 -0.00094
F15 0.00515 0.00308 0.00133
F16 -0.00068 0.00025 -0.00275
F17 0.00042 -0.00021 -0.00292
F18 0.00082 -0.00042 -0.00022
F19 0.00182 0.00046 -0.00171
F20 -0.00059 -0.00004 -0.00159
F21 0.00195 0.00076 0.00221
F22 -0.00183 -0.00072 -0.00066
F23 -0.00038 0.00003 -0.00059
F24 0.00782 0.01613 -0.02288
F25 0.05174 -0.06763 0.11223
F26 -0.00092 -0.00320 -0.00297
F27 -0.00076 0.00066 -0.00033
F28 0.00143 -0.00031 -0.00128
F29 -0.02673 0.00097 -0.02253
F30 0.01291 -0.02585 0.00215
F31 0.00365 0.00249 -0.00233
F32 -0.00092 0.00114 0.00563
F33 -0.00127 0.00155 -0.00110
F34 0.00333 -0.00296 -0.00577
F35 0.00033 -0.00021 -0.00039
F36 -0.00014 -0.00056 -0.00132
F37 -0.00022 0.00164 -0.00208
F38 -0.00360 -0.00025 0.00200
F39 0.00109 -0.00062 0.00233
F40 0.00563 0.00450 -0.00419
F41 0.00096 -0.00138 -0.00193
F42 0.00023 0.00042 -0.00049
F43 -0.00148 -0.00038 0.00006
F44 -0.00062 -0.00419 0.00287
F45 -0.00392 -0.00202 -0.00266
F46 0.00014 -0.00084 0.00109
Zr1 -0.00050 0.00009 0.00328
Zr2 -0.00048 0.00065 0.00567
In1 0.00012 -0.00151 -0.00081
In2 0.00187 0.00020 0.00323
In3 0.00049 -0.00055 0.00160
In4 0.00160 0.00487 0.00346
In5 -0.00054 0.00101 0.00404
In6 0.00055 0.00024 0.00515
Ta1 0.00890 0.00135 -0.01134
Ta2 -0.00270 -0.00418 0.00094
Ta3 -0.04921 0.07427 -0.07493
Ta4 0.00046 -0.00080 0.00905

F26 moved by 0.01500 -0.00002 0.00001
F1 0.00402 -0.01667 0.01544
F2 -0.00036 -0.00035 0.00239
F3 0.00040 0.00140 0.00051
F4 0.00683 0.00896 -0.00572
F5 -0.00068 0.00145 -0.00159
F6 0.00559 0.00163 0.00228
F7 -0.00399 0.00679 -0.00693
F8 -0.01395 -0.00934 -0.00179
F9 -0.00457 0.00292 0.00792
F10 -0.00076 0.00143 -0.00053
F11 0.00007 -0.01007 0.01411
F12 0.00080 -0.00146 -0.00118
F13 -0.00125 0.00220 0.00101
F14 -0.00096 -0.00057 0.00005
F15 0.00541 0.00347 0.00173
F16 0.00051 -0.00165 -0.00467
F17 -0.00016 0.00004 -0.00151
F18 0.00138 -0.00110 -0.00041
F19 0.00161 0.00074 -0.00120
F20 -0.00138 -0.00046 -0.00173
F21 0.00217 -0.00010 0.00269
F22 -0.00141 -0.00064 0.00039
F23 -0.00100 0.00029 0.00147
F24 -0.00876 0.00875 0.00877
F25 -0.00209 0.00365 -0.00074
F26 -0.17568 -0.07487 -0.11176
F27 -0.00063 0.00990 -0.00457
F28 0.04452 -0.00938 -0.01290
F29 0.00176 -0.00132 -0.00491
F30 0.00076 -0.00095 -0.00249
F31 -0.00088 -0.00095 -0.00183
F32 -0.00101 0.00140 0.00592
F33 -0.00130 0.00125 0.00008
F34 0.00168 -0.00136 -0.00238
F35 0.00078 -0.00088 0.00097
F36 -0.00093 -0.00054 0.00000
F37 -0.00021 0.00049 -0.00002
F38 0.00490 0.00155 -0.00266
F39 0.00045 0.00088 0.00098
F40 0.00898 0.00335 0.00391
F41 -0.00315 0.00156 0.00224
F42 0.00144 0.00103 0.00196
F43 0.00006 0.00090 0.00172
F44 0.00001 -0.00383 0.00455
F45 -0.00212 -0.00059 0.00012
F46 -0.00038 -0.00041 0.00288
Zr1 0.00127 0.00553 -0.00446
Zr2 -0.00072 -0.00176 -0.00128
In1 -0.00132 -0.00273 0.00272
In2 0.00226 0.00112 -0.00158
In3 0.00118 -0.00313 0.00254
In4 0.10831 0.04233 0.06721
In5 -0.00047 -0.00042 -0.00216
In6 0.01933 0.03034 0.03905
Ta1 0.00710 0.00890 -0.00431
Ta2 -0.00310 -0.00411 -0.00242
Ta3 0.00373 -0.00261 -0.00277
Ta4 -0.00410 -0.00202 -0.00513

F26 moved by -0.01500 0.00002 -0.00001
F1 0.00021 0.00554 -0.00680
F2 -0.00244 0.00088 0.00508
F3 -0.00069 -0.00071 0.00133
F4 -0.00896 -0.00918 0.00771
F5 0.00031 -0.00105 -0.00047
F6 0.00771 0.00335 0.00454
F7 -0.00486 0.00921 -0.00786
F8 -0.01528 -0.00889 -0.00217
F9 -0.00387 0.00253 0.00617
F10 -0.00076 0.00243 -0.00206
F11 -0.00069 0.00834 -0.01461
F12 -0.00004 -0.00210 -0.00237
F13 -0.00079 0.00117 0.00088
F14 -0.00026 0.00072 -0.00036
F15 0.00513 0.00330 0.00103
F16 0.00081 -0.00126 -0.00615
F17 0.00065 -0.00052 -0.00324
F18 -0.00111 0.00090 0.00258
F19 0.00171 -0.00131 0.00014
F20 0.00129 0.00090 0.00165
F21 0.00182 0.00054 0.00160
F22 -0.00210 -0.00105 -0.00096
F23 -0.00044 -0.00018 -0.00007
F24 0.00760 -0.00866 -0.00759
F25 -0.00121 0.00407 -0.00221
F26 0.16731 0.06940 0.10491
F27 -0.00086 -0.00833 0.00424
F28 -0.04273 0.01079 0.01287
F29 -0.00406 0.00380 0.00339
F30 0.00022 -0.00179 -0.00484
F31 -0.00044 -0.00363 -0.00218
F32 -0.00031 0.00109 0.00429
F33 -0.00140 0.00238 -0.00155
F34 0.00267 -0.00216 -0.00441
F35 0.00023 -0.00016 -0.00007
F36 0.00006 -0.00004 -0.00079
F37 -0.00019 0.00111 -0.00149
F38 0.00524 0.00198 -0.00261
F39 0.00091 -0.00118 0.00213
F40 0.00849 0.00312 0.00306
F41 0.00391 -0.00308 -0.00360
F42 0.00022 0.00105 -0.00062
F43 -0.00181 -0.00065 0.00074
F44 -0.00015 -0.00309 0.00345
F45 -0.00299 -0.00122 -0.00141
F46 0.00004 -0.00051 0.00150
Zr1 -0.00161 -0.00592 0.00151
Zr2 -0.00058 0.00345 0.00348
In1 0.00020 0.00567 -0.00562
In2 0.00197 0.00137 0.00201
In3 -0.00040 0.00497 -0.00652
In4 -0.09758 -0.04093 -0.06341
In5 -0.00027 -0.00047 0.00247
In6 -0.01825 -0.03388 -0.03713
Ta1 0.01075 -0.00418 -0.00007
Ta2 -0.00290 -0.00429 0.00390
Ta3 -0.00541 -0.00159 0.00471
Ta4 -0.00403 -0.00207 0.00189

F26 moved by 0.00076 0.01498 0.00001
F1 -0.00001 -0.01014 0.00283
F2 -0.00050 0.00057 0.00192
F3 0.00107 0.00318 0.00118
F4 0.00389 0.00695 -0.00425
F5 -0.00126 0.00340 -0.00105
F6 0.00571 0.00252 0.00175
F7 -0.00464 0.00862 -0.00781
F8 -0.01486 -0.00949 -0.00227
F9 -0.00456 0.00271 0.00788
F10 -0.00075 0.00124 -0.00038
F11 -0.00169 -0.01054 0.00265
F12 0.00120 -0.00103 -0.00066
F13 -0.00171 0.00309 0.00108
F14 -0.00072 0.00056 -0.00059
F15 0.00543 0.00362 0.00160
F16 0.00087 -0.00169 -0.00586
F17 -0.00003 0.00007 -0.00179
F18 0.00116 -0.00049 -0.00064
F19 0.00156 0.00222 -0.00140
F20 -0.00085 0.00093 -0.00341
F21 0.00202 0.00019 0.00230
F22 -0.00147 -0.00057 0.00019
F23 -0.00123 0.00052 0.00195
F24 -0.00506 0.01328 0.01691
F25 -0.00175 0.00284 0.00009
F26 -0.08010 -0.09850 -0.08844
F27 0.00228 0.01916 -0.00634
F28 0.01105 -0.00727 -0.00683
F29 -0.00284 0.00036 0.00083
F30 0.00089 -0.00057 -0.00154
F31 -0.00070 0.00093 -0.00202
F32 -0.00087 0.00155 0.00564
F33 -0.00134 0.00162 -0.00030
F34 0.00172 -0.00156 -0.00249
F35 0.00059 -0.00027 0.00044
F36 -0.00033 -0.00105 -0.00057
F37 -0.00028 -0.00046 0.00080
F38 0.00445 0.00209 -0.00202
F39 0.00048 0.00247 0.00099
F40 0.00892 0.00317 0.00390
F41 -0.00479 0.00421 0.00731
F42 0.00075 0.00056 0.00088
F43 0.00032 0.00121 0.00325
F44 0.00005 -0.00403 0.00470
F45 -0.00217 -0.00073 0.00010
F46 -0.00020 -0.00049 0.00239
Zr1 0.00074 0.00328 0.00080
Zr2 0.00021 -0.00464 -0.00472
In1 -0.00189 -0.01019 0.00427
In2 0.00241 -0.00002 -0.00144
In3 0.00014 -0.00824 0.00284
In4 0.03507 0.02388 0.02258
In5 -0.00032 0.00053 -0.00148
In6 0.03691 0.05994 0.05788
Ta1 0.00941 0.00334 0.00161
Ta2 -0.00307 -0.00504 -0.00115
Ta3 0.00477 -0.00670 -0.00885
Ta4 -0.00411 -0.00111 -0.00525

F26 moved by -0.00076 -0.01498 -0.00001
F1 0.00431 -0.00072 0.00560
F2 -0.00232 -0.00001 0.00558
F3 -0.00139 -0.00251 0.00065
F4 -0.00604 -0.00742 0.00638
F5 0.00092 -0.00302 -0.00102
F6 0.00762 0.00249 0.00511
F7 -0.00422 0.00740 -0.00699
F8 -0.01437 -0.00872 -0.00170
F9 -0.00386 0.00273 0.00621
F10 -0.00077 0.00262 -0.00221
F11 0.00099 0.00876 -0.00301
F12 -0.00046 -0.00254 -0.00290
F13 -0.00032 0.00027 0.00080
F14 -0.00050 -0.00042 0.00028
F15 0.00511 0.00315 0.00115
F16 0.00044 -0.00121 -0.00497
F17 0.00052 -0.00055 -0.00296
F18 -0.00090 0.00028 0.00282
F19 0.00177 -0.00280 0.00034
F20 0.00077 -0.00047 0.00328
F21 0.00197 0.00025 0.00198
F22 -0.00204 -0.00111 -0.00077
F23 -0.00020 -0.00041 -0.00057
F24 0.00406 -0.01300 -0.01538
F25 -0.00155 0.00487 -0.00303
F26 0.08146 0.09718 0.08861
F27 -0.00394 -0.01803 0.00609
F28 -0.00948 0.00935 0.00711
F29 0.00061 0.00201 -0.00247
F30 0.00009 -0.00218 -0.00579
F31 -0.00063 -0.00552 -0.00198
F32 -0.00045 0.00094 0.00456
F33 -0.00137 0.00201 -0.00117
F34 0.00263 -0.00196 -0.00430
F35 0.00042 -0.00077 0.00046
F36 -0.00054 0.00046 -0.00022
F37 -0.00011 0.00207 -0.00233
F38 0.00569 0.00143 -0.00325
F39 0.00087 -0.00279 0.00213
F40 0.00856 0.00329 0.00307
F41 0.00568 -0.00582 -0.00883
F42 0.00091 0.00152 0.00047
F43 -0.00205 -0.00093 -0.00076
F44 -0.00019 -0.00289 0.00329
F45 -0.00295 -0.00107 -0.00139
F46 -0.00015 -0.00042 0.00199
Zr1 -0.00106 -0.00363 -0.00373
Zr2 -0.00156 0.00635 0.00697
In1 0.00081 0.01319 -0.00726
In2 0.00182 0.00252 0.00189
In3 0.00059 0.01014 -0.00684
In4 -0.03197 -0.02618 -0.02395
In5 -0.00043 -0.00143 0.00180
In6 -0.03795 -0.06424 -0.05834
Ta1 0.00844 0.00124 -0.00596
Ta2 -0.00292 -0.00336 0.00265
Ta3 -0.00637 0.00257 0.01076
Ta4 -0.00403 -0.00297 0.00203

F26 moved by 0.00245 0.00241 0.01460
F1 0.00897 -0.02206 0.02004
F2 0.00039 -0.00111 0.00089
F3 -0.00020 0.00134 -0.00126
F4 0.00302 0.00621 -0.00796
F5 -0.00003 0.00156 -0.00360
F6 0.00493 0.00077 0.00133
F7 -0.00356 0.00578 -0.00641
F8 -0.01426 -0.01025 -0.00125
F9 -0.00524 0.00326 0.00955
F10 -0.00075 0.00049 0.00086
F11 0.00535 -0.01645 0.02419
F12 0.00153 -0.00091 -0.00009
F13 -0.00171 0.00288 0.00112
F14 -0.00121 -0.00133 0.00067
F15 0.00564 0.00363 0.00232
F16 0.00026 -0.00173 -0.00369
F17 -0.00089 0.00052 0.00004
F18 0.00198 -0.00209 -0.00099
F19 0.00161 0.00205 -0.00222
F20 -0.00185 -0.00184 -0.00260
F21 0.00248 -0.00070 0.00368
F22 -0.00080 -0.00028 0.00158
F23 -0.00151 0.00071 0.00292
F24 -0.00689 0.01807 0.01574
F25 -0.00220 0.00404 0.00041
F26 -0.14553 -0.10774 -0.15890
F27 0.00006 0.01303 -0.00965
F28 0.02038 -0.00766 -0.01760
F29 -0.00462 0.00360 0.00151
F30 0.00092 -0.00021 -0.00023
F31 -0.00085 0.00096 -0.00216
F32 -0.00160 0.00167 0.00733
F33 -0.00122 0.00032 0.00147
F34 0.00080 -0.00068 -0.00062
F35 0.00109 -0.00143 0.00195
F36 -0.00103 -0.00101 0.00128
F37 -0.00032 -0.00007 0.00136
F38 0.00432 0.00251 -0.00167
F39 0.00011 0.00279 -0.00066
F40 0.00941 0.00353 0.00467
F41 -0.00654 0.00754 0.00849
F42 0.00205 0.00118 0.00352
F43 0.00045 0.00193 0.00251
F44 0.00014 -0.00447 0.00552
F45 -0.00133 -0.00001 0.00151
F46 -0.00063 -0.00038 0.00418
Zr1 0.00163 0.01077 -0.00932
Zr2 0.00060 -0.00639 -0.00587
In1 -0.00186 -0.00488 0.00837
In2 0.00254 0.00099 -0.00486
In3 0.00164 -0.00186 0.00708
In4 0.07684 0.03173 0.05619
In5 -0.00032 -0.00049 -0.00648
In6 0.04313 0.06379 0.08217
Ta1 0.00656 0.01492 -0.00668
Ta2 -0.00328 -0.00397 -0.00796
Ta3 0.00553 -0.01064 -0.01027
Ta4 -0.00414 -0.00194 -0.01146

F26 moved by -0.00245 -0.00241 -0.01460
F1 -0.00449 0.01078 -0.01123
F2 -0.00318 0.00164 0.00656
F3 -0.00010 -0.00066 0.00310
F4 -0.00524 -0.00675 0.01010
F5 -0.00032 -0.00117 0.00152
F6 0.00836 0.00421 0.00548
F7 -0.00528 0.01020 -0.00838
F8 -0.01496 -0.00798 -0.00271
F9 -0.00319 0.00219 0.00453
F10 -0.00077 0.00337 -0.00345
F11 -0.00631 0.01505 -0.02532
F12 -0.00079 -0.00266 -0.00347
F13 -0.00032 0.00047 0.00077
F14 0.00000 0.00149 -0.00097
F15 0.00490 0.00315 0.00043
F16 0.00106 -0.00119 -0.00715
F17 0.00138 -0.00100 -0.00480
F18 -0.00174 0.00193 0.00321
F19 0.00171 -0.00265 0.00119
F20 0.00179 0.00229 0.00257
F21 0.00151 0.00115 0.00060
F22 -0.00272 -0.00141 -0.00216
F23 0.00008 -0.00060 -0.00153
F24 0.00582 -0.01759 -0.01430
F25 -0.00111 0.00369 -0.00336
F26 0.14447 0.10790 0.15934
F27 -0.00160 -0.01152 0.00940
F28 -0.01885 0.00965 0.01792
F29 0.00228 -0.00115 -0.00314
F30 0.00006 -0.00253 -0.00711
F31 -0.00048 -0.00552 -0.00184
F32 0.00028 0.00082 0.00287
F33 -0.00148 0.00331 -0.00295
F34 0.00355 -0.00284 -0.00618
F35 -0.00009 0.00040 -0.00104
F36 0.00017 0.00043 -0.00207
F37 -0.00006 0.00167 -0.00289
F38 0.00582 0.00101 -0.00361
F39 0.00123 -0.00309 0.00375
F40 0.00807 0.00293 0.00230
F41 0.00750 -0.00924 -0.01006
F42 -0.00039 0.00090 -0.00220
F43 -0.00217 -0.00166 0.00001
F44 -0.00028 -0.00245 0.00247
F45 -0.00379 -0.00179 -0.00281
F46 0.00029 -0.00053 0.00020
Zr1 -0.00200 -0.01129 0.00639
Zr2 -0.00195 0.00815 0.00809
In1 0.00075 0.00782 -0.01124
In2 0.00169 0.00150 0.00530
In3 -0.00090 0.00383 -0.01117
In4 -0.06934 -0.03209 -0.05628
In5 -0.00042 -0.00041 0.00681
In6 -0.04589 -0.07188 -0.08381
Ta1 0.01125 -0.01015 0.00235
Ta2 -0.00271 -0.00444 0.00947
Ta3 -0.00711 0.00646 0.01222
Ta4 -0.00400 -0.00215 0.00824

F27 moved by 0.01500 -0.00002 0.00001
F1 0.00295 -0.00542 0.00464
F2 0.00816 -0.00016 -0.00588
F3 0.00586 0.01033 0.00503
F4 -0.00081 -0.00056 0.00111
F5 0.00070 -0.00547 -0.00077
F6 0.00794 0.00205 0.00941
F7 -0.00417 0.00794 -0.00785
F8 -0.01435 -0.00918 -0.00223
F9 -0.00418 0.00270 0.00696
F10 -0.00076 0.00199 -0.00140
F11 -0.00062 -0.00077 -0.00023
F12 0.00025 -0.00189 -0.00200
F13 -0.00052 0.00149 0.00118
F14 -0.00069 -0.00007 -0.00019
F15 0.00524 0.00338 0.00133
F16 0.00126 -0.00161 -0.00598
F17 0.00029 -0.00028 -0.00247
F18 -0.00003 0.00021 0.00160
F19 0.00313 -0.00176 -0.00252
F20 -0.00027 0.00011 -0.00007
F21 0.00197 0.00026 0.00207
F22 -0.00179 -0.00088 -0.00036
F23 -0.00058 -0.00004 0.00049
F24 -0.00064 0.00007 0.00082
F25 -0.00175 0.00398 -0.00150
F26 -0.00023 0.00118 -0.00118
F27 -0.04289 -0.00246 0.00055
F28 0.00857 -0.00693 -0.00152
F29 -0.00134 0.00106 -0.00108
F30 0.00048 -0.00141 -0.00378
F31 -0.00094 -0.00245 -0.00197
F32 -0.00064 0.00123 0.00507
F33 -0.00136 0.00186 -0.00080
F34 0.00223 -0.00178 -0.00349
F35 0.00048 -0.00056 0.00048
F36 -0.00048 -0.00016 -0.00040
F37 0.00003 0.00108 -0.00116
F38 0.00511 0.00179 -0.00272
F39 0.00059 0.00042 0.00097
F40 0.00871 0.00322 0.00344
F41 0.00217 0.00023 -0.00645
F42 0.00085 0.00107 0.00068
F43 0.00116 0.00061 0.00469
F44 -0.00008 -0.00342 0.00394
F45 -0.00261 -0.00092 -0.00073
F46 -0.00018 -0.00044 0.00217
Zr1 0.00020 -0.00039 -0.00169
Zr2 -0.00458 0.00118 0.00311
In1 0.01386 0.02336 -0.01562
In2 0.00217 0.00141 0.00041
In3 -0.00364 0.00217 -0.00202
In4 -0.00135 -0.00065 0.00008
In5 -0.00045 -0.00063 0.00034
In6 0.01167 -0.02136 0.01686
Ta1 0.00313 0.00390 -0.00069
Ta2 -0.00295 -0.00421 0.00104
Ta3 -0.00029 -0.00236 0.00152
Ta4 -0.00405 -0.00207 -0.00127

F27 moved by -0.01500 0.00002 -0.00001
F1 0.00136 -0.00554 0.00387
F2 -0.01110 0.00063 0.01358
F3 -0.00617 -0.00981 -0.00323
F4 -0.00142 0.00008 0.00105
F5 -0.00110 0.00581 -0.00127
F6 0.00528 0.00292 -0.00259
F7 -0.00468 0.00806 -0.00694
F8 -0.01488 -0.00904 -0.00173
F9 -0.00425 0.00275 0.00713
F10 -0.00076 0.00187 -0.00119
F11 -0.00011 -0.00100 -0.00022
F12 0.00050 -0.00168 -0.00155
F13 -0.00152 0.00187 0.00070
F14 -0.00053 0.00022 -0.00012
F15 0.00530 0.00340 0.00142
F16 0.00005 -0.00130 -0.00484
F17 0.00020 -0.00020 -0.00228
F18 0.00029 -0.00040 0.00059
F19 0.00020 0.00115 0.00144
F20 0.00019 0.00034 -0.00001
F21 0.00202 0.00018 0.00222
F22 -0.00172 -0.00081 -0.00022
F23 -0.00085 0.00015 0.00091
F24 -0.00039 -0.00002 0.00035
F25 -0.00155 0.00375 -0.00145
F26 -0.00044 -0.00499 -0.00178
F27 0.04067 0.00446 -0.00126
F28 -0.00686 0.00903 0.00167
F29 -0.00087 0.00137 -0.00051
F30 0.00050 -0.00133 -0.00356
F31 -0.00038 -0.00214 -0.00204
F32 -0.00068 0.00125 0.00514
F33 -0.00135 0.00177 -0.00068
F34 0.00212 -0.00174 -0.00331
F35 0.00053 -0.00048 0.00043
F36 -0.00039 -0.00042 -0.00040
F37 -0.00042 0.00052 -0.00036
F38 0.00504 0.00173 -0.00255
F39 0.00077 -0.00072 0.00215
F40 0.00876 0.00325 0.00353
F41 -0.00139 -0.00177 0.00498
F42 0.00082 0.00101 0.00066
F43 -0.00290 -0.00034 -0.00223
F44 -0.00006 -0.00351 0.00405
F45 -0.00251 -0.00088 -0.00056
F46 -0.00016 -0.00047 0.00221
Zr1 -0.00053 -0.00002 -0.00124
Zr2 0.00325 0.00053 -0.00086
In1 -0.01451 -0.02034 0.01266
In2 0.00205 0.00108 0.00003
In3 0.00439 -0.00025 -0.00202
In4 0.00391 -0.00131 -0.00181
In5 -0.00029 -0.00027 -0.00002
In6 -0.00966 0.01882 -0.01311
Ta1 0.01475 0.00079 -0.00374
Ta2 -0.00305 -0.00419 0.00045
Ta3 -0.00137 -0.00183 0.00043
Ta4 -0.00409 -0.00201 -0.00196

F27 moved by 0.00076 0.01498 0.00001
F1 0.00294 -0.01149 0.00987
F2 0.00925 -0.00814 -0.00561
F3 0.01666 0.01690 0.01405
F4 -0.00058 0.00774 -0.00088
F5 -0.01247 0.01642 0.00388
F6 -0.00060 -0.00451 -0.00680
F7 -0.00423 0.00714 -0.00837
F8 -0.01622 -0.01142 -0.00206
F9 -0.00385 0.00246 0.00618
F10 -0.00075 0.00238 -0.00225
F11 0.00010 0.00472 -0.00455
F12 -0.00087 -0.00312 -0.00301
F13 -0.00009 -0.00094 0.00224
F14 -0.00020 0.00048 0.00010
F15 0.00511 0.00336 0.00088
F16 0.00163 -0.00278 -0.00749
F17 0.00080 -0.00072 -0.00352
F18 -0.00164 0.00258 0.00375
F19 0.00033 -0.00554 0.00668
F20 0.00130 0.00321 0.00281
F21 0.00178 0.00054 0.00136
F22 -0.00226 -0.00123 -0.00123
F23 0.00002 -0.00077 -0.00072
F24 -0.00240 0.00424 0.00313
F25 -0.00228 0.00532 -0.00151
F26 0.00889 0.01659 0.00669
F27 -0.00495 -0.17820 0.10199
F28 -0.01372 0.01158 0.00719
F29 0.00029 0.00454 0.00220
F30 0.00064 -0.00109 -0.00461
F31 0.00021 0.00215 -0.00487
F32 -0.00004 0.00104 0.00363
F33 -0.00143 0.00274 -0.00185
F34 0.00280 -0.00213 -0.00466
F35 0.00029 -0.00024 0.00014
F36 -0.00073 0.00101 -0.00107
F37 -0.00006 0.00155 -0.00280
F38 0.00516 0.00271 -0.00296
F39 0.00050 0.00462 -0.00198
F40 0.00844 0.00301 0.00301
F41 0.01141 -0.00722 -0.01534
F42 0.00072 0.00176 -0.00013
F43 -0.00741 -0.00537 -0.00771
F44 -0.00017 -0.00289 0.00335
F45 -0.00310 -0.00120 -0.00164
F46 -0.00015 -0.00017 0.00153
Zr1 -0.00005 -0.00797 -0.00072
Zr2 0.00010 0.01614 0.00623
In1 0.01475 0.06312 -0.03526
In2 0.00190 0.00270 0.00204
In3 -0.00182 -0.01051 -0.01516
In4 -0.00290 -0.01417 -0.01291
In5 -0.00048 -0.00182 0.00344
In6 -0.01337 0.07326 -0.04936
Ta1 0.01023 0.01730 0.00393
Ta2 -0.00302 -0.00430 0.00548
Ta3 -0.00044 -0.01333 0.00284
Ta4 -0.00397 -0.00208 0.00243

F27 moved by -0.00076 -0.01498 -0.00001
F1 0.00137 0.00047 -0.00135
F2 -0.01208 0.00881 0.01303
F3 -0.01737 -0.01654 -0.01250
F4 -0.00163 -0.00825 0.00304
F5 0.01244 -0.01639 -0.00599
F6 0.01389 0.00960 0.01354
F7 -0.00462 0.00887 -0.00644
F8 -0.01301 -0.00681 -0.00191
F9 -0.00458 0.00298 0.00791
F10 -0.00076 0.00147 -0.00034
F11 -0.00083 -0.00655 0.00411
F12 0.00162 -0.00044 -0.00053
F13 -0.00194 0.00432 -0.00035
F14 -0.00102 -0.00032 -0.00041
F15 0.00543 0.00342 0.00187
F16 -0.00030 -0.00014 -0.00336
F17 -0.00031 0.00024 -0.00123
F18 0.00191 -0.00278 -0.00158
F19 0.00299 0.00501 -0.00775
F20 -0.00139 -0.00276 -0.00292
F21 0.00221 -0.00010 0.00292
F22 -0.00125 -0.00046 0.00065
F23 -0.00145 0.00088 0.00212
F24 0.00136 -0.00419 -0.00192
F25 -0.00102 0.00240 -0.00143
F26 -0.00934 -0.01997 -0.00949
F27 0.00674 0.17999 -0.10137
F28 0.01527 -0.00964 -0.00696
F29 -0.00251 -0.00211 -0.00378
F30 0.00034 -0.00165 -0.00272
F31 -0.00155 -0.00673 0.00088
F32 -0.00128 0.00145 0.00657
F33 -0.00127 0.00090 0.00037
F34 0.00155 -0.00140 -0.00213
F35 0.00071 -0.00079 0.00077
F36 -0.00013 -0.00159 0.00027
F37 -0.00033 0.00004 0.00129
F38 0.00499 0.00081 -0.00231
F39 0.00088 -0.00491 0.00511
F40 0.00903 0.00345 0.00396
F41 -0.01050 0.00553 0.01384
F42 0.00094 0.00031 0.00146
F43 0.00564 0.00558 0.01016
F44 0.00002 -0.00404 0.00465
F45 -0.00202 -0.00061 0.00034
F46 -0.00019 -0.00074 0.00284
Zr1 -0.00029 0.00756 -0.00216
Zr2 -0.00144 -0.01445 -0.00407
In1 -0.01767 -0.06565 0.03669
In2 0.00233 -0.00022 -0.00160
In3 0.00259 0.01238 0.01124
In4 0.00539 0.01229 0.01112
In5 -0.00026 0.00094 -0.00311
In6 0.01341 -0.07001 0.04774
Ta1 0.00763 -0.01256 -0.00819
Ta2 -0.00298 -0.00412 -0.00397
Ta3 -0.00120 0.00916 -0.00097
Ta4 -0.00417 -0.00199 -0.00566

F27 moved by 0.00245 0.00241 0.01460
F1 0.00273 -0.00109 0.00189
F2 -0.01031 0.00115 0.00999
F3 0.00173 0.00559 -0.00502
F4 -0.00091 -0.00088 -0.00038
F5 0.00508 -0.00551 -0.00813
F6 0.01780 0.00311 0.02437
F7 -0.00365 0.00675 -0.00554
F8 -0.01309 -0.00746 -0.00111
F9 -0.00494 0.00334 0.00884
F10 -0.00077 0.00083 0.00062
F11 -0.00053 -0.00336 0.00059
F12 0.00191 -0.00064 0.00050
F13 -0.00193 0.00358 0.00179
F14 -0.00058 0.00051 0.00032
F15 0.00555 0.00343 0.00224
F16 -0.00047 -0.00012 -0.00207
F17 -0.00091 0.00067 0.00000
F18 0.00041 -0.00022 0.00053
F19 -0.00030 0.00391 -0.00059
F20 -0.00062 -0.00020 -0.00142
F21 0.00250 -0.00066 0.00383
F22 -0.00077 -0.00015 0.00157
F23 -0.00161 0.00090 0.00324
F24 0.00036 -0.00116 -0.00089
F25 -0.00156 0.00392 -0.00132
F26 -0.00312 -0.00432 -0.00797
F27 -0.00698 0.06980 -0.08785
F28 0.00673 -0.00304 -0.00811
F29 -0.00169 0.00083 -0.00224
F30 0.00041 -0.00148 -0.00248
F31 -0.00149 -0.00575 -0.00089
F32 -0.00171 0.00143 0.00753
F33 -0.00120 0.00042 0.00108
F34 0.00118 -0.00118 -0.00138
F35 0.00073 -0.00048 0.00134
F36 -0.00028 -0.00097 0.00016
F37 -0.00011 -0.00142 0.00218
F38 0.00499 0.00148 -0.00242
F39 0.00047 -0.00160 0.00104
F40 0.00929 0.00364 0.00438
F41 -0.00816 -0.00050 0.00953
F42 0.00104 0.00073 0.00150
F43 0.00530 0.00182 0.00949
F44 0.00006 -0.00423 0.00498
F45 -0.00166 -0.00037 0.00097
F46 -0.00041 -0.00049 0.00335
Zr1 -0.00010 0.00177 -0.00310
Zr2 -0.00165 -0.00609 -0.00962
In1 -0.00575 -0.01627 0.02642
In2 0.00268 -0.00070 -0.00512
In3 0.00004 -0.00076 0.00617
In4 0.00093 -0.00079 0.00773
In5 -0.00006 0.00110 -0.00443
In6 0.01023 -0.03899 0.04544
Ta1 0.00276 -0.00582 -0.01496
Ta2 -0.00308 -0.00370 -0.00795
Ta3 -0.00031 0.00183 0.00023
Ta4 -0.00419 -0.00220 -0.00885

F27 moved by -0.00245 -0.00241 -0.01460
F1 0.00159 -0.00985 0.00658
F2 0.00743 -0.00064 -0.00255
F3 -0.00203 -0.00493 0.00694
F4 -0.00131 0.00039 0.00254
F5 -0.00546 0.00596 0.00604
F6 -0.00421 0.00178 -0.01685
F7 -0.00519 0.00924 -0.00925
F8 -0.01612 -0.01075 -0.00286
F9 -0.00349 0.00211 0.00525
F10 -0.00074 0.00303 -0.00321
F11 -0.00020 0.00158 -0.00101
F12 -0.00117 -0.00293 -0.00406
F13 -0.00010 -0.00024 0.00010
F14 -0.00063 -0.00037 -0.00062
F15 0.00499 0.00335 0.00052
F16 0.00179 -0.00279 -0.00876
F17 0.00140 -0.00116 -0.00476
F18 -0.00017 0.00004 0.00169
F19 0.00367 -0.00456 -0.00046
F20 0.00055 0.00065 0.00136
F21 0.00149 0.00110 0.00046
F22 -0.00274 -0.00154 -0.00215
F23 0.00018 -0.00080 -0.00186
F24 -0.00138 0.00120 0.00205
F25 -0.00175 0.00382 -0.00164
F26 0.00249 0.00051 0.00503
F27 0.00572 -0.06950 0.08773
F28 -0.00493 0.00490 0.00832
F29 -0.00053 0.00160 0.00063
F30 0.00057 -0.00127 -0.00487
F31 0.00016 0.00114 -0.00312
F32 0.00039 0.00106 0.00268
F33 -0.00150 0.00321 -0.00256
F34 0.00317 -0.00234 -0.00541
F35 0.00027 -0.00057 -0.00043
F36 -0.00059 0.00040 -0.00094
F37 -0.00028 0.00303 -0.00371
F38 0.00516 0.00204 -0.00286
F39 0.00088 0.00131 0.00205
F40 0.00819 0.00283 0.00259
F41 0.00912 -0.00103 -0.01110
F42 0.00063 0.00135 -0.00016
F43 -0.00717 -0.00157 -0.00718
F44 -0.00020 -0.00269 0.00301
F45 -0.00346 -0.00143 -0.00227
F46 0.00006 -0.00042 0.00103
Zr1 -0.00023 -0.00220 0.00013
Zr2 0.00035 0.00787 0.01188
In1 0.00437 0.01847 -0.02926
In2 0.00154 0.00320 0.00557
In3 0.00070 0.00263 -0.01028
In4 0.00162 -0.00114 -0.00940
In5 -0.00068 -0.00200 0.00476
In6 -0.00901 0.03904 -0.04278
Ta1 0.01495 0.01045 0.01061
Ta2 -0.00291 -0.00469 0.00944
Ta3 -0.00134 -0.00601 0.00178
Ta4 -0.00394 -0.00189 0.00563

F28 moved by 0.01500 -0.00002 0.00001
F1 0.00458 0.00087 -0.00644
F2 -0.00317 0.00151 0.00502
F3 -0.00089 -0.00079 0.00115
F4 -0.00349 -0.00760 0.00549
F5 0.00058 -0.00116 -0.00075
F6 0.00808 0.00374 0.00496
F7 -0.00481 0.00925 -0.00791
F8 -0.01507 -0.00868 -0.00227
F9 -0.00388 0.00251 0.00619
F10 -0.00076 0.00242 -0.00205
F11 0.00251 0.00764 -0.00732
F12 -0.00020 -0.00208 -0.00249
F13 -0.00094 0.00094 0.00063
F14 -0.00037 0.00036 -0.00029
F15 0.00514 0.00332 0.00107
F16 0.00081 -0.00119 -0.00628
F17 0.00063 -0.00052 -0.00319
F18 -0.00074 0.00046 0.00216
F19 0.00171 -0.00100 0.00001
F20 0.00086 0.00064 0.00117
F21 0.00182 0.00055 0.00160
F22 -0.00208 -0.00105 -0.00093
F23 -0.00048 -0.00020 -0.00005
F24 0.00026 -0.00059 0.00038
F25 -0.00158 0.00346 -0.00198
F26 0.04326 0.00642 0.01014
F27 0.00696 -0.01434 0.00707
F28 -0.14622 0.05048 0.08618
F29 -0.00486 -0.00042 -0.00315
F30 0.00040 -0.00168 -0.00462
F31 -0.00084 -0.00306 -0.00169
F32 -0.00035 0.00115 0.00440
F33 -0.00140 0.00229 -0.00143
F34 0.00260 -0.00208 -0.00429
F35 0.00028 -0.00034 0.00003
F36 0.00000 -0.00018 -0.00058
F37 -0.00043 0.00138 -0.00150
F38 0.00511 0.00152 -0.00287
F39 0.00058 -0.00120 0.00220
F40 0.00851 0.00311 0.00309
F41 0.00259 0.00046 0.00152
F42 0.00045 0.00110 -0.00011
F43 -0.00635 -0.00488 -0.00706
F44 -0.00013 -0.00316 0.00353
F45 -0.00294 -0.00116 -0.00133
F46 0.00002 -0.00052 0.00166
Zr1 -0.00109 -0.00383 0.00048
Zr2 0.00310 0.00253 0.00312
In1 0.00123 0.00612 -0.00668
In2 0.00192 0.00167 0.00209
In3 -0.00029 0.00444 -0.00508
In4 0.01556 -0.02521 -0.02322
In5 -0.00030 -0.00068 0.00202
In6 0.08151 -0.02220 -0.06167
Ta1 0.01040 -0.00547 0.00139
Ta2 -0.00289 -0.00433 0.00362
Ta3 -0.00087 0.00124 0.00323
Ta4 -0.00407 -0.00201 0.00163

F28 moved by -0.01500 0.00002 -0.00001
F1 -0.00025 -0.01187 0.01505
F2 0.00036 -0.00094 0.00244
F3 0.00057 0.00145 0.00068
F4 0.00132 0.00696 -0.00330
F5 -0.00092 0.00152 -0.00132
F6 0.00524 0.00125 0.00189
F7 -0.00404 0.00675 -0.00689
F8 -0.01415 -0.00953 -0.00169
F9 -0.00455 0.00294 0.00789
F10 -0.00076 0.00145 -0.00054
F11 -0.00323 -0.00926 0.00674
F12 0.00095 -0.00149 -0.00107
F13 -0.00109 0.00241 0.00125
F14 -0.00084 -0.00021 -0.00002
F15 0.00539 0.00345 0.00168
F16 0.00051 -0.00172 -0.00455
F17 -0.00013 0.00004 -0.00157
F18 0.00098 -0.00064 0.00005
F19 0.00163 0.00041 -0.00105
F20 -0.00092 -0.00018 -0.00124
F21 0.00217 -0.00011 0.00268
F22 -0.00143 -0.00064 0.00034
F23 -0.00094 0.00031 0.00144
F24 -0.00128 0.00064 0.00082
F25 -0.00173 0.00426 -0.00097
F26 -0.04398 -0.00970 -0.01287
F27 -0.00843 0.01549 -0.00725
F28 0.14187 -0.04825 -0.08187
F29 0.00257 0.00279 0.00148
F30 0.00058 -0.00107 -0.00273
F31 -0.00050 -0.00154 -0.00231
F32 -0.00097 0.00134 0.00580
F33 -0.00130 0.00134 -0.00006
F34 0.00175 -0.00145 -0.00251
F35 0.00072 -0.00070 0.00087
F36 -0.00087 -0.00040 -0.00022
F37 0.00004 0.00023 -0.00003
F38 0.00504 0.00199 -0.00241
F39 0.00077 0.00088 0.00091
F40 0.00896 0.00335 0.00388
F41 -0.00182 -0.00204 -0.00297
F42 0.00121 0.00098 0.00144
F43 0.00451 0.00509 0.00945
F44 -0.00001 -0.00376 0.00445
F45 -0.00218 -0.00064 0.00003
F46 -0.00036 -0.00039 0.00271
Zr1 0.00075 0.00338 -0.00338
Zr2 -0.00444 -0.00080 -0.00088
In1 -0.00230 -0.00310 0.00370
In2 0.00231 0.00082 -0.00163
In3 0.00102 -0.00249 0.00101
In4 -0.01330 0.02441 0.02235
In5 -0.00045 -0.00022 -0.00168
In6 -0.07353 0.01853 0.05990
Ta1 0.00739 0.01015 -0.00573
Ta2 -0.00311 -0.00407 -0.00210
Ta3 -0.00075 -0.00536 -0.00126
Ta4 -0.00407 -0.00207 -0.00483

F28 moved by 0.00076 0.01498 0.00001
F1 0.00200 -0.01325 0.00773
F2 -0.00049 0.00220 -0.00114
F3 0.00119 0.00378 0.00146
F4 -0.00187 0.02244 -0.00658
F5 -0.00158 0.00340 -0.00030
F6 0.00571 0.00194 0.00163
F7 -0.00435 0.00803 -0.00803
F8 -0.01484 -0.01001 -0.00233
F9 -0.00451 0.00272 0.00775
F10 -0.00076 0.00132 -0.00049
F11 0.00048 -0.00312 -0.00175
F12 0.00124 -0.00107 -0.00059
F13 -0.00152 0.00329 0.00142
F14 -0.00050 0.00106 -0.00053
F15 0.00539 0.00359 0.00150
F16 0.00109 -0.00197 -0.00609
F17 0.00005 0.00004 -0.00198
F18 0.00112 0.00012 -0.00078
F19 0.00165 0.00197 -0.00092
F20 -0.00106 0.00067 -0.00178
F21 0.00200 0.00022 0.00222
F22 -0.00155 -0.00060 0.00004
F23 -0.00113 0.00052 0.00182
F24 -0.00214 0.00170 0.00221
F25 -0.00111 0.00375 -0.00027
F26 -0.00825 -0.00937 -0.00685
F27 -0.00826 0.01101 -0.00437
F28 0.04440 -0.09929 -0.05427
F29 0.00492 0.00702 0.00804
F30 0.00063 -0.00077 -0.00191
F31 -0.00014 0.00012 -0.00265
F32 -0.00077 0.00146 0.00538
F33 -0.00135 0.00181 -0.00058
F34 0.00186 -0.00171 -0.00276
F35 0.00048 0.00006 0.00016
F36 -0.00014 -0.00086 -0.00093
F37 -0.00003 -0.00074 0.00071
F38 0.00472 0.00257 -0.00192
F39 0.00103 0.00262 0.00094
F40 0.00886 0.00316 0.00381
F41 0.00147 -0.00088 0.00167
F42 0.00053 0.00048 0.00036
F43 0.00147 0.00330 0.00993
F44 0.00001 -0.00388 0.00452
F45 -0.00229 -0.00084 -0.00011
F46 -0.00012 -0.00050 0.00206
Zr1 -0.00068 -0.00010 0.00179
Zr2 -0.00347 -0.00356 -0.00575
In1 -0.00030 -0.00943 0.00345
In2 0.00240 -0.00038 -0.00129
In3 0.00162 -0.01061 0.00233
In4 -0.02995 0.06828 0.04420
In5 -0.00030 0.00081 -0.00059
In6 -0.00074 0.01564 0.00702
Ta1 0.00698 0.00792 0.00341
Ta2 -0.00307 -0.00500 -0.00031
Ta3 -0.00201 -0.00988 -0.00520
Ta4 -0.00406 -0.00120 -0.00448

F28 moved by -0.00076 -0.01498 -0.00001
F1 0.00232 0.00228 0.00072
F2 -0.00232 -0.00171 0.00870
F3 -0.00148 -0.00310 0.00038
F4 -0.00037 -0.02235 0.00859
F5 0.00121 -0.00300 -0.00175
F6 0.00760 0.00305 0.00521
F7 -0.00450 0.00798 -0.00676
F8 -0.01439 -0.00821 -0.00164
F9 -0.00392 0.00273 0.00634
F10 -0.00076 0.00254 -0.00210
F11 -0.00122 0.00125 0.00137
F12 -0.00049 -0.00250 -0.00296
F13 -0.00051 0.00008 0.00046
F14 -0.00072 -0.00092 0.00022
F15 0.00515 0.00318 0.00126
F16 0.00022 -0.00093 -0.00473
F17 0.00044 -0.00052 -0.00277
F18 -0.00084 -0.00033 0.00294
F19 0.00168 -0.00254 -0.00015
F20 0.00096 -0.00024 0.00167
F21 0.00199 0.00022 0.00207
F22 -0.00196 -0.00108 -0.00061
F23 -0.00030 -0.00041 -0.00042
F24 0.00114 -0.00169 -0.00105
F25 -0.00219 0.00397 -0.00267
F26 0.00750 0.00541 0.00381
F27 0.00687 -0.00952 0.00403
F28 -0.03959 0.09769 0.05070
F29 -0.00704 -0.00455 -0.00952
F30 0.00034 -0.00197 -0.00542
F31 -0.00118 -0.00471 -0.00135
F32 -0.00056 0.00103 0.00483
F33 -0.00136 0.00182 -0.00090
F34 0.00249 -0.00181 -0.00402
F35 0.00053 -0.00110 0.00075
F36 -0.00073 0.00027 0.00014
F37 -0.00036 0.00234 -0.00223
F38 0.00543 0.00096 -0.00335
F39 0.00033 -0.00293 0.00219
F40 0.00861 0.00331 0.00317
F41 -0.00067 -0.00067 -0.00309
F42 0.00114 0.00160 0.00099
F43 -0.00319 -0.00300 -0.00749
F44 -0.00016 -0.00304 0.00348
F45 -0.00282 -0.00096 -0.00118
F46 -0.00022 -0.00041 0.00232
Zr1 0.00035 -0.00024 -0.00474
Zr2 0.00214 0.00524 0.00799
In1 -0.00083 0.01241 -0.00640
In2 0.00183 0.00287 0.00173
In3 -0.00084 0.01248 -0.00629
In4 0.02990 -0.06699 -0.04247
In5 -0.00044 -0.00171 0.00090
In6 0.00162 -0.01769 -0.00323
Ta1 0.01088 -0.00330 -0.00779
Ta2 -0.00293 -0.00340 0.00179
Ta3 0.00033 0.00571 0.00712
Ta4 -0.00408 -0.00289 0.00124

F28 moved by 0.00245 0.00241 0.01460
F1 -0.00296 -0.01435 0.01737
F2 -0.00001 -0.00270 0.00230
F3 -0.00037 0.00135 -0.00117
F4 -0.00025 0.00744 -0.00789
F5 -0.00007 0.00099 -0.00290
F6 0.00504 0.00068 0.00164
F7 -0.00382 0.00593 -0.00630
F8 -0.01490 -0.01036 -0.00096
F9 -0.00511 0.00326 0.00926
F10 -0.00076 0.00064 0.00071
F11 -0.00417 -0.00952 0.00564
F12 0.00183 -0.00067 0.00025
F13 -0.00159 0.00374 0.00149
F14 -0.00086 -0.00016 0.00024
F15 0.00558 0.00357 0.00218
F16 0.00015 -0.00164 -0.00343
F17 -0.00076 0.00052 -0.00026
F18 0.00132 -0.00105 -0.00067
F19 0.00183 0.00238 -0.00234
F20 -0.00128 -0.00073 -0.00223
F21 0.00245 -0.00063 0.00358
F22 -0.00089 -0.00027 0.00137
F23 -0.00147 0.00085 0.00289
F24 -0.00107 0.00129 0.00048
F25 -0.00125 0.00459 -0.00017
F26 -0.00736 -0.00802 -0.01524
F27 -0.00237 0.00713 -0.00884
F28 0.06729 -0.06367 -0.08992
F29 0.00626 0.01120 0.00896
F30 0.00057 -0.00067 -0.00090
F31 -0.00025 -0.00086 -0.00268
F32 -0.00147 0.00153 0.00700
F33 -0.00123 0.00058 0.00104
F34 0.00103 -0.00098 -0.00108
F35 0.00086 -0.00082 0.00144
F36 -0.00034 -0.00119 0.00065
F37 0.00003 -0.00070 0.00157
F38 0.00462 0.00278 -0.00166
F39 0.00073 0.00194 -0.00021
F40 0.00932 0.00352 0.00451
F41 0.00257 0.00161 0.00227
F42 0.00124 0.00074 0.00199
F43 0.00314 0.00825 0.01394
F44 0.00009 -0.00430 0.00523
F45 -0.00153 -0.00023 0.00118
F46 -0.00044 -0.00049 0.00357
Zr1 0.00012 0.00557 -0.00441
Zr2 -0.00530 -0.00748 -0.00779
In1 -0.00219 -0.00112 0.00682
In2 0.00263 -0.00009 -0.00459
In3 0.00137 -0.00316 0.00518
In4 -0.02136 0.04527 0.04668
In5 -0.00021 0.00044 -0.00518
In6 -0.03324 0.01099 0.04093
Ta1 0.00894 0.01439 -0.00926
Ta2 -0.00328 -0.00393 -0.00681
Ta3 -0.00277 -0.01137 -0.00540
Ta4 -0.00408 -0.00198 -0.01009

F28 moved by -0.00245 -0.00241 -0.01460
F1 0.00710 0.00326 -0.00862
F2 -0.00278 0.00321 0.00513
F3 0.00007 -0.00067 0.00302
F4 -0.00195 -0.00803 0.01002
F5 -0.00028 -0.00060 0.00082
F6 0.00825 0.00429 0.00517
F7 -0.00502 0.01006 -0.00850
F8 -0.01433 -0.00787 -0.00300
F9 -0.00332 0.00218 0.00484
F10 -0.00076 0.00322 -0.00330
F11 0.00347 0.00780 -0.00609
F12 -0.00109 -0.00290 -0.00380
F13 -0.00044 -0.00040 0.00040
F14 -0.00035 0.00030 -0.00054
F15 0.00495 0.00321 0.00058
F16 0.00117 -0.00127 -0.00740
F17 0.00125 -0.00100 -0.00450
F18 -0.00107 0.00087 0.00288
F19 0.00149 -0.00298 0.00131
F20 0.00121 0.00118 0.00217
F21 0.00154 0.00108 0.00070
F22 -0.00262 -0.00142 -0.00195
F23 0.00004 -0.00074 -0.00150
F24 0.00009 -0.00127 0.00065
F25 -0.00204 0.00315 -0.00277
F26 0.00671 0.00415 0.01219
F27 0.00075 -0.00550 0.00850
F28 -0.06509 0.06319 0.08908
F29 -0.00834 -0.00858 -0.01038
F30 0.00040 -0.00208 -0.00643
F31 -0.00107 -0.00372 -0.00134
F32 0.00015 0.00095 0.00320
F33 -0.00147 0.00305 -0.00252
F34 0.00332 -0.00254 -0.00571
F35 0.00014 -0.00022 -0.00052
F36 -0.00053 0.00062 -0.00143
F37 -0.00043 0.00231 -0.00310
F38 0.00552 0.00075 -0.00361
F39 0.00062 -0.00223 0.00329
F40 0.00816 0.00294 0.00247
F41 -0.00185 -0.00321 -0.00373
F42 0.00043 0.00135 -0.00065
F43 -0.00489 -0.00814 -0.01172
F44 -0.00023 -0.00263 0.00276
F45 -0.00358 -0.00157 -0.00248
F46 0.00009 -0.00042 0.00081
Zr1 -0.00044 -0.00599 0.00144
Zr2 0.00402 0.00926 0.01003
In1 0.00107 0.00404 -0.00968
In2 0.00159 0.00259 0.00503
In3 -0.00063 0.00510 -0.00926
In4 0.02205 -0.04442 -0.04700
In5 -0.00054 -0.00135 0.00549
In6 0.03626 -0.01336 -0.03789
Ta1 0.00890 -0.00958 0.00492
Ta2 -0.00272 -0.00447 0.00831
Ta3 0.00107 0.00712 0.00736
Ta4 -0.00405 -0.00210 0.00686

F29 moved by 0.01500 -0.00002 0.00001
F1 0.00828 0.01050 -0.00437
F2 -0.00189 0.00146 0.00331
F3 -0.00073 0.00004 -0.00016
F4 -0.00178 -0.00937 0.01079
F5 0.00076 -0.00016 -0.00281
F6 0.00769 0.00458 0.00324
F7 -0.00524 0.01073 -0.00845
F8 -0.01575 -0.00885 -0.00278
F9 -0.00460 0.00243 0.00768
F10 -0.00070 0.00089 -0.00018
F11 -0.00079 -0.00156 0.00092
F12 0.00077 -0.00163 -0.00109
F13 -0.00111 0.00172 0.00136
F14 -0.00063 -0.00028 0.00042
F15 0.00549 0.00393 0.00171
F16 0.00125 -0.00165 -0.00697
F17 -0.00014 0.00005 -0.00155
F18 -0.00062 -0.00005 0.00248
F19 0.00160 -0.00043 -0.00024
F20 0.00059 0.00013 0.00076
F21 0.00191 0.00033 0.00208
F22 -0.00140 -0.00060 0.00031
F23 -0.00095 0.00017 0.00154
F24 0.03884 0.00241 -0.01162
F25 0.01788 0.00599 0.02120
F26 0.00263 -0.00377 -0.00523
F27 -0.00102 0.00217 -0.00095
F28 -0.00280 0.00709 0.00715
F29 -0.16622 -0.02825 -0.07890
F30 -0.00099 -0.00096 0.00903
F31 0.00285 0.00487 -0.00725
F32 -0.00083 0.00188 0.00572
F33 -0.00137 0.00174 -0.00003
F34 0.00159 -0.00133 -0.00215
F35 0.00064 -0.00080 0.00120
F36 -0.00060 -0.00017 0.00034
F37 -0.00017 0.00030 0.00010
F38 0.00014 -0.01296 -0.01661
F39 -0.00248 0.00343 -0.00308
F40 0.00923 0.00301 0.00431
F41 0.00020 -0.00027 0.00009
F42 0.00124 0.00139 0.00150
F43 -0.00031 0.00086 0.00249
F44 0.00033 -0.00426 0.00499
F45 -0.00204 -0.00057 0.00045
F46 -0.00041 -0.00028 0.00310
Zr1 0.00034 0.00001 -0.00501
Zr2 -0.00104 0.00025 -0.00186
In1 -0.00082 -0.00293 0.00327
In2 0.00232 0.00153 -0.00198
In3 -0.00052 0.00541 -0.00270
In4 0.08273 0.01818 0.06187
In5 -0.00027 -0.00089 -0.00280
In6 0.00393 -0.00212 -0.00055
Ta1 0.01071 -0.00765 0.00594
Ta2 -0.00307 -0.00610 -0.00157
Ta3 0.02221 0.00069 0.00796
Ta4 -0.00488 -0.00029 -0.00644

F29 moved by -0.01500 0.00002 -0.00001
F1 -0.00409 -0.02185 0.01303
F2 -0.00089 -0.00094 0.00416
F3 0.00043 0.00064 0.00201
F4 -0.00035 0.00899 -0.00875
F5 -0.00113 0.00056 0.00075
F6 0.00560 0.00038 0.00359
F7 -0.00360 0.00523 -0.00634
F8 -0.01344 -0.00933 -0.00118
F9 -0.00383 0.00301 0.00640
F10 -0.00082 0.00297 -0.00242
F11 0.00007 -0.00020 -0.00138
F12 -0.00002 -0.00194 -0.00246
F13 -0.00092 0.00164 0.00052
F14 -0.00058 0.00043 -0.00073
F15 0.00505 0.00284 0.00105
F16 0.00007 -0.00126 -0.00385
F17 0.00063 -0.00054 -0.00321
F18 0.00088 -0.00014 -0.00029
F19 0.00173 -0.00016 -0.00081
F20 -0.00067 0.00032 -0.00085
F21 0.00208 0.00011 0.00220
F22 -0.00212 -0.00109 -0.00089
F23 -0.00048 -0.00006 -0.00015
F24 -0.03928 -0.00162 0.01277
F25 -0.02082 0.00178 -0.02337
F26 -0.00319 -0.00003 0.00222
F27 -0.00055 -0.00066 0.00063
F28 0.00464 -0.00526 -0.00705
F29 0.16894 0.03085 0.08167
F30 0.00205 -0.00182 -0.01629
F31 -0.00417 -0.00950 0.00328
F32 -0.00048 0.00060 0.00447
F33 -0.00134 0.00190 -0.00146
F34 0.00276 -0.00219 -0.00465
F35 0.00036 -0.00023 -0.00029
F36 -0.00027 -0.00041 -0.00114
F37 -0.00022 0.00130 -0.00163
F38 0.01015 0.01642 0.01131
F39 0.00376 -0.00395 0.00623
F40 0.00825 0.00346 0.00267
F41 0.00062 -0.00131 -0.00152
F42 0.00042 0.00069 -0.00017
F43 -0.00145 -0.00061 -0.00005
F44 -0.00047 -0.00265 0.00299
F45 -0.00307 -0.00123 -0.00176
F46 0.00007 -0.00064 0.00127
Zr1 -0.00068 -0.00043 0.00210
Zr2 -0.00028 0.00148 0.00410
In1 -0.00025 0.00595 -0.00624
In2 0.00191 0.00095 0.00244
In3 0.00126 -0.00354 -0.00133
In4 -0.08691 -0.02157 -0.06926
In5 -0.00047 0.00000 0.00314
In6 -0.00246 0.00001 0.00397
Ta1 0.00704 0.01247 -0.01038
Ta2 -0.00293 -0.00229 0.00308
Ta3 -0.02327 -0.00373 -0.00541
Ta4 -0.00328 -0.00381 0.00324

F29 moved by 0.00076 0.01498 0.00001
F1 0.00845 0.00895 -0.00369
F2 -0.00298 0.00421 0.00457
F3 -0.00075 0.00084 -0.00115
F4 -0.00231 -0.00635 0.00252
F5 0.00075 0.00047 -0.00323
F6 0.00903 0.00659 0.00435
F7 -0.00582 0.01378 -0.00917
F8 -0.01189 -0.00317 -0.00487
F9 -0.00432 0.00176 0.00711
F10 -0.00071 0.00067 -0.00008
F11 -0.00074 -0.00281 0.00209
F12 0.00088 -0.00149 -0.00099
F13 -0.00122 0.00206 0.00124
F14 -0.00068 -0.00024 0.00031
F15 0.00575 0.00440 0.00184
F16 0.00134 -0.00124 -0.00755
F17 -0.00015 0.00018 -0.00156
F18 -0.00001 -0.00034 0.00151
F19 0.00157 0.00030 -0.00074
F20 0.00003 -0.00025 0.00008
F21 0.00164 0.00105 0.00144
F22 -0.00132 -0.00044 0.00030
F23 -0.00101 0.00024 0.00162
F24 0.01941 -0.00458 -0.00856
F25 0.00330 -0.00806 0.00116
F26 -0.00272 -0.00265 0.00133
F27 -0.00095 0.00418 -0.00113
F28 -0.00094 0.00715 0.00987
F29 -0.04051 -0.11845 -0.06104
F30 -0.00227 -0.00022 0.01339
F31 0.00291 0.00691 -0.00732
F32 -0.00093 0.00238 0.00595
F33 -0.00140 0.00193 0.00000
F34 0.00159 -0.00150 -0.00210
F35 0.00068 -0.00074 0.00110
F36 -0.00056 -0.00039 0.00038
F37 -0.00017 0.00017 0.00030
F38 -0.00906 0.01817 0.02014
F39 0.00399 0.02694 -0.00726
F40 0.00880 0.00266 0.00389
F41 -0.00019 0.00037 0.00095
F42 0.00124 0.00125 0.00158
F43 0.00006 0.00133 0.00316
F44 0.00027 -0.00555 0.00595
F45 -0.00210 -0.00075 0.00053
F46 -0.00040 -0.00030 0.00314
Zr1 0.00017 0.00134 -0.00475
Zr2 -0.00113 -0.00112 -0.00249
In1 -0.00304 -0.01098 0.00477
In2 0.00234 0.00126 -0.00190
In3 0.00048 0.00328 0.00005
In4 0.00484 0.01373 0.00637
In5 -0.00030 -0.00067 -0.00316
In6 0.00382 -0.00443 -0.00563
Ta1 0.00634 -0.01873 0.00713
Ta2 -0.00305 -0.00832 -0.00143
Ta3 0.01847 0.06247 0.02615
Ta4 -0.00452 0.00274 -0.00646

F29 moved by -0.00076 -0.01498 -0.00001
F1 -0.00430 -0.01994 0.01216
F2 0.00017 -0.00365 0.00289
F3 0.00043 -0.00018 0.00295
F4 0.00011 0.00570 -0.00019
F5 -0.00108 -0.00011 0.00113
F6 0.00427 -0.00161 0.00247
F7 -0.00304 0.00223 -0.00563
F8 -0.01738 -0.01517 0.00098
F9 -0.00411 0.00369 0.00698
F10 -0.00081 0.00318 -0.00249
F11 0.00001 0.00104 -0.00252
F12 -0.00012 -0.00207 -0.00256
F13 -0.00082 0.00129 0.00065
F14 -0.00054 0.00037 -0.00060
F15 0.00479 0.00239 0.00092
F16 -0.00003 -0.00167 -0.00328
F17 0.00063 -0.00065 -0.00318
F18 0.00025 0.00015 0.00072
F19 0.00176 -0.00089 -0.00031
F20 -0.00009 0.00069 -0.00014
F21 0.00236 -0.00060 0.00285
F22 -0.00218 -0.00124 -0.00086
F23 -0.00042 -0.00013 -0.00021
F24 -0.02004 0.00447 0.00954
F25 -0.00670 0.01557 -0.00427
F26 0.00210 -0.00107 -0.00425
F27 -0.00062 -0.00263 0.00078
F28 0.00266 -0.00521 -0.00976
F29 0.03571 0.11596 0.05548
F30 0.00312 -0.00247 -0.02032
F31 -0.00420 -0.01141 0.00325
F32 -0.00040 0.00012 0.00427
F33 -0.00131 0.00169 -0.00146
F34 0.00275 -0.00201 -0.00468
F35 0.00033 -0.00031 -0.00018
F36 -0.00031 -0.00019 -0.00116
F37 -0.00022 0.00142 -0.00181
F38 0.01871 -0.01447 -0.02482
F39 -0.00254 -0.02623 0.01008
F40 0.00867 0.00380 0.00309
F41 0.00100 -0.00194 -0.00236
F42 0.00043 0.00084 -0.00023
F43 -0.00181 -0.00107 -0.00070
F44 -0.00041 -0.00140 0.00205
F45 -0.00301 -0.00105 -0.00181
F46 0.00005 -0.00061 0.00125
Zr1 -0.00049 -0.00176 0.00175
Zr2 -0.00020 0.00283 0.00468
In1 0.00188 0.01393 -0.00759
In2 0.00189 0.00123 0.00231
In3 0.00026 -0.00126 -0.00411
In4 -0.00209 -0.01560 -0.00794
In5 -0.00044 -0.00023 0.00344
In6 -0.00234 0.00224 0.00902
Ta1 0.01157 0.02340 -0.01147
Ta2 -0.00295 -0.00011 0.00286
Ta3 -0.01733 -0.06254 -0.02086
Ta4 -0.00362 -0.00678 0.00319

F29 moved by 0.00245 0.00241 0.01460
F1 0.00558 0.00781 -0.00740
F2 -0.00126 0.00136 0.00142
F3 -0.00116 -0.00039 -0.00110
F4 0.00168 -0.01522 0.01634
F5 0.00162 -0.00105 -0.00453
F6 0.00724 0.00483 0.00204
F7 -0.00561 0.01231 -0.00918
F8 -0.01570 -0.01000 -0.00337
F9 -0.00542 0.00245 0.00970
F10 -0.00070 -0.00044 0.00139
F11 -0.00104 -0.00277 0.00308
F12 0.00133 -0.00139 -0.00012
F13 -0.00126 0.00181 0.00194
F14 -0.00069 -0.00082 0.00126
F15 0.00585 0.00435 0.00218
F16 0.00150 -0.00198 -0.00771
F17 -0.00072 0.00045 -0.00028
F18 -0.00126 -0.00003 0.00374
F19 0.00148 -0.00063 0.00020
F20 0.00110 -0.00010 0.00199
F21 0.00202 0.00011 0.00245
F22 -0.00089 -0.00029 0.00124
F23 -0.00129 0.00036 0.00274
F24 0.01827 -0.00892 -0.01732
F25 0.02570 0.00433 0.02000
F26 -0.00421 -0.00049 0.00112
F27 -0.00112 0.00446 -0.00230
F28 -0.00222 0.01148 0.01129
F29 -0.10971 -0.07672 -0.14715
F30 -0.00127 -0.00022 0.01048
F31 0.00462 0.01185 -0.01244
F32 -0.00125 0.00236 0.00669
F33 -0.00135 0.00130 0.00101
F34 0.00064 -0.00068 -0.00031
F35 0.00086 -0.00123 0.00221
F36 -0.00085 -0.00004 0.00135
F37 -0.00015 -0.00035 0.00126
F38 -0.01058 0.02852 0.01483
F39 -0.00194 0.00123 -0.00955
F40 0.00931 0.00285 0.00488
F41 -0.00045 0.00080 0.00157
F42 0.00183 0.00184 0.00268
F43 0.00042 0.00172 0.00389
F44 0.00033 -0.00536 0.00656
F45 -0.00121 0.00000 0.00189
F46 -0.00072 -0.00007 0.00433
Zr1 0.00078 0.00079 -0.01013
Zr2 -0.00132 -0.00071 -0.00598
In1 -0.00079 -0.00485 0.00985
In2 0.00260 0.00188 -0.00517
In3 -0.00099 0.00947 -0.00373
In4 0.06525 0.01627 0.05736
In5 -0.00012 -0.00144 -0.00666
In6 0.00482 -0.00675 -0.00617
Ta1 0.01085 -0.00814 0.01120
Ta2 -0.00329 -0.00714 -0.00543
Ta3 0.00908 0.01991 0.05367
Ta4 -0.00423 0.00131 -0.01386

F29 moved by -0.00245 -0.00241 -0.01460
F1 -0.00125 -0.01873 0.01594
F2 -0.00155 -0.00081 0.00606
F3 0.00086 0.00108 0.00296
F4 -0.00396 0.01496 -0.01446
F5 -0.00198 0.00144 0.00248
F6 0.00609 0.00021 0.00480
F7 -0.00324 0.00374 -0.00564
F8 -0.01349 -0.00817 -0.00062
F9 -0.00301 0.00299 0.00438
F10 -0.00082 0.00430 -0.00397
F11 0.00032 0.00100 -0.00352
F12 -0.00058 -0.00218 -0.00343
F13 -0.00077 0.00154 -0.00005
F14 -0.00053 0.00097 -0.00157
F15 0.00469 0.00243 0.00057
F16 -0.00018 -0.00093 -0.00314
F17 0.00121 -0.00093 -0.00447
F18 0.00153 -0.00016 -0.00156
F19 0.00184 0.00004 -0.00124
F20 -0.00118 0.00055 -0.00208
F21 0.00197 0.00034 0.00182
F22 -0.00263 -0.00139 -0.00182
F23 -0.00014 -0.00025 -0.00135
F24 -0.01944 0.00885 0.01841
F25 -0.02795 0.00333 -0.02217
F26 0.00374 -0.00328 -0.00403
F27 -0.00045 -0.00294 0.00199
F28 0.00401 -0.00977 -0.01131
F29 0.11066 0.07567 0.14505
F30 0.00224 -0.00253 -0.01773
F31 -0.00580 -0.01610 0.00823
F32 -0.00007 0.00013 0.00351
F33 -0.00135 0.00234 -0.00249
F34 0.00371 -0.00284 -0.00648
F35 0.00014 0.00019 -0.00130
F36 -0.00002 -0.00054 -0.00215
F37 -0.00024 0.00195 -0.00278
F38 0.02013 -0.02436 -0.01986
F39 0.00320 -0.00181 0.01261
F40 0.00816 0.00361 0.00210
F41 0.00126 -0.00237 -0.00299
F42 -0.00016 0.00024 -0.00135
F43 -0.00218 -0.00147 -0.00144
F44 -0.00047 -0.00157 0.00144
F45 -0.00390 -0.00181 -0.00318
F46 0.00038 -0.00084 0.00004
Zr1 -0.00112 -0.00120 0.00720
Zr2 0.00000 0.00243 0.00820
In1 -0.00027 0.00783 -0.01275
In2 0.00163 0.00061 0.00562
In3 0.00174 -0.00761 -0.00032
In4 -0.06844 -0.01904 -0.06185
In5 -0.00062 0.00054 0.00698
In6 -0.00339 0.00462 0.00955
Ta1 0.00692 0.01264 -0.01549
Ta2 -0.00270 -0.00129 0.00694
Ta3 -0.00866 -0.02030 -0.04889
Ta4 -0.00393 -0.00537 0.01062

F30 moved by 0.01500 -0.00002 0.00001
F1 0.00228 -0.00526 0.00409
F2 -0.00164 0.00039 0.00384
F3 -0.00017 0.00024 0.00095
F4 -0.00125 -0.00047 0.00155
F5 0.00026 -0.00021 -0.00138
F6 0.00718 0.00300 0.00366
F7 -0.00377 0.00640 -0.00692
F8 -0.01479 -0.00919 -0.00203
F9 -0.00314 0.00300 0.00575
F10 -0.00060 0.00158 -0.00098
F11 -0.00038 -0.00097 -0.00002
F12 0.00044 -0.00176 -0.00165
F13 -0.00103 0.00167 0.00103
F14 -0.00061 0.00001 -0.00004
F15 0.00482 0.00158 -0.00002
F16 0.00091 -0.00156 -0.00574
F17 0.00005 -0.00017 -0.00220
F18 0.00004 -0.00007 0.00128
F19 0.00165 -0.00037 -0.00041
F20 0.00003 0.00023 0.00017
F21 0.00173 0.00039 0.00206
F22 -0.00172 -0.00079 -0.00015
F23 -0.00076 0.00007 0.00085
F24 -0.00562 0.00170 0.00417
F25 -0.00514 -0.00869 -0.01174
F26 -0.00004 -0.00150 -0.00112
F27 -0.00079 0.00091 -0.00027
F28 0.00079 0.00112 0.00018
F29 -0.00254 -0.00130 -0.00186
F30 -0.06204 -0.01593 -0.03918
F31 -0.00259 0.00611 -0.01851
F32 -0.00029 0.00577 0.00740
F33 -0.00147 0.00186 -0.00054
F34 0.00215 -0.00178 -0.00325
F35 0.00054 -0.00057 0.00059
F36 -0.00047 -0.00026 -0.00028
F37 -0.00020 0.00072 -0.00062
F38 0.03365 0.01377 0.02623
F39 0.00061 -0.00078 0.00208
F40 0.00888 0.00312 0.00359
F41 0.00034 -0.00070 -0.00057
F42 0.00092 0.00111 0.00082
F43 -0.00081 0.00019 0.00135
F44 0.00867 -0.00672 0.00929
F45 -0.00216 -0.00084 -0.00043
F46 -0.00022 -0.00042 0.00231
Zr1 -0.00014 -0.00021 -0.00211
Zr2 -0.00068 0.00085 0.00061
In1 0.00022 0.00136 0.00016
In2 0.00213 0.00133 -0.00017
In3 0.00032 0.00141 -0.00251
In4 0.00210 -0.00339 -0.00222
In5 -0.00021 -0.00051 -0.00036
In6 0.00072 -0.00140 0.00131
Ta1 0.00805 0.00321 -0.00229
Ta2 -0.00001 -0.00461 -0.00059
Ta3 0.03298 0.00705 0.02641
Ta4 -0.00716 0.00026 -0.00155

F30 moved by -0.01500 0.00002 -0.00001
F1 0.00203 -0.00567 0.00438
F2 -0.00116 0.00013 0.00361
F3 -0.00013 0.00043 0.00091
F4 -0.00097 -0.00003 0.00063
F5 -0.00062 0.00059 -0.00067
F6 0.00612 0.00198 0.00316
F7 -0.00509 0.00964 -0.00790
F8 -0.01444 -0.00903 -0.00194
F9 -0.00528 0.00242 0.00832
F10 -0.00092 0.00225 -0.00159
F11 -0.00034 -0.00081 -0.00041
F12 0.00031 -0.00180 -0.00189
F13 -0.00100 0.00169 0.00087
F14 -0.00061 0.00014 -0.00026
F15 0.00572 0.00523 0.00280
F16 0.00042 -0.00135 -0.00512
F17 0.00043 -0.00030 -0.00254
F18 0.00021 -0.00012 0.00093
F19 0.00168 -0.00023 -0.00062
F20 -0.00009 0.00022 -0.00023
F21 0.00225 0.00007 0.00221
F22 -0.00179 -0.00089 -0.00042
F23 -0.00068 0.00004 0.00056
F24 0.00453 -0.00164 -0.00298
F25 0.00157 0.01646 0.00876
F26 -0.00058 -0.00227 -0.00180
F27 -0.00078 0.00061 -0.00006
F28 0.00097 0.00082 0.00002
F29 0.00048 0.00392 0.00036
F30 0.06343 0.01273 0.03011
F31 0.00103 -0.01071 0.01448
F32 -0.00104 -0.00317 0.00284
F33 -0.00123 0.00178 -0.00092
F34 0.00219 -0.00174 -0.00352
F35 0.00047 -0.00047 0.00033
F36 -0.00040 -0.00032 -0.00050
F37 -0.00019 0.00087 -0.00088
F38 -0.02432 -0.01069 -0.03255
F39 0.00080 0.00034 0.00112
F40 0.00858 0.00333 0.00337
F41 0.00047 -0.00087 -0.00084
F42 0.00075 0.00098 0.00053
F43 -0.00094 0.00007 0.00112
F44 -0.00851 -0.00038 -0.00099
F45 -0.00294 -0.00096 -0.00085
F46 -0.00012 -0.00049 0.00209
Zr1 -0.00019 -0.00021 -0.00089
Zr2 -0.00065 0.00087 0.00156
In1 -0.00131 0.00168 -0.00311
In2 0.00210 0.00117 0.00057
In3 0.00043 0.00050 -0.00158
In4 0.00041 0.00143 0.00045
In5 -0.00053 -0.00039 0.00062
In6 0.00076 -0.00074 0.00205
Ta1 0.00980 0.00144 -0.00197
Ta2 -0.00598 -0.00387 0.00207
Ta3 -0.03414 -0.01049 -0.02209
Ta4 -0.00099 -0.00418 -0.00174

F30 moved by 0.00076 0.01498 0.00001
F1 0.00143 -0.00190 0.00280
F2 -0.00114 0.00015 0.00269
F3 -0.00004 0.00003 0.00168
F4 -0.00117 -0.00095 0.00243
F5 0.00042 -0.00051 -0.00149
F6 0.00686 0.00325 0.00301
F7 -0.00638 0.01256 -0.00982
F8 -0.01373 -0.00771 -0.00240
F9 -0.00246 0.00288 0.00432
F10 -0.00083 0.00266 -0.00178
F11 -0.00047 -0.00135 0.00064
F12 0.00064 -0.00155 -0.00133
F13 -0.00115 0.00178 0.00138
F14 -0.00062 -0.00018 0.00049
F15 0.00521 0.00647 0.00397
F16 0.00069 -0.00040 -0.00605
F17 -0.00085 0.00108 -0.00031
F18 -0.00030 0.00011 0.00192
F19 0.00161 -0.00059 0.00002
F20 0.00025 0.00035 0.00085
F21 0.00130 0.00225 0.00153
F22 -0.00045 0.00046 0.00135
F23 -0.00089 0.00042 0.00130
F24 -0.00525 0.00159 0.00451
F25 -0.01381 0.03358 0.01987
F26 0.00013 -0.00108 -0.00045
F27 -0.00082 0.00105 -0.00032
F28 0.00057 0.00159 0.00078
F29 -0.00067 0.00229 0.00014
F30 -0.01747 -0.10440 -0.11665
F31 0.00501 0.00075 -0.02906
F32 0.00187 0.01129 0.01072
F33 -0.00117 0.00073 0.00113
F34 0.00266 -0.00245 -0.00397
F35 0.00071 -0.00077 0.00129
F36 -0.00052 -0.00028 0.00015
F37 -0.00018 0.00052 -0.00039
F38 0.01819 -0.00369 0.00367
F39 0.00290 -0.01005 0.00764
F40 0.00782 0.00297 0.00245
F41 0.00015 -0.00048 -0.00014
F42 0.00107 0.00105 0.00118
F43 -0.00060 0.00039 0.00177
F44 -0.00070 -0.00611 0.00356
F45 -0.00315 -0.00170 -0.00113
F46 -0.00040 -0.00064 0.00310
Zr1 0.00007 0.00009 -0.00458
Zr2 -0.00072 0.00054 -0.00090
In1 0.00179 0.00355 0.00167
In2 0.00231 -0.00008 -0.00204
In3 -0.00009 0.00181 -0.00418
In4 0.00177 -0.00418 -0.00471
In5 -0.00023 0.00131 -0.00186
In6 0.00080 -0.00191 -0.00011
Ta1 0.00951 -0.00720 0.00357
Ta2 -0.00252 -0.01278 -0.00831
Ta3 0.00739 0.07158 0.10060
Ta4 -0.00437 0.00179 0.00380

F30 moved by -0.00076 -0.01498 -0.00001
F1 0.00288 -0.00902 0.00565
F2 -0.00165 0.00038 0.00476
F3 -0.00027 0.00065 0.00017
F4 -0.00105 0.00044 -0.00024
F5 -0.00078 0.00089 -0.00057
F6 0.00642 0.00172 0.00380
F7 -0.00251 0.00352 -0.00502
F8 -0.01550 -0.01050 -0.00157
F9 -0.00598 0.00255 0.00976
F10 -0.00069 0.00121 -0.00081
F11 -0.00025 -0.00042 -0.00108
F12 0.00011 -0.00202 -0.00221
F13 -0.00089 0.00158 0.00052
F14 -0.00060 0.00032 -0.00079
F15 0.00529 0.00038 -0.00115
F16 0.00063 -0.00251 -0.00480
F17 0.00132 -0.00154 -0.00441
F18 0.00055 -0.00030 0.00029
F19 0.00171 0.00000 -0.00106
F20 -0.00032 0.00010 -0.00092
F21 0.00268 -0.00178 0.00274
F22 -0.00304 -0.00212 -0.00189
F23 -0.00055 -0.00030 0.00011
F24 0.00413 -0.00154 -0.00325
F25 0.01103 -0.02678 -0.02366
F26 -0.00074 -0.00269 -0.00247
F27 -0.00075 0.00047 -0.00001
F28 0.00119 0.00034 -0.00058
F29 -0.00139 0.00034 -0.00162
F30 0.01755 0.10080 0.11154
F31 -0.00617 -0.00547 0.02474
F32 -0.00299 -0.00836 -0.00032
F33 -0.00153 0.00288 -0.00257
F34 0.00169 -0.00107 -0.00283
F35 0.00030 -0.00027 -0.00037
F36 -0.00035 -0.00031 -0.00094
F37 -0.00021 0.00108 -0.00112
F38 -0.00788 0.00739 -0.00887
F39 -0.00161 0.00975 -0.00456
F40 0.00966 0.00349 0.00452
F41 0.00066 -0.00109 -0.00128
F42 0.00060 0.00104 0.00016
F43 -0.00115 -0.00013 0.00070
F44 0.00052 -0.00079 0.00440
F45 -0.00197 -0.00011 -0.00017
F46 0.00005 -0.00028 0.00129
Zr1 -0.00039 -0.00050 0.00159
Zr2 -0.00061 0.00118 0.00309
In1 -0.00290 -0.00053 -0.00462
In2 0.00191 0.00255 0.00243
In3 0.00084 0.00010 0.00010
In4 0.00073 0.00218 0.00292
In5 -0.00051 -0.00217 0.00214
In6 0.00068 -0.00023 0.00348
Ta1 0.00835 0.01182 -0.00781
Ta2 -0.00345 0.00427 0.00966
Ta3 -0.00907 -0.07470 -0.10005
Ta4 -0.00376 -0.00590 -0.00696

F30 moved by 0.00245 0.00241 0.01460
F1 0.00169 0.00031 0.00072
F2 0.00029 -0.00186 0.00087
F3 0.00073 -0.00001 0.00412
F4 -0.00130 -0.00207 0.00536
F5 -0.00110 -0.00043 0.00200
F6 0.00434 0.00039 0.00087
F7 -0.00569 0.01100 -0.01145
F8 -0.01446 -0.00818 -0.00378
F9 -0.00362 -0.00019 0.00311
F10 -0.00064 -0.00125 0.00154
F11 -0.00079 -0.00266 0.00322
F12 0.00165 -0.00133 0.00056
F13 -0.00137 0.00169 0.00294
F14 -0.00054 -0.00066 0.00198
F15 0.00605 0.01004 0.00462
F16 0.00225 -0.00176 -0.01031
F17 -0.00128 0.00157 0.00079
F18 -0.00171 0.00099 0.00448
F19 0.00130 -0.00218 0.00267
F20 0.00137 0.00121 0.00387
F21 0.00071 0.00347 -0.00009
F22 0.00014 0.00101 0.00206
F23 -0.00146 0.00050 0.00352
F24 -0.01321 0.00435 0.00985
F25 -0.01463 0.02989 -0.00724
F26 0.00094 0.00029 0.00165
F27 -0.00090 -0.00009 0.00116
F28 -0.00010 0.00282 0.00283
F29 0.01088 0.01655 0.00851
F30 -0.04457 -0.12420 -0.38252
F31 -0.01374 -0.02648 0.01761
F32 0.00157 0.01028 0.00682
F33 -0.00137 0.00274 0.00236
F34 0.00139 -0.00192 -0.00086
F35 0.00109 -0.00105 0.00294
F36 -0.00111 0.00025 0.00202
F37 -0.00006 -0.00149 0.00234
F38 0.04135 0.00733 0.00288
F39 0.00404 -0.01166 0.01061
F40 0.00805 0.00103 0.00245
F41 -0.00087 0.00039 0.00215
F42 0.00226 0.00217 0.00345
F43 0.00052 0.00117 0.00399
F44 0.00779 -0.01267 0.01023
F45 -0.00269 -0.00182 0.00264
F46 -0.00115 0.00021 0.00564
Zr1 0.00080 -0.00109 -0.01400
Zr2 -0.00106 0.00154 -0.00977
In1 0.00025 0.01170 -0.00720
In2 0.00284 0.00090 -0.00731
In3 -0.00058 0.00224 -0.01208
In4 -0.00079 -0.00977 -0.01063
In5 -0.00026 -0.00048 -0.01131
In6 0.00109 -0.00245 -0.00651
Ta1 0.01026 -0.00353 0.01592
Ta2 -0.00485 -0.02356 -0.00720
Ta3 0.02436 0.09962 0.34072
Ta4 -0.00407 0.01719 -0.00582

F30 moved by -0.00245 -0.00241 -0.01460
F1 0.00262 -0.01138 0.00785
F2 -0.00311 0.00241 0.00665
F3 -0.00104 0.00071 -0.00230
F4 -0.00092 0.00160 -0.00325
F5 0.00074 0.00084 -0.00406
F6 0.00898 0.00460 0.00599
F7 -0.00311 0.00486 -0.00328
F8 -0.01478 -0.01007 -0.00016
F9 -0.00477 0.00565 0.01092
F10 -0.00088 0.00513 -0.00416
F11 0.00007 0.00090 -0.00369
F12 -0.00091 -0.00224 -0.00413
F13 -0.00066 0.00167 -0.00106
F14 -0.00067 0.00082 -0.00231
F15 0.00441 -0.00318 -0.00184
F16 -0.00093 -0.00115 -0.00050
F17 0.00178 -0.00206 -0.00557
F18 0.00198 -0.00119 -0.00231
F19 0.00203 0.00160 -0.00373
F20 -0.00145 -0.00076 -0.00398
F21 0.00328 -0.00302 0.00436
F22 -0.00367 -0.00270 -0.00265
F23 0.00004 -0.00039 -0.00214
F24 0.01256 -0.00437 -0.00885
F25 0.01156 -0.02239 0.00482
F26 -0.00157 -0.00410 -0.00461
F27 -0.00067 0.00160 -0.00149
F28 0.00188 -0.00093 -0.00267
F29 -0.01344 -0.01455 -0.01029
F30 0.04759 0.13216 0.40569
F31 0.01276 0.02238 -0.02172
F32 -0.00280 -0.00769 0.00328
F33 -0.00133 0.00094 -0.00383
F34 0.00299 -0.00162 -0.00598
F35 -0.00008 0.00002 -0.00205
F36 0.00024 -0.00083 -0.00283
F37 -0.00033 0.00310 -0.00388
F38 -0.03211 -0.00385 -0.00795
F39 -0.00278 0.01165 -0.00764
F40 0.00942 0.00543 0.00451
F41 0.00170 -0.00198 -0.00359
F42 -0.00060 -0.00010 -0.00213
F43 -0.00228 -0.00092 -0.00155
F44 -0.00775 0.00573 -0.00224
F45 -0.00246 -0.00001 -0.00396
F46 0.00081 -0.00112 -0.00128
Zr1 -0.00113 0.00067 0.01114
Zr2 -0.00026 0.00018 0.01206
In1 -0.00138 -0.00881 0.00419
In2 0.00138 0.00158 0.00781
In3 0.00134 -0.00037 0.00810
In4 0.00338 0.00797 0.00897
In5 -0.00048 -0.00039 0.01166
In6 0.00039 0.00036 0.00997
Ta1 0.00755 0.00843 -0.02048
Ta2 -0.00117 0.01510 0.00885
Ta3 -0.02787 -0.11462 -0.36950
Ta4 -0.00408 -0.02130 0.00282

F31 moved by 0.01500 -0.00002 0.00001
F1 0.00254 -0.00357 0.00372
F2 0.00008 -0.00106 0.00309
F3 -0.00001 -0.00027 0.00175
F4 -0.00028 -0.00035 0.00219
F5 0.00216 -0.00083 -0.00760
F6 0.01010 0.01635 0.00330
F7 -0.00100 0.00654 -0.00783
F8 -0.01371 -0.00800 -0.00202
F9 -0.00391 0.00287 0.00647
F10 -0.00080 0.00248 -0.00173
F11 -0.00040 -0.00083 -0.00024
F12 0.00031 -0.00176 -0.00190
F13 -0.00098 0.00167 0.00088
F14 -0.00063 0.00002 -0.00017
F15 0.00504 0.00296 0.00134
F16 0.00064 -0.00084 -0.00474
F17 -0.00001 -0.00001 -0.00198
F18 0.00013 -0.00016 0.00114
F19 0.00177 0.00002 -0.00105
F20 -0.00024 -0.00007 -0.00031
F21 0.00191 0.00045 0.00228
F22 -0.00158 -0.00067 -0.00004
F23 -0.00068 0.00011 0.00058
F24 -0.00301 -0.01126 -0.00414
F25 -0.01096 0.00960 -0.00525
F26 -0.00052 -0.00192 -0.00162
F27 -0.00106 0.00165 -0.00111
F28 0.00072 0.00148 0.00045
F29 0.00239 0.00459 0.00339
F30 -0.00125 0.00431 -0.01786
F31 -0.11856 -0.09656 -0.02500
F32 -0.00164 0.00174 0.00734
F33 -0.00132 0.00130 -0.00048
F34 0.00240 -0.00196 -0.00384
F35 0.00050 -0.00057 0.00048
F36 -0.00039 -0.00033 -0.00045
F37 -0.00021 0.00100 -0.00099
F38 0.01394 0.00100 -0.00397
F39 0.03244 0.01829 0.03876
F40 0.00847 0.00338 0.00306
F41 0.00050 -0.00075 -0.00087
F42 0.00077 0.00094 0.00056
F43 -0.00094 0.00014 0.00112
F44 -0.00021 -0.00352 0.00365
F45 -0.00273 -0.00105 -0.00108
F46 -0.00014 -0.00057 0.00211
Zr1 -0.00010 0.00006 -0.00125
Zr2 -0.00075 0.00058 0.00178
In1 0.01631 -0.00315 0.01676
In2 0.00211 0.00093 0.00030
In3 -0.00144 0.00251 -0.00144
In4 -0.00218 -0.00176 -0.00197
In5 -0.00035 -0.00001 0.00069
In6 0.00102 -0.00190 0.00198
Ta1 0.00194 -0.00373 -0.00435
Ta2 -0.00169 -0.00400 -0.00138
Ta3 0.06941 0.06694 -0.00323
Ta4 -0.00392 -0.00247 0.00067

F31 moved by -0.01500 0.00002 -0.00001
F1 0.00177 -0.00738 0.00476
F2 -0.00286 0.00158 0.00436
F3 -0.00029 0.00096 0.00009
F4 -0.00195 -0.00015 -0.00003
F5 -0.00256 0.00124 0.00549
F6 0.00305 -0.01135 0.00350
F7 -0.00788 0.00957 -0.00694
F8 -0.01551 -0.01022 -0.00195
F9 -0.00452 0.00258 0.00763
F10 -0.00072 0.00138 -0.00086
F11 -0.00033 -0.00093 -0.00021
F12 0.00044 -0.00181 -0.00164
F13 -0.00105 0.00169 0.00101
F14 -0.00058 0.00012 -0.00014
F15 0.00550 0.00381 0.00142
F16 0.00068 -0.00207 -0.00610
F17 0.00050 -0.00047 -0.00277
F18 0.00012 -0.00003 0.00106
F19 0.00156 -0.00061 0.00000
F20 0.00016 0.00052 0.00023
F21 0.00209 -0.00001 0.00200
F22 -0.00193 -0.00102 -0.00054
F23 -0.00075 0.00000 0.00082
F24 0.00183 0.01147 0.00538
F25 0.00780 -0.00194 0.00240
F26 -0.00009 -0.00186 -0.00131
F27 -0.00051 -0.00013 0.00078
F28 0.00105 0.00044 -0.00027
F29 -0.00461 -0.00214 -0.00497
F30 0.00238 -0.00702 0.01054
F31 0.11854 0.09576 0.02197
F32 0.00031 0.00075 0.00286
F33 -0.00138 0.00233 -0.00100
F34 0.00195 -0.00156 -0.00295
F35 0.00051 -0.00047 0.00043
F36 -0.00048 -0.00025 -0.00034
F37 -0.00018 0.00060 -0.00053
F38 -0.00362 0.00238 -0.00128
F39 -0.03185 -0.01926 -0.03693
F40 0.00900 0.00309 0.00391
F41 0.00032 -0.00083 -0.00055
F42 0.00090 0.00114 0.00078
F43 -0.00082 0.00011 0.00134
F44 0.00006 -0.00341 0.00434
F45 -0.00238 -0.00075 -0.00021
F46 -0.00020 -0.00034 0.00227
Zr1 -0.00023 -0.00048 -0.00169
Zr2 -0.00057 0.00114 0.00044
In1 -0.01718 0.00626 -0.01991
In2 0.00211 0.00155 0.00013
In3 0.00219 -0.00062 -0.00261
In4 0.00474 -0.00018 0.00024
In5 -0.00039 -0.00089 -0.00038
In6 0.00046 -0.00022 0.00141
Ta1 0.01589 0.00836 0.00005
Ta2 -0.00430 -0.00440 0.00287
Ta3 -0.07197 -0.07444 0.00549
Ta4 -0.00423 -0.00161 -0.00391

F31 moved by 0.00076 0.01498 0.00001
F1 0.00229 0.00520 0.00035
F2 -0.00556 0.00504 0.00477
F3 -0.00126 -0.00148 -0.00071
F4 -0.00137 -0.00335 0.00439
F5 0.00626 -0.00545 -0.00953
F6 0.03065 0.04441 0.00472
F7 -0.00634 0.01036 -0.00516
F8 -0.01133 -0.00462 -0.00164
F9 -0.00345 0.00364 0.00544
F10 -0.00086 0.00404 -0.00299
F11 -0.00037 -0.00086 -0.00001
F12 0.00006 -0.00176 -0.00240
F13 -0.00094 0.00173 0.00034
F14 -0.00071 -0.00014 -0.00034
F15 0.00465 0.00200 0.00146
F16 -0.00084 0.00150 -0.00141
F17 -0.00021 0.00010 -0.00167
F18 0.00041 -0.00070 0.00074
F19 0.00185 0.00053 -0.00216
F20 -0.00043 -0.00072 -0.00069
F21 0.00221 0.00013 0.00327
F22 -0.00145 -0.00058 0.00023
F23 -0.00055 0.00019 0.00005
F24 -0.01344 0.02666 0.02378
F25 -0.01108 0.01492 -0.00684
F26 0.00101 0.00126 0.00109
F27 -0.00095 0.00523 -0.00445
F28 0.00012 0.00343 0.00128
F29 0.00619 0.01010 0.01097
F30 0.00874 0.00171 -0.03102
F31 -0.09962 -0.21103 0.00474
F32 -0.00191 0.00136 0.01009
F33 -0.00118 0.00030 -0.00021
F34 0.00302 -0.00229 -0.00507
F35 0.00048 -0.00071 0.00034
F36 -0.00028 -0.00047 -0.00066
F37 -0.00024 0.00168 -0.00174
F38 0.01981 -0.00462 -0.00427
F39 0.01574 -0.01922 0.02561
F40 0.00849 0.00407 0.00260
F41 0.00070 -0.00045 -0.00132
F42 0.00057 0.00066 0.00020
F43 -0.00117 0.00029 0.00061
F44 -0.00049 -0.00195 0.00188
F45 -0.00326 -0.00132 -0.00217
F46 -0.00002 -0.00086 0.00173
Zr1 -0.00022 0.00110 -0.00024
Zr2 -0.00067 -0.00042 0.00432
In1 0.00550 0.01211 0.01266
In2 0.00196 0.00044 0.00121
In3 -0.00065 0.00667 0.00098
In4 0.00191 -0.01179 -0.00998
In5 -0.00038 0.00079 0.00247
In6 0.00103 -0.00638 0.00257
Ta1 -0.00189 -0.02289 -0.01417
Ta2 -0.00105 -0.00125 -0.00481
Ta3 0.05443 0.14031 -0.02582
Ta4 -0.00392 -0.00668 0.00656

F31 moved by -0.00076 -0.01498 -0.00001
F1 0.00204 -0.01619 0.00814
F2 0.00274 -0.00451 0.00266
F3 0.00096 0.00216 0.00259
F4 -0.00084 0.00293 -0.00226
F5 -0.00666 0.00582 0.00762
F6 -0.01667 -0.03790 0.00184
F7 -0.00250 0.00552 -0.00961
F8 -0.01789 -0.01362 -0.00233
F9 -0.00499 0.00181 0.00868
F10 -0.00066 -0.00020 0.00042
F11 -0.00036 -0.00089 -0.00045
F12 0.00069 -0.00181 -0.00114
F13 -0.00109 0.00163 0.00156
F14 -0.00050 0.00029 0.00004
F15 0.00589 0.00478 0.00130
F16 0.00216 -0.00443 -0.00942
F17 0.00070 -0.00059 -0.00309
F18 -0.00016 0.00052 0.00146
F19 0.00147 -0.00115 0.00114
F20 0.00036 0.00119 0.00063
F21 0.00179 0.00029 0.00102
F22 -0.00206 -0.00111 -0.00081
F23 -0.00088 -0.00008 0.00136
F24 0.01279 -0.02735 -0.02334
F25 0.00797 -0.00739 0.00399
F26 -0.00164 -0.00506 -0.00406
F27 -0.00063 -0.00375 0.00412
F28 0.00165 -0.00153 -0.00113
F29 -0.00852 -0.00782 -0.01282
F30 -0.00791 -0.00423 0.02424
F31 0.10510 0.21636 -0.00951
F32 0.00062 0.00111 0.00009
F33 -0.00152 0.00335 -0.00127
F34 0.00131 -0.00122 -0.00170
F35 0.00053 -0.00033 0.00058
F36 -0.00059 -0.00010 -0.00013
F37 -0.00015 -0.00009 0.00023
F38 -0.01021 0.00843 -0.00091
F39 -0.01415 0.01956 -0.02243
F40 0.00900 0.00240 0.00439
F41 0.00012 -0.00114 -0.00011
F42 0.00110 0.00142 0.00115
F43 -0.00059 -0.00004 0.00184
F44 0.00034 -0.00497 0.00612
F45 -0.00185 -0.00048 0.00090
F46 -0.00033 -0.00005 0.00265
Zr1 -0.00011 -0.00155 -0.00273
Zr2 -0.00066 0.00218 -0.00213
In1 -0.00694 -0.00836 -0.01671
In2 0.00226 0.00206 -0.00079
In3 0.00141 -0.00483 -0.00513
In4 0.00064 0.00982 0.00839
In5 -0.00036 -0.00171 -0.00218
In6 0.00045 0.00428 0.00086
Ta1 0.01959 0.02781 0.00974
Ta2 -0.00498 -0.00713 0.00635
Ta3 -0.06308 -0.15673 0.02998
Ta4 -0.00421 0.00260 -0.00990

F31 moved by 0.00245 0.00241 0.01460
F1 0.00184 -0.00398 0.00232
F2 0.00244 -0.00375 -0.00063
F3 0.00031 -0.00001 0.00298
F4 -0.00086 0.00167 0.00144
F5 -0.00600 0.00149 0.00800
F6 0.00322 0.00010 -0.00379
F7 -0.00637 0.01249 -0.00945
F8 -0.01500 -0.00928 -0.00281
F9 -0.00447 0.00235 0.00731
F10 -0.00075 0.00098 -0.00007
F11 -0.00047 -0.00116 0.00065
F12 0.00096 -0.00158 -0.00067
F13 -0.00118 0.00157 0.00201
F14 -0.00055 -0.00027 0.00091
F15 0.00543 0.00385 0.00200
F16 0.00137 -0.00158 -0.00721
F17 -0.00081 0.00070 -0.00029
F18 -0.00078 0.00064 0.00268
F19 0.00148 -0.00177 0.00164
F20 0.00080 0.00116 0.00202
F21 0.00170 0.00095 0.00214
F22 -0.00079 -0.00004 0.00118
F23 -0.00107 0.00032 0.00208
F24 -0.00460 0.01863 0.00359
F25 -0.00292 0.00396 -0.00253
F26 0.00004 -0.00141 -0.00125
F27 -0.00083 -0.00117 0.00057
F28 0.00104 0.00080 -0.00027
F29 -0.00447 -0.00167 -0.00683
F30 -0.01480 -0.02575 0.01649
F31 -0.05720 -0.04383 -0.12187
F32 -0.00179 0.00402 0.01134
F33 -0.00132 0.00099 0.00083
F34 0.00159 -0.00148 -0.00208
F35 0.00075 -0.00087 0.00163
F36 -0.00071 0.00000 0.00053
F37 -0.00015 -0.00012 0.00046
F38 0.00689 0.00110 -0.00496
F39 0.04604 0.02697 0.02222
F40 0.00881 0.00295 0.00375
F41 0.00000 -0.00064 0.00019
F42 0.00140 0.00152 0.00175
F43 -0.00045 0.00027 0.00210
F44 0.00024 -0.00515 0.00520
F45 -0.00210 -0.00071 0.00051
F46 -0.00055 -0.00028 0.00355
Zr1 0.00015 -0.00110 -0.00676
Zr2 -0.00070 0.00191 -0.00385
In1 0.00898 -0.00377 0.03167
In2 0.00248 0.00100 -0.00372
In3 0.00045 -0.00099 -0.00902
In4 0.00298 -0.00472 0.00208
In5 -0.00018 -0.00034 -0.00380
In6 0.00053 -0.00011 -0.00004
Ta1 0.00971 -0.00141 0.00987
Ta2 -0.00152 -0.00812 -0.00679
Ta3 0.02589 0.03354 0.04679
Ta4 -0.00416 0.00111 -0.00581

F31 moved by -0.00245 -0.00241 -0.01460
F1 0.00246 -0.00695 0.00616
F2 -0.00529 0.00435 0.00813
F3 -0.00062 0.00070 -0.00115
F4 -0.00137 -0.00220 0.00075
F5 0.00584 -0.00115 -0.01034
F6 0.01007 0.00480 0.01068
F7 -0.00247 0.00352 -0.00535
F8 -0.01422 -0.00893 -0.00115
F9 -0.00395 0.00309 0.00676
F10 -0.00077 0.00290 -0.00254
F11 -0.00025 -0.00061 -0.00110
F12 -0.00022 -0.00199 -0.00289
F13 -0.00085 0.00179 -0.00013
F14 -0.00067 0.00041 -0.00122
F15 0.00510 0.00292 0.00075
F16 -0.00005 -0.00131 -0.00361
F17 0.00129 -0.00118 -0.00445
F18 0.00104 -0.00084 -0.00049
F19 0.00185 0.00119 -0.00271
F20 -0.00089 -0.00072 -0.00211
F21 0.00229 -0.00050 0.00214
F22 -0.00272 -0.00165 -0.00175
F23 -0.00036 -0.00021 -0.00069
F24 0.00367 -0.01892 -0.00236
F25 -0.00052 0.00387 -0.00051
F26 -0.00066 -0.00236 -0.00166
F27 -0.00075 0.00272 -0.00091
F28 0.00073 0.00114 0.00046
F29 0.00233 0.00417 0.00538
F30 0.01529 0.02237 -0.02333
F31 0.05800 0.03842 0.11999
F32 0.00047 -0.00144 -0.00092
F33 -0.00138 0.00264 -0.00230
F34 0.00277 -0.00205 -0.00473
F35 0.00026 -0.00017 -0.00073
F36 -0.00015 -0.00058 -0.00133
F37 -0.00024 0.00173 -0.00199
F38 0.00342 0.00234 -0.00033
F39 -0.04640 -0.02814 -0.01966
F40 0.00866 0.00352 0.00322
F41 0.00082 -0.00093 -0.00162
F42 0.00026 0.00055 -0.00042
F43 -0.00130 -0.00002 0.00035
F44 -0.00039 -0.00176 0.00278
F45 -0.00303 -0.00110 -0.00182
F46 0.00021 -0.00064 0.00083
Zr1 -0.00048 0.00070 0.00384
Zr2 -0.00063 -0.00021 0.00610
In1 -0.01078 0.00840 -0.03703
In2 0.00175 0.00148 0.00417
In3 0.00029 0.00295 0.00504
In4 -0.00043 0.00275 -0.00391
In5 -0.00056 -0.00054 0.00413
In6 0.00095 -0.00205 0.00343
Ta1 0.00812 0.00599 -0.01427
Ta2 -0.00444 -0.00029 0.00825
Ta3 -0.02709 -0.03676 -0.04452
Ta4 -0.00398 -0.00520 0.00267

F32 moved by 0.01500 -0.00002 0.00001
F1 0.00214 -0.00386 0.00282
F2 -0.00070 -0.00005 0.00215
F3 -0.00057 0.00005 -0.00026
F4 -0.00107 0.00014 0.00016
F5 0.00027 -0.00019 -0.00227
F6 0.00639 0.00257 0.00184
F7 0.00148 0.01026 -0.01042
F8 -0.01346 -0.00821 -0.00139
F9 -0.00429 0.00238 0.00815
F10 -0.00010 -0.00127 0.00055
F11 -0.00020 -0.00010 -0.00137
F12 -0.00034 -0.00268 -0.00296
F13 -0.00067 0.00139 0.00017
F14 -0.00027 0.00129 -0.00220
F15 0.02624 0.00837 -0.00203
F16 0.00369 0.00400 -0.00846
F17 0.01924 -0.01291 -0.02264
F18 0.00068 -0.00040 -0.00001
F19 0.00175 0.00016 -0.00165
F20 -0.00048 -0.00005 -0.00139
F21 0.01058 -0.01666 0.00219
F22 -0.00759 0.00206 0.00802
F23 -0.00077 -0.00044 -0.00001
F24 -0.00013 -0.00043 -0.00009
F25 -0.00152 0.00350 -0.00116
F26 -0.00066 -0.00208 -0.00234
F27 -0.00076 0.00138 -0.00135
F28 0.00119 0.00084 -0.00078
F29 -0.00128 0.00096 -0.00133
F30 0.00087 0.00104 -0.00187
F31 -0.00164 -0.00351 -0.00278
F32 -0.16502 0.06795 0.19187
F33 -0.00555 0.00758 -0.00289
F34 0.00162 -0.00137 -0.00235
F35 0.00043 0.00009 -0.00045
F36 -0.00044 -0.00015 -0.00098
F37 -0.00026 0.00091 -0.00104
F38 0.00535 0.00141 -0.00270
F39 0.00041 -0.00036 0.00080
F40 0.00880 0.00304 0.00418
F41 0.00086 -0.00123 -0.00173
F42 0.00075 0.00126 0.00031
F43 -0.00140 -0.00032 0.00024
F44 0.00072 -0.00660 0.00590
F45 -0.00188 -0.00050 0.00030
F46 -0.00004 0.00045 0.00137
Zr1 -0.00087 -0.00189 0.00261
Zr2 -0.00027 0.00207 0.00471
In1 -0.00051 0.00198 0.00253
In2 -0.00342 0.00431 0.00379
In3 0.00067 0.00118 0.00136
In4 0.00113 -0.00127 0.00154
In5 -0.00035 -0.00293 0.00098
In6 0.00065 -0.00134 0.00472
Ta1 0.00263 -0.00470 0.00480
Ta2 0.12347 -0.06122 -0.17058
Ta3 -0.00017 0.00141 0.00143
Ta4 -0.00536 0.00266 -0.00802

F32 moved by -0.01500 0.00002 -0.00001
F1 0.00217 -0.00710 0.00566
F2 -0.00209 0.00058 0.00531
F3 0.00027 0.00063 0.00210
F4 -0.00115 -0.00064 0.00201
F5 -0.00062 0.00058 0.00020
F6 0.00690 0.00241 0.00498
F7 -0.01015 0.00580 -0.00455
F8 -0.01575 -0.01000 -0.00257
F9 -0.00414 0.00307 0.00594
F10 -0.00142 0.00513 -0.00314
F11 -0.00053 -0.00166 0.00092
F12 0.00109 -0.00089 -0.00059
F13 -0.00136 0.00197 0.00172
F14 -0.00094 -0.00114 0.00189
F15 -0.01583 -0.00163 0.00515
F16 -0.00238 -0.00683 -0.00240
F17 -0.01895 0.01247 0.01791
F18 -0.00042 0.00021 0.00221
F19 0.00158 -0.00075 0.00060
F20 0.00041 0.00050 0.00131
F21 -0.00661 0.01738 0.00214
F22 0.00408 -0.00375 -0.00865
F23 -0.00066 0.00055 0.00140
F24 -0.00091 0.00048 0.00127
F25 -0.00179 0.00424 -0.00179
F26 0.00004 -0.00170 -0.00059
F27 -0.00081 0.00015 0.00101
F28 0.00058 0.00108 0.00095
F29 -0.00093 0.00148 -0.00026
F30 0.00012 -0.00378 -0.00542
F31 0.00031 -0.00108 -0.00120
F32 0.16590 -0.06868 -0.19035
F33 0.00291 -0.00394 0.00129
F34 0.00272 -0.00215 -0.00444
F35 0.00058 -0.00113 0.00136
F36 -0.00043 -0.00043 0.00019
F37 -0.00013 0.00069 -0.00048
F38 0.00481 0.00211 -0.00257
F39 0.00094 0.00005 0.00232
F40 0.00867 0.00342 0.00280
F41 -0.00004 -0.00035 0.00030
F42 0.00091 0.00082 0.00102
F43 -0.00036 0.00058 0.00221
F44 -0.00087 -0.00034 0.00210
F45 -0.00323 -0.00130 -0.00159
F46 -0.00029 -0.00136 0.00302
Zr1 0.00054 0.00147 -0.00554
Zr2 -0.00106 -0.00035 -0.00248
In1 -0.00060 0.00101 -0.00546
In2 0.00765 -0.00183 -0.00336
In3 0.00008 0.00072 -0.00539
In4 0.00141 -0.00067 -0.00328
In5 -0.00040 0.00202 -0.00065
In6 0.00083 -0.00078 -0.00131
Ta1 0.01518 0.00930 -0.00907
Ta2 -0.13156 0.05574 0.18064
Ta3 -0.00150 -0.00563 0.00044
Ta4 -0.00278 -0.00675 0.00479

F32 moved by 0.00076 0.01498 0.00001
F1 0.00206 -0.00470 0.00353
F2 -0.00081 -0.00056 0.00291
F3 -0.00002 0.00027 0.00137
F4 -0.00113 -0.00038 0.00155
F5 -0.00039 0.00013 -0.00049
F6 0.00592 0.00165 0.00267
F7 -0.00375 0.00549 -0.00724
F8 -0.01483 -0.00929 -0.00268
F9 -0.00449 0.00390 0.00712
F10 -0.00106 0.00485 -0.00251
F11 -0.00041 -0.00103 0.00003
F12 0.00073 -0.00137 -0.00117
F13 -0.00117 0.00174 0.00140
F14 -0.00068 -0.00064 0.00052
F15 0.00305 -0.00490 -0.00587
F16 0.00582 0.00416 -0.01194
F17 -0.00244 0.00626 0.00201
F18 -0.00002 -0.00008 0.00149
F19 0.00162 -0.00059 -0.00003
F20 0.00010 0.00026 0.00040
F21 -0.01274 0.01100 0.01007
F22 0.00150 0.00247 0.01047
F23 -0.00099 0.00083 0.00176
F24 -0.00140 0.00074 0.00158
F25 -0.00235 0.00560 -0.00153
F26 -0.00017 -0.00161 -0.00116
F27 -0.00079 0.00059 0.00000
F28 0.00080 0.00117 0.00032
F29 -0.00048 0.00229 0.00003
F30 0.00487 0.00815 0.00321
F31 -0.00022 -0.00225 0.00064
F32 0.05932 -0.07581 -0.08764
F33 0.00262 -0.00069 -0.00956
F34 0.00211 -0.00118 -0.00372
F35 0.00052 -0.00185 0.00141
F36 -0.00031 -0.00040 -0.00045
F37 -0.00019 0.00132 -0.00095
F38 0.00562 0.00207 -0.00210
F39 0.00114 -0.00082 0.00265
F40 0.00943 0.00443 0.00345
F41 0.00021 -0.00053 -0.00034
F42 0.00059 0.00086 0.00038
F43 -0.00065 0.00038 0.00159
F44 -0.00108 0.00080 0.00216
F45 -0.00245 -0.00035 -0.00096
F46 0.00030 -0.00100 0.00185
Zr1 -0.00022 0.00121 -0.00238
Zr2 -0.00065 -0.00014 -0.00074
In1 -0.00065 0.00343 -0.00298
In2 0.00219 0.00011 -0.00420
In3 0.00028 0.00119 -0.00342
In4 0.00118 -0.00238 -0.00182
In5 -0.00092 -0.00137 0.00203
In6 0.00076 -0.00133 0.00087
Ta1 0.00765 0.00769 0.00427
Ta2 -0.05795 0.04790 0.08734
Ta3 -0.00152 -0.00679 -0.00660
Ta4 -0.00350 -0.01090 0.00138

F32 moved by -0.00076 -0.01498 -0.00001
F1 0.00225 -0.00627 0.00496
F2 -0.00199 0.00110 0.00455
F3 -0.00029 0.00041 0.00045
F4 -0.00110 -0.00010 0.00060
F5 0.00003 0.00025 -0.00159
F6 0.00739 0.00334 0.00416
F7 -0.00511 0.01052 -0.00753
F8 -0.01439 -0.00893 -0.00128
F9 -0.00394 0.00154 0.00699
F10 -0.00046 -0.00105 -0.00004
F11 -0.00031 -0.00073 -0.00049
F12 0.00000 -0.00221 -0.00240
F13 -0.00086 0.00162 0.00047
F14 -0.00053 0.00081 -0.00087
F15 0.00751 0.01177 0.00859
F16 -0.00432 -0.00676 0.00096
F17 0.00324 -0.00695 -0.00719
F18 0.00028 -0.00011 0.00069
F19 0.00171 0.00001 -0.00104
F20 -0.00018 0.00019 -0.00050
F21 0.01628 -0.01032 -0.00555
F22 -0.00500 -0.00416 -0.01087
F23 -0.00044 -0.00074 -0.00038
F24 0.00039 -0.00070 -0.00043
F25 -0.00094 0.00211 -0.00142
F26 -0.00045 -0.00218 -0.00179
F27 -0.00077 0.00094 -0.00034
F28 0.00097 0.00074 -0.00015
F29 -0.00175 0.00013 -0.00163
F30 -0.00411 -0.01128 -0.01074
F31 -0.00111 -0.00233 -0.00469
F32 -0.06050 0.08002 0.09824
F33 -0.00533 0.00438 0.00820
F34 0.00223 -0.00233 -0.00305
F35 0.00049 0.00083 -0.00052
F36 -0.00056 -0.00018 -0.00035
F37 -0.00020 0.00027 -0.00056
F38 0.00452 0.00145 -0.00318
F39 0.00020 0.00053 0.00043
F40 0.00804 0.00202 0.00353
F41 0.00061 -0.00106 -0.00110
F42 0.00108 0.00123 0.00096
F43 -0.00111 -0.00013 0.00085
F44 0.00097 -0.00783 0.00587
F45 -0.00265 -0.00145 -0.00031
F46 -0.00065 0.00011 0.00252
Zr1 -0.00012 -0.00166 -0.00050
Zr2 -0.00067 0.00189 0.00302
In1 -0.00046 -0.00047 0.00009
In2 0.00195 0.00245 0.00471
In3 0.00047 0.00071 -0.00057
In4 0.00136 0.00046 0.00013
In5 0.00018 0.00044 -0.00173
In6 0.00072 -0.00079 0.00257
Ta1 0.01017 -0.00296 -0.00864
Ta2 0.05204 -0.05813 -0.08605
Ta3 -0.00013 0.00265 0.00867
Ta4 -0.00465 0.00690 -0.00472

F32 moved by 0.00245 0.00241 0.01460
F1 0.00234 -0.00825 0.00655
F2 -0.00232 0.00052 0.00612
F3 0.00077 0.00090 0.00351
F4 -0.00120 -0.00108 0.00318
F5 -0.00120 0.00096 0.00173
F6 0.00643 0.00185 0.00645
F7 -0.00563 0.00345 -0.00407
F8 -0.01564 -0.01055 -0.00255
F9 -0.00322 0.00258 0.00404
F10 -0.00108 0.00702 -0.00456
F11 -0.00072 -0.00257 0.00233
F12 0.00160 -0.00040 0.00025
F13 -0.00168 0.00226 0.00272
F14 -0.00096 -0.00161 0.00307
F15 -0.00563 -0.00756 -0.00912
F16 -0.00155 -0.00621 -0.00669
F17 -0.01401 0.01424 0.02369
F18 -0.00116 0.00065 0.00365
F19 0.00142 -0.00138 0.00193
F20 0.00097 0.00092 0.00288
F21 -0.00300 0.01019 -0.01349
F22 0.00582 0.01063 0.01373
F23 -0.00131 0.00195 0.00328
F24 -0.00179 0.00137 0.00240
F25 -0.00254 0.00558 -0.00209
F26 0.00045 -0.00139 0.00046
F27 -0.00082 -0.00060 0.00234
F28 0.00023 0.00128 0.00195
F29 -0.00043 0.00214 0.00061
F30 0.00348 0.00580 -0.00170
F31 0.00141 0.00221 0.00319
F32 0.17588 -0.10319 -0.28458
F33 -0.00316 -0.01058 0.01206
F34 0.00354 -0.00305 -0.00559
F35 0.00118 -0.00220 0.00353
F36 -0.00054 -0.00047 0.00099
F37 -0.00015 0.00037 0.00005
F38 0.00560 0.00245 -0.00253
F39 0.00160 -0.00010 0.00360
F40 0.00828 0.00345 0.00195
F41 -0.00060 0.00015 0.00151
F42 0.00134 0.00067 0.00184
F43 0.00026 0.00106 0.00337
F44 -0.00076 -0.00053 0.00108
F45 -0.00394 -0.00197 -0.00267
F46 -0.00093 -0.00165 0.00402
Zr1 0.00052 0.00243 -0.01085
Zr2 -0.00089 -0.00130 -0.00698
In1 -0.00074 0.00128 -0.01059
In2 0.00521 -0.00505 -0.00941
In3 -0.00020 0.00046 -0.00946
In4 0.00149 -0.00097 -0.00615
In5 0.00044 0.00585 -0.00298
In6 0.00092 -0.00047 -0.00489
Ta1 0.01439 0.01692 -0.00946
Ta2 -0.16138 0.08067 0.26881
Ta3 -0.00302 -0.01203 -0.00391
Ta4 -0.00334 -0.00712 0.01143

F32 moved by -0.00245 -0.00241 -0.01460
F1 0.00197 -0.00272 0.00195
F2 -0.00049 0.00003 0.00136
F3 -0.00108 -0.00023 -0.00168
F4 -0.00102 0.00059 -0.00102
F5 0.00085 -0.00058 -0.00380
F6 0.00691 0.00317 0.00033
F7 -0.00320 0.01258 -0.01074
F8 -0.01360 -0.00767 -0.00140
F9 -0.00521 0.00287 0.01005
F10 -0.00044 -0.00313 0.00194
F11 0.00000 0.00081 -0.00279
F12 -0.00085 -0.00316 -0.00380
F13 -0.00035 0.00110 -0.00083
F14 -0.00026 0.00175 -0.00337
F15 0.01606 0.01410 0.01162
F16 0.00283 0.00331 -0.00401
F17 0.01445 -0.01454 -0.02804
F18 0.00142 -0.00084 -0.00146
F19 0.00191 0.00080 -0.00299
F20 -0.00105 -0.00048 -0.00297
F21 0.00714 -0.00980 0.01749
F22 -0.00917 -0.01201 -0.01397
F23 -0.00011 -0.00183 -0.00188
F24 0.00077 -0.00133 -0.00122
F25 -0.00075 0.00213 -0.00085
F26 -0.00107 -0.00240 -0.00340
F27 -0.00075 0.00213 -0.00268
F28 0.00154 0.00064 -0.00178
F29 -0.00179 0.00030 -0.00221
F30 -0.00253 -0.00860 -0.00556
F31 -0.00279 -0.00695 -0.00738
F32 -0.16454 0.10053 0.28230
F33 0.00042 0.01400 -0.01335
F34 0.00082 -0.00047 -0.00122
F35 -0.00017 0.00116 -0.00262
F36 -0.00033 -0.00011 -0.00179
F37 -0.00024 0.00124 -0.00158
F38 0.00454 0.00107 -0.00274
F39 -0.00026 -0.00022 -0.00049
F40 0.00920 0.00301 0.00502
F41 0.00142 -0.00173 -0.00294
F42 0.00032 0.00141 -0.00052
F43 -0.00202 -0.00080 -0.00092
F44 0.00060 -0.00633 0.00690
F45 -0.00118 0.00017 0.00136
F46 0.00058 0.00073 0.00034
Zr1 -0.00086 -0.00283 0.00795
Zr2 -0.00044 0.00301 0.00922
In1 -0.00035 0.00168 0.00771
In2 -0.00097 0.00752 0.00985
In3 0.00095 0.00145 0.00544
In4 0.00105 -0.00096 0.00442
In5 -0.00118 -0.00673 0.00334
In6 0.00056 -0.00166 0.00831
Ta1 0.00341 -0.01238 0.00498
Ta2 0.14270 -0.08369 -0.25506
Ta3 0.00140 0.00793 0.00577
Ta4 -0.00478 0.00297 -0.01461

F33 moved by 0.01500 -0.00002 0.00001
F1 0.00222 -0.00585 0.00456
F2 -0.00155 0.00040 0.00409
F3 -0.00009 0.00039 0.00108
F4 -0.00113 -0.00030 0.00119
F5 -0.00022 0.00025 -0.00090
F6 0.00685 0.00262 0.00366
F7 -0.00421 0.00769 -0.00674
F8 -0.01457 -0.00921 -0.00173
F9 -0.00353 0.00194 0.00631
F10 -0.00014 0.00082 -0.00097
F11 -0.00030 -0.00091 0.00008
F12 0.00038 -0.00192 -0.00186
F13 -0.00113 0.00195 0.00119
F14 -0.00002 -0.00006 -0.00041
F15 0.02179 -0.00658 0.01588
F16 0.00075 -0.00154 -0.00517
F17 0.00358 -0.00614 -0.00512
F18 0.00015 -0.00016 0.00148
F19 0.00161 -0.00038 -0.00038
F20 -0.00007 0.00021 0.00001
F21 0.00895 -0.00490 0.00470
F22 -0.00304 0.00785 -0.00288
F23 -0.00098 0.00017 0.00085
F24 -0.00052 0.00004 0.00061
F25 -0.00170 0.00388 -0.00156
F26 -0.00026 -0.00188 -0.00134
F27 -0.00079 0.00068 0.00001
F28 0.00083 0.00097 0.00022
F29 -0.00112 0.00117 -0.00078
F30 0.00037 -0.00118 -0.00370
F31 -0.00063 -0.00212 -0.00200
F32 -0.00492 0.00542 0.00332
F33 -0.08424 0.03192 -0.01614
F34 0.00261 -0.00588 -0.00333
F35 0.00372 0.00291 0.00626
F36 -0.00063 -0.00020 -0.00099
F37 -0.00035 0.00082 -0.00057
F38 0.00515 0.00182 -0.00272
F39 0.00068 -0.00010 0.00159
F40 0.00857 0.00285 0.00317
F41 0.00034 -0.00073 -0.00057
F42 0.00224 0.00097 0.00294
F43 -0.00082 0.00017 0.00138
F44 0.00167 -0.00690 0.00288
F45 -0.00048 0.00119 0.00035
F46 0.01434 -0.00074 -0.00916
Zr1 -0.00390 0.00048 -0.00079
Zr2 -0.00036 0.00086 0.00070
In1 -0.00050 0.00125 -0.00195
In2 -0.00120 0.00027 0.00060
In3 0.00045 0.00093 -0.00245
In4 0.00130 -0.00079 -0.00118
In5 0.01654 0.02014 -0.02378
In6 0.00073 -0.00100 0.00122
Ta1 0.00831 0.00300 -0.00392
Ta2 0.02819 -0.04738 0.03205
Ta3 -0.00082 -0.00244 0.00117
Ta4 -0.00810 0.00324 -0.00049

F33 moved by -0.01500 0.00002 -0.00001
F1 0.00210 -0.00513 0.00394
F2 -0.00125 0.00015 0.00339
F3 -0.00021 0.00029 0.00076
F4 -0.00109 -0.00019 0.00097
F5 -0.00013 0.00014 -0.00116
F6 0.00646 0.00237 0.00318
F7 -0.00464 0.00833 -0.00806
F8 -0.01465 -0.00901 -0.00222
F9 -0.00488 0.00349 0.00776
F10 -0.00137 0.00302 -0.00162
F11 -0.00043 -0.00087 -0.00053
F12 0.00037 -0.00165 -0.00170
F13 -0.00090 0.00141 0.00069
F14 -0.00119 0.00022 0.00010
F15 -0.01172 0.01369 -0.01370
F16 0.00057 -0.00137 -0.00564
F17 -0.00307 0.00572 0.00035
F18 0.00010 -0.00003 0.00072
F19 0.00172 -0.00021 -0.00067
F20 0.00000 0.00024 -0.00009
F21 -0.00490 0.00511 -0.00029
F22 -0.00053 -0.00945 0.00229
F23 -0.00044 -0.00006 0.00054
F24 -0.00051 0.00001 0.00057
F25 -0.00160 0.00385 -0.00139
F26 -0.00036 -0.00191 -0.00159
F27 -0.00078 0.00085 -0.00034
F28 0.00093 0.00095 -0.00004
F29 -0.00110 0.00126 -0.00081
F30 0.00061 -0.00156 -0.00364
F31 -0.00069 -0.00247 -0.00200
F32 0.00355 -0.00295 0.00692
F33 0.08127 -0.02853 0.01461
F34 0.00171 0.00234 -0.00345
F35 -0.00275 -0.00389 -0.00529
F36 -0.00023 -0.00039 0.00020
F37 -0.00004 0.00078 -0.00096
F38 0.00500 0.00171 -0.00255
F39 0.00067 -0.00021 0.00152
F40 0.00889 0.00360 0.00380
F41 0.00047 -0.00085 -0.00086
F42 -0.00061 0.00109 -0.00158
F43 -0.00094 0.00008 0.00107
F44 -0.00180 -0.00010 0.00508
F45 -0.00465 -0.00303 -0.00165
F46 -0.01499 -0.00019 0.01393
Zr1 0.00357 -0.00090 -0.00220
Zr2 -0.00097 0.00086 0.00154
In1 -0.00061 0.00172 -0.00099
In2 0.00542 0.00219 -0.00014
In3 0.00030 0.00097 -0.00160
In4 0.00125 -0.00114 -0.00056
In5 -0.01688 -0.02130 0.02440
In6 0.00075 -0.00112 0.00218
Ta1 0.00952 0.00167 -0.00048
Ta2 -0.03340 0.03933 -0.03075
Ta3 -0.00084 -0.00175 0.00077
Ta4 -0.00004 -0.00722 -0.00272

F33 moved by 0.00076 0.01498 0.00001
F1 0.00179 -0.00283 0.00181
F2 -0.00022 -0.00080 0.00109
F3 -0.00063 -0.00016 -0.00036
F4 -0.00105 0.00015 -0.00016
F5 0.00030 -0.00038 -0.00241
F6 0.00543 0.00171 0.00128
F7 -0.00501 0.00888 -0.00979
F8 -0.01506 -0.00854 -0.00363
F9 -0.00745 0.00706 0.01218
F10 -0.00143 0.01094 -0.00280
F11 -0.00023 0.00045 -0.00322
F12 0.00146 0.00000 -0.00031
F13 -0.00163 0.00217 0.00158
F14 -0.00117 -0.00407 0.00246
F15 -0.00797 -0.00719 -0.00139
F16 0.00164 -0.00089 -0.00846
F17 -0.01289 0.01084 0.01049
F18 0.00151 -0.00176 -0.00040
F19 0.00186 0.00008 -0.00128
F20 -0.00102 -0.00114 -0.00213
F21 -0.01200 0.03412 -0.01365
F22 0.01125 0.02093 0.00521
F23 -0.00167 0.00310 0.00362
F24 -0.00017 -0.00031 -0.00008
F25 -0.00155 0.00402 -0.00124
F26 -0.00087 -0.00206 -0.00288
F27 -0.00074 0.00168 -0.00175
F28 0.00136 0.00093 -0.00125
F29 -0.00119 0.00134 -0.00134
F30 0.00052 -0.00244 -0.00257
F31 -0.00117 -0.00379 -0.00252
F32 0.00495 -0.00148 -0.00814
F33 0.02643 -0.17998 0.10774
F34 -0.01086 0.01808 0.00474
F35 0.00468 -0.00500 0.00937
F36 0.00193 -0.00206 -0.00410
F37 -0.00002 0.00708 -0.00462
F38 0.00503 0.00144 -0.00244
F39 0.00049 -0.00046 0.00087
F40 0.01201 0.00752 0.00574
F41 0.00063 -0.00024 -0.00169
F42 -0.00734 -0.00207 -0.00929
F43 -0.00098 0.00076 0.00035
F44 -0.00222 -0.00081 0.00765
F45 0.00647 0.00846 0.00591
F46 0.01141 -0.01043 -0.00488
Zr1 -0.00147 0.01475 0.00818
Zr2 -0.00041 -0.00666 0.00192
In1 -0.00089 0.00300 0.00306
In2 0.00320 -0.00402 -0.01578
In3 0.00077 0.00258 0.00149
In4 0.00114 -0.00205 0.00277
In5 0.00703 0.01762 -0.01343
In6 0.00063 -0.00289 0.00645
Ta1 0.01008 -0.00068 0.01050
Ta2 -0.02340 0.09292 -0.06637
Ta3 -0.00049 0.00037 0.00081
Ta4 -0.00080 -0.02777 -0.02294

F33 moved by -0.00076 -0.01498 -0.00001
F1 0.00252 -0.00813 0.00666
F2 -0.00257 0.00132 0.00636
F3 0.00032 0.00083 0.00219
F4 -0.00117 -0.00063 0.00230
F5 -0.00065 0.00077 0.00034
F6 0.00786 0.00327 0.00553
F7 -0.00384 0.00712 -0.00501
F8 -0.01418 -0.00969 -0.00035
F9 -0.00097 -0.00160 0.00190
F10 -0.00008 -0.00707 0.00022
F11 -0.00049 -0.00219 0.00274
F12 -0.00071 -0.00357 -0.00322
F13 -0.00039 0.00116 0.00030
F14 -0.00006 0.00418 -0.00277
F15 0.01850 0.01358 0.00430
F16 -0.00031 -0.00203 -0.00240
F17 0.01316 -0.01116 -0.01507
F18 -0.00123 0.00156 0.00256
F19 0.00147 -0.00068 0.00023
F20 0.00093 0.00158 0.00202
F21 0.01580 -0.03292 0.01770
F22 -0.01439 -0.02195 -0.00579
F23 0.00023 -0.00299 -0.00219
F24 -0.00086 0.00036 0.00125
F25 -0.00175 0.00372 -0.00171
F26 0.00024 -0.00173 -0.00007
F27 -0.00083 -0.00015 0.00141
F28 0.00042 0.00099 0.00142
F29 -0.00103 0.00110 -0.00026
F30 0.00046 -0.00030 -0.00476
F31 -0.00015 -0.00081 -0.00149
F32 -0.00614 0.00375 0.01824
F33 -0.02506 0.17783 -0.10540
F34 0.01545 -0.02202 -0.01153
F35 -0.00373 0.00385 -0.00846
F36 -0.00281 0.00150 0.00328
F37 -0.00037 -0.00545 0.00311
F38 0.00512 0.00209 -0.00283
F39 0.00086 0.00016 0.00223
F40 0.00547 -0.00105 0.00122
F41 0.00018 -0.00133 0.00026
F42 0.00910 0.00421 0.01069
F43 -0.00078 -0.00051 0.00211
F44 0.00210 -0.00604 0.00029
F45 -0.01168 -0.01035 -0.00724
F46 -0.01167 0.00969 0.00907
Zr1 0.00115 -0.01519 -0.01091
Zr2 -0.00092 0.00840 0.00026
In1 -0.00022 -0.00001 -0.00594
In2 0.00106 0.00666 0.01605
In3 -0.00002 -0.00065 -0.00548
In4 0.00140 0.00011 -0.00447
In5 -0.00890 -0.02070 0.01636
In6 0.00085 0.00075 -0.00302
Ta1 0.00778 0.00541 -0.01476
Ta2 0.01408 -0.09405 0.06156
Ta3 -0.00116 -0.00458 0.00114
Ta4 -0.00737 0.02358 0.01982

F33 moved by 0.00245 0.00241 0.01460
F1 0.00245 -0.00763 0.00652
F2 -0.00247 0.00114 0.00626
F3 0.00054 0.00093 0.00284
F4 -0.00121 -0.00106 0.00305
F5 -0.00086 0.00081 0.00093
F6 0.00769 0.00306 0.00539
F7 -0.00384 0.00657 -0.00520
F8 -0.01427 -0.00946 -0.00071
F9 -0.00267 0.00116 0.00425
F10 -0.00055 0.00138 -0.00336
F11 -0.00070 -0.00302 0.00332
F12 -0.00006 -0.00207 -0.00262
F13 -0.00136 0.00270 0.00131
F14 0.00065 0.00299 -0.00079
F15 0.02371 -0.00374 0.00772
F16 -0.00010 -0.00193 -0.00331
F17 0.00284 -0.00027 -0.01348
F18 -0.00161 0.00142 0.00387
F19 0.00151 -0.00045 0.00055
F20 0.00119 0.00156 0.00284
F21 0.01119 -0.01696 0.01549
F22 -0.00795 -0.00367 -0.01052
F23 -0.00037 -0.00053 -0.00115
F24 -0.00154 0.00066 0.00223
F25 -0.00173 0.00409 -0.00110
F26 0.00040 -0.00154 0.00035
F27 -0.00084 -0.00018 0.00162
F28 0.00028 0.00115 0.00176
F29 -0.00043 0.00190 0.00065
F30 0.00066 0.00028 -0.00073
F31 -0.00049 -0.00200 -0.00064
F32 -0.00245 -0.00693 0.01698
F33 -0.02415 0.08157 -0.11494
F34 0.00824 -0.00914 -0.01133
F35 0.00815 0.01146 0.00931
F36 -0.00173 0.00011 0.00235
F37 -0.00024 -0.00265 0.00057
F38 0.00510 0.00210 -0.00209
F39 0.00099 -0.00061 0.00324
F40 0.00738 0.00190 0.00197
F41 0.00010 -0.00097 0.00037
F42 0.00730 0.00064 0.00898
F43 -0.00062 -0.00004 0.00224
F44 -0.00164 0.00109 0.00235
F45 -0.00604 -0.00421 -0.00623
F46 -0.01281 0.00204 0.00713
Zr1 -0.00163 -0.00667 -0.01451
Zr2 -0.00038 0.00302 0.00007
In1 -0.00014 0.00088 -0.00729
In2 0.00021 -0.00305 0.01068
In3 -0.00005 -0.00074 -0.00780
In4 0.00133 -0.00057 -0.00607
In5 -0.00994 -0.01249 0.02813
In6 0.00085 0.00073 -0.00381
Ta1 0.00803 0.00547 -0.01264
Ta2 0.00990 -0.03654 0.05602
Ta3 -0.00101 -0.00488 -0.00572
Ta4 -0.00485 0.00118 0.01469

F33 moved by -0.00245 -0.00241 -0.01460
F1 0.00187 -0.00334 0.00197
F2 -0.00034 -0.00060 0.00122
F3 -0.00084 -0.00025 -0.00100
F4 -0.00101 0.00057 -0.00088
F5 0.00050 -0.00042 -0.00299
F6 0.00562 0.00193 0.00144
F7 -0.00501 0.00943 -0.00960
F8 -0.01495 -0.00876 -0.00325
F9 -0.00576 0.00428 0.00984
F10 -0.00097 0.00247 0.00076
F11 -0.00002 0.00125 -0.00376
F12 0.00080 -0.00150 -0.00094
F13 -0.00068 0.00067 0.00057
F14 -0.00185 -0.00283 0.00047
F15 -0.01361 0.01069 -0.00501
F16 0.00142 -0.00097 -0.00751
F17 -0.00231 -0.00026 0.00870
F18 0.00186 -0.00160 -0.00167
F19 0.00182 -0.00014 -0.00161
F20 -0.00126 -0.00111 -0.00291
F21 -0.00722 0.01732 -0.01140
F22 0.00440 0.00183 0.00996
F23 -0.00106 0.00064 0.00252
F24 0.00051 -0.00061 -0.00105
F25 -0.00156 0.00363 -0.00184
F26 -0.00102 -0.00225 -0.00328
F27 -0.00073 0.00170 -0.00195
F28 0.00148 0.00077 -0.00157
F29 -0.00179 0.00053 -0.00224
F30 0.00032 -0.00302 -0.00661
F31 -0.00084 -0.00259 -0.00336
F32 0.00120 0.00973 -0.00713
F33 0.02273 -0.07942 0.11286
F34 -0.00389 0.00564 0.00449
F35 -0.00687 -0.01214 -0.00803
F36 0.00084 -0.00068 -0.00312
F37 -0.00015 0.00426 -0.00210
F38 0.00504 0.00142 -0.00318
F39 0.00036 0.00031 -0.00013
F40 0.01009 0.00456 0.00500
F41 0.00072 -0.00061 -0.00181
F42 -0.00550 0.00140 -0.00749
F43 -0.00115 0.00029 0.00021
F44 0.00152 -0.00803 0.00562
F45 0.00093 0.00241 0.00492
F46 0.01235 -0.00293 -0.00284
Zr1 0.00126 0.00621 0.01156
Zr2 -0.00095 -0.00130 0.00219
In1 -0.00096 0.00209 0.00436
In2 0.00400 0.00552 -0.01013
In3 0.00080 0.00263 0.00375
In4 0.00121 -0.00136 0.00432
In5 0.00852 0.01027 -0.02695
In6 0.00063 -0.00284 0.00721
Ta1 0.00981 -0.00080 0.00826
Ta2 -0.01639 0.03044 -0.05463
Ta3 -0.00064 0.00071 0.00764
Ta4 -0.00328 -0.00528 -0.01793

F34 moved by 0.01500 -0.00002 0.00001
F1 0.00209 -0.00511 0.00324
F2 -0.00092 -0.00022 0.00258
F3 -0.00054 0.00015 -0.00022
F4 -0.00105 0.00026 -0.00016
F5 0.00020 -0.00001 -0.00218
F6 0.00610 0.00213 0.00258
F7 -0.00440 0.00791 -0.00747
F8 -0.01511 -0.00982 -0.00247
F9 0.01533 -0.00604 -0.01189
F10 0.00320 -0.01480 0.00194
F11 -0.00025 -0.00019 -0.00204
F12 0.00208 -0.00081 0.00015
F13 -0.00176 0.00220 0.00106
F14 -0.00088 -0.00123 0.00052
F15 0.00613 0.00340 0.00233
F16 0.00094 -0.00230 -0.00641
F17 0.00051 -0.00136 -0.00125
F18 0.00089 -0.00085 -0.00009
F19 0.00204 0.00048 -0.00167
F20 -0.00062 -0.00044 -0.00155
F21 0.00329 -0.00317 0.00389
F22 -0.00210 -0.00201 0.00068
F23 -0.00191 0.00214 0.00216
F24 0.00022 -0.00026 -0.00083
F25 -0.00208 0.00499 -0.00278
F26 -0.00080 -0.00232 -0.00273
F27 -0.00073 0.00138 -0.00130
F28 0.00131 0.00063 -0.00110
F29 -0.00169 0.00067 -0.00218
F30 0.00047 -0.00089 -0.00457
F31 -0.00044 -0.00145 -0.00279
F32 -0.00121 0.00121 0.00659
F33 -0.00088 -0.01137 0.00757
F34 -0.12767 0.05655 0.09761
F35 0.00045 -0.00219 0.00128
F36 0.00101 -0.00178 -0.00186
F37 0.00740 0.01219 -0.01480
F38 0.00592 0.00214 -0.00373
F39 0.00058 0.00061 0.00015
F40 0.00080 0.00522 0.00841
F41 0.00109 -0.00077 -0.00228
F42 -0.00831 -0.00192 -0.00376
F43 -0.00144 0.00025 0.00010
F44 -0.00176 0.00422 -0.00552
F45 0.05550 0.01058 0.00889
F46 0.00073 -0.00110 0.00263
Zr1 0.00020 0.00555 0.00206
Zr2 -0.00079 -0.00711 0.00454
In1 -0.00087 0.00109 0.00172
In2 0.00423 0.00568 -0.00650
In3 0.00071 0.00127 0.00123
In4 0.00139 -0.00057 0.00302
In5 0.02331 -0.02615 -0.02131
In6 0.00053 -0.00142 0.00565
Ta1 0.00943 0.00459 0.00132
Ta2 -0.00598 0.00485 -0.00823
Ta3 -0.00170 -0.00470 0.00701
Ta4 0.02780 -0.02999 -0.05727

F34 moved by -0.01500 0.00002 -0.00001
F1 0.00222 -0.00586 0.00526
F2 -0.00188 0.00076 0.00489
F3 0.00023 0.00053 0.00206
F4 -0.00117 -0.00075 0.00232
F5 -0.00055 0.00039 0.00011
F6 0.00721 0.00286 0.00425
F7 -0.00445 0.00810 -0.00732
F8 -0.01412 -0.00840 -0.00149
F9 -0.02344 0.01146 0.02596
F10 -0.00477 0.01846 -0.00453
F11 -0.00048 -0.00158 0.00158
F12 -0.00135 -0.00276 -0.00371
F13 -0.00026 0.00115 0.00082
F14 -0.00034 0.00137 -0.00083
F15 0.00441 0.00338 0.00043
F16 0.00038 -0.00060 -0.00441
F17 -0.00002 0.00088 -0.00350
F18 -0.00063 0.00066 0.00228
F19 0.00129 -0.00108 0.00062
F20 0.00055 0.00089 0.00147
F21 0.00070 0.00362 0.00039
F22 -0.00141 0.00033 -0.00126
F23 0.00050 -0.00202 -0.00078
F24 -0.00125 0.00031 0.00201
F25 -0.00121 0.00273 -0.00017
F26 0.00018 -0.00147 -0.00021
F27 -0.00084 0.00014 0.00097
F28 0.00046 0.00129 0.00128
F29 -0.00052 0.00176 0.00059
F30 0.00051 -0.00186 -0.00278
F31 -0.00089 -0.00314 -0.00122
F32 -0.00011 0.00128 0.00360
F33 -0.00175 0.01506 -0.00911
F34 0.13269 -0.06052 -0.10240
F35 0.00055 0.00115 -0.00037
F36 -0.00188 0.00121 0.00107
F37 -0.00790 -0.01081 0.01363
F38 0.00422 0.00138 -0.00155
F39 0.00078 -0.00092 0.00296
F40 0.01658 0.00133 -0.00121
F41 -0.00027 -0.00081 0.00086
F42 0.01001 0.00387 0.00498
F43 -0.00031 0.00001 0.00235
F44 0.00143 -0.01107 0.01354
F45 -0.06038 -0.01238 -0.01068
F46 -0.00109 0.00021 0.00179
Zr1 -0.00047 -0.00593 -0.00499
Zr2 -0.00057 0.00890 -0.00232
In1 -0.00024 0.00189 -0.00465
In2 0.00001 -0.00321 0.00694
In3 0.00003 0.00064 -0.00527
In4 0.00115 -0.00137 -0.00475
In5 -0.02623 0.02763 0.02336
In6 0.00096 -0.00071 -0.00224
Ta1 0.00841 0.00009 -0.00569
Ta2 -0.00003 -0.01327 0.00974
Ta3 0.00004 0.00052 -0.00507
Ta4 -0.03467 0.02421 0.05038

F34 moved by 0.00076 0.01498 0.00001
F1 0.00220 -0.00582 0.00507
F2 -0.00180 0.00076 0.00463
F3 0.00011 0.00066 0.00165
F4 -0.00117 -0.00068 0.00214
F5 -0.00045 0.00046 -0.00025
F6 0.00714 0.00288 0.00405
F7 -0.00457 0.00853 -0.00758
F8 -0.01421 -0.00848 -0.00158
F9 -0.01446 0.01236 0.02049
F10 -0.01064 0.01908 -0.00031
F11 -0.00033 -0.00239 0.00252
F12 -0.00093 -0.00191 -0.00375
F13 -0.00106 0.00237 0.00015
F14 -0.00013 0.00278 -0.00102
F15 0.00505 0.00440 0.00039
F16 0.00019 -0.00029 -0.00408
F17 -0.00073 0.00225 -0.00233
F18 -0.00101 0.00124 0.00266
F19 0.00162 0.00014 -0.00059
F20 0.00078 0.00120 0.00179
F21 0.00029 0.00497 0.00012
F22 -0.00039 0.00189 -0.00019
F23 0.00081 0.00234 -0.00314
F24 -0.00098 0.00013 0.00156
F25 -0.00104 0.00233 -0.00013
F26 0.00007 -0.00174 -0.00051
F27 -0.00080 0.00043 0.00044
F28 0.00059 0.00101 0.00087
F29 -0.00071 0.00142 0.00014
F30 0.00047 -0.00204 -0.00374
F31 -0.00085 -0.00279 -0.00162
F32 -0.00029 0.00179 0.00368
F33 -0.00548 0.02166 -0.01066
F34 0.05454 -0.09549 -0.07874
F35 0.00066 0.00268 -0.00038
F36 -0.00152 0.00026 0.00124
F37 0.00048 -0.00681 0.00066
F38 0.00479 0.00140 -0.00221
F39 0.00075 -0.00059 0.00245
F40 0.00976 0.00993 0.02034
F41 0.00063 -0.00148 -0.00074
F42 0.00902 0.01329 0.02126
F43 -0.00119 -0.00057 0.00111
F44 0.00539 -0.01342 -0.00467
F45 -0.01205 -0.01419 -0.00973
F46 -0.00004 0.00066 0.00302
Zr1 -0.00268 -0.00959 -0.00829
Zr2 -0.00090 0.00418 0.00500
In1 -0.00032 0.00138 -0.00346
In2 0.00167 -0.00867 0.00613
In3 0.00013 -0.00058 -0.00452
In4 0.00121 -0.00087 -0.00377
In5 -0.02363 0.03044 0.01695
In6 0.00076 0.00066 -0.00073
Ta1 0.00884 -0.00050 -0.00521
Ta2 0.00018 -0.02048 0.00942
Ta3 -0.00074 0.00092 -0.00246
Ta4 -0.01305 0.03646 0.02645

F34 moved by -0.00076 -0.01498 -0.00001
F1 0.00212 -0.00515 0.00343
F2 -0.00100 -0.00022 0.00284
F3 -0.00042 0.00002 0.00019
F4 -0.00105 0.00018 0.00004
F5 0.00009 -0.00007 -0.00180
F6 0.00617 0.00210 0.00278
F7 -0.00428 0.00747 -0.00723
F8 -0.01502 -0.00974 -0.00239
F9 0.00591 -0.00704 -0.00624
F10 0.00949 -0.01563 -0.00244
F11 -0.00040 0.00061 -0.00295
F12 0.00168 -0.00164 0.00021
F13 -0.00098 0.00099 0.00174
F14 -0.00108 -0.00263 0.00072
F15 0.00547 0.00236 0.00235
F16 0.00112 -0.00261 -0.00675
F17 0.00122 -0.00273 -0.00243
F18 0.00126 -0.00143 -0.00045
F19 0.00171 -0.00072 -0.00045
F20 -0.00085 -0.00074 -0.00186
F21 0.00369 -0.00449 0.00413
F22 -0.00312 -0.00356 -0.00039
F23 -0.00227 -0.00229 0.00459
F24 -0.00005 -0.00008 -0.00037
F25 -0.00226 0.00539 -0.00281
F26 -0.00068 -0.00205 -0.00242
F27 -0.00077 0.00109 -0.00077
F28 0.00118 0.00091 -0.00069
F29 -0.00150 0.00102 -0.00172
F30 0.00051 -0.00071 -0.00358
F31 -0.00048 -0.00181 -0.00238
F32 -0.00102 0.00069 0.00649
F33 0.00263 -0.01754 0.00899
F34 -0.04919 0.09086 0.07172
F35 0.00035 -0.00371 0.00130
F36 0.00065 -0.00085 -0.00203
F37 -0.00085 0.00843 -0.00223
F38 0.00535 0.00212 -0.00306
F39 0.00060 0.00027 0.00067
F40 0.00767 -0.00349 -0.01376
F41 0.00019 -0.00010 -0.00069
F42 -0.00724 -0.01110 -0.01950
F43 -0.00057 0.00083 0.00134
F44 -0.00556 0.00645 0.01267
F45 0.00679 0.01233 0.00846
F46 -0.00030 -0.00158 0.00137
Zr1 0.00233 0.00914 0.00531
Zr2 -0.00042 -0.00252 -0.00276
In1 -0.00078 0.00160 0.00051
In2 0.00256 0.01115 -0.00572
In3 0.00062 0.00248 0.00046
In4 0.00133 -0.00106 0.00202
In5 0.02126 -0.03044 -0.01552
In6 0.00072 -0.00277 0.00413
Ta1 0.00899 0.00517 0.00085
Ta2 -0.00613 0.01197 -0.00779
Ta3 -0.00091 -0.00507 0.00435
Ta4 0.00552 -0.04009 -0.03050

F34 moved by 0.00245 0.00241 0.01460
F1 0.00227 -0.00635 0.00623
F2 -0.00236 0.00121 0.00602
F3 0.00059 0.00074 0.00312
F4 -0.00123 -0.00121 0.00348
F5 -0.00091 0.00061 0.00118
F6 0.00770 0.00317 0.00505
F7 -0.00444 0.00803 -0.00709
F8 -0.01387 -0.00806 -0.00113
F9 -0.02008 0.01313 0.03261
F10 -0.00365 0.01456 -0.01326
F11 -0.00033 -0.00239 0.00366
F12 -0.00097 -0.00368 -0.00387
F13 -0.00033 0.00104 0.00083
F14 -0.00006 0.00247 -0.00155
F15 0.00431 0.00310 -0.00012
F16 -0.00016 0.00030 -0.00312
F17 0.00116 0.00013 -0.00557
F18 -0.00144 0.00160 0.00353
F19 0.00124 -0.00148 0.00140
F20 0.00119 0.00155 0.00305
F21 0.00060 0.00435 -0.00036
F22 -0.00233 -0.00013 -0.00286
F23 0.00025 -0.00263 -0.00225
F24 -0.00198 0.00062 0.00332
F25 -0.00063 0.00182 0.00109
F26 0.00066 -0.00110 0.00096
F27 -0.00087 -0.00043 0.00199
F28 0.00004 0.00157 0.00238
F29 0.00008 0.00236 0.00182
F30 0.00061 -0.00196 -0.00118
F31 -0.00110 -0.00386 -0.00040
F32 0.00033 0.00096 0.00283
F33 -0.00183 0.01076 -0.01023
F34 0.08547 -0.08469 -0.18513
F35 0.00034 0.00266 -0.00170
F36 -0.00230 0.00155 0.00123
F37 -0.00900 -0.01010 0.01100
F38 0.00381 0.00127 -0.00075
F39 0.00091 -0.00158 0.00425
F40 0.01168 0.02036 0.02231
F41 -0.00037 -0.00086 0.00158
F42 0.01091 0.02534 0.02791
F43 -0.00028 -0.00017 0.00334
F44 -0.00897 -0.01446 0.02138
F45 -0.01295 -0.01129 -0.01872
F46 0.00084 0.00080 0.00009
Zr1 -0.00415 -0.01352 -0.00873
Zr2 -0.00043 0.01119 -0.00391
In1 0.00004 0.00221 -0.00767
In2 0.00013 -0.00213 0.01082
In3 -0.00022 0.00014 -0.00832
In4 0.00110 -0.00170 -0.00823
In5 -0.00785 0.01023 0.02105
In6 0.00091 -0.00009 -0.00608
Ta1 0.00846 -0.00120 -0.00932
Ta2 -0.00077 -0.01211 0.01446
Ta3 0.00011 0.00192 -0.01099
Ta4 -0.03991 0.03545 0.09856

F34 moved by -0.00245 -0.00241 -0.01460
F1 0.00205 -0.00462 0.00225
F2 -0.00044 -0.00068 0.00145
F3 -0.00090 -0.00006 -0.00129
F4 -0.00099 0.00072 -0.00132
F5 0.00056 -0.00022 -0.00325
F6 0.00560 0.00182 0.00178
F7 -0.00440 0.00796 -0.00770
F8 -0.01536 -0.01017 -0.00284
F9 0.01185 -0.00787 -0.01912
F10 0.00209 -0.01065 0.01085
F11 -0.00040 0.00062 -0.00411
F12 0.00171 0.00011 0.00030
F13 -0.00170 0.00232 0.00104
F14 -0.00115 -0.00230 0.00122
F15 0.00623 0.00367 0.00289
F16 0.00148 -0.00323 -0.00772
F17 -0.00067 -0.00061 0.00082
F18 0.00170 -0.00178 -0.00134
F19 0.00209 0.00091 -0.00246
F20 -0.00126 -0.00109 -0.00313
F21 0.00341 -0.00395 0.00467
F22 -0.00119 -0.00156 0.00229
F23 -0.00168 0.00276 0.00360
F24 0.00096 -0.00057 -0.00215
F25 -0.00267 0.00592 -0.00405
F26 -0.00128 -0.00269 -0.00391
F27 -0.00070 0.00195 -0.00233
F28 0.00173 0.00034 -0.00221
F29 -0.00230 0.00007 -0.00342
F30 0.00037 -0.00077 -0.00614
F31 -0.00023 -0.00072 -0.00361
F32 -0.00166 0.00153 0.00740
F33 -0.00081 -0.00730 0.00880
F34 -0.08571 0.08352 0.18370
F35 0.00066 -0.00368 0.00258
F36 0.00144 -0.00214 -0.00204
F37 0.00842 0.01161 -0.01242
F38 0.00635 0.00225 -0.00454
F39 0.00044 0.00129 -0.00115
F40 0.00561 -0.01460 -0.01605
F41 0.00120 -0.00073 -0.00302
F42 -0.00907 -0.02249 -0.02573
F43 -0.00149 0.00041 -0.00090
F44 0.00911 0.00793 -0.01383
F45 0.00781 0.00958 0.01767
F46 -0.00115 -0.00174 0.00424
Zr1 0.00375 0.01304 0.00585
Zr2 -0.00091 -0.00946 0.00622
In1 -0.00115 0.00076 0.00476
In2 0.00410 0.00459 -0.01035
In3 0.00097 0.00175 0.00431
In4 0.00145 -0.00023 0.00653
In5 0.00612 -0.01034 -0.02029
In6 0.00057 -0.00202 0.00951
Ta1 0.00938 0.00594 0.00497
Ta2 -0.00526 0.00385 -0.01309
Ta3 -0.00178 -0.00615 0.01296
Ta4 0.03710 -0.04283 -0.10717

F35 moved by 0.01500 -0.00002 0.00001
F1 0.00220 -0.00587 0.00469
F2 -0.00158 0.00041 0.00416
F3 -0.00022 0.00033 0.00100
F4 -0.00095 -0.00012 0.00117
F5 -0.00030 0.00039 -0.00057
F6 0.00684 0.00260 0.00375
F7 -0.00435 0.00781 -0.00709
F8 -0.01457 -0.00914 -0.00180
F9 -0.00424 0.00269 0.00707
F10 -0.00085 0.00178 -0.00159
F11 -0.00249 -0.00538 0.00314
F12 0.00070 -0.00076 -0.00197
F13 -0.00301 -0.00038 -0.00076
F14 0.03643 0.00850 0.01836
F15 0.00592 0.00357 0.00159
F16 0.00048 -0.00142 -0.00492
F17 0.00678 -0.00210 -0.00445
F18 -0.00307 0.00195 -0.00871
F19 0.00220 0.00047 -0.00042
F20 0.00152 0.00162 0.00286
F21 0.00239 -0.00052 0.00271
F22 -0.00463 -0.00262 0.00201
F23 -0.00129 -0.00195 -0.00023
F24 -0.00073 0.00015 0.00097
F25 -0.00161 0.00381 -0.00130
F26 -0.00003 -0.00182 -0.00092
F27 -0.00081 0.00055 0.00011
F28 0.00066 0.00095 0.00050
F29 -0.00097 0.00138 -0.00048
F30 0.00052 -0.00117 -0.00311
F31 -0.00067 -0.00232 -0.00174
F32 -0.00073 0.00127 0.00581
F33 0.00190 0.00585 0.00568
F34 0.00213 -0.00161 -0.00359
F35 -0.12381 -0.03175 -0.02510
F36 0.00439 -0.00196 -0.00190
F37 0.00009 0.00032 -0.00096
F38 0.00503 0.00180 -0.00248
F39 0.00073 -0.00024 0.00188
F40 0.00859 0.00311 0.00348
F41 0.00078 -0.00122 -0.00106
F42 -0.00432 0.00352 -0.00321
F43 -0.00124 -0.00046 0.00078
F44 -0.00019 -0.00315 0.00396
F45 -0.00291 -0.00152 -0.00142
F46 0.01850 -0.01627 -0.00437
Zr1 0.04247 -0.01433 0.02903
Zr2 -0.00318 0.00240 0.00371
In1 -0.00037 0.00138 -0.00242
In2 0.04138 0.05851 -0.00860
In3 -0.00209 0.00081 -0.00243
In4 0.00116 -0.00100 -0.00202
In5 -0.00665 -0.00623 0.00201
In6 0.00071 0.00061 0.00066
Ta1 0.00887 0.00264 -0.00400
Ta2 -0.00732 -0.00149 -0.00581
Ta3 -0.00079 -0.00235 -0.00055
Ta4 -0.00342 -0.00204 -0.00114

F35 moved by -0.01500 0.00002 -0.00001
F1 0.00211 -0.00511 0.00380
F2 -0.00122 0.00012 0.00331
F3 -0.00009 0.00035 0.00083
F4 -0.00127 -0.00036 0.00099
F5 -0.00005 0.00000 -0.00150
F6 0.00647 0.00239 0.00308
F7 -0.00450 0.00819 -0.00771
F8 -0.01466 -0.00909 -0.00216
F9 -0.00419 0.00276 0.00702
F10 -0.00067 0.00206 -0.00098
F11 0.00173 0.00355 -0.00354
F12 0.00003 -0.00279 -0.00159
F13 0.00106 0.00361 0.00255
F14 -0.03656 -0.00794 -0.01790
F15 0.00462 0.00322 0.00116
F16 0.00084 -0.00149 -0.00591
F17 -0.00635 0.00166 -0.00040
F18 0.00345 -0.00210 0.01081
F19 0.00114 -0.00104 -0.00063
F20 -0.00160 -0.00118 -0.00294
F21 0.00160 0.00097 0.00156
F22 0.00123 0.00092 -0.00243
F23 -0.00007 0.00204 0.00160
F24 -0.00030 -0.00011 0.00021
F25 -0.00169 0.00391 -0.00165
F26 -0.00059 -0.00197 -0.00201
F27 -0.00076 0.00097 -0.00044
F28 0.00111 0.00097 -0.00032
F29 -0.00125 0.00105 -0.00112
F30 0.00046 -0.00157 -0.00423
F31 -0.00066 -0.00227 -0.00226
F32 -0.00058 0.00122 0.00439
F33 -0.00457 -0.00226 -0.00730
F34 0.00222 -0.00192 -0.00321
F35 0.12187 0.02984 0.02445
F36 -0.00533 0.00139 0.00117
F37 -0.00048 0.00125 -0.00054
F38 0.00512 0.00173 -0.00280
F39 0.00062 -0.00006 0.00123
F40 0.00888 0.00335 0.00350
F41 0.00005 -0.00037 -0.00038
F42 0.00602 -0.00135 0.00451
F43 -0.00053 0.00069 0.00166
F44 0.00004 -0.00378 0.00404
F45 -0.00222 -0.00031 0.00011
F46 -0.01841 0.01482 0.00857
Zr1 -0.04177 0.01267 -0.03033
Zr2 0.00178 -0.00065 -0.00146
In1 -0.00073 0.00159 -0.00050
In2 -0.03688 -0.05378 0.00851
In3 0.00281 0.00110 -0.00161
In4 0.00138 -0.00093 0.00028
In5 0.00590 0.00548 -0.00168
In6 0.00078 -0.00271 0.00275
Ta1 0.00898 0.00205 -0.00036
Ta2 0.00124 -0.00699 0.00742
Ta3 -0.00086 -0.00183 0.00250
Ta4 -0.00471 -0.00200 -0.00209

F35 moved by 0.00076 0.01498 0.00001
F1 0.00206 -0.00465 0.00340
F2 -0.00112 0.00000 0.00310
F3 -0.00039 -0.00075 0.00088
F4 -0.00097 0.00039 -0.00055
F5 0.00006 -0.00050 -0.00161
F6 0.00635 0.00229 0.00292
F7 -0.00450 0.00816 -0.00786
F8 -0.01467 -0.00903 -0.00231
F9 -0.00441 0.00339 0.00717
F10 -0.00043 0.00702 -0.00463
F11 0.00141 0.00533 -0.00555
F12 0.00279 0.00052 0.00041
F13 -0.00749 0.01651 0.01715
F14 0.01422 -0.01858 0.01687
F15 0.00361 0.00073 0.00144
F16 0.00106 -0.00158 -0.00656
F17 0.00528 -0.00407 -0.00824
F18 0.00612 -0.00760 -0.01067
F19 0.00075 -0.00285 0.00262
F20 -0.00326 -0.00533 -0.00491
F21 0.00192 -0.00060 0.00145
F22 -0.01031 -0.00388 -0.01951
F23 -0.00814 0.01168 0.00506
F24 -0.00008 -0.00024 -0.00014
F25 -0.00176 0.00410 -0.00181
F26 -0.00066 -0.00161 -0.00236
F27 -0.00083 0.00102 -0.00014
F28 0.00105 0.00154 -0.00032
F29 -0.00138 0.00103 -0.00143
F30 0.00045 -0.00161 -0.00414
F31 -0.00072 -0.00248 -0.00231
F32 -0.00006 -0.00012 0.00354
F33 0.00217 -0.00256 0.01182
F34 0.00051 0.00152 -0.00043
F35 -0.03961 -0.16023 0.03260
F36 -0.00493 0.00355 0.00158
F37 -0.00007 0.00922 -0.00306
F38 0.00519 0.00171 -0.00286
F39 0.00056 -0.00025 0.00112
F40 0.00938 0.00444 0.00347
F41 -0.00134 0.00224 0.00152
F42 0.00153 0.02658 -0.00290
F43 0.00139 0.00396 0.00359
F44 -0.00025 -0.00220 0.00397
F45 -0.00077 0.00195 0.00158
F46 -0.01653 0.00824 0.00897
Zr1 0.00209 0.03529 -0.00885
Zr2 0.00523 -0.01554 -0.00978
In1 -0.00075 0.00229 -0.00052
In2 0.04796 0.09263 -0.02427
In3 0.00031 0.00862 -0.00063
In4 0.00123 -0.00179 0.00164
In5 -0.00530 -0.01410 -0.00985
In6 0.00089 -0.00702 0.00273
Ta1 0.00887 0.00194 0.00114
Ta2 0.00131 0.01470 0.00568
Ta3 -0.00087 -0.00166 0.00306
Ta4 -0.00415 -0.01176 -0.00232

F35 moved by -0.00076 -0.01498 -0.00001
F1 0.00225 -0.00633 0.00510
F2 -0.00168 0.00053 0.00437
F3 0.00007 0.00142 0.00095
F4 -0.00125 -0.00087 0.00269
F5 -0.00042 0.00089 -0.00045
F6 0.00696 0.00269 0.00391
F7 -0.00435 0.00784 -0.00693
F8 -0.01457 -0.00920 -0.00165
F9 -0.00401 0.00206 0.00691
F10 -0.00108 -0.00316 0.00203
F11 -0.00211 -0.00704 0.00506
F12 -0.00203 -0.00410 -0.00397
F13 0.00538 -0.01289 -0.01484
F14 -0.01552 0.01846 -0.01722
F15 0.00692 0.00604 0.00132
F16 0.00026 -0.00133 -0.00427
F17 -0.00472 0.00353 0.00345
F18 -0.00583 0.00753 0.01264
F19 0.00256 0.00222 -0.00365
F20 0.00320 0.00584 0.00488
F21 0.00207 0.00104 0.00284
F22 0.00674 0.00207 0.01876
F23 0.00652 -0.01132 -0.00362
F24 -0.00095 0.00029 0.00131
F25 -0.00154 0.00363 -0.00115
F26 0.00004 -0.00217 -0.00057
F27 -0.00074 0.00050 -0.00019
F28 0.00071 0.00039 0.00050
F29 -0.00083 0.00141 -0.00017
F30 0.00053 -0.00114 -0.00320
F31 -0.00061 -0.00211 -0.00170
F32 -0.00126 0.00261 0.00666
F33 -0.00492 0.00623 -0.01344
F34 0.00385 -0.00505 -0.00639
F35 0.03484 0.15335 -0.03057
F36 0.00402 -0.00414 -0.00235
F37 -0.00033 -0.00760 0.00153
F38 0.00496 0.00181 -0.00242
F39 0.00079 -0.00005 0.00199
F40 0.00809 0.00202 0.00350
F41 0.00215 -0.00381 -0.00293
F42 0.00020 -0.02556 0.00452
F43 -0.00313 -0.00369 -0.00112
F44 0.00011 -0.00471 0.00401
F45 -0.00434 -0.00374 -0.00287
F46 0.01643 -0.00915 -0.00468
Zr1 -0.00160 -0.03668 0.00707
Zr2 -0.00649 0.01728 0.01189
In1 -0.00035 0.00069 -0.00241
In2 -0.03887 -0.08259 0.02238
In3 0.00042 -0.00667 -0.00334
In4 0.00131 -0.00015 -0.00336
In5 0.00466 0.01314 0.01026
In6 0.00060 0.00488 0.00065
Ta1 0.00897 0.00276 -0.00550
Ta2 -0.00733 -0.02306 -0.00428
Ta3 -0.00079 -0.00253 -0.00111
Ta4 -0.00400 0.00766 -0.00086

F35 moved by 0.00245 0.00241 0.01460
F1 0.00234 -0.00701 0.00603
F2 -0.00229 0.00110 0.00577
F3 0.00071 0.00147 0.00293
F4 -0.00144 -0.00190 0.00397
F5 -0.00088 0.00096 0.00079
F6 0.00753 0.00304 0.00491
F7 -0.00413 0.00726 -0.00605
F8 -0.01440 -0.00916 -0.00118
F9 -0.00430 0.00255 0.00745
F10 -0.00090 0.00021 -0.00149
F11 -0.00224 -0.00648 0.00377
F12 -0.00089 -0.00186 -0.00452
F13 -0.00384 0.01449 0.00487
F14 0.02309 0.01072 -0.00094
F15 0.00703 0.00454 0.00229
F16 -0.00016 -0.00121 -0.00311
F17 0.00126 -0.00147 -0.00258
F18 -0.00969 -0.00287 0.03046
F19 0.00173 0.00183 -0.00133
F20 0.00158 0.00196 0.00298
F21 0.00332 -0.00156 0.00419
F22 0.00392 -0.00768 0.02022
F23 0.00169 -0.00384 -0.00473
F24 -0.00151 0.00049 0.00225
F25 -0.00141 0.00347 -0.00062
F26 0.00018 -0.00188 -0.00011
F27 -0.00077 0.00046 0.00081
F28 0.00047 0.00078 0.00118
F29 -0.00041 0.00180 0.00069
F30 0.00061 -0.00058 -0.00132
F31 -0.00065 -0.00244 -0.00082
F32 -0.00146 0.00201 0.00802
F33 0.00522 0.00998 0.00843
F34 0.00270 -0.00207 -0.00507
F35 -0.04912 0.00271 -0.11223
F36 0.00877 -0.00564 -0.00745
F37 -0.00011 0.00110 -0.00300
F38 0.00480 0.00187 -0.00188
F39 0.00094 -0.00072 0.00326
F40 0.00854 0.00278 0.00357
F41 0.00094 -0.00149 -0.00130
F42 -0.00342 -0.00244 -0.00714
F43 -0.00140 -0.00007 0.00059
F44 -0.00015 -0.00299 0.00410
F45 -0.00282 -0.00094 -0.00146
F46 -0.00534 0.00479 -0.00558
Zr1 0.02074 -0.01248 0.05278
Zr2 0.00121 -0.00251 0.01111
In1 -0.00026 0.00057 -0.00635
In2 0.01207 0.01262 0.01604
In3 0.00185 -0.00382 -0.00939
In4 0.00148 0.00003 -0.00571
In5 -0.00227 -0.00615 0.01297
In6 0.00058 0.00183 -0.00087
Ta1 0.00877 0.00318 -0.01029
Ta2 -0.01312 -0.00603 -0.01281
Ta3 -0.00077 -0.00276 -0.00589
Ta4 -0.00391 -0.00058 -0.00120

F35 moved by -0.00245 -0.00241 -0.01460
F1 0.00197 -0.00397 0.00246
F2 -0.00051 -0.00056 0.00169
F3 -0.00101 -0.00078 -0.00110
F4 -0.00079 0.00139 -0.00178
F5 0.00052 -0.00057 -0.00285
F6 0.00577 0.00194 0.00192
F7 -0.00471 0.00875 -0.00875
F8 -0.01483 -0.00906 -0.00278
F9 -0.00413 0.00290 0.00665
F10 -0.00062 0.00363 -0.00106
F11 0.00149 0.00467 -0.00418
F12 0.00161 -0.00173 0.00094
F13 0.00180 -0.01088 -0.00290
F14 -0.02382 -0.01034 0.00045
F15 0.00349 0.00224 0.00046
F16 0.00148 -0.00170 -0.00772
F17 -0.00086 0.00104 -0.00211
F18 0.00953 0.00247 -0.02717
F19 0.00161 -0.00240 0.00025
F20 -0.00166 -0.00150 -0.00306
F21 0.00066 0.00202 0.00009
F22 -0.00745 0.00636 -0.02134
F23 -0.00306 0.00387 0.00611
F24 0.00048 -0.00044 -0.00107
F25 -0.00189 0.00425 -0.00233
F26 -0.00080 -0.00191 -0.00282
F27 -0.00080 0.00106 -0.00115
F28 0.00130 0.00113 -0.00100
F29 -0.00181 0.00063 -0.00228
F30 0.00037 -0.00217 -0.00602
F31 -0.00067 -0.00214 -0.00319
F32 0.00014 0.00048 0.00218
F33 -0.00818 -0.00667 -0.01033
F34 0.00165 -0.00146 -0.00171
F35 0.04890 -0.00139 0.11110
F36 -0.00944 0.00499 0.00657
F37 -0.00028 0.00046 0.00148
F38 0.00535 0.00166 -0.00339
F39 0.00041 0.00042 -0.00015
F40 0.00894 0.00369 0.00341
F41 -0.00011 -0.00012 -0.00016
F42 0.00506 0.00456 0.00840
F43 -0.00038 0.00030 0.00184
F44 0.00000 -0.00395 0.00390
F45 -0.00230 -0.00087 0.00018
F46 0.00489 -0.00558 0.00999
Zr1 -0.01941 0.01001 -0.05365
Zr2 -0.00256 0.00433 -0.00875
In1 -0.00084 0.00240 0.00343
In2 -0.00814 -0.01073 -0.01566
In3 -0.00107 0.00564 0.00535
In4 0.00107 -0.00195 0.00397
In5 0.00154 0.00525 -0.01266
In6 0.00090 -0.00391 0.00430
Ta1 0.00907 0.00151 0.00593
Ta2 0.00722 -0.00243 0.01430
Ta3 -0.00088 -0.00142 0.00783
Ta4 -0.00424 -0.00346 -0.00208

F36 moved by 0.01500 -0.00002 0.00001
F1 0.00212 -0.00525 0.00394
F2 -0.00125 0.00007 0.00339
F3 -0.00031 -0.00022 0.00040
F4 -0.00102 0.00080 0.00015
F5 0.00004 -0.00028 -0.00176
F6 0.00650 0.00236 0.00317
F7 -0.00446 0.00808 -0.00756
F8 -0.01469 -0.00917 -0.00212
F9 -0.00383 0.00237 0.00623
F10 -0.00078 0.00094 -0.00097
F11 0.01557 0.00853 -0.01454
F12 -0.00044 -0.00349 -0.00188
F13 0.00008 -0.00015 0.00099
F14 -0.00463 -0.00649 0.00279
F15 0.00516 0.00355 0.00146
F16 0.00079 -0.00159 -0.00578
F17 -0.00032 -0.00014 -0.00135
F18 0.02120 0.00132 -0.00699
F19 0.00114 -0.00260 0.00084
F20 -0.00315 -0.00523 -0.00715
F21 0.00191 0.00036 0.00205
F22 -0.00135 -0.00081 0.00055
F23 -0.00004 -0.00149 0.00052
F24 -0.00025 -0.00006 0.00010
F25 -0.00175 0.00405 -0.00179
F26 -0.00080 -0.00176 -0.00202
F27 -0.00083 0.00047 0.00005
F28 0.00132 0.00123 0.00007
F29 -0.00127 0.00110 -0.00117
F30 0.00045 -0.00145 -0.00434
F31 -0.00062 -0.00215 -0.00232
F32 -0.00066 0.00136 0.00497
F33 -0.00155 0.00419 -0.00241
F34 0.00361 -0.00292 -0.00537
F35 0.00531 -0.00517 0.00963
F36 -0.17472 0.08415 -0.01031
F37 -0.00202 -0.01325 0.00022
F38 0.00519 0.00178 -0.00289
F39 0.00062 0.00004 0.00106
F40 0.00838 0.00282 0.00311
F41 -0.00107 -0.00088 0.00068
F42 0.04475 0.00752 0.00272
F43 0.00011 0.00011 0.00260
F44 -0.00011 -0.00318 0.00348
F45 -0.00377 -0.00156 -0.00213
F46 -0.00750 -0.00005 0.02246
Zr1 0.09914 -0.07617 -0.00403
Zr2 -0.00094 0.01102 -0.00369
In1 -0.00068 0.00212 -0.00035
In2 0.00205 0.00638 -0.00256
In3 0.00157 0.00269 -0.00024
In4 0.00137 -0.00158 -0.00010
In5 0.00427 -0.00103 0.01190
In6 0.00075 -0.00514 0.00162
Ta1 0.00898 0.00251 -0.00093
Ta2 -0.00247 -0.00646 0.00066
Ta3 -0.00091 -0.00230 0.00303
Ta4 -0.00415 0.00009 0.00189

F36 moved by -0.01500 0.00002 -0.00001
F1 0.00220 -0.00573 0.00456
F2 -0.00155 0.00047 0.00409
F3 0.00001 0.00092 0.00146
F4 -0.00121 -0.00132 0.00204
F5 -0.00040 0.00067 -0.00029
F6 0.00681 0.00262 0.00367
F7 -0.00439 0.00792 -0.00723
F8 -0.01454 -0.00905 -0.00184
F9 -0.00461 0.00309 0.00786
F10 -0.00074 0.00294 -0.00162
F11 -0.01667 -0.01057 0.01458
F12 0.00120 -0.00004 -0.00167
F13 -0.00214 0.00356 0.00090
F14 0.00358 0.00671 -0.00316
F15 0.00536 0.00321 0.00130
F16 0.00053 -0.00131 -0.00505
F17 0.00082 -0.00035 -0.00342
F18 -0.02119 -0.00124 0.00955
F19 0.00219 0.00206 -0.00191
F20 0.00322 0.00568 0.00715
F21 0.00209 0.00008 0.00223
F22 -0.00218 -0.00088 -0.00116
F23 -0.00141 0.00164 0.00089
F24 -0.00078 0.00010 0.00109
F25 -0.00154 0.00367 -0.00116
F26 0.00019 -0.00203 -0.00092
F27 -0.00074 0.00107 -0.00039
F28 0.00044 0.00069 0.00011
F29 -0.00095 0.00133 -0.00042
F30 0.00053 -0.00129 -0.00299
F31 -0.00071 -0.00245 -0.00168
F32 -0.00066 0.00112 0.00523
F33 -0.00116 -0.00057 0.00093
F34 0.00072 -0.00060 -0.00143
F35 -0.00440 0.00430 -0.00900
F36 0.18128 -0.09119 0.00993
F37 0.00150 0.01510 -0.00173
F38 0.00496 0.00174 -0.00239
F39 0.00074 -0.00035 0.00206
F40 0.00911 0.00365 0.00387
F41 0.00190 -0.00065 -0.00214
F42 -0.04230 -0.00574 -0.00192
F43 -0.00189 0.00013 -0.00017
F44 -0.00003 -0.00375 0.00451
F45 -0.00132 -0.00022 0.00087
F46 0.00758 -0.00099 -0.01808
Zr1 -0.10797 0.08239 0.00111
Zr2 -0.00033 -0.00952 0.00600
In1 -0.00042 0.00084 -0.00260
In2 0.00214 -0.00400 0.00306
In3 -0.00076 -0.00082 -0.00386
In4 0.00118 -0.00034 -0.00164
In5 -0.00459 0.00000 -0.01213
In6 0.00067 0.00308 0.00181
Ta1 0.00886 0.00218 -0.00346
Ta2 -0.00350 -0.00190 0.00085
Ta3 -0.00075 -0.00188 -0.00112
Ta4 -0.00401 -0.00421 -0.00516

F36 moved by 0.00076 0.01498 0.00001
F1 0.00216 -0.00544 0.00418
F2 -0.00152 0.00058 0.00397
F3 0.00032 0.00163 0.00210
F4 -0.00105 -0.00242 0.00295
F5 -0.00059 0.00100 0.00007
F6 0.00676 0.00267 0.00355
F7 -0.00444 0.00808 -0.00737
F8 -0.01455 -0.00901 -0.00193
F9 -0.00459 0.00308 0.00786
F10 -0.00072 0.00304 -0.00146
F11 0.00365 -0.00878 -0.00126
F12 0.00215 0.00154 -0.00099
F13 -0.00319 0.00559 0.00087
F14 -0.00347 0.01154 -0.00484
F15 0.00524 0.00320 0.00121
F16 0.00059 -0.00131 -0.00523
F17 0.00096 -0.00033 -0.00389
F18 -0.00197 0.00847 0.01208
F19 0.00243 0.00418 -0.00282
F20 -0.00213 0.00751 0.01068
F21 0.00196 0.00040 0.00196
F22 -0.00211 -0.00067 -0.00111
F23 -0.00215 0.00301 0.00164
F24 -0.00071 -0.00012 0.00098
F25 -0.00152 0.00360 -0.00119
F26 -0.00059 -0.00262 -0.00207
F27 -0.00066 0.00204 -0.00109
F28 0.00102 0.00040 -0.00077
F29 -0.00100 0.00110 -0.00056
F30 0.00052 -0.00136 -0.00315
F31 -0.00071 -0.00247 -0.00168
F32 -0.00052 0.00114 0.00491
F33 -0.00127 0.00013 -0.00012
F34 0.00075 -0.00118 -0.00146
F35 -0.00091 0.00317 -0.00490
F36 0.07916 -0.09462 0.00217
F37 -0.00509 0.03136 0.00441
F38 0.00497 0.00169 -0.00242
F39 0.00075 -0.00042 0.00219
F40 0.00911 0.00363 0.00388
F41 0.00136 0.00240 -0.00274
F42 -0.00917 -0.00990 -0.00269
F43 -0.00133 0.00115 0.00015
F44 0.00002 -0.00393 0.00456
F45 -0.00133 -0.00051 0.00124
F46 -0.00200 -0.01077 -0.01330
Zr1 -0.05992 0.06154 -0.00197
Zr2 0.00061 -0.01852 0.00697
In1 -0.00052 -0.00011 -0.00278
In2 0.00340 -0.00673 0.00403
In3 -0.00077 -0.00453 -0.00845
In4 0.00157 0.00106 -0.00116
In5 0.00109 0.01320 -0.00523
In6 -0.00051 -0.00083 0.00665
Ta1 0.00892 0.00174 -0.00266
Ta2 -0.00337 -0.00298 0.00247
Ta3 -0.00080 -0.00146 -0.00083
Ta4 -0.00431 -0.00388 -0.00560

F36 moved by -0.00076 -0.01498 -0.00001
F1 0.00215 -0.00553 0.00431
F2 -0.00129 -0.00004 0.00351
F3 -0.00063 -0.00095 -0.00025
F4 -0.00117 0.00191 -0.00079
F5 0.00023 -0.00061 -0.00213
F6 0.00655 0.00231 0.00329
F7 -0.00440 0.00792 -0.00742
F8 -0.01468 -0.00921 -0.00203
F9 -0.00384 0.00237 0.00623
F10 -0.00080 0.00083 -0.00115
F11 -0.00429 0.00709 0.00075
F12 -0.00141 -0.00512 -0.00257
F13 0.00116 -0.00225 0.00101
F14 0.00213 -0.01113 0.00443
F15 0.00529 0.00357 0.00155
F16 0.00073 -0.00160 -0.00560
F17 -0.00046 -0.00018 -0.00088
F18 0.00237 -0.00851 -0.00978
F19 0.00089 -0.00478 0.00179
F20 0.00195 -0.00695 -0.01055
F21 0.00203 0.00003 0.00233
F22 -0.00141 -0.00104 0.00052
F23 0.00074 -0.00293 -0.00027
F24 -0.00032 0.00016 0.00021
F25 -0.00178 0.00413 -0.00176
F26 -0.00003 -0.00116 -0.00087
F27 -0.00092 -0.00052 0.00076
F28 0.00075 0.00152 0.00094
F29 -0.00122 0.00133 -0.00103
F30 0.00046 -0.00138 -0.00418
F31 -0.00062 -0.00212 -0.00232
F32 -0.00080 0.00135 0.00530
F33 -0.00144 0.00347 -0.00132
F34 0.00360 -0.00233 -0.00534
F35 0.00192 -0.00423 0.00581
F36 -0.07759 0.09431 -0.00284
F37 0.00489 -0.03073 -0.00635
F38 0.00518 0.00183 -0.00286
F39 0.00060 0.00011 0.00093
F40 0.00836 0.00284 0.00309
F41 -0.00057 -0.00404 0.00137
F42 0.01069 0.01201 0.00403
F43 -0.00041 -0.00088 0.00233
F44 -0.00016 -0.00298 0.00343
F45 -0.00378 -0.00128 -0.00254
F46 0.00175 0.00961 0.01783
Zr1 0.05692 -0.06150 -0.00092
Zr2 -0.00197 0.02035 -0.00481
In1 -0.00058 0.00308 -0.00017
In2 0.00084 0.00926 -0.00351
In3 0.00150 0.00647 0.00441
In4 0.00097 -0.00300 -0.00057
In5 -0.00173 -0.01423 0.00544
In6 0.00200 -0.00137 -0.00326
Ta1 0.00892 0.00296 -0.00172
Ta2 -0.00262 -0.00536 -0.00099
Ta3 -0.00085 -0.00272 0.00275
Ta4 -0.00383 -0.00024 0.00238

F36 moved by 0.00245 0.00241 0.01460
F1 0.00230 -0.00675 0.00577
F2 -0.00197 0.00077 0.00512
F3 -0.00002 0.00119 0.00170
F4 -0.00096 -0.00034 0.00307
F5 -0.00065 0.00103 0.00032
F6 0.00725 0.00283 0.00445
F7 -0.00419 0.00740 -0.00647
F8 -0.01441 -0.00907 -0.00138
F9 -0.00488 0.00333 0.00866
F10 -0.00064 0.00300 -0.00184
F11 -0.01052 -0.00392 0.00244
F12 0.00011 -0.00117 -0.00317
F13 -0.00141 0.00274 -0.00046
F14 -0.00080 0.00185 -0.00430
F15 0.00471 0.00256 0.00242
F16 0.00012 -0.00113 -0.00388
F17 0.00051 -0.00151 -0.00298
F18 0.01072 0.00367 -0.00118
F19 0.00244 0.00212 -0.00299
F20 -0.00589 0.01205 0.00737
F21 0.00243 -0.00087 0.00316
F22 -0.00222 -0.00149 -0.00093
F23 -0.00080 0.00086 -0.00075
F24 -0.00151 0.00056 0.00225
F25 -0.00138 0.00345 -0.00053
F26 -0.00005 -0.00219 -0.00001
F27 -0.00077 0.00026 0.00038
F28 0.00080 0.00040 0.00110
F29 -0.00040 0.00190 0.00069
F30 0.00060 -0.00086 -0.00137
F31 -0.00072 -0.00256 -0.00102
F32 -0.00121 0.00123 0.00654
F33 -0.00195 -0.00164 0.00251
F34 0.00075 -0.00018 -0.00179
F35 -0.00046 0.00132 -0.00599
F36 -0.02582 0.00143 -0.11578
F37 -0.00291 0.02224 -0.00541
F38 0.00475 0.00182 -0.00185
F39 0.00091 -0.00051 0.00294
F40 0.00947 0.00391 0.00417
F41 0.00154 -0.00398 -0.00314
F42 -0.00954 -0.00337 -0.00752
F43 -0.00246 -0.00148 -0.00130
F44 0.00006 -0.00348 0.00493
F45 -0.00050 0.00169 0.00214
F46 0.02582 -0.02367 0.03738
Zr1 0.02507 -0.01295 0.04451
Zr2 -0.00018 -0.00414 0.01382
In1 -0.00019 0.00081 -0.00467
In2 0.00149 0.00135 0.00520
In3 -0.00243 -0.00632 -0.00484
In4 0.00116 -0.00031 -0.00640
In5 -0.00330 0.00530 0.04416
In6 0.00128 0.00521 0.00028
Ta1 0.00866 0.00295 -0.00791
Ta2 -0.00205 0.00147 -0.00435
Ta3 -0.00062 -0.00252 -0.00576
Ta4 -0.00514 -0.00630 -0.00751

F36 moved by -0.00245 -0.00241 -0.01460
F1 0.00201 -0.00422 0.00272
F2 -0.00083 -0.00024 0.00235
F3 -0.00030 -0.00051 0.00012
F4 -0.00126 -0.00013 -0.00092
F5 0.00030 -0.00064 -0.00239
F6 0.00606 0.00215 0.00238
F7 -0.00465 0.00861 -0.00833
F8 -0.01482 -0.00915 -0.00258
F9 -0.00355 0.00211 0.00543
F10 -0.00089 0.00085 -0.00074
F11 0.00973 0.00220 -0.00303
F12 0.00063 -0.00242 -0.00038
F13 -0.00060 0.00059 0.00234
F14 -0.00041 -0.00185 0.00405
F15 0.00583 0.00423 0.00033
F16 0.00120 -0.00178 -0.00695
F17 -0.00003 0.00105 -0.00174
F18 -0.01014 -0.00384 0.00314
F19 0.00089 -0.00272 0.00194
F20 0.00559 -0.01129 -0.00730
F21 0.00157 0.00131 0.00112
F22 -0.00128 -0.00019 0.00037
F23 -0.00062 -0.00076 0.00215
F24 0.00048 -0.00051 -0.00108
F25 -0.00192 0.00428 -0.00242
F26 -0.00058 -0.00160 -0.00293
F27 -0.00080 0.00126 -0.00071
F28 0.00098 0.00152 -0.00093
F29 -0.00182 0.00054 -0.00229
F30 0.00038 -0.00188 -0.00597
F31 -0.00061 -0.00203 -0.00299
F32 -0.00011 0.00126 0.00366
F33 -0.00074 0.00530 -0.00401
F34 0.00360 -0.00334 -0.00500
F35 0.00146 -0.00239 0.00702
F36 0.02359 -0.00131 0.11975
F37 0.00257 -0.02101 0.00401
F38 0.00540 0.00170 -0.00342
F39 0.00044 0.00021 0.00016
F40 0.00800 0.00255 0.00280
F41 -0.00073 0.00239 0.00170
F42 0.01131 0.00557 0.00909
F43 0.00070 0.00173 0.00376
F44 -0.00021 -0.00345 0.00306
F45 -0.00463 -0.00352 -0.00346
F46 -0.02721 0.02377 -0.03439
Zr1 -0.02462 0.01209 -0.04694
Zr2 -0.00115 0.00594 -0.01162
In1 -0.00091 0.00216 0.00176
In2 0.00273 0.00120 -0.00484
In3 0.00313 0.00821 0.00087
In4 0.00138 -0.00162 0.00466
In5 0.00404 -0.00744 -0.04797
In6 0.00021 -0.00734 0.00316
Ta1 0.00919 0.00174 0.00356
Ta2 -0.00397 -0.00993 0.00584
Ta3 -0.00104 -0.00166 0.00772
Ta4 -0.00298 0.00226 0.00429

F37 moved by 0.01500 -0.00002 0.00001
F1 0.00215 -0.00550 0.00428
F2 -0.00143 0.00030 0.00382
F3 -0.00009 0.00027 0.00101
F4 -0.00112 -0.00029 0.00107
F5 -0.00024 0.00016 -0.00085
F6 0.00669 0.00252 0.00347
F7 -0.00442 0.00798 -0.00736
F8 -0.01461 -0.00911 -0.00196
F9 -0.00367 0.00263 0.00665
F10 -0.00006 0.00167 -0.00075
F11 0.00018 -0.00082 -0.00021
F12 0.00827 0.01359 -0.00282
F13 -0.00212 0.00275 0.00178
F14 -0.00055 0.00104 -0.00062
F15 0.00518 0.00332 0.00142
F16 0.00064 -0.00144 -0.00535
F17 -0.00012 -0.00010 -0.00206
F18 0.00016 -0.00019 0.00094
F19 0.00064 -0.00267 0.00277
F20 -0.00002 0.00001 -0.00017
F21 0.00197 0.00024 0.00218
F22 -0.00179 -0.00104 -0.00055
F23 0.00057 -0.01241 -0.00298
F24 -0.00053 0.00001 0.00062
F25 -0.00164 0.00386 -0.00145
F26 -0.00032 -0.00197 -0.00159
F27 -0.00056 0.00088 -0.00013
F28 0.00065 0.00114 0.00034
F29 -0.00108 0.00124 -0.00076
F30 0.00049 -0.00136 -0.00353
F31 -0.00067 -0.00234 -0.00194
F32 -0.00072 0.00125 0.00516
F33 -0.00151 0.00199 -0.00078
F34 0.00986 -0.00144 -0.01377
F35 0.00079 -0.00040 0.00047
F36 -0.00215 -0.00527 -0.00214
F37 -0.03551 -0.01187 0.01472
F38 0.00507 0.00176 -0.00261
F39 0.00068 -0.00021 0.00163
F40 0.00911 0.00320 0.00338
F41 0.00082 0.00133 -0.00955
F42 0.00825 0.00852 0.00261
F43 0.00366 -0.00269 0.00994
F44 0.00040 -0.00352 0.00380
F45 -0.00060 -0.00153 0.00615
F46 0.00091 -0.00177 0.00180
Zr1 -0.00423 -0.00051 -0.00159
Zr2 0.01529 -0.01057 0.00455
In1 -0.00051 0.00149 -0.00175
In2 -0.00153 0.00044 -0.00150
In3 0.00013 0.00185 -0.00196
In4 0.00138 -0.00100 -0.00090
In5 0.00487 0.02162 -0.01218
In6 -0.00235 -0.00190 0.00138
Ta1 0.00892 0.00232 -0.00243
Ta2 -0.00248 -0.00420 0.00059
Ta3 -0.00083 -0.00206 0.00069
Ta4 -0.01028 -0.00124 -0.00102

F37 moved by -0.01500 0.00002 -0.00001
F1 0.00216 -0.00547 0.00421
F2 -0.00137 0.00023 0.00365
F3 -0.00023 0.00041 0.00082
F4 -0.00110 -0.00020 0.00109
F5 -0.00012 0.00023 -0.00122
F6 0.00662 0.00247 0.00335
F7 -0.00443 0.00803 -0.00744
F8 -0.01463 -0.00912 -0.00201
F9 -0.00476 0.00282 0.00742
F10 -0.00146 0.00218 -0.00184
F11 -0.00091 -0.00095 -0.00023
F12 -0.00763 -0.01753 -0.00068
F13 0.00000 0.00066 0.00013
F14 -0.00066 -0.00089 0.00032
F15 0.00536 0.00346 0.00134
F16 0.00068 -0.00147 -0.00548
F17 0.00060 -0.00038 -0.00269
F18 0.00008 0.00001 0.00126
F19 0.00275 0.00214 -0.00390
F20 -0.00005 0.00045 0.00010
F21 0.00203 0.00020 0.00211
F22 -0.00173 -0.00065 -0.00002
F23 -0.00214 0.01247 0.00437
F24 -0.00049 0.00004 0.00056
F25 -0.00166 0.00387 -0.00151
F26 -0.00030 -0.00182 -0.00135
F27 -0.00100 0.00064 -0.00020
F28 0.00112 0.00078 -0.00016
F29 -0.00114 0.00119 -0.00084
F30 0.00049 -0.00139 -0.00381
F31 -0.00065 -0.00225 -0.00207
F32 -0.00060 0.00123 0.00504
F33 -0.00120 0.00165 -0.00070
F34 -0.00541 -0.00203 0.00674
F35 0.00022 -0.00062 0.00044
F36 0.00136 0.00460 0.00132
F37 0.03577 0.01360 -0.01599
F38 0.00508 0.00176 -0.00267
F39 0.00067 -0.00009 0.00147
F40 0.00836 0.00325 0.00359
F41 0.00011 -0.00296 0.00813
F42 -0.00647 -0.00623 -0.00127
F43 -0.00539 0.00287 -0.00731
F44 -0.00055 -0.00340 0.00418
F45 -0.00446 -0.00025 -0.00749
F46 -0.00123 0.00086 0.00258
Zr1 0.00386 0.00001 -0.00139
Zr2 -0.01694 0.01322 -0.00291
In1 -0.00059 0.00149 -0.00115
In2 0.00579 0.00205 0.00191
In3 0.00063 0.00001 -0.00205
In4 0.00117 -0.00093 -0.00082
In5 -0.00614 -0.02328 0.01296
In6 0.00381 -0.00021 0.00201
Ta1 0.00892 0.00238 -0.00192
Ta2 -0.00352 -0.00421 0.00091
Ta3 -0.00082 -0.00213 0.00128
Ta4 0.00212 -0.00282 -0.00213

F37 moved by 0.00076 0.01498 0.00001
F1 0.00209 -0.00508 0.00325
F2 -0.00063 -0.00037 0.00194
F3 -0.00086 0.00141 -0.00100
F4 -0.00112 0.00014 0.00134
F5 0.00029 0.00088 -0.00273
F6 0.00588 0.00206 0.00211
F7 -0.00461 0.00853 -0.00819
F8 -0.01492 -0.00940 -0.00252
F9 -0.00275 0.00096 0.00422
F10 -0.00118 -0.00518 0.00470
F11 -0.00142 -0.00611 0.00555
F12 0.02116 0.01705 0.00411
F13 -0.01358 0.01473 0.00418
F14 0.00027 0.00978 -0.00103
F15 0.00605 0.00496 0.00084
F16 0.00115 -0.00193 -0.00675
F17 -0.00108 0.00280 0.00031
F18 -0.00316 0.00512 0.00530
F19 0.01001 0.01486 -0.01691
F20 0.00195 0.00483 0.00468
F21 0.00157 0.00140 0.00164
F22 0.00004 0.00210 0.00252
F23 -0.01719 0.02726 0.01812
F24 0.00004 -0.00013 -0.00043
F25 -0.00194 0.00430 -0.00235
F26 -0.00062 -0.00315 -0.00211
F27 -0.00049 0.00152 -0.00262
F28 0.00144 -0.00060 -0.00128
F29 -0.00160 0.00062 -0.00179
F30 0.00042 -0.00165 -0.00595
F31 -0.00046 -0.00143 -0.00312
F32 -0.00055 0.00176 0.00455
F33 -0.00133 0.00806 -0.00531
F34 0.01403 -0.01001 -0.01557
F35 0.00005 0.00790 -0.00054
F36 -0.01478 0.03161 0.01911
F37 -0.01635 -0.26812 0.11762
F38 0.00540 0.00183 -0.00342
F39 0.00056 0.00097 0.00000
F40 0.00659 0.00079 0.00249
F41 0.00754 -0.01061 -0.01191
F42 0.01759 0.01386 0.00938
F43 -0.01023 -0.00780 -0.00779
F44 -0.00030 -0.00378 0.00249
F45 -0.01198 -0.00844 -0.01410
F46 -0.00508 0.00922 0.00276
Zr1 0.00992 -0.02731 -0.01734
Zr2 -0.00878 0.09249 -0.05117
In1 -0.00106 0.00014 0.00375
In2 0.00687 -0.01526 -0.01368
In3 0.00125 -0.01199 0.00015
In4 0.00132 0.00044 0.00122
In5 0.01211 0.09476 -0.05570
In6 -0.00034 0.00965 0.00619
Ta1 0.00920 0.00300 0.00319
Ta2 -0.00345 -0.01525 0.00222
Ta3 -0.00097 -0.00296 0.00714
Ta4 -0.00201 0.01479 0.00821

F37 moved by -0.00076 -0.01498 -0.00001
F1 0.00223 -0.00589 0.00525
F2 -0.00218 0.00092 0.00554
F3 0.00057 -0.00073 0.00287
F4 -0.00110 -0.00066 0.00084
F5 -0.00066 -0.00048 0.00070
F6 0.00743 0.00294 0.00473
F7 -0.00424 0.00748 -0.00660
F8 -0.01431 -0.00882 -0.00144
F9 -0.00570 0.00451 0.00990
F10 -0.00032 0.00912 -0.00733
F11 0.00068 0.00429 -0.00599
F12 -0.02106 -0.02101 -0.00775
F13 0.01176 -0.01157 -0.00239
F14 -0.00149 -0.00965 0.00071
F15 0.00448 0.00181 0.00191
F16 0.00016 -0.00098 -0.00407
F17 0.00159 -0.00329 -0.00510
F18 0.00342 -0.00534 -0.00311
F19 -0.00691 -0.01572 0.01615
F20 -0.00204 -0.00440 -0.00475
F21 0.00242 -0.00095 0.00264
F22 -0.00357 -0.00380 -0.00313
F23 0.01628 -0.02793 -0.01724
F24 -0.00107 0.00018 0.00162
F25 -0.00136 0.00342 -0.00058
F26 0.00000 -0.00064 -0.00083
F27 -0.00108 0.00003 0.00228
F28 0.00032 0.00252 0.00146
F29 -0.00061 0.00181 0.00020
F30 0.00056 -0.00110 -0.00137
F31 -0.00087 -0.00317 -0.00087
F32 -0.00076 0.00072 0.00564
F33 -0.00138 -0.00448 0.00387
F34 -0.00970 0.00635 0.00888
F35 0.00094 -0.00897 0.00143
F36 0.01369 -0.03140 -0.01935
F37 0.01344 0.26920 -0.11924
F38 0.00474 0.00169 -0.00184
F39 0.00079 -0.00129 0.00313
F40 0.01089 0.00569 0.00450
F41 -0.00671 0.00927 0.01033
F42 -0.01565 -0.01175 -0.00796
F43 0.00854 0.00828 0.01020
F44 0.00016 -0.00317 0.00553
F45 0.00687 0.00651 0.01287
F46 0.00464 -0.01003 0.00157
Zr1 -0.01018 0.02705 0.01443
Zr2 0.00852 -0.09823 0.05930
In1 -0.00004 0.00282 -0.00673
In2 -0.00270 0.01772 0.01430
In3 -0.00053 0.01400 -0.00428
In4 0.00122 -0.00236 -0.00297
In5 -0.01123 -0.08715 0.05003
In6 0.00180 -0.01177 -0.00271
Ta1 0.00864 0.00167 -0.00759
Ta2 -0.00254 0.00688 -0.00066
Ta3 -0.00068 -0.00120 -0.00527
Ta4 -0.00614 -0.01898 -0.01166

F37 moved by 0.00245 0.00241 0.01460
F1 0.00228 -0.00645 0.00588
F2 -0.00228 0.00092 0.00577
F3 0.00021 -0.00022 0.00219
F4 -0.00113 -0.00029 0.00164
F5 -0.00055 -0.00007 0.00034
F6 0.00755 0.00296 0.00494
F7 -0.00421 0.00740 -0.00645
F8 -0.01426 -0.00883 -0.00127
F9 -0.00562 0.00413 0.01024
F10 -0.00031 0.00584 -0.00353
F11 -0.00001 0.00264 -0.00286
F12 -0.00280 -0.00008 -0.01075
F13 0.00777 -0.00514 -0.00273
F14 -0.00083 -0.00120 -0.00175
F15 0.00500 0.00276 0.00165
F16 -0.00003 -0.00081 -0.00351
F17 0.00087 -0.00081 -0.00371
F18 0.00128 -0.00142 -0.00038
F19 -0.00116 -0.00605 0.00630
F20 -0.00078 -0.00076 -0.00144
F21 0.00216 0.00007 0.00261
F22 -0.00208 -0.00109 -0.00093
F23 -0.00516 0.01141 -0.00606
F24 -0.00143 0.00051 0.00220
F25 -0.00125 0.00324 -0.00025
F26 0.00036 -0.00062 0.00017
F27 -0.00110 -0.00109 0.00279
F28 0.00022 0.00221 0.00212
F29 -0.00035 0.00211 0.00077
F30 0.00060 -0.00107 -0.00099
F31 -0.00086 -0.00311 -0.00076
F32 -0.00092 0.00115 0.00592
F33 -0.00119 -0.00092 0.00045
F34 -0.00849 -0.00090 0.00668
F35 0.00027 -0.00137 -0.00154
F36 -0.00204 0.00927 -0.00331
F37 0.00700 0.07059 -0.10407
F38 0.00463 0.00172 -0.00165
F39 0.00086 -0.00110 0.00325
F40 0.01060 0.00485 0.00488
F41 -0.00998 -0.00261 0.01927
F42 -0.00223 -0.00031 -0.00518
F43 0.00786 -0.00209 0.01106
F44 0.00060 -0.00470 0.00611
F45 0.00735 -0.00065 0.01711
F46 0.00240 -0.00508 -0.00148
Zr1 -0.00035 0.00284 0.01032
Zr2 0.00293 -0.03910 0.04687
In1 -0.00001 0.00299 -0.00650
In2 0.00155 0.00168 0.01000
In3 -0.00013 0.00550 -0.00380
In4 0.00111 -0.00251 -0.00527
In5 -0.00304 -0.02758 0.02592
In6 0.00234 -0.00714 -0.00568
Ta1 0.00862 0.00190 -0.00919
Ta2 -0.00300 -0.00096 -0.00071
Ta3 -0.00058 -0.00148 -0.00690
Ta4 -0.00826 -0.01110 -0.01483

F37 moved by -0.00245 -0.00241 -0.01460
F1 0.00203 -0.00452 0.00261
F2 -0.00053 -0.00038 0.00170
F3 -0.00052 0.00089 -0.00036
F4 -0.00109 -0.00020 0.00051
F5 0.00019 0.00045 -0.00242
F6 0.00576 0.00203 0.00190
F7 -0.00464 0.00860 -0.00835
F8 -0.01497 -0.00940 -0.00270
F9 -0.00280 0.00130 0.00383
F10 -0.00122 -0.00201 0.00097
F11 -0.00071 -0.00437 0.00237
F12 0.00362 -0.00335 0.00721
F13 -0.00972 0.00847 0.00462
F14 -0.00039 0.00134 0.00144
F15 0.00554 0.00402 0.00111
F16 0.00134 -0.00210 -0.00732
F17 -0.00038 0.00033 -0.00102
F18 -0.00101 0.00122 0.00256
F19 0.00451 0.00551 -0.00735
F20 0.00070 0.00120 0.00134
F21 0.00183 0.00037 0.00168
F22 -0.00142 -0.00059 0.00037
F23 0.00376 -0.01131 0.00753
F24 0.00041 -0.00046 -0.00103
F25 -0.00205 0.00449 -0.00270
F26 -0.00097 -0.00316 -0.00311
F27 -0.00047 0.00259 -0.00310
F28 0.00155 -0.00028 -0.00194
F29 -0.00187 0.00032 -0.00236
F30 0.00038 -0.00167 -0.00636
F31 -0.00047 -0.00148 -0.00325
F32 -0.00040 0.00134 0.00429
F33 -0.00152 0.00455 -0.00191
F34 0.01301 -0.00257 -0.01356
F35 0.00074 0.00033 0.00245
F36 0.00116 -0.00973 0.00249
F37 -0.00749 -0.06819 0.10189
F38 0.00552 0.00180 -0.00363
F39 0.00049 0.00080 -0.00015
F40 0.00686 0.00160 0.00209
F41 0.01046 0.00089 -0.02008
F42 0.00385 0.00234 0.00649
F43 -0.00939 0.00222 -0.00839
F44 -0.00076 -0.00221 0.00187
F45 -0.01272 -0.00104 -0.01894
F46 -0.00275 0.00418 0.00589
Zr1 -0.00002 -0.00318 -0.01321
Zr2 -0.00438 0.03923 -0.04446
In1 -0.00110 -0.00001 0.00358
In2 0.00269 0.00078 -0.00960
In3 0.00089 -0.00359 -0.00020
In4 0.00143 0.00057 0.00355
In5 0.00250 0.02732 -0.02542
In6 -0.00084 0.00495 0.00909
Ta1 0.00922 0.00280 0.00483
Ta2 -0.00300 -0.00745 0.00216
Ta3 -0.00107 -0.00270 0.00887
Ta4 0.00023 0.00710 0.01165

F38 moved by 0.01500 -0.00002 0.00001
F1 0.00238 -0.00656 0.00535
F2 -0.00207 0.00078 0.00466
F3 -0.00034 0.00054 0.00025
F4 -0.00093 0.00018 0.00021
F5 0.00024 0.00032 -0.00132
F6 0.00788 0.00353 0.00412
F7 -0.00446 0.00555 -0.00669
F8 -0.01490 -0.00923 -0.00166
F9 -0.00439 0.00343 0.00517
F10 -0.00070 0.00325 -0.00254
F11 -0.00031 -0.00064 -0.00075
F12 0.00015 -0.00182 -0.00220
F13 -0.00099 0.00173 0.00063
F14 -0.00062 0.00022 -0.00045
F15 0.00479 0.00344 0.00143
F16 0.00074 -0.00143 -0.00496
F17 0.00027 -0.00018 -0.00253
F18 0.00039 -0.00024 0.00060
F19 0.00171 0.00001 -0.00099
F20 -0.00022 0.00011 -0.00061
F21 0.00189 0.00043 0.00212
F22 -0.00174 -0.00077 -0.00037
F23 -0.00057 0.00006 0.00022
F24 0.02545 -0.00658 -0.01106
F25 0.01284 -0.01326 0.00794
F26 -0.00049 -0.00252 -0.00212
F27 -0.00075 0.00085 -0.00028
F28 0.00092 0.00060 -0.00032
F29 -0.00628 -0.01239 -0.01342
F30 0.02975 0.01042 0.02784
F31 0.00809 0.01256 -0.00417
F32 -0.00039 0.00179 0.00552
F33 -0.00128 0.00177 -0.00071
F34 0.00303 -0.00208 -0.00480
F35 0.00045 -0.00040 0.00016
F36 -0.00032 -0.00040 -0.00074
F37 -0.00020 0.00113 -0.00128
F38 -0.39113 0.00692 0.06848
F39 -0.00116 0.00747 -0.01005
F40 0.00991 0.00379 0.00389
F41 0.00062 -0.00100 -0.00117
F42 0.00060 0.00078 0.00022
F43 -0.00110 -0.00004 0.00080
F44 0.00123 -0.00107 -0.00136
F45 -0.00343 -0.00138 -0.00143
F46 -0.00008 -0.00061 0.00179
Zr1 -0.00030 -0.00003 0.00030
Zr2 -0.00057 0.00070 0.00287
In1 -0.00102 -0.00169 0.00027
In2 0.00197 0.00073 0.00137
In3 0.00072 0.00059 -0.00067
In4 0.00058 -0.00240 -0.00600
In5 -0.00049 0.00027 0.00146
In6 0.00073 -0.00064 0.00297
Ta1 0.00774 0.00471 -0.00580
Ta2 -0.00262 -0.00514 0.00024
Ta3 0.32448 0.00092 -0.06634
Ta4 -0.00566 -0.00706 0.00589

F38 moved by -0.01500 0.00002 -0.00001
F1 0.00195 -0.00445 0.00317
F2 -0.00074 -0.00025 0.00283
F3 0.00003 0.00014 0.00160
F4 -0.00126 -0.00066 0.00194
F5 -0.00058 0.00008 -0.00077
F6 0.00547 0.00149 0.00273
F7 -0.00437 0.01035 -0.00809
F8 -0.01433 -0.00899 -0.00230
F9 -0.00399 0.00205 0.00881
F10 -0.00081 0.00063 -0.00007
F11 -0.00042 -0.00111 0.00029
F12 0.00060 -0.00175 -0.00136
F13 -0.00105 0.00163 0.00125
F14 -0.00060 -0.00007 0.00013
F15 0.00573 0.00333 0.00132
F16 0.00059 -0.00149 -0.00587
F17 0.00022 -0.00030 -0.00223
F18 -0.00013 0.00006 0.00159
F19 0.00162 -0.00059 -0.00007
F20 0.00014 0.00034 0.00052
F21 0.00210 0.00002 0.00216
F22 -0.00177 -0.00092 -0.00021
F23 -0.00085 0.00005 0.00116
F24 -0.02621 0.00630 0.01132
F25 -0.01626 0.02046 -0.01065
F26 -0.00015 -0.00130 -0.00084
F27 -0.00082 0.00068 -0.00006
F28 0.00085 0.00132 0.00050
F29 0.00373 0.01488 0.01197
F30 -0.02821 -0.01275 -0.03409
F31 -0.00951 -0.01662 0.00003
F32 -0.00094 0.00071 0.00470
F33 -0.00143 0.00187 -0.00077
F34 0.00133 -0.00145 -0.00201
F35 0.00055 -0.00063 0.00075
F36 -0.00054 -0.00018 -0.00006
F37 -0.00019 0.00047 -0.00025
F38 0.37158 -0.00304 -0.06675
F39 0.00216 -0.00782 0.01324
F40 0.00759 0.00269 0.00309
F41 0.00020 -0.00059 -0.00027
F42 0.00106 0.00130 0.00111
F43 -0.00066 0.00029 0.00165
F44 -0.00133 -0.00586 0.00938
F45 -0.00169 -0.00044 0.00012
F46 -0.00026 -0.00030 0.00258
Zr1 -0.00004 -0.00039 -0.00320
Zr2 -0.00076 0.00102 -0.00062
In1 0.00001 0.00464 -0.00313
In2 0.00226 0.00175 -0.00091
In3 0.00001 0.00129 -0.00334
In4 0.00172 0.00056 0.00424
In5 -0.00025 -0.00115 -0.00112
In6 0.00076 -0.00147 0.00045
Ta1 0.01002 0.00007 0.00136
Ta2 -0.00335 -0.00328 0.00125
Ta3 -0.29621 -0.00561 0.06074
Ta4 -0.00260 0.00298 -0.00899

F38 moved by 0.00076 0.01498 0.00001
F1 0.00218 -0.00251 0.00294
F2 -0.00166 0.00140 0.00379
F3 -0.00051 0.00047 -0.00014
F4 -0.00113 -0.00182 0.00201
F5 0.00012 0.00005 -0.00182
F6 0.00675 0.00312 0.00352
F7 -0.00523 0.01367 -0.00804
F8 -0.01361 -0.00762 -0.00207
F9 -0.00301 0.00350 0.00265
F10 -0.00070 0.00241 -0.00177
F11 -0.00041 -0.00116 0.00012
F12 0.00037 -0.00172 -0.00182
F13 -0.00105 0.00178 0.00085
F14 -0.00064 0.00002 -0.00012
F15 0.00559 0.00368 0.00172
F16 0.00036 -0.00065 -0.00504
F17 0.00000 0.00007 -0.00195
F18 0.00016 -0.00025 0.00107
F19 0.00167 -0.00003 -0.00085
F20 -0.00006 0.00000 -0.00016
F21 0.00189 0.00077 0.00212
F22 -0.00147 -0.00055 0.00004
F23 -0.00071 0.00015 0.00067
F24 0.00448 -0.00232 -0.00097
F25 -0.00167 -0.00337 0.00224
F26 -0.00053 -0.00158 -0.00075
F27 -0.00075 0.00171 -0.00062
F28 0.00065 0.00176 0.00101
F29 -0.01583 0.01748 0.02502
F30 0.01412 -0.00707 0.00255
F31 -0.00093 -0.00808 -0.00156
F32 -0.00099 0.00160 0.00584
F33 -0.00129 0.00149 -0.00034
F34 0.00260 -0.00215 -0.00397
F35 0.00054 -0.00057 0.00055
F36 -0.00041 -0.00037 -0.00034
F37 -0.00020 0.00088 -0.00084
F38 -0.00825 -0.04188 -0.01702
F39 0.00986 0.00223 -0.01318
F40 0.00892 0.00325 0.00337
F41 0.00035 -0.00058 -0.00057
F42 0.00082 0.00094 0.00068
F43 -0.00080 0.00030 0.00136
F44 0.00028 -0.00502 0.00443
F45 -0.00287 -0.00130 -0.00099
F46 -0.00018 -0.00056 0.00228
Zr1 -0.00013 0.00031 -0.00167
Zr2 -0.00068 0.00028 0.00129
In1 -0.00232 -0.00203 0.00023
In2 0.00210 0.00077 0.00013
In3 0.00057 0.00214 -0.00088
In4 -0.00350 -0.00132 -0.00719
In5 -0.00038 0.00015 0.00009
In6 0.00099 -0.00218 0.00077
Ta1 0.00951 -0.00770 -0.00036
Ta2 -0.00316 -0.00585 -0.00133
Ta3 0.00647 0.04350 0.00050
Ta4 -0.00630 0.00034 0.00252

F38 moved by -0.00076 -0.01498 -0.00001
F1 0.00213 -0.00844 0.00554
F2 -0.00114 -0.00087 0.00366
F3 0.00020 0.00021 0.00198
F4 -0.00110 0.00133 0.00016
F5 -0.00048 0.00033 -0.00024
F6 0.00654 0.00186 0.00330
F7 -0.00362 0.00246 -0.00675
F8 -0.01562 -0.01060 -0.00190
F9 -0.00542 0.00191 0.01153
F10 -0.00082 0.00144 -0.00081
F11 -0.00032 -0.00060 -0.00057
F12 0.00038 -0.00185 -0.00173
F13 -0.00098 0.00158 0.00104
F14 -0.00058 0.00013 -0.00019
F15 0.00495 0.00309 0.00103
F16 0.00095 -0.00226 -0.00579
F17 0.00049 -0.00055 -0.00280
F18 0.00009 0.00006 0.00113
F19 0.00166 -0.00056 -0.00020
F20 -0.00001 0.00045 0.00009
F21 0.00210 -0.00034 0.00217
F22 -0.00205 -0.00114 -0.00062
F23 -0.00072 -0.00004 0.00073
F24 -0.00567 0.00252 0.00239
F25 -0.00166 0.01122 -0.00521
F26 -0.00008 -0.00220 -0.00218
F27 -0.00082 -0.00019 0.00029
F28 0.00112 0.00016 -0.00084
F29 0.01405 -0.01526 -0.02726
F30 -0.01324 0.00408 -0.00999
F31 -0.00043 0.00341 -0.00244
F32 -0.00033 0.00088 0.00436
F33 -0.00141 0.00214 -0.00114
F34 0.00175 -0.00136 -0.00282
F35 0.00047 -0.00047 0.00036
F36 -0.00046 -0.00021 -0.00045
F37 -0.00019 0.00071 -0.00068
F38 0.02039 0.04603 0.01199
F39 -0.00844 -0.00269 0.01616
F40 0.00855 0.00322 0.00360
F41 0.00047 -0.00100 -0.00086
F42 0.00085 0.00114 0.00066
F43 -0.00096 -0.00005 0.00109
F44 -0.00043 -0.00190 0.00356
F45 -0.00224 -0.00050 -0.00030
F46 -0.00016 -0.00035 0.00209
Zr1 -0.00020 -0.00073 -0.00127
Zr2 -0.00064 0.00145 0.00092
In1 0.00121 0.00505 -0.00315
In2 0.00212 0.00172 0.00031
In3 0.00018 -0.00023 -0.00317
In4 0.00610 -0.00069 0.00548
In5 -0.00036 -0.00105 0.00022
In6 0.00049 0.00006 0.00264
Ta1 0.00836 0.01235 -0.00395
Ta2 -0.00284 -0.00253 0.00282
Ta3 -0.01039 -0.04791 0.00175
Ta4 -0.00181 -0.00443 -0.00579

F38 moved by 0.00245 0.00241 0.01460
F1 0.00217 -0.00332 0.00254
F2 -0.00058 -0.00070 0.00229
F3 0.00032 0.00003 0.00237
F4 -0.00079 -0.00082 0.00241
F5 -0.00047 -0.00007 -0.00051
F6 0.00605 0.00223 0.00245
F7 -0.00491 0.01036 -0.00876
F8 -0.01447 -0.00875 -0.00268
F9 -0.00479 0.00114 0.00897
F10 -0.00077 0.00034 0.00026
F11 -0.00050 -0.00140 0.00084
F12 0.00081 -0.00166 -0.00097
F13 -0.00111 0.00163 0.00161
F14 -0.00059 -0.00020 0.00051
F15 0.00577 0.00410 0.00166
F16 0.00113 -0.00171 -0.00687
F17 -0.00009 0.00004 -0.00162
F18 -0.00046 0.00026 0.00218
F19 0.00156 -0.00093 0.00050
F20 0.00039 0.00052 0.00118
F21 0.00186 0.00051 0.00184
F22 -0.00141 -0.00059 0.00025
F23 -0.00098 0.00014 0.00166
F24 0.01195 -0.00149 -0.00062
F25 -0.00085 0.00645 -0.00495
F26 -0.00039 -0.00133 -0.00057
F27 -0.00086 0.00061 0.00003
F28 0.00063 0.00174 0.00107
F29 -0.01759 0.02399 0.01718
F30 0.03628 0.00429 0.00208
F31 -0.00066 -0.00261 -0.00407
F32 -0.00073 0.00192 0.00531
F33 -0.00141 0.00195 -0.00014
F34 0.00131 -0.00141 -0.00170
F35 0.00066 -0.00073 0.00119
F36 -0.00066 -0.00009 0.00035
F37 -0.00017 0.00009 0.00026
F38 0.00989 -0.02194 -0.08741
F39 -0.01358 -0.01240 0.01635
F40 0.00825 0.00260 0.00345
F41 0.00001 -0.00040 0.00019
F42 0.00130 0.00148 0.00157
F43 -0.00043 0.00047 0.00212
F44 -0.00131 -0.00629 0.01021
F45 -0.00185 -0.00057 0.00063
F46 -0.00043 -0.00020 0.00317
Zr1 0.00013 -0.00053 -0.00534
Zr2 -0.00083 0.00115 -0.00248
In1 0.00122 0.00573 -0.00073
In2 0.00237 0.00164 -0.00224
In3 -0.00021 0.00146 -0.00525
In4 -0.00331 -0.00489 -0.00558
In5 -0.00024 -0.00109 -0.00307
In6 0.00095 -0.00172 -0.00091
Ta1 0.00916 -0.00045 0.00447
Ta2 -0.00340 -0.00672 -0.00081
Ta3 -0.02037 0.00475 0.05211
Ta4 -0.00299 0.00338 -0.00800

F38 moved by -0.00245 -0.00241 -0.01460
F1 0.00214 -0.00765 0.00595
F2 -0.00222 0.00124 0.00518
F3 -0.00063 0.00066 -0.00053
F4 -0.00144 0.00032 -0.00024
F5 0.00012 0.00046 -0.00155
F6 0.00724 0.00274 0.00438
F7 -0.00394 0.00565 -0.00604
F8 -0.01476 -0.00948 -0.00128
F9 -0.00363 0.00427 0.00514
F10 -0.00075 0.00351 -0.00284
F11 -0.00023 -0.00037 -0.00129
F12 -0.00006 -0.00190 -0.00258
F13 -0.00092 0.00173 0.00028
F14 -0.00063 0.00034 -0.00082
F15 0.00477 0.00268 0.00109
F16 0.00019 -0.00120 -0.00397
F17 0.00058 -0.00052 -0.00314
F18 0.00071 -0.00044 0.00001
F19 0.00177 0.00034 -0.00154
F20 -0.00046 -0.00007 -0.00126
F21 0.00213 -0.00007 0.00244
F22 -0.00210 -0.00110 -0.00083
F23 -0.00045 -0.00003 -0.00026
F24 -0.01344 0.00159 0.00182
F25 -0.00251 0.00144 0.00189
F26 -0.00022 -0.00245 -0.00236
F27 -0.00071 0.00091 -0.00036
F28 0.00114 0.00018 -0.00089
F29 0.01592 -0.02222 -0.01908
F30 -0.03431 -0.00683 -0.00925
F31 -0.00069 -0.00215 0.00011
F32 -0.00059 0.00057 0.00489
F33 -0.00129 0.00169 -0.00133
F34 0.00303 -0.00211 -0.00508
F35 0.00035 -0.00031 -0.00028
F36 -0.00021 -0.00049 -0.00114
F37 -0.00022 0.00150 -0.00178
F38 0.00112 0.02552 0.08163
F39 0.01531 0.01242 -0.01354
F40 0.00921 0.00386 0.00352
F41 0.00081 -0.00118 -0.00161
F42 0.00037 0.00060 -0.00023
F43 -0.00132 -0.00021 0.00034
F44 0.00108 -0.00069 -0.00198
F45 -0.00325 -0.00123 -0.00192
F46 0.00009 -0.00071 0.00121
Zr1 -0.00046 0.00011 0.00239
Zr2 -0.00050 0.00057 0.00469
In1 -0.00233 -0.00274 -0.00225
In2 0.00186 0.00085 0.00268
In3 0.00096 0.00044 0.00120
In4 0.00590 0.00295 0.00386
In5 -0.00050 0.00018 0.00338
In6 0.00053 -0.00040 0.00430
Ta1 0.00869 0.00515 -0.00881
Ta2 -0.00260 -0.00169 0.00232
Ta3 0.01654 -0.00888 -0.04940
Ta4 -0.00514 -0.00738 0.00474

F39 moved by 0.01500 -0.00002 0.00001
F1 0.00247 -0.00585 0.00409
F2 -0.00273 -0.00146 0.00341
F3 -0.00390 -0.00104 0.00025
F4 0.00104 0.00367 0.00542
F5 0.01211 -0.00318 -0.00126
F6 0.00787 0.00358 0.00352
F7 -0.00423 0.00715 -0.00793
F8 -0.01462 -0.00911 -0.00222
F9 -0.00425 0.00275 0.00698
F10 -0.00075 0.00178 -0.00108
F11 -0.00046 -0.00080 -0.00006
F12 0.00047 -0.00175 -0.00159
F13 -0.00103 0.00163 0.00109
F14 -0.00061 -0.00006 0.00008
F15 0.00524 0.00349 0.00149
F16 0.00096 -0.00163 -0.00576
F17 0.00002 -0.00005 -0.00194
F18 -0.00020 -0.00003 0.00163
F19 0.00157 -0.00052 -0.00029
F20 0.00028 0.00031 0.00042
F21 0.00191 0.00035 0.00214
F22 -0.00156 -0.00069 0.00002
F23 -0.00078 0.00010 0.00095
F24 0.01870 -0.01376 0.00017
F25 0.00179 0.00044 -0.00188
F26 -0.00055 -0.00209 -0.00198
F27 -0.00088 0.00056 -0.00032
F28 0.00079 0.00131 0.00010
F29 -0.00419 0.00467 -0.00348
F30 0.00041 0.00089 -0.00053
F31 0.03187 0.01136 0.03857
F32 -0.00093 0.00173 0.00603
F33 -0.00135 0.00163 -0.00038
F34 0.00208 -0.00168 -0.00315
F35 0.00056 -0.00063 0.00074
F36 -0.00049 -0.00021 -0.00016
F37 -0.00019 0.00068 -0.00056
F38 0.00346 0.01097 -0.01859
F39 -0.12648 -0.03541 -0.05411
F40 0.00889 0.00323 0.00365
F41 0.00038 -0.00074 -0.00061
F42 0.00096 0.00116 0.00092
F43 -0.00082 0.00019 0.00136
F44 0.00009 -0.00367 0.00406
F45 -0.00247 -0.00085 -0.00041
F46 -0.00026 -0.00042 0.00250
Zr1 -0.00001 -0.00036 -0.00277
Zr2 -0.00069 0.00099 0.00033
In1 0.03304 0.04210 -0.00839
In2 0.00217 0.00127 -0.00056
In3 -0.00112 0.00298 -0.00645
In4 -0.00388 -0.00446 0.00154
In5 -0.00033 -0.00047 -0.00071
In6 0.00099 -0.00135 0.00165
Ta1 0.00667 0.00391 -0.00061
Ta2 -0.00256 -0.00503 -0.00089
Ta3 0.03989 -0.01579 0.03786
Ta4 -0.00438 -0.00179 -0.00230

F39 moved by -0.01500 0.00002 -0.00001
F1 0.00184 -0.00513 0.00442
F2 -0.00004 0.00199 0.00405
F3 0.00361 0.00169 0.00167
F4 -0.00324 -0.00423 -0.00334
F5 -0.01263 0.00369 -0.00101
F6 0.00545 0.00141 0.00332
F7 -0.00461 0.00886 -0.00686
F8 -0.01460 -0.00911 -0.00174
F9 -0.00418 0.00270 0.00710
F10 -0.00077 0.00209 -0.00152
F11 -0.00026 -0.00096 -0.00040
F12 0.00027 -0.00181 -0.00197
F13 -0.00100 0.00173 0.00079
F14 -0.00061 0.00021 -0.00040
F15 0.00530 0.00329 0.00126
F16 0.00036 -0.00128 -0.00506
F17 0.00047 -0.00043 -0.00282
F18 0.00046 -0.00016 0.00056
F19 0.00176 -0.00006 -0.00077
F20 -0.00036 0.00014 -0.00051
F21 0.00208 0.00010 0.00214
F22 -0.00195 -0.00100 -0.00060
F23 -0.00065 0.00001 0.00044
F24 -0.01929 0.01332 0.00111
F25 -0.00513 0.00746 -0.00108
F26 -0.00008 -0.00171 -0.00096
F27 -0.00070 0.00095 0.00000
F28 0.00098 0.00061 0.00008
F29 0.00205 -0.00212 0.00189
F30 0.00060 -0.00366 -0.00685
F31 -0.03241 -0.01537 -0.04118
F32 -0.00039 0.00076 0.00418
F33 -0.00136 0.00200 -0.00110
F34 0.00228 -0.00184 -0.00365
F35 0.00045 -0.00040 0.00016
F36 -0.00037 -0.00037 -0.00064
F37 -0.00020 0.00092 -0.00097
F38 0.00677 -0.00751 0.01352
F39 0.12617 0.03343 0.05540
F40 0.00858 0.00324 0.00332
F41 0.00044 -0.00085 -0.00082
F42 0.00070 0.00091 0.00041
F43 -0.00095 0.00006 0.00109
F44 -0.00023 -0.00325 0.00393
F45 -0.00265 -0.00096 -0.00089
F46 -0.00008 -0.00049 0.00187
Zr1 -0.00033 -0.00005 -0.00013
Zr2 -0.00065 0.00073 0.00192
In1 -0.03353 -0.03712 0.00479
In2 0.00205 0.00122 0.00101
In3 0.00184 -0.00109 0.00252
In4 0.00641 0.00265 -0.00328
In5 -0.00041 -0.00042 0.00105
In6 0.00049 -0.00076 0.00176
Ta1 0.01115 0.00076 -0.00377
Ta2 -0.00343 -0.00337 0.00240
Ta3 -0.04169 0.01089 -0.03496
Ta4 -0.00375 -0.00230 -0.00089

F39 moved by 0.00076 0.01498 0.00001
F1 0.00172 0.00116 0.00247
F2 -0.01030 0.01633 0.01243
F3 -0.00528 0.00001 -0.01806
F4 0.00192 -0.00176 0.01042
F5 0.00338 -0.00326 -0.00623
F6 0.00928 0.00527 0.00679
F7 -0.00481 0.00891 -0.00530
F8 -0.01271 -0.00617 -0.00109
F9 -0.00354 0.00309 0.00551
F10 -0.00080 0.00346 -0.00281
F11 -0.00044 -0.00106 0.00029
F12 -0.00007 -0.00183 -0.00273
F13 -0.00100 0.00197 -0.00051
F14 -0.00076 -0.00018 -0.00069
F15 0.00495 0.00259 0.00113
F16 -0.00100 0.00052 -0.00247
F17 0.00050 -0.00046 -0.00300
F18 0.00075 -0.00154 0.00009
F19 0.00155 0.00126 -0.00310
F20 -0.00024 -0.00128 -0.00086
F21 0.00210 0.00018 0.00240
F22 -0.00203 -0.00104 -0.00073
F23 -0.00047 0.00004 -0.00044
F24 -0.01444 0.00608 0.00272
F25 -0.00595 0.01444 -0.00211
F26 0.00071 0.00068 0.00092
F27 -0.00021 0.00548 -0.00255
F28 -0.00016 0.00381 0.00193
F29 0.00244 0.02725 -0.00421
F30 -0.00011 -0.01107 -0.01367
F31 0.01967 -0.02219 0.02851
F32 -0.00088 0.00060 0.00535
F33 -0.00130 0.00149 -0.00115
F34 0.00293 -0.00222 -0.00491
F35 0.00041 -0.00062 -0.00008
F36 -0.00024 -0.00056 -0.00074
F37 -0.00025 0.00193 -0.00190
F38 0.01257 0.00439 -0.01772
F39 -0.04235 -0.12632 0.04332
F40 0.00849 0.00363 0.00277
F41 0.00049 -0.00008 -0.00102
F42 0.00052 0.00065 0.00009
F43 -0.00099 0.00069 0.00079
F44 -0.00030 -0.00237 0.00243
F45 -0.00321 -0.00130 -0.00193
F46 0.00007 -0.00076 0.00145
Zr1 -0.00046 0.00191 0.00068
Zr2 -0.00044 -0.00183 0.00577
In1 0.02702 0.05242 -0.01801
In2 0.00177 0.00111 0.00292
In3 0.00347 0.01234 0.00282
In4 -0.00370 -0.01213 -0.01101
In5 -0.00049 0.00004 0.00282
In6 0.00112 -0.00717 0.00112
Ta1 0.01177 -0.01369 -0.01593
Ta2 -0.00252 -0.00195 0.00150
Ta3 0.00592 0.04378 -0.00964
Ta4 -0.00406 -0.00468 0.00512

F39 moved by -0.00076 -0.01498 -0.00001
F1 0.00257 -0.01211 0.00603
F2 0.00728 -0.01538 -0.00482
F3 0.00491 0.00057 0.01964
F4 -0.00418 0.00128 -0.00837
F5 -0.00366 0.00356 0.00413
F6 0.00404 -0.00029 0.00007
F7 -0.00403 0.00706 -0.00946
F8 -0.01651 -0.01205 -0.00285
F9 -0.00489 0.00236 0.00857
F10 -0.00072 0.00041 0.00022
F11 -0.00028 -0.00070 -0.00074
F12 0.00082 -0.00174 -0.00083
F13 -0.00103 0.00138 0.00239
F14 -0.00046 0.00033 0.00038
F15 0.00559 0.00418 0.00162
F16 0.00229 -0.00341 -0.00833
F17 -0.00001 -0.00002 -0.00176
F18 -0.00049 0.00135 0.00210
F19 0.00178 -0.00185 0.00205
F20 0.00016 0.00173 0.00079
F21 0.00189 0.00025 0.00188
F22 -0.00149 -0.00065 0.00015
F23 -0.00095 0.00007 0.00183
F24 0.01355 -0.00599 -0.00153
F25 0.00253 -0.00656 -0.00085
F26 -0.00132 -0.00445 -0.00386
F27 -0.00135 -0.00397 0.00221
F28 0.00192 -0.00188 -0.00176
F29 -0.00468 -0.02589 0.00291
F30 0.00102 0.00843 0.00647
F31 -0.02102 0.01715 -0.03251
F32 -0.00044 0.00188 0.00484
F33 -0.00140 0.00214 -0.00033
F34 0.00142 -0.00130 -0.00189
F35 0.00059 -0.00042 0.00099
F36 -0.00063 -0.00002 -0.00006
F37 -0.00014 -0.00033 0.00038
F38 -0.00254 -0.00070 0.01259
F39 0.03964 0.12358 -0.04035
F40 0.00898 0.00284 0.00420
F41 0.00033 -0.00150 -0.00042
F42 0.00114 0.00143 0.00124
F43 -0.00078 -0.00044 0.00166
F44 0.00016 -0.00455 0.00556
F45 -0.00190 -0.00051 0.00064
F46 -0.00041 -0.00015 0.00293
Zr1 0.00013 -0.00233 -0.00361
Zr2 -0.00088 0.00355 -0.00353
In1 -0.02474 -0.04490 0.01344
In2 0.00246 0.00138 -0.00247
In3 -0.00272 -0.01039 -0.00693
In4 0.00633 0.01010 0.00932
In5 -0.00025 -0.00094 -0.00250
In6 0.00036 0.00502 0.00231
Ta1 0.00616 0.01836 0.01137
Ta2 -0.00349 -0.00644 0.00000
Ta3 -0.00659 -0.04916 0.01314
Ta4 -0.00407 0.00059 -0.00833

F39 moved by 0.00245 0.00241 0.01460
F1 0.00238 -0.00537 0.00199
F2 0.00154 -0.00356 -0.00243
F3 0.00164 -0.00921 0.01921
F4 0.00524 0.01010 0.00605
F5 0.00317 -0.00254 -0.00095
F6 0.00571 0.00243 0.00044
F7 -0.00531 0.01133 -0.00866
F8 -0.01522 -0.00982 -0.00283
F9 -0.00512 0.00258 0.00921
F10 -0.00072 -0.00004 0.00107
F11 -0.00054 -0.00051 0.00040
F12 0.00116 -0.00164 -0.00018
F13 -0.00104 0.00113 0.00290
F14 -0.00049 -0.00040 0.00141
F15 0.00575 0.00411 0.00223
F16 0.00144 -0.00218 -0.00692
F17 -0.00085 0.00056 -0.00007
F18 -0.00147 0.00140 0.00395
F19 0.00172 -0.00264 0.00249
F20 0.00086 0.00155 0.00295
F21 0.00210 0.00002 0.00277
F22 -0.00081 -0.00022 0.00140
F23 -0.00118 0.00025 0.00275
F24 0.00511 -0.00222 -0.01084
F25 0.00822 -0.01513 -0.00060
F26 -0.00074 -0.00204 -0.00318
F27 -0.00128 -0.00194 -0.00040
F28 0.00133 0.00082 -0.00136
F29 -0.00557 -0.00216 -0.01080
F30 0.00085 0.00335 0.00329
F31 0.04525 0.01851 0.02057
F32 -0.00147 0.00234 0.00727
F33 -0.00131 0.00107 0.00104
F34 0.00091 -0.00088 -0.00082
F35 0.00081 -0.00099 0.00214
F36 -0.00090 0.00032 0.00095
F37 -0.00013 -0.00057 0.00103
F38 -0.00552 -0.01029 0.01171
F39 -0.08027 0.01966 -0.15196
F40 0.00931 0.00308 0.00468
F41 0.00016 -0.00094 -0.00005
F42 0.00171 0.00195 0.00228
F43 -0.00055 -0.00005 0.00205
F44 0.00027 -0.00508 0.00608
F45 -0.00141 -0.00014 0.00148
F46 -0.00073 -0.00005 0.00413
Zr1 0.00052 -0.00258 -0.00938
Zr2 -0.00103 0.00369 -0.00594
In1 0.01079 0.01663 0.01841
In2 0.00267 0.00164 -0.00555
In3 -0.00620 -0.00112 -0.01389
In4 -0.00117 -0.00553 0.01207
In5 -0.00008 -0.00116 -0.00563
In6 0.00072 0.00030 0.00182
Ta1 0.00841 0.00233 0.00834
Ta2 -0.00304 -0.00658 -0.00652
Ta3 0.01879 -0.01409 0.09019
Ta4 -0.00442 0.00052 -0.01178

F39 moved by -0.00245 -0.00241 -0.01460
F1 0.00194 -0.00563 0.00649
F2 -0.00426 0.00395 0.00983
F3 -0.00185 0.01027 -0.01774
F4 -0.00767 -0.01088 -0.00415
F5 -0.00369 0.00301 -0.00104
F6 0.00758 0.00254 0.00636
F7 -0.00354 0.00468 -0.00615
F8 -0.01403 -0.00843 -0.00115
F9 -0.00331 0.00286 0.00489
F10 -0.00080 0.00389 -0.00364
F11 -0.00019 -0.00126 -0.00085
F12 -0.00041 -0.00193 -0.00337
F13 -0.00100 0.00223 -0.00101
F14 -0.00072 0.00055 -0.00172
F15 0.00478 0.00267 0.00052
F16 -0.00010 -0.00076 -0.00395
F17 0.00133 -0.00104 -0.00468
F18 0.00172 -0.00158 -0.00176
F19 0.00160 0.00205 -0.00353
F20 -0.00093 -0.00110 -0.00302
F21 0.00189 0.00042 0.00150
F22 -0.00271 -0.00147 -0.00197
F23 -0.00025 -0.00014 -0.00135
F24 -0.00629 0.00242 0.01193
F25 -0.01124 0.02234 -0.00226
F26 0.00012 -0.00175 0.00026
F27 -0.00028 0.00344 0.00010
F28 0.00044 0.00108 0.00154
F29 0.00332 0.00467 0.00910
F30 0.00014 -0.00605 -0.01058
F31 -0.04496 -0.02237 -0.02402
F32 0.00016 0.00016 0.00293
F33 -0.00139 0.00256 -0.00252
F34 0.00344 -0.00263 -0.00596
F35 0.00020 -0.00004 -0.00123
F36 0.00003 -0.00090 -0.00174
F37 -0.00026 0.00216 -0.00254
F38 0.01529 0.01349 -0.01665
F39 0.07838 -0.01657 0.14992
F40 0.00817 0.00338 0.00231
F41 0.00066 -0.00063 -0.00137
F42 -0.00004 0.00013 -0.00094
F43 -0.00121 0.00030 0.00042
F44 -0.00042 -0.00184 0.00192
F45 -0.00370 -0.00166 -0.00277
F46 0.00038 -0.00086 0.00025
Zr1 -0.00086 0.00216 0.00644
Zr2 -0.00029 -0.00197 0.00814
In1 -0.01201 -0.01384 -0.02152
In2 0.00156 0.00085 0.00598
In3 0.00701 0.00297 0.00986
In4 0.00373 0.00359 -0.01385
In5 -0.00066 0.00026 0.00593
In6 0.00075 -0.00239 0.00156
Ta1 0.00938 0.00250 -0.01253
Ta2 -0.00296 -0.00183 0.00804
Ta3 -0.01827 0.00656 -0.08316
Ta4 -0.00372 -0.00459 0.00850

F40 moved by 0.01500 -0.00002 0.00001
F1 0.00210 -0.00599 0.00502
F2 -0.00196 0.00088 0.00475
F3 0.00005 0.00048 0.00152
F4 -0.00115 -0.00053 0.00169
F5 -0.00037 0.00033 -0.00046
F6 0.00717 0.00294 0.00409
F7 -0.00467 0.00885 -0.00756
F8 -0.01448 -0.00915 -0.00188
F9 0.02743 -0.00204 -0.00656
F10 0.00727 -0.01201 0.01480
F11 -0.00045 -0.00128 0.00057
F12 0.00084 -0.00203 -0.00087
F13 -0.00103 0.00164 0.00090
F14 -0.00054 0.00034 -0.00010
F15 0.00636 0.00489 0.00099
F16 -0.00096 -0.00042 -0.00353
F17 0.00140 -0.00065 -0.00375
F18 -0.00026 0.00024 0.00170
F19 0.00159 -0.00063 0.00010
F20 0.00025 0.00051 0.00071
F21 0.00229 0.00396 0.00075
F22 -0.00211 0.00048 -0.00159
F23 -0.00113 -0.00002 -0.00083
F24 -0.00089 -0.00013 0.00136
F25 -0.00029 0.00040 0.00216
F26 -0.00006 -0.00173 -0.00084
F27 -0.00081 0.00046 0.00046
F28 0.00066 0.00110 0.00070
F29 -0.00061 0.00126 -0.00029
F30 0.00064 -0.00231 -0.00427
F31 -0.00093 -0.00254 -0.00184
F32 -0.00058 0.00194 0.00449
F33 -0.00150 0.00512 -0.00266
F34 -0.00581 -0.00041 0.00071
F35 0.00036 0.00014 0.00016
F36 -0.00080 0.00011 0.00036
F37 0.00019 -0.00139 0.00148
F38 0.00624 0.00189 -0.00335
F39 0.00083 -0.00041 0.00216
F40 -0.35154 -0.15479 -0.11216
F41 0.00020 -0.00072 -0.00006
F42 0.00138 0.00183 0.00161
F43 -0.00061 0.00021 0.00186
F44 -0.00482 0.01141 -0.00310
F45 0.03281 0.01490 0.02291
F46 -0.00076 0.00111 0.00327
Zr1 0.00037 -0.00191 -0.00409
Zr2 -0.00175 0.00282 -0.00029
In1 -0.00036 0.00122 -0.00308
In2 0.00447 0.00351 0.00031
In3 0.00019 0.00083 -0.00373
In4 0.00143 -0.00079 -0.00270
In5 -0.00359 -0.00495 -0.00498
In6 0.00082 -0.00093 -0.00033
Ta1 0.01051 -0.00005 -0.00589
Ta2 -0.00440 -0.01443 0.00614
Ta3 -0.00421 0.00211 -0.00085
Ta4 0.29559 0.14434 0.09390

F40 moved by -0.01500 0.00002 -0.00001
F1 0.00221 -0.00500 0.00349
F2 -0.00086 -0.00033 0.00274
F3 -0.00036 0.00021 0.00033
F4 -0.00108 0.00003 0.00048
F5 0.00001 0.00006 -0.00160
F6 0.00615 0.00206 0.00276
F7 -0.00419 0.00718 -0.00725
F8 -0.01477 -0.00908 -0.00208
F9 -0.03580 0.00748 0.02020
F10 -0.00882 0.01560 -0.01713
F11 -0.00028 -0.00049 -0.00101
F12 -0.00009 -0.00154 -0.00268
F13 -0.00100 0.00172 0.00099
F14 -0.00067 -0.00018 -0.00020
F15 0.00419 0.00190 0.00176
F16 0.00223 -0.00241 -0.00719
F17 -0.00091 0.00017 -0.00102
F18 0.00051 -0.00043 0.00050
F19 0.00173 0.00004 -0.00114
F20 -0.00032 -0.00005 -0.00078
F21 0.00169 -0.00353 0.00351
F22 -0.00138 -0.00214 0.00099
F23 -0.00029 0.00013 0.00221
F24 -0.00015 0.00017 -0.00017
F25 -0.00294 0.00726 -0.00503
F26 -0.00055 -0.00206 -0.00208
F27 -0.00076 0.00106 -0.00078
F28 0.00111 0.00082 -0.00052
F29 -0.00160 0.00117 -0.00130
F30 0.00034 -0.00044 -0.00312
F31 -0.00040 -0.00205 -0.00216
F32 -0.00072 0.00056 0.00569
F33 -0.00119 -0.00144 0.00116
F34 0.00997 -0.00332 -0.00769
F35 0.00064 -0.00116 0.00074
F36 -0.00007 -0.00068 -0.00114
F37 -0.00056 0.00295 -0.00295
F38 0.00391 0.00163 -0.00193
F39 0.00052 0.00010 0.00096
F40 0.34763 0.14818 0.11033
F41 0.00062 -0.00086 -0.00135
F42 0.00029 0.00025 -0.00028
F43 -0.00114 0.00004 0.00060
F44 0.00436 -0.01815 0.01087
F45 -0.03716 -0.01628 -0.02357
F46 0.00040 -0.00198 0.00114
Zr1 -0.00069 0.00146 0.00112
Zr2 0.00040 -0.00106 0.00249
In1 -0.00074 0.00175 0.00013
In2 -0.00022 -0.00103 0.00017
In3 0.00056 0.00107 -0.00033
In4 0.00112 -0.00114 0.00093
In5 0.00272 0.00397 0.00518
In6 0.00067 -0.00119 0.00370
Ta1 0.00741 0.00467 0.00141
Ta2 -0.00166 0.00594 -0.00458
Ta3 0.00250 -0.00622 0.00281
Ta4 -0.28253 -0.13541 -0.08834

F40 moved by 0.00076 0.01498 0.00001
F1 0.00222 -0.00666 0.00538
F2 -0.00224 0.00127 0.00521
F3 -0.00004 0.00053 0.00121
F4 -0.00113 -0.00035 0.00130
F5 -0.00026 0.00041 -0.00077
F6 0.00749 0.00324 0.00439
F7 -0.00483 0.00932 -0.00750
F8 -0.01481 -0.00928 -0.00168
F9 0.00056 -0.00760 -0.00262
F10 -0.01071 -0.00663 -0.00609
F11 -0.00040 -0.00121 0.00042
F12 0.00005 -0.00224 -0.00241
F13 -0.00089 0.00168 0.00059
F14 -0.00051 0.00093 -0.00051
F15 0.00678 0.00565 0.00121
F16 -0.00231 0.00342 0.00129
F17 0.00061 0.00047 -0.00311
F18 -0.00018 0.00028 0.00148
F19 0.00161 -0.00033 -0.00036
F20 0.00017 0.00052 0.00043
F21 0.00191 0.00446 0.00087
F22 -0.00094 0.00188 -0.00117
F23 -0.00046 -0.00049 -0.00132
F24 -0.00032 -0.00017 0.00043
F25 -0.00148 0.00232 -0.00241
F26 -0.00018 -0.00195 -0.00114
F27 -0.00080 0.00053 0.00032
F28 0.00075 0.00090 0.00045
F29 -0.00131 0.00066 -0.00103
F30 0.00039 -0.00168 -0.00589
F31 -0.00053 -0.00149 -0.00244
F32 -0.00085 0.00249 0.00512
F33 -0.00173 0.00626 -0.00283
F34 0.00374 0.00493 0.01347
F35 0.00038 0.00072 -0.00020
F36 -0.00086 0.00015 0.00034
F37 -0.00021 -0.00175 0.00141
F38 0.00568 0.00175 -0.00341
F39 0.00068 0.00023 0.00137
F40 -0.16316 -0.11498 -0.05945
F41 0.00037 -0.00099 -0.00043
F42 0.00159 0.00245 0.00224
F43 -0.00086 -0.00007 0.00149
F44 0.01177 0.01001 0.00321
F45 0.01066 0.01134 0.01265
F46 -0.00066 0.00119 0.00323
Zr1 0.00012 -0.00299 -0.00352
Zr2 -0.00102 0.00363 0.00136
In1 -0.00039 0.00021 -0.00239
In2 0.00299 -0.00040 0.00436
In3 0.00027 0.00048 -0.00275
In4 0.00143 0.00007 -0.00168
In5 -0.00040 -0.00566 -0.00615
In6 0.00078 -0.00058 0.00045
Ta1 0.01127 -0.00101 -0.00889
Ta2 -0.00472 -0.01853 0.00427
Ta3 -0.00190 -0.00071 0.00450
Ta4 0.14682 0.10335 0.04768

F40 moved by -0.00076 -0.01498 -0.00001
F1 0.00209 -0.00429 0.00309
F2 -0.00055 -0.00075 0.00224
F3 -0.00027 0.00014 0.00063
F4 -0.00109 -0.00014 0.00086
F5 -0.00009 -0.00002 -0.00130
F6 0.00580 0.00174 0.00242
F7 -0.00402 0.00667 -0.00730
F8 -0.01442 -0.00893 -0.00228
F9 -0.00909 0.01302 0.01668
F10 0.00916 0.01062 0.00350
F11 -0.00032 -0.00055 -0.00087
F12 0.00069 -0.00133 -0.00114
F13 -0.00114 0.00168 0.00129
F14 -0.00071 -0.00078 0.00021
F15 0.00375 0.00111 0.00155
F16 0.00371 -0.00647 -0.01230
F17 -0.00013 -0.00095 -0.00162
F18 0.00044 -0.00047 0.00072
F19 0.00172 -0.00025 -0.00070
F20 -0.00025 -0.00007 -0.00051
F21 0.00206 -0.00409 0.00342
F22 -0.00258 -0.00363 0.00063
F23 -0.00097 0.00062 0.00273
F24 -0.00072 0.00022 0.00076
F25 -0.00180 0.00537 -0.00050
F26 -0.00044 -0.00183 -0.00180
F27 -0.00077 0.00099 -0.00066
F28 0.00102 0.00102 -0.00027
F29 -0.00090 0.00178 -0.00055
F30 0.00059 -0.00108 -0.00143
F31 -0.00080 -0.00312 -0.00155
F32 -0.00047 -0.00001 0.00507
F33 -0.00097 -0.00268 0.00139
F34 0.00067 -0.00845 -0.02001
F35 0.00063 -0.00177 0.00112
F36 0.00000 -0.00073 -0.00114
F37 -0.00019 0.00337 -0.00296
F38 0.00447 0.00177 -0.00186
F39 0.00067 -0.00054 0.00175
F40 0.17476 0.12141 0.06435
F41 0.00045 -0.00059 -0.00100
F42 0.00007 -0.00038 -0.00091
F43 -0.00090 0.00032 0.00096
F44 -0.01150 -0.01653 0.00478
F45 -0.01593 -0.01310 -0.01407
F46 0.00032 -0.00212 0.00114
Zr1 -0.00045 0.00260 0.00060
Zr2 -0.00030 -0.00194 0.00088
In1 -0.00072 0.00278 -0.00052
In2 0.00121 0.00285 -0.00396
In3 0.00047 0.00142 -0.00128
In4 0.00111 -0.00202 -0.00006
In5 -0.00032 0.00485 0.00653
In6 0.00071 -0.00155 0.00297
Ta1 0.00654 0.00572 0.00462
Ta2 -0.00124 0.01029 -0.00282
Ta3 0.00023 -0.00341 -0.00263
Ta4 -0.14930 -0.10779 -0.04887

F40 moved by 0.00245 0.00241 0.01460
F1 0.00209 -0.00599 0.00544
F2 -0.00221 0.00118 0.00530
F3 0.00025 0.00053 0.00212
F4 -0.00117 -0.00081 0.00227
F5 -0.00054 0.00039 0.00008
F6 0.00744 0.00313 0.00444
F7 -0.00483 0.00909 -0.00775
F8 -0.01457 -0.00887 -0.00184
F9 -0.00125 -0.00655 -0.00827
F10 0.01210 -0.00767 0.00780
F11 -0.00048 -0.00150 0.00113
F12 0.00089 -0.00207 -0.00070
F13 -0.00097 0.00138 0.00159
F14 -0.00053 0.00004 0.00010
F15 0.00555 0.00406 0.00062
F16 -0.00201 0.00356 -0.00035
F17 0.00147 -0.00122 -0.00432
F18 -0.00048 0.00035 0.00218
F19 0.00148 -0.00111 0.00081
F20 0.00044 0.00062 0.00128
F21 0.00168 0.00319 0.00007
F22 -0.00262 -0.00093 -0.00213
F23 -0.00101 -0.00067 0.00143
F24 -0.00122 -0.00008 0.00209
F25 0.00173 -0.00228 0.00698
F26 0.00016 -0.00150 -0.00027
F27 -0.00084 0.00022 0.00098
F28 0.00045 0.00130 0.00127
F29 -0.00027 0.00148 0.00043
F30 0.00060 -0.00257 -0.00498
F31 -0.00110 -0.00305 -0.00158
F32 -0.00001 0.00148 0.00339
F33 -0.00174 0.00525 -0.00320
F34 0.00595 0.01623 0.01596
F35 0.00045 -0.00023 0.00038
F36 -0.00093 0.00024 0.00051
F37 -0.00025 -0.00092 0.00150
F38 0.00573 0.00165 -0.00294
F39 0.00086 -0.00083 0.00288
F40 -0.18394 -0.09554 -0.10275
F41 -0.00018 -0.00033 0.00065
F42 0.00178 0.00279 0.00267
F43 -0.00024 0.00051 0.00256
F44 -0.00435 0.00231 -0.00465
F45 0.00527 0.00503 0.01025
F46 -0.00042 0.00073 0.00284
Zr1 0.00000 -0.00215 -0.00534
Zr2 -0.00107 0.00252 -0.00387
In1 -0.00021 0.00147 -0.00454
In2 0.00284 0.00506 -0.00027
In3 0.00006 0.00108 -0.00539
In4 0.00140 -0.00103 -0.00460
In5 0.00139 -0.00671 -0.00409
In6 0.00088 -0.00113 -0.00215
Ta1 0.01098 -0.00204 -0.00733
Ta2 -0.00317 -0.01027 0.00960
Ta3 -0.00420 0.00476 -0.00265
Ta4 0.16290 0.08636 0.08435

F40 moved by -0.00245 -0.00241 -0.01460
F1 0.00222 -0.00498 0.00305
F2 -0.00058 -0.00065 0.00215
F3 -0.00056 0.00015 -0.00029
F4 -0.00105 0.00033 -0.00013
F5 0.00019 0.00000 -0.00216
F6 0.00586 0.00185 0.00238
F7 -0.00401 0.00689 -0.00704
F8 -0.01466 -0.00936 -0.00212
F9 -0.00732 0.01193 0.02239
F10 -0.01332 0.01137 -0.01028
F11 -0.00024 -0.00026 -0.00159
F12 -0.00014 -0.00150 -0.00287
F13 -0.00107 0.00198 0.00028
F14 -0.00069 0.00011 -0.00042
F15 0.00499 0.00271 0.00214
F16 0.00340 -0.00662 -0.01057
F17 -0.00098 0.00074 -0.00042
F18 0.00075 -0.00054 0.00000
F19 0.00185 0.00053 -0.00187
F20 -0.00052 -0.00017 -0.00137
F21 0.00231 -0.00277 0.00423
F22 -0.00088 -0.00074 0.00157
F23 -0.00041 0.00078 -0.00005
F24 0.00020 0.00013 -0.00094
F25 -0.00511 0.01018 -0.01025
F26 -0.00078 -0.00229 -0.00268
F27 -0.00073 0.00131 -0.00132
F28 0.00133 0.00061 -0.00110
F29 -0.00196 0.00095 -0.00204
F30 0.00037 -0.00016 -0.00232
F31 -0.00022 -0.00153 -0.00243
F32 -0.00132 0.00101 0.00683
F33 -0.00096 -0.00164 0.00173
F34 -0.00147 -0.01912 -0.02211
F35 0.00055 -0.00081 0.00052
F36 0.00006 -0.00083 -0.00132
F37 -0.00015 0.00253 -0.00304
F38 0.00440 0.00188 -0.00232
F39 0.00049 0.00053 0.00021
F40 0.19510 0.09902 0.11025
F41 0.00101 -0.00125 -0.00209
F42 -0.00011 -0.00070 -0.00133
F43 -0.00152 -0.00026 -0.00012
F44 0.00408 -0.00930 0.01263
F45 -0.01064 -0.00699 -0.01165
F46 0.00009 -0.00166 0.00152
Zr1 -0.00034 0.00173 0.00245
Zr2 -0.00026 -0.00080 0.00616
In1 -0.00090 0.00150 0.00165
In2 0.00140 -0.00261 0.00074
In3 0.00069 0.00082 0.00139
In4 0.00114 -0.00090 0.00290
In5 -0.00205 0.00586 0.00449
In6 0.00060 -0.00098 0.00559
Ta1 0.00684 0.00679 0.00300
Ta2 -0.00284 0.00189 -0.00818
Ta3 0.00260 -0.00905 0.00460
Ta4 -0.16473 -0.08765 -0.08848

F41 moved by 0.01500 -0.00002 0.00001
F1 0.00185 -0.00462 0.00306
F2 -0.00051 0.00004 0.00263
F3 0.00117 0.00095 0.00284
F4 -0.00115 -0.00146 0.00179
F5 -0.00109 0.00097 0.00014
F6 0.00576 0.00224 0.00200
F7 -0.00463 0.00852 -0.00807
F8 -0.01482 -0.00919 -0.00244
F9 -0.00377 0.00250 0.00592
F10 -0.00054 0.00296 -0.00274
F11 0.00284 -0.01712 0.00779
F12 -0.00295 -0.00108 -0.00117
F13 0.00538 -0.00351 0.00329
F14 -0.00107 -0.00234 0.00051
F15 0.00503 0.00317 0.00102
F16 0.00110 -0.00175 -0.00668
F17 0.00069 -0.00097 -0.00341
F18 0.00061 -0.00173 0.00195
F19 -0.00351 -0.00829 0.00428
F20 -0.00057 -0.00102 0.00077
F21 0.00182 0.00043 0.00144
F22 -0.00241 -0.00171 -0.00145
F23 0.00438 -0.00219 -0.00850
F24 0.00007 -0.00081 -0.00052
F25 -0.00176 0.00401 -0.00205
F26 -0.00382 -0.00693 -0.00724
F27 0.00104 0.01157 -0.01106
F28 0.00310 0.00193 0.00184
F29 -0.00131 0.00063 -0.00154
F30 0.00043 -0.00162 -0.00494
F31 -0.00057 -0.00201 -0.00248
F32 -0.00021 0.00102 0.00402
F33 -0.00142 0.00204 -0.00109
F34 0.00285 -0.00158 -0.00434
F35 0.00087 -0.00229 0.00122
F36 -0.00191 0.00073 0.00086
F37 0.00010 0.00794 -0.01248
F38 0.00528 0.00169 -0.00307
F39 0.00065 -0.00008 0.00129
F40 0.00853 0.00320 0.00292
F41 -0.14383 0.05635 0.08833
F42 0.00223 0.00176 0.00241
F43 0.06003 0.00736 0.01241
F44 -0.00020 -0.00276 0.00329
F45 -0.00313 -0.00086 -0.00167
F46 -0.00050 -0.00019 0.00277
Zr1 0.00209 0.00737 -0.01025
Zr2 0.01228 -0.02043 -0.02044
In1 -0.00179 -0.00297 -0.00004
In2 -0.00071 0.00538 0.00259
In3 -0.00039 0.00523 -0.00675
In4 0.00379 0.00049 0.00108
In5 -0.00117 -0.00486 0.00096
In6 0.06427 -0.03027 -0.05541
Ta1 0.00948 0.00202 0.00235
Ta2 -0.00271 -0.00310 0.00453
Ta3 -0.00123 -0.00156 0.00459
Ta4 -0.00402 -0.00323 0.00294

F41 moved by -0.01500 0.00002 -0.00001
F1 0.00246 -0.00635 0.00544
F2 -0.00230 0.00049 0.00484
F3 -0.00149 -0.00028 -0.00102
F4 -0.00107 0.00097 0.00036
F5 0.00074 -0.00058 -0.00222
F6 0.00755 0.00275 0.00484
F7 -0.00422 0.00748 -0.00673
F8 -0.01441 -0.00903 -0.00152
F9 -0.00466 0.00295 0.00817
F10 -0.00097 0.00090 0.00014
F11 -0.00357 0.01564 -0.00835
F12 0.00368 -0.00246 -0.00237
F13 -0.00740 0.00690 -0.00143
F14 -0.00014 0.00249 -0.00081
F15 0.00551 0.00361 0.00174
F16 0.00022 -0.00116 -0.00415
F17 -0.00020 0.00049 -0.00134
F18 -0.00037 0.00156 0.00025
F19 0.00673 0.00794 -0.00531
F20 0.00051 0.00149 -0.00084
F21 0.00218 0.00001 0.00284
F22 -0.00110 0.00002 0.00087
F23 -0.00573 0.00231 0.00983
F24 -0.00110 0.00086 0.00170
F25 -0.00154 0.00371 -0.00090
F26 0.00324 0.00318 0.00434
F27 -0.00255 -0.01018 0.01086
F28 -0.00131 0.00001 -0.00164
F29 -0.00090 0.00180 -0.00005
F30 0.00055 -0.00112 -0.00240
F31 -0.00075 -0.00258 -0.00152
F32 -0.00111 0.00146 0.00618
F33 -0.00129 0.00159 -0.00039
F34 0.00149 -0.00194 -0.00245
F35 0.00014 0.00125 -0.00031
F36 0.00106 -0.00134 -0.00164
F37 -0.00062 -0.00631 0.01094
F38 0.00487 0.00183 -0.00221
F39 0.00071 -0.00023 0.00182
F40 0.00895 0.00326 0.00406
F41 0.14882 -0.05931 -0.09303
F42 -0.00057 0.00032 -0.00108
F43 -0.06117 -0.00747 -0.01037
F44 0.00005 -0.00416 0.00470
F45 -0.00198 -0.00094 0.00038
F46 0.00016 -0.00072 0.00161
Zr1 -0.00246 -0.00780 0.00734
Zr2 -0.01308 0.02092 0.02162
In1 0.00069 0.00596 -0.00288
In2 0.00492 -0.00289 -0.00215
In3 0.00115 -0.00336 0.00274
In4 -0.00124 -0.00242 -0.00280
In5 0.00044 0.00397 -0.00066
In6 -0.06804 0.03059 0.06351
Ta1 0.00836 0.00267 -0.00671
Ta2 -0.00329 -0.00530 -0.00303
Ta3 -0.00043 -0.00263 -0.00264
Ta4 -0.00411 -0.00086 -0.00616

F41 moved by 0.00076 0.01498 0.00001
F1 0.00241 -0.00730 0.00622
F2 -0.00142 -0.00013 0.00391
F3 -0.00158 0.00038 -0.00150
F4 -0.00101 0.00269 0.00027
F5 0.00059 0.00028 -0.00285
F6 0.00673 0.00226 0.00369
F7 -0.00422 0.00743 -0.00690
F8 -0.01458 -0.00932 -0.00158
F9 -0.00453 0.00277 0.00791
F10 -0.00092 0.00001 0.00103
F11 -0.00641 0.01533 -0.00719
F12 0.00482 0.00168 0.00501
F13 -0.00619 0.00823 -0.00078
F14 0.00037 0.00474 -0.00092
F15 0.00559 0.00379 0.00164
F16 0.00035 -0.00134 -0.00445
F17 -0.00046 0.00094 -0.00094
F18 -0.00171 0.00372 0.00164
F19 -0.00242 0.03580 -0.00714
F20 0.00157 0.00376 0.00032
F21 0.00211 0.00016 0.00274
F22 -0.00097 0.00028 0.00102
F23 -0.00501 0.00280 0.01103
F24 -0.00138 0.00139 0.00200
F25 -0.00160 0.00388 -0.00091
F26 0.00182 0.00275 0.00568
F27 0.00031 -0.00506 0.00041
F28 0.00226 0.00081 0.00246
F29 -0.00060 0.00231 0.00052
F30 0.00057 -0.00108 -0.00258
F31 -0.00062 -0.00193 -0.00194
F32 -0.00108 0.00152 0.00604
F33 -0.00129 0.00237 -0.00104
F34 0.00223 -0.00244 -0.00340
F35 0.00010 0.00244 -0.00065
F36 -0.00061 0.00302 -0.00415
F37 0.00192 -0.00890 -0.00177
F38 0.00488 0.00197 -0.00226
F39 0.00073 0.00056 0.00126
F40 0.00880 0.00303 0.00395
F41 0.04991 -0.09590 -0.05055
F42 -0.00006 0.00104 -0.00130
F43 -0.01172 -0.01255 -0.00703
F44 0.00004 -0.00422 0.00455
F45 -0.00260 -0.00137 -0.00051
F46 -0.00026 0.00005 0.00090
Zr1 0.00038 -0.01625 0.00739
Zr2 -0.01839 0.05066 0.03261
In1 -0.00050 0.00312 0.00047
In2 0.00385 -0.00549 -0.00447
In3 0.00241 -0.01098 0.00439
In4 -0.00116 -0.00473 -0.00642
In5 -0.00040 0.00201 0.00368
In6 -0.01202 0.01435 0.01615
Ta1 0.00865 0.00452 -0.00558
Ta2 -0.00322 -0.00658 -0.00260
Ta3 -0.00041 -0.00419 -0.00234
Ta4 -0.00406 0.00089 -0.00510

F41 moved by -0.00076 -0.01498 -0.00001
F1 0.00190 -0.00367 0.00227
F2 -0.00137 0.00067 0.00355
F3 0.00131 0.00033 0.00337
F4 -0.00121 -0.00320 0.00192
F5 -0.00097 0.00014 0.00082
F6 0.00657 0.00272 0.00313
F7 -0.00463 0.00858 -0.00791
F8 -0.01465 -0.00891 -0.00239
F9 -0.00390 0.00267 0.00617
F10 -0.00060 0.00387 -0.00364
F11 0.00549 -0.01693 0.00674
F12 -0.00413 -0.00526 -0.00865
F13 0.00415 -0.00489 0.00269
F14 -0.00159 -0.00459 0.00060
F15 0.00494 0.00298 0.00111
F16 0.00097 -0.00157 -0.00639
F17 0.00096 -0.00143 -0.00383
F18 0.00197 -0.00392 0.00055
F19 0.00592 -0.03785 0.00626
F20 -0.00166 -0.00332 -0.00040
F21 0.00188 0.00028 0.00154
F22 -0.00256 -0.00197 -0.00161
F23 0.00363 -0.00275 -0.00980
F24 0.00035 -0.00134 -0.00082
F25 -0.00170 0.00385 -0.00205
F26 -0.00245 -0.00654 -0.00856
F27 -0.00185 0.00670 -0.00083
F28 -0.00046 0.00105 -0.00230
F29 -0.00162 0.00011 -0.00211
F30 0.00041 -0.00166 -0.00477
F31 -0.00071 -0.00265 -0.00206
F32 -0.00024 0.00097 0.00415
F33 -0.00141 0.00126 -0.00044
F34 0.00212 -0.00108 -0.00339
F35 0.00091 -0.00348 0.00155
F36 -0.00025 -0.00354 0.00329
F37 -0.00237 0.01049 0.00038
F38 0.00527 0.00155 -0.00301
F39 0.00062 -0.00086 0.00185
F40 0.00868 0.00343 0.00302
F41 -0.05073 0.09709 0.05128
F42 0.00171 0.00102 0.00263
F43 0.01002 0.01297 0.00963
F44 -0.00019 -0.00269 0.00344
F45 -0.00251 -0.00044 -0.00078
F46 -0.00008 -0.00097 0.00347
Zr1 -0.00069 0.01584 -0.01027
Zr2 0.01887 -0.05051 -0.03274
In1 -0.00062 -0.00023 -0.00337
In2 0.00036 0.00798 0.00494
In3 -0.00170 0.01291 -0.00854
In4 0.00370 0.00285 0.00468
In5 -0.00035 -0.00284 -0.00336
In6 0.01339 -0.01662 -0.01264
Ta1 0.00919 0.00017 0.00128
Ta2 -0.00278 -0.00181 0.00415
Ta3 -0.00124 0.00001 0.00430
Ta4 -0.00408 -0.00499 0.00189

F41 moved by 0.00245 0.00241 0.01460
F1 0.00255 -0.00749 0.00715
F2 -0.00265 0.00041 0.00614
F3 -0.00204 -0.00126 -0.00242
F4 -0.00082 0.00296 -0.00089
F5 0.00102 -0.00115 -0.00293
F6 0.00790 0.00276 0.00561
F7 -0.00400 0.00682 -0.00593
F8 -0.01424 -0.00902 -0.00095
F9 -0.00520 0.00326 0.00949
F10 -0.00080 -0.00014 0.00195
F11 -0.00136 0.00985 -0.01070
F12 0.00592 0.00598 0.00665
F13 -0.00951 0.01200 -0.00394
F14 -0.00027 0.00409 -0.00170
F15 0.00572 0.00375 0.00219
F16 -0.00028 -0.00086 -0.00272
F17 -0.00099 0.00132 0.00009
F18 0.00057 0.00131 -0.00121
F19 0.00258 0.00813 -0.01295
F20 -0.00030 0.00117 -0.00272
F21 0.00240 -0.00035 0.00366
F22 -0.00055 0.00048 0.00179
F23 -0.00429 0.00264 0.00944
F24 -0.00170 0.00158 0.00267
F25 -0.00140 0.00360 -0.00025
F26 0.00233 0.00584 0.00635
F27 -0.00597 -0.01251 0.01184
F28 0.00369 0.00331 0.00302
F29 -0.00028 0.00287 0.00119
F30 0.00062 -0.00082 -0.00093
F31 -0.00080 -0.00277 -0.00105
F32 -0.00165 0.00167 0.00740
F33 -0.00121 0.00098 0.00039
F34 0.00076 -0.00179 -0.00100
F35 0.00017 0.00186 -0.00047
F36 0.00068 -0.00169 -0.00309
F37 -0.00828 -0.00994 0.01977
F38 0.00464 0.00195 -0.00170
F39 0.00078 -0.00032 0.00215
F40 0.00934 0.00344 0.00470
F41 0.07393 -0.06049 -0.10981
F42 -0.00076 -0.00056 -0.00151
F43 -0.01057 -0.00877 -0.01733
F44 0.00018 -0.00488 0.00552
F45 -0.00141 -0.00078 0.00151
F46 0.00012 -0.00088 0.00150
Zr1 -0.00192 -0.00702 0.01064
Zr2 -0.01363 0.03169 0.05961
In1 0.00072 0.00851 -0.00380
In2 0.00331 -0.00675 -0.00572
In3 0.00135 -0.00372 0.00763
In4 -0.00168 -0.00723 -0.00720
In5 0.00087 0.00724 -0.00217
In6 -0.03405 0.01543 0.04318
Ta1 0.00825 0.00374 -0.01228
Ta2 -0.00327 -0.00567 -0.00745
Ta3 -0.00025 -0.00357 -0.00672
Ta4 -0.00429 -0.00021 -0.01167

F41 moved by -0.00245 -0.00241 -0.01460
F1 0.00176 -0.00348 0.00134
F2 -0.00016 0.00013 0.00132
F3 0.00172 0.00194 0.00424
F4 -0.00140 -0.00344 0.00303
F5 -0.00137 0.00153 0.00085
F6 0.00540 0.00222 0.00122
F7 -0.00485 0.00918 -0.00887
F8 -0.01499 -0.00920 -0.00302
F9 -0.00323 0.00219 0.00460
F10 -0.00072 0.00401 -0.00456
F11 0.00067 -0.01172 0.01024
F12 -0.00531 -0.00975 -0.01044
F13 0.00767 -0.00886 0.00593
F14 -0.00094 -0.00398 0.00141
F15 0.00482 0.00302 0.00057
F16 0.00160 -0.00205 -0.00811
F17 0.00149 -0.00181 -0.00485
F18 -0.00031 -0.00152 0.00341
F19 0.00067 -0.00846 0.01199
F20 0.00022 -0.00073 0.00263
F21 0.00160 0.00079 0.00062
F22 -0.00296 -0.00217 -0.00237
F23 0.00285 -0.00252 -0.00808
F24 0.00068 -0.00153 -0.00149
F25 -0.00190 0.00413 -0.00270
F26 -0.00295 -0.00952 -0.00920
F27 0.00430 0.01390 -0.01206
F28 -0.00180 -0.00136 -0.00282
F29 -0.00194 -0.00044 -0.00278
F30 0.00036 -0.00192 -0.00641
F31 -0.00053 -0.00182 -0.00296
F32 0.00033 0.00082 0.00280
F33 -0.00149 0.00264 -0.00186
F34 0.00360 -0.00173 -0.00580
F35 0.00084 -0.00292 0.00140
F36 -0.00155 0.00108 0.00234
F37 0.00819 0.01180 -0.02192
F38 0.00551 0.00158 -0.00358
F39 0.00057 0.00002 0.00095
F40 0.00813 0.00303 0.00227
F41 -0.07344 0.06071 0.11026
F42 0.00244 0.00264 0.00287
F43 0.00878 0.00917 0.01998
F44 -0.00033 -0.00203 0.00247
F45 -0.00371 -0.00102 -0.00281
F46 -0.00046 -0.00003 0.00290
Zr1 0.00158 0.00674 -0.01367
Zr2 0.01440 -0.03256 -0.05979
In1 -0.00183 -0.00553 0.00090
In2 0.00092 0.00931 0.00620
In3 -0.00058 0.00560 -0.01163
In4 0.00420 0.00527 0.00547
In5 -0.00161 -0.00821 0.00244
In6 0.03345 -0.01688 -0.03894
Ta1 0.00959 0.00096 0.00792
Ta2 -0.00273 -0.00271 0.00896
Ta3 -0.00140 -0.00062 0.00869
Ta4 -0.00385 -0.00389 0.00846

F42 moved by 0.01500 -0.00002 0.00001
F1 0.00224 -0.00615 0.00511
F2 -0.00175 0.00062 0.00457
F3 0.00002 0.00090 0.00157
F4 -0.00104 -0.00092 0.00234
F5 -0.00054 0.00083 0.00006
F6 0.00702 0.00273 0.00404
F7 -0.00432 0.00773 -0.00694
F8 -0.01445 -0.00902 -0.00163
F9 -0.00535 0.00358 0.00891
F10 -0.00097 0.00384 -0.00217
F11 -0.00104 -0.00597 0.01610
F12 0.00100 -0.00004 -0.00224
F13 -0.00208 0.00344 0.00046
F14 0.00312 0.00879 -0.00656
F15 0.00572 0.00315 0.00138
F16 0.00034 -0.00118 -0.00451
F17 0.00135 -0.00042 -0.00446
F18 -0.00384 0.00067 0.00167
F19 0.00233 0.00190 -0.00201
F20 0.00568 0.00276 0.00954
F21 0.00242 -0.00054 0.00265
F22 -0.00231 -0.00129 -0.00113
F23 -0.00100 0.00136 -0.00002
F24 -0.00111 0.00031 0.00163
F25 -0.00145 0.00352 -0.00082
F26 0.00030 -0.00200 -0.00030
F27 -0.00077 0.00065 0.00006
F28 0.00050 0.00067 0.00062
F29 -0.00070 0.00160 0.00010
F30 0.00057 -0.00114 -0.00225
F31 -0.00073 -0.00256 -0.00136
F32 -0.00074 0.00101 0.00568
F33 0.00010 -0.00646 0.00694
F34 -0.00693 0.00689 0.00705
F35 -0.00471 0.00027 -0.00319
F36 0.04274 -0.01228 -0.01611
F37 0.00713 0.01690 -0.00776
F38 0.00484 0.00175 -0.00212
F39 0.00081 -0.00047 0.00249
F40 0.00928 0.00397 0.00425
F41 0.00181 -0.00174 -0.00243
F42 -0.17484 -0.06914 -0.07862
F43 -0.00224 -0.00053 -0.00054
F44 -0.00019 -0.00395 0.00499
F45 -0.00155 -0.00054 0.00022
F46 0.03138 0.00909 -0.01636
Zr1 0.02561 0.04180 0.02789
Zr2 -0.00042 -0.00809 0.00928
In1 -0.00028 0.00095 -0.00363
In2 0.00352 -0.00342 0.00508
In3 -0.00158 -0.00231 -0.00438
In4 0.00114 -0.00048 -0.00362
In5 0.07336 0.00978 0.05746
In6 0.00080 0.00366 0.00040
Ta1 0.00876 0.00233 -0.00546
Ta2 -0.00548 0.00131 -0.00024
Ta3 -0.00067 -0.00199 -0.00334
Ta4 -0.00084 -0.00613 -0.00835

F42 moved by -0.01500 0.00002 -0.00001
F1 0.00207 -0.00482 0.00339
F2 -0.00106 -0.00008 0.00290
F3 -0.00033 -0.00022 0.00027
F4 -0.00118 0.00042 -0.00017
F5 0.00018 -0.00044 -0.00212
F6 0.00629 0.00226 0.00279
F7 -0.00453 0.00827 -0.00786
F8 -0.01478 -0.00921 -0.00233
F9 -0.00309 0.00187 0.00519
F10 -0.00056 0.00003 -0.00042
F11 0.00009 0.00417 -0.01659
F12 -0.00027 -0.00353 -0.00131
F13 0.00005 -0.00008 0.00142
F14 -0.00427 -0.00857 0.00619
F15 0.00482 0.00363 0.00137
F16 0.00098 -0.00172 -0.00632
F17 -0.00086 -0.00005 -0.00030
F18 0.00406 -0.00089 0.00051
F19 0.00099 -0.00248 0.00097
F20 -0.00568 -0.00229 -0.00952
F21 0.00158 0.00099 0.00163
F22 -0.00119 -0.00039 0.00057
F23 -0.00042 -0.00126 0.00140
F24 0.00008 -0.00026 -0.00045
F25 -0.00185 0.00420 -0.00212
F26 -0.00092 -0.00178 -0.00265
F27 -0.00080 0.00088 -0.00039
F28 0.00127 0.00124 -0.00045
F29 -0.00152 0.00083 -0.00169
F30 0.00041 -0.00160 -0.00509
F31 -0.00060 -0.00204 -0.00264
F32 -0.00058 0.00148 0.00452
F33 -0.00273 0.01016 -0.00850
F34 0.01139 -0.01032 -0.01369
F35 0.00563 -0.00153 0.00409
F36 -0.04429 0.01198 0.01591
F37 -0.00762 -0.01563 0.00634
F38 0.00530 0.00177 -0.00316
F39 0.00054 0.00016 0.00063
F40 0.00820 0.00250 0.00274
F41 -0.00100 0.00017 0.00101
F42 0.18286 0.06928 0.08387
F43 0.00050 0.00080 0.00298
F44 0.00004 -0.00298 0.00301
F45 -0.00358 -0.00127 -0.00152
F46 -0.03122 -0.00946 0.02014
Zr1 -0.02469 -0.03978 -0.02921
Zr2 -0.00095 0.00982 -0.00708
In1 -0.00082 0.00202 0.00069
In2 0.00075 0.00591 -0.00462
In3 0.00230 0.00419 0.00033
In4 0.00140 -0.00145 0.00188
In5 -0.08144 -0.01159 -0.06276
In6 0.00070 -0.00580 0.00305
Ta1 0.00908 0.00235 0.00109
Ta2 -0.00054 -0.00974 0.00176
Ta3 -0.00098 -0.00218 0.00528
Ta4 -0.00723 0.00202 0.00506

F42 moved by 0.00076 0.01498 0.00001
F1 0.00220 -0.00579 0.00471
F2 -0.00167 0.00067 0.00437
F3 0.00032 0.00149 0.00211
F4 -0.00101 -0.00192 0.00309
F5 -0.00066 0.00108 0.00034
F6 0.00694 0.00275 0.00385
F7 -0.00440 0.00797 -0.00721
F8 -0.01445 -0.00891 -0.00175
F9 -0.00576 0.00402 0.00986
F10 -0.00100 0.00516 -0.00234
F11 -0.00260 -0.01198 0.00173
F12 0.00137 0.00174 -0.00165
F13 -0.00312 0.00596 0.00133
F14 0.00197 0.00851 -0.00494
F15 0.00505 0.00296 0.00106
F16 0.00043 -0.00107 -0.00477
F17 0.00136 -0.00018 -0.00467
F18 -0.00471 0.00495 0.00774
F19 0.00230 0.00338 -0.00258
F20 0.00526 0.00405 0.01183
F21 0.00187 0.00066 0.00179
F22 -0.00268 -0.00073 -0.00234
F23 -0.00182 0.00344 0.00076
F24 -0.00104 0.00012 0.00154
F25 -0.00138 0.00337 -0.00076
F26 -0.00029 -0.00238 -0.00119
F27 -0.00075 0.00148 -0.00059
F28 0.00093 0.00038 -0.00011
F29 -0.00074 0.00143 -0.00001
F30 0.00056 -0.00136 -0.00243
F31 -0.00077 -0.00269 -0.00139
F32 -0.00044 0.00103 0.00475
F33 -0.00133 -0.00181 -0.00015
F34 -0.00122 0.01100 0.01994
F35 0.00272 0.02594 -0.00816
F36 0.00858 -0.01231 -0.00514
F37 0.00746 0.01402 -0.00579
F38 0.00480 0.00167 -0.00210
F39 0.00081 -0.00057 0.00259
F40 0.00955 0.00464 0.00496
F41 0.00120 -0.00086 -0.00256
F42 -0.07970 -0.12235 -0.05196
F43 -0.00095 0.00155 -0.00136
F44 -0.00021 -0.00466 0.00563
F45 -0.00221 -0.00114 0.00051
F46 0.01669 -0.00218 -0.00947
Zr1 0.04826 0.08481 0.03914
Zr2 -0.00094 -0.01604 0.00874
In1 -0.00036 0.00026 -0.00359
In2 0.00074 -0.01125 0.00554
In3 -0.00087 -0.00418 -0.00728
In4 0.00137 0.00050 -0.00309
In5 -0.00325 0.01218 0.00366
In6 0.00125 0.00180 0.00524
Ta1 0.00883 0.00159 -0.00425
Ta2 -0.00303 -0.00231 0.00423
Ta3 -0.00067 -0.00127 -0.00320
Ta4 0.00119 -0.00864 -0.01420

F42 moved by -0.00076 -0.01498 -0.00001
F1 0.00211 -0.00519 0.00379
F2 -0.00114 -0.00013 0.00311
F3 -0.00063 -0.00080 -0.00026
F4 -0.00121 0.00140 -0.00091
F5 0.00030 -0.00068 -0.00238
F6 0.00637 0.00224 0.00299
F7 -0.00444 0.00804 -0.00758
F8 -0.01478 -0.00931 -0.00220
F9 -0.00267 0.00143 0.00422
F10 -0.00052 -0.00127 -0.00027
F11 0.00178 0.01018 -0.00241
F12 -0.00063 -0.00531 -0.00191
F13 0.00107 -0.00259 0.00056
F14 -0.00316 -0.00830 0.00458
F15 0.00548 0.00380 0.00170
F16 0.00089 -0.00183 -0.00605
F17 -0.00085 -0.00033 -0.00012
F18 0.00488 -0.00507 -0.00544
F19 0.00103 -0.00395 0.00153
F20 -0.00524 -0.00352 -0.01166
F21 0.00214 -0.00024 0.00250
F22 -0.00086 -0.00099 0.00172
F23 0.00038 -0.00331 0.00062
F24 0.00001 -0.00007 -0.00036
F25 -0.00192 0.00436 -0.00218
F26 -0.00033 -0.00141 -0.00175
F27 -0.00081 0.00005 0.00027
F28 0.00084 0.00154 0.00029
F29 -0.00148 0.00101 -0.00157
F30 0.00042 -0.00138 -0.00489
F31 -0.00056 -0.00191 -0.00261
F32 -0.00088 0.00145 0.00546
F33 -0.00135 0.00531 -0.00121
F34 0.00551 -0.01456 -0.02711
F35 -0.00168 -0.02605 0.00879
F36 -0.00906 0.01151 0.00416
F37 -0.00806 -0.01251 0.00422
F38 0.00535 0.00185 -0.00317
F39 0.00055 0.00026 0.00054
F40 0.00793 0.00182 0.00202
F41 -0.00039 -0.00070 0.00114
F42 0.07691 0.12016 0.05065
F43 -0.00081 -0.00131 0.00385
F44 0.00007 -0.00225 0.00236
F45 -0.00289 -0.00063 -0.00178
F46 -0.01683 0.00112 0.01368
Zr1 -0.04471 -0.08136 -0.03883
Zr2 -0.00037 0.01774 -0.00651
In1 -0.00074 0.00270 0.00063
In2 0.00345 0.01371 -0.00500
In3 0.00158 0.00607 0.00320
In4 0.00117 -0.00241 0.00133
In5 0.00283 -0.01316 -0.00307
In6 0.00023 -0.00398 -0.00184
Ta1 0.00901 0.00310 -0.00016
Ta2 -0.00299 -0.00593 -0.00277
Ta3 -0.00098 -0.00291 0.00509
Ta4 -0.00934 0.00448 0.01096

F42 moved by 0.00245 0.00241 0.01460
F1 0.00235 -0.00702 0.00626
F2 -0.00220 0.00099 0.00565
F3 0.00045 0.00144 0.00250
F4 -0.00131 -0.00114 0.00361
F5 -0.00085 0.00112 0.00084
F6 0.00747 0.00297 0.00483
F7 -0.00417 0.00732 -0.00631
F8 -0.01427 -0.00893 -0.00119
F9 -0.00635 0.00451 0.01093
F10 -0.00115 0.00585 -0.00332
F11 0.01023 -0.00926 0.03873
F12 0.00005 0.00012 -0.00356
F13 -0.00202 0.00389 -0.00058
F14 0.00323 0.01303 -0.01000
F15 0.00548 0.00255 0.00186
F16 -0.00007 -0.00087 -0.00337
F17 0.00197 -0.00144 -0.00558
F18 -0.00503 0.00672 0.00670
F19 0.00235 0.00266 -0.00261
F20 0.00416 0.00315 0.00843
F21 0.00272 -0.00117 0.00320
F22 -0.00289 -0.00184 -0.00203
F23 -0.00047 0.00138 -0.00182
F24 -0.00182 0.00073 0.00283
F25 -0.00122 0.00316 -0.00007
F26 0.00105 -0.00185 0.00139
F27 -0.00077 0.00008 0.00075
F28 0.00007 0.00055 0.00163
F29 -0.00017 0.00215 0.00121
F30 0.00066 -0.00085 -0.00056
F31 -0.00080 -0.00285 -0.00063
F32 -0.00098 0.00091 0.00642
F33 0.00103 -0.00982 0.00995
F34 -0.00402 0.02130 0.02577
F35 -0.00375 0.00027 -0.00804
F36 0.01019 -0.00755 -0.01182
F37 0.00410 0.01380 -0.01015
F38 0.00457 0.00177 -0.00150
F39 0.00096 -0.00084 0.00353
F40 0.00987 0.00505 0.00544
F41 0.00246 -0.00295 -0.00344
F42 -0.11752 -0.07619 -0.14706
F43 -0.00299 -0.00187 -0.00149
F44 -0.00033 -0.00417 0.00608
F45 -0.00170 0.00010 0.00064
F46 -0.00178 -0.00907 -0.00661
Zr1 0.03396 0.04825 0.05510
Zr2 0.00022 -0.00731 0.01446
In1 -0.00012 0.00092 -0.00618
In2 0.00327 -0.00441 0.01028
In3 -0.00024 -0.00506 -0.00745
In4 0.00103 -0.00059 -0.00718
In5 0.05888 0.00763 0.05334
In6 0.00057 0.00854 -0.00233
Ta1 0.00856 0.00255 -0.00966
Ta2 -0.00536 0.00578 -0.00244
Ta3 -0.00051 -0.00207 -0.00840
Ta4 0.00293 -0.01217 -0.01698

F42 moved by -0.00245 -0.00241 -0.01460
F1 0.00196 -0.00395 0.00224
F2 -0.00060 -0.00046 0.00182
F3 -0.00075 -0.00076 -0.00067
F4 -0.00092 0.00065 -0.00145
F5 0.00049 -0.00073 -0.00291
F6 0.00583 0.00201 0.00200
F7 -0.00468 0.00869 -0.00849
F8 -0.01496 -0.00930 -0.00278
F9 -0.00206 0.00092 0.00313
F10 -0.00036 -0.00202 0.00075
F11 -0.01047 0.00728 -0.03759
F12 0.00070 -0.00366 0.00001
F13 -0.00001 -0.00052 0.00246
F14 -0.00435 -0.01263 0.00952
F15 0.00504 0.00423 0.00090
F16 0.00138 -0.00204 -0.00746
F17 -0.00149 0.00096 0.00084
F18 0.00519 -0.00680 -0.00443
F19 0.00099 -0.00322 0.00155
F20 -0.00425 -0.00273 -0.00852
F21 0.00127 0.00162 0.00108
F22 -0.00061 0.00016 0.00148
F23 -0.00096 -0.00126 0.00323
F24 0.00080 -0.00068 -0.00166
F25 -0.00208 0.00456 -0.00288
F26 -0.00165 -0.00193 -0.00431
F27 -0.00080 0.00145 -0.00110
F28 0.00169 0.00136 -0.00146
F29 -0.00205 0.00028 -0.00280
F30 0.00032 -0.00190 -0.00678
F31 -0.00053 -0.00173 -0.00337
F32 -0.00034 0.00159 0.00379
F33 -0.00377 0.01360 -0.01160
F34 0.00841 -0.02562 -0.03344
F35 0.00466 -0.00154 0.00896
F36 -0.01066 0.00681 0.01089
F37 -0.00449 -0.01223 0.00871
F38 0.00558 0.00175 -0.00377
F39 0.00039 0.00054 -0.00042
F40 0.00760 0.00140 0.00152
F41 -0.00162 0.00137 0.00198
F42 0.12113 0.07614 0.14835
F43 0.00123 0.00213 0.00391
F44 0.00019 -0.00274 0.00190
F45 -0.00340 -0.00187 -0.00189
F46 0.00121 0.00804 0.01117
Zr1 -0.03164 -0.04512 -0.05635
Zr2 -0.00157 0.00890 -0.01218
In1 -0.00098 0.00205 0.00327
In2 0.00101 0.00691 -0.00984
In3 0.00100 0.00694 0.00341
In4 0.00151 -0.00134 0.00545
In5 -0.06480 -0.00895 -0.05537
In6 0.00094 -0.01057 0.00581
Ta1 0.00928 0.00215 0.00531
Ta2 -0.00062 -0.01422 0.00392
Ta3 -0.00114 -0.00212 0.01035
Ta4 -0.01118 0.00814 0.01382

F43 moved by 0.01500 -0.00002 0.00001
F1 0.00224 -0.00649 0.00580
F2 -0.00206 0.00032 0.00491
F3 -0.00154 -0.00056 -0.00079
F4 -0.00114 0.00143 0.00026
F5 0.00057 -0.00047 -0.00217
F6 0.00739 0.00264 0.00471
F7 -0.00420 0.00740 -0.00664
F8 -0.01442 -0.00906 -0.00144
F9 -0.00468 0.00294 0.00826
F10 -0.00085 0.00047 0.00080
F11 0.00273 0.01371 -0.00673
F12 0.02069 -0.00247 0.00410
F13 -0.00857 0.00960 0.00073
F14 -0.00012 0.00329 -0.00115
F15 0.00555 0.00366 0.00178
F16 0.00017 -0.00114 -0.00401
F17 -0.00043 0.00075 -0.00099
F18 -0.00024 0.00154 0.00015
F19 0.00529 0.00641 -0.00839
F20 0.00050 0.00158 -0.00092
F21 0.00219 -0.00001 0.00292
F22 -0.00101 0.00006 0.00097
F23 -0.00388 0.00220 0.00564
F24 -0.00109 0.00065 0.00148
F25 -0.00150 0.00372 -0.00086
F26 0.00062 -0.00077 -0.00048
F27 0.00122 -0.00590 0.00703
F28 -0.00454 0.00354 0.00465
F29 -0.00055 0.00212 0.00028
F30 0.00055 -0.00110 -0.00229
F31 -0.00072 -0.00258 -0.00151
F32 -0.00118 0.00150 0.00631
F33 -0.00129 0.00171 -0.00046
F34 0.00161 -0.00203 -0.00263
F35 0.00015 0.00175 -0.00038
F36 0.00057 -0.00081 -0.00209
F37 0.00432 -0.00874 0.00885
F38 0.00486 0.00185 -0.00216
F39 0.00074 -0.00026 0.00190
F40 0.00900 0.00324 0.00410
F41 0.06075 -0.01457 -0.01834
F42 -0.00054 0.00103 -0.00126
F43 -0.15212 -0.07307 -0.08714
F44 0.00008 -0.00428 0.00475
F45 -0.00201 -0.00102 0.00041
F46 0.00015 -0.00058 0.00148
Zr1 -0.00218 -0.00909 0.00728
Zr2 0.05329 0.05393 0.05178
In1 0.00028 0.00563 -0.00307
In2 0.00353 -0.00456 -0.00380
In3 0.00128 -0.00366 0.00333
In4 0.00127 -0.00432 -0.00390
In5 0.00090 0.00421 -0.00011
In6 0.01804 0.02025 0.03936
Ta1 0.00850 0.00303 -0.00739
Ta2 -0.00318 -0.00561 -0.00352
Ta3 -0.00065 -0.00278 -0.00287
Ta4 -0.00436 -0.00027 -0.00652

F43 moved by -0.01500 0.00002 -0.00001
F1 0.00207 -0.00447 0.00267
F2 -0.00075 0.00022 0.00255
F3 0.00124 0.00126 0.00263
F4 -0.00108 -0.00195 0.00191
F5 -0.00093 0.00086 0.00012
F6 0.00591 0.00235 0.00212
F7 -0.00465 0.00862 -0.00816
F8 -0.01481 -0.00916 -0.00252
F9 -0.00374 0.00250 0.00582
F10 -0.00066 0.00342 -0.00342
F11 -0.00353 -0.01542 0.00627
F12 -0.02025 -0.00110 -0.00780
F13 0.00676 -0.00615 0.00131
F14 -0.00111 -0.00319 0.00086
F15 0.00499 0.00311 0.00097
F16 0.00115 -0.00177 -0.00684
F17 0.00093 -0.00124 -0.00379
F18 0.00050 -0.00174 0.00205
F19 -0.00199 -0.00714 0.00749
F20 -0.00058 -0.00114 0.00085
F21 0.00181 0.00045 0.00135
F22 -0.00252 -0.00176 -0.00156
F23 0.00257 -0.00212 -0.00436
F24 0.00007 -0.00061 -0.00031
F25 -0.00180 0.00401 -0.00210
F26 -0.00125 -0.00304 -0.00247
F27 -0.00282 0.00738 -0.00730
F28 0.00634 -0.00168 -0.00457
F29 -0.00168 0.00030 -0.00189
F30 0.00043 -0.00165 -0.00506
F31 -0.00060 -0.00200 -0.00250
F32 -0.00013 0.00099 0.00388
F33 -0.00141 0.00192 -0.00102
F34 0.00274 -0.00148 -0.00416
F35 0.00086 -0.00281 0.00130
F36 -0.00143 0.00022 0.00132
F37 -0.00472 0.01053 -0.01055
F38 0.00530 0.00167 -0.00312
F39 0.00061 -0.00004 0.00121
F40 0.00847 0.00322 0.00287
F41 -0.06045 0.01332 0.01728
F42 0.00220 0.00103 0.00261
F43 0.15437 0.07525 0.09097
F44 -0.00023 -0.00264 0.00323
F45 -0.00311 -0.00078 -0.00172
F46 -0.00050 -0.00033 0.00291
Zr1 0.00187 0.00877 -0.01026
Zr2 -0.05909 -0.05603 -0.05336
In1 -0.00137 -0.00268 0.00016
In2 0.00071 0.00712 0.00427
In3 -0.00057 0.00561 -0.00743
In4 0.00124 0.00244 0.00222
In5 -0.00167 -0.00514 0.00040
In6 -0.01544 -0.02093 -0.03368
Ta1 0.00934 0.00164 0.00309
Ta2 -0.00282 -0.00276 0.00508
Ta3 -0.00100 -0.00139 0.00486
Ta4 -0.00377 -0.00384 0.00334

F43 moved by 0.00076 0.01498 0.00001
F1 0.00215 -0.00707 0.00625
F2 -0.00153 -0.00014 0.00413
F3 -0.00106 0.00096 -0.00177
F4 -0.00114 0.00251 0.00020
F5 0.00037 0.00011 -0.00225
F6 0.00688 0.00234 0.00395
F7 -0.00421 0.00740 -0.00682
F8 -0.01455 -0.00926 -0.00153
F9 -0.00452 0.00276 0.00790
F10 -0.00084 -0.00019 0.00128
F11 0.00656 0.01907 -0.00668
F12 0.01324 0.00095 0.00677
F13 0.00109 0.02722 0.01290
F14 0.00007 0.00513 -0.00128
F15 0.00560 0.00381 0.00169
F16 0.00031 -0.00131 -0.00434
F17 -0.00064 0.00101 -0.00067
F18 -0.00101 0.00339 0.00081
F19 0.00444 0.00497 -0.00620
F20 0.00100 0.00296 -0.00010
F21 0.00213 0.00011 0.00282
F22 -0.00089 0.00018 0.00109
F23 -0.00207 0.00072 0.00527
F24 -0.00122 0.00094 0.00158
F25 -0.00157 0.00388 -0.00094
F26 0.00051 -0.00082 0.00012
F27 -0.00022 -0.00507 0.00275
F28 -0.00439 0.00448 0.00904
F29 -0.00035 0.00243 0.00059
F30 0.00056 -0.00110 -0.00258
F31 -0.00065 -0.00214 -0.00186
F32 -0.00113 0.00153 0.00614
F33 -0.00130 0.00244 -0.00101
F34 0.00226 -0.00248 -0.00356
F35 -0.00009 0.00345 -0.00033
F36 -0.00038 0.00069 -0.00230
F37 -0.00272 -0.00761 -0.00067
F38 0.00490 0.00195 -0.00227
F39 0.00074 0.00041 0.00129
F40 0.00883 0.00303 0.00393
F41 0.01099 -0.01469 -0.00992
F42 0.00009 0.00250 -0.00163
F43 -0.08226 -0.10135 -0.08198
F44 0.00005 -0.00422 0.00453
F45 -0.00260 -0.00134 -0.00055
F46 -0.00006 0.00014 0.00120
Zr1 -0.00166 -0.01690 0.00798
Zr2 0.03156 0.05647 0.03409
In1 0.00017 0.00391 0.00006
In2 0.00409 -0.00591 -0.00811
In3 0.00003 -0.00772 0.00331
In4 0.00175 -0.00557 -0.00547
In5 0.00076 0.00101 0.00357
In6 0.02127 0.02515 0.03592
Ta1 0.00865 0.00427 -0.00614
Ta2 -0.00312 -0.00660 -0.00310
Ta3 -0.00062 -0.00386 -0.00213
Ta4 -0.00424 0.00109 -0.00500

F43 moved by -0.00076 -0.01498 -0.00001
F1 0.00216 -0.00391 0.00224
F2 -0.00126 0.00068 0.00332
F3 0.00077 -0.00027 0.00362
F4 -0.00108 -0.00301 0.00198
F5 -0.00073 0.00029 0.00019
F6 0.00642 0.00264 0.00287
F7 -0.00463 0.00861 -0.00798
F8 -0.01469 -0.00896 -0.00243
F9 -0.00391 0.00268 0.00619
F10 -0.00068 0.00407 -0.00387
F11 -0.00709 -0.02044 0.00622
F12 -0.01267 -0.00455 -0.01040
F13 -0.00322 -0.02484 -0.01151
F14 -0.00127 -0.00498 0.00097
F15 0.00493 0.00297 0.00106
F16 0.00101 -0.00161 -0.00650
F17 0.00113 -0.00150 -0.00409
F18 0.00126 -0.00357 0.00140
F19 -0.00117 -0.00556 0.00517
F20 -0.00106 -0.00249 0.00003
F21 0.00187 0.00034 0.00146
F22 -0.00263 -0.00187 -0.00168
F23 0.00064 -0.00058 -0.00389
F24 0.00019 -0.00090 -0.00040
F25 -0.00173 0.00385 -0.00201
F26 -0.00114 -0.00300 -0.00307
F27 -0.00136 0.00662 -0.00313
F28 0.00612 -0.00259 -0.00881
F29 -0.00187 0.00001 -0.00218
F30 0.00042 -0.00164 -0.00476
F31 -0.00068 -0.00245 -0.00215
F32 -0.00018 0.00095 0.00405
F33 -0.00140 0.00119 -0.00048
F34 0.00208 -0.00104 -0.00323
F35 0.00109 -0.00450 0.00122
F36 -0.00047 -0.00128 0.00150
F37 0.00239 0.00918 -0.00078
F38 0.00525 0.00157 -0.00301
F39 0.00061 -0.00071 0.00182
F40 0.00864 0.00343 0.00304
F41 -0.00996 0.01300 0.00845
F42 0.00156 -0.00042 0.00293
F43 0.08150 0.10270 0.08482
F44 -0.00020 -0.00270 0.00346
F45 -0.00251 -0.00047 -0.00074
F46 -0.00028 -0.00106 0.00316
Zr1 0.00129 0.01646 -0.01085
Zr2 -0.03506 -0.05538 -0.03344
In1 -0.00128 -0.00098 -0.00297
In2 0.00010 0.00837 0.00861
In3 0.00073 0.00960 -0.00740
In4 0.00079 0.00366 0.00373
In5 -0.00149 -0.00184 -0.00324
In6 -0.01867 -0.02691 -0.03084
Ta1 0.00920 0.00043 0.00180
Ta2 -0.00287 -0.00180 0.00463
Ta3 -0.00103 -0.00033 0.00408
Ta4 -0.00389 -0.00518 0.00178

F43 moved by 0.00245 0.00241 0.01460
F1 0.00215 -0.00777 0.00780
F2 -0.00257 0.00033 0.00640
F3 -0.00213 -0.00204 -0.00197
F4 -0.00105 0.00346 -0.00108
F5 0.00098 -0.00117 -0.00287
F6 0.00797 0.00274 0.00586
F7 -0.00395 0.00667 -0.00573
F8 -0.01421 -0.00902 -0.00079
F9 -0.00531 0.00330 0.00979
F10 -0.00080 -0.00055 0.00270
F11 0.00406 0.01752 -0.01295
F12 0.01473 0.00219 0.00906
F13 -0.00282 0.02159 0.00178
F14 -0.00005 0.00522 -0.00211
F15 0.00579 0.00383 0.00228
F16 -0.00040 -0.00079 -0.00236
F17 -0.00117 0.00161 0.00045
F18 0.00049 0.00180 -0.00168
F19 0.00439 0.00667 -0.01306
F20 -0.00010 0.00145 -0.00287
F21 0.00244 -0.00039 0.00385
F22 -0.00034 0.00069 0.00210
F23 -0.00258 0.00360 0.00625
F24 -0.00171 0.00125 0.00238
F25 -0.00131 0.00356 -0.00013
F26 0.00042 0.00036 -0.00025
F27 0.00301 -0.01018 0.01074
F28 -0.00895 0.01091 0.01508
F29 0.00034 0.00338 0.00176
F30 0.00062 -0.00077 -0.00061
F31 -0.00078 -0.00291 -0.00091
F32 -0.00178 0.00174 0.00769
F33 -0.00118 0.00103 0.00040
F34 0.00101 -0.00197 -0.00098
F35 -0.00007 0.00278 -0.00073
F36 0.00108 -0.00135 -0.00352
F37 0.00835 -0.01113 0.01048
F38 0.00459 0.00196 -0.00157
F39 0.00083 -0.00051 0.00243
F40 0.00941 0.00343 0.00485
F41 0.02279 -0.01388 -0.02413
F42 -0.00121 -0.00119 -0.00200
F43 -0.12488 -0.10534 -0.13998
F44 0.00021 -0.00512 0.00571
F45 -0.00151 -0.00093 0.00155
F46 0.00015 -0.00084 0.00121
Zr1 -0.00201 -0.01033 0.01417
Zr2 0.03538 0.04754 0.06169
In1 0.00046 0.00902 -0.00497
In2 0.00382 -0.00975 -0.00807
In3 0.00185 -0.00386 0.00869
In4 0.00263 -0.00945 -0.00766
In5 0.00032 0.00778 -0.00176
In6 0.04241 0.03900 0.08035
Ta1 0.00831 0.00401 -0.01368
Ta2 -0.00330 -0.00614 -0.00848
Ta3 -0.00059 -0.00359 -0.00750
Ta4 -0.00422 0.00052 -0.01308

F43 moved by -0.00245 -0.00241 -0.01460
F1 0.00216 -0.00320 0.00070
F2 -0.00023 0.00020 0.00107
F3 0.00181 0.00272 0.00378
F4 -0.00117 -0.00394 0.00321
F5 -0.00132 0.00154 0.00079
F6 0.00534 0.00224 0.00098
F7 -0.00490 0.00933 -0.00907
F8 -0.01502 -0.00920 -0.00317
F9 -0.00312 0.00215 0.00430
F10 -0.00071 0.00442 -0.00530
F11 -0.00481 -0.01922 0.01237
F12 -0.01418 -0.00577 -0.01280
F13 0.00089 -0.01847 0.00026
F14 -0.00117 -0.00510 0.00181
F15 0.00474 0.00294 0.00048
F16 0.00172 -0.00212 -0.00847
F17 0.00166 -0.00209 -0.00521
F18 -0.00022 -0.00201 0.00387
F19 -0.00107 -0.00728 0.01213
F20 0.00002 -0.00101 0.00278
F21 0.00156 0.00083 0.00043
F22 -0.00318 -0.00239 -0.00268
F23 0.00116 -0.00355 -0.00491
F24 0.00068 -0.00120 -0.00121
F25 -0.00199 0.00417 -0.00282
F26 -0.00109 -0.00420 -0.00276
F27 -0.00450 0.01153 -0.01090
F28 0.01050 -0.00882 -0.01463
F29 -0.00255 -0.00093 -0.00335
F30 0.00035 -0.00197 -0.00672
F31 -0.00055 -0.00168 -0.00310
F32 0.00046 0.00075 0.00251
F33 -0.00152 0.00259 -0.00186
F34 0.00334 -0.00154 -0.00580
F35 0.00108 -0.00384 0.00166
F36 -0.00194 0.00075 0.00275
F37 -0.00898 0.01296 -0.01222
F38 0.00555 0.00156 -0.00370
F39 0.00053 0.00020 0.00068
F40 0.00807 0.00303 0.00212
F41 -0.02155 0.01224 0.02251
F42 0.00288 0.00325 0.00336
F43 0.12238 0.10422 0.13840
F44 -0.00036 -0.00180 0.00228
F45 -0.00361 -0.00087 -0.00284
F46 -0.00050 -0.00007 0.00318
Zr1 0.00169 0.01001 -0.01714
Zr2 -0.04086 -0.04862 -0.06127
In1 -0.00155 -0.00600 0.00206
In2 0.00039 0.01229 0.00849
In3 -0.00110 0.00575 -0.01269
In4 -0.00006 0.00747 0.00594
In5 -0.00109 -0.00871 0.00203
In6 -0.03593 -0.03679 -0.07092
Ta1 0.00953 0.00069 0.00930
Ta2 -0.00270 -0.00224 0.00998
Ta3 -0.00107 -0.00060 0.00945
Ta4 -0.00391 -0.00463 0.00985

F44 moved by 0.01500 -0.00002 0.00001
F1 0.00212 -0.00538 0.00419
F2 -0.00137 0.00016 0.00371
F3 -0.00009 0.00033 0.00112
F4 -0.00112 -0.00032 0.00129
F5 -0.00025 0.00019 -0.00081
F6 0.00654 0.00235 0.00337
F7 -0.00438 0.00770 -0.00735
F8 -0.01475 -0.00929 -0.00213
F9 -0.00268 -0.00987 0.00644
F10 0.00447 -0.00318 0.00296
F11 -0.00039 -0.00092 -0.00010
F12 0.00056 -0.00180 -0.00127
F13 -0.00101 0.00158 0.00108
F14 -0.00063 -0.00008 -0.00003
F15 0.00695 0.00561 0.00176
F16 0.00062 -0.00163 -0.00563
F17 0.00082 -0.00098 -0.00285
F18 0.00006 -0.00007 0.00123
F19 0.00163 -0.00049 -0.00024
F20 0.00002 0.00026 0.00014
F21 0.00249 -0.00066 0.00226
F22 -0.00202 -0.00121 -0.00055
F23 -0.00070 0.00003 0.00087
F24 -0.00094 0.00018 0.00106
F25 -0.00116 0.00412 -0.00103
F26 -0.00023 -0.00178 -0.00129
F27 -0.00079 0.00067 -0.00002
F28 0.00083 0.00105 0.00025
F29 -0.00072 0.00153 -0.00051
F30 0.00892 -0.00239 0.00287
F31 -0.00079 -0.00270 -0.00160
F32 0.00013 0.00018 0.00445
F33 0.00037 -0.00040 -0.00226
F34 0.00066 0.00379 -0.01331
F35 0.00039 -0.00069 0.00042
F36 -0.00047 -0.00020 -0.00027
F37 0.00028 0.00054 -0.00009
F38 0.00634 0.00205 -0.00413
F39 0.00083 -0.00039 0.00192
F40 0.00417 0.01500 -0.00203
F41 0.00029 -0.00067 -0.00046
F42 0.00072 0.00090 0.00045
F43 -0.00073 0.00024 0.00147
F44 -0.04747 0.05738 -0.02500
F45 0.00816 -0.00611 0.01420
F46 -0.00024 -0.00001 0.00244
Zr1 0.00016 -0.00012 -0.00192
Zr2 -0.00100 0.00107 0.00001
In1 -0.00054 0.00193 -0.00206
In2 0.00280 0.00270 -0.00057
In3 0.00032 0.00108 -0.00261
In4 0.00132 -0.00136 -0.00137
In5 -0.00452 -0.00223 0.00007
In6 0.00077 -0.00119 0.00115
Ta1 0.00922 0.00314 -0.00164
Ta2 -0.00592 -0.00061 0.00164
Ta3 -0.00308 -0.00302 -0.00244
Ta4 0.02504 -0.05602 0.02271

F44 moved by -0.01500 0.00002 -0.00001
F1 0.00220 -0.00560 0.00430
F2 -0.00143 0.00038 0.00376
F3 -0.00022 0.00035 0.00070
F4 -0.00110 -0.00016 0.00086
F5 -0.00010 0.00020 -0.00126
F6 0.00676 0.00264 0.00346
F7 -0.00447 0.00832 -0.00745
F8 -0.01448 -0.00893 -0.00183
F9 -0.00587 0.01512 0.00771
F10 -0.00596 0.00754 -0.00596
F11 -0.00033 -0.00084 -0.00036
F12 0.00017 -0.00178 -0.00233
F13 -0.00102 0.00178 0.00079
F14 -0.00059 0.00024 -0.00028
F15 0.00363 0.00127 0.00101
F16 0.00069 -0.00127 -0.00519
F17 -0.00036 0.00055 -0.00187
F18 0.00020 -0.00012 0.00095
F19 0.00170 -0.00009 -0.00082
F20 -0.00010 0.00019 -0.00023
F21 0.00149 0.00114 0.00202
F22 -0.00146 -0.00044 0.00000
F23 -0.00071 0.00008 0.00049
F24 -0.00007 -0.00014 0.00010
F25 -0.00213 0.00359 -0.00192
F26 -0.00039 -0.00201 -0.00166
F27 -0.00078 0.00086 -0.00032
F28 0.00095 0.00087 -0.00008
F29 -0.00151 0.00088 -0.00110
F30 -0.00825 -0.00029 -0.01059
F31 -0.00053 -0.00187 -0.00243
F32 -0.00147 0.00233 0.00577
F33 -0.00310 0.00410 0.00084
F34 0.00385 -0.00736 0.00651
F35 0.00062 -0.00034 0.00048
F36 -0.00039 -0.00039 -0.00053
F37 -0.00067 0.00105 -0.00143
F38 0.00379 0.00146 -0.00117
F39 0.00052 0.00010 0.00117
F40 0.01336 -0.00873 0.00903
F41 0.00054 -0.00092 -0.00099
F42 0.00094 0.00117 0.00089
F43 -0.00104 0.00000 0.00097
F44 0.04884 -0.06626 0.03402
F45 -0.01313 0.00411 -0.01514
F46 -0.00011 -0.00090 0.00195
Zr1 -0.00049 -0.00031 -0.00099
Zr2 -0.00032 0.00067 0.00228
In1 -0.00056 0.00102 -0.00083
In2 0.00139 -0.00034 0.00109
In3 0.00043 0.00082 -0.00139
In4 0.00123 -0.00056 -0.00033
In5 0.00375 0.00138 0.00021
In6 0.00071 -0.00093 0.00229
Ta1 0.00862 0.00152 -0.00273
Ta2 -0.00007 -0.00795 -0.00022
Ta3 0.00143 -0.00110 0.00453
Ta4 -0.03461 0.05390 -0.02677

F44 moved by 0.00076 0.01498 0.00001
F1 0.00215 -0.00541 0.00424
F2 -0.00157 0.00093 0.00369
F3 -0.00051 0.00039 -0.00020
F4 -0.00107 0.00005 0.00014
F5 0.00022 0.00018 -0.00220
F6 0.00708 0.00323 0.00348
F7 -0.00511 0.01094 -0.00854
F8 -0.01397 -0.00816 -0.00149
F9 -0.01810 0.01602 0.01911
F10 -0.00289 0.04058 -0.03047
F11 -0.00033 -0.00089 -0.00078
F12 -0.00129 -0.00186 -0.00487
F13 -0.00104 0.00238 -0.00008
F14 -0.00056 0.00138 -0.00058
F15 0.01282 0.01212 0.00357
F16 -0.00005 0.00043 -0.00320
F17 -0.00332 0.00498 0.00197
F18 0.00032 -0.00008 0.00054
F19 0.00184 0.00089 -0.00210
F20 -0.00025 0.00015 -0.00084
F21 0.00032 0.00616 0.00121
F22 0.00253 0.00422 0.00347
F23 0.00055 0.00065 -0.00177
F24 0.00078 -0.00107 -0.00110
F25 -0.00063 -0.00028 -0.00014
F26 -0.00067 -0.00243 -0.00234
F27 -0.00074 0.00133 -0.00105
F28 0.00118 0.00053 -0.00073
F29 -0.00188 -0.00078 -0.00223
F30 -0.00221 -0.00395 -0.01177
F31 -0.00073 -0.00083 -0.00395
F32 -0.00376 0.00569 0.00781
F33 -0.00468 0.00447 0.00401
F34 0.00971 -0.01166 -0.01502
F35 0.00082 0.00070 0.00070
F36 -0.00015 -0.00078 -0.00037
F37 -0.00023 0.00050 -0.00196
F38 0.00749 0.00009 -0.00566
F39 0.00048 0.00092 -0.00021
F40 0.02307 0.01621 0.00460
F41 0.00110 -0.00158 -0.00214
F42 0.00034 -0.00015 0.00020
F43 -0.00168 -0.00058 -0.00020
F44 0.05604 -0.37156 0.16665
F45 -0.01153 -0.01350 -0.00652
F46 -0.00014 -0.00110 0.00381
Zr1 -0.00004 -0.00053 -0.00115
Zr2 0.00028 0.00082 0.00794
In1 -0.00069 -0.00058 0.00188
In2 -0.00021 -0.01106 0.00580
In3 0.00062 0.00015 0.00096
In4 0.00137 0.00089 0.00156
In5 -0.00027 0.00929 -0.00174
In6 0.00063 -0.00031 0.00469
Ta1 0.00926 -0.00489 -0.00396
Ta2 -0.00349 -0.02943 -0.00972
Ta3 -0.00328 0.00679 0.01300
Ta4 -0.05394 0.31938 -0.13596

F44 moved by -0.00076 -0.01498 -0.00001
F1 0.00215 -0.00553 0.00425
F2 -0.00123 -0.00040 0.00377
F3 0.00020 0.00029 0.00206
F4 -0.00115 -0.00055 0.00204
F5 -0.00058 0.00020 0.00015
F6 0.00622 0.00174 0.00334
F7 -0.00374 0.00506 -0.00627
F8 -0.01527 -0.01006 -0.00248
F9 0.01005 -0.01081 -0.00536
F10 0.00141 -0.03775 0.02856
F11 -0.00040 -0.00088 0.00034
F12 0.00207 -0.00169 0.00137
F13 -0.00100 0.00098 0.00198
F14 -0.00066 -0.00126 0.00029
F15 -0.00215 -0.00520 -0.00078
F16 0.00138 -0.00334 -0.00767
F17 0.00383 -0.00550 -0.00673
F18 -0.00007 -0.00010 0.00166
F19 0.00149 -0.00149 0.00107
F20 0.00018 0.00030 0.00077
F21 0.00367 -0.00572 0.00306
F22 -0.00606 -0.00593 -0.00405
F23 -0.00201 -0.00052 0.00321
F24 -0.00183 0.00112 0.00231
F25 -0.00263 0.00801 -0.00277
F26 0.00006 -0.00134 -0.00058
F27 -0.00083 0.00019 0.00073
F28 0.00059 0.00140 0.00092
F29 -0.00031 0.00325 0.00068
F30 0.00323 0.00115 0.00453
F31 -0.00061 -0.00381 -0.00003
F32 0.00241 -0.00314 0.00235
F33 0.00193 -0.00087 -0.00540
F34 -0.00538 0.00842 0.00809
F35 0.00019 -0.00176 0.00023
F36 -0.00071 0.00019 -0.00042
F37 -0.00016 0.00113 0.00041
F38 0.00258 0.00342 0.00047
F39 0.00087 -0.00126 0.00337
F40 -0.00602 -0.01003 0.00233
F41 -0.00029 0.00001 0.00073
F42 0.00132 0.00222 0.00113
F43 -0.00006 0.00085 0.00267
F44 -0.06165 0.38871 -0.17317
F45 0.00637 0.01197 0.00506
F46 -0.00021 0.00017 0.00056
Zr1 -0.00028 0.00016 -0.00182
Zr2 -0.00162 0.00085 -0.00579
In1 -0.00041 0.00360 -0.00484
In2 0.00449 0.01367 -0.00552
In3 0.00012 0.00177 -0.00505
In4 0.00117 -0.00287 -0.00335
In5 -0.00049 -0.01010 0.00215
In6 0.00085 -0.00183 -0.00133
Ta1 0.00858 0.00957 -0.00031
Ta2 -0.00251 0.02112 0.01125
Ta3 0.00166 -0.01091 -0.01131
Ta4 0.05123 -0.34687 0.14713

F44 moved by 0.00245 0.00241 0.01460
F1 0.00210 -0.00511 0.00446
F2 -0.00143 0.00009 0.00406
F3 0.00025 0.00040 0.00219
F4 -0.00117 -0.00080 0.00243
F5 -0.00060 0.00025 0.00023
F6 0.00657 0.00223 0.00356
F7 -0.00426 0.00710 -0.00739
F8 -0.01464 -0.00904 -0.00217
F9 -0.00452 0.01073 -0.00529
F10 0.00020 -0.00286 0.00764
F11 -0.00049 -0.00147 0.00111
F12 0.00092 -0.00204 -0.00064
F13 -0.00098 0.00140 0.00162
F14 -0.00054 -0.00001 0.00020
F15 0.00543 0.00407 0.00024
F16 0.00093 -0.00167 -0.00631
F17 0.00115 -0.00117 -0.00400
F18 -0.00052 0.00035 0.00226
F19 0.00148 -0.00117 0.00086
F20 0.00047 0.00064 0.00137
F21 0.00182 0.00045 0.00113
F22 -0.00269 -0.00159 -0.00162
F23 -0.00098 -0.00059 0.00147
F24 -0.00171 0.00072 0.00262
F25 -0.00061 0.00470 -0.00044
F26 0.00017 -0.00131 -0.00026
F27 -0.00083 0.00021 0.00081
F28 0.00048 0.00143 0.00120
F29 -0.00021 0.00278 0.00110
F30 0.00628 -0.00259 0.00153
F31 -0.00103 -0.00415 -0.00066
F32 0.00081 -0.00010 0.00255
F33 -0.00270 0.00556 -0.00226
F34 -0.00628 -0.01067 0.01391
F35 0.00050 -0.00036 0.00059
F36 -0.00090 0.00022 0.00055
F37 -0.00032 -0.00077 0.00155
F38 0.00052 0.00222 0.00338
F39 0.00073 -0.00153 0.00363
F40 0.00359 0.00681 -0.00459
F41 -0.00018 -0.00033 0.00063
F42 0.00170 0.00237 0.00223
F43 -0.00025 0.00051 0.00254
F44 -0.02640 0.11252 -0.09568
F45 0.01005 -0.00717 0.00893
F46 -0.00039 0.00059 0.00296
Zr1 0.00012 -0.00190 -0.00563
Zr2 -0.00104 0.00253 -0.00392
In1 -0.00028 0.00326 -0.00477
In2 0.00246 0.00412 -0.00043
In3 0.00004 0.00120 -0.00572
In4 0.00111 -0.00259 -0.00472
In5 0.00059 -0.00638 -0.00449
In6 0.00087 -0.00130 -0.00200
Ta1 0.00876 0.00325 -0.00130
Ta2 -0.00312 -0.00305 0.00955
Ta3 0.00149 -0.00238 -0.00936
Ta4 0.01748 -0.10863 0.07855

F44 moved by -0.00245 -0.00241 -0.01460
F1 0.00222 -0.00587 0.00403
F2 -0.00138 0.00046 0.00341
F3 -0.00057 0.00028 -0.00037
F4 -0.00105 0.00031 -0.00029
F5 0.00025 0.00014 -0.00231
F6 0.00674 0.00276 0.00327
F7 -0.00459 0.00892 -0.00740
F8 -0.01459 -0.00918 -0.00179
F9 -0.00386 -0.00526 0.01948
F10 -0.00174 0.00719 -0.01054
F11 -0.00023 -0.00028 -0.00157
F12 -0.00020 -0.00153 -0.00295
F13 -0.00105 0.00196 0.00025
F14 -0.00068 0.00017 -0.00052
F15 0.00513 0.00274 0.00252
F16 0.00038 -0.00123 -0.00450
F17 -0.00069 0.00072 -0.00074
F18 0.00079 -0.00054 -0.00008
F19 0.00185 0.00059 -0.00193
F20 -0.00055 -0.00019 -0.00147
F21 0.00217 0.00001 0.00316
F22 -0.00080 -0.00007 0.00106
F23 -0.00043 0.00070 -0.00011
F24 0.00070 -0.00068 -0.00147
F25 -0.00272 0.00299 -0.00253
F26 -0.00080 -0.00249 -0.00269
F27 -0.00074 0.00132 -0.00115
F28 0.00130 0.00048 -0.00103
F29 -0.00202 -0.00037 -0.00271
F30 -0.00550 -0.00011 -0.00894
F31 -0.00029 -0.00041 -0.00336
F32 -0.00215 0.00261 0.00769
F33 -0.00004 -0.00188 0.00082
F34 0.01039 0.00682 -0.02026
F35 0.00051 -0.00067 0.00031
F36 0.00003 -0.00081 -0.00135
F37 -0.00008 0.00236 -0.00307
F38 0.00980 0.00129 -0.00889
F39 0.00063 0.00125 -0.00055
F40 0.01392 -0.00026 0.01162
F41 0.00100 -0.00126 -0.00208
F42 -0.00004 -0.00029 -0.00090
F43 -0.00152 -0.00027 -0.00010
F44 0.02650 -0.11815 0.10492
F45 -0.01486 0.00512 -0.01005
F46 0.00005 -0.00150 0.00141
Zr1 -0.00045 0.00147 0.00274
Zr2 -0.00028 -0.00079 0.00621
In1 -0.00083 -0.00031 0.00188
In2 0.00173 -0.00173 0.00097
In3 0.00071 0.00070 0.00173
In4 0.00143 0.00068 0.00304
In5 -0.00132 0.00546 0.00482
In6 0.00061 -0.00081 0.00545
Ta1 0.00909 0.00142 -0.00311
Ta2 -0.00287 -0.00543 -0.00814
Ta3 -0.00320 -0.00179 0.01143
Ta4 -0.02582 0.10323 -0.08330

F45 moved by 0.01500 -0.00002 0.00001
F1 0.00219 -0.00587 0.00522
F2 -0.00190 0.00079 0.00486
F3 0.00021 0.00054 0.00197
F4 -0.00116 -0.00074 0.00224
F5 -0.00053 0.00039 0.00002
F6 0.00720 0.00288 0.00422
F7 -0.00452 0.00823 -0.00739
F8 -0.01426 -0.00858 -0.00159
F9 -0.00953 0.00549 0.01292
F10 0.00144 0.01737 -0.00893
F11 -0.00060 -0.00166 0.00119
F12 -0.00102 -0.00264 -0.00340
F13 -0.00049 0.00141 0.00079
F14 -0.00046 0.00147 -0.00042
F15 0.00509 0.00432 0.00031
F16 0.00015 -0.00037 -0.00404
F17 0.00012 0.00099 -0.00348
F18 -0.00066 0.00063 0.00225
F19 0.00134 -0.00092 0.00054
F20 0.00050 0.00087 0.00135
F21 0.00101 0.00352 0.00045
F22 -0.00114 0.00081 -0.00112
F23 0.00071 -0.00090 -0.00133
F24 -0.00115 0.00025 0.00188
F25 -0.00082 0.00243 0.00003
F26 0.00012 -0.00153 -0.00034
F27 -0.00083 0.00023 0.00085
F28 0.00050 0.00124 0.00115
F29 -0.00060 0.00164 0.00042
F30 0.00087 -0.00198 -0.00374
F31 -0.00084 -0.00299 -0.00138
F32 0.00002 0.00131 0.00356
F33 0.00076 0.01085 -0.00617
F34 0.06005 -0.01416 -0.02154
F35 0.00017 0.00128 -0.00005
F36 -0.00166 0.00100 0.00171
F37 0.00167 -0.00877 0.01083
F38 0.00420 0.00149 -0.00173
F39 0.00076 -0.00081 0.00282
F40 0.04342 0.01469 0.00391
F41 -0.00017 -0.00081 0.00056
F42 0.00186 0.00134 0.00134
F43 -0.00033 0.00005 0.00222
F44 0.01051 -0.01283 0.01642
F45 -0.16109 -0.05719 -0.08685
F46 -0.00561 0.00502 0.00500
Zr1 0.00206 -0.00395 -0.00688
Zr2 -0.00094 0.00736 -0.00152
In1 -0.00026 0.00174 -0.00436
In2 0.00087 -0.00380 0.00667
In3 0.00004 0.00058 -0.00510
In4 0.00121 -0.00123 -0.00439
In5 -0.00197 0.00542 0.00528
In6 0.00094 -0.00075 -0.00176
Ta1 0.00893 0.00000 -0.00579
Ta2 -0.00225 -0.01482 0.00967
Ta3 -0.00047 0.00079 -0.00384
Ta4 0.05629 0.03886 0.07453

F45 moved by -0.01500 0.00002 -0.00001
F1 0.00212 -0.00509 0.00327
F2 -0.00090 -0.00025 0.00259
F3 -0.00052 0.00014 -0.00014
F4 -0.00106 0.00025 -0.00009
F5 0.00017 -0.00001 -0.00210
F6 0.00610 0.00211 0.00261
F7 -0.00433 0.00777 -0.00740
F8 -0.01497 -0.00965 -0.00238
F9 0.00139 -0.00004 0.00111
F10 -0.00283 -0.01363 0.00644
F11 -0.00012 -0.00010 -0.00165
F12 0.00177 -0.00092 -0.00015
F13 -0.00154 0.00195 0.00109
F14 -0.00075 -0.00134 0.00011
F15 0.00542 0.00243 0.00246
F16 0.00118 -0.00255 -0.00680
F17 0.00036 -0.00148 -0.00125
F18 0.00092 -0.00082 -0.00007
F19 0.00198 0.00034 -0.00160
F20 -0.00059 -0.00043 -0.00145
F21 0.00299 -0.00309 0.00384
F22 -0.00237 -0.00250 0.00056
F23 -0.00214 0.00101 0.00274
F24 0.00013 -0.00020 -0.00072
F25 -0.00249 0.00531 -0.00299
F26 -0.00075 -0.00226 -0.00260
F27 -0.00074 0.00130 -0.00119
F28 0.00127 0.00067 -0.00099
F29 -0.00163 0.00079 -0.00202
F30 0.00010 -0.00076 -0.00359
F31 -0.00049 -0.00159 -0.00263
F32 -0.00134 0.00118 0.00665
F33 -0.00344 -0.00711 0.00466
F34 -0.05582 0.01055 0.01514
F35 0.00085 -0.00233 0.00096
F36 0.00079 -0.00158 -0.00252
F37 -0.00216 0.01032 -0.01232
F38 0.00595 0.00204 -0.00355
F39 0.00059 0.00051 0.00028
F40 -0.02658 -0.00838 0.00309
F41 0.00099 -0.00077 -0.00200
F42 -0.00017 0.00076 0.00002
F43 -0.00143 0.00020 0.00022
F44 -0.01077 0.00617 -0.00877
F45 0.16194 0.05916 0.09009
F46 0.00523 -0.00601 -0.00072
Zr1 -0.00243 0.00355 0.00403
Zr2 -0.00037 -0.00568 0.00378
In1 -0.00085 0.00123 0.00147
In2 0.00335 0.00630 -0.00627
In3 0.00071 0.00132 0.00110
In4 0.00133 -0.00069 0.00270
In5 0.00208 -0.00552 -0.00394
In6 0.00053 -0.00137 0.00521
Ta1 0.00891 0.00472 0.00146
Ta2 -0.00369 0.00644 -0.00821
Ta3 -0.00118 -0.00500 0.00583
Ta4 -0.07071 -0.04740 -0.08341

F45 moved by 0.00076 0.01498 0.00001
F1 0.00219 -0.00581 0.00508
F2 -0.00184 0.00080 0.00468
F3 0.00013 0.00063 0.00170
F4 -0.00115 -0.00071 0.00212
F5 -0.00045 0.00044 -0.00023
F6 0.00716 0.00291 0.00409
F7 -0.00461 0.00862 -0.00762
F8 -0.01423 -0.00852 -0.00159
F9 -0.00276 0.00505 0.01540
F10 0.01075 0.02339 -0.00729
F11 -0.00067 -0.00228 0.00156
F12 -0.00093 -0.00199 -0.00391
F13 -0.00095 0.00227 0.00040
F14 -0.00039 0.00287 -0.00026
F15 0.00647 0.00598 0.00022
F16 0.00013 -0.00023 -0.00392
F17 -0.00045 0.00244 -0.00265
F18 -0.00103 0.00101 0.00251
F19 0.00156 -0.00004 -0.00035
F20 0.00070 0.00111 0.00160
F21 0.00074 0.00474 0.00027
F22 -0.00008 0.00230 -0.00017
F23 0.00025 0.00010 -0.00210
F24 -0.00094 0.00010 0.00155
F25 -0.00090 0.00220 -0.00009
F26 0.00003 -0.00172 -0.00057
F27 -0.00081 0.00044 0.00048
F28 0.00060 0.00105 0.00087
F29 -0.00075 0.00137 0.00012
F30 0.00057 -0.00220 -0.00447
F31 -0.00082 -0.00275 -0.00168
F32 -0.00022 0.00178 0.00376
F33 0.00092 0.01164 -0.00633
F34 0.01666 -0.01624 -0.01471
F35 -0.00012 0.00246 0.00002
F36 -0.00116 0.00019 0.00243
F37 -0.00076 -0.00712 0.00134
F38 0.00456 0.00137 -0.00211
F39 0.00073 -0.00059 0.00246
F40 0.02612 0.01516 0.00519
F41 0.00042 -0.00126 -0.00046
F42 0.00124 0.00077 0.00169
F43 -0.00097 -0.00031 0.00134
F44 -0.00457 -0.01641 0.00129
F45 -0.06808 -0.08090 -0.05406
F46 -0.00551 0.01274 0.01322
Zr1 0.00332 -0.00491 -0.01107
Zr2 -0.00025 0.00411 0.00347
In1 -0.00032 0.00135 -0.00353
In2 0.00111 -0.00901 0.00747
In3 0.00008 -0.00028 -0.00465
In4 0.00124 -0.00085 -0.00375
In5 0.00080 0.01772 0.00923
In6 0.00084 0.00011 -0.00065
Ta1 0.00900 -0.00071 -0.00545
Ta2 -0.00366 -0.02111 0.00884
Ta3 -0.00065 0.00132 -0.00203
Ta4 0.02173 0.04542 0.04128

F45 moved by -0.00076 -0.01498 -0.00001
F1 0.00212 -0.00515 0.00341
F2 -0.00097 -0.00026 0.00279
F3 -0.00043 0.00005 0.00014
F4 -0.00107 0.00022 0.00004
F5 0.00009 -0.00005 -0.00183
F6 0.00614 0.00207 0.00274
F7 -0.00424 0.00739 -0.00718
F8 -0.01500 -0.00970 -0.00238
F9 -0.00571 0.00042 -0.00142
F10 -0.01267 -0.02011 0.00476
F11 -0.00006 0.00050 -0.00200
F12 0.00169 -0.00156 0.00037
F13 -0.00109 0.00111 0.00149
F14 -0.00082 -0.00271 -0.00004
F15 0.00407 0.00082 0.00251
F16 0.00119 -0.00267 -0.00691
F17 0.00095 -0.00291 -0.00211
F18 0.00127 -0.00119 -0.00031
F19 0.00177 -0.00054 -0.00070
F20 -0.00077 -0.00066 -0.00166
F21 0.00325 -0.00427 0.00399
F22 -0.00344 -0.00398 -0.00041
F23 -0.00170 0.00004 0.00351
F24 -0.00009 -0.00006 -0.00037
F25 -0.00239 0.00552 -0.00285
F26 -0.00065 -0.00207 -0.00236
F27 -0.00076 0.00108 -0.00081
F28 0.00117 0.00087 -0.00069
F29 -0.00146 0.00107 -0.00171
F30 0.00041 -0.00055 -0.00285
F31 -0.00051 -0.00185 -0.00232
F32 -0.00109 0.00071 0.00642
F33 -0.00354 -0.00788 0.00480
F34 -0.01213 0.01269 0.00785
F35 0.00112 -0.00348 0.00090
F36 0.00030 -0.00078 -0.00321
F37 0.00033 0.00875 -0.00293
F38 0.00559 0.00216 -0.00316
F39 0.00062 0.00028 0.00066
F40 -0.00860 -0.00888 0.00181
F41 0.00041 -0.00032 -0.00098
F42 0.00040 0.00128 -0.00037
F43 -0.00079 0.00056 0.00111
F44 0.00455 0.00951 0.00678
F45 0.06457 0.07897 0.05317
F46 0.00504 -0.01336 -0.00858
Zr1 -0.00361 0.00451 0.00805
Zr2 -0.00108 -0.00246 -0.00120
In1 -0.00078 0.00162 0.00059
In2 0.00313 0.01148 -0.00708
In3 0.00067 0.00217 0.00060
In4 0.00131 -0.00108 0.00201
In5 -0.00075 -0.01797 -0.00784
In6 0.00065 -0.00222 0.00406
Ta1 0.00884 0.00539 0.00110
Ta2 -0.00235 0.01263 -0.00725
Ta3 -0.00100 -0.00549 0.00392
Ta4 -0.03210 -0.04965 -0.04608

F45 moved by 0.00245 0.00241 0.01460
F1 0.00224 -0.00621 0.00606
F2 -0.00229 0.00114 0.00585
F3 0.00057 0.00069 0.00306
F4 -0.00121 -0.00121 0.00337
F5 -0.00089 0.00057 0.00112
F6 0.00761 0.00310 0.00491
F7 -0.00446 0.00807 -0.00720
F8 -0.01399 -0.00821 -0.00127
F9 -0.00004 0.01026 0.01727
F10 0.00045 0.01461 -0.01499
F11 -0.00078 -0.00226 0.00247
F12 -0.00150 -0.00349 -0.00400
F13 -0.00015 0.00106 0.00076
F14 -0.00037 0.00249 -0.00047
F15 0.00465 0.00357 -0.00047
F16 -0.00013 0.00025 -0.00323
F17 0.00115 0.00070 -0.00554
F18 -0.00137 0.00125 0.00329
F19 0.00109 -0.00168 0.00175
F20 0.00101 0.00141 0.00266
F21 0.00063 0.00469 -0.00050
F22 -0.00201 0.00046 -0.00264
F23 0.00116 -0.00165 -0.00283
F24 -0.00197 0.00059 0.00325
F25 -0.00058 0.00198 0.00110
F26 0.00056 -0.00112 0.00077
F27 -0.00088 -0.00034 0.00189
F28 0.00012 0.00157 0.00223
F29 0.00010 0.00239 0.00172
F30 0.00076 -0.00207 -0.00044
F31 -0.00114 -0.00395 -0.00037
F32 0.00043 0.00098 0.00255
F33 0.00033 0.01116 -0.00930
F34 0.02322 -0.01538 -0.02639
F35 -0.00040 0.00246 -0.00076
F36 -0.00221 0.00192 0.00313
F37 0.00672 -0.01564 0.02082
F38 0.00410 0.00136 -0.00096
F39 0.00093 -0.00159 0.00419
F40 0.03927 0.01868 0.00886
F41 -0.00068 -0.00069 0.00183
F42 0.00190 0.00211 0.00187
F43 0.00023 0.00008 0.00342
F44 0.01492 -0.01325 0.01356
F45 -0.12217 -0.06998 -0.13281
F46 -0.00632 0.01414 0.00935
Zr1 0.00396 -0.00747 -0.01206
Zr2 -0.00162 0.01266 -0.00459
In1 0.00002 0.00229 -0.00742
In2 0.00091 -0.00444 0.01044
In3 -0.00030 0.00046 -0.00821
In4 0.00113 -0.00174 -0.00783
In5 0.00408 0.01405 0.02681
In6 0.00111 -0.00066 -0.00538
Ta1 0.00873 -0.00112 -0.00871
Ta2 -0.00161 -0.01449 0.01602
Ta3 -0.00027 0.00162 -0.01143
Ta4 0.03527 0.03381 0.09340

F45 moved by -0.00245 -0.00241 -0.01460
F1 0.00208 -0.00477 0.00244
F2 -0.00051 -0.00060 0.00162
F3 -0.00088 -0.00001 -0.00121
F4 -0.00101 0.00072 -0.00121
F5 0.00053 -0.00018 -0.00318
F6 0.00570 0.00188 0.00192
F7 -0.00438 0.00793 -0.00759
F8 -0.01524 -0.01002 -0.00269
F9 -0.00853 -0.00509 -0.00352
F10 -0.00182 -0.01057 0.01248
F11 0.00005 0.00050 -0.00292
F12 0.00222 -0.00009 0.00041
F13 -0.00187 0.00229 0.00111
F14 -0.00084 -0.00233 0.00015
F15 0.00587 0.00317 0.00322
F16 0.00145 -0.00317 -0.00759
F17 -0.00066 -0.00117 0.00078
F18 0.00162 -0.00143 -0.00109
F19 0.00223 0.00108 -0.00279
F20 -0.00108 -0.00096 -0.00273
F21 0.00336 -0.00426 0.00479
F22 -0.00150 -0.00214 0.00206
F23 -0.00258 0.00176 0.00417
F24 0.00094 -0.00054 -0.00207
F25 -0.00272 0.00576 -0.00405
F26 -0.00118 -0.00266 -0.00370
F27 -0.00069 0.00186 -0.00222
F28 0.00165 0.00035 -0.00205
F29 -0.00232 0.00005 -0.00331
F30 0.00021 -0.00066 -0.00685
F31 -0.00019 -0.00064 -0.00363
F32 -0.00176 0.00151 0.00767
F33 -0.00301 -0.00749 0.00775
F34 -0.01843 0.01177 0.01944
F35 0.00139 -0.00347 0.00165
F36 0.00133 -0.00247 -0.00389
F37 -0.00691 0.01685 -0.02173
F38 0.00605 0.00217 -0.00431
F39 0.00043 0.00128 -0.00108
F40 -0.02242 -0.01251 -0.00222
F41 0.00149 -0.00089 -0.00325
F42 -0.00025 -0.00004 -0.00056
F43 -0.00198 0.00017 -0.00096
F44 -0.01544 0.00661 -0.00575
F45 0.12139 0.06949 0.13218
F46 0.00583 -0.01479 -0.00496
Zr1 -0.00425 0.00701 0.00912
Zr2 0.00029 -0.01082 0.00684
In1 -0.00112 0.00069 0.00448
In2 0.00331 0.00686 -0.00991
In3 0.00105 0.00144 0.00417
In4 0.00142 -0.00020 0.00609
In5 -0.00264 -0.01274 -0.02395
In6 0.00037 -0.00146 0.00877
Ta1 0.00911 0.00584 0.00434
Ta2 -0.00435 0.00614 -0.01452
Ta3 -0.00139 -0.00584 0.01332
Ta4 -0.04942 -0.04119 -0.09947

F46 moved by 0.01500 -0.00002 0.00001
F1 0.00211 -0.00511 0.00376
F2 -0.00116 0.00003 0.00316
F3 -0.00039 0.00000 0.00028
F4 -0.00109 0.00038 0.00026
F5 0.00007 -0.00011 -0.00173
F6 0.00641 0.00234 0.00299
F7 -0.00451 0.00822 -0.00775
F8 -0.01471 -0.00915 -0.00221
F9 -0.00415 0.00251 0.00661
F10 -0.00099 0.00073 -0.00039
F11 -0.00059 0.00225 -0.00211
F12 0.00012 -0.00246 -0.00154
F13 -0.00033 0.00017 0.00065
F14 -0.00421 -0.00150 0.00117
F15 0.00409 0.00379 0.00095
F16 0.00085 -0.00155 -0.00593
F17 -0.00172 0.00291 -0.00112
F18 0.00386 -0.00164 -0.00044
F19 0.00148 -0.00129 -0.00012
F20 -0.00329 -0.00109 -0.00304
F21 0.00153 0.00156 0.00143
F22 -0.00013 0.00027 0.00163
F23 -0.00033 -0.00092 0.00112
F24 -0.00018 -0.00011 0.00002
F25 -0.00174 0.00400 -0.00180
F26 -0.00052 -0.00191 -0.00190
F27 -0.00080 0.00078 -0.00041
F28 0.00107 0.00100 -0.00022
F29 -0.00135 0.00100 -0.00129
F30 0.00044 -0.00159 -0.00463
F31 -0.00063 -0.00214 -0.00242
F32 -0.00053 0.00172 0.00422
F33 0.01351 0.01275 -0.01818
F34 0.00308 -0.00169 -0.00254
F35 0.01868 -0.01764 -0.00489
F36 -0.00813 -0.00181 0.02845
F37 0.00086 -0.00415 0.00253
F38 0.00516 0.00175 -0.00292
F39 0.00059 0.00009 0.00096
F40 0.00815 0.00277 0.00340
F41 0.00008 -0.00086 -0.00035
F42 0.03188 0.01598 -0.00830
F43 -0.00055 0.00022 0.00149
F44 -0.00013 -0.00342 0.00377
F45 -0.00801 -0.00590 -0.00516
F46 -0.16578 0.08823 0.00150
Zr1 0.01680 -0.00508 0.00754
Zr2 -0.00138 0.00515 -0.00141
In1 -0.00068 0.00177 0.00010
In2 0.00383 0.00840 -0.00365
In3 0.00065 0.00221 0.00030
In4 0.00123 -0.00127 0.00056
In5 0.09459 -0.08369 -0.00209
In6 0.00100 -0.00207 0.00250
Ta1 0.00904 0.00222 -0.00009
Ta2 -0.00088 -0.01490 0.00468
Ta3 -0.00086 -0.00202 0.00352
Ta4 -0.00144 -0.00016 -0.00092

F46 moved by -0.01500 0.00002 -0.00001
F1 0.00220 -0.00585 0.00472
F2 -0.00164 0.00051 0.00430
F3 0.00008 0.00068 0.00155
F4 -0.00113 -0.00087 0.00190
F5 -0.00042 0.00050 -0.00034
F6 0.00689 0.00265 0.00384
F7 -0.00434 0.00778 -0.00705
F8 -0.01452 -0.00908 -0.00176
F9 -0.00428 0.00294 0.00748
F10 -0.00052 0.00313 -0.00220
F11 -0.00014 -0.00400 0.00166
F12 0.00063 -0.00111 -0.00201
F13 -0.00170 0.00319 0.00125
F14 0.00301 0.00149 -0.00159
F15 0.00640 0.00296 0.00183
F16 0.00047 -0.00136 -0.00491
F17 0.00216 -0.00341 -0.00359
F18 -0.00355 0.00141 0.00261
F19 0.00184 0.00070 -0.00093
F20 0.00324 0.00156 0.00298
F21 0.00245 -0.00109 0.00284
F22 -0.00338 -0.00194 -0.00220
F23 -0.00111 0.00104 0.00028
F24 -0.00084 0.00016 0.00115
F25 -0.00156 0.00373 -0.00115
F26 -0.00010 -0.00188 -0.00104
F27 -0.00077 0.00075 0.00007
F28 0.00070 0.00092 0.00040
F29 -0.00087 0.00143 -0.00031
F30 0.00054 -0.00115 -0.00271
F31 -0.00069 -0.00245 -0.00158
F32 -0.00079 0.00078 0.00597
F33 -0.01585 -0.00889 0.01617
F34 0.00126 -0.00185 -0.00425
F35 -0.01822 0.01724 0.00608
F36 0.00697 0.00122 -0.02915
F37 -0.00125 0.00571 -0.00403
F38 0.00499 0.00177 -0.00236
F39 0.00076 -0.00039 0.00215
F40 0.00932 0.00369 0.00358
F41 0.00074 -0.00071 -0.00108
F42 -0.03072 -0.01441 0.01028
F43 -0.00121 0.00003 0.00097
F44 -0.00001 -0.00351 0.00422
F45 0.00284 0.00411 0.00386
F46 0.16091 -0.08278 0.00183
Zr1 -0.01765 0.00476 -0.01004
Zr2 0.00007 -0.00342 0.00362
In1 -0.00042 0.00120 -0.00301
In2 0.00032 -0.00590 0.00406
In3 0.00010 -0.00030 -0.00430
In4 0.00131 -0.00066 -0.00227
In5 -0.08930 0.07630 0.00257
In6 0.00047 -0.00006 0.00091
Ta1 0.00880 0.00247 -0.00426
Ta2 -0.00497 0.00636 -0.00314
Ta3 -0.00080 -0.00216 -0.00156
Ta4 -0.00674 -0.00393 -0.00231

F46 moved by 0.00076 0.01498 0.00001
F1 0.00214 -0.00532 0.00424
F2 -0.00144 0.00037 0.00384
F3 0.00003 0.00057 0.00143
F4 -0.00113 -0.00083 0.00160
F5 -0.00034 0.00034 -0.00060
F6 0.00669 0.00255 0.00346
F7 -0.00449 0.00814 -0.00760
F8 -0.01453 -0.00891 -0.00199
F9 -0.00470 0.00374 0.00871
F10 -0.00056 0.00612 -0.00322
F11 -0.00044 -0.00394 0.00061
F12 0.00143 0.00082 -0.00126
F13 -0.00264 0.00417 0.00173
F14 -0.00130 0.01447 0.01300
F15 0.00572 0.00264 -0.00067
F16 0.00064 -0.00117 -0.00539
F17 0.00497 0.00838 -0.00950
F18 -0.00160 0.00025 0.00222
F19 0.00218 0.00113 -0.00066
F20 0.00105 -0.00008 0.00129
F21 0.00193 0.00070 0.00108
F22 -0.00234 -0.00089 -0.00178
F23 -0.00139 0.00240 0.00110
F24 -0.00070 0.00003 0.00094
F25 -0.00149 0.00360 -0.00108
F26 -0.00027 -0.00193 -0.00142
F27 -0.00077 0.00105 -0.00026
F28 0.00083 0.00092 0.00006
F29 -0.00094 0.00135 -0.00049
F30 0.00052 -0.00156 -0.00301
F31 -0.00078 -0.00268 -0.00176
F32 0.00026 0.00067 0.00378
F33 -0.00092 -0.00771 0.00268
F34 0.00156 -0.00059 -0.00212
F35 -0.01427 0.00812 0.00662
F36 -0.00034 -0.01044 -0.02170
F37 -0.00143 0.01019 -0.00668
F38 0.00493 0.00166 -0.00235
F39 0.00071 -0.00045 0.00199
F40 0.01025 0.00478 0.00418
F41 0.00065 -0.00029 -0.00125
F42 0.01160 -0.00026 -0.00974
F43 -0.00098 0.00075 0.00077
F44 0.00036 -0.00410 0.00508
F45 0.00267 0.01148 0.01081
F46 0.07480 -0.11665 0.01899
Zr1 0.00066 0.02890 -0.01159
Zr2 -0.00042 -0.00962 0.00381
In1 -0.00051 0.00137 -0.00221
In2 0.00530 -0.01253 0.00237
In3 0.00009 0.00081 -0.00454
In4 0.00130 -0.00076 -0.00141
In5 -0.07324 0.06890 -0.00229
In6 0.00061 -0.00096 0.00245
Ta1 0.00893 0.00145 -0.00204
Ta2 -0.00825 0.00102 0.00997
Ta3 -0.00072 -0.00127 -0.00103
Ta4 -0.00987 -0.01086 -0.00917

F46 moved by -0.00076 -0.01498 -0.00001
F1 0.00217 -0.00564 0.00424
F2 -0.00136 0.00017 0.00362
F3 -0.00034 0.00011 0.00040
F4 -0.00109 0.00034 0.00055
F5 -0.00002 0.00004 -0.00147
F6 0.00661 0.00244 0.00336
F7 -0.00436 0.00787 -0.00720
F8 -0.01471 -0.00931 -0.00198
F9 -0.00373 0.00170 0.00536
F10 -0.00096 -0.00225 0.00063
F11 -0.00028 0.00219 -0.00108
F12 -0.00068 -0.00438 -0.00228
F13 0.00061 -0.00081 0.00017
F14 0.00010 -0.01394 -0.01283
F15 0.00481 0.00410 0.00343
F16 0.00068 -0.00174 -0.00545
F17 -0.00430 -0.00849 0.00453
F18 0.00193 -0.00048 -0.00006
F19 0.00115 -0.00173 -0.00037
F20 -0.00116 0.00049 -0.00141
F21 0.00207 -0.00027 0.00319
F22 -0.00117 -0.00081 0.00120
F23 -0.00004 -0.00229 0.00030
F24 -0.00032 0.00002 0.00023
F25 -0.00181 0.00414 -0.00187
F26 -0.00035 -0.00185 -0.00152
F27 -0.00080 0.00048 -0.00007
F28 0.00094 0.00100 0.00012
F29 -0.00128 0.00108 -0.00111
F30 0.00046 -0.00118 -0.00434
F31 -0.00055 -0.00190 -0.00225
F32 -0.00157 0.00182 0.00641
F33 -0.00183 0.01131 -0.00409
F34 0.00278 -0.00290 -0.00465
F35 0.01490 -0.00908 -0.00554
F36 -0.00055 0.01013 0.02079
F37 0.00106 -0.00870 0.00525
F38 0.00523 0.00186 -0.00293
F39 0.00064 0.00015 0.00112
F40 0.00721 0.00167 0.00278
F41 0.00015 -0.00128 -0.00016
F42 -0.01009 0.00244 0.01117
F43 -0.00077 -0.00048 0.00170
F44 -0.00052 -0.00280 0.00290
F45 -0.00781 -0.01355 -0.01236
F46 -0.07911 0.11669 -0.01483
Zr1 -0.00108 -0.02903 0.00859
Zr2 -0.00092 0.01133 -0.00166
In1 -0.00059 0.00161 -0.00070
In2 -0.00103 0.01497 -0.00196
In3 0.00066 0.00114 0.00053
In4 0.00125 -0.00118 -0.00029
In5 0.07689 -0.07187 0.00260
In6 0.00087 -0.00119 0.00098
Ta1 0.00891 0.00325 -0.00229
Ta2 0.00221 -0.00926 -0.00843
Ta3 -0.00093 -0.00291 0.00301
Ta4 0.00182 0.00679 0.00600

F46 moved by 0.00245 0.00241 0.01460
F1 0.00234 -0.00698 0.00615
F2 -0.00227 0.00103 0.00581
F3 0.00055 0.00127 0.00277
F4 -0.00116 -0.00142 0.00366
F5 -0.00092 0.00101 0.00102
F6 0.00753 0.00300 0.00494
F7 -0.00404 0.00699 -0.00595
F8 -0.01435 -0.00906 -0.00120
F9 -0.00461 0.00349 0.00852
F10 -0.00032 0.00475 -0.00381
F11 -0.00157 -0.00658 0.00378
F12 -0.00036 -0.00098 -0.00370
F13 -0.00165 0.00332 -0.00013
F14 -0.00053 0.01811 0.00302
F15 0.00131 -0.00149 0.00701
F16 -0.00002 -0.00111 -0.00349
F17 0.00164 -0.00518 -0.00661
F18 -0.00702 0.00476 0.00480
F19 0.00207 0.00160 -0.00114
F20 0.00335 0.00320 0.00491
F21 0.00259 -0.00208 0.00331
F22 -0.00405 -0.00319 -0.00348
F23 -0.00015 0.00006 -0.00227
F24 -0.00172 0.00062 0.00262
F25 -0.00135 0.00345 -0.00034
F26 0.00033 -0.00175 0.00033
F27 -0.00081 0.00018 0.00105
F28 0.00039 0.00086 0.00152
F29 -0.00023 0.00208 0.00103
F30 0.00059 -0.00056 -0.00041
F31 -0.00076 -0.00278 -0.00058
F32 -0.00130 0.00093 0.00678
F33 -0.01023 -0.00432 0.00513
F34 0.00262 -0.00077 -0.00532
F35 -0.00526 0.00512 -0.00737
F36 0.01853 -0.01880 0.03654
F37 -0.00061 0.00222 -0.00498
F38 0.00467 0.00186 -0.00161
F39 0.00097 -0.00090 0.00355
F40 0.00993 0.00438 0.00391
F41 0.00097 -0.00201 -0.00134
F42 -0.01034 -0.00722 -0.00679
F43 -0.00155 -0.00068 0.00046
F44 0.00023 -0.00200 0.00462
F45 0.00027 0.01076 0.00550
F46 -0.01249 0.01023 -0.10956
Zr1 0.00637 0.00053 0.03960
Zr2 -0.00060 -0.00153 0.00816
In1 -0.00010 0.00097 -0.00670
In2 0.00198 -0.00160 0.01410
In3 -0.00049 -0.00354 -0.00877
In4 0.00130 -0.00045 -0.00669
In5 0.01805 -0.01322 0.02613
In6 0.00092 0.00269 -0.00209
Ta1 0.00848 0.00332 -0.01002
Ta2 0.00287 0.01194 -0.00331
Ta3 -0.00059 -0.00266 -0.00799
Ta4 -0.00942 -0.01187 -0.00511

F46 moved by -0.00245 -0.00241 -0.01460
F1 0.00197 -0.00399 0.00235
F2 -0.00054 -0.00049 0.00167
F3 -0.00086 -0.00058 -0.00092
F4 -0.00106 0.00092 -0.00148
F5 0.00056 -0.00061 -0.00307
F6 0.00578 0.00199 0.00190
F7 -0.00481 0.00901 -0.00885
F8 -0.01488 -0.00916 -0.00276
F9 -0.00382 0.00197 0.00559
F10 -0.00120 -0.00088 0.00122
F11 0.00084 0.00472 -0.00420
F12 0.00110 -0.00256 0.00014
F13 -0.00039 0.00005 0.00200
F14 -0.00066 -0.01752 -0.00322
F15 0.00931 0.00838 -0.00446
F16 0.00133 -0.00179 -0.00733
F17 -0.00115 0.00465 0.00191
F18 0.00708 -0.00484 -0.00255
F19 0.00127 -0.00215 0.00007
F20 -0.00337 -0.00272 -0.00494
F21 0.00141 0.00251 0.00098
F22 0.00054 0.00150 0.00290
F23 -0.00128 0.00006 0.00365
F24 0.00069 -0.00057 -0.00143
F25 -0.00195 0.00427 -0.00260
F26 -0.00095 -0.00204 -0.00326
F27 -0.00076 0.00135 -0.00138
F28 0.00137 0.00106 -0.00134
F29 -0.00198 0.00036 -0.00262
F30 0.00039 -0.00218 -0.00692
F31 -0.00057 -0.00181 -0.00342
F32 -0.00002 0.00155 0.00344
F33 0.00757 0.00785 -0.00643
F34 0.00171 -0.00274 -0.00145
F35 0.00628 -0.00619 0.00813
F36 -0.01855 0.01737 -0.03605
F37 0.00021 -0.00049 0.00337
F38 0.00547 0.00167 -0.00366
F39 0.00038 0.00059 -0.00043
F40 0.00755 0.00209 0.00307
F41 -0.00013 0.00041 -0.00011
F42 0.01199 0.00925 0.00786
F43 -0.00023 0.00093 0.00197
F44 -0.00037 -0.00494 0.00339
F45 -0.00530 -0.01266 -0.00675
F46 0.01348 -0.01180 0.10926
Zr1 -0.00811 -0.00028 -0.03858
Zr2 -0.00073 0.00316 -0.00581
In1 -0.00100 0.00200 0.00375
In2 0.00225 0.00411 -0.01359
In3 0.00124 0.00539 0.00468
In4 0.00125 -0.00147 0.00492
In5 -0.01952 0.01278 -0.02609
In6 0.00056 -0.00477 0.00551
Ta1 0.00936 0.00137 0.00561
Ta2 -0.00897 -0.02032 0.00466
Ta3 -0.00107 -0.00152 0.00989
Ta4 0.00129 0.00777 0.00181

Zr1 moved by 0.01500 -0.00002 0.00001
F1 0.00220 -0.00599 0.00485
F2 -0.00175 0.00057 0.00441
F3 0.00349 0.00345 0.00507
F4 -0.00513 -0.00356 0.00601
F5 -0.00047 -0.00070 -0.00246
F6 0.00683 0.00254 0.00373
F7 -0.00432 0.00770 -0.00700
F8 -0.01454 -0.00911 -0.00175
F9 -0.00417 0.00282 0.00738
F10 -0.00021 0.00191 -0.00103
F11 0.01831 0.00295 -0.00602
F12 -0.00060 -0.00629 -0.00321
F13 -0.00154 0.00952 -0.00064
F14 0.04791 0.03655 0.00037
F15 0.00393 0.00242 0.00241
F16 0.00048 -0.00136 -0.00492
F17 -0.00201 -0.00066 0.00265
F18 0.05848 -0.02168 -0.02387
F19 -0.00184 0.00038 -0.00291
F20 0.01089 0.00249 0.01120
F21 0.00177 -0.00014 0.00273
F22 -0.00434 -0.00089 -0.00529
F23 -0.00297 0.00312 0.00091
F24 -0.00109 0.00046 0.00112
F25 -0.00152 0.00375 -0.00114
F26 0.00114 -0.00105 0.00003
F27 -0.00042 0.00087 -0.00018
F28 -0.00006 0.00050 0.00061
F29 -0.00060 0.00152 0.00003
F30 0.00051 -0.00115 -0.00273
F31 -0.00059 -0.00235 -0.00168
F32 -0.00136 0.00123 0.00591
F33 -0.00506 0.00069 -0.00141
F34 0.00250 -0.00428 -0.00707
F35 0.04196 -0.00022 0.01328
F36 0.10763 -0.06741 0.01856
F37 -0.00424 0.01113 -0.00194
F38 0.00495 0.00181 -0.00232
F39 0.00083 -0.00045 0.00228
F40 0.00927 0.00349 0.00353
F41 0.00270 -0.00035 -0.00297
F42 0.02546 0.04492 0.02186
F43 -0.00292 -0.00125 -0.00012
F44 0.00025 -0.00336 0.00422
F45 -0.00031 0.00244 0.00264
F46 0.01743 -0.00067 0.00638
Zr1 -0.39608 0.01620 0.00432
Zr2 0.01043 -0.00624 0.00665
In1 -0.00202 0.00180 -0.00305
In2 -0.02639 -0.00506 -0.00589
In3 0.04343 -0.00633 -0.01605
In4 0.00270 -0.00062 -0.00199
In5 0.05869 -0.01720 -0.02467
In6 -0.00254 0.00595 -0.00069
Ta1 0.00886 0.00274 -0.00432
Ta2 0.00531 -0.00174 -0.00184
Ta3 -0.00104 -0.00243 -0.00161
Ta4 -0.00823 -0.00341 -0.00237

Zr1 moved by -0.01500 0.00002 -0.00001
F1 0.00212 -0.00499 0.00365
F2 -0.00105 -0.00004 0.00305
F3 -0.00383 -0.00279 -0.00328
F4 0.00295 0.00308 -0.00393
F5 0.00013 0.00110 0.00041
F6 0.00648 0.00244 0.00310
F7 -0.00453 0.00830 -0.00780
F8 -0.01469 -0.00911 -0.00222
F9 -0.00427 0.00262 0.00671
F10 -0.00131 0.00197 -0.00156
F11 -0.01907 -0.00508 0.00579
F12 0.00138 0.00278 -0.00031
F13 -0.00052 -0.00628 0.00258
F14 -0.04841 -0.03417 -0.00132
F15 0.00662 0.00436 0.00033
F16 0.00084 -0.00155 -0.00592
F17 0.00253 0.00018 -0.00741
F18 -0.06445 0.02458 0.03001
F19 0.00518 -0.00095 0.00184
F20 -0.01049 -0.00153 -0.01027
F21 0.00223 0.00059 0.00155
F22 0.00082 -0.00079 0.00469
F23 0.00152 -0.00298 0.00051
F24 0.00007 -0.00041 0.00005
F25 -0.00178 0.00398 -0.00181
F26 -0.00171 -0.00271 -0.00291
F27 -0.00115 0.00064 -0.00015
F28 0.00178 0.00143 -0.00041
F29 -0.00162 0.00092 -0.00163
F30 0.00046 -0.00160 -0.00461
F31 -0.00073 -0.00224 -0.00232
F32 0.00004 0.00126 0.00428
F33 0.00241 0.00294 -0.00007
F34 0.00183 0.00076 0.00030
F35 -0.04233 0.00048 -0.01406
F36 -0.09948 0.06037 -0.01897
F37 0.00383 -0.00943 0.00043
F38 0.00520 0.00172 -0.00296
F39 0.00052 0.00015 0.00082
F40 0.00821 0.00297 0.00344
F41 -0.00182 -0.00125 0.00149
F42 -0.02486 -0.04545 -0.02218
F43 0.00110 0.00145 0.00251
F44 -0.00040 -0.00357 0.00378
F45 -0.00480 -0.00427 -0.00393
F46 -0.01704 -0.00059 -0.00283
Zr1 0.39399 -0.01403 -0.00749
Zr2 -0.01179 0.00794 -0.00440
In1 0.00093 0.00119 0.00015
In2 0.03065 0.00741 0.00634
In3 -0.04310 0.00864 0.01265
In4 -0.00019 -0.00136 0.00028
In5 -0.05951 0.01593 0.02392
In6 0.00400 -0.00786 0.00402
Ta1 0.00898 0.00196 -0.00003
Ta2 -0.01133 -0.00667 0.00337
Ta3 -0.00061 -0.00176 0.00358
Ta4 0.00011 -0.00068 -0.00088

Zr1 moved by 0.00076 0.01498 0.00001
F1 0.00243 -0.00800 0.00690
F2 -0.00093 -0.00133 0.00298
F3 -0.00229 -0.00378 -0.00642
F4 -0.00280 0.01206 -0.00567
F5 0.00176 -0.00235 -0.00670
F6 0.00628 0.00157 0.00315
F7 -0.00415 0.00718 -0.00694
F8 -0.01482 -0.00978 -0.00166
F9 -0.00268 0.00076 0.00440
F10 -0.00077 -0.00841 0.00469
F11 0.00946 0.03215 -0.01657
F12 -0.00680 -0.01833 -0.00580
F13 0.01369 -0.02116 -0.00136
F14 0.05972 0.08890 -0.01215
F15 0.00739 0.00699 0.00165
F16 0.00050 -0.00188 -0.00479
F17 -0.00825 0.00509 0.01437
F18 -0.03024 0.02442 0.01398
F19 -0.00122 -0.01397 -0.00034
F20 0.00504 0.02781 0.01340
F21 0.00197 0.00041 0.00401
F22 0.00321 0.00152 0.00846
F23 0.00301 -0.00990 0.00029
F24 -0.00094 0.00207 0.00088
F25 -0.00204 0.00477 -0.00185
F26 0.00547 0.00129 0.00843
F27 -0.00096 -0.00697 0.00315
F28 -0.00277 0.00116 0.00660
F29 -0.00086 0.00277 -0.00002
F30 0.00049 -0.00107 -0.00457
F31 -0.00039 -0.00099 -0.00317
F32 -0.00238 0.00277 0.00787
F33 -0.00081 0.01673 -0.01001
F34 0.00794 -0.01156 -0.01656
F35 -0.01135 0.03663 -0.01488
F36 -0.07276 0.06174 -0.00977
F37 -0.00071 -0.02592 0.00686
F38 0.00525 0.00227 -0.00307
F39 0.00053 0.00196 -0.00116
F40 0.00708 0.00053 0.00224
F41 0.00809 -0.01718 -0.00649
F42 0.04088 0.08219 0.02778
F43 -0.00991 -0.01617 -0.00515
F44 0.00004 -0.00382 0.00232
F45 -0.00620 -0.00528 -0.00654
F46 -0.00413 0.02868 -0.00119
Zr1 -0.00643 -0.44154 -0.00210
Zr2 -0.00063 0.07628 0.00567
In1 -0.00050 0.00827 0.00611
In2 -0.00872 0.05872 -0.05169
In3 0.00778 0.00491 0.03267
In4 -0.00122 -0.01064 -0.00653
In5 0.01022 0.00521 0.05608
In6 0.00068 0.04067 -0.02827
Ta1 0.00871 0.00715 -0.00456
Ta2 -0.00215 -0.02548 -0.01452
Ta3 -0.00054 -0.00702 0.00397
Ta4 -0.00627 0.01687 0.01158

Zr1 moved by -0.00076 -0.01498 -0.00001
F1 0.00188 -0.00298 0.00159
F2 -0.00188 0.00188 0.00449
F3 0.00201 0.00453 0.00825
F4 0.00060 -0.01265 0.00793
F5 -0.00214 0.00280 0.00469
F6 0.00702 0.00342 0.00368
F7 -0.00470 0.00883 -0.00786
F8 -0.01441 -0.00844 -0.00230
F9 -0.00576 0.00469 0.00971
F10 -0.00075 0.01222 -0.00722
F11 -0.01128 -0.03721 0.01959
F12 0.00750 0.01475 0.00227
F13 -0.01547 0.02428 0.00325
F14 -0.05576 -0.08158 0.00944
F15 0.00316 -0.00019 0.00110
F16 0.00081 -0.00102 -0.00603
F17 0.00869 -0.00550 -0.01900
F18 0.02994 -0.02493 -0.01148
F19 0.00451 0.01351 -0.00087
F20 -0.00452 -0.02690 -0.01231
F21 0.00201 0.00005 0.00027
F22 -0.00670 -0.00316 -0.00903
F23 -0.00445 0.01003 0.00116
F24 -0.00010 -0.00202 0.00032
F25 -0.00125 0.00295 -0.00109
F26 -0.00609 -0.00510 -0.01138
F27 -0.00061 0.00854 -0.00354
F28 0.00454 0.00072 -0.00644
F29 -0.00135 -0.00034 -0.00156
F30 0.00049 -0.00167 -0.00276
F31 -0.00094 -0.00360 -0.00083
F32 0.00105 -0.00027 0.00234
F33 -0.00186 -0.01305 0.00846
F34 -0.00356 0.00801 0.00981
F35 0.01123 -0.03667 0.01435
F36 0.07484 -0.06287 0.00910
F37 0.00029 0.02740 -0.00828
F38 0.00490 0.00125 -0.00220
F39 0.00082 -0.00226 0.00429
F40 0.01039 0.00593 0.00475
F41 -0.00725 0.01562 0.00496
F42 -0.04335 -0.08443 -0.02993
F43 0.00814 0.01641 0.00750
F44 -0.00018 -0.00313 0.00568
F45 0.00107 0.00342 0.00524
F46 0.00388 -0.02973 0.00548
Zr1 0.00467 0.44102 0.00223
Zr2 -0.00075 -0.07446 -0.00338
In1 -0.00059 -0.00538 -0.00903
In2 0.01268 -0.05589 0.05129
In3 -0.00708 -0.00350 -0.03674
In4 0.00378 0.00881 0.00476
In5 -0.01125 -0.00565 -0.05603
In6 0.00076 -0.04288 0.03211
Ta1 0.00913 -0.00246 0.00019
Ta2 -0.00383 0.01690 0.01601
Ta3 -0.00111 0.00284 -0.00208
Ta4 -0.00185 -0.02087 -0.01493

Zr1 moved by 0.00245 0.00241 0.01460
F1 0.00135 0.00077 -0.00315
F2 0.00193 -0.00327 -0.00414
F3 -0.00089 -0.00636 -0.00526
F4 -0.00208 0.00745 -0.01184
F5 0.00334 -0.00646 -0.01176
F6 0.00317 0.00013 -0.00244
F7 -0.00557 0.01091 -0.01250
F8 -0.01576 -0.00937 -0.00520
F9 -0.00103 0.00036 -0.00058
F10 -0.00092 0.00119 -0.00100
F11 -0.00699 -0.01820 0.04583
F12 0.00549 -0.00029 0.00736
F13 -0.00253 0.00021 0.01550
F14 0.01005 -0.00211 0.03564
F15 0.00543 0.00500 -0.00360
F16 0.00370 -0.00313 -0.01402
F17 0.00111 0.00387 -0.00427
F18 -0.05229 0.02169 0.05243
F19 -0.00231 -0.01929 0.01578
F20 0.01447 0.01993 0.07824
F21 -0.00072 0.00616 -0.00441
F22 -0.00389 0.00170 -0.00593
F23 -0.00494 0.00476 0.01167
F24 0.00446 -0.00197 -0.00829
F25 -0.00312 0.00638 -0.00640
F26 -0.00204 0.00116 -0.00739
F27 -0.00097 0.00023 -0.00131
F28 0.00202 0.00403 -0.00250
F29 -0.00445 -0.00147 -0.00814
F30 -0.00010 -0.00426 -0.01565
F31 -0.00038 -0.00088 -0.00768
F32 0.00294 0.00037 -0.00422
F33 -0.00112 0.01330 -0.01699
F34 0.00661 -0.01052 -0.01286
F35 0.03300 -0.00287 0.04896
F36 0.00097 -0.00042 0.04693
F37 -0.00103 -0.01744 0.01460
F38 0.00679 0.00157 -0.00677
F39 -0.00060 0.00230 -0.00684
F40 0.00601 0.00096 0.00012
F41 -0.00657 0.00567 0.01014
F42 0.03770 0.05595 0.05277
F43 0.00590 0.00603 0.01281
F44 -0.00045 -0.00312 -0.00042
F45 -0.00811 -0.01011 -0.00930
F46 0.01101 -0.00634 0.03953
Zr1 -0.05474 -0.07088 -0.41122
Zr2 -0.00052 0.01434 -0.05130
In1 -0.00292 0.00932 0.01879
In2 -0.00749 -0.04006 -0.01532
In3 0.02279 0.04140 0.01908
In4 0.00164 -0.00956 0.02323
In5 -0.00126 0.04173 0.00137
In6 0.00010 -0.02873 0.00151
Ta1 0.01020 0.00038 0.02915
Ta2 -0.00150 -0.02257 0.03836
Ta3 -0.00184 -0.00114 0.03692
Ta4 -0.00303 0.01158 0.02598

Zr1 moved by -0.00245 -0.00241 -0.01460
F1 0.00296 -0.01173 0.01163
F2 -0.00473 0.00379 0.01160
F3 0.00064 0.00698 0.00710
F4 -0.00015 -0.00793 0.01397
F5 -0.00370 0.00680 0.00968
F6 0.01013 0.00485 0.00927
F7 -0.00328 0.00509 -0.00230
F8 -0.01347 -0.00885 0.00124
F9 -0.00738 0.00509 0.01463
F10 -0.00060 0.00273 -0.00166
F11 0.00566 0.01444 -0.04484
F12 -0.00472 -0.00316 -0.01089
F13 0.00047 0.00316 -0.01355
F14 -0.01136 0.00239 -0.03611
F15 0.00507 0.00174 0.00636
F16 -0.00238 0.00022 0.00318
F17 -0.00055 -0.00445 -0.00064
F18 0.05061 -0.02123 -0.04994
F19 0.00558 0.01859 -0.01667
F20 -0.01139 -0.01641 -0.07096
F21 0.00471 -0.00573 0.00867
F22 0.00035 -0.00344 0.00528
F23 0.00351 -0.00463 -0.01031
F24 -0.00548 0.00203 0.00943
F25 -0.00018 0.00136 0.00344
F26 0.00145 -0.00485 0.00448
F27 -0.00060 0.00126 0.00102
F28 -0.00029 -0.00207 0.00274
F29 0.00223 0.00391 0.00654
F30 0.00108 0.00152 0.00831
F31 -0.00094 -0.00370 0.00367
F32 -0.00424 0.00211 0.01439
F33 -0.00155 -0.00969 0.01556
F34 -0.00221 0.00701 0.00601
F35 -0.03411 0.00396 -0.05037
F36 -0.00227 0.00012 -0.04826
F37 0.00063 0.01892 -0.01614
F38 0.00336 0.00195 0.00149
F39 0.00195 -0.00261 0.00992
F40 0.01146 0.00551 0.00683
F41 0.00739 -0.00726 -0.01151
F42 -0.03924 -0.05799 -0.05338
F43 -0.00764 -0.00578 -0.01031
F44 0.00030 -0.00375 0.00839
F45 0.00298 0.00834 0.00799
F46 -0.01003 0.00483 -0.03953
Zr1 0.05745 0.07103 0.40790
Zr2 -0.00085 -0.01265 0.05332
In1 0.00181 -0.00624 -0.02168
In2 0.01196 0.04260 0.01624
In3 -0.02146 -0.03908 -0.02324
In4 0.00092 0.00751 -0.02489
In5 0.00059 -0.04296 -0.00053
In6 0.00135 0.02650 0.00167
Ta1 0.00764 0.00432 -0.03348
Ta2 -0.00452 0.01437 -0.03678
Ta3 0.00019 -0.00305 -0.03489
Ta4 -0.00512 -0.01579 -0.02909

Zr2 moved by 0.01500 -0.00002 0.00001
F1 0.00230 -0.00509 0.00363
F2 -0.00125 0.00025 0.00332
F3 0.00198 0.00234 -0.00125
F4 -0.00078 -0.00089 0.00106
F5 -0.00129 0.00014 0.00153
F6 0.00665 0.00261 0.00332
F7 -0.00447 0.00819 -0.00757
F8 -0.01465 -0.00911 -0.00214
F9 -0.00401 0.00269 0.00640
F10 -0.00368 0.00463 -0.00780
F11 -0.00475 -0.00493 0.00139
F12 0.08111 -0.00155 0.03727
F13 0.08368 -0.08362 0.01844
F14 -0.00686 -0.01048 0.00209
F15 0.00546 0.00349 0.00126
F16 0.00077 -0.00155 -0.00573
F17 0.00310 -0.00263 -0.00565
F18 0.00170 0.00327 -0.00100
F19 0.04192 0.01989 -0.03576
F20 -0.00274 -0.00235 -0.00078
F21 0.00219 0.00016 0.00198
F22 -0.00104 0.00059 0.00189
F23 0.01165 -0.00306 -0.01097
F24 -0.00037 -0.00018 0.00045
F25 -0.00172 0.00391 -0.00167
F26 -0.00038 -0.00100 -0.00029
F27 -0.00470 0.00171 -0.00070
F28 0.00465 -0.00204 -0.00483
F29 -0.00149 0.00077 -0.00134
F30 0.00047 -0.00142 -0.00408
F31 -0.00075 -0.00229 -0.00202
F32 -0.00027 0.00123 0.00480
F33 -0.00105 0.00208 -0.00055
F34 0.00212 -0.00201 -0.00314
F35 -0.00197 0.00549 0.00183
F36 -0.00079 0.00110 -0.00002
F37 0.01603 -0.00880 0.00193
F38 0.00517 0.00174 -0.00282
F39 0.00066 0.00008 0.00113
F40 0.00766 0.00292 0.00329
F41 0.01288 -0.01951 -0.01343
F42 0.00116 0.00078 0.00164
F43 0.05797 0.03248 0.02788
F44 -0.00042 -0.00249 0.00350
F45 -0.00289 -0.00049 -0.00171
F46 -0.00092 -0.00012 0.00234
Zr1 0.01097 -0.00089 -0.00314
Zr2 -0.39114 0.04665 -0.02369
In1 0.00169 0.00058 -0.00053
In2 0.06064 0.01149 -0.00720
In3 -0.01336 0.01050 -0.00302
In4 -0.00016 0.00078 0.00026
In5 -0.00433 -0.00436 0.00018
In6 0.04612 0.00789 0.01526
Ta1 0.00880 0.00196 -0.00089
Ta2 -0.00627 -0.00464 0.00142
Ta3 -0.00066 -0.00180 0.00221
Ta4 -0.00034 -0.00508 0.00202

Zr2 moved by -0.01500 0.00002 -0.00001
F1 0.00202 -0.00588 0.00486
F2 -0.00155 0.00029 0.00415
F3 -0.00224 -0.00163 0.00306
F4 -0.00144 0.00039 0.00110
F5 0.00091 0.00025 -0.00356
F6 0.00666 0.00238 0.00351
F7 -0.00438 0.00782 -0.00722
F8 -0.01458 -0.00911 -0.00183
F9 -0.00441 0.00275 0.00768
F10 0.00222 -0.00081 0.00531
F11 0.00401 0.00319 -0.00186
F12 -0.08951 -0.00352 -0.04607
F13 -0.08152 0.08078 -0.01607
F14 0.00570 0.01087 -0.00242
F15 0.00508 0.00329 0.00149
F16 0.00055 -0.00136 -0.00510
F17 -0.00265 0.00219 0.00095
F18 -0.00143 -0.00346 0.00318
F19 -0.03844 -0.02151 0.03599
F20 0.00262 0.00279 0.00068
F21 0.00180 0.00028 0.00230
F22 -0.00247 -0.00230 -0.00247
F23 -0.01288 0.00289 0.01179
F24 -0.00066 0.00022 0.00073
F25 -0.00158 0.00382 -0.00129
F26 -0.00024 -0.00279 -0.00264
F27 0.00312 -0.00021 0.00037
F28 -0.00288 0.00395 0.00501
F29 -0.00073 0.00166 -0.00025
F30 0.00051 -0.00132 -0.00326
F31 -0.00057 -0.00230 -0.00198
F32 -0.00106 0.00126 0.00540
F33 -0.00166 0.00159 -0.00095
F34 0.00232 -0.00155 -0.00371
F35 0.00298 -0.00650 -0.00091
F36 -0.00015 -0.00157 -0.00071
F37 -0.01620 0.01040 -0.00351
F38 0.00498 0.00179 -0.00246
F39 0.00069 -0.00038 0.00198
F40 0.00981 0.00353 0.00368
F41 -0.01247 0.01910 0.01318
F42 0.00060 0.00134 -0.00024
F43 -0.05442 -0.02851 -0.02159
F44 0.00027 -0.00444 0.00449
F45 -0.00230 -0.00135 0.00033
F46 0.00054 -0.00072 0.00205
Zr1 -0.01128 0.00026 0.00019
Zr2 0.38972 -0.04037 0.02531
In1 -0.00278 0.00238 -0.00236
In2 -0.05695 -0.00970 0.00675
In3 0.01405 -0.00851 -0.00103
In4 0.00270 -0.00271 -0.00198
In5 0.00349 0.00307 0.00033
In6 -0.04449 -0.00971 -0.01146
Ta1 0.00904 0.00273 -0.00346
Ta2 0.00031 -0.00381 0.00006
Ta3 -0.00099 -0.00239 -0.00024
Ta4 -0.00780 0.00114 -0.00524

Zr2 moved by 0.00076 0.01498 0.00001
F1 0.00199 -0.00304 0.00141
F2 -0.00169 0.00228 0.00434
F3 0.00634 0.00254 0.01315
F4 -0.00130 -0.00918 0.00547
F5 -0.00376 0.00136 0.00740
F6 0.00678 0.00351 0.00325
F7 -0.00477 0.00904 -0.00797
F8 -0.01443 -0.00846 -0.00237
F9 -0.00552 0.00448 0.00934
F10 0.00034 0.01302 -0.00919
F11 -0.00134 -0.02086 0.00626
F12 0.02652 0.02439 0.01140
F13 -0.07679 0.10791 -0.01928
F14 -0.01003 -0.02377 -0.00105
F15 0.00382 0.00102 0.00074
F16 0.00085 -0.00108 -0.00615
F17 0.00372 -0.00481 -0.01103
F18 0.00774 -0.01581 -0.00265
F19 0.03140 0.04877 -0.03829
F20 -0.00442 -0.01147 -0.00286
F21 0.00182 0.00047 0.00052
F22 -0.00497 -0.00402 -0.00583
F23 -0.00536 0.02957 0.00653
F24 0.00002 -0.00212 0.00016
F25 -0.00123 0.00283 -0.00117
F26 -0.00292 -0.00720 -0.00756
F27 -0.00063 0.01609 -0.00992
F28 0.00273 -0.00367 -0.00831
F29 -0.00175 -0.00075 -0.00202
F30 0.00048 -0.00169 -0.00295
F31 -0.00095 -0.00358 -0.00066
F32 0.00058 0.00016 0.00284
F33 -0.00134 -0.00575 0.00277
F34 -0.00586 0.00202 0.00799
F35 0.00188 -0.01678 -0.00046
F36 0.00983 -0.02026 -0.00395
F37 -0.01166 0.10006 -0.05773
F38 0.00492 0.00118 -0.00223
F39 0.00080 -0.00284 0.00486
F40 0.01063 0.00592 0.00441
F41 -0.02052 0.05076 0.02779
F42 -0.00812 -0.01545 -0.00335
F43 0.05816 0.05502 0.03469
F44 0.00010 -0.00341 0.00563
F45 0.00396 0.00210 0.00980
F46 0.00406 -0.01113 0.00087
Zr1 -0.00665 0.07558 0.00095
Zr2 0.02045 -0.47532 0.01916
In1 -0.00088 -0.00890 -0.01121
In2 -0.01225 0.01021 0.04996
In3 -0.00305 0.04608 -0.03863
In4 0.00279 0.01010 0.00523
In5 0.00556 0.05294 -0.03210
In6 -0.00545 0.01266 0.04462
Ta1 0.00932 -0.00280 0.00098
Ta2 -0.00336 0.00922 0.01226
Ta3 -0.00122 0.00350 -0.00180
Ta4 -0.00535 -0.02065 -0.01405

Zr2 moved by -0.00076 -0.01498 -0.00001
F1 0.00232 -0.00791 0.00706
F2 -0.00111 -0.00174 0.00312
F3 -0.00665 -0.00189 -0.01135
F4 -0.00091 0.00870 -0.00336
F5 0.00341 -0.00100 -0.00944
F6 0.00652 0.00148 0.00358
F7 -0.00408 0.00697 -0.00683
F8 -0.01480 -0.00976 -0.00160
F9 -0.00291 0.00098 0.00474
F10 -0.00184 -0.00899 0.00641
F11 0.00061 0.01915 -0.00681
F12 -0.02586 -0.02788 -0.01518
F13 0.08112 -0.10996 0.02188
F14 0.00911 0.02393 0.00090
F15 0.00670 0.00573 0.00202
F16 0.00047 -0.00183 -0.00470
F17 -0.00320 0.00425 0.00627
F18 -0.00750 0.01562 0.00478
F19 -0.03004 -0.05189 0.04111
F20 0.00431 0.01185 0.00271
F21 0.00218 -0.00006 0.00376
F22 0.00141 0.00223 0.00518
F23 0.00422 -0.02968 -0.00562
F24 -0.00104 0.00216 0.00100
F25 -0.00207 0.00490 -0.00179
F26 0.00230 0.00344 0.00461
F27 -0.00093 -0.01458 0.00962
F28 -0.00098 0.00561 0.00846
F29 -0.00048 0.00318 0.00041
F30 0.00050 -0.00105 -0.00440
F31 -0.00037 -0.00101 -0.00335
F32 -0.00189 0.00232 0.00735
F33 -0.00136 0.00929 -0.00417
F34 0.01015 -0.00547 -0.01467
F35 -0.00090 0.01560 0.00148
F36 -0.01061 0.01950 0.00319
F37 0.01021 -0.09090 0.05016
F38 0.00523 0.00234 -0.00305
F39 0.00055 0.00252 -0.00175
F40 0.00686 0.00057 0.00256
F41 0.01947 -0.05056 -0.02672
F42 0.00976 0.01744 0.00474
F43 -0.05741 -0.05434 -0.03056
F44 -0.00025 -0.00346 0.00235
F45 -0.00902 -0.00385 -0.01103
F46 -0.00441 0.01022 0.00357
Zr1 0.00623 -0.07583 -0.00388
Zr2 -0.02604 0.47453 -0.01892
In1 -0.00022 0.01190 0.00829
In2 0.01643 -0.00685 -0.04965
In3 0.00372 -0.04411 0.03495
In4 -0.00026 -0.01205 -0.00688
In5 -0.00625 -0.05340 0.03179
In6 0.00690 -0.01501 -0.04098
Ta1 0.00852 0.00748 -0.00530
Ta2 -0.00260 -0.01741 -0.01076
Ta3 -0.00044 -0.00767 0.00380
Ta4 -0.00279 0.01623 0.01084

Zr2 moved by 0.00245 0.00241 0.01460
F1 0.00155 -0.00058 -0.00365
F2 0.00291 -0.00290 -0.00674
F3 -0.00273 0.00610 -0.00392
F4 -0.00114 -0.00140 0.00112
F5 0.00143 0.00257 -0.00674
F6 0.00221 0.00016 -0.00422
F7 -0.00558 0.01106 -0.01270
F8 -0.01614 -0.00999 -0.00567
F9 -0.00084 0.00148 -0.00182
F10 -0.00016 0.01392 -0.01785
F11 -0.00279 -0.02317 0.01653
F12 0.07427 0.00906 0.05380
F13 -0.00368 -0.00179 0.04816
F14 -0.00380 -0.01708 0.01429
F15 0.00299 0.00088 -0.00136
F16 0.00429 -0.00400 -0.01554
F17 0.00373 -0.00904 -0.01176
F18 -0.00748 0.00494 0.01398
F19 -0.03097 -0.02449 0.06073
F20 0.00594 0.00646 0.01258
F21 0.00087 0.00100 -0.00325
F22 -0.00740 -0.00926 -0.01005
F23 -0.00444 0.00404 0.08523
F24 0.00305 -0.00193 -0.00572
F25 -0.00320 0.00630 -0.00619
F26 -0.00305 -0.00818 -0.00791
F27 0.00059 0.00830 -0.01371
F28 0.00370 -0.00707 -0.01015
F29 -0.00417 -0.00252 -0.00712
F30 0.00003 -0.00335 -0.01412
F31 -0.00006 0.00061 -0.00738
F32 0.00310 -0.00093 -0.00366
F33 -0.00171 0.00150 -0.00130
F34 0.00424 0.00237 -0.00778
F35 0.00282 -0.01289 0.01173
F36 -0.00356 0.00269 0.01162
F37 0.00411 -0.03845 0.04484
F38 0.00676 0.00176 -0.00648
F39 -0.00007 0.00402 -0.00563
F40 0.00751 0.00391 -0.00123
F41 -0.02269 0.03885 0.06075
F42 0.00740 0.00537 0.01097
F43 0.07058 0.04538 0.05909
F44 -0.00119 0.00343 -0.00181
F45 -0.00414 0.00202 -0.00483
F46 -0.00205 0.00066 0.00890
Zr1 0.00592 0.01612 -0.05516
Zr2 -0.08001 -0.05064 -0.44418
In1 -0.00267 -0.00670 0.02279
In2 -0.00840 0.05880 0.00039
In3 0.00398 -0.03475 -0.00427
In4 0.00154 0.00785 0.01696
In5 -0.00365 -0.02734 -0.00826
In6 -0.00088 0.03748 0.03441
Ta1 0.00995 0.00308 0.03454
Ta2 -0.00167 0.01060 0.03070
Ta3 -0.00144 -0.00349 0.03214
Ta4 -0.00374 -0.02085 0.03594

Zr2 moved by -0.00245 -0.00241 -0.01460
F1 0.00276 -0.01041 0.01215
F2 -0.00572 0.00346 0.01421
F3 0.00245 -0.00532 0.00582
F4 -0.00108 0.00086 0.00109
F5 -0.00181 -0.00214 0.00475
F6 0.01110 0.00483 0.01106
F7 -0.00327 0.00494 -0.00208
F8 -0.01309 -0.00823 0.00171
F9 -0.00759 0.00395 0.01591
F10 -0.00132 -0.01009 0.01533
F11 0.00204 0.02140 -0.01697
F12 -0.07815 -0.01327 -0.05870
F13 0.00144 0.00539 -0.04648
F14 0.00267 0.01724 -0.01469
F15 0.00756 0.00591 0.00411
F16 -0.00298 0.00110 0.00474
F17 -0.00319 0.00863 0.00701
F18 0.00775 -0.00523 -0.01178
F19 0.03274 0.02165 -0.06009
F20 -0.00604 -0.00606 -0.01265
F21 0.00311 -0.00053 0.00753
F22 0.00389 0.00762 0.00947
F23 0.00562 -0.00554 -0.09091
F24 -0.00410 0.00198 0.00692
F25 -0.00009 0.00141 0.00326
F26 0.00244 0.00440 0.00502
F27 -0.00214 -0.00679 0.01338
F28 -0.00196 0.00892 0.01030
F29 0.00196 0.00495 0.00554
F30 0.00095 0.00061 0.00682
F31 -0.00126 -0.00520 0.00339
F32 -0.00443 0.00343 0.01386
F33 -0.00099 0.00218 -0.00023
F34 0.00015 -0.00598 0.00093
F35 -0.00185 0.01184 -0.01093
F36 0.00270 -0.00327 -0.01239
F37 -0.00444 0.04176 -0.04659
F38 0.00338 0.00176 0.00122
F39 0.00142 -0.00433 0.00876
F40 0.00994 0.00253 0.00821
F41 0.02081 -0.03718 -0.05929
F42 -0.00573 -0.00329 -0.00967
F43 -0.06774 -0.04227 -0.05487
F44 0.00105 -0.01038 0.00980
F45 -0.00100 -0.00389 0.00349
F46 0.00171 -0.00156 -0.00458
Zr1 -0.00630 -0.01639 0.05236
Zr2 0.08024 0.04901 0.44855
In1 0.00159 0.00961 -0.02576
In2 0.01272 -0.05680 0.00061
In3 -0.00325 0.03666 -0.00009
In4 0.00099 -0.00971 -0.01873
In5 0.00289 0.02647 0.00885
In6 0.00252 -0.03936 -0.03104
Ta1 0.00789 0.00160 -0.03894
Ta2 -0.00432 -0.01915 -0.02921
Ta3 -0.00021 -0.00068 -0.03027
Ta4 -0.00438 0.01695 -0.03923

In1 moved by 0.01500 -0.00002 0.00001
F1 -0.00114 -0.00395 0.00385
F2 0.04675 -0.03587 -0.00071
F3 0.01755 0.00545 0.03781
F4 -0.00452 0.00175 -0.00014
F5 0.11240 -0.05787 -0.04126
F6 -0.00195 0.00371 0.00336
F7 -0.00809 0.00971 -0.00338
F8 -0.01656 -0.00859 0.00141
F9 -0.00446 0.00291 0.00767
F10 -0.00076 0.00160 -0.00077
F11 -0.00018 -0.00107 0.00005
F12 0.00082 -0.00164 -0.00117
F13 -0.00178 0.00241 0.00010
F14 -0.00049 -0.00012 0.00036
F15 0.00553 0.00347 0.00176
F16 -0.00393 0.00015 -0.00103
F17 0.00000 -0.00010 -0.00182
F18 0.00040 -0.00132 -0.00018
F19 -0.00095 -0.00227 0.00341
F20 0.00287 0.00240 0.00372
F21 0.00229 -0.00019 0.00274
F22 -0.00156 -0.00076 0.00015
F23 -0.00100 0.00034 0.00118
F24 0.00249 0.00204 -0.00204
F25 -0.00058 0.00186 -0.00200
F26 -0.00105 -0.00318 -0.00245
F27 0.01322 0.01621 -0.01027
F28 0.00262 0.00115 -0.00189
F29 -0.00139 -0.00123 -0.00061
F30 0.00125 0.00094 -0.00334
F31 0.01605 0.00300 0.00454
F32 -0.00061 0.00115 0.00490
F33 -0.00130 0.00149 -0.00028
F34 0.00186 -0.00152 -0.00278
F35 0.00068 -0.00073 0.00075
F36 -0.00057 -0.00025 -0.00002
F37 -0.00016 0.00030 -0.00013
F38 0.00454 0.00003 -0.00044
F39 0.03356 0.02296 0.00402
F40 0.00892 0.00339 0.00378
F41 -0.00081 -0.00068 0.00076
F42 0.00110 0.00122 0.00103
F43 -0.00007 0.00080 0.00199
F44 -0.00006 -0.00360 0.00429
F45 -0.00227 -0.00069 -0.00016
F46 -0.00030 -0.00041 0.00266
Zr1 -0.00164 -0.00009 -0.00365
Zr2 0.00158 0.00043 -0.00135
In1 -0.28657 0.04333 0.04675
In2 0.00196 0.00118 -0.00094
In3 0.03228 -0.00048 -0.01433
In4 0.00516 -0.00272 0.00260
In5 -0.00026 -0.00040 -0.00123
In6 -0.00291 0.00377 -0.00098
Ta1 0.06340 -0.00618 -0.02534
Ta2 -0.00384 -0.00364 -0.00098
Ta3 -0.02344 0.00264 -0.01617
Ta4 -0.00409 -0.00227 -0.00386

In1 moved by -0.01500 0.00002 -0.00001
F1 0.00545 -0.00706 0.00465
F2 -0.05378 0.04042 0.01022
F3 -0.01826 -0.00530 -0.03789
F4 0.00229 -0.00225 0.00232
F5 -0.10425 0.05303 0.03475
F6 0.01575 0.00196 0.00424
F7 -0.00075 0.00624 -0.01148
F8 -0.01265 -0.00965 -0.00541
F9 -0.00397 0.00253 0.00642
F10 -0.00076 0.00226 -0.00183
F11 -0.00055 -0.00068 -0.00051
F12 -0.00007 -0.00193 -0.00239
F13 -0.00026 0.00095 0.00177
F14 -0.00073 0.00026 -0.00067
F15 0.00500 0.00331 0.00099
F16 0.00525 -0.00307 -0.00982
F17 0.00049 -0.00038 -0.00294
F18 -0.00015 0.00112 0.00236
F19 0.00426 0.00168 -0.00441
F20 -0.00293 -0.00193 -0.00378
F21 0.00170 0.00063 0.00153
F22 -0.00195 -0.00093 -0.00073
F23 -0.00043 -0.00023 0.00021
F24 -0.00348 -0.00198 0.00317
F25 -0.00270 0.00584 -0.00095
F26 0.00045 -0.00058 -0.00047
F27 -0.01513 -0.01458 0.00988
F28 -0.00089 0.00077 0.00209
F29 -0.00084 0.00364 -0.00100
F30 -0.00029 -0.00369 -0.00396
F31 -0.01748 -0.00776 -0.00842
F32 -0.00071 0.00135 0.00530
F33 -0.00141 0.00215 -0.00120
F34 0.00249 -0.00200 -0.00402
F35 0.00032 -0.00031 0.00015
F36 -0.00030 -0.00033 -0.00078
F37 -0.00023 0.00131 -0.00139
F38 0.00557 0.00351 -0.00482
F39 -0.03297 -0.02530 -0.00028
F40 0.00855 0.00307 0.00319
F41 0.00166 -0.00092 -0.00222
F42 0.00056 0.00086 0.00030
F43 -0.00171 -0.00056 0.00044
F44 -0.00008 -0.00333 0.00370
F45 -0.00285 -0.00112 -0.00114
F46 -0.00004 -0.00050 0.00172
Zr1 0.00130 -0.00034 0.00073
Zr2 -0.00289 0.00132 0.00358
In1 0.28209 -0.03737 -0.04675
In2 0.00227 0.00131 0.00140
In3 -0.03136 0.00221 0.00998
In4 -0.00261 0.00079 -0.00435
In5 -0.00048 -0.00050 0.00156
In6 0.00442 -0.00599 0.00445
Ta1 -0.04567 0.01122 0.02133
Ta2 -0.00215 -0.00478 0.00251
Ta3 0.02191 -0.00659 0.01803
Ta4 -0.00404 -0.00180 0.00064

In1 moved by 0.00076 0.01498 0.00001
F1 0.00179 -0.01951 0.00726
F2 -0.04561 0.03877 0.01043
F3 0.01156 0.01765 0.01970
F4 -0.00272 -0.00880 -0.00061
F5 -0.05411 0.03356 0.01686
F6 0.00495 0.01629 0.00628
F7 -0.00777 0.01931 -0.01495
F8 -0.01838 -0.01529 -0.00576
F9 -0.00444 0.00115 0.00738
F10 -0.00067 0.00044 -0.00029
F11 -0.00085 -0.00680 0.00270
F12 0.00129 -0.00071 -0.00079
F13 -0.00198 0.00447 -0.00005
F14 -0.00077 0.00119 -0.00165
F15 0.00564 0.00475 0.00111
F16 0.00477 -0.00553 -0.01613
F17 0.00073 -0.00020 -0.00338
F18 0.00230 -0.00211 -0.00278
F19 0.00039 0.00799 -0.00504
F20 -0.00189 -0.00311 -0.00731
F21 0.00097 0.00225 -0.00051
F22 -0.00193 -0.00063 -0.00110
F23 -0.00122 0.00054 0.00138
F24 0.00596 -0.01313 -0.00020
F25 0.00341 -0.00847 0.00279
F26 -0.00455 -0.01342 -0.00540
F27 0.02281 0.06760 -0.03484
F28 0.00557 -0.01020 -0.00156
F29 -0.00556 -0.01115 -0.00454
F30 0.00035 0.00077 0.00655
F31 -0.00445 0.00824 -0.00843
F32 -0.00017 0.00316 0.00448
F33 -0.00158 0.00332 -0.00155
F34 0.00176 -0.00184 -0.00255
F35 0.00041 0.00028 -0.00059
F36 0.00020 -0.00192 -0.00091
F37 -0.00020 -0.00056 0.00103
F38 0.00188 -0.00171 0.00291
F39 0.04023 0.04541 0.00385
F40 0.00848 0.00197 0.00373
F41 -0.00411 0.00112 0.00700
F42 0.00031 -0.00015 0.00039
F43 0.00331 0.00241 0.00792
F44 0.00038 -0.00558 0.00611
F45 -0.00229 -0.00104 0.00017
F46 0.00011 -0.00059 0.00165
Zr1 0.00006 0.00664 0.00524
Zr2 -0.00146 -0.00957 -0.00549
In1 0.02586 -0.28560 -0.00463
In2 0.00227 -0.00041 0.00128
In3 0.00157 0.00148 0.02554
In4 0.00298 0.03731 0.00571
In5 -0.00045 0.00064 -0.00068
In6 -0.00182 0.03174 -0.02291
Ta1 0.01742 0.02251 0.04996
Ta2 -0.00267 -0.01120 0.00565
Ta3 -0.00393 0.05182 -0.05419
Ta4 -0.00413 0.00446 -0.00626

In1 moved by -0.00076 -0.01498 -0.00001
F1 0.00249 0.00861 0.00117
F2 0.04026 -0.03719 -0.00188
F3 -0.01192 -0.01666 -0.01790
F4 0.00052 0.00822 0.00285
F5 0.05512 -0.03280 -0.01955
F6 0.00925 -0.01053 0.00168
F7 -0.00110 -0.00328 0.00016
F8 -0.01076 -0.00288 0.00177
F9 -0.00398 0.00430 0.00670
F10 -0.00085 0.00343 -0.00231
F11 0.00012 0.00501 -0.00312
F12 -0.00055 -0.00285 -0.00277
F13 -0.00006 -0.00110 0.00191
F14 -0.00045 -0.00105 0.00134
F15 0.00489 0.00202 0.00164
F16 -0.00347 0.00264 0.00534
F17 -0.00024 -0.00028 -0.00138
F18 -0.00202 0.00188 0.00494
F19 0.00293 -0.00851 0.00392
F20 0.00179 0.00352 0.00724
F21 0.00302 -0.00180 0.00479
F22 -0.00158 -0.00106 0.00052
F23 -0.00020 -0.00043 0.00000
F24 -0.00704 0.01329 0.00128
F25 -0.00669 0.01618 -0.00576
F26 0.00393 0.00966 0.00252
F27 -0.02249 -0.06052 0.03011
F28 -0.00380 0.01208 0.00179
F29 0.00335 0.01355 0.00291
F30 0.00060 -0.00355 -0.01390
F31 0.00321 -0.01327 0.00522
F32 -0.00115 -0.00067 0.00572
F33 -0.00112 0.00031 0.00007
F34 0.00259 -0.00168 -0.00425
F35 0.00060 -0.00132 0.00149
F36 -0.00107 0.00133 0.00012
F37 -0.00019 0.00218 -0.00255
F38 0.00826 0.00523 -0.00818
F39 -0.04241 -0.05032 0.00103
F40 0.00899 0.00450 0.00323
F41 0.00494 -0.00268 -0.00842
F42 0.00136 0.00222 0.00094
F43 -0.00506 -0.00213 -0.00545
F44 -0.00053 -0.00134 0.00187
F45 -0.00283 -0.00076 -0.00148
F46 -0.00045 -0.00032 0.00272
Zr1 -0.00040 -0.00699 -0.00817
Zr2 0.00012 0.01119 0.00776
In1 -0.02512 0.28546 0.00168
In2 0.00195 0.00290 -0.00081
In3 -0.00079 0.00074 -0.02949
In4 -0.00039 -0.03927 -0.00748
In5 -0.00029 -0.00153 0.00101
In6 0.00335 -0.03378 0.02605
Ta1 0.00046 -0.01812 -0.05430
Ta2 -0.00332 0.00280 -0.00414
Ta3 0.00221 -0.05604 0.05672
Ta4 -0.00400 -0.00855 0.00308

In1 moved by 0.00245 0.00241 0.01460
F1 0.00188 -0.02104 0.01538
F2 -0.02684 0.01843 0.02354
F3 0.03549 0.01478 0.09207
F4 -0.00276 -0.01240 0.01100
F5 -0.04656 0.02226 0.02977
F6 0.00255 0.01080 0.01887
F7 -0.00304 0.00454 -0.01078
F8 -0.01882 -0.01570 -0.00201
F9 -0.00212 0.00117 0.00196
F10 -0.00071 0.00553 -0.00705
F11 -0.00034 -0.00193 -0.00020
F12 -0.00220 -0.00246 -0.00708
F13 -0.00081 0.00307 -0.00598
F14 -0.00115 0.00050 -0.00478
F15 0.00428 0.00306 -0.00173
F16 0.00233 -0.00537 -0.01234
F17 0.00446 -0.00327 -0.01104
F18 0.00455 -0.00639 -0.00697
F19 0.00243 0.00694 -0.01206
F20 -0.00081 -0.00555 -0.00712
F21 0.00059 0.00245 -0.00304
F22 -0.00526 -0.00313 -0.00677
F23 0.00082 -0.00095 -0.00602
F24 -0.00696 0.00522 0.01317
F25 -0.00335 0.00526 -0.00170
F26 0.00296 0.00147 0.00597
F27 -0.00863 -0.02041 0.02883
F28 -0.00315 0.00426 0.00777
F29 0.00276 0.00462 0.00822
F30 0.00219 0.00235 -0.00840
F31 0.01960 0.01288 0.02840
F32 0.00333 -0.00015 -0.00458
F33 -0.00183 0.00643 -0.00728
F34 0.00516 -0.00382 -0.00955
F35 -0.00041 0.00055 -0.00456
F36 0.00074 -0.00187 -0.00361
F37 -0.00047 0.00562 -0.00621
F38 0.00612 0.00250 -0.00116
F39 0.00623 -0.00352 0.02563
F40 0.00716 0.00222 0.00088
F41 0.00090 0.00132 -0.00216
F42 -0.00131 -0.00107 -0.00337
F43 -0.00166 0.00213 -0.00110
F44 -0.00059 -0.00052 0.00062
F45 -0.00530 -0.00275 -0.00560
F46 0.00137 -0.00128 -0.00317
Zr1 -0.00193 0.00832 0.01854
Zr2 0.00041 -0.01039 0.02537
In1 0.00610 -0.04306 -0.25885
In2 0.00028 0.00243 0.01942
In3 0.01593 0.03145 0.01479
In4 0.00301 0.00546 -0.03054
In5 -0.00135 -0.00082 0.01543
In6 0.00228 -0.01825 -0.00148
Ta1 0.03023 0.04428 0.01264
Ta2 -0.00352 -0.00386 0.03209
Ta3 -0.02070 -0.04946 -0.01235
Ta4 -0.00357 -0.00287 0.02026

In1 moved by -0.00245 -0.00241 -0.01460
F1 0.00241 0.01001 -0.00683
F2 0.02373 -0.01777 -0.01628
F3 -0.04106 -0.01641 -0.09889
F4 0.00057 0.01192 -0.00889
F5 0.04668 -0.02194 -0.03132
F6 0.01222 -0.00409 -0.01033
F7 -0.00575 0.01136 -0.00397
F8 -0.01037 -0.00252 -0.00191
F9 -0.00631 0.00427 0.01214
F10 -0.00080 -0.00168 0.00447
F11 -0.00038 0.00020 -0.00029
F12 0.00294 -0.00112 0.00352
F13 -0.00121 0.00027 0.00789
F14 -0.00006 -0.00034 0.00448
F15 0.00625 0.00372 0.00448
F16 -0.00106 0.00246 0.00157
F17 -0.00396 0.00279 0.00628
F18 -0.00428 0.00621 0.00915
F19 0.00085 -0.00751 0.01102
F20 0.00068 0.00603 0.00705
F21 0.00340 -0.00201 0.00731
F22 0.00174 0.00144 0.00619
F23 -0.00225 0.00106 0.00742
F24 0.00593 -0.00517 -0.01195
F25 0.00007 0.00243 -0.00123
F26 -0.00357 -0.00523 -0.00891
F27 0.00734 0.02286 -0.02924
F28 0.00490 -0.00232 -0.00760
F29 -0.00497 -0.00221 -0.00978
F30 -0.00121 -0.00504 0.00113
F31 -0.02006 -0.01899 -0.02970
F32 -0.00463 0.00264 0.01473
F33 -0.00087 -0.00278 0.00579
F34 -0.00081 0.00030 0.00276
F35 0.00142 -0.00158 0.00546
F36 -0.00161 0.00129 0.00281
F37 0.00008 -0.00403 0.00469
F38 0.00400 0.00102 -0.00407
F39 -0.00448 0.00359 -0.02253
F40 0.01031 0.00424 0.00610
F41 -0.00004 -0.00293 0.00066
F42 0.00297 0.00315 0.00470
F43 -0.00012 -0.00192 0.00352
F44 0.00044 -0.00640 0.00738
F45 0.00019 0.00095 0.00431
F46 -0.00172 0.00037 0.00754
Zr1 0.00159 -0.00881 -0.02146
Zr2 -0.00176 0.01221 -0.02314
In1 -0.00507 0.04702 0.26017
In2 0.00394 0.00007 -0.01898
In3 -0.01536 -0.02970 -0.01872
In4 -0.00047 -0.00736 0.02881
In5 0.00061 -0.00008 -0.01510
In6 -0.00076 0.01609 0.00509
Ta1 -0.01209 -0.03937 -0.01737
Ta2 -0.00250 -0.00453 -0.03052
Ta3 0.01886 0.04509 0.01392
Ta4 -0.00457 -0.00121 -0.02352

In2 moved by 0.01500 -0.00002 0.00001
F1 0.00221 -0.00579 0.00470
F2 -0.00167 0.00051 0.00438
F3 0.00015 0.00019 0.00229
F4 -0.00129 -0.00051 0.00150
F5 -0.00029 0.00012 -0.00071
F6 0.00691 0.00262 0.00389
F7 -0.00428 0.00765 -0.00691
F8 -0.01440 -0.00905 -0.00163
F9 -0.00434 0.00237 0.00773
F10 0.00900 -0.00028 -0.00159
F11 -0.00031 0.00012 -0.00113
F12 0.01341 0.03212 0.01831
F13 -0.00132 0.00794 0.00697
F14 0.03421 -0.00428 0.01838
F15 0.00302 0.00379 0.00375
F16 0.00068 -0.00144 -0.00534
F17 0.03009 -0.00971 -0.01146
F18 -0.00025 -0.00158 0.00324
F19 -0.00251 -0.00249 -0.00028
F20 -0.00007 0.00135 -0.00283
F21 -0.00045 0.00007 0.00538
F22 -0.00719 -0.00574 0.00556
F23 0.06311 -0.04968 0.01495
F24 -0.00077 0.00015 0.00102
F25 -0.00159 0.00376 -0.00122
F26 -0.00016 -0.00161 -0.00111
F27 -0.00073 0.00054 0.00044
F28 0.00069 0.00126 0.00061
F29 -0.00091 0.00143 -0.00037
F30 0.00051 -0.00117 -0.00296
F31 -0.00066 -0.00244 -0.00160
F32 -0.00620 0.00165 0.00915
F33 -0.00467 0.00307 -0.00232
F34 0.00427 -0.00229 -0.00568
F35 0.03946 0.03972 -0.00225
F36 -0.00047 0.00100 -0.00124
F37 -0.00384 0.00579 -0.00155
F38 0.00493 0.00176 -0.00235
F39 0.00074 -0.00050 0.00217
F40 0.01106 0.00400 0.00369
F41 -0.00240 0.00110 0.00067
F42 0.00222 -0.00038 0.00183
F43 0.00053 0.00205 0.00244
F44 0.00062 -0.00581 0.00463
F45 -0.00378 -0.00182 -0.00150
F46 0.00159 0.00266 0.00125
Zr1 -0.02873 -0.00949 -0.00515
Zr2 0.05802 -0.01623 -0.01657
In1 -0.00071 0.00166 -0.00334
In2 -0.25010 0.00408 -0.01638
In3 0.00412 0.00289 -0.00322
In4 0.00134 -0.00121 -0.00203
In5 0.00315 -0.00265 0.00313
In6 0.00032 -0.00231 0.00018
Ta1 0.00832 0.00270 -0.00425
Ta2 0.05060 -0.00725 -0.01932
Ta3 -0.00075 -0.00211 -0.00118
Ta4 -0.01047 0.00772 -0.00475

In2 moved by -0.01500 0.00002 -0.00001
F1 0.00210 -0.00518 0.00380
F2 -0.00113 0.00003 0.00309
F3 -0.00046 0.00049 -0.00045
F4 -0.00094 0.00002 0.00066
F5 -0.00007 0.00027 -0.00136
F6 0.00640 0.00237 0.00295
F7 -0.00457 0.00836 -0.00788
F8 -0.01483 -0.00917 -0.00233
F9 -0.00408 0.00308 0.00634
F10 -0.01054 0.00435 -0.00116
F11 -0.00041 -0.00189 0.00069
F12 -0.01190 -0.03383 -0.02033
F13 -0.00101 -0.00450 -0.00484
F14 -0.03451 0.00320 -0.01721
F15 0.00749 0.00300 -0.00096
F16 0.00064 -0.00147 -0.00548
F17 -0.02600 0.00739 0.00415
F18 0.00048 0.00140 -0.00103
F19 0.00583 0.00190 -0.00078
F20 -0.00001 -0.00089 0.00276
F21 0.00443 0.00038 -0.00105
F22 0.00326 0.00370 -0.00706
F23 -0.07015 0.05482 -0.01326
F24 -0.00026 -0.00010 0.00016
F25 -0.00171 0.00397 -0.00173
F26 -0.00045 -0.00218 -0.00183
F27 -0.00084 0.00098 -0.00077
F28 0.00108 0.00066 -0.00043
F29 -0.00131 0.00101 -0.00122
F30 0.00047 -0.00157 -0.00438
F31 -0.00066 -0.00214 -0.00240
F32 0.00487 0.00085 0.00108
F33 0.00195 0.00061 0.00084
F34 0.00006 -0.00122 -0.00110
F35 -0.03876 -0.04292 0.00375
F36 -0.00038 -0.00159 0.00043
F37 0.00347 -0.00418 0.00003
F38 0.00522 0.00176 -0.00292
F39 0.00062 0.00019 0.00095
F40 0.00638 0.00245 0.00327
F41 0.00323 -0.00269 -0.00210
F42 -0.00056 0.00243 -0.00051
F43 -0.00229 -0.00179 0.00002
F44 -0.00077 -0.00107 0.00335
F45 -0.00132 0.00003 0.00021
F46 -0.00190 -0.00354 0.00310
Zr1 0.02832 0.00924 0.00211
Zr2 -0.05953 0.01837 0.01925
In1 -0.00040 0.00132 0.00040
In2 0.25566 -0.00350 0.01626
In3 -0.00337 -0.00100 -0.00081
In4 0.00121 -0.00072 0.00029
In5 -0.00388 0.00174 -0.00278
In6 0.00116 0.00019 0.00321
Ta1 0.00951 0.00200 -0.00013
Ta2 -0.05630 -0.00139 0.02034
Ta3 -0.00090 -0.00208 0.00312
Ta4 0.00237 -0.01196 0.00162

In2 moved by 0.00076 0.01498 0.00001
F1 0.00205 -0.00470 0.00369
F2 -0.00101 0.00024 0.00285
F3 0.00003 0.00231 0.00095
F4 -0.00122 -0.00198 0.00373
F5 -0.00045 0.00136 -0.00066
F6 0.00633 0.00247 0.00267
F7 -0.00485 0.00923 -0.00891
F8 -0.01442 -0.00843 -0.00232
F9 -0.00645 0.00243 0.01298
F10 0.00655 0.00085 0.00510
F11 -0.00217 -0.01177 0.00751
F12 0.02610 0.06065 0.02938
F13 -0.00466 0.02211 -0.00278
F14 -0.01672 0.02396 -0.01445
F15 0.00367 0.00105 -0.00197
F16 0.00087 -0.00025 -0.00588
F17 -0.01436 0.01264 0.00147
F18 -0.00513 0.00381 0.01175
F19 0.00276 0.01137 -0.00922
F20 0.00322 0.00269 0.00858
F21 -0.00116 0.00787 -0.00353
F22 -0.00134 0.00936 0.00479
F23 -0.05477 0.04994 -0.00718
F24 -0.00088 -0.00005 0.00133
F25 -0.00102 0.00261 -0.00027
F26 -0.00043 -0.00314 -0.00149
F27 -0.00062 0.00221 -0.00241
F28 0.00130 -0.00067 -0.00107
F29 -0.00081 0.00123 -0.00018
F30 0.00057 -0.00269 -0.00378
F31 -0.00097 -0.00310 -0.00204
F32 0.00215 -0.00008 -0.00148
F33 -0.00246 -0.00348 -0.00412
F34 0.00671 -0.01194 -0.00600
F35 0.05624 0.08253 -0.00990
F36 0.00474 -0.00849 0.00011
F37 -0.00120 -0.01535 0.00248
F38 0.00456 0.00131 -0.00206
F39 0.00070 -0.00031 0.00201
F40 0.01113 0.00154 0.00735
F41 0.00439 -0.00762 -0.00843
F42 -0.00376 -0.01130 -0.00229
F43 -0.00662 -0.00660 -0.00793
F44 0.00147 -0.01603 0.00884
F45 -0.00767 -0.01093 -0.00397
F46 0.00698 -0.01433 0.00033
Zr1 -0.00770 0.05681 -0.05223
Zr2 0.01288 0.00778 0.05648
In1 -0.00063 -0.00016 -0.00005
In2 -0.00583 -0.31933 -0.01374
In3 -0.00031 -0.01200 -0.00939
In4 0.00137 0.00111 -0.00238
In5 -0.00170 0.03815 0.00593
In6 0.00034 0.00995 0.00820
Ta1 0.00917 -0.00164 0.00178
Ta2 0.00225 -0.00285 0.03873
Ta3 -0.00042 0.00146 -0.00177
Ta4 -0.00678 0.04815 -0.03516

In2 moved by -0.00076 -0.01498 -0.00001
F1 0.00226 -0.00626 0.00480
F2 -0.00179 0.00030 0.00462
F3 -0.00033 -0.00164 0.00090
F4 -0.00100 0.00148 -0.00157
F5 0.00009 -0.00097 -0.00141
F6 0.00697 0.00251 0.00416
F7 -0.00400 0.00678 -0.00589
F8 -0.01481 -0.00979 -0.00165
F9 -0.00199 0.00303 0.00114
F10 -0.00744 0.00457 -0.00917
F11 0.00145 0.01003 -0.00800
F12 -0.02220 -0.06101 -0.02965
F13 0.00256 -0.01868 0.00464
F14 0.01644 -0.02459 0.01542
F15 0.00677 0.00563 0.00472
F16 0.00046 -0.00265 -0.00496
F17 0.01527 -0.01298 -0.00655
F18 0.00543 -0.00403 -0.00960
F19 0.00054 -0.01196 0.00819
F20 -0.00332 -0.00228 -0.00867
F21 0.00514 -0.00741 0.00778
F22 -0.00241 -0.01109 -0.00568
F23 0.05020 -0.04849 0.00877
F24 -0.00015 0.00010 -0.00015
F25 -0.00228 0.00511 -0.00267
F26 -0.00019 -0.00064 -0.00145
F27 -0.00095 -0.00068 0.00208
F28 0.00047 0.00259 0.00124
F29 -0.00141 0.00121 -0.00141
F30 0.00041 -0.00006 -0.00355
F31 -0.00035 -0.00150 -0.00196
F32 -0.00343 0.00253 0.01161
F33 -0.00020 0.00699 0.00275
F34 -0.00235 0.00838 -0.00074
F35 -0.06017 -0.09117 0.01327
F36 -0.00561 0.00789 -0.00095
F37 0.00081 0.01706 -0.00408
F38 0.00559 0.00221 -0.00321
F39 0.00065 0.00000 0.00111
F40 0.00636 0.00493 -0.00035
F41 -0.00359 0.00608 0.00701
F42 0.00543 0.01333 0.00359
F43 0.00490 0.00690 0.01037
F44 -0.00161 0.00910 -0.00083
F45 0.00256 0.00913 0.00272
F46 -0.00746 0.01358 0.00400
Zr1 0.00744 -0.05748 0.04993
Zr2 -0.01416 -0.00645 -0.05414
In1 -0.00047 0.00313 -0.00288
In2 0.01317 0.32399 0.00860
In3 0.00106 0.01397 0.00534
In4 0.00117 -0.00305 0.00065
In5 0.00101 -0.03907 -0.00559
In6 0.00114 -0.01210 -0.00476
Ta1 0.00867 0.00631 -0.00611
Ta2 -0.00822 -0.00510 -0.03705
Ta3 -0.00123 -0.00561 0.00369
Ta4 -0.00135 -0.05211 0.03158

In2 moved by 0.00245 0.00241 0.01460
F1 0.00155 -0.00054 -0.00200
F2 0.00210 -0.00291 -0.00422
F3 -0.00244 -0.00005 -0.00683
F4 -0.00094 0.00270 -0.00371
F5 0.00193 -0.00075 -0.00737
F6 0.00316 0.00033 -0.00241
F7 -0.00536 0.01028 -0.01212
F8 -0.01546 -0.00912 -0.00494
F9 -0.00407 0.00459 0.00556
F10 -0.00425 0.00974 0.00999
F11 -0.00043 -0.00042 -0.00144
F12 0.02952 0.05323 0.04136
F13 0.01441 -0.00967 0.01187
F14 0.03208 -0.00387 0.03535
F15 -0.00144 -0.00534 -0.00035
F16 0.00383 -0.00278 -0.01449
F17 -0.02330 0.00744 0.01926
F18 -0.00121 0.00462 0.00180
F19 0.00235 0.00269 -0.01020
F20 -0.00032 0.00332 -0.00339
F21 0.00013 0.00167 -0.00395
F22 -0.00595 -0.00341 0.03064
F23 -0.00710 0.00574 0.02776
F24 0.00232 -0.00126 -0.00444
F25 -0.00259 0.00553 -0.00440
F26 -0.00205 -0.00358 -0.00594
F27 -0.00056 0.00272 -0.00610
F28 0.00273 -0.00082 -0.00486
F29 -0.00318 -0.00069 -0.00534
F30 0.00015 -0.00371 -0.01072
F31 -0.00062 -0.00147 -0.00606
F32 0.00244 -0.00341 -0.00481
F33 -0.00170 -0.01432 0.01133
F34 -0.00330 0.00262 0.00649
F35 0.00779 -0.00211 0.01900
F36 -0.00234 0.00239 0.00441
F37 -0.00261 -0.01459 0.01198
F38 0.00608 0.00155 -0.00512
F39 -0.00007 0.00244 -0.00436
F40 0.00954 0.00711 0.00294
F41 0.00291 -0.00630 -0.00730
F42 0.00502 0.00371 0.00884
F43 -0.00550 -0.00862 -0.00636
F44 -0.00052 -0.00027 0.00338
F45 0.00272 0.00410 0.00667
F46 -0.00249 0.00006 0.01583
Zr1 -0.01184 -0.04232 -0.01696
Zr2 0.00386 0.04837 -0.00002
In1 -0.00174 0.00231 0.01769
In2 -0.05624 -0.06060 -0.21928
In3 0.00150 -0.00845 0.01764
In4 0.00107 -0.00127 0.01373
In5 0.00201 0.00826 -0.03144
In6 0.00052 0.00529 0.01724
Ta1 0.00921 0.00111 0.02835
Ta2 0.02324 0.04398 0.03168
Ta3 -0.00095 -0.00131 0.02286
Ta4 -0.00360 -0.03394 -0.00268

In2 moved by -0.00245 -0.00241 -0.01460
F1 0.00277 -0.01044 0.01050
F2 -0.00491 0.00345 0.01171
F3 0.00214 0.00074 0.00865
F4 -0.00128 -0.00319 0.00588
F5 -0.00229 0.00115 0.00531
F6 0.01015 0.00466 0.00925
F7 -0.00348 0.00572 -0.00266
F8 -0.01377 -0.00911 0.00099
F9 -0.00434 0.00084 0.00849
F10 0.00300 -0.00513 -0.01311
F11 -0.00031 -0.00138 0.00103
F12 -0.02587 -0.05289 -0.04283
F13 -0.01701 0.01313 -0.00833
F14 -0.03154 0.00211 -0.03395
F15 0.01194 0.01213 0.00308
F16 -0.00253 -0.00012 0.00371
F17 0.02500 -0.00838 -0.02440
F18 0.00143 -0.00475 0.00046
F19 0.00093 -0.00331 0.00914
F20 0.00025 -0.00283 0.00336
F21 0.00385 -0.00119 0.00821
F22 0.00014 0.00033 -0.03548
F23 0.00621 -0.00609 -0.02619
F24 -0.00336 0.00131 0.00562
F25 -0.00071 0.00219 0.00145
F26 0.00143 -0.00021 0.00302
F27 -0.00101 -0.00121 0.00577
F28 -0.00096 0.00274 0.00505
F29 0.00096 0.00312 0.00375
F30 0.00083 0.00097 0.00338
F31 -0.00070 -0.00311 0.00206
F32 -0.00371 0.00591 0.01498
F33 -0.00098 0.01805 -0.01289
F34 0.00767 -0.00614 -0.01331
F35 -0.00633 0.00173 -0.01821
F36 0.00149 -0.00299 -0.00519
F37 0.00221 0.01619 -0.01346
F38 0.00407 0.00198 -0.00015
F39 0.00142 -0.00274 0.00746
F40 0.00789 -0.00069 0.00401
F41 -0.00211 0.00472 0.00590
F42 -0.00336 -0.00168 -0.00751
F43 0.00377 0.00885 0.00882
F44 0.00037 -0.00660 0.00458
F45 -0.00785 -0.00591 -0.00799
F46 0.00217 -0.00099 -0.01149
Zr1 0.01144 0.04192 0.01369
Zr2 -0.00525 -0.04632 0.00182
In1 0.00064 0.00065 -0.02062
In2 0.05677 0.06183 0.21989
In3 -0.00076 0.01027 -0.02169
In4 0.00148 -0.00066 -0.01549
In5 -0.00275 -0.00914 0.03184
In6 0.00097 -0.00736 -0.01386
Ta1 0.00864 0.00359 -0.03278
Ta2 -0.02968 -0.05268 -0.03005
Ta3 -0.00071 -0.00289 -0.02091
Ta4 -0.00449 0.02985 -0.00034

In3 moved by 0.01500 -0.00002 0.00001
F1 0.00232 -0.00538 0.00404
F2 0.00100 -0.00219 0.00046
F3 0.07544 0.05341 0.02442
F4 0.01070 -0.02286 0.01230
F5 0.01544 -0.01127 -0.03937
F6 0.00709 0.00344 0.00420
F7 -0.00437 0.00818 -0.00785
F8 -0.01462 -0.00913 -0.00230
F9 -0.00397 0.00259 0.00644
F10 -0.00081 0.00233 -0.00189
F11 -0.00440 -0.00279 0.00073
F12 -0.00073 -0.00117 -0.00284
F13 0.00196 -0.00523 0.00693
F14 -0.00339 0.00130 -0.00659
F15 0.00519 0.00332 0.00110
F16 0.00109 -0.00167 -0.00621
F17 0.00091 -0.00052 -0.00371
F18 0.01976 -0.02904 -0.04642
F19 0.02320 -0.02844 0.01110
F20 0.07410 0.03903 0.01502
F21 0.00188 0.00047 0.00169
F22 -0.00188 -0.00098 -0.00056
F23 0.00029 -0.00107 0.00094
F24 -0.00067 -0.00134 0.00172
F25 -0.00223 0.00450 -0.00161
F26 0.00047 -0.00214 -0.00025
F27 -0.00481 -0.00124 0.00050
F28 0.00023 0.00222 0.00102
F29 -0.00199 0.00137 -0.00207
F30 0.00043 -0.00183 -0.00458
F31 -0.00249 -0.00325 -0.00145
F32 -0.00036 0.00114 0.00447
F33 -0.00127 0.00221 -0.00125
F34 0.00252 -0.00202 -0.00403
F35 -0.00195 -0.00045 0.00235
F36 0.00073 -0.00148 -0.00323
F37 -0.00045 0.00173 -0.00141
F38 0.00543 0.00194 -0.00334
F39 -0.00080 0.00303 -0.00556
F40 0.00855 0.00314 0.00321
F41 -0.00037 0.00134 0.00007
F42 -0.00110 -0.00009 0.00054
F43 0.00006 -0.00026 0.00267
F44 -0.00013 -0.00320 0.00362
F45 -0.00290 -0.00118 -0.00124
F46 0.00011 -0.00076 0.00130
Zr1 0.04295 0.00494 0.01295
Zr2 -0.01446 -0.00195 0.00771
In1 0.03134 0.00117 0.00950
In2 0.00585 0.00038 0.00090
In3 -0.26974 0.00923 -0.00442
In4 -0.00451 -0.00174 0.00042
In5 -0.00126 -0.00050 0.00178
In6 0.00360 0.00005 -0.00189
Ta1 0.00693 0.00237 0.00062
Ta2 -0.00335 -0.00420 0.00321
Ta3 0.00338 -0.00342 0.00534
Ta4 -0.00394 -0.00207 0.00076

In3 moved by -0.01500 0.00002 -0.00001
F1 0.00199 -0.00560 0.00446
F2 -0.00379 0.00271 0.00700
F3 -0.07003 -0.04815 -0.01965
F4 -0.01349 0.02261 -0.01028
F5 -0.01591 0.01231 0.03890
F6 0.00622 0.00156 0.00264
F7 -0.00447 0.00782 -0.00695
F8 -0.01461 -0.00910 -0.00166
F9 -0.00446 0.00285 0.00765
F10 -0.00070 0.00153 -0.00070
F11 0.00369 0.00105 -0.00117
F12 0.00145 -0.00241 -0.00073
F13 -0.00387 0.00850 -0.00497
F14 0.00217 -0.00116 0.00638
F15 0.00535 0.00346 0.00166
F16 0.00023 -0.00124 -0.00462
F17 -0.00042 0.00004 -0.00104
F18 -0.01900 0.02736 0.04625
F19 -0.01939 0.02850 -0.01255
F20 -0.08105 -0.04295 -0.01823
F21 0.00211 -0.00003 0.00259
F22 -0.00163 -0.00071 -0.00002
F23 -0.00171 0.00116 0.00046
F24 -0.00040 0.00140 -0.00054
F25 -0.00107 0.00323 -0.00134
F26 -0.00112 -0.00164 -0.00270
F27 0.00323 0.00277 -0.00085
F28 0.00155 -0.00034 -0.00085
F29 -0.00020 0.00107 0.00051
F30 0.00055 -0.00091 -0.00276
F31 0.00115 -0.00135 -0.00254
F32 -0.00096 0.00135 0.00573
F33 -0.00143 0.00143 -0.00023
F34 0.00183 -0.00150 -0.00276
F35 0.00296 -0.00057 -0.00145
F36 -0.00160 0.00091 0.00247
F37 0.00005 -0.00011 -0.00013
F38 0.00472 0.00159 -0.00194
F39 0.00215 -0.00331 0.00858
F40 0.00892 0.00332 0.00377
F41 0.00118 -0.00289 -0.00150
F42 0.00278 0.00217 0.00080
F43 -0.00181 0.00051 -0.00021
F44 -0.00002 -0.00372 0.00437
F45 -0.00222 -0.00062 -0.00005
F46 -0.00045 -0.00015 0.00307
Zr1 -0.04356 -0.00558 -0.01621
Zr2 0.01299 0.00359 -0.00530
In1 -0.03227 0.00200 -0.01208
In2 -0.00163 0.00213 -0.00050
In3 0.27140 -0.00753 0.00170
In4 0.00715 -0.00010 -0.00225
In5 0.00052 -0.00040 -0.00146
In6 -0.00212 -0.00217 0.00531
Ta1 0.01089 0.00233 -0.00499
Ta2 -0.00265 -0.00421 -0.00172
Ta3 -0.00502 -0.00080 -0.00337
Ta4 -0.00419 -0.00201 -0.00399

In3 moved by 0.00076 0.01498 0.00001
F1 0.00241 -0.01179 0.00783
F2 0.00126 -0.00410 -0.00327
F3 0.05693 0.04750 0.01764
F4 -0.03008 0.09298 -0.04068
F5 -0.01515 0.01981 0.02861
F6 0.00427 -0.00002 -0.00029
F7 -0.00433 0.00774 -0.00847
F8 -0.01557 -0.01094 -0.00239
F9 -0.00434 0.00246 0.00743
F10 -0.00081 0.00016 0.00103
F11 0.00060 -0.01156 -0.00006
F12 0.00423 -0.00083 0.00553
F13 -0.00784 0.00468 0.01307
F14 0.00179 0.01365 -0.00479
F15 0.00549 0.00394 0.00100
F16 0.00146 -0.00246 -0.00700
F17 0.00018 0.00101 -0.00237
F18 -0.02619 0.03307 0.04661
F19 -0.04234 0.08071 -0.02889
F20 0.05063 0.03612 0.01148
F21 0.00171 0.00092 0.00163
F22 -0.00144 0.00034 -0.00019
F23 -0.00239 0.00163 0.00711
F24 -0.00719 0.00505 0.00829
F25 -0.00174 0.00429 -0.00001
F26 -0.00432 -0.01088 -0.00218
F27 0.00023 -0.01082 -0.00021
F28 0.00430 -0.01070 -0.00277
F29 0.00331 0.00325 0.00681
F30 0.00094 -0.00057 -0.00259
F31 0.00082 0.00332 -0.00518
F32 -0.00041 0.00147 0.00448
F33 -0.00137 0.00345 -0.00276
F34 0.00251 -0.00332 -0.00406
F35 0.00025 0.00715 -0.00556
F36 0.00142 -0.00597 -0.00733
F37 0.00069 -0.01221 0.00589
F38 0.00474 0.00297 -0.00229
F39 0.00264 0.01124 -0.00309
F40 0.00861 0.00276 0.00370
F41 0.00466 -0.01283 -0.00414
F42 -0.00253 -0.00400 -0.00414
F43 -0.00546 -0.00832 -0.00143
F44 0.00005 -0.00427 0.00435
F45 -0.00294 -0.00213 -0.00092
F46 0.00111 -0.00071 -0.00262
Zr1 -0.00557 0.00483 0.04111
Zr2 0.00819 0.04540 -0.04434
In1 -0.00027 0.00177 0.03060
In2 0.00425 -0.01192 -0.00751
In3 -0.00567 -0.36575 -0.03380
In4 0.00981 0.02827 -0.03222
In5 -0.00025 0.00891 0.00734
In6 -0.00281 0.03405 0.00659
Ta1 0.00826 0.01346 0.00552
Ta2 -0.00308 -0.00816 0.00330
Ta3 0.00039 -0.01625 -0.00593
Ta4 -0.00407 0.00211 -0.00348

In3 moved by -0.00076 -0.01498 -0.00001
F1 0.00189 0.00085 0.00063
F2 -0.00408 0.00466 0.01072
F3 -0.05412 -0.04584 -0.01442
F4 0.03017 -0.10102 0.04806
F5 0.01450 -0.01978 -0.03022
F6 0.00905 0.00504 0.00713
F7 -0.00452 0.00828 -0.00633
F8 -0.01366 -0.00728 -0.00157
F9 -0.00409 0.00299 0.00667
F10 -0.00071 0.00370 -0.00362
F11 -0.00137 0.00972 -0.00030
F12 -0.00347 -0.00272 -0.00906
F13 0.00575 -0.00127 -0.01107
F14 -0.00301 -0.01346 0.00446
F15 0.00504 0.00284 0.00175
F16 -0.00014 -0.00045 -0.00384
F17 0.00032 -0.00148 -0.00239
F18 0.02780 -0.03338 -0.04627
F19 0.04265 -0.07497 0.02363
F20 -0.05306 -0.03603 -0.01257
F21 0.00228 -0.00048 0.00265
F22 -0.00207 -0.00202 -0.00039
F23 0.00095 -0.00151 -0.00570
F24 0.00619 -0.00504 -0.00714
F25 -0.00155 0.00342 -0.00294
F26 0.00370 0.00711 -0.00080
F27 -0.00176 0.01242 -0.00021
F28 -0.00254 0.01259 0.00290
F29 -0.00553 -0.00084 -0.00841
F30 0.00004 -0.00218 -0.00474
F31 -0.00215 -0.00793 0.00121
F32 -0.00091 0.00102 0.00572
F33 -0.00134 0.00018 0.00128
F34 0.00184 -0.00020 -0.00273
F35 0.00076 -0.00817 0.00644
F36 -0.00220 0.00533 0.00661
F37 -0.00109 0.01379 -0.00738
F38 0.00540 0.00055 -0.00298
F39 -0.00130 -0.01161 0.00624
F40 0.00887 0.00370 0.00327
F41 -0.00383 0.01127 0.00275
F42 0.00417 0.00603 0.00546
F43 0.00371 0.00856 0.00393
F44 -0.00020 -0.00266 0.00365
F45 -0.00217 0.00032 -0.00037
F46 -0.00143 -0.00022 0.00698
Zr1 0.00507 -0.00486 -0.04396
Zr2 -0.00958 -0.04355 0.04620
In1 -0.00074 0.00094 -0.03356
In2 0.00000 0.01433 0.00794
In3 0.00539 0.36867 0.02963
In4 -0.00725 -0.03031 0.03080
In5 -0.00048 -0.00977 -0.00706
In6 0.00429 -0.03618 -0.00318
Ta1 0.00957 -0.00882 -0.00984
Ta2 -0.00292 -0.00025 -0.00179
Ta3 -0.00206 0.01217 0.00785
Ta4 -0.00406 -0.00618 0.00024

In3 moved by 0.00245 0.00241 0.01460
F1 0.00203 -0.00550 0.00369
F2 0.00120 -0.00611 -0.00363
F3 0.05952 0.03937 0.03565
F4 0.01141 -0.03979 0.03220
F5 -0.03638 0.03046 0.09111
F6 0.00262 -0.00245 -0.00252
F7 -0.00472 0.00807 -0.01107
F8 -0.01600 -0.01050 -0.00417
F9 -0.00167 0.00146 0.00079
F10 -0.00078 0.00647 -0.00710
F11 -0.00199 -0.01617 0.01271
F12 0.00093 0.00107 -0.00287
F13 -0.00093 0.01310 -0.00170
F14 -0.00643 0.00312 -0.00989
F15 0.00403 0.00252 -0.00178
F16 0.00317 -0.00339 -0.01227
F17 0.00463 -0.00264 -0.01167
F18 -0.04025 0.04643 0.08014
F19 0.01906 -0.03204 0.02548
F20 0.05689 0.03099 0.03223
F21 0.00051 0.00301 -0.00283
F22 -0.00507 -0.00239 -0.00676
F23 -0.00063 0.00126 -0.00286
F24 0.00093 0.00466 -0.00298
F25 -0.00372 0.00831 -0.00528
F26 0.00357 0.00111 0.00626
F27 -0.00126 -0.01429 0.01031
F28 -0.00163 0.00361 0.00678
F29 -0.00118 0.00365 -0.00167
F30 0.00011 -0.00337 -0.01331
F31 -0.00014 0.00141 -0.01004
F32 0.00272 -0.00029 -0.00284
F33 -0.00174 0.00556 -0.00742
F34 0.00545 -0.00463 -0.01003
F35 -0.00032 0.00209 -0.00774
F36 0.00182 -0.00772 -0.00405
F37 -0.00005 0.00103 -0.00198
F38 0.00638 0.00304 -0.00631
F39 -0.00366 0.00717 -0.01233
F40 0.00703 0.00251 0.00047
F41 -0.00364 0.00414 0.00817
F42 -0.00230 -0.00493 -0.00435
F43 0.00376 0.00365 0.01000
F44 -0.00065 -0.00058 -0.00012
F45 -0.00569 -0.00354 -0.00607
F46 0.00232 -0.00311 -0.00540
Zr1 -0.00837 0.03580 0.02556
Zr2 -0.00241 -0.02820 -0.00100
In1 -0.00735 0.02900 0.01953
In2 0.00181 -0.00808 0.02011
In3 -0.04511 -0.08721 -0.32669
In4 -0.00267 -0.02067 -0.00369
In5 -0.00162 0.00669 0.01664
In6 0.00254 0.00848 -0.03030
Ta1 0.00953 0.01156 0.02097
Ta2 -0.00276 -0.00382 0.03061
Ta3 0.00069 -0.01608 0.03191
Ta4 -0.00361 -0.00329 0.02341

In3 moved by -0.00245 -0.00241 -0.01460
F1 0.00228 -0.00550 0.00483
F2 -0.00402 0.00662 0.01109
F3 -0.05711 -0.03695 -0.03359
F4 -0.01358 0.03811 -0.03019
F5 0.03192 -0.02740 -0.08718
F6 0.01070 0.00744 0.00937
F7 -0.00412 0.00791 -0.00372
F8 -0.01323 -0.00773 0.00021
F9 -0.00676 0.00399 0.01329
F10 -0.00073 -0.00261 0.00451
F11 0.00126 0.01443 -0.01322
F12 -0.00023 -0.00468 -0.00074
F13 -0.00110 -0.00987 0.00353
F14 0.00540 -0.00294 0.00968
F15 0.00651 0.00425 0.00454
F16 -0.00186 0.00048 0.00145
F17 -0.00415 0.00216 0.00694
F18 0.04481 -0.05016 -0.08231
F19 -0.01585 0.03240 -0.02635
F20 -0.05965 -0.03192 -0.03247
F21 0.00349 -0.00257 0.00711
F22 0.00156 0.00070 0.00619
F23 -0.00079 -0.00118 0.00421
F24 -0.00199 -0.00454 0.00418
F25 0.00042 -0.00056 0.00233
F26 -0.00420 -0.00491 -0.00918
F27 -0.00029 0.01581 -0.01060
F28 0.00341 -0.00173 -0.00659
F29 -0.00100 -0.00117 0.00014
F30 0.00087 0.00063 0.00597
F31 -0.00121 -0.00601 0.00604
F32 -0.00404 0.00278 0.01303
F33 -0.00096 -0.00192 0.00594
F34 -0.00110 0.00111 0.00323
F35 0.00131 -0.00309 0.00865
F36 -0.00263 0.00717 0.00327
F37 -0.00035 0.00062 0.00042
F38 0.00376 0.00050 0.00103
F39 0.00486 -0.00745 0.01530
F40 0.01044 0.00395 0.00650
F41 0.00447 -0.00569 -0.00962
F42 0.00396 0.00701 0.00567
F43 -0.00553 -0.00340 -0.00757
F44 0.00050 -0.00633 0.00810
F45 0.00057 0.00174 0.00477
F46 -0.00266 0.00222 0.00977
Zr1 0.00782 -0.03643 -0.02825
Zr2 0.00100 0.02995 0.00358
In1 0.00633 -0.02582 -0.02257
In2 0.00237 0.01067 -0.01970
In3 0.04579 0.08986 0.32081
In4 0.00525 0.01872 0.00170
In5 0.00088 -0.00764 -0.01630
In6 -0.00106 -0.01060 0.03371
Ta1 0.00829 -0.00680 -0.02536
Ta2 -0.00323 -0.00458 -0.02912
Ta3 -0.00229 0.01175 -0.02989
Ta4 -0.00453 -0.00080 -0.02660

In4 moved by 0.01500 -0.00002 0.00001
F1 0.01333 0.00565 -0.00611
F2 -0.00018 -0.00051 0.00226
F3 -0.00163 -0.00142 0.00046
F4 0.02458 0.03358 -0.03957
F5 0.00209 -0.00008 -0.00345
F6 0.00622 0.00128 0.00354
F7 -0.00305 0.00523 -0.00664
F8 -0.01110 -0.00709 -0.00215
F9 -0.00395 0.00274 0.00651
F10 -0.00075 0.00211 -0.00143
F11 -0.00333 0.00201 -0.00416
F12 0.00029 -0.00191 -0.00184
F13 -0.00084 0.00131 0.00121
F14 -0.00050 0.00022 -0.00016
F15 0.00525 0.00327 0.00143
F16 0.00057 -0.00169 -0.00433
F17 0.00017 -0.00020 -0.00224
F18 -0.00186 0.00061 0.00396
F19 0.00180 -0.00102 -0.00014
F20 0.00216 0.00160 0.00010
F21 0.00203 0.00018 0.00227
F22 -0.00171 -0.00083 -0.00016
F23 -0.00062 -0.00001 0.00060
F24 0.02848 -0.04580 -0.01457
F25 -0.00976 0.00536 -0.00069
F26 0.09842 0.02478 0.04898
F27 -0.00341 -0.00324 0.00060
F28 0.01531 -0.03031 -0.02002
F29 0.08718 0.00112 0.05675
F30 0.00134 -0.00090 -0.00603
F31 -0.00413 -0.00147 0.00020
F32 -0.00080 0.00116 0.00536
F33 -0.00133 0.00169 -0.00067
F34 0.00230 -0.00183 -0.00359
F35 0.00039 -0.00055 0.00068
F36 -0.00034 0.00000 -0.00058
F37 -0.00009 0.00085 -0.00096
F38 0.00451 -0.00305 -0.00651
F39 -0.00448 -0.00496 0.00069
F40 0.00889 0.00338 0.00357
F41 0.00291 -0.00334 -0.00373
F42 0.00070 0.00114 0.00042
F43 -0.00086 0.00061 0.00253
F44 -0.00003 -0.00336 0.00381
F45 -0.00262 -0.00094 -0.00079
F46 -0.00021 -0.00043 0.00221
Zr1 0.00127 -0.00276 -0.00089
Zr2 -0.00209 0.00245 0.00139
In1 0.00335 0.00296 -0.00060
In2 0.00218 0.00134 0.00000
In3 -0.00543 0.00967 -0.00651
In4 -0.32308 -0.02893 -0.01941
In5 -0.00037 -0.00048 0.00039
In6 0.03132 0.00902 0.00935
Ta1 -0.00137 0.01134 -0.00724
Ta2 -0.00287 -0.00385 0.00007
Ta3 0.05036 0.01673 0.00659
Ta4 -0.00465 -0.00242 -0.00076

In4 moved by -0.01500 0.00002 -0.00001
F1 -0.00863 -0.01670 0.01462
F2 -0.00260 0.00103 0.00519
F3 0.00135 0.00212 0.00139
F4 -0.02733 -0.03320 0.04082
F5 -0.00248 0.00049 0.00141
F6 0.00705 0.00368 0.00329
F7 -0.00578 0.01072 -0.00814
F8 -0.01806 -0.01109 -0.00182
F9 -0.00448 0.00271 0.00758
F10 -0.00077 0.00176 -0.00116
F11 0.00262 -0.00376 0.00373
F12 0.00046 -0.00166 -0.00171
F13 -0.00120 0.00205 0.00067
F14 -0.00071 -0.00007 -0.00015
F15 0.00529 0.00351 0.00133
F16 0.00074 -0.00122 -0.00647
F17 0.00032 -0.00028 -0.00251
F18 0.00214 -0.00080 -0.00181
F19 0.00152 0.00044 -0.00092
F20 -0.00227 -0.00117 -0.00018
F21 0.00196 0.00027 0.00202
F22 -0.00180 -0.00085 -0.00042
F23 -0.00081 0.00012 0.00080
F24 -0.03133 0.04900 0.01762
F25 0.00648 0.00232 -0.00227
F26 -0.10747 -0.03193 -0.05745
F27 0.00186 0.00479 -0.00092
F28 -0.01354 0.03108 0.01927
F29 -0.08243 0.00281 -0.05256
F30 -0.00035 -0.00185 -0.00131
F31 0.00279 -0.00311 -0.00420
F32 -0.00052 0.00133 0.00484
F33 -0.00137 0.00194 -0.00081
F34 0.00205 -0.00169 -0.00320
F35 0.00061 -0.00048 0.00022
F36 -0.00053 -0.00058 -0.00021
F37 -0.00030 0.00076 -0.00057
F38 0.00566 0.00651 0.00118
F39 0.00580 0.00455 0.00240
F40 0.00858 0.00308 0.00341
F41 -0.00211 0.00177 0.00232
F42 0.00096 0.00093 0.00092
F43 -0.00089 -0.00036 -0.00009
F44 -0.00012 -0.00356 0.00418
F45 -0.00250 -0.00087 -0.00051
F46 -0.00013 -0.00048 0.00217
Zr1 -0.00161 0.00238 -0.00205
Zr2 0.00077 -0.00074 0.00085
In1 -0.00443 0.00005 -0.00233
In2 0.00205 0.00115 0.00044
In3 0.00620 -0.00789 0.00254
In4 0.32908 0.02607 0.01750
In5 -0.00037 -0.00041 -0.00007
In6 -0.03005 -0.01141 -0.00623
Ta1 0.01909 -0.00643 0.00273
Ta2 -0.00313 -0.00455 0.00142
Ta3 -0.05185 -0.02056 -0.00433
Ta4 -0.00349 -0.00167 -0.00245

In4 moved by 0.00076 0.01498 0.00001
F1 0.02572 0.03170 -0.02494
F2 0.00372 -0.01093 0.00125
F3 -0.00271 -0.00723 0.00084
F4 0.04183 0.06811 -0.07133
F5 0.00365 -0.01116 -0.00162
F6 0.00092 -0.00753 0.00113
F7 -0.00013 -0.00572 -0.00264
F8 -0.01163 -0.01178 0.00235
F9 -0.00398 0.00412 0.00678
F10 -0.00083 0.00320 -0.00226
F11 0.00043 0.01002 -0.00776
F12 -0.00068 -0.00299 -0.00292
F13 -0.00011 -0.00128 0.00144
F14 -0.00030 -0.00101 0.00148
F15 0.00494 0.00231 0.00154
F16 -0.00130 -0.00205 0.00165
F17 -0.00010 -0.00035 -0.00164
F18 -0.00421 0.00168 0.00827
F19 0.00158 -0.00646 0.00291
F20 0.00470 0.00177 0.00856
F21 0.00283 -0.00143 0.00419
F22 -0.00167 -0.00110 0.00029
F23 -0.00017 -0.00054 -0.00022
F24 -0.03822 0.05933 0.02032
F25 -0.00402 0.01415 -0.00877
F26 0.04613 0.02272 0.02301
F27 -0.00058 -0.01273 0.00223
F28 -0.02183 0.06661 0.03617
F29 0.02288 0.01465 0.01443
F30 -0.00187 -0.00440 -0.01196
F31 -0.00163 -0.01297 -0.00384
F32 -0.00096 -0.00017 0.00538
F33 -0.00118 0.00073 -0.00019
F34 0.00258 -0.00169 -0.00425
F35 0.00046 -0.00134 0.00162
F36 -0.00105 0.00179 0.00002
F37 -0.00022 0.00220 -0.00258
F38 0.00351 0.00131 -0.00658
F39 -0.00322 -0.01133 -0.00082
F40 0.00892 0.00427 0.00323
F41 0.00200 -0.00480 -0.00689
F42 0.00131 0.00247 0.00072
F43 -0.00426 -0.00431 -0.00610
F44 -0.00047 -0.00155 0.00206
F45 -0.00283 -0.00078 -0.00143
F46 -0.00048 -0.00023 0.00272
Zr1 0.00027 -0.01012 -0.00861
Zr2 0.00102 0.01195 0.00803
In1 -0.00207 0.03995 -0.00090
In2 0.00187 0.00334 -0.00039
In3 -0.00065 0.03070 -0.02730
In4 -0.04255 -0.31927 0.00442
In5 -0.00025 -0.00192 0.00120
In6 -0.00974 0.00344 0.03156
Ta1 0.00033 0.05960 -0.03937
Ta2 -0.00326 0.00137 -0.00264
Ta3 -0.00847 0.00335 0.04549
Ta4 -0.00396 -0.00772 0.00267

In4 moved by -0.00076 -0.01498 -0.00001
F1 -0.02279 -0.04633 0.03737
F2 -0.00654 0.01151 0.00615
F3 0.00242 0.00793 0.00104
F4 -0.04163 -0.06576 0.06860
F5 -0.00398 0.01147 -0.00039
F6 0.01237 0.01251 0.00566
F7 -0.00872 0.02169 -0.01217
F8 -0.01761 -0.00645 -0.00635
F9 -0.00445 0.00132 0.00731
F10 -0.00069 0.00066 -0.00033
F11 -0.00115 -0.01174 0.00724
F12 0.00143 -0.00058 -0.00063
F13 -0.00192 0.00464 0.00045
F14 -0.00092 0.00117 -0.00179
F15 0.00560 0.00447 0.00121
F16 0.00263 -0.00087 -0.01250
F17 0.00059 -0.00013 -0.00312
F18 0.00447 -0.00185 -0.00610
F19 0.00175 0.00586 -0.00392
F20 -0.00477 -0.00129 -0.00861
F21 0.00116 0.00188 0.00008
F22 -0.00185 -0.00059 -0.00088
F23 -0.00126 0.00065 0.00162
F24 0.03369 -0.05663 -0.01685
F25 0.00075 -0.00639 0.00585
F26 -0.04743 -0.02600 -0.02639
F27 -0.00095 0.01418 -0.00248
F28 0.02626 -0.06807 -0.03952
F29 -0.02544 -0.01257 -0.01621
F30 0.00285 0.00167 0.00467
F31 0.00032 0.00848 -0.00022
F32 -0.00035 0.00266 0.00481
F33 -0.00153 0.00292 -0.00130
F34 0.00177 -0.00183 -0.00255
F35 0.00055 0.00031 -0.00072
F36 0.00018 -0.00237 -0.00083
F37 -0.00017 -0.00061 0.00106
F38 0.00653 0.00227 0.00128
F39 0.00442 0.01103 0.00381
F40 0.00855 0.00219 0.00375
F41 -0.00116 0.00319 0.00546
F42 0.00035 -0.00039 0.00061
F43 0.00249 0.00453 0.00853
F44 0.00032 -0.00537 0.00593
F45 -0.00228 -0.00103 0.00013
F46 0.00014 -0.00068 0.00165
Zr1 -0.00061 0.00964 0.00573
Zr2 -0.00233 -0.01019 -0.00583
In1 0.00096 -0.03696 -0.00202
In2 0.00235 -0.00086 0.00084
In3 0.00148 -0.02885 0.02299
In4 0.04595 0.31903 -0.00320
In5 -0.00049 0.00103 -0.00085
In6 0.01124 -0.00529 -0.02818
Ta1 0.01748 -0.05498 0.03537
Ta2 -0.00274 -0.00979 0.00419
Ta3 0.00690 -0.00807 -0.04359
Ta4 -0.00418 0.00364 -0.00590

In4 moved by 0.00245 0.00241 0.01460
F1 -0.01154 -0.02563 0.03366
F2 -0.00588 0.00350 0.01399
F3 0.00320 0.00270 0.00859
F4 -0.03444 -0.04490 0.06554
F5 -0.00498 0.00283 0.01035
F6 0.01216 0.00755 0.01026
F7 -0.00561 0.01139 -0.00799
F8 -0.01368 -0.00381 -0.00291
F9 -0.00106 0.00136 -0.00099
F10 -0.00080 0.00658 -0.00760
F11 0.00115 0.00564 -0.01129
F12 -0.00222 -0.00312 -0.00609
F13 -0.00022 0.00085 -0.00114
F14 -0.00019 0.00307 -0.00405
F15 0.00420 0.00246 -0.00105
F16 0.00092 0.00019 -0.00758
F17 0.00331 -0.00219 -0.00895
F18 0.00203 0.00103 -0.00301
F19 0.00206 -0.00081 -0.00055
F20 -0.00187 0.00362 -0.00451
F21 0.00079 0.00269 -0.00162
F22 -0.00429 -0.00224 -0.00525
F23 0.00091 -0.00108 -0.00480
F24 -0.03074 0.03302 0.02729
F25 0.00145 -0.00016 -0.00665
F26 0.08417 0.02507 0.05244
F27 -0.00025 -0.01379 0.01068
F28 -0.02195 0.04888 0.04583
F29 0.08250 0.00740 0.05967
F30 -0.00106 -0.00544 -0.01433
F31 -0.00245 -0.01280 0.00272
F32 0.00162 -0.00006 -0.00031
F33 -0.00161 0.00516 -0.00636
F34 0.00605 -0.00477 -0.01108
F35 -0.00063 0.00184 -0.00438
F36 0.00024 -0.00024 -0.00594
F37 -0.00022 0.00308 -0.00582
F38 -0.00037 -0.00504 -0.00679
F39 0.00157 -0.01274 0.01530
F40 0.00703 0.00273 0.00012
F41 0.00295 -0.00731 -0.00791
F42 -0.00178 -0.00073 -0.00489
F43 -0.00441 -0.00484 -0.00535
F44 -0.00063 -0.00071 -0.00055
F45 -0.00606 -0.00352 -0.00674
F46 0.00116 -0.00103 -0.00366
Zr1 -0.00102 -0.00762 0.02261
Zr2 0.00048 0.00870 0.01898
In1 0.00323 0.01417 -0.03252
In2 0.00094 0.00017 0.01512
In3 0.00060 -0.02367 -0.00451
In4 -0.07540 -0.05096 -0.31642
In5 -0.00119 0.00136 0.01818
In6 -0.00237 0.02656 0.02165
Ta1 0.01082 -0.03307 -0.00191
Ta2 -0.00215 -0.00396 0.02291
Ta3 0.00994 0.04570 0.02220
Ta4 -0.00439 -0.00306 0.02744

In4 moved by -0.00245 -0.00241 -0.01460
F1 0.01538 0.01314 -0.02467
F2 0.00307 -0.00296 -0.00651
F3 -0.00350 -0.00199 -0.00677
F4 0.03383 0.04713 -0.06469
F5 0.00462 -0.00242 -0.01242
F6 0.00115 -0.00258 -0.00342
F7 -0.00322 0.00455 -0.00678
F8 -0.01550 -0.01436 -0.00103
F9 -0.00736 0.00408 0.01504
F10 -0.00072 -0.00270 0.00500
F11 -0.00187 -0.00738 0.01084
F12 0.00296 -0.00045 0.00253
F13 -0.00181 0.00251 0.00301
F14 -0.00103 -0.00293 0.00374
F15 0.00634 0.00432 0.00381
F16 0.00038 -0.00308 -0.00320
F17 -0.00282 0.00171 0.00420
F18 -0.00175 -0.00125 0.00515
F19 0.00127 0.00025 -0.00053
F20 0.00177 -0.00323 0.00441
F21 0.00320 -0.00224 0.00591
F22 0.00078 0.00056 0.00468
F23 -0.00234 0.00119 0.00619
F24 0.02858 -0.03208 -0.02619
F25 -0.00464 0.00779 0.00375
F26 -0.08983 -0.03043 -0.05673
F27 -0.00129 0.01531 -0.01102
F28 0.02568 -0.04991 -0.04706
F29 -0.07906 -0.00416 -0.05879
F30 0.00203 0.00269 0.00704
F31 0.00111 0.00819 -0.00668
F32 -0.00294 0.00255 0.01053
F33 -0.00109 -0.00154 0.00489
F34 -0.00169 0.00125 0.00428
F35 0.00164 -0.00288 0.00529
F36 -0.00110 -0.00036 0.00517
F37 -0.00018 -0.00147 0.00430
F38 0.01027 0.00844 0.00148
F39 -0.00025 0.01240 -0.01213
F40 0.01045 0.00374 0.00685
F41 -0.00211 0.00577 0.00650
F42 0.00345 0.00280 0.00623
F43 0.00264 0.00509 0.00777
F44 0.00048 -0.00620 0.00853
F45 0.00094 0.00171 0.00544
F46 -0.00150 0.00011 0.00803
Zr1 0.00065 0.00728 -0.02555
Zr2 -0.00179 -0.00704 -0.01673
In1 -0.00432 -0.01120 0.02958
In2 0.00328 0.00232 -0.01468
In3 0.00021 0.02557 0.00065
In4 0.07519 0.05082 0.31606
In5 0.00045 -0.00225 -0.01787
In6 0.00371 -0.02883 -0.01809
Ta1 0.00692 0.03782 -0.00269
Ta2 -0.00385 -0.00443 -0.02144
Ta3 -0.01115 -0.04971 -0.02066
Ta4 -0.00376 -0.00103 -0.03061

In5 moved by 0.01500 -0.00002 0.00001
F1 0.00219 -0.00571 0.00454
F2 -0.00158 0.00045 0.00414
F3 -0.00006 0.00036 0.00122
F4 -0.00101 -0.00040 0.00139
F5 -0.00031 0.00027 -0.00062
F6 0.00683 0.00261 0.00374
F7 -0.00442 0.00796 -0.00724
F8 -0.01453 -0.00908 -0.00179
F9 -0.00838 0.00384 0.01002
F10 -0.00412 0.00301 -0.00149
F11 -0.00304 -0.00103 -0.00374
F12 -0.00072 -0.00229 -0.00233
F13 -0.00025 0.00091 0.00045
F14 -0.00275 0.00238 0.00203
F15 0.00927 0.00539 0.00071
F16 0.00048 -0.00138 -0.00498
F17 0.00246 0.00028 -0.00505
F18 -0.00035 -0.00059 0.00034
F19 0.00134 -0.00107 0.00067
F20 -0.00061 0.00084 -0.00023
F21 0.00361 -0.00227 0.00335
F22 -0.00248 -0.00210 -0.00061
F23 0.00087 -0.00061 -0.00106
F24 -0.00066 0.00007 0.00085
F25 -0.00155 0.00370 -0.00129
F26 -0.00042 -0.00183 -0.00141
F27 -0.00086 0.00066 0.00017
F28 0.00096 0.00103 0.00023
F29 -0.00101 0.00128 -0.00057
F30 0.00065 -0.00125 -0.00361
F31 -0.00064 -0.00231 -0.00181
F32 -0.00063 0.00070 0.00600
F33 0.01520 0.00913 -0.01435
F34 0.02807 -0.02677 -0.01174
F35 -0.00579 -0.00523 0.00033
F36 0.00395 0.00098 -0.00494
F37 0.00552 0.01233 -0.00650
F38 0.00495 0.00176 -0.00248
F39 0.00072 -0.00028 0.00186
F40 0.00557 0.00335 0.00577
F41 -0.00040 -0.00077 0.00069
F42 0.08195 -0.00548 0.05528
F43 0.00041 0.00119 0.00156
F44 -0.00421 -0.00313 0.00563
F45 -0.00493 -0.00048 0.00243
F46 0.08864 -0.07709 0.01921
Zr1 0.05908 0.00777 -0.01336
Zr2 -0.00457 0.00699 -0.00262
In1 -0.00044 0.00140 -0.00246
In2 0.00563 -0.00031 0.00230
In3 -0.00052 0.00111 -0.00317
In4 0.00128 -0.00084 -0.00172
In5 -0.30262 0.06990 -0.01255
In6 0.00200 -0.00234 0.00181
Ta1 0.00889 0.00227 -0.00372
Ta2 -0.01639 0.00668 -0.00278
Ta3 -0.00085 -0.00197 0.00010
Ta4 0.05056 -0.00401 -0.01663

In5 moved by -0.01500 0.00002 -0.00001
F1 0.00212 -0.00526 0.00395
F2 -0.00122 0.00009 0.00333
F3 -0.00025 0.00031 0.00062
F4 -0.00121 -0.00009 0.00077
F5 -0.00004 0.00012 -0.00144
F6 0.00648 0.00237 0.00310
F7 -0.00443 0.00804 -0.00756
F8 -0.01470 -0.00915 -0.00217
F9 -0.00004 0.00160 0.00407
F10 0.00260 0.00087 -0.00110
F11 0.00228 -0.00073 0.00326
F12 0.00143 -0.00129 -0.00125
F13 -0.00176 0.00242 0.00142
F14 0.00153 -0.00224 -0.00236
F15 0.00122 0.00136 0.00206
F16 0.00084 -0.00153 -0.00585
F17 -0.00199 -0.00075 0.00032
F18 0.00062 0.00038 0.00184
F19 0.00197 0.00047 -0.00170
F20 0.00052 -0.00038 0.00016
F21 0.00037 0.00275 0.00091
F22 -0.00102 0.00043 0.00004
F23 -0.00227 0.00070 0.00242
F24 -0.00038 -0.00002 0.00033
F25 -0.00174 0.00403 -0.00166
F26 -0.00020 -0.00195 -0.00152
F27 -0.00071 0.00086 -0.00050
F28 0.00081 0.00090 -0.00005
F29 -0.00120 0.00116 -0.00102
F30 0.00033 -0.00150 -0.00372
F31 -0.00068 -0.00228 -0.00219
F32 -0.00068 0.00180 0.00418
F33 -0.01818 -0.00506 0.01246
F34 -0.02145 0.02074 0.00309
F35 0.00675 0.00410 0.00057
F36 -0.00494 -0.00136 0.00437
F37 -0.00545 -0.01016 0.00464
F38 0.00519 0.00176 -0.00279
F39 0.00063 -0.00003 0.00125
F40 0.01188 0.00312 0.00122
F41 0.00120 -0.00080 -0.00210
F42 -0.07282 0.00850 -0.04829
F43 -0.00214 -0.00093 0.00091
F44 0.00406 -0.00375 0.00239
F45 -0.00087 -0.00221 -0.00484
F46 -0.09521 0.08280 -0.01500
Zr1 -0.05915 -0.00781 0.01102
Zr2 0.00322 -0.00507 0.00474
In1 -0.00066 0.00157 -0.00047
In2 -0.00140 0.00282 -0.00185
In3 0.00126 0.00080 -0.00087
In4 0.00127 -0.00109 -0.00002
In5 0.29870 -0.07625 0.01059
In6 -0.00051 0.00019 0.00161
Ta1 0.00895 0.00242 -0.00065
Ta2 0.01049 -0.01526 0.00440
Ta3 -0.00080 -0.00220 0.00183
Ta4 -0.05858 -0.00035 0.01310

In5 moved by 0.00076 0.01498 0.00001
F1 0.00229 -0.00643 0.00473
F2 -0.00171 0.00022 0.00442
F3 -0.00049 -0.00116 0.00038
F4 -0.00100 0.00117 -0.00126
F5 0.00013 -0.00069 -0.00158
F6 0.00689 0.00246 0.00406
F7 -0.00391 0.00661 -0.00569
F8 -0.01490 -0.01001 -0.00165
F9 0.00035 -0.00154 -0.00248
F10 -0.00105 -0.00995 0.00061
F11 0.00154 0.00812 -0.00764
F12 -0.00453 -0.01171 -0.00315
F13 0.00539 -0.00872 0.00027
F14 -0.00067 -0.00999 -0.00243
F15 0.00761 0.00129 0.00628
F16 0.00057 -0.00294 -0.00519
F17 0.00372 -0.00910 -0.00346
F18 0.00415 -0.00470 -0.00576
F19 -0.00064 -0.00865 0.00584
F20 -0.00273 -0.00301 -0.00584
F21 0.00623 -0.01105 0.00853
F22 -0.00567 -0.00929 -0.00156
F23 0.00390 -0.01248 -0.00192
F24 -0.00003 0.00008 -0.00041
F25 -0.00246 0.00545 -0.00310
F26 -0.00029 -0.00091 -0.00167
F27 -0.00097 -0.00061 0.00169
F28 0.00066 0.00223 0.00084
F29 -0.00155 0.00102 -0.00169
F30 0.00044 0.00038 -0.00400
F31 -0.00022 -0.00106 -0.00216
F32 -0.00314 0.00044 0.01215
F33 0.02079 0.02126 -0.02092
F34 -0.02243 0.02833 0.00539
F35 -0.00579 -0.01408 -0.00227
F36 -0.00080 0.01351 0.00380
F37 0.02180 0.08705 -0.04486
F38 0.00578 0.00232 -0.00349
F39 0.00065 0.00033 0.00076
F40 0.00408 -0.00182 -0.00127
F41 -0.00403 0.00185 0.00756
F42 0.01514 0.01268 0.00784
F43 0.00384 0.00136 0.00870
F44 -0.00207 0.00635 -0.00332
F45 0.00232 0.01638 0.00882
F46 -0.07754 0.07104 -0.00922
Zr1 -0.01373 0.00614 0.04313
Zr2 -0.00451 0.05446 -0.03470
In1 -0.00049 0.00256 -0.00207
In2 0.00016 0.03989 0.00321
In3 0.00028 0.01027 0.00375
In4 0.00124 -0.00243 0.00119
In5 0.05945 -0.31672 0.03651
In6 0.00140 -0.01023 -0.00352
Ta1 0.00859 0.00727 -0.00595
Ta2 -0.01031 0.04640 -0.03922
Ta3 -0.00135 -0.00668 0.00546
Ta4 -0.00039 0.01701 0.04751

In5 moved by -0.00076 -0.01498 -0.00001
F1 0.00202 -0.00455 0.00377
F2 -0.00110 0.00032 0.00305
F3 0.00018 0.00184 0.00146
F4 -0.00122 -0.00166 0.00343
F5 -0.00049 0.00108 -0.00049
F6 0.00642 0.00252 0.00277
F7 -0.00494 0.00939 -0.00910
F8 -0.01433 -0.00822 -0.00230
F9 -0.00875 0.00695 0.01654
F10 -0.00045 0.01373 -0.00313
F11 -0.00227 -0.00992 0.00725
F12 0.00526 0.00816 -0.00045
F13 -0.00739 0.01206 0.00157
F14 -0.00050 0.01022 0.00203
F15 0.00294 0.00549 -0.00350
F16 0.00075 0.00003 -0.00563
F17 -0.00322 0.00860 -0.00123
F18 -0.00394 0.00456 0.00796
F19 0.00395 0.00808 -0.00691
F20 0.00267 0.00351 0.00580
F21 -0.00224 0.01152 -0.00425
F22 0.00218 0.00762 0.00103
F23 -0.00535 0.01267 0.00325
F24 -0.00100 -0.00003 0.00159
F25 -0.00084 0.00228 0.00015
F26 -0.00033 -0.00288 -0.00126
F27 -0.00060 0.00213 -0.00203
F28 0.00111 -0.00032 -0.00066
F29 -0.00067 0.00141 0.00010
F30 0.00054 -0.00312 -0.00334
F31 -0.00110 -0.00352 -0.00184
F32 0.00181 0.00206 -0.00194
F33 -0.02235 -0.01567 0.01672
F34 0.02874 -0.03287 -0.01349
F35 0.00657 0.01304 0.00306
F36 -0.00026 -0.01409 -0.00445
F37 -0.02390 -0.09372 0.04932
F38 0.00437 0.00120 -0.00178
F39 0.00070 -0.00064 0.00235
F40 0.01332 0.00823 0.00825
F41 0.00487 -0.00345 -0.00904
F42 -0.01408 -0.01086 -0.00687
F43 -0.00562 -0.00112 -0.00630
F44 0.00192 -0.01326 0.01131
F45 -0.00843 -0.01884 -0.01139
F46 0.07270 -0.06974 0.01352
Zr1 0.01345 -0.00720 -0.04601
Zr2 0.00314 -0.05288 0.03728
In1 -0.00061 0.00040 -0.00086
In2 0.00411 -0.03740 -0.00276
In3 0.00046 -0.00843 -0.00778
In4 0.00131 0.00050 -0.00294
In5 -0.05520 0.32229 -0.03647
In6 0.00008 0.00819 0.00693
Ta1 0.00925 -0.00257 0.00156
Ta2 0.00438 -0.05482 0.04042
Ta3 -0.00031 0.00249 -0.00352
Ta4 -0.00774 -0.02085 -0.05077

In5 moved by 0.00245 0.00241 0.01460
F1 0.00170 -0.00169 -0.00127
F2 0.00106 -0.00181 -0.00219
F3 -0.00197 -0.00138 -0.00416
F4 -0.00080 0.00184 -0.00542
F5 0.00172 -0.00141 -0.00647
F6 0.00416 0.00113 -0.00092
F7 -0.00521 0.01021 -0.01054
F8 -0.01563 -0.00980 -0.00419
F9 -0.00108 -0.00202 -0.00129
F10 -0.00195 -0.01497 0.01013
F11 0.00165 0.00455 -0.01092
F12 0.00549 0.00065 0.00551
F13 -0.00175 0.00089 0.00387
F14 -0.00143 -0.01099 0.00813
F15 0.00600 0.00883 0.00058
F16 0.00269 -0.00324 -0.01105
F17 -0.00597 0.00388 0.00932
F18 0.00370 -0.00736 -0.00692
F19 0.00203 -0.00062 -0.00152
F20 -0.00250 -0.00599 -0.00891
F21 0.00035 0.00407 0.00044
F22 0.00380 0.00406 0.00804
F23 -0.00408 0.00196 0.01196
F24 0.00330 -0.00191 -0.00583
F25 -0.00286 0.00558 -0.00566
F26 -0.00257 -0.00320 -0.00752
F27 -0.00064 0.00371 -0.00496
F28 0.00267 0.00036 -0.00527
F29 -0.00405 -0.00187 -0.00674
F30 0.00003 -0.00299 -0.01477
F31 -0.00006 0.00014 -0.00642
F32 -0.00025 0.00282 0.00276
F33 -0.01841 -0.00665 0.02733
F34 -0.01927 0.01599 0.01836
F35 0.00029 -0.01333 0.01418
F36 0.01111 -0.00306 0.04687
F37 -0.00811 -0.03423 0.02685
F38 0.00643 0.00173 -0.00616
F39 -0.00017 0.00254 -0.00459
F40 0.00254 -0.00349 0.00058
F41 0.00035 0.00306 -0.00213
F42 0.07624 0.00240 0.05550
F43 -0.00014 0.00385 0.00010
F44 -0.00110 -0.00369 -0.00127
F45 0.00137 0.00903 0.02358
F46 0.00014 -0.00416 0.03005
Zr1 -0.01681 0.05800 -0.00065
Zr2 -0.00201 -0.02061 -0.00879
In1 -0.00189 0.00089 0.01389
In2 0.00525 0.01270 -0.03200
In3 0.00179 0.00944 0.01379
In4 0.00148 -0.00021 0.01717
In5 -0.05058 -0.00373 -0.25968
In6 0.00035 -0.00950 0.01915
Ta1 0.00996 0.00226 0.01924
Ta2 0.00049 -0.04307 0.00233
Ta3 -0.00163 -0.00230 0.03064
Ta4 0.01481 0.04274 0.02785

In5 moved by -0.00245 -0.00241 -0.01460
F1 0.00261 -0.00927 0.00976
F2 -0.00386 0.00235 0.00966
F3 0.00167 0.00206 0.00601
F4 -0.00142 -0.00234 0.00757
F5 -0.00207 0.00179 0.00441
F6 0.00914 0.00386 0.00775
F7 -0.00364 0.00579 -0.00425
F8 -0.01360 -0.00842 0.00023
F9 -0.00730 0.00746 0.01534
F10 0.00046 0.01888 -0.01276
F11 -0.00239 -0.00633 0.01047
F12 -0.00476 -0.00424 -0.00907
F13 -0.00025 0.00244 -0.00197
F14 0.00024 0.01112 -0.00840
F15 0.00449 -0.00213 0.00216
F16 -0.00137 0.00034 0.00022
F17 0.00646 -0.00435 -0.01410
F18 -0.00348 0.00713 0.00909
F19 0.00128 0.00000 0.00052
F20 0.00244 0.00644 0.00885
F21 0.00363 -0.00358 0.00380
F22 -0.00732 -0.00574 -0.00864
F23 0.00266 -0.00187 -0.01059
F24 -0.00434 0.00196 0.00702
F25 -0.00044 0.00215 0.00272
F26 0.00196 -0.00058 0.00458
F27 -0.00093 -0.00219 0.00464
F28 -0.00090 0.00157 0.00545
F29 0.00184 0.00431 0.00515
F30 0.00095 0.00025 0.00750
F31 -0.00127 -0.00474 0.00242
F32 -0.00105 -0.00034 0.00739
F33 0.01646 0.01186 -0.02980
F34 0.02474 -0.02031 -0.02541
F35 0.00068 0.01227 -0.01321
F36 -0.01343 0.00373 -0.04315
F37 0.00747 0.03488 -0.02852
F38 0.00372 0.00179 0.00089
F39 0.00152 -0.00286 0.00771
F40 0.01489 0.00995 0.00637
F41 0.00044 -0.00458 0.00076
F42 -0.06932 0.00019 -0.05192
F43 -0.00158 -0.00355 0.00240
F44 0.00095 -0.00316 0.00924
F45 -0.00871 -0.01310 -0.02738
F46 0.00042 0.00250 -0.02532
Zr1 0.01640 -0.05820 -0.00261
Zr2 0.00064 0.02248 0.01074
In1 0.00079 0.00210 -0.01683
In2 -0.00102 -0.01022 0.03244
In3 -0.00106 -0.00747 -0.01783
In4 0.00107 -0.00173 -0.01889
In5 0.04611 0.00420 0.25697
In6 0.00114 0.00732 -0.01575
Ta1 0.00788 0.00242 -0.02358
Ta2 -0.00636 0.03466 -0.00058
Ta3 -0.00003 -0.00189 -0.02877
Ta4 -0.02323 -0.04708 -0.03092

In6 moved by 0.01500 -0.00002 0.00001
F1 -0.00061 -0.00645 0.00605
F2 -0.00031 -0.00129 0.00409
F3 0.00080 0.00023 0.00183
F4 -0.00317 0.00554 -0.00011
F5 -0.00108 0.00130 -0.00098
F6 0.00545 0.00190 0.00209
F7 -0.00447 0.00768 -0.00711
F8 -0.01499 -0.00946 -0.00160
F9 -0.00433 0.00280 0.00733
F10 -0.00074 0.00171 -0.00097
F11 0.00482 -0.00305 0.00064
F12 0.00044 -0.00059 -0.00078
F13 -0.00356 0.00073 -0.00110
F14 -0.00024 0.00047 0.00002
F15 0.00530 0.00341 0.00147
F16 0.00050 -0.00148 -0.00505
F17 0.00010 -0.00010 -0.00209
F18 0.00033 0.00000 0.00074
F19 -0.00044 0.00443 -0.00039
F20 0.00022 0.00035 0.00039
F21 0.00206 0.00012 0.00233
F22 -0.00166 -0.00073 -0.00010
F23 -0.00176 0.00036 0.00245
F24 -0.00024 -0.00146 -0.00126
F25 -0.00137 0.00401 -0.00135
F26 0.01853 0.03528 0.03580
F27 0.00967 -0.01314 0.01021
F28 0.07507 -0.00342 -0.04522
F29 0.00207 0.00412 0.00239
F30 0.00047 -0.00131 -0.00332
F31 -0.00038 -0.00202 -0.00231
F32 -0.00075 0.00127 0.00529
F33 -0.00136 0.00171 -0.00061
F34 0.00196 -0.00173 -0.00320
F35 0.00046 -0.00036 0.00026
F36 -0.00036 -0.00157 0.00036
F37 -0.00329 -0.00012 0.00156
F38 0.00506 0.00201 -0.00246
F39 0.00092 0.00022 0.00144
F40 0.00881 0.00326 0.00361
F41 0.06920 -0.01813 -0.04621
F42 0.00086 0.00154 0.00035
F43 0.01547 0.01855 0.03434
F44 -0.00004 -0.00357 0.00414
F45 -0.00236 -0.00082 -0.00032
F46 0.00010 -0.00061 0.00235
Zr1 -0.00350 -0.00022 -0.00146
Zr2 0.04473 -0.00771 -0.00699
In1 -0.00420 -0.00091 0.00110
In2 0.00169 0.00085 0.00013
In3 0.00322 -0.00278 -0.00007
In4 0.03185 -0.01287 -0.00700
In5 0.00090 0.00016 -0.00054
In6 -0.25724 -0.00243 0.01617
Ta1 0.01140 0.00446 -0.00424
Ta2 -0.00302 -0.00422 -0.00008
Ta3 -0.00280 -0.00397 0.00063
Ta4 -0.00420 -0.00197 -0.00261

In6 moved by -0.01500 0.00002 -0.00001
F1 0.00493 -0.00453 0.00244
F2 -0.00253 0.00185 0.00338
F3 -0.00115 0.00044 -0.00002
F4 0.00096 -0.00611 0.00226
F5 0.00076 -0.00094 -0.00110
F6 0.00788 0.00310 0.00477
F7 -0.00438 0.00833 -0.00769
F8 -0.01424 -0.00876 -0.00236
F9 -0.00410 0.00265 0.00675
F10 -0.00078 0.00215 -0.00162
F11 -0.00541 0.00050 -0.00061
F12 0.00030 -0.00297 -0.00277
F13 0.00152 0.00263 0.00299
F14 -0.00096 -0.00029 -0.00033
F15 0.00523 0.00337 0.00129
F16 0.00082 -0.00143 -0.00578
F17 0.00039 -0.00038 -0.00266
F18 -0.00010 -0.00016 0.00147
F19 0.00376 -0.00494 -0.00064
F20 -0.00026 0.00012 -0.00046
F21 0.00194 0.00033 0.00195
F22 -0.00186 -0.00096 -0.00047
F23 0.00033 -0.00025 -0.00106
F24 -0.00078 0.00152 0.00246
F25 -0.00193 0.00371 -0.00160
F26 -0.01906 -0.03766 -0.03723
F27 -0.01169 0.01496 -0.01076
F28 -0.07997 0.00681 0.05055
F29 -0.00431 -0.00171 -0.00401
F30 0.00051 -0.00143 -0.00402
F31 -0.00095 -0.00258 -0.00169
F32 -0.00057 0.00122 0.00491
F33 -0.00134 0.00192 -0.00087
F34 0.00239 -0.00179 -0.00360
F35 0.00054 -0.00067 0.00064
F36 -0.00045 0.00094 -0.00113
F37 0.00288 0.00173 -0.00305
F38 0.00509 0.00151 -0.00281
F39 0.00043 -0.00053 0.00168
F40 0.00866 0.00320 0.00337
F41 -0.06311 0.01405 0.04005
F42 0.00077 0.00052 0.00094
F43 -0.01800 -0.01972 -0.03416
F44 -0.00010 -0.00335 0.00386
F45 -0.00276 -0.00098 -0.00097
F46 -0.00043 -0.00032 0.00203
Zr1 0.00306 -0.00034 -0.00131
Zr2 -0.04588 0.00920 0.00892
In1 0.00316 0.00400 -0.00410
In2 0.00254 0.00162 0.00031
In3 -0.00247 0.00468 -0.00397
In4 -0.02951 0.01120 0.00559
In5 -0.00162 -0.00103 0.00084
In6 0.26119 0.00185 -0.01281
Ta1 0.00641 0.00020 -0.00009
Ta2 -0.00298 -0.00419 0.00159
Ta3 0.00116 -0.00019 0.00132
Ta4 -0.00394 -0.00211 -0.00061

In6 moved by 0.00076 0.01498 0.00001
F1 0.00099 0.00470 -0.00296
F2 -0.00695 0.00300 0.01209
F3 -0.00532 -0.01120 -0.00127
F4 0.00046 -0.01106 0.00059
F5 0.00370 -0.00885 -0.00283
F6 0.01173 0.00520 0.01108
F7 -0.00447 0.00820 -0.00610
F8 -0.01355 -0.00686 -0.00152
F9 -0.00412 0.00303 0.00672
F10 -0.00074 0.00356 -0.00339
F11 -0.00876 0.09212 -0.05286
F12 -0.00340 -0.00513 -0.00781
F13 0.00124 -0.00577 -0.00303
F14 -0.00333 -0.01015 0.00243
F15 0.00506 0.00284 0.00175
F16 -0.00029 -0.00019 -0.00349
F17 0.00035 -0.00134 -0.00238
F18 0.00465 -0.00970 -0.00061
F19 0.00393 -0.00961 -0.00138
F20 -0.00454 -0.00999 -0.00199
F21 0.00230 -0.00051 0.00275
F22 -0.00205 -0.00184 -0.00038
F23 0.00108 -0.00188 -0.00426
F24 0.00351 -0.00620 -0.00584
F25 -0.00146 0.00351 -0.00277
F26 0.03410 0.06158 0.05661
F27 -0.01947 0.07009 -0.04579
F28 -0.01524 0.01824 0.01051
F29 -0.00200 -0.00190 -0.00575
F30 0.00016 -0.00219 -0.00491
F31 -0.00149 -0.00756 -0.00001
F32 -0.00095 0.00098 0.00581
F33 -0.00129 -0.00001 0.00139
F34 0.00182 -0.00003 -0.00263
F35 0.00215 -0.00655 0.00412
F36 -0.00455 0.00013 0.00672
F37 -0.00118 0.01153 -0.00851
F38 0.00549 0.00064 -0.00319
F39 0.00038 -0.00621 0.00396
F40 0.00887 0.00371 0.00331
F41 -0.02656 0.01563 0.01590
F42 0.00557 0.00372 0.00925
F43 0.01992 0.02595 0.03336
F44 -0.00020 -0.00270 0.00364
F45 -0.00224 0.00025 -0.00047
F46 -0.00116 -0.00030 0.00617
Zr1 0.00663 0.04124 -0.03795
Zr2 0.01042 0.01405 0.03649
In1 0.00420 0.03385 -0.02501
In2 0.00084 0.01234 0.00509
In3 0.00165 0.03583 0.00187
In4 0.01302 0.00212 0.02493
In5 -0.00158 -0.00959 -0.00678
In6 -0.01655 -0.33283 -0.01480
Ta1 0.00849 -0.01195 -0.01193
Ta2 -0.00293 -0.00028 -0.00201
Ta3 -0.00236 0.01035 0.00800
Ta4 -0.00397 -0.00604 0.00007

In6 moved by -0.00076 -0.01498 -0.00001
F1 0.00332 -0.01573 0.01152
F2 0.00416 -0.00249 -0.00466
F3 0.00504 0.01195 0.00304
F4 -0.00259 0.01060 0.00146
F5 -0.00402 0.00921 0.00071
F6 0.00157 -0.00022 -0.00425
F7 -0.00437 0.00779 -0.00870
F8 -0.01568 -0.01137 -0.00244
F9 -0.00431 0.00241 0.00736
F10 -0.00078 0.00031 0.00079
F11 0.00771 -0.08656 0.04633
F12 0.00410 0.00153 0.00424
F13 -0.00322 0.00905 0.00497
F14 0.00213 0.01030 -0.00270
F15 0.00547 0.00393 0.00100
F16 0.00161 -0.00272 -0.00734
F17 0.00014 0.00085 -0.00237
F18 -0.00442 0.00951 0.00286
F19 -0.00069 0.00896 0.00045
F20 0.00445 0.01040 0.00198
F21 0.00169 0.00095 0.00154
F22 -0.00147 0.00014 -0.00020
F23 -0.00249 0.00197 0.00563
F24 -0.00456 0.00629 0.00703
F25 -0.00184 0.00423 -0.00018
F26 -0.03206 -0.06305 -0.05559
F27 0.01937 -0.07378 0.05052
F28 0.01760 -0.01662 -0.01066
F29 -0.00020 0.00437 0.00416
F30 0.00082 -0.00055 -0.00244
F31 0.00016 0.00298 -0.00400
F32 -0.00038 0.00150 0.00439
F33 -0.00141 0.00364 -0.00286
F34 0.00254 -0.00349 -0.00417
F35 -0.00114 0.00550 -0.00320
F36 0.00367 -0.00070 -0.00746
F37 0.00079 -0.00989 0.00694
F38 0.00466 0.00289 -0.00209
F39 0.00096 0.00592 -0.00090
F40 0.00860 0.00275 0.00366
F41 0.02751 -0.01680 -0.01749
F42 -0.00388 -0.00163 -0.00787
F43 -0.02293 -0.02595 -0.03271
F44 0.00006 -0.00422 0.00434
F45 -0.00288 -0.00205 -0.00083
F46 0.00082 -0.00061 -0.00178
Zr1 -0.00697 -0.04162 0.03474
Zr2 -0.01174 -0.01188 -0.03422
In1 -0.00528 -0.03092 0.02234
In2 0.00338 -0.00980 -0.00467
In3 -0.00092 -0.03392 -0.00593
In4 -0.01047 -0.00436 -0.02660
In5 0.00083 0.00864 0.00708
In6 0.01469 0.32630 0.01738
Ta1 0.00934 0.01674 0.00755
Ta2 -0.00307 -0.00811 0.00350
Ta3 0.00072 -0.01458 -0.00601
Ta4 -0.00416 0.00195 -0.00328

In6 moved by 0.00245 0.00241 0.01460
F1 -0.00034 0.00304 -0.00670
F2 0.00035 0.00229 -0.00027
F3 0.00527 0.00330 0.01228
F4 -0.00309 -0.01384 0.01314
F5 -0.00394 0.00358 0.00610
F6 0.00473 0.00360 -0.00035
F7 -0.00595 0.01234 -0.01164
F8 -0.01486 -0.00823 -0.00530
F9 -0.00134 0.00095 0.00001
F10 -0.00076 0.00601 -0.00812
F11 0.00376 -0.04275 0.03846
F12 -0.00520 -0.00751 -0.00944
F13 0.00122 -0.00845 -0.00009
F14 0.00010 -0.00112 0.00021
F15 0.00423 0.00285 -0.00130
F16 0.00318 -0.00270 -0.01292
F17 0.00358 -0.00304 -0.00931
F18 -0.00504 0.00387 0.00898
F19 0.00021 -0.01396 0.01285
F20 0.00469 0.00344 0.01103
F21 0.00054 0.00281 -0.00264
F22 -0.00471 -0.00301 -0.00582
F23 0.00231 -0.00351 -0.00722
F24 0.00350 -0.00662 -0.00604
F25 -0.00204 0.00363 -0.00501
F26 0.04720 0.07158 0.08344
F27 0.01238 -0.03906 0.04370
F28 -0.04974 0.01106 0.04250
F29 -0.00294 -0.00588 -0.00743
F30 0.00008 -0.00322 -0.01170
F31 -0.00047 -0.00229 -0.00363
F32 0.00222 0.00023 -0.00169
F33 -0.00180 0.00615 -0.00658
F34 0.00592 -0.00404 -0.01125
F35 -0.00026 -0.00039 -0.00159
F36 -0.00116 0.00439 -0.00139
F37 -0.00112 0.00675 -0.00970
F38 0.00636 0.00064 -0.00535
F39 0.00062 -0.00166 0.00218
F40 0.00681 0.00219 0.00012
F41 -0.05043 0.01592 0.04295
F42 0.00031 0.00502 -0.00244
F43 0.03822 0.03586 0.07353
F44 -0.00063 -0.00039 -0.00016
F45 -0.00586 -0.00283 -0.00672
F46 0.00049 0.00022 -0.00120
Zr1 -0.00192 -0.02284 -0.00205
Zr2 0.02108 0.04258 0.02940
In1 -0.00301 -0.01739 -0.00387
In2 0.00036 0.00932 0.01574
In3 -0.00245 0.01093 -0.03331
In4 0.01557 0.02646 0.01610
In5 -0.00031 -0.00690 0.01721
In6 -0.02781 -0.07121 -0.36944
Ta1 0.01075 -0.00886 0.02622
Ta2 -0.00224 -0.00469 0.02625
Ta3 -0.00268 0.00795 0.02280
Ta4 -0.00396 -0.00260 0.02647

In6 moved by -0.00245 -0.00241 -0.01460
F1 0.00461 -0.01401 0.01519
F2 -0.00318 -0.00170 0.00779
F3 -0.00560 -0.00264 -0.01046
F4 0.00088 0.01335 -0.01096
F5 0.00360 -0.00322 -0.00816
F6 0.00860 0.00143 0.00721
F7 -0.00290 0.00368 -0.00316
F8 -0.01434 -0.00997 0.00132
F9 -0.00709 0.00450 0.01407
F10 -0.00076 -0.00214 0.00554
F11 -0.00435 0.04283 -0.03917
F12 0.00589 0.00398 0.00588
F13 -0.00322 0.01183 0.00198
F14 -0.00131 0.00131 -0.00054
F15 0.00631 0.00392 0.00405
F16 -0.00187 -0.00020 0.00210
F17 -0.00309 0.00256 0.00455
F18 0.00529 -0.00404 -0.00681
F19 0.00312 0.01340 -0.01394
F20 -0.00476 -0.00298 -0.01112
F21 0.00345 -0.00236 0.00691
F22 0.00120 0.00132 0.00524
F23 -0.00373 0.00363 0.00859
F24 -0.00456 0.00668 0.00726
F25 -0.00125 0.00407 0.00207
F26 -0.04351 -0.06928 -0.08140
F27 -0.01367 0.03821 -0.04325
F28 0.04979 -0.00891 -0.04208
F29 0.00076 0.00827 0.00583
F30 0.00090 0.00048 0.00438
F31 -0.00086 -0.00231 -0.00035
F32 -0.00354 0.00225 0.01189
F33 -0.00090 -0.00252 0.00510
F34 -0.00157 0.00051 0.00447
F35 0.00125 -0.00063 0.00247
F36 0.00032 -0.00501 0.00056
F37 0.00073 -0.00512 0.00817
F38 0.00378 0.00287 0.00007
F39 0.00074 0.00133 0.00097
F40 0.01066 0.00427 0.00685
F41 0.05347 -0.01820 -0.04496
F42 0.00134 -0.00303 0.00376
F43 -0.04500 -0.03991 -0.07692
F44 0.00049 -0.00653 0.00815
F45 0.00075 0.00102 0.00543
F46 -0.00083 -0.00114 0.00555
Zr1 0.00156 0.02241 -0.00062
Zr2 -0.02258 -0.04103 -0.02705
In1 0.00194 0.02039 0.00079
In2 0.00386 -0.00689 -0.01529
In3 0.00320 -0.00904 0.02930
In4 -0.01293 -0.02828 -0.01794
In5 -0.00046 0.00606 -0.01690
In6 0.02916 0.06832 0.37349
Ta1 0.00709 0.01345 -0.03059
Ta2 -0.00376 -0.00372 -0.02473
Ta3 0.00104 -0.01205 -0.02087
Ta4 -0.00418 -0.00149 -0.02971

Ta1 moved by 0.01500 -0.00002 0.00001
F1 0.03046 -0.02672 0.01817
F2 0.01184 0.00004 -0.01716
F3 -0.00017 0.00191 0.00316
F4 -0.00065 -0.00022 0.00115
F5 0.00292 -0.00286 -0.00527
F6 0.11157 0.03931 0.04925
F7 0.04721 -0.08809 0.03730
F8 0.29342 0.15117 0.03950
F9 -0.00129 0.00119 0.00325
F10 -0.00037 0.00246 -0.00155
F11 -0.00041 -0.00044 -0.00087
F12 0.00022 -0.00189 -0.00202
F13 -0.00091 0.00154 0.00090
F14 -0.00057 0.00016 -0.00041
F15 0.00396 0.00341 -0.00074
F16 0.10274 -0.06458 -0.15818
F17 0.00041 -0.00012 -0.00350
F18 0.00020 -0.00003 0.00099
F19 0.00188 -0.00018 -0.00082
F20 -0.00032 0.00011 -0.00054
F21 -0.00356 0.00596 -0.00824
F22 -0.00351 -0.00182 0.00014
F23 -0.00068 0.00001 0.00051
F24 -0.00206 0.00127 0.00148
F25 -0.00403 0.00489 -0.00123
F26 -0.00215 -0.00132 -0.00368
F27 -0.00657 0.00238 -0.00571
F28 0.00241 -0.00107 0.00016
F29 0.00076 -0.00148 0.00138
F30 -0.00038 -0.00074 -0.00222
F31 -0.00762 -0.01266 0.00173
F32 -0.00692 0.00032 0.01186
F33 -0.00196 0.00302 -0.00177
F34 0.00269 -0.00186 -0.00393
F35 0.00045 -0.00056 0.00031
F36 -0.00037 -0.00029 -0.00069
F37 -0.00020 0.00108 -0.00112
F38 0.00394 0.00240 -0.00231
F39 -0.00155 0.00276 0.00095
F40 0.01029 0.00552 0.00498
F41 0.00097 -0.00109 -0.00145
F42 0.00067 0.00096 0.00034
F43 -0.00130 -0.00013 0.00071
F44 0.00023 -0.00313 0.00372
F45 -0.00254 -0.00082 -0.00086
F46 -0.00005 -0.00045 0.00171
Zr1 -0.00023 -0.00042 -0.00008
Zr2 -0.00078 0.00127 0.00215
In1 0.05391 0.00707 0.01003
In2 0.00151 0.00153 0.00059
In3 -0.00160 0.00039 -0.00094
In4 -0.00898 -0.00914 0.00426
In5 -0.00040 -0.00079 0.00130
In6 0.00323 -0.00160 0.00327
Ta1 -0.64007 -0.00162 0.01532
Ta2 0.01469 -0.01167 0.00535
Ta3 0.00991 0.00037 -0.00093
Ta4 -0.01028 -0.00474 0.00029

Ta1 moved by -0.01500 0.00002 -0.00001
F1 -0.02530 0.01480 -0.00891
F2 -0.01486 0.00033 0.02380
F3 -0.00013 -0.00123 -0.00133
F4 -0.00158 -0.00028 0.00101
F5 -0.00327 0.00324 0.00319
F6 -0.10979 -0.04005 -0.04945
F7 -0.05730 0.10393 -0.05188
F8 -0.29896 -0.15455 -0.03985
F9 -0.00712 0.00427 0.01083
F10 -0.00114 0.00140 -0.00103
F11 -0.00032 -0.00133 0.00042
F12 0.00053 -0.00168 -0.00152
F13 -0.00112 0.00182 0.00099
F14 -0.00065 -0.00001 0.00010
F15 0.00663 0.00339 0.00353
F16 -0.10166 0.06411 0.15260
F17 0.00009 -0.00036 -0.00127
F18 0.00005 -0.00016 0.00121
F19 0.00145 -0.00041 -0.00023
F20 0.00024 0.00034 0.00046
F21 0.00754 -0.00544 0.01232
F22 -0.00002 0.00013 -0.00072
F23 -0.00075 0.00010 0.00089
F24 0.00103 -0.00122 -0.00031
F25 0.00072 0.00280 -0.00172
F26 0.00151 -0.00248 0.00075
F27 0.00503 -0.00080 0.00539
F28 -0.00061 0.00298 0.00000
F29 -0.00294 0.00389 -0.00297
F30 0.00137 -0.00201 -0.00513
F31 0.00635 0.00812 -0.00569
F32 0.00562 0.00221 -0.00179
F33 -0.00074 0.00063 0.00028
F34 0.00166 -0.00166 -0.00285
F35 0.00056 -0.00047 0.00060
F36 -0.00050 -0.00029 -0.00011
F37 -0.00019 0.00051 -0.00040
F38 0.00624 0.00110 -0.00298
F39 0.00292 -0.00309 0.00215
F40 0.00718 0.00095 0.00200
F41 -0.00016 -0.00048 0.00003
F42 0.00100 0.00112 0.00100
F43 -0.00045 0.00039 0.00175
F44 -0.00037 -0.00379 0.00427
F45 -0.00257 -0.00098 -0.00043
F46 -0.00029 -0.00046 0.00267
Zr1 -0.00010 0.00001 -0.00286
Zr2 -0.00055 0.00045 0.00006
In1 -0.05512 -0.00442 -0.01321
In2 0.00271 0.00096 -0.00016
In3 0.00235 0.00151 -0.00309
In4 0.01154 0.00718 -0.00594
In5 -0.00034 -0.00011 -0.00099
In6 -0.00175 -0.00051 0.00009
Ta1 0.64662 -0.00366 -0.02127
Ta2 -0.02076 0.00313 -0.00371
Ta3 -0.01165 -0.00448 0.00291
Ta4 0.00213 0.00063 -0.00356

Ta1 moved by 0.00076 0.01498 0.00001
F1 -0.03575 0.09731 -0.04696
F2 -0.01232 0.03720 0.03583
F3 -0.00240 -0.00289 -0.00536
F4 -0.00198 -0.00962 0.00601
F5 0.00198 -0.00614 -0.00958
F6 0.06115 0.04581 0.03073
F7 -0.09213 0.30324 -0.13198
F8 0.16948 0.11825 0.02267
F9 -0.00045 -0.00390 -0.00436
F10 -0.00086 0.00468 -0.00449
F11 -0.00079 -0.00390 0.00372
F12 0.00038 -0.00119 -0.00210
F13 -0.00125 0.00250 0.00017
F14 -0.00091 -0.00059 0.00028
F15 0.01047 0.00551 0.00819
F16 -0.05977 0.06863 0.10429
F17 -0.00260 0.00350 0.00220
F18 0.00054 -0.00146 0.00076
F19 0.00185 0.00178 -0.00350
F20 -0.00055 -0.00184 -0.00093
F21 0.00000 0.01367 -0.00194
F22 0.00172 0.00320 0.00252
F23 -0.00073 0.00085 0.00037
F24 0.00716 -0.01482 -0.00408
F25 0.00879 -0.01935 0.00166
F26 0.00610 -0.00114 0.01005
F27 0.00050 0.01571 -0.01155
F28 -0.00684 0.00687 0.01271
F29 -0.01105 -0.01947 -0.00621
F30 0.00132 -0.01088 -0.00830
F31 -0.00706 -0.02790 -0.00040
F32 -0.00793 0.00682 0.02064
F33 -0.00072 -0.00122 0.00283
F34 0.00446 -0.00471 -0.00700
F35 0.00080 -0.00095 0.00133
F36 -0.00027 -0.00091 0.00028
F37 -0.00023 0.00149 -0.00135
F38 0.00728 -0.00833 -0.00419
F39 0.00209 -0.01613 0.00387
F40 0.00647 0.00012 -0.00005
F41 0.00012 0.00138 0.00036
F42 0.00081 0.00028 0.00098
F43 -0.00021 0.00199 0.00247
F44 0.00074 -0.01070 0.00596
F45 -0.00492 -0.00383 -0.00336
F46 -0.00029 -0.00135 0.00332
Zr1 0.00023 0.00457 -0.00427
Zr2 -0.00106 -0.00424 0.00286
In1 -0.00642 0.02275 0.04008
In2 0.00243 -0.00274 -0.00044
In3 0.00030 0.01208 0.00560
In4 0.00969 0.05549 -0.04804
In5 -0.00044 0.00447 -0.00065
In6 0.00299 -0.01557 -0.00760
Ta1 -0.02868 -0.71792 -0.01311
Ta2 -0.00585 -0.03088 -0.02722
Ta3 -0.00917 0.08696 0.00794
Ta4 -0.00622 0.01750 0.01829

Ta1 moved by -0.00076 -0.01498 -0.00001
F1 0.03672 -0.09940 0.04833
F2 0.00973 -0.03613 -0.02878
F3 0.00208 0.00355 0.00721
F4 -0.00024 0.00911 -0.00380
F5 -0.00231 0.00649 0.00755
F6 -0.04957 -0.04068 -0.02489
F7 0.09222 -0.30824 0.12904
F8 -0.19113 -0.13596 -0.02539
F9 -0.00795 0.00931 0.01830
F10 -0.00066 -0.00077 0.00188
F11 0.00006 0.00214 -0.00418
F12 0.00037 -0.00237 -0.00145
F13 -0.00078 0.00086 0.00172
F14 -0.00031 0.00073 -0.00058
F15 0.00001 0.00121 -0.00547
F16 0.06068 -0.07311 -0.11399
F17 0.00308 -0.00399 -0.00693
F18 -0.00029 0.00127 0.00144
F19 0.00148 -0.00238 0.00246
F20 0.00048 0.00229 0.00087
F21 0.00405 -0.01330 0.00630
F22 -0.00523 -0.00490 -0.00306
F23 -0.00070 -0.00073 0.00103
F24 -0.00823 0.01493 0.00532
F25 -0.01202 0.02695 -0.00461
F26 -0.00676 -0.00262 -0.01301
F27 -0.00207 -0.01417 0.01115
F28 0.00861 -0.00493 -0.01252
F29 0.00888 0.02189 0.00473
F30 -0.00036 0.00815 0.00095
F31 0.00578 0.02325 -0.00350
F32 0.00670 -0.00443 -0.01057
F33 -0.00197 0.00480 -0.00428
F34 -0.00009 0.00119 0.00017
F35 0.00021 -0.00010 -0.00041
F36 -0.00060 0.00033 -0.00108
F37 -0.00017 0.00012 -0.00018
F38 0.00277 0.01189 -0.00106
F39 -0.00079 0.01580 -0.00069
F40 0.01103 0.00638 0.00701
F41 0.00071 -0.00296 -0.00180
F42 0.00085 0.00180 0.00036
F43 -0.00155 -0.00174 -0.00003
F44 -0.00089 0.00382 0.00199
F45 -0.00020 0.00202 0.00204
F46 -0.00006 0.00043 0.00105
Zr1 -0.00056 -0.00498 0.00131
Zr2 -0.00027 0.00596 -0.00062
In1 0.00548 -0.01935 -0.04301
In2 0.00180 0.00521 0.00084
In3 0.00044 -0.01015 -0.00969
In4 -0.00721 -0.05737 0.04595
In5 -0.00030 -0.00534 0.00098
In6 -0.00150 0.01339 0.01104
Ta1 0.03506 0.73479 0.00336
Ta2 -0.00015 0.02284 0.02861
Ta3 0.00763 -0.09113 -0.00608
Ta4 -0.00199 -0.02169 -0.02132

Ta1 moved by 0.00245 0.00241 0.01460
F1 0.02912 -0.06537 0.06844
F2 -0.01905 0.02488 0.09947
F3 -0.00435 -0.00724 -0.01009
F4 -0.00081 0.00060 -0.00106
F5 0.00113 -0.00822 -0.00860
F6 0.12930 0.05740 0.09836
F7 0.02706 -0.07599 0.06321
F8 0.08021 0.04622 0.04464
F9 -0.00218 -0.00553 0.00036
F10 -0.00042 0.00221 -0.00788
F11 0.00094 0.00564 -0.00947
F12 -0.00427 -0.00417 -0.00992
F13 0.00065 0.00067 -0.00572
F14 -0.00069 0.00268 -0.00691
F15 0.00582 0.00833 -0.00217
F16 -0.15907 0.12461 0.30129
F17 0.00692 -0.00361 -0.01665
F18 0.00449 -0.00327 -0.00711
F19 0.00294 0.00354 -0.01038
F20 -0.00321 -0.00286 -0.00905
F21 -0.00919 0.01591 -0.01701
F22 -0.00633 -0.00247 -0.01233
F23 0.00217 -0.00273 -0.00974
F24 -0.00581 0.00225 0.00906
F25 0.00252 -0.00578 0.00880
F26 -0.00162 0.00208 -0.00477
F27 0.00006 0.00925 -0.01681
F28 0.00335 0.00683 -0.00642
F29 0.00552 0.00614 0.00921
F30 0.00033 0.00275 0.01315
F31 -0.00492 -0.01955 0.01312
F32 0.00394 0.00799 -0.00061
F33 -0.00300 0.01394 -0.01254
F34 0.00603 -0.00537 -0.01124
F35 -0.00122 0.00273 -0.00779
F36 0.00084 -0.00091 -0.00618
F37 -0.00044 0.00621 -0.00874
F38 0.00177 0.00215 0.00407
F39 0.00206 -0.01563 0.01416
F40 0.00506 -0.00334 -0.00035
F41 0.00486 -0.00405 -0.01090
F42 -0.00238 -0.00092 -0.00598
F43 -0.00593 -0.00322 -0.00868
F44 0.00064 -0.00640 0.00541
F45 -0.00646 -0.00436 -0.00654
F46 0.00186 -0.00057 -0.00586
Zr1 -0.00223 -0.00170 0.03032
Zr2 0.00047 0.00308 0.03756
In1 -0.01573 0.05745 0.01733
In2 0.00005 0.00458 0.03042
In3 0.00278 0.00995 0.02087
In4 -0.00382 -0.02926 -0.00029
In5 -0.00190 -0.00331 0.02244
In6 -0.00057 -0.01282 0.03072
Ta1 -0.06953 -0.12518 -0.70144
Ta2 0.00264 -0.04116 0.05299
Ta3 0.00249 0.01330 -0.05693
Ta4 -0.00292 0.02162 0.02075

Ta1 moved by -0.00245 -0.00241 -0.01460
F1 -0.02544 0.05646 -0.05970
F2 0.02048 -0.02813 -0.09923
F3 0.00404 0.00796 0.01190
F4 -0.00141 -0.00107 0.00317
F5 -0.00146 0.00869 0.00655
F6 -0.12310 -0.05509 -0.09297
F7 -0.03613 0.09119 -0.07916
F8 -0.10785 -0.06351 -0.04973
F9 -0.00627 0.01092 0.01374
F10 -0.00110 0.00160 0.00531
F11 -0.00167 -0.00741 0.00902
F12 0.00503 0.00060 0.00638
F13 -0.00268 0.00268 0.00761
F14 -0.00052 -0.00252 0.00660
F15 0.00475 -0.00151 0.00498
F16 0.14717 -0.11909 -0.29533
F17 -0.00643 0.00316 0.01190
F18 -0.00424 0.00309 0.00930
F19 0.00038 -0.00412 0.00935
F20 0.00313 0.00332 0.00897
F21 0.01284 -0.01525 0.02097
F22 0.00283 0.00081 0.01175
F23 -0.00361 0.00285 0.01114
F24 0.00481 -0.00220 -0.00795
F25 -0.00583 0.01355 -0.01173
F26 0.00099 -0.00592 0.00179
F27 -0.00156 -0.00772 0.01655
F28 -0.00159 -0.00502 0.00658
F29 -0.00774 -0.00367 -0.01087
F30 0.00066 -0.00548 -0.02043
F31 0.00365 0.01500 -0.01720
F32 -0.00529 -0.00542 0.01092
F33 0.00029 -0.01027 0.01106
F34 -0.00169 0.00186 0.00448
F35 0.00222 -0.00377 0.00870
F36 -0.00170 0.00032 0.00539
F37 0.00004 -0.00463 0.00723
F38 0.00838 0.00136 -0.00934
F39 -0.00074 0.01537 -0.01116
F40 0.01242 0.00977 0.00734
F41 -0.00405 0.00247 0.00949
F42 0.00404 0.00300 0.00732
F43 0.00418 0.00347 0.01115
F44 -0.00078 -0.00056 0.00262
F45 0.00136 0.00256 0.00527
F46 -0.00221 -0.00033 0.01024
Zr1 0.00190 0.00128 -0.03326
Zr2 -0.00181 -0.00136 -0.03540
In1 0.01461 -0.05499 -0.02011
In2 0.00418 -0.00209 -0.02999
In3 -0.00202 -0.00813 -0.02491
In4 0.00643 0.02744 -0.00110
In5 0.00116 0.00240 -0.02216
In6 0.00205 0.01082 -0.02736
Ta1 0.10282 0.12609 0.69097
Ta2 -0.00850 0.03229 -0.05154
Ta3 -0.00420 -0.01754 0.05899
Ta4 -0.00524 -0.02557 -0.02411

Ta2 moved by 0.01500 -0.00002 0.00001
F1 0.00164 -0.00479 0.00355
F2 -0.00131 0.00024 0.00293
F3 -0.00022 0.00030 0.00071
F4 -0.00107 -0.00006 0.00082
F5 -0.00025 0.00024 -0.00099
F6 0.00513 0.00170 0.00378
F7 -0.00957 0.01200 -0.01391
F8 -0.01620 -0.00922 -0.00454
F9 -0.00613 0.00472 0.00868
F10 -0.00663 0.00248 -0.00055
F11 -0.00035 -0.00081 -0.00059
F12 0.00102 -0.00003 0.00005
F13 -0.00095 0.00140 -0.00005
F14 -0.00397 -0.00256 0.00474
F15 0.26632 0.15946 0.05582
F16 -0.00525 -0.00258 -0.00018
F17 0.01932 -0.01181 -0.03144
F18 0.00033 -0.00010 0.00013
F19 0.00197 0.00008 -0.00066
F20 -0.00007 -0.00006 0.00016
F21 0.06535 -0.10107 0.06220
F22 0.08693 0.04938 0.02667
F23 0.00399 -0.00437 -0.00509
F24 -0.00051 0.00033 0.00045
F25 -0.00174 0.00406 -0.00181
F26 -0.00041 -0.00196 -0.00174
F27 -0.00073 0.00074 -0.00027
F28 0.00100 0.00088 -0.00021
F29 -0.00118 0.00117 -0.00108
F30 0.00347 -0.00106 -0.00610
F31 0.00064 -0.00040 -0.00104
F32 0.12795 -0.06169 -0.16600
F33 0.02915 -0.01842 0.01080
F34 -0.00080 0.00157 -0.00112
F35 -0.00378 0.00400 -0.01006
F36 0.00008 -0.00069 0.00055
F37 0.00032 0.00034 -0.00078
F38 0.00543 0.00158 -0.00307
F39 0.00111 0.00031 0.00136
F40 0.00739 0.00157 0.00383
F41 0.00070 -0.00102 -0.00101
F42 -0.00163 0.00115 -0.00138
F43 -0.00106 0.00001 0.00096
F44 -0.00300 -0.00376 0.00441
F45 -0.00184 -0.00157 0.00077
F46 0.00184 -0.00576 0.00874
Zr1 0.00816 0.00023 -0.00129
Zr2 -0.00396 0.00064 0.00307
In1 -0.00140 0.00186 -0.00188
In2 0.05562 0.00391 0.01817
In3 0.00003 0.00089 -0.00168
In4 0.00140 -0.00124 0.00005
In5 -0.01383 -0.00719 0.00705
In6 0.00072 -0.00100 0.00250
Ta1 0.02670 -0.00135 0.00121
Ta2 -0.63834 -0.00599 0.02756
Ta3 -0.00365 -0.00457 0.00396
Ta4 0.00613 -0.00214 -0.00716

Ta2 moved by -0.01500 0.00002 -0.00001
F1 0.00267 -0.00620 0.00496
F2 -0.00150 0.00030 0.00456
F3 -0.00009 0.00038 0.00112
F4 -0.00115 -0.00043 0.00134
F5 -0.00010 0.00015 -0.00107
F6 0.00819 0.00329 0.00305
F7 0.00072 0.00393 -0.00078
F8 -0.01308 -0.00902 0.00054
F9 -0.00231 0.00073 0.00542
F10 0.00511 0.00143 -0.00208
F11 -0.00038 -0.00095 0.00013
F12 -0.00027 -0.00353 -0.00358
F13 -0.00108 0.00195 0.00194
F14 0.00275 0.00268 -0.00502
F15 -0.27549 -0.16764 -0.05806
F16 0.00654 -0.00035 -0.01054
F17 -0.01929 0.01222 0.02867
F18 -0.00007 -0.00009 0.00206
F19 0.00136 -0.00067 -0.00039
F20 -0.00001 0.00051 -0.00024
F21 -0.06012 0.10264 -0.05883
F22 -0.08175 -0.04518 -0.02247
F23 -0.00544 0.00450 0.00649
F24 -0.00051 -0.00028 0.00072
F25 -0.00156 0.00367 -0.00115
F26 -0.00021 -0.00182 -0.00120
F27 -0.00084 0.00078 -0.00006
F28 0.00077 0.00104 0.00039
F29 -0.00104 0.00126 -0.00051
F30 -0.00251 -0.00169 -0.00125
F31 -0.00197 -0.00419 -0.00298
F32 -0.12707 0.06121 0.16840
F33 -0.03253 0.02246 -0.01278
F34 0.00517 -0.00509 -0.00568
F35 0.00476 -0.00507 0.01091
F36 -0.00095 0.00011 -0.00136
F37 -0.00071 0.00127 -0.00074
F38 0.00470 0.00194 -0.00220
F39 0.00024 -0.00061 0.00175
F40 0.01010 0.00489 0.00314
F41 0.00011 -0.00055 -0.00042
F42 0.00332 0.00093 0.00272
F43 -0.00070 0.00024 0.00149
F44 0.00286 -0.00310 0.00357
F45 -0.00330 -0.00024 -0.00207
F46 -0.00225 0.00492 -0.00446
Zr1 -0.00848 -0.00063 -0.00157
Zr2 0.00262 0.00108 -0.00085
In1 0.00030 0.00110 -0.00104
In2 -0.05122 -0.00119 -0.01738
In3 0.00072 0.00101 -0.00235
In4 0.00115 -0.00068 -0.00178
In5 0.01311 0.00633 -0.00681
In6 0.00076 -0.00113 0.00091
Ta1 -0.00877 0.00615 -0.00570
Ta2 0.64092 0.00683 -0.01888
Ta3 0.00202 0.00040 -0.00199
Ta4 -0.01424 -0.00202 0.00395

Ta2 moved by 0.00076 0.01498 0.00001
F1 0.00291 -0.00920 0.00793
F2 -0.00393 0.00441 0.00806
F3 -0.00018 0.00118 0.00046
F4 -0.00114 -0.00032 0.00104
F5 0.00003 0.00096 -0.00158
F6 0.01031 0.00651 0.00681
F7 -0.00558 0.02178 -0.01054
F8 -0.00979 -0.00784 0.00527
F9 0.00139 -0.00925 0.00133
F10 0.00188 -0.02411 0.00527
F11 -0.00061 -0.00289 0.00268
F12 -0.00296 -0.00535 -0.00747
F13 -0.00015 0.00241 -0.00249
F14 0.00124 0.01046 -0.00678
F15 0.19003 0.14945 0.04056
F16 -0.00347 0.00437 0.01026
F17 -0.02312 0.04497 0.04368
F18 -0.00173 0.00238 0.00239
F19 0.00178 0.00152 -0.00259
F20 0.00101 0.00214 0.00124
F21 -0.09882 0.26801 -0.14373
F22 0.05901 0.05660 0.02117
F23 0.00145 -0.00725 -0.01177
F24 0.00175 -0.00181 -0.00171
F25 0.00072 -0.00330 -0.00069
F26 -0.00023 -0.00274 -0.00112
F27 -0.00079 0.00068 0.00034
F28 0.00076 0.00017 0.00049
F29 -0.00301 -0.00278 -0.00282
F30 0.00027 -0.00981 -0.02201
F31 -0.00041 0.00069 -0.00648
F32 -0.05293 0.05489 0.08179
F33 -0.04120 0.09248 -0.03983
F34 0.01108 -0.01829 -0.01026
F35 0.00304 0.01841 -0.00546
F36 -0.00268 0.00098 0.00566
F37 -0.00018 -0.01028 0.00437
F38 0.00417 0.00013 -0.00481
F39 -0.00013 0.00214 -0.00112
F40 -0.00157 -0.01079 0.00126
F41 0.00153 -0.00325 -0.00204
F42 0.00623 0.00256 0.00965
F43 -0.00232 -0.00221 -0.00018
F44 0.00340 -0.02888 0.00884
F45 -0.01315 -0.01725 -0.00671
F46 -0.01069 0.00494 0.01986
Zr1 0.00269 -0.02145 -0.01728
Zr2 -0.00124 0.01416 0.01440
In1 -0.00003 -0.00550 -0.00003
In2 0.00182 0.00247 0.05096
In3 0.00036 -0.00301 -0.00095
In4 0.00163 0.00456 -0.00156
In5 0.01001 0.04924 -0.04927
In6 0.00073 0.00285 0.00062
Ta1 0.00244 -0.02449 -0.03395
Ta2 -0.03605 -0.69893 0.00753
Ta3 -0.00119 0.01352 0.02566
Ta4 -0.00441 0.08892 0.00564

Ta2 moved by -0.00076 -0.01498 -0.00001
F1 0.00139 -0.00170 0.00052
F2 0.00115 -0.00387 -0.00062
F3 -0.00013 -0.00051 0.00137
F4 -0.00108 -0.00017 0.00113
F5 -0.00039 -0.00057 -0.00049
F6 0.00299 -0.00153 -0.00002
F7 -0.00330 -0.00575 -0.00433
F8 -0.01939 -0.01032 -0.00923
F9 -0.00978 0.01465 0.01277
F10 -0.00334 0.02804 -0.00796
F11 -0.00012 0.00112 -0.00313
F12 0.00371 0.00180 0.00390
F13 -0.00190 0.00097 0.00438
F14 -0.00245 -0.01033 0.00652
F15 -0.18894 -0.14491 -0.03998
F16 0.00474 -0.00717 -0.02102
F17 0.02311 -0.04619 -0.04764
F18 0.00198 -0.00257 -0.00019
F19 0.00155 -0.00210 0.00153
F20 -0.00108 -0.00169 -0.00132
F21 0.09430 -0.25221 0.13609
F22 -0.05934 -0.05741 -0.02013
F23 -0.00293 0.00742 0.01311
F24 -0.00280 0.00186 0.00292
F25 -0.00401 0.01102 -0.00222
F26 -0.00039 -0.00104 -0.00182
F27 -0.00078 0.00086 -0.00069
F28 0.00101 0.00176 -0.00032
F29 0.00081 0.00524 0.00126
F30 0.00070 0.00716 0.01498
F31 -0.00095 -0.00536 0.00249
F32 0.05112 -0.05086 -0.07120
F33 0.04209 -0.09680 0.04485
F34 -0.00669 0.01472 0.00339
F35 -0.00205 -0.01954 0.00642
F36 0.00183 -0.00158 -0.00647
F37 -0.00021 0.01191 -0.00594
F38 0.00599 0.00338 -0.00044
F39 0.00148 -0.00248 0.00426
F40 0.01894 0.01716 0.00570
F41 -0.00070 0.00166 0.00060
F42 -0.00454 -0.00052 -0.00831
F43 0.00055 0.00246 0.00262
F44 -0.00358 0.02209 -0.00084
F45 0.00804 0.01546 0.00534
F46 0.01035 -0.00586 -0.01560
Zr1 -0.00305 0.02113 0.01435
Zr2 -0.00008 -0.01249 -0.01209
In1 -0.00107 0.00852 -0.00285
In2 0.00236 -0.00032 -0.05062
In3 0.00039 0.00491 -0.00309
In4 0.00091 -0.00653 -0.00019
In5 -0.01072 -0.05019 0.05000
In6 0.00075 -0.00498 0.00281
Ta1 0.01541 0.02886 0.02979
Ta2 0.04229 0.68408 -0.00160
Ta3 -0.00046 -0.01763 -0.02402
Ta4 -0.00370 -0.09305 -0.00876

Ta2 moved by 0.00245 0.00241 0.01460
F1 0.00052 0.00654 -0.00730
F2 0.00397 -0.00354 -0.00917
F3 -0.00372 -0.00206 -0.00921
F4 -0.00072 0.00375 -0.00752
F5 0.00329 -0.00264 -0.01099
F6 0.00187 0.00031 -0.00709
F7 -0.01072 0.02063 -0.02177
F8 -0.01524 -0.00543 -0.00664
F9 -0.01059 0.00754 0.02065
F10 -0.00034 -0.02333 0.01867
F11 0.00121 0.00642 -0.01049
F12 -0.00424 -0.00833 -0.00906
F13 0.00221 -0.00194 -0.00646
F14 0.00091 0.00702 -0.01380
F15 0.12172 0.07896 0.05893
F16 0.00401 0.00443 -0.01058
F17 -0.04147 0.04851 0.11049
F18 0.00514 -0.00268 -0.00954
F19 0.00255 0.00333 -0.00983
F20 -0.00398 -0.00227 -0.01161
F21 0.05353 -0.11206 0.10247
F22 0.10004 0.06073 0.07461
F23 0.00051 -0.00955 -0.00916
F24 0.00382 -0.00310 -0.00628
F25 -0.00031 0.00127 -0.00151
F26 -0.00339 -0.00373 -0.00938
F27 -0.00047 0.00534 -0.00960
F28 0.00367 -0.00034 -0.00773
F29 -0.00369 -0.00141 -0.00666
F30 -0.00038 -0.01132 -0.01339
F31 -0.00248 -0.00681 -0.00886
F32 -0.15399 0.09048 0.26013
F33 0.02748 -0.05092 0.05495
F34 -0.00562 0.00492 0.00968
F35 -0.00627 0.00846 -0.01554
F36 -0.00081 0.00156 -0.00462
F37 -0.00026 0.00032 -0.00155
F38 0.00450 -0.00052 -0.00422
F39 -0.00098 0.00111 -0.00606
F40 0.01209 0.00391 0.01067
F41 0.00432 -0.00470 -0.00923
F42 0.00036 0.00479 -0.00177
F43 -0.00532 -0.00382 -0.00698
F44 0.00092 -0.01790 0.01521
F45 0.00456 0.00374 0.01122
F46 0.00226 0.00842 0.00006
Zr1 -0.00097 -0.01844 0.03647
Zr2 -0.00064 0.01421 0.03156
In1 -0.00232 0.00525 0.02949
In2 -0.00887 0.03993 0.03903
In3 0.00270 0.00265 0.02730
In4 0.00067 -0.00342 0.02202
In5 -0.00434 -0.03216 0.00150
In6 -0.00010 -0.00307 0.02773
Ta1 0.01490 -0.02982 0.04934
Ta2 -0.08970 -0.11385 -0.68913
Ta3 0.00092 0.01804 0.02603
Ta4 -0.00274 0.01659 -0.06551

Ta2 moved by -0.00245 -0.00241 -0.01460
F1 0.00380 -0.01753 0.01578
F2 -0.00677 0.00406 0.01662
F3 0.00341 0.00274 0.01103
F4 -0.00150 -0.00423 0.00966
F5 -0.00364 0.00303 0.00891
F6 0.01142 0.00465 0.01390
F7 0.00208 -0.00478 0.00714
F8 -0.01400 -0.01282 0.00265
F9 0.00216 -0.00209 -0.00659
F10 -0.00119 0.02709 -0.02113
F11 -0.00194 -0.00816 0.01002
F12 0.00500 0.00476 0.00553
F13 -0.00422 0.00526 0.00832
F14 -0.00209 -0.00686 0.01345
F15 -0.11405 -0.07401 -0.05500
F16 -0.00267 -0.00739 -0.00036
F17 0.03656 -0.04472 -0.10814
F18 -0.00489 0.00250 0.01170
F19 0.00078 -0.00392 0.00878
F20 0.00389 0.00272 0.01151
F21 -0.05031 0.11595 -0.09771
F22 -0.09859 -0.05962 -0.07492
F23 -0.00196 0.00957 0.01052
F24 -0.00484 0.00315 0.00744
F25 -0.00301 0.00649 -0.00147
F26 0.00276 -0.00006 0.00643
F27 -0.00109 -0.00382 0.00926
F28 -0.00190 0.00226 0.00790
F29 0.00147 0.00384 0.00504
F30 0.00136 0.00868 0.00606
F31 0.00117 0.00228 0.00487
F32 0.16549 -0.09364 -0.26309
F33 -0.02959 0.05266 -0.05659
F34 0.00994 -0.00844 -0.01640
F35 0.00708 -0.00942 0.01629
F36 -0.00007 -0.00212 0.00386
F37 -0.00012 0.00122 0.00008
F38 0.00567 0.00405 -0.00108
F39 0.00233 -0.00140 0.00915
F40 0.00538 0.00255 -0.00370
F41 -0.00349 0.00311 0.00779
F42 0.00133 -0.00266 0.00315
F43 0.00356 0.00406 0.00943
F44 -0.00107 0.01093 -0.00724
F45 -0.00966 -0.00556 -0.01246
F46 -0.00263 -0.00922 0.00445
Zr1 0.00070 0.01781 -0.03934
Zr2 -0.00072 -0.01235 -0.02930
In1 0.00121 -0.00229 -0.03240
In2 0.01321 -0.03709 -0.03851
In3 -0.00195 -0.00075 -0.03128
In4 0.00187 0.00149 -0.02370
In5 0.00356 0.03118 -0.00150
In6 0.00158 0.00095 -0.02429
Ta1 0.00282 0.03484 -0.05358
Ta2 0.07434 0.10393 0.69487
Ta3 -0.00260 -0.02234 -0.02399
Ta4 -0.00538 -0.02055 0.06214

Ta3 moved by 0.01500 -0.00002 0.00001
F1 -0.00197 -0.00111 0.00315
F2 -0.00185 0.00286 0.00472
F3 -0.00114 0.00150 -0.00351
F4 -0.00603 -0.00128 0.00069
F5 -0.00282 -0.00132 0.00269
F6 0.00206 -0.00189 0.00207
F7 -0.00603 0.01593 -0.00876
F8 -0.01477 -0.00973 -0.00170
F9 -0.00626 0.00142 0.01223
F10 -0.00111 0.00088 -0.00039
F11 -0.00021 -0.00137 0.00057
F12 0.00049 -0.00177 -0.00161
F13 -0.00109 0.00177 0.00083
F14 -0.00063 -0.00006 -0.00003
F15 0.00655 0.00411 0.00172
F16 -0.00087 -0.00014 -0.00474
F17 0.00047 -0.00040 -0.00263
F18 0.00028 -0.00034 0.00091
F19 0.00148 -0.00033 -0.00040
F20 0.00002 0.00010 0.00060
F21 0.00227 0.00025 0.00203
F22 -0.00182 -0.00089 -0.00047
F23 -0.00079 0.00004 0.00080
F24 0.02960 0.00503 -0.01970
F25 0.09442 -0.11920 0.05348
F26 0.00426 0.00346 0.00339
F27 -0.00024 0.00114 0.00019
F28 0.00082 -0.00020 -0.00167
F29 0.02161 0.01758 0.00162
F30 0.03384 0.00482 0.01579
F31 0.07077 0.05475 0.00398
F32 0.00000 0.00054 0.00286
F33 -0.00134 0.00215 -0.00097
F34 0.00132 -0.00164 -0.00232
F35 0.00054 -0.00056 0.00051
F36 -0.00051 -0.00026 -0.00017
F37 -0.00020 0.00066 -0.00048
F38 0.30025 -0.00521 -0.06851
F39 0.04142 0.00400 0.01312
F40 0.00541 0.00234 0.00072
F41 0.00001 -0.00035 -0.00013
F42 0.00099 0.00119 0.00094
F43 -0.00070 0.00033 0.00141
F44 -0.00231 -0.00580 0.00712
F45 -0.00222 -0.00076 -0.00017
F46 -0.00020 -0.00035 0.00242
Zr1 -0.00038 0.00010 -0.00252
Zr2 -0.00050 0.00045 0.00053
In1 -0.02321 -0.00051 -0.01749
In2 0.00219 0.00164 0.00002
In3 0.00458 0.00199 -0.00135
In4 0.05233 -0.01142 0.00280
In5 -0.00040 -0.00095 -0.00057
In6 -0.00124 -0.00253 0.00036
Ta1 0.01965 -0.00669 0.00089
Ta2 -0.00582 -0.00449 0.00302
Ta3 -0.61696 0.04743 -0.00012
Ta4 0.00600 0.00308 -0.00777

Ta3 moved by -0.01500 0.00002 -0.00001
F1 0.00629 -0.00980 0.00533
F2 -0.00100 -0.00229 0.00275
F3 0.00082 -0.00084 0.00533
F4 0.00385 0.00080 0.00146
F5 0.00254 0.00165 -0.00476
F6 0.01134 0.00698 0.00478
F7 -0.00283 -0.00005 -0.00604
F8 -0.01448 -0.00849 -0.00227
F9 -0.00216 0.00405 0.00174
F10 -0.00040 0.00300 -0.00221
F11 -0.00052 -0.00040 -0.00100
F12 0.00027 -0.00180 -0.00193
F13 -0.00095 0.00159 0.00107
F14 -0.00059 0.00020 -0.00026
F15 0.00398 0.00269 0.00105
F16 0.00221 -0.00278 -0.00611
F17 0.00000 -0.00007 -0.00209
F18 -0.00003 0.00016 0.00130
F19 0.00185 -0.00027 -0.00063
F20 -0.00009 0.00036 -0.00066
F21 0.00171 0.00021 0.00225
F22 -0.00168 -0.00078 -0.00009
F23 -0.00064 0.00007 0.00061
F24 -0.02613 -0.00618 0.01672
F25 -0.09669 0.12155 -0.05376
F26 -0.00488 -0.00722 -0.00630
F27 -0.00132 0.00040 -0.00054
F28 0.00094 0.00213 0.00186
F29 -0.02391 -0.01580 -0.00347
F30 -0.03328 -0.00825 -0.02481
F31 -0.07057 -0.05524 -0.00862
F32 -0.00131 0.00200 0.00737
F33 -0.00136 0.00148 -0.00048
F34 0.00305 -0.00189 -0.00448
F35 0.00047 -0.00048 0.00041
F36 -0.00036 -0.00032 -0.00061
F37 -0.00019 0.00093 -0.00102
F38 -0.32044 0.00938 0.07112
F39 -0.04025 -0.00427 -0.01002
F40 0.01213 0.00413 0.00629
F41 0.00081 -0.00122 -0.00129
F42 0.00068 0.00090 0.00041
F43 -0.00105 -0.00007 0.00105
F44 0.00222 -0.00108 0.00078
F45 -0.00292 -0.00106 -0.00112
F46 -0.00015 -0.00056 0.00197
Zr1 0.00005 -0.00052 -0.00047
Zr2 -0.00083 0.00127 0.00166
In1 0.02216 0.00353 0.01480
In2 0.00204 0.00084 0.00039
In3 -0.00383 -0.00006 -0.00275
In4 -0.04982 0.00910 -0.00505
In5 -0.00034 0.00007 0.00084
In6 0.00272 0.00037 0.00302
Ta1 -0.00188 0.01139 -0.00523
Ta2 -0.00016 -0.00404 -0.00162
Ta3 0.63918 -0.04819 -0.00134
Ta4 -0.01424 -0.00723 0.00471

Ta3 moved by 0.00076 0.01498 0.00001
F1 0.00443 -0.03489 0.01386
F2 0.00591 -0.01444 -0.00100
F3 0.00321 0.00049 0.01043
F4 0.00022 0.01584 -0.00962
F5 -0.00739 0.00504 0.01268
F6 -0.00631 -0.01590 -0.00334
F7 0.00367 -0.01748 -0.00380
F8 -0.02511 -0.02394 -0.00173
F9 -0.01037 0.00558 0.02015
F10 -0.00050 -0.00163 0.00218
F11 0.00004 0.00167 -0.00366
F12 0.00046 -0.00232 -0.00128
F13 -0.00079 0.00082 0.00201
F14 -0.00031 0.00071 -0.00037
F15 0.00410 0.00143 -0.00118
F16 0.00411 -0.01013 -0.00981
F17 0.00232 -0.00283 -0.00583
F18 -0.00026 0.00154 0.00139
F19 0.00156 -0.00305 0.00311
F20 0.00040 0.00272 0.00117
F21 0.00335 -0.00510 0.00316
F22 -0.00410 -0.00346 -0.00287
F23 -0.00073 -0.00070 0.00121
F24 -0.01389 0.03470 0.00801
F25 -0.11477 0.25087 -0.09471
F26 -0.00060 -0.00625 -0.00913
F27 -0.00104 -0.01045 0.00580
F28 0.00418 -0.00708 -0.00872
F29 0.00110 0.06218 0.00760
F30 0.01088 0.07124 0.09487
F31 0.07773 0.15186 -0.00230
F32 0.00291 -0.00368 -0.00510
F33 -0.00169 0.00436 -0.00399
F34 -0.00048 0.00136 0.00072
F35 0.00024 -0.00007 -0.00027
F36 -0.00064 0.00035 -0.00090
F37 -0.00017 -0.00010 0.00003
F38 0.02465 0.04710 -0.00731
F39 -0.01104 0.04809 -0.01515
F40 0.01269 0.00429 0.00953
F41 0.00092 -0.00289 -0.00193
F42 0.00094 0.00186 0.00056
F43 -0.00156 -0.00159 0.00011
F44 -0.00113 0.00525 0.00261
F45 0.00035 0.00235 0.00219
F46 -0.00010 0.00037 0.00147
Zr1 -0.00052 -0.00510 0.00033
Zr2 -0.00035 0.00640 -0.00134
In1 0.00291 0.05509 -0.06087
In2 0.00210 0.00480 0.00045
In3 -0.00070 -0.01315 -0.01366
In4 0.02234 0.00346 0.04425
In5 -0.00026 -0.00507 0.00063
In6 -0.00124 0.01143 0.01009
Ta1 0.01192 0.09080 -0.00134
Ta2 -0.00566 0.01138 0.01952
Ta3 0.00676 -0.69471 0.01858
Ta4 -0.00470 -0.01944 -0.02752

Ta3 moved by -0.00076 -0.01498 -0.00001
F1 -0.00017 0.02387 -0.00525
F2 -0.00876 0.01505 0.00857
F3 -0.00351 0.00025 -0.00866
F4 -0.00243 -0.01637 0.01176
F5 0.00699 -0.00459 -0.01470
F6 0.01961 0.02090 0.01024
F7 -0.01239 0.03331 -0.01104
F8 -0.00399 0.00586 -0.00224
F9 0.00203 -0.00023 -0.00622
F10 -0.00102 0.00543 -0.00473
F11 -0.00076 -0.00346 0.00323
F12 0.00030 -0.00124 -0.00227
F13 -0.00125 0.00254 -0.00012
F14 -0.00091 -0.00056 0.00006
F15 0.00647 0.00543 0.00393
F16 -0.00280 0.00725 -0.00107
F17 -0.00182 0.00235 0.00105
F18 0.00052 -0.00174 0.00080
F19 0.00177 0.00248 -0.00415
F20 -0.00048 -0.00227 -0.00125
F21 0.00062 0.00560 0.00105
F22 0.00059 0.00177 0.00227
F23 -0.00070 0.00081 0.00019
F24 0.01224 -0.03427 -0.00612
F25 0.12226 -0.25804 0.10037
F26 -0.00005 0.00244 0.00624
F27 -0.00053 0.01198 -0.00609
F28 -0.00241 0.00896 0.00892
F29 -0.00579 -0.06431 -0.01263
F30 -0.01004 -0.07481 -0.10009
F31 -0.07111 -0.14357 -0.00359
F32 -0.00419 0.00618 0.01518
F33 -0.00101 -0.00066 0.00250
F34 0.00482 -0.00490 -0.00750
F35 0.00076 -0.00096 0.00117
F36 -0.00023 -0.00093 0.00011
F37 -0.00022 0.00168 -0.00152
F38 -0.01331 -0.04323 0.00183
F39 0.01133 -0.04662 0.01584
F40 0.00473 0.00210 -0.00260
F41 -0.00011 0.00132 0.00053
F42 0.00073 0.00022 0.00079
F43 -0.00019 0.00185 0.00237
F44 0.00100 -0.01232 0.00552
F45 -0.00546 -0.00418 -0.00346
F46 -0.00024 -0.00127 0.00292
Zr1 0.00019 0.00469 -0.00329
Zr2 -0.00098 -0.00470 0.00352
In1 -0.00420 -0.05210 0.05709
In2 0.00212 -0.00231 -0.00001
In3 0.00149 0.01503 0.00968
In4 -0.02003 -0.00503 -0.04626
In5 -0.00048 0.00416 -0.00038
In6 0.00272 -0.01354 -0.00680
Ta1 0.00581 -0.08614 -0.00306
Ta2 -0.00041 -0.02001 -0.01782
Ta3 -0.02370 0.69502 -0.01904
Ta4 -0.00344 0.01584 0.02421

Ta3 moved by 0.00245 0.00241 0.01460
F1 0.00057 -0.02756 0.02325
F2 -0.00839 0.00951 0.01754
F3 -0.00267 0.00360 -0.00882
F4 -0.00257 0.00598 -0.01440
F5 -0.00087 0.00650 -0.00335
F6 0.01001 0.00254 0.01184
F7 0.00051 -0.00639 0.00386
F8 -0.01420 -0.01115 0.00426
F9 -0.00015 0.00743 0.00313
F10 -0.00112 0.01242 -0.01214
F11 0.00085 0.00355 -0.01010
F12 -0.00341 -0.00296 -0.00876
F13 -0.00015 0.00209 -0.00482
F14 -0.00072 0.00281 -0.00644
F15 0.00190 -0.00395 -0.00282
F16 -0.00439 0.00161 0.00739
F17 0.00425 -0.00374 -0.01095
F18 0.00551 -0.00299 -0.00899
F19 0.00260 0.00539 -0.00928
F20 -0.00395 -0.00209 -0.01172
F21 0.00338 -0.00279 0.00398
F22 -0.00581 -0.00399 -0.00653
F23 0.00155 -0.00097 -0.00789
F24 -0.02877 0.00728 0.06664
F25 0.04344 -0.06289 0.07365
F26 -0.00332 -0.01112 -0.01107
F27 -0.00021 0.00086 -0.00035
F28 0.00360 -0.00663 -0.00738
F29 0.00825 0.03419 0.04606
F30 0.03188 0.11360 0.36591
F31 0.01775 0.00271 0.04986
F32 0.00048 -0.00719 -0.00058
F33 -0.00120 0.00208 -0.00800
F34 0.00750 -0.00484 -0.01494
F35 -0.00101 0.00165 -0.00663
F36 0.00155 -0.00203 -0.00723
F37 -0.00047 0.00672 -0.00946
F38 -0.00467 0.01033 0.04628
F39 0.03924 -0.00301 0.08101
F40 0.00708 0.00687 0.00013
F41 0.00396 -0.00447 -0.00858
F42 -0.00333 -0.00264 -0.00737
F43 -0.00473 -0.00295 -0.00633
F44 -0.00401 0.00970 -0.00761
F45 -0.00672 -0.00299 -0.01129
F46 0.00232 -0.00240 -0.00692
Zr1 -0.00282 0.00212 0.03455
Zr2 0.00058 -0.00112 0.03218
In1 -0.02009 -0.04328 -0.01481
In2 0.00000 -0.00068 0.02293
In3 0.00504 -0.00806 0.02759
In4 0.01786 0.04116 0.02059
In5 -0.00122 0.00313 0.02933
In6 -0.00024 0.00753 0.02369
Ta1 0.00923 0.02219 -0.06051
Ta2 -0.00095 0.02254 0.02470
Ta3 -0.09597 -0.09176 -0.74498
Ta4 -0.00279 -0.03147 0.04069

Ta3 moved by -0.00245 -0.00241 -0.01460
F1 0.00376 0.01650 -0.01476
F2 0.00554 -0.00894 -0.01007
F3 0.00235 -0.00297 0.01057
F4 0.00045 -0.00641 0.01653
F5 0.00060 -0.00618 0.00114
F6 0.00337 0.00256 -0.00497
F7 -0.00931 0.02228 -0.01853
F8 -0.01502 -0.00708 -0.00820
F9 -0.00826 -0.00188 0.01105
F10 -0.00040 -0.00850 0.00952
F11 -0.00157 -0.00527 0.00960
F12 0.00414 -0.00062 0.00517
F13 -0.00187 0.00126 0.00669
F14 -0.00049 -0.00265 0.00611
F15 0.00859 0.01061 0.00553
F16 0.00568 -0.00452 -0.01810
F17 -0.00374 0.00323 0.00617
F18 -0.00523 0.00278 0.01115
F19 0.00074 -0.00596 0.00819
F20 0.00385 0.00251 0.01161
F21 0.00064 0.00315 0.00036
F22 0.00227 0.00227 0.00593
F23 -0.00297 0.00108 0.00925
F24 0.03135 -0.00816 -0.06844
F25 -0.04618 0.06927 -0.07719
F26 0.00263 0.00735 0.00808
F27 -0.00136 0.00070 -0.00005
F28 -0.00181 0.00853 0.00747
F29 -0.01293 -0.03645 -0.05090
F30 -0.02878 -0.10509 -0.34217
F31 -0.01944 -0.00787 -0.05395
F32 -0.00182 0.00955 0.01076
F33 -0.00149 0.00151 0.00649
F34 -0.00315 0.00134 0.00812
F35 0.00201 -0.00269 0.00751
F36 -0.00240 0.00144 0.00641
F37 0.00007 -0.00508 0.00789
F38 0.01664 -0.00693 -0.05201
F39 -0.04060 0.00641 -0.08331
F40 0.01039 -0.00034 0.00687
F41 -0.00312 0.00288 0.00710
F42 0.00498 0.00470 0.00867
F43 0.00295 0.00319 0.00874
F44 0.00377 -0.01643 0.01550
F45 0.00163 0.00122 0.00994
F46 -0.00265 0.00148 0.01125
Zr1 0.00247 -0.00252 -0.03735
Zr2 -0.00191 0.00284 -0.02980
In1 0.01920 0.04648 0.01231
In2 0.00421 0.00318 -0.02240
In3 -0.00431 0.01005 -0.03153
In4 -0.01550 -0.04329 -0.02202
In5 0.00048 -0.00403 -0.02885
In6 0.00170 -0.00971 -0.02014
Ta1 0.00854 -0.01739 0.05585
Ta2 -0.00502 -0.03054 -0.02314
Ta3 0.09167 0.08021 0.72821
Ta4 -0.00534 0.02693 -0.04389

Ta4 moved by 0.01500 -0.00002 0.00001
F1 0.00248 -0.00497 0.00401
F2 -0.00093 0.00002 0.00317
F3 -0.00022 0.00030 0.00075
F4 -0.00110 -0.00024 0.00099
F5 -0.00011 0.00016 -0.00123
F6 0.00659 0.00249 0.00325
F7 -0.00407 0.00784 -0.00741
F8 -0.01304 -0.00704 -0.00092
F9 0.12454 -0.07019 -0.15500
F10 0.02051 -0.01123 0.00829
F11 -0.00014 -0.00077 0.00004
F12 -0.00031 -0.00173 -0.00373
F13 -0.00086 0.00157 0.00133
F14 -0.00041 0.00017 -0.00077
F15 0.00404 0.00197 0.00167
F16 0.00391 -0.00354 -0.00962
F17 -0.00149 0.00123 -0.00141
F18 0.00024 -0.00008 0.00105
F19 0.00165 -0.00015 -0.00089
F20 -0.00005 0.00019 -0.00014
F21 -0.00100 0.00348 0.00118
F22 -0.00197 -0.00260 0.00081
F23 -0.00114 -0.00174 0.00352
F24 -0.00007 0.00014 -0.00004
F25 -0.00642 0.00761 -0.00598
F26 -0.00035 -0.00194 -0.00153
F27 -0.00076 0.00087 -0.00032
F28 0.00089 0.00097 0.00006
F29 -0.00191 0.00080 -0.00076
F30 -0.00261 -0.00153 -0.00310
F31 -0.00051 -0.00215 -0.00215
F32 -0.00197 0.00191 0.00597
F33 -0.00538 0.00534 -0.00145
F34 0.03289 -0.01203 -0.04481
F35 0.00114 -0.00061 0.00053
F36 -0.00050 -0.00053 -0.00145
F37 -0.00640 0.00314 -0.00447
F38 0.00359 -0.00041 -0.00095
F39 0.00036 -0.00012 0.00123
F40 0.28687 0.13048 0.09687
F41 0.00046 -0.00079 -0.00097
F42 0.00403 0.00615 0.00655
F43 -0.00118 -0.00004 0.00113
F44 0.03032 -0.05933 0.03091
F45 0.06463 0.02509 0.03098
F46 0.00246 -0.00642 -0.00275
Zr1 -0.00434 -0.00222 0.00064
Zr2 0.00306 -0.00061 0.00115
In1 -0.00058 0.00141 -0.00091
In2 -0.00431 -0.00122 0.00217
In3 0.00050 0.00093 -0.00153
In4 0.00070 -0.00082 -0.00108
In5 0.05419 0.00063 0.01051
In6 0.00061 -0.00095 0.00185
Ta1 0.00272 0.00054 0.00035
Ta2 0.00718 -0.00522 0.00048
Ta3 0.00922 -0.00321 0.00079
Ta4 -0.60568 -0.00102 0.03312

Ta4 moved by -0.01500 0.00002 -0.00001
F1 0.00183 -0.00600 0.00448
F2 -0.00187 0.00052 0.00429
F3 -0.00009 0.00038 0.00108
F4 -0.00112 -0.00025 0.00116
F5 -0.00025 0.00023 -0.00084
F6 0.00671 0.00249 0.00358
F7 -0.00477 0.00817 -0.00739
F8 -0.01619 -0.01118 -0.00304
F9 -0.13048 0.07198 0.16137
F10 -0.02276 0.01667 -0.01227
F11 -0.00059 -0.00100 -0.00049
F12 0.00107 -0.00184 0.00018
F13 -0.00118 0.00180 0.00054
F14 -0.00080 -0.00002 0.00046
F15 0.00653 0.00483 0.00109
F16 -0.00262 0.00063 -0.00120
F17 0.00199 -0.00170 -0.00334
F18 0.00002 -0.00010 0.00115
F19 0.00168 -0.00043 -0.00016
F20 -0.00002 0.00026 0.00006
F21 0.00500 -0.00299 0.00309
F22 -0.00156 0.00092 -0.00139
F23 -0.00033 0.00189 -0.00217
F24 -0.00096 -0.00010 0.00122
F25 0.00314 0.00006 0.00311
F26 -0.00027 -0.00185 -0.00141
F27 -0.00080 0.00066 -0.00001
F28 0.00088 0.00095 0.00011
F29 -0.00030 0.00164 -0.00083
F30 0.00357 -0.00124 -0.00415
F31 -0.00082 -0.00245 -0.00185
F32 0.00064 0.00059 0.00424
F33 0.00268 -0.00166 -0.00006
F34 -0.02961 0.00974 0.04102
F35 -0.00014 -0.00041 0.00038
F36 -0.00037 -0.00005 0.00066
F37 0.00599 -0.00161 0.00296
F38 0.00664 0.00393 -0.00437
F39 0.00099 -0.00018 0.00188
F40 -0.29124 -0.13679 -0.09899
F41 0.00036 -0.00079 -0.00047
F42 -0.00236 -0.00406 -0.00519
F43 -0.00058 0.00029 0.00132
F44 -0.02934 0.04977 -0.02194
F45 -0.06244 -0.02241 -0.02703
F46 -0.00284 0.00554 0.00715
Zr1 0.00401 0.00180 -0.00359
Zr2 -0.00441 0.00232 0.00116
In1 -0.00052 0.00156 -0.00201
In2 0.00856 0.00373 -0.00179
In3 0.00025 0.00097 -0.00249
In4 0.00185 -0.00111 -0.00064
In5 -0.05491 -0.00123 -0.00993
In6 0.00087 -0.00117 0.00157
Ta1 0.01514 0.00416 -0.00470
Ta2 -0.01318 -0.00330 0.00101
Ta3 -0.01099 -0.00091 0.00105
Ta4 0.61034 0.00836 -0.02766

Ta4 moved by 0.00076 0.01498 0.00001
F1 0.00185 -0.00250 0.00088
F2 0.00079 -0.00308 0.00010
F3 0.00002 -0.00044 0.00176
F4 -0.00110 -0.00032 0.00142
F5 -0.00047 -0.00051 -0.00021
F6 0.00372 -0.00063 0.00050
F7 -0.00274 0.00076 -0.00593
F8 -0.01594 -0.01116 -0.00446
F9 -0.07371 0.07432 0.10294
F10 -0.02304 0.09912 -0.05116
F11 -0.00023 0.00087 -0.00277
F12 0.00880 0.00162 0.01272
F13 -0.00228 0.00050 0.00501
F14 -0.00133 -0.00864 0.00335
F15 -0.00731 -0.01383 0.00020
F16 0.00471 -0.00878 -0.01788
F17 0.00868 -0.01657 -0.00873
F18 0.00161 -0.00241 -0.00001
F19 0.00177 -0.00254 0.00209
F20 -0.00086 -0.00145 -0.00116
F21 0.00938 -0.02245 0.00728
F22 -0.01476 -0.01879 -0.00648
F23 -0.00852 0.00298 0.01529
F24 -0.00284 0.00213 0.00327
F25 -0.00370 0.01482 -0.00451
F26 -0.00029 -0.00097 -0.00153
F27 -0.00081 0.00072 -0.00032
F28 0.00092 0.00180 0.00000
F29 0.00060 0.00586 0.00156
F30 0.00255 0.00239 0.01519
F31 -0.00109 -0.00689 0.00206
F32 0.00399 -0.00788 0.00069
F33 0.00367 -0.02395 0.00591
F34 -0.02335 0.03696 0.03269
F35 0.00050 -0.01024 0.00352
F36 0.00171 -0.00222 -0.00490
F37 0.00030 0.01777 -0.01318
F38 -0.00002 0.00432 0.00338
F39 0.00091 -0.00279 0.00454
F40 0.16037 0.10864 0.05709
F41 -0.00077 0.00221 0.00087
F42 -0.00307 -0.00504 -0.00773
F43 0.00089 0.00316 0.00307
F44 -0.05569 0.34164 -0.15701
F45 0.04468 0.04574 0.02520
F46 0.00183 -0.00966 -0.00703
Zr1 -0.00173 0.01862 0.00984
Zr2 -0.00360 -0.01746 -0.01476
In1 -0.00078 0.00799 -0.00333
In2 0.01172 0.05082 -0.04215
In3 0.00036 0.00510 -0.00394
In4 0.00086 -0.00661 -0.00090
In5 0.00053 0.01846 0.04397
In6 0.00080 -0.00506 0.00179
Ta1 0.00595 0.02203 0.01925
Ta2 -0.00243 0.08679 0.00482
Ta3 0.00484 -0.02019 -0.02688
Ta4 -0.03685 -0.74509 -0.00533

Ta4 moved by -0.00076 -0.01498 -0.00001
F1 0.00247 -0.00852 0.00764
F2 -0.00360 0.00362 0.00740
F3 -0.00032 0.00112 0.00008
F4 -0.00112 -0.00017 0.00073
F5 0.00011 0.00090 -0.00185
F6 0.00960 0.00563 0.00635
F7 -0.00610 0.01521 -0.00882
F8 -0.01331 -0.00709 0.00051
F9 0.06581 -0.06712 -0.08975
F10 0.02352 -0.10469 0.05659
F11 -0.00050 -0.00262 0.00230
F12 -0.00800 -0.00517 -0.01621
F13 0.00026 0.00283 -0.00312
F14 0.00012 0.00877 -0.00367
F15 0.01771 0.02046 0.00254
F16 -0.00342 0.00591 0.00720
F17 -0.00810 0.01601 0.00385
F18 -0.00135 0.00221 0.00219
F19 0.00156 0.00193 -0.00312
F20 0.00078 0.00189 0.00107
F21 -0.00545 0.02299 -0.00297
F22 0.01123 0.01712 0.00579
F23 0.00705 -0.00288 -0.01393
F24 0.00182 -0.00207 -0.00210
F25 0.00037 -0.00701 0.00151
F26 -0.00033 -0.00282 -0.00141
F27 -0.00076 0.00079 0.00000
F28 0.00085 0.00012 0.00018
F29 -0.00283 -0.00343 -0.00317
F30 -0.00156 -0.00505 -0.02238
F31 -0.00022 0.00233 -0.00606
F32 -0.00527 0.01032 0.00950
F33 -0.00631 0.02760 -0.00749
F34 0.02763 -0.04124 -0.03931
F35 0.00050 0.00919 -0.00266
F36 -0.00259 0.00166 0.00409
F37 -0.00069 -0.01618 0.01172
F38 0.01015 -0.00074 -0.00864
F39 0.00044 0.00250 -0.00144
F40 -0.14821 -0.10187 -0.05212
F41 0.00158 -0.00378 -0.00228
F42 0.00475 0.00715 0.00906
F43 -0.00264 -0.00290 -0.00059
F44 0.05029 -0.32467 0.15051
F45 -0.04796 -0.04740 -0.02532
F46 -0.00220 0.00878 0.01132
Zr1 0.00140 -0.01905 -0.01268
Zr2 0.00225 0.01925 0.01691
In1 -0.00032 -0.00504 0.00037
In2 -0.00746 -0.04821 0.04280
In3 0.00039 -0.00319 -0.00010
In4 0.00169 0.00469 -0.00082
In5 -0.00129 -0.01969 -0.04358
In6 0.00068 0.00293 0.00159
Ta1 0.01194 -0.01725 -0.02383
Ta2 -0.00351 -0.09509 -0.00317
Ta3 -0.00649 0.01573 0.02883
Ta4 0.03497 0.72531 0.00994

Ta4 moved by 0.00245 0.00241 0.01460
F1 0.00204 -0.00426 -0.00251
F2 0.00202 -0.00341 -0.00424
F3 -0.00305 -0.00073 -0.00780
F4 -0.00069 0.00384 -0.00784
F5 0.00255 -0.00095 -0.00936
F6 0.00278 -0.00026 -0.00224
F7 -0.00354 0.00569 -0.00638
F8 -0.01746 -0.01414 -0.00462
F9 -0.15604 0.10382 0.24457
F10 0.01775 -0.06452 0.07357
F11 0.00049 0.00324 -0.00990
F12 -0.00302 0.00209 -0.00811
F13 -0.00162 0.00419 -0.00331
F14 -0.00117 -0.00001 -0.00155
F15 0.00759 0.00330 0.00795
F16 0.00331 -0.01007 -0.01340
F17 -0.00802 0.00657 0.01197
F18 0.00457 -0.00334 -0.00670
F19 0.00305 0.00594 -0.01034
F20 -0.00348 -0.00271 -0.00959
F21 0.00737 -0.01597 0.01545
F22 0.00571 0.00281 0.01238
F23 0.00095 0.00647 -0.00246
F24 0.00469 -0.00155 -0.01001
F25 -0.00941 0.01604 -0.01384
F26 -0.00373 -0.00512 -0.01021
F27 -0.00044 0.00471 -0.00817
F28 0.00404 -0.00185 -0.00845
F29 -0.00566 -0.00257 -0.01112
F30 0.00043 0.00442 -0.00585
F31 0.00153 0.00490 -0.00731
F32 -0.00635 0.00317 0.01803
F33 -0.00013 -0.02271 0.01986
F34 -0.05224 0.03484 0.10529
F35 0.00107 -0.00285 0.00147
F36 0.00334 -0.00472 -0.00709
F37 -0.00054 0.01357 -0.01830
F38 0.01125 0.00549 -0.00960
F39 -0.00001 0.00601 -0.00913
F40 0.16361 0.08182 0.09211
F41 0.00467 -0.00393 -0.01072
F42 -0.00581 -0.01111 -0.01211
F43 -0.00544 -0.00246 -0.00867
F44 0.01999 -0.09683 0.08382
F45 0.09471 0.05052 0.08623
F46 0.00122 -0.01032 -0.00239
Zr1 -0.00180 0.01552 0.02620
Zr2 0.00296 -0.01472 0.03763
In1 -0.00281 -0.00192 0.02135
In2 -0.00050 -0.02361 -0.00174
In3 0.00269 -0.00033 0.02270
In4 0.00192 0.00227 0.02731
In5 -0.00615 0.05158 0.03255
In6 -0.00027 -0.00002 0.02975
Ta1 0.00937 0.02436 0.02068
Ta2 -0.00668 0.01762 -0.06283
Ta3 -0.00450 -0.02995 0.04398
Ta4 -0.07710 -0.12784 -0.70694

Ta4 moved by -0.00245 -0.00241 -0.01460
F1 0.00226 -0.00666 0.01099
F2 -0.00482 0.00394 0.01168
F3 0.00274 0.00141 0.00962
F4 -0.00153 -0.00433 0.00998
F5 -0.00289 0.00133 0.00728
F6 0.01052 0.00525 0.00905
F7 -0.00532 0.01035 -0.00845
F8 -0.01177 -0.00406 0.00065
F9 0.15947 -0.10483 -0.24152
F10 -0.01899 0.06591 -0.07611
F11 -0.00122 -0.00500 0.00944
F12 0.00375 -0.00559 0.00453
F13 -0.00042 -0.00082 0.00521
F14 -0.00005 0.00015 0.00126
F15 0.00296 0.00349 -0.00518
F16 -0.00197 0.00723 0.00257
F17 0.00848 -0.00704 -0.01663
F18 -0.00431 0.00314 0.00888
F19 0.00028 -0.00650 0.00927
F20 0.00340 0.00315 0.00950
F21 -0.00339 0.01643 -0.01120
F22 -0.00920 -0.00451 -0.01290
F23 -0.00240 -0.00629 0.00393
F24 -0.00570 0.00159 0.01118
F25 0.00627 -0.00844 0.01100
F26 0.00310 0.00133 0.00726
F27 -0.00113 -0.00317 0.00782
F28 -0.00226 0.00376 0.00861
F29 0.00345 0.00498 0.00953
F30 0.00053 -0.00721 -0.00167
F31 -0.00286 -0.00949 0.00327
F32 0.00504 -0.00068 -0.00786
F33 -0.00258 0.02629 -0.02123
F34 0.05123 -0.03515 -0.10625
F35 -0.00005 0.00178 -0.00051
F36 -0.00419 0.00410 0.00629
F37 0.00010 -0.01195 0.01672
F38 -0.00115 -0.00202 0.00432
F39 0.00135 -0.00632 0.01223
F40 -0.15279 -0.07850 -0.08488
F41 -0.00384 0.00236 0.00927
F42 0.00751 0.01311 0.01344
F43 0.00367 0.00272 0.01109
F44 -0.01994 0.09094 -0.07463
F45 -0.09352 -0.04912 -0.08521
F46 -0.00159 0.00935 0.00679
Zr1 0.00146 -0.01581 -0.02911
Zr2 -0.00424 0.01629 -0.03532
In1 0.00170 0.00490 -0.02420
In2 0.00468 0.02595 0.00193
In3 -0.00193 0.00223 -0.02670
In4 0.00062 -0.00420 -0.02901
In5 0.00550 -0.05205 -0.03227
In6 0.00175 -0.00210 -0.02628
Ta1 0.00850 -0.01980 -0.02493
Ta2 0.00068 -0.02599 0.06421
Ta3 0.00282 0.02603 -0.04185
Ta4 0.06220 0.12813 0.70510
```

### The stretched cell

Its vectors, as rows in Å, are:

```
 5.2746   0.0002  -0.0035
 0.5099   9.7599  -0.0108
 2.6147   2.5479  15.6811
```

It returned this stress in GPa, positive in tension:

```
 0.2703   0.0038   0.0020
 0.0038   0.2641  -0.0022
 0.0020  -0.0022   0.2631
```

So its pressure is -0.2652 GPa from the relaxed cell's -0.0006, at a volume +1.20% from it. The largest force left on an atom is 16.8 meV/Å. Its displaced cells returned these forces in eV/Å, with the shifts in Å:

```
at rest
F1 0.00163 -0.00543 0.00403
F2 -0.00150 0.00024 0.00345
F3 -0.00007 0.00041 0.00099
F4 -0.00092 -0.00024 0.00104
F5 -0.00012 0.00017 -0.00098
F6 0.00645 0.00210 0.00389
F7 -0.00355 0.00835 -0.00705
F8 -0.01462 -0.00787 -0.00253
F9 -0.00460 0.00251 0.00655
F10 -0.00060 0.00187 -0.00130
F11 -0.00038 -0.00086 -0.00017
F12 0.00013 -0.00168 -0.00169
F13 -0.00110 0.00152 0.00091
F14 -0.00058 0.00009 -0.00008
F15 0.00517 0.00333 0.00162
F16 0.00100 -0.00120 -0.00507
F17 0.00035 -0.00019 -0.00223
F18 0.00000 -0.00013 0.00108
F19 0.00145 -0.00029 -0.00036
F20 -0.00007 0.00014 -0.00006
F21 0.00161 -0.00003 0.00189
F22 -0.00164 -0.00073 -0.00045
F23 -0.00070 0.00004 0.00060
F24 -0.00052 0.00001 0.00048
F25 -0.00135 0.00394 -0.00145
F26 -0.00042 -0.00168 -0.00156
F27 -0.00063 0.00075 -0.00001
F28 0.00075 0.00089 0.00010
F29 -0.00116 0.00097 -0.00052
F30 0.00022 -0.00142 -0.00358
F31 -0.00045 -0.00201 -0.00155
F32 -0.00090 0.00089 0.00412
F33 -0.00112 0.00164 -0.00087
F34 0.00227 -0.00173 -0.00311
F35 0.00046 -0.00052 0.00037
F36 -0.00041 -0.00034 -0.00029
F37 -0.00029 0.00077 -0.00081
F38 0.00454 0.00162 -0.00222
F39 0.00063 -0.00011 0.00152
F40 0.00857 0.00330 0.00395
F41 0.00052 -0.00069 -0.00063
F42 0.00089 0.00099 0.00065
F43 -0.00065 -0.00002 0.00112
F44 0.00005 -0.00330 0.00368
F45 -0.00228 -0.00081 -0.00089
F46 -0.00015 -0.00028 0.00210
Zr1 -0.00026 -0.00001 -0.00148
Zr2 -0.00058 0.00094 0.00125
In1 -0.00071 0.00156 -0.00151
In2 0.00221 0.00115 0.00020
In3 0.00049 0.00104 -0.00201
In4 0.00127 -0.00100 -0.00096
In5 -0.00038 -0.00057 0.00006
In6 0.00067 -0.00114 0.00160
Ta1 0.00892 0.00156 -0.00162
Ta2 -0.00303 -0.00407 0.00061
Ta3 -0.00077 -0.00225 0.00134
Ta4 -0.00378 -0.00218 -0.00218

F1 moved by 0.01500 0.00000 -0.00001
F1 -0.06063 0.01092 -0.01108
F2 0.00129 -0.00694 0.00095
F3 -0.00004 0.00032 0.00083
F4 -0.00102 -0.00029 0.00105
F5 -0.00031 0.00026 -0.00080
F6 0.00854 0.01764 0.00145
F7 0.00171 0.00444 -0.00639
F8 0.00097 -0.02112 0.01326
F9 -0.00472 0.00269 0.00671
F10 -0.00062 0.00191 -0.00124
F11 -0.00019 -0.00107 0.00032
F12 0.00020 -0.00163 -0.00157
F13 -0.00113 0.00154 0.00098
F14 -0.00059 0.00000 0.00005
F15 0.00520 0.00325 0.00179
F16 -0.00272 0.00283 -0.00701
F17 0.00018 -0.00010 -0.00190
F18 -0.00003 -0.00014 0.00117
F19 0.00140 -0.00033 -0.00026
F20 -0.00005 0.00010 0.00010
F21 0.00182 -0.00042 0.00263
F22 -0.00147 -0.00063 -0.00022
F23 -0.00075 0.00009 0.00076
F24 0.00020 -0.00151 0.00023
F25 0.00150 -0.00024 -0.00261
F26 0.00149 -0.00372 0.00512
F27 0.00011 0.00128 0.00028
F28 0.00318 0.00063 -0.00539
F29 0.00509 0.00740 0.00086
F30 0.00032 -0.00206 -0.00383
F31 -0.00003 -0.00177 -0.00193
F32 -0.00088 0.00082 0.00427
F33 -0.00108 0.00134 -0.00058
F34 0.00222 -0.00170 -0.00302
F35 0.00050 -0.00060 0.00053
F36 -0.00045 -0.00034 -0.00016
F37 -0.00030 0.00072 -0.00070
F38 0.00476 0.00169 -0.00219
F39 0.00096 -0.00042 0.00177
F40 0.00851 0.00334 0.00388
F41 0.00024 -0.00045 -0.00026
F42 0.00097 0.00101 0.00079
F43 -0.00059 -0.00007 0.00105
F44 0.00001 -0.00331 0.00364
F45 -0.00226 -0.00079 -0.00083
F46 -0.00019 -0.00029 0.00226
Zr1 -0.00023 0.00022 -0.00218
Zr2 -0.00042 0.00081 0.00077
In1 -0.00402 0.00133 -0.00144
In2 0.00226 0.00106 -0.00029
In3 0.00067 0.00121 -0.00218
In4 0.01101 0.02014 -0.01864
In5 -0.00036 -0.00047 -0.00033
In6 -0.00213 -0.00205 -0.00002
Ta1 0.03370 -0.03046 0.02300
Ta2 -0.00349 -0.00339 -0.00079
Ta3 -0.00487 -0.00028 -0.00039
Ta4 -0.00346 -0.00241 -0.00226

F1 moved by -0.01500 0.00000 0.00001
F1 0.06454 -0.02172 0.01890
F2 -0.00433 0.00735 0.00597
F3 -0.00010 0.00050 0.00116
F4 -0.00082 -0.00019 0.00104
F5 0.00007 0.00008 -0.00116
F6 0.00443 -0.01363 0.00634
F7 -0.00886 0.01253 -0.00779
F8 -0.02977 0.00498 -0.01776
F9 -0.00448 0.00233 0.00639
F10 -0.00057 0.00183 -0.00135
F11 -0.00058 -0.00066 -0.00066
F12 0.00006 -0.00173 -0.00181
F13 -0.00106 0.00150 0.00084
F14 -0.00056 0.00017 -0.00022
F15 0.00514 0.00340 0.00145
F16 0.00478 -0.00523 -0.00317
F17 0.00051 -0.00028 -0.00258
F18 0.00003 -0.00011 0.00099
F19 0.00149 -0.00026 -0.00047
F20 -0.00008 0.00018 -0.00022
F21 0.00140 0.00035 0.00115
F22 -0.00182 -0.00082 -0.00068
F23 -0.00065 -0.00001 0.00044
F24 -0.00122 0.00155 0.00072
F25 -0.00422 0.00821 -0.00025
F26 -0.00230 0.00042 -0.00834
F27 -0.00136 0.00021 -0.00031
F28 -0.00167 0.00115 0.00553
F29 -0.00732 -0.00528 -0.00191
F30 0.00012 -0.00075 -0.00332
F31 -0.00086 -0.00223 -0.00118
F32 -0.00090 0.00096 0.00396
F33 -0.00117 0.00195 -0.00116
F34 0.00233 -0.00176 -0.00320
F35 0.00042 -0.00045 0.00022
F36 -0.00038 -0.00035 -0.00042
F37 -0.00028 0.00083 -0.00092
F38 0.00431 0.00156 -0.00224
F39 0.00030 0.00022 0.00127
F40 0.00864 0.00327 0.00403
F41 0.00080 -0.00094 -0.00102
F42 0.00082 0.00096 0.00050
F43 -0.00070 0.00002 0.00120
F44 0.00008 -0.00330 0.00372
F45 -0.00231 -0.00083 -0.00095
F46 -0.00011 -0.00027 0.00194
Zr1 -0.00028 -0.00025 -0.00076
Zr2 -0.00074 0.00107 0.00174
In1 0.00262 0.00180 -0.00160
In2 0.00217 0.00124 0.00069
In3 0.00032 0.00087 -0.00184
In4 -0.00900 -0.02240 0.01694
In5 -0.00041 -0.00068 0.00046
In6 0.00348 -0.00024 0.00324
Ta1 -0.01659 0.03392 -0.02654
Ta2 -0.00257 -0.00474 0.00206
Ta3 0.00335 -0.00435 0.00303
Ta4 -0.00410 -0.00195 -0.00209

F1 moved by 0.00078 0.01498 -0.00002
F1 0.01300 -0.21895 0.13529
F2 -0.01442 0.01479 0.01582
F3 0.00083 0.00223 0.00284
F4 -0.00022 0.00509 -0.00279
F5 -0.00116 0.00327 0.00134
F6 0.02721 0.03197 0.00951
F7 -0.01478 0.04640 -0.01673
F8 -0.03001 -0.01513 -0.00740
F9 -0.00461 0.00157 0.00668
F10 -0.00054 0.00145 -0.00191
F11 -0.00010 0.00158 -0.00404
F12 -0.00060 -0.00216 -0.00283
F13 -0.00083 0.00120 0.00029
F14 -0.00042 0.00102 -0.00130
F15 0.00471 0.00390 0.00019
F16 0.00646 -0.00586 -0.01889
F17 0.00184 -0.00115 -0.00519
F18 0.00056 0.00018 -0.00020
F19 0.00152 -0.00026 -0.00043
F20 -0.00046 0.00079 -0.00139
F21 0.00062 0.00137 -0.00102
F22 -0.00285 -0.00142 -0.00283
F23 -0.00024 -0.00052 -0.00095
F24 -0.01032 0.01329 0.00654
F25 -0.00553 0.00913 0.00357
F26 -0.01144 -0.00630 -0.01536
F27 -0.00057 -0.00521 0.00542
F28 0.00736 -0.00701 -0.00903
F29 0.01569 0.01526 0.00784
F30 0.00055 0.00216 0.00180
F31 0.00145 0.00851 -0.00214
F32 0.00071 0.00148 0.00102
F33 -0.00144 0.00420 -0.00341
F34 0.00267 -0.00208 -0.00402
F35 0.00009 0.00032 -0.00122
F36 -0.00018 -0.00031 -0.00161
F37 -0.00031 0.00118 -0.00186
F38 0.00343 0.00474 -0.00028
F39 0.00030 0.00651 0.00062
F40 0.00808 0.00221 0.00367
F41 0.00142 -0.00252 -0.00251
F42 0.00023 0.00073 -0.00074
F43 -0.00169 -0.00158 -0.00083
F44 0.00014 -0.00320 0.00397
F45 -0.00271 -0.00114 -0.00157
F46 0.00022 -0.00017 0.00052
Zr1 -0.00072 -0.00246 0.00529
Zr2 -0.00021 0.00334 0.00580
In1 0.00063 -0.01252 -0.01526
In2 0.00192 0.00188 0.00507
In3 0.00061 -0.00529 -0.00099
In4 0.01237 0.03974 -0.03116
In5 -0.00060 -0.00143 0.00412
In6 -0.00029 0.00893 0.00883
Ta1 -0.00497 0.09500 -0.07055
Ta2 -0.00243 -0.00746 0.01297
Ta3 0.00328 -0.03184 -0.01734
Ta4 -0.00329 0.00053 -0.00119

F1 moved by -0.00078 -0.01498 0.00002
F1 -0.01333 0.21385 -0.13063
F2 0.01163 -0.01450 -0.00909
F3 -0.00097 -0.00141 -0.00086
F4 -0.00165 -0.00564 0.00491
F5 0.00093 -0.00292 -0.00333
F6 -0.01501 -0.02869 -0.00177
F7 0.00782 -0.03052 0.00272
F8 0.00086 -0.00020 0.00220
F9 -0.00458 0.00344 0.00641
F10 -0.00066 0.00229 -0.00067
F11 -0.00068 -0.00333 0.00373
F12 0.00087 -0.00119 -0.00053
F13 -0.00137 0.00184 0.00153
F14 -0.00074 -0.00085 0.00115
F15 0.00565 0.00276 0.00307
F16 -0.00459 0.00373 0.00885
F17 -0.00116 0.00077 0.00074
F18 -0.00056 -0.00044 0.00237
F19 0.00138 -0.00032 -0.00030
F20 0.00032 -0.00051 0.00127
F21 0.00261 -0.00142 0.00479
F22 -0.00043 -0.00003 0.00194
F23 -0.00117 0.00060 0.00217
F24 0.00913 -0.01306 -0.00554
F25 0.00280 -0.00128 -0.00637
F26 0.01049 0.00280 0.01218
F27 -0.00067 0.00679 -0.00546
F28 -0.00590 0.00868 0.00932
F29 -0.01772 -0.01324 -0.00883
F30 -0.00010 -0.00500 -0.00895
F31 -0.00235 -0.01256 -0.00096
F32 -0.00251 0.00030 0.00724
F33 -0.00081 -0.00093 0.00169
F34 0.00187 -0.00137 -0.00220
F35 0.00084 -0.00137 0.00198
F36 -0.00065 -0.00038 0.00104
F37 -0.00027 0.00035 0.00026
F38 0.00565 -0.00151 -0.00416
F39 0.00095 -0.00673 0.00241
F40 0.00907 0.00439 0.00424
F41 -0.00038 0.00115 0.00126
F42 0.00156 0.00124 0.00205
F43 0.00041 0.00155 0.00310
F44 -0.00005 -0.00342 0.00341
F45 -0.00186 -0.00048 -0.00020
F46 -0.00052 -0.00039 0.00370
Zr1 0.00021 0.00246 -0.00827
Zr2 -0.00095 -0.00150 -0.00335
In1 -0.00204 0.01559 0.01240
In2 0.00251 0.00040 -0.00471
In3 0.00038 0.00738 -0.00300
In4 -0.00857 -0.03785 0.02536
In5 -0.00016 0.00030 -0.00403
In6 0.00165 -0.01123 -0.00575
Ta1 0.02557 -0.10027 0.07455
Ta2 -0.00364 -0.00071 -0.01182
Ta3 -0.00480 0.02743 0.01994
Ta4 -0.00428 -0.00487 -0.00317

F1 moved by 0.00244 0.00237 0.01461
F1 -0.02113 0.09354 -0.10996
F2 -0.00081 0.00189 -0.00569
F3 -0.00024 0.00029 0.00028
F4 -0.00133 -0.00337 0.00241
F5 0.00040 -0.00055 -0.00236
F6 0.00173 0.00259 -0.00763
F7 0.00396 -0.01238 0.00287
F8 0.00337 -0.01709 0.00347
F9 -0.00527 0.00362 0.00824
F10 -0.00064 0.00129 0.00021
F11 -0.00074 -0.00367 0.00369
F12 0.00108 -0.00114 -0.00017
F13 -0.00145 0.00196 0.00182
F14 -0.00069 -0.00066 0.00114
F15 0.00554 0.00303 0.00273
F16 -0.00102 -0.00950 0.00703
F17 -0.00095 0.00059 0.00041
F18 -0.00051 -0.00019 0.00223
F19 0.00129 -0.00024 0.00025
F20 0.00023 -0.00018 0.00110
F21 0.00248 -0.00161 0.00433
F22 -0.00062 -0.00020 0.00167
F23 -0.00128 0.00057 0.00254
F24 0.00435 -0.00531 -0.00484
F25 -0.00424 0.00815 -0.00304
F26 0.00888 -0.00412 0.01116
F27 -0.00024 0.00519 -0.00244
F28 -0.00797 0.00330 0.01143
F29 -0.00621 -0.00330 -0.00783
F30 0.00012 -0.00239 -0.00612
F31 -0.00059 -0.00395 -0.00293
F32 -0.00203 0.00044 0.00626
F33 -0.00091 -0.00032 0.00137
F34 0.00134 -0.00095 -0.00128
F35 0.00084 -0.00123 0.00194
F36 -0.00068 -0.00039 0.00108
F37 -0.00025 -0.00014 0.00080
F38 0.00558 0.00080 -0.00363
F39 0.00045 -0.00087 -0.00047
F40 0.00925 0.00419 0.00483
F41 -0.00058 0.00100 0.00185
F42 0.00163 0.00134 0.00220
F43 0.00073 0.00160 0.00376
F44 0.00001 -0.00334 0.00400
F45 -0.00138 -0.00010 0.00056
F46 -0.00056 -0.00022 0.00380
Zr1 0.00022 0.00215 -0.00825
Zr2 -0.00103 -0.00139 -0.00534
In1 -0.00134 0.00230 0.00668
In2 0.00259 0.00071 -0.00518
In3 0.00035 0.00358 -0.00299
In4 -0.00460 -0.02082 0.02771
In5 -0.00014 -0.00026 -0.00491
In6 0.00168 -0.00677 -0.00748
Ta1 0.02084 -0.03433 0.05851
Ta2 -0.00360 -0.00117 -0.00937
Ta3 -0.00201 0.00283 0.01576
Ta4 -0.00386 -0.00482 -0.00821

F1 moved by -0.00244 -0.00237 -0.01461
F1 0.02338 -0.10340 0.11826
F2 -0.00223 -0.00135 0.01263
F3 0.00012 0.00053 0.00172
F4 -0.00052 0.00289 -0.00030
F5 -0.00064 0.00090 0.00042
F6 0.01126 0.00183 0.01542
F7 -0.01100 0.02906 -0.01676
F8 -0.03220 0.00115 -0.00851
F9 -0.00393 0.00140 0.00485
F10 -0.00056 0.00246 -0.00281
F11 -0.00002 0.00196 -0.00405
F12 -0.00082 -0.00222 -0.00321
F13 -0.00074 0.00107 0.00000
F14 -0.00046 0.00083 -0.00130
F15 0.00481 0.00362 0.00051
F16 0.00295 0.00678 -0.01681
F17 0.00164 -0.00097 -0.00488
F18 0.00050 -0.00006 -0.00007
F19 0.00161 -0.00036 -0.00097
F20 -0.00036 0.00047 -0.00121
F21 0.00075 0.00154 -0.00056
F22 -0.00267 -0.00126 -0.00257
F23 -0.00012 -0.00049 -0.00133
F24 -0.00540 0.00535 0.00583
F25 0.00151 -0.00024 0.00016
F26 -0.00992 0.00093 -0.01457
F27 -0.00102 -0.00372 0.00244
F28 0.00967 -0.00153 -0.01145
F29 0.00386 0.00519 0.00680
F30 0.00033 -0.00045 -0.00106
F31 -0.00030 -0.00005 -0.00018
F32 0.00024 0.00133 0.00197
F33 -0.00134 0.00360 -0.00311
F34 0.00321 -0.00250 -0.00496
F35 0.00009 0.00019 -0.00120
F36 -0.00015 -0.00030 -0.00166
F37 -0.00033 0.00168 -0.00242
F38 0.00349 0.00244 -0.00081
F39 0.00081 0.00064 0.00353
F40 0.00790 0.00242 0.00307
F41 0.00162 -0.00239 -0.00313
F42 0.00015 0.00063 -0.00091
F43 -0.00204 -0.00165 -0.00153
F44 0.00008 -0.00326 0.00336
F45 -0.00319 -0.00152 -0.00234
F46 0.00026 -0.00035 0.00040
Zr1 -0.00073 -0.00219 0.00531
Zr2 -0.00012 0.00328 0.00785
In1 -0.00006 0.00082 -0.00978
In2 0.00183 0.00158 0.00558
In3 0.00064 -0.00150 -0.00106
In4 0.00756 0.02014 -0.03018
In5 -0.00062 -0.00088 0.00504
In6 -0.00034 0.00452 0.01072
Ta1 -0.00276 0.03523 -0.06162
Ta2 -0.00246 -0.00695 0.01061
Ta3 0.00047 -0.00730 -0.01305
Ta4 -0.00371 0.00044 0.00388

F2 moved by 0.01500 0.00000 -0.00001
F1 0.00446 -0.01857 0.00645
F2 -0.13274 0.06405 0.08134
F3 -0.00408 -0.00350 -0.00544
F4 -0.00122 -0.00147 0.00160
F5 0.00126 0.00094 0.00040
F6 0.05534 0.00820 0.00489
F7 -0.00857 0.01458 -0.01469
F8 -0.02151 -0.00489 0.00372
F9 -0.00433 0.00183 0.00576
F10 -0.00059 0.00215 -0.00220
F11 -0.00031 -0.00048 -0.00065
F12 -0.00043 -0.00194 -0.00270
F13 -0.00094 0.00149 -0.00011
F14 -0.00062 0.00026 -0.00085
F15 0.00500 0.00362 0.00099
F16 0.01569 -0.00789 -0.02149
F17 0.00115 -0.00067 -0.00387
F18 0.00065 -0.00090 -0.00014
F19 0.00153 0.00033 -0.00171
F20 -0.00030 -0.00041 -0.00099
F21 0.00115 0.00105 0.00042
F22 -0.00222 -0.00099 -0.00182
F23 -0.00036 -0.00025 -0.00069
F24 -0.00011 -0.00117 0.00100
F25 -0.00013 0.00137 -0.00047
F26 0.00068 -0.00082 0.00001
F27 0.00822 0.01094 -0.01232
F28 -0.00100 0.00192 0.00166
F29 -0.00169 -0.00060 -0.00001
F30 -0.00004 -0.00117 -0.00173
F31 0.00127 -0.00701 0.00334
F32 -0.00015 0.00138 0.00292
F33 -0.00126 0.00284 -0.00218
F34 0.00277 -0.00216 -0.00412
F35 0.00029 -0.00023 -0.00056
F36 -0.00026 -0.00047 -0.00089
F37 -0.00032 0.00156 -0.00184
F38 0.00377 0.00143 -0.00119
F39 -0.00071 -0.00868 0.00618
F40 0.00801 0.00249 0.00330
F41 0.00145 -0.00076 -0.00207
F42 0.00053 0.00073 -0.00008
F43 -0.00134 -0.00013 0.00002
F44 0.00008 -0.00344 0.00365
F45 -0.00281 -0.00123 -0.00170
F46 0.00010 -0.00035 0.00116
Zr1 -0.00061 0.00050 0.00201
Zr2 -0.00045 0.00063 0.00577
In1 0.05075 -0.04479 -0.03093
In2 0.00195 0.00154 0.00382
In3 0.00287 0.00361 -0.00006
In4 0.00246 0.00415 -0.00675
In5 -0.00055 -0.00087 0.00273
In6 0.00164 -0.00684 0.00408
Ta1 0.02375 -0.00993 -0.02340
Ta2 -0.00293 -0.00644 0.00664
Ta3 -0.00088 0.00553 -0.00722
Ta4 -0.00333 -0.00011 0.00103

F2 moved by -0.01500 0.00000 0.00001
F1 -0.00117 0.00782 0.00163
F2 0.12681 -0.06082 -0.07406
F3 0.00389 0.00430 0.00738
F4 -0.00062 0.00097 0.00049
F5 -0.00153 -0.00061 -0.00237
F6 -0.04327 -0.00383 0.00351
F7 0.00163 0.00209 0.00042
F8 -0.00771 -0.01088 -0.00893
F9 -0.00487 0.00319 0.00733
F10 -0.00061 0.00160 -0.00039
F11 -0.00046 -0.00125 0.00031
F12 0.00069 -0.00142 -0.00069
F13 -0.00125 0.00154 0.00192
F14 -0.00054 -0.00009 0.00069
F15 0.00535 0.00303 0.00225
F16 -0.01386 0.00545 0.01125
F17 -0.00045 0.00028 -0.00061
F18 -0.00065 0.00065 0.00229
F19 0.00137 -0.00092 0.00098
F20 0.00016 0.00069 0.00086
F21 0.00207 -0.00111 0.00334
F22 -0.00107 -0.00046 0.00092
F23 -0.00104 0.00033 0.00189
F24 -0.00092 0.00120 -0.00004
F25 -0.00256 0.00650 -0.00242
F26 -0.00151 -0.00252 -0.00313
F27 -0.00932 -0.00922 0.01197
F28 0.00250 -0.00016 -0.00143
F29 -0.00064 0.00254 -0.00104
F30 0.00048 -0.00167 -0.00542
F31 -0.00216 0.00286 -0.00635
F32 -0.00164 0.00040 0.00531
F33 -0.00099 0.00045 0.00043
F34 0.00177 -0.00130 -0.00211
F35 0.00064 -0.00081 0.00131
F36 -0.00057 -0.00022 0.00031
F37 -0.00026 -0.00002 0.00022
F38 0.00530 0.00181 -0.00324
F39 0.00189 0.00843 -0.00311
F40 0.00914 0.00411 0.00460
F41 -0.00040 -0.00062 0.00078
F42 0.00125 0.00124 0.00138
F43 0.00003 0.00009 0.00222
F44 0.00001 -0.00316 0.00372
F45 -0.00176 -0.00039 -0.00009
F46 -0.00040 -0.00021 0.00304
Zr1 0.00009 -0.00053 -0.00495
Zr2 -0.00071 0.00124 -0.00325
In1 -0.04815 0.04415 0.02580
In2 0.00248 0.00075 -0.00341
In3 -0.00189 -0.00152 -0.00396
In4 0.00005 -0.00613 0.00482
In5 -0.00021 -0.00028 -0.00260
In6 -0.00026 0.00449 -0.00086
Ta1 -0.00622 0.01389 0.02191
Ta2 -0.00312 -0.00171 -0.00538
Ta3 -0.00061 -0.00997 0.00988
Ta4 -0.00423 -0.00424 -0.00536

F2 moved by 0.00078 0.01498 -0.00002
F1 -0.00549 0.00904 0.00465
F2 0.05305 -0.08758 -0.05601
F3 0.00239 0.00426 0.00923
F4 -0.00053 0.00242 0.00036
F5 0.00116 0.00124 0.00043
F6 -0.00375 -0.00921 -0.00302
F7 0.00116 -0.00219 -0.01677
F8 -0.01182 -0.00007 0.01443
F9 -0.00502 0.00347 0.00764
F10 -0.00062 0.00165 -0.00053
F11 -0.00032 -0.00029 -0.00046
F12 0.00048 -0.00162 -0.00095
F13 -0.00111 0.00119 0.00192
F14 -0.00050 -0.00007 0.00065
F15 0.00497 0.00285 0.00177
F16 -0.00837 0.00774 0.00927
F17 -0.00023 0.00003 -0.00100
F18 -0.00082 0.00089 0.00253
F19 0.00147 -0.00178 0.00154
F20 0.00040 0.00111 0.00138
F21 0.00223 -0.00175 0.00373
F22 -0.00128 -0.00067 0.00057
F23 -0.00091 0.00018 0.00159
F24 -0.00173 0.00258 0.00053
F25 -0.00312 0.00813 -0.00266
F26 -0.00101 -0.00133 -0.00287
F27 -0.00062 -0.00691 0.00177
F28 0.00190 0.00256 -0.00308
F29 0.00005 0.00472 -0.00022
F30 0.00034 -0.00149 -0.00565
F31 -0.00191 0.00295 -0.00619
F32 -0.00117 0.00019 0.00455
F33 -0.00103 0.00068 0.00011
F34 0.00182 -0.00126 -0.00225
F35 0.00059 -0.00078 0.00117
F36 -0.00061 -0.00004 0.00017
F37 -0.00026 0.00019 -0.00012
F38 0.00506 0.00268 -0.00340
F39 -0.00124 0.01478 -0.00419
F40 0.00913 0.00418 0.00460
F41 0.00035 -0.00106 -0.00046
F42 0.00122 0.00134 0.00121
F43 -0.00063 -0.00042 0.00118
F44 -0.00005 -0.00270 0.00344
F45 -0.00180 -0.00035 -0.00021
F46 -0.00038 -0.00017 0.00284
Zr1 0.00003 -0.00156 -0.00462
Zr2 -0.00057 0.00286 -0.00195
In1 -0.03438 0.03808 0.01584
In2 0.00242 0.00113 -0.00278
In3 -0.00186 -0.00293 -0.00713
In4 0.00058 -0.01182 0.00408
In5 -0.00023 -0.00064 -0.00190
In6 -0.00072 0.00131 0.00355
Ta1 0.00868 0.03648 0.01821
Ta2 -0.00309 -0.00036 -0.00362
Ta3 0.00163 -0.01676 0.01222
Ta4 -0.00398 -0.00513 -0.00508

F2 moved by -0.00078 -0.01498 0.00002
F1 0.00849 -0.01960 0.00355
F2 -0.05780 0.08892 0.06269
F3 -0.00254 -0.00347 -0.00735
F4 -0.00132 -0.00291 0.00172
F5 -0.00147 -0.00088 -0.00240
F6 0.01681 0.01337 0.01072
F7 -0.00821 0.01894 0.00262
F8 -0.01730 -0.01557 -0.01907
F9 -0.00418 0.00155 0.00546
F10 -0.00058 0.00209 -0.00206
F11 -0.00045 -0.00145 0.00012
F12 -0.00022 -0.00174 -0.00243
F13 -0.00108 0.00185 -0.00011
F14 -0.00066 0.00024 -0.00082
F15 0.00538 0.00381 0.00148
F16 0.01042 -0.01001 -0.01951
F17 0.00093 -0.00042 -0.00348
F18 0.00082 -0.00115 -0.00038
F19 0.00142 0.00120 -0.00228
F20 -0.00053 -0.00083 -0.00150
F21 0.00099 0.00169 0.00004
F22 -0.00201 -0.00078 -0.00148
F23 -0.00049 -0.00010 -0.00039
F24 0.00070 -0.00256 0.00042
F25 0.00042 -0.00026 -0.00022
F26 0.00016 -0.00204 -0.00027
F27 -0.00065 0.00840 -0.00175
F28 -0.00038 -0.00075 0.00323
F29 -0.00237 -0.00279 -0.00082
F30 0.00010 -0.00133 -0.00148
F31 0.00106 -0.00698 0.00314
F32 -0.00061 0.00159 0.00368
F33 -0.00122 0.00262 -0.00185
F34 0.00273 -0.00219 -0.00398
F35 0.00034 -0.00027 -0.00043
F36 -0.00022 -0.00065 -0.00075
F37 -0.00032 0.00135 -0.00149
F38 0.00401 0.00055 -0.00102
F39 0.00255 -0.01535 0.00729
F40 0.00801 0.00243 0.00331
F41 0.00069 -0.00032 -0.00080
F42 0.00056 0.00063 0.00008
F43 -0.00067 0.00038 0.00107
F44 0.00014 -0.00390 0.00393
F45 -0.00277 -0.00127 -0.00157
F46 0.00008 -0.00040 0.00136
Zr1 -0.00055 0.00154 0.00169
Zr2 -0.00059 -0.00100 0.00446
In1 0.03515 -0.03585 -0.01984
In2 0.00200 0.00116 0.00318
In3 0.00286 0.00501 0.00314
In4 0.00195 0.00981 -0.00595
In5 -0.00053 -0.00050 0.00203
In6 0.00205 -0.00355 -0.00036
Ta1 0.00866 -0.03353 -0.02051
Ta2 -0.00298 -0.00779 0.00489
Ta3 -0.00321 0.01229 -0.00967
Ta4 -0.00358 0.00077 0.00072

F2 moved by 0.00244 0.00237 0.01461
F1 -0.00150 0.00709 -0.00635
F2 0.06493 -0.06797 -0.16412
F3 0.00207 0.00819 0.01059
F4 -0.00062 0.00179 -0.00025
F5 0.00187 0.00272 -0.00100
F6 -0.00798 -0.00593 -0.01093
F7 -0.00958 -0.00312 0.01638
F8 -0.00919 0.00905 0.01362
F9 -0.00538 0.00393 0.00850
F10 -0.00064 0.00110 0.00071
F11 -0.00062 -0.00184 0.00116
F12 0.00134 -0.00115 0.00047
F13 -0.00147 0.00162 0.00300
F14 -0.00049 -0.00031 0.00160
F15 0.00563 0.00287 0.00302
F16 -0.01340 0.00826 0.02161
F17 -0.00138 0.00086 0.00129
F18 -0.00135 0.00135 0.00353
F19 0.00127 -0.00165 0.00284
F20 0.00064 0.00143 0.00216
F21 0.00272 -0.00227 0.00516
F22 -0.00031 -0.00005 0.00240
F23 -0.00143 0.00065 0.00334
F24 0.00007 0.00081 -0.00190
F25 -0.00275 0.00742 -0.00324
F26 -0.00170 -0.00319 -0.00387
F27 -0.00835 -0.00759 0.00787
F28 0.00193 -0.00307 -0.00117
F29 -0.00143 0.00215 -0.00274
F30 0.00031 -0.00241 -0.00642
F31 -0.00111 -0.00066 -0.00628
F32 -0.00239 0.00026 0.00679
F33 -0.00084 -0.00084 0.00196
F34 0.00114 -0.00081 -0.00087
F35 0.00086 -0.00115 0.00238
F36 -0.00076 -0.00007 0.00107
F37 -0.00021 -0.00093 0.00140
F38 0.00549 0.00175 -0.00389
F39 -0.00025 0.00943 -0.00616
F40 0.00957 0.00466 0.00518
F41 -0.00047 -0.00055 0.00169
F42 0.00171 0.00156 0.00227
F43 0.00040 0.00023 0.00333
F44 0.00001 -0.00332 0.00403
F45 -0.00116 0.00005 0.00090
F46 -0.00070 -0.00011 0.00417
Zr1 0.00038 -0.00098 -0.00916
Zr2 -0.00089 0.00183 -0.00885
In1 -0.00551 0.00825 0.01737
In2 0.00280 0.00036 -0.00745
In3 -0.00278 -0.00572 -0.00813
In4 -0.00006 -0.00435 0.00970
In5 -0.00001 -0.00001 -0.00584
In6 0.00092 0.00642 -0.00287
Ta1 -0.01189 0.03771 0.09543
Ta2 -0.00367 0.00006 -0.01233
Ta3 0.00047 -0.00821 0.01635
Ta4 -0.00424 -0.00559 -0.00944

F2 moved by -0.00244 -0.00237 -0.01461
F1 0.00475 -0.01791 0.01423
F2 -0.06385 0.06488 0.16360
F3 -0.00216 -0.00750 -0.00874
F4 -0.00122 -0.00229 0.00235
F5 -0.00217 -0.00238 -0.00092
F6 0.02081 0.00998 0.01839
F7 0.00228 0.01933 -0.02975
F8 -0.01978 -0.02414 -0.01816
F9 -0.00382 0.00110 0.00461
F10 -0.00056 0.00264 -0.00329
F11 -0.00015 0.00010 -0.00147
F12 -0.00107 -0.00221 -0.00383
F13 -0.00072 0.00143 -0.00117
F14 -0.00067 0.00048 -0.00175
F15 0.00472 0.00378 0.00024
F16 0.01517 -0.01048 -0.03104
F17 0.00206 -0.00124 -0.00573
F18 0.00134 -0.00160 -0.00136
F19 0.00162 0.00105 -0.00356
F20 -0.00076 -0.00114 -0.00226
F21 0.00051 0.00218 -0.00136
F22 -0.00297 -0.00140 -0.00328
F23 0.00002 -0.00056 -0.00211
F24 -0.00112 -0.00076 0.00285
F25 0.00003 0.00050 0.00032
F26 0.00086 -0.00017 0.00075
F27 0.00719 0.00912 -0.00787
F28 -0.00042 0.00486 0.00139
F29 -0.00089 -0.00019 0.00169
F30 0.00014 -0.00043 -0.00079
F31 0.00021 -0.00326 0.00312
F32 0.00059 0.00151 0.00145
F33 -0.00141 0.00411 -0.00368
F34 0.00340 -0.00263 -0.00534
F35 0.00007 0.00009 -0.00162
F36 -0.00007 -0.00062 -0.00164
F37 -0.00038 0.00247 -0.00300
F38 0.00360 0.00150 -0.00057
F39 0.00149 -0.00956 0.00920
F40 0.00759 0.00196 0.00274
F41 0.00151 -0.00082 -0.00294
F42 0.00008 0.00041 -0.00097
F43 -0.00169 -0.00026 -0.00106
F44 0.00008 -0.00328 0.00333
F45 -0.00340 -0.00167 -0.00267
F46 0.00040 -0.00045 0.00005
Zr1 -0.00090 0.00096 0.00615
Zr2 -0.00027 0.00003 0.01129
In1 0.00454 -0.00542 -0.02048
In2 0.00162 0.00193 0.00780
In3 0.00379 0.00782 0.00406
In4 0.00258 0.00235 -0.01161
In5 -0.00075 -0.00113 0.00592
In6 0.00042 -0.00869 0.00600
Ta1 0.02541 -0.03099 -0.09253
Ta2 -0.00240 -0.00814 0.01349
Ta3 -0.00201 0.00356 -0.01351
Ta4 -0.00333 0.00117 0.00506

F3 moved by 0.01500 0.00000 -0.00001
F1 0.00166 -0.00454 0.00369
F2 -0.00547 0.00289 0.00581
F3 -0.13506 -0.06823 -0.07313
F4 0.00027 0.00912 -0.00475
F5 0.03641 -0.00694 -0.01490
F6 0.00762 0.00267 0.00508
F7 -0.00351 0.00822 -0.00647
F8 -0.01430 -0.00749 -0.00220
F9 -0.00490 0.00269 0.00727
F10 -0.00060 0.00131 -0.00050
F11 -0.00053 0.00055 -0.00129
F12 0.00054 -0.00191 -0.00079
F13 -0.00216 0.00090 0.00184
F14 -0.00030 0.00020 0.00035
F15 0.00534 0.00342 0.00201
F16 0.00049 -0.00078 -0.00395
F17 -0.00017 0.00015 -0.00118
F18 -0.00561 0.00591 0.00861
F19 0.00982 -0.01038 0.01082
F20 0.00256 -0.00176 -0.00259
F21 0.00179 -0.00037 0.00252
F22 -0.00120 -0.00047 0.00037
F23 -0.00085 0.00013 0.00139
F24 0.00043 -0.00068 -0.00030
F25 -0.00113 0.00344 -0.00124
F26 0.00019 -0.00045 -0.00189
F27 0.00556 0.01800 -0.00224
F28 -0.00004 0.00230 -0.00022
F29 -0.00178 0.00036 -0.00138
F30 0.00021 -0.00130 -0.00268
F31 -0.00028 -0.00316 -0.00089
F32 -0.00132 0.00106 0.00510
F33 -0.00107 0.00115 -0.00008
F34 0.00188 -0.00143 -0.00233
F35 0.00039 -0.00078 0.00131
F36 -0.00060 0.00014 -0.00020
F37 -0.00021 0.00003 -0.00032
F38 0.00434 0.00127 -0.00164
F39 -0.00333 -0.00522 0.00505
F40 0.00880 0.00342 0.00434
F41 0.00195 -0.00224 -0.00259
F42 0.00108 0.00147 0.00117
F43 -0.00208 -0.00088 -0.00057
F44 0.00011 -0.00366 0.00416
F45 -0.00191 -0.00054 -0.00024
F46 -0.00040 -0.00007 0.00285
Zr1 0.00343 -0.00239 -0.00257
Zr2 0.00173 0.00751 -0.00289
In1 0.01917 0.01335 0.03535
In2 0.00247 0.00134 -0.00220
In3 0.06923 0.04914 0.03529
In4 -0.00015 -0.00355 0.00328
In5 -0.00029 -0.00092 -0.00178
In6 0.00157 -0.00649 0.00795
Ta1 0.00897 -0.00070 -0.00558
Ta2 -0.00309 -0.00410 -0.00304
Ta3 -0.00182 0.00130 -0.00175
Ta4 -0.00384 -0.00202 -0.00519

F3 moved by -0.01500 0.00000 0.00001
F1 0.00160 -0.00633 0.00436
F2 0.00249 -0.00246 0.00102
F3 0.13993 0.07273 0.07605
F4 -0.00208 -0.00973 0.00690
F5 -0.03674 0.00722 0.01336
F6 0.00530 0.00155 0.00272
F7 -0.00358 0.00848 -0.00763
F8 -0.01494 -0.00824 -0.00286
F9 -0.00429 0.00233 0.00582
F10 -0.00060 0.00244 -0.00209
F11 -0.00024 -0.00228 0.00096
F12 -0.00028 -0.00145 -0.00260
F13 -0.00001 0.00212 0.00002
F14 -0.00086 -0.00004 -0.00052
F15 0.00501 0.00323 0.00123
F16 0.00152 -0.00163 -0.00620
F17 0.00087 -0.00053 -0.00329
F18 0.00568 -0.00620 -0.00650
F19 -0.00706 0.01004 -0.01185
F20 -0.00265 0.00201 0.00244
F21 0.00143 0.00031 0.00125
F22 -0.00209 -0.00098 -0.00128
F23 -0.00054 -0.00005 -0.00018
F24 -0.00148 0.00071 0.00128
F25 -0.00157 0.00446 -0.00166
F26 -0.00102 -0.00290 -0.00122
F27 -0.00681 -0.01623 0.00224
F28 0.00155 -0.00053 0.00043
F29 -0.00054 0.00160 0.00035
F30 0.00024 -0.00154 -0.00449
F31 -0.00063 -0.00087 -0.00220
F32 -0.00047 0.00072 0.00313
F33 -0.00118 0.00214 -0.00166
F34 0.00267 -0.00202 -0.00390
F35 0.00053 -0.00027 -0.00057
F36 -0.00023 -0.00083 -0.00038
F37 -0.00037 0.00152 -0.00130
F38 0.00474 0.00198 -0.00281
F39 0.00453 0.00511 -0.00221
F40 0.00835 0.00318 0.00357
F41 -0.00091 0.00087 0.00133
F42 0.00071 0.00050 0.00012
F43 0.00079 0.00084 0.00283
F44 -0.00002 -0.00294 0.00320
F45 -0.00267 -0.00109 -0.00155
F46 0.00010 -0.00049 0.00135
Zr1 -0.00392 0.00236 -0.00038
Zr2 -0.00297 -0.00569 0.00544
In1 -0.01988 -0.00968 -0.03633
In2 0.00197 0.00095 0.00260
In3 -0.07384 -0.05154 -0.04227
In4 0.00267 0.00155 -0.00523
In5 -0.00048 -0.00022 0.00191
In6 -0.00020 0.00421 -0.00476
Ta1 0.00884 0.00385 0.00238
Ta2 -0.00297 -0.00404 0.00429
Ta3 0.00033 -0.00584 0.00448
Ta4 -0.00372 -0.00234 0.00087

F3 moved by 0.00078 0.01498 -0.00002
F1 0.00154 -0.00357 0.00361
F2 -0.00560 0.00445 0.01162
F3 -0.07625 -0.07447 -0.03732
F4 0.00263 0.01145 -0.00522
F5 0.00973 -0.00839 -0.00895
F6 0.00711 0.00222 0.00537
F7 -0.00343 0.00754 -0.00600
F8 -0.01414 -0.00713 -0.00186
F9 -0.00474 0.00273 0.00688
F10 -0.00060 0.00182 -0.00117
F11 -0.00039 0.00224 -0.00147
F12 -0.00025 -0.00219 -0.00214
F13 -0.00087 -0.00031 -0.00040
F14 -0.00058 -0.00127 0.00099
F15 0.00523 0.00325 0.00191
F16 0.00013 -0.00051 -0.00332
F17 0.00000 -0.00014 -0.00152
F18 -0.00423 0.00604 0.01075
F19 0.00131 -0.00708 0.00057
F20 -0.00153 0.00160 0.00265
F21 0.00181 -0.00044 0.00247
F22 -0.00140 -0.00073 0.00009
F23 -0.00052 -0.00018 0.00026
F24 0.00006 -0.00001 -0.00060
F25 -0.00163 0.00474 -0.00174
F26 0.00072 0.00116 -0.00117
F27 0.01009 0.01826 0.00052
F28 -0.00045 0.00441 0.00072
F29 -0.00149 0.00147 -0.00133
F30 0.00012 -0.00174 -0.00384
F31 -0.00106 -0.00392 -0.00147
F32 -0.00120 0.00086 0.00478
F33 -0.00108 0.00112 -0.00015
F34 0.00206 -0.00139 -0.00269
F35 0.00044 -0.00163 0.00175
F36 -0.00099 0.00096 0.00045
F37 -0.00035 0.00180 -0.00151
F38 0.00474 0.00172 -0.00258
F39 -0.00108 -0.00034 -0.00848
F40 0.00873 0.00350 0.00413
F41 0.00126 -0.00079 -0.00251
F42 0.00146 0.00211 0.00153
F43 -0.00161 0.00053 -0.00127
F44 0.00004 -0.00328 0.00377
F45 -0.00206 -0.00051 -0.00056
F46 -0.00051 -0.00002 0.00310
Zr1 0.00316 -0.00436 -0.00810
Zr2 0.00147 0.00332 0.00610
In1 0.00626 0.01910 0.01318
In2 0.00207 0.00315 -0.00058
In3 0.05199 0.04631 0.02250
In4 -0.00048 -0.00857 0.00318
In5 -0.00035 -0.00209 -0.00155
In6 0.00062 -0.01280 0.00691
Ta1 0.01058 -0.00181 -0.00926
Ta2 -0.00308 -0.00326 -0.00211
Ta3 0.00039 -0.00201 0.00438
Ta4 -0.00382 -0.00293 -0.00331

F3 moved by -0.00078 -0.01498 0.00002
F1 0.00172 -0.00730 0.00445
F2 0.00259 -0.00397 -0.00466
F3 0.07866 0.07612 0.04038
F4 -0.00455 -0.01214 0.00739
F5 -0.01001 0.00879 0.00701
F6 0.00579 0.00197 0.00241
F7 -0.00366 0.00915 -0.00810
F8 -0.01510 -0.00861 -0.00319
F9 -0.00446 0.00229 0.00621
F10 -0.00060 0.00192 -0.00142
F11 -0.00038 -0.00397 0.00113
F12 0.00051 -0.00117 -0.00124
F13 -0.00131 0.00333 0.00224
F14 -0.00058 0.00145 -0.00115
F15 0.00511 0.00340 0.00134
F16 0.00187 -0.00190 -0.00682
F17 0.00069 -0.00025 -0.00295
F18 0.00427 -0.00636 -0.00873
F19 0.00158 0.00647 -0.00126
F20 0.00146 -0.00131 -0.00277
F21 0.00142 0.00037 0.00130
F22 -0.00189 -0.00072 -0.00099
F23 -0.00088 0.00026 0.00095
F24 -0.00112 0.00006 0.00158
F25 -0.00107 0.00316 -0.00115
F26 -0.00156 -0.00451 -0.00195
F27 -0.01099 -0.01639 -0.00041
F28 0.00195 -0.00263 -0.00051
F29 -0.00083 0.00050 0.00031
F30 0.00033 -0.00109 -0.00334
F31 0.00017 -0.00008 -0.00166
F32 -0.00059 0.00092 0.00345
F33 -0.00117 0.00217 -0.00160
F34 0.00249 -0.00207 -0.00354
F35 0.00049 0.00059 -0.00101
F36 0.00017 -0.00165 -0.00103
F37 -0.00023 -0.00026 -0.00010
F38 0.00434 0.00152 -0.00187
F39 0.00233 0.00021 0.01157
F40 0.00842 0.00311 0.00378
F41 -0.00021 -0.00060 0.00122
F42 0.00032 -0.00015 -0.00024
F43 0.00030 -0.00057 0.00348
F44 0.00005 -0.00332 0.00359
F45 -0.00251 -0.00112 -0.00122
F46 0.00021 -0.00055 0.00110
Zr1 -0.00371 0.00432 0.00517
Zr2 -0.00262 -0.00139 -0.00359
In1 -0.00764 -0.01614 -0.01615
In2 0.00235 -0.00086 0.00097
In3 -0.05391 -0.04510 -0.02790
In4 0.00303 0.00655 -0.00518
In5 -0.00041 0.00095 0.00168
In6 0.00071 0.01047 -0.00368
Ta1 0.00727 0.00497 0.00601
Ta2 -0.00299 -0.00488 0.00335
Ta3 -0.00191 -0.00258 -0.00165
Ta4 -0.00375 -0.00144 -0.00102

F3 moved by 0.00244 0.00237 0.01461
F1 0.00145 -0.00317 0.00291
F2 -0.00910 0.00985 0.01455
F3 -0.10757 -0.05689 -0.15192
F4 0.00047 0.00848 -0.00780
F5 0.01727 -0.00881 -0.01598
F6 0.00789 0.00363 0.00577
F7 -0.00360 0.00822 -0.00532
F8 -0.01381 -0.00675 -0.00141
F9 -0.00554 0.00301 0.00875
F10 -0.00062 0.00012 0.00111
F11 -0.00033 0.00244 -0.00287
F12 0.00057 -0.00211 0.00002
F13 -0.00013 -0.00217 0.00852
F14 -0.00030 0.00023 0.00160
F15 0.00569 0.00366 0.00279
F16 -0.00058 0.00007 -0.00170
F17 -0.00121 0.00084 0.00093
F18 -0.00573 0.01072 0.01294
F19 0.00926 -0.01083 0.00861
F20 -0.00186 0.00229 -0.00048
F21 0.00214 -0.00101 0.00372
F22 -0.00031 0.00006 0.00200
F23 -0.00083 -0.00021 0.00326
F24 0.00160 -0.00201 -0.00152
F25 -0.00036 0.00180 -0.00069
F26 -0.00053 -0.00077 -0.00371
F27 0.00595 0.01866 -0.00930
F28 0.00066 0.00219 -0.00205
F29 -0.00243 -0.00109 -0.00234
F30 0.00027 -0.00068 -0.00045
F31 0.00036 -0.00407 0.00070
F32 -0.00215 0.00143 0.00698
F33 -0.00097 0.00024 0.00144
F34 0.00107 -0.00087 -0.00074
F35 0.00052 -0.00083 0.00273
F36 -0.00107 0.00110 0.00052
F37 -0.00019 -0.00099 0.00065
F38 0.00388 0.00061 -0.00050
F39 -0.00067 -0.01992 0.02300
F40 0.00926 0.00363 0.00513
F41 0.00278 -0.00336 -0.00441
F42 0.00166 0.00238 0.00216
F43 -0.00272 -0.00249 -0.00175
F44 0.00024 -0.00444 0.00518
F45 -0.00115 -0.00001 0.00109
F46 -0.00087 0.00034 0.00422
Zr1 0.00505 -0.00836 -0.00841
Zr2 -0.00169 0.01412 -0.00499
In1 0.04398 0.02433 0.09557
In2 0.00346 0.00153 -0.00801
In3 0.03970 0.02964 0.03631
In4 0.00039 -0.00270 0.00822
In5 -0.00009 -0.00144 -0.00541
In6 0.00162 -0.00612 0.01472
Ta1 0.01156 -0.00551 -0.01356
Ta2 -0.00323 -0.00438 -0.01017
Ta3 -0.00518 0.00788 -0.00919
Ta4 -0.00396 -0.00152 -0.01144

F3 moved by -0.00244 -0.00237 -0.01461
F1 0.00180 -0.00767 0.00512
F2 0.00590 -0.00916 -0.00744
F3 0.10494 0.05724 0.14633
F4 -0.00227 -0.00888 0.00986
F5 -0.01714 0.00904 0.01378
F6 0.00500 0.00057 0.00200
F7 -0.00350 0.00848 -0.00877
F8 -0.01542 -0.00897 -0.00364
F9 -0.00366 0.00201 0.00435
F10 -0.00058 0.00362 -0.00370
F11 -0.00044 -0.00417 0.00256
F12 -0.00030 -0.00125 -0.00339
F13 -0.00207 0.00527 -0.00688
F14 -0.00086 -0.00006 -0.00175
F15 0.00465 0.00299 0.00047
F16 0.00256 -0.00247 -0.00842
F17 0.00190 -0.00122 -0.00539
F18 0.00576 -0.01115 -0.01094
F19 -0.00653 0.01036 -0.00939
F20 0.00177 -0.00198 0.00044
F21 0.00109 0.00094 0.00006
F22 -0.00298 -0.00151 -0.00289
F23 -0.00058 0.00030 -0.00205
F24 -0.00262 0.00204 0.00244
F25 -0.00233 0.00607 -0.00221
F26 -0.00030 -0.00257 0.00058
F27 -0.00715 -0.01697 0.00909
F28 0.00085 -0.00040 0.00225
F29 0.00009 0.00301 0.00127
F30 0.00018 -0.00215 -0.00670
F31 -0.00124 0.00004 -0.00381
F32 0.00035 0.00035 0.00126
F33 -0.00127 0.00304 -0.00317
F34 0.00347 -0.00258 -0.00548
F35 0.00041 -0.00023 -0.00198
F36 0.00024 -0.00179 -0.00108
F37 -0.00039 0.00253 -0.00225
F38 0.00520 0.00262 -0.00393
F39 0.00180 0.01922 -0.01956
F40 0.00789 0.00298 0.00278
F41 -0.00173 0.00198 0.00315
F42 0.00013 -0.00040 -0.00086
F43 0.00143 0.00245 0.00401
F44 -0.00015 -0.00217 0.00219
F45 -0.00342 -0.00161 -0.00286
F46 0.00056 -0.00090 -0.00001
Zr1 -0.00562 0.00835 0.00539
Zr2 0.00055 -0.01229 0.00742
In1 -0.04017 -0.01884 -0.09033
In2 0.00095 0.00076 0.00840
In3 -0.04147 -0.02931 -0.04076
In4 0.00213 0.00065 -0.01005
In5 -0.00067 0.00030 0.00550
In6 -0.00026 0.00385 -0.01153
Ta1 0.00634 0.00858 0.01025
Ta2 -0.00283 -0.00375 0.01138
Ta3 0.00359 -0.01232 0.01185
Ta4 -0.00361 -0.00285 0.00707

F4 moved by 0.01500 0.00000 -0.00001
F1 0.00153 -0.00470 0.00351
F2 -0.00180 0.00065 0.00374
F3 0.00109 0.00395 0.00163
F4 -0.05107 -0.00873 0.02752
F5 0.00225 -0.00500 -0.00311
F6 0.00643 0.00209 0.00377
F7 -0.00363 0.00857 -0.00709
F8 -0.01469 -0.00784 -0.00256
F9 -0.00456 0.00249 0.00646
F10 -0.00060 0.00192 -0.00137
F11 0.00168 -0.00211 -0.00195
F12 0.00013 -0.00169 -0.00171
F13 -0.00115 0.00176 0.00076
F14 -0.00052 0.00001 0.00030
F15 0.00516 0.00332 0.00159
F16 0.00100 -0.00117 -0.00515
F17 0.00038 -0.00021 -0.00230
F18 0.00078 0.00107 -0.00464
F19 0.00128 -0.00039 -0.00027
F20 0.00781 -0.00139 0.00823
F21 0.00159 0.00001 0.00182
F22 -0.00169 -0.00074 -0.00055
F23 -0.00071 0.00007 0.00055
F24 0.00605 -0.00233 -0.00648
F25 -0.00074 0.00376 -0.00175
F26 0.00699 0.00319 0.00048
F27 -0.00028 0.00127 0.00005
F28 -0.00161 -0.00029 0.00145
F29 -0.00169 -0.00019 0.00295
F30 0.00009 -0.00146 -0.00369
F31 0.00041 -0.00227 -0.00138
F32 -0.00086 0.00087 0.00403
F33 -0.00114 0.00170 -0.00097
F34 0.00233 -0.00178 -0.00322
F35 0.00064 -0.00040 -0.00001
F36 -0.00032 -0.00027 -0.00013
F37 -0.00030 0.00076 -0.00082
F38 0.00472 0.00162 -0.00190
F39 0.00290 0.00275 0.00719
F40 0.00854 0.00329 0.00390
F41 0.00047 -0.00058 -0.00033
F42 0.00098 0.00108 0.00043
F43 -0.00068 -0.00006 0.00118
F44 0.00003 -0.00327 0.00362
F45 -0.00233 -0.00085 -0.00097
F46 -0.00014 -0.00030 0.00206
Zr1 -0.00441 -0.00148 -0.00163
Zr2 -0.00024 0.00074 0.00119
In1 -0.00418 0.00017 -0.00232
In2 0.00203 0.00105 0.00039
In3 0.01218 -0.02863 0.01331
In4 0.02507 0.03628 -0.04395
In5 -0.00027 -0.00048 0.00031
In6 -0.00167 0.00048 -0.00033
Ta1 0.00939 0.00070 -0.00126
Ta2 -0.00300 -0.00410 0.00098
Ta3 -0.00586 -0.00077 0.00023
Ta4 -0.00377 -0.00217 -0.00180

F4 moved by -0.01500 0.00000 0.00001
F1 0.00173 -0.00615 0.00454
F2 -0.00120 -0.00017 0.00316
F3 -0.00127 -0.00312 0.00034
F4 0.04816 0.00911 -0.02625
F5 -0.00244 0.00538 0.00113
F6 0.00647 0.00212 0.00401
F7 -0.00346 0.00813 -0.00700
F8 -0.01455 -0.00789 -0.00249
F9 -0.00463 0.00253 0.00664
F10 -0.00060 0.00182 -0.00122
F11 -0.00242 0.00036 0.00156
F12 0.00013 -0.00167 -0.00167
F13 -0.00104 0.00128 0.00106
F14 -0.00063 0.00017 -0.00046
F15 0.00519 0.00334 0.00166
F16 0.00100 -0.00124 -0.00499
F17 0.00031 -0.00017 -0.00217
F18 -0.00087 -0.00129 0.00684
F19 0.00162 -0.00021 -0.00045
F20 -0.00801 0.00178 -0.00852
F21 0.00164 -0.00008 0.00195
F22 -0.00159 -0.00071 -0.00035
F23 -0.00069 0.00001 0.00066
F24 -0.00712 0.00237 0.00754
F25 -0.00196 0.00412 -0.00115
F26 -0.00787 -0.00665 -0.00359
F27 -0.00098 0.00023 -0.00007
F28 0.00307 0.00213 -0.00123
F29 -0.00069 0.00210 -0.00398
F30 0.00035 -0.00138 -0.00347
F31 -0.00131 -0.00175 -0.00173
F32 -0.00093 0.00091 0.00421
F33 -0.00111 0.00159 -0.00077
F34 0.00222 -0.00167 -0.00300
F35 0.00029 -0.00065 0.00076
F36 -0.00050 -0.00041 -0.00045
F37 -0.00028 0.00078 -0.00080
F38 0.00435 0.00161 -0.00254
F39 -0.00166 -0.00294 -0.00409
F40 0.00861 0.00332 0.00401
F41 0.00058 -0.00081 -0.00094
F42 0.00080 0.00089 0.00086
F43 -0.00062 0.00002 0.00107
F44 0.00006 -0.00334 0.00374
F45 -0.00224 -0.00077 -0.00081
F46 -0.00016 -0.00026 0.00214
Zr1 0.00392 0.00143 -0.00128
Zr2 -0.00092 0.00115 0.00130
In1 0.00276 0.00294 -0.00069
In2 0.00239 0.00124 0.00000
In3 -0.01055 0.03030 -0.01712
In4 -0.02185 -0.03888 0.04264
In5 -0.00048 -0.00066 -0.00019
In6 0.00305 -0.00270 0.00353
Ta1 0.00846 0.00242 -0.00198
Ta2 -0.00307 -0.00404 0.00025
Ta3 0.00434 -0.00373 0.00243
Ta4 -0.00379 -0.00219 -0.00255

F4 moved by 0.00078 0.01498 -0.00002
F1 0.00157 0.00000 -0.00008
F2 -0.00274 0.00299 0.00534
F3 0.00953 0.01203 0.00657
F4 -0.01018 -0.20482 0.13650
F5 -0.01276 0.01297 0.01137
F6 0.00781 0.00422 0.00548
F7 -0.00394 0.00985 -0.00745
F8 -0.01421 -0.00670 -0.00297
F9 -0.00412 0.00227 0.00541
F10 -0.00060 0.00271 -0.00227
F11 -0.00237 -0.00659 0.00664
F12 0.00033 -0.00097 -0.00192
F13 -0.00159 0.00368 -0.00033
F14 -0.00096 0.00060 -0.00168
F15 0.00497 0.00317 0.00119
F16 0.00111 -0.00081 -0.00570
F17 0.00099 -0.00050 -0.00358
F18 0.00958 -0.00601 -0.01473
F19 0.00164 0.00443 -0.00366
F20 -0.01047 -0.00586 -0.00915
F21 0.00137 0.00050 0.00113
F22 -0.00216 -0.00091 -0.00144
F23 -0.00080 0.00040 0.00005
F24 0.00629 -0.00743 -0.00487
F25 -0.00142 0.00241 -0.00284
F26 0.00951 0.00555 0.00271
F27 -0.00091 0.00892 -0.00196
F28 -0.00721 0.02350 0.00548
F29 -0.01044 -0.00466 -0.01301
F30 -0.00004 -0.00214 -0.00531
F31 -0.00050 -0.00513 0.00104
F32 -0.00049 0.00071 0.00321
F33 -0.00117 0.00206 -0.00177
F34 0.00278 -0.00218 -0.00409
F35 0.00059 0.00012 -0.00144
F36 0.00068 -0.00254 -0.00021
F37 -0.00033 0.00114 -0.00087
F38 0.00499 0.00006 -0.00261
F39 0.00463 -0.00201 0.01184
F40 0.00827 0.00320 0.00341
F41 -0.00076 0.00227 0.00233
F42 0.00019 -0.00065 0.00007
F43 0.00108 0.00267 0.00426
F44 -0.00003 -0.00299 0.00307
F45 -0.00279 -0.00126 -0.00172
F46 0.00049 -0.00091 0.00088
Zr1 -0.00372 0.01231 0.00500
Zr2 -0.00124 -0.00793 0.00155
In1 0.00113 -0.00706 -0.01300
In2 0.00196 -0.00061 0.00349
In3 -0.02176 0.10305 -0.05744
In4 0.03239 0.06414 -0.06450
In5 -0.00053 0.00087 0.00197
In6 0.00617 -0.01194 -0.01174
Ta1 0.00892 -0.00773 0.00064
Ta2 -0.00287 -0.00413 0.00470
Ta3 -0.00213 0.01393 0.00509
Ta4 -0.00376 -0.00225 0.00194

F4 moved by -0.00078 -0.01498 0.00002
F1 0.00169 -0.01081 0.00811
F2 -0.00027 -0.00251 0.00160
F3 -0.00944 -0.01097 -0.00450
F4 0.01265 0.20017 -0.13428
F5 0.01227 -0.01241 -0.01308
F6 0.00510 -0.00001 0.00232
F7 -0.00316 0.00684 -0.00664
F8 -0.01502 -0.00903 -0.00208
F9 -0.00507 0.00275 0.00768
F10 -0.00060 0.00104 -0.00033
F11 0.00161 0.00490 -0.00698
F12 -0.00007 -0.00239 -0.00146
F13 -0.00060 -0.00065 0.00214
F14 -0.00020 -0.00044 0.00152
F15 0.00537 0.00348 0.00206
F16 0.00089 -0.00159 -0.00442
F17 -0.00030 0.00011 -0.00089
F18 -0.00950 0.00560 0.01676
F19 0.00127 -0.00507 0.00295
F20 0.01026 0.00600 0.00904
F21 0.00185 -0.00056 0.00264
F22 -0.00113 -0.00054 0.00054
F23 -0.00060 -0.00032 0.00115
F24 -0.00725 0.00746 0.00574
F25 -0.00127 0.00548 -0.00007
F26 -0.01046 -0.00890 -0.00585
F27 -0.00033 -0.00740 0.00193
F28 0.00885 -0.02232 -0.00529
F29 0.00817 0.00667 0.01198
F30 0.00048 -0.00070 -0.00186
F31 -0.00040 0.00107 -0.00413
F32 -0.00130 0.00107 0.00503
F33 -0.00108 0.00123 0.00003
F34 0.00177 -0.00127 -0.00214
F35 0.00034 -0.00118 0.00219
F36 -0.00150 0.00185 -0.00036
F37 -0.00025 0.00042 -0.00075
F38 0.00409 0.00318 -0.00184
F39 -0.00334 0.00174 -0.00868
F40 0.00888 0.00341 0.00449
F41 0.00180 -0.00365 -0.00361
F42 0.00160 0.00262 0.00123
F43 -0.00238 -0.00271 -0.00203
F44 0.00012 -0.00361 0.00429
F45 -0.00178 -0.00037 -0.00007
F46 -0.00079 0.00034 0.00332
Zr1 0.00319 -0.01231 -0.00801
Zr2 0.00009 0.00979 0.00099
In1 -0.00252 0.01023 0.00986
In2 0.00246 0.00291 -0.00308
In3 0.02059 -0.09336 0.04816
In4 -0.03213 -0.06921 0.06749
In5 -0.00023 -0.00202 -0.00185
In6 -0.00490 0.00959 0.01500
Ta1 0.00892 0.01083 -0.00393
Ta2 -0.00320 -0.00399 -0.00346
Ta3 0.00057 -0.01836 -0.00231
Ta4 -0.00380 -0.00213 -0.00626

F4 moved by 0.00244 0.00237 0.01461
F1 0.00161 -0.00821 0.00525
F2 -0.00120 0.00004 0.00251
F3 -0.00408 -0.00311 -0.00497
F4 0.01640 0.09742 -0.12035
F5 0.00143 0.00030 -0.00773
F6 0.00615 0.00180 0.00331
F7 -0.00347 0.00817 -0.00656
F8 -0.01482 -0.00848 -0.00213
F9 -0.00546 0.00286 0.00854
F10 -0.00059 0.00057 0.00040
F11 -0.00161 0.00386 -0.00164
F12 0.00024 -0.00201 -0.00119
F13 -0.00068 -0.00014 0.00143
F14 -0.00064 -0.00168 0.00192
F15 0.00555 0.00363 0.00250
F16 0.00068 -0.00121 -0.00400
F17 -0.00074 0.00035 0.00002
F18 -0.00939 -0.00196 0.01774
F19 0.00133 -0.00226 -0.00012
F20 0.01019 -0.00125 0.00726
F21 0.00199 -0.00081 0.00313
F22 -0.00075 -0.00035 0.00126
F23 -0.00083 -0.00008 0.00158
F24 -0.00914 0.00347 0.00726
F25 -0.00034 0.00325 0.00080
F26 -0.00449 -0.00476 -0.00787
F27 -0.00059 0.00012 -0.00144
F28 0.00368 -0.00335 -0.00744
F29 0.00712 0.00080 0.01152
F30 0.00068 -0.00021 0.00008
F31 0.00072 0.00070 -0.00160
F32 -0.00174 0.00138 0.00609
F33 -0.00104 0.00048 0.00112
F34 0.00115 -0.00074 -0.00093
F35 0.00060 -0.00199 0.00308
F36 -0.00111 0.00114 0.00160
F37 -0.00031 0.00110 -0.00034
F38 0.00376 0.00231 -0.00092
F39 0.00587 0.00867 0.00649
F40 0.00915 0.00351 0.00496
F41 0.00107 -0.00106 -0.00208
F42 0.00202 0.00260 0.00250
F43 -0.00123 -0.00044 -0.00031
F44 0.00022 -0.00417 0.00504
F45 -0.00122 0.00008 0.00090
F46 -0.00085 0.00018 0.00450
Zr1 0.00314 -0.00513 -0.01296
Zr2 -0.00061 0.00378 0.00069
In1 -0.00207 -0.00149 0.00712
In2 0.00252 0.00342 -0.00443
In3 0.00933 -0.03203 0.02923
In4 -0.02760 -0.05206 0.06628
In5 -0.00009 -0.00261 -0.00566
In6 0.00009 -0.00299 0.01163
Ta1 0.00908 0.00470 -0.00402
Ta2 -0.00323 -0.00410 -0.00715
Ta3 -0.00198 -0.01009 -0.01167
Ta4 -0.00387 -0.00193 -0.01022

F4 moved by -0.00244 -0.00237 -0.01461
F1 0.00165 -0.00264 0.00277
F2 -0.00180 0.00043 0.00438
F3 0.00391 0.00388 0.00695
F4 -0.01689 -0.09662 0.12095
F5 -0.00162 -0.00001 0.00570
F6 0.00675 0.00241 0.00446
F7 -0.00363 0.00854 -0.00754
F8 -0.01443 -0.00726 -0.00293
F9 -0.00374 0.00216 0.00456
F10 -0.00061 0.00317 -0.00298
F11 0.00087 -0.00562 0.00131
F12 0.00003 -0.00135 -0.00218
F13 -0.00151 0.00319 0.00039
F14 -0.00052 0.00186 -0.00208
F15 0.00479 0.00302 0.00075
F16 0.00133 -0.00120 -0.00614
F17 0.00143 -0.00073 -0.00448
F18 0.00958 0.00187 -0.01597
F19 0.00157 0.00164 -0.00058
F20 -0.01048 0.00161 -0.00741
F21 0.00124 0.00075 0.00065
F22 -0.00254 -0.00110 -0.00215
F23 -0.00057 0.00016 -0.00037
F24 0.00798 -0.00340 -0.00624
F25 -0.00235 0.00464 -0.00368
F26 0.00367 0.00143 0.00474
F27 -0.00067 0.00138 0.00141
F28 -0.00217 0.00518 0.00762
F29 -0.00928 0.00107 -0.01230
F30 -0.00023 -0.00262 -0.00723
F31 -0.00160 -0.00470 -0.00151
F32 -0.00005 0.00040 0.00214
F33 -0.00120 0.00281 -0.00285
F34 0.00340 -0.00271 -0.00529
F35 0.00033 0.00095 -0.00234
F36 0.00028 -0.00184 -0.00218
F37 -0.00028 0.00042 -0.00126
F38 0.00532 0.00094 -0.00351
F39 -0.00445 -0.00865 -0.00326
F40 0.00800 0.00310 0.00295
F41 -0.00003 -0.00032 0.00082
F42 -0.00023 -0.00064 -0.00121
F43 -0.00006 0.00041 0.00257
F44 -0.00013 -0.00244 0.00233
F45 -0.00335 -0.00170 -0.00267
F46 0.00054 -0.00074 -0.00030
Zr1 -0.00368 0.00512 0.01001
Zr2 -0.00054 -0.00190 0.00176
In1 0.00063 0.00462 -0.01004
In2 0.00191 -0.00114 0.00481
In3 -0.00842 0.03518 -0.03317
In4 0.02861 0.04733 -0.06678
In5 -0.00068 0.00148 0.00578
In6 0.00127 0.00070 -0.00850
Ta1 0.00878 -0.00156 0.00081
Ta2 -0.00283 -0.00404 0.00838
Ta3 0.00041 0.00552 0.01431
Ta4 -0.00369 -0.00243 0.00586

F5 moved by 0.01500 0.00000 -0.00001
F1 0.00144 -0.00646 0.00476
F2 -0.00008 0.00148 0.00509
F3 0.03660 0.00844 0.01105
F4 0.00141 -0.01296 0.00427
F5 -0.16569 0.07732 0.08961
F6 0.00231 -0.00152 -0.00005
F7 -0.00359 0.00825 -0.00722
F8 -0.01505 -0.00827 -0.00248
F9 -0.00432 0.00238 0.00591
F10 -0.00060 0.00238 -0.00201
F11 -0.00037 -0.00202 0.00032
F12 -0.00014 -0.00155 -0.00229
F13 -0.00087 0.00189 0.00042
F14 -0.00076 0.00027 -0.00081
F15 0.00503 0.00322 0.00126
F16 0.00110 -0.00147 -0.00566
F17 0.00085 -0.00051 -0.00325
F18 0.00110 -0.00060 0.00001
F19 0.00089 0.00560 -0.00630
F20 -0.00449 -0.00167 -0.00199
F21 0.00148 0.00022 0.00136
F22 -0.00206 -0.00097 -0.00120
F23 -0.00055 -0.00004 -0.00005
F24 -0.00248 0.00285 0.00092
F25 -0.00158 0.00457 -0.00171
F26 -0.00097 -0.00274 -0.00117
F27 0.00034 -0.01183 0.00738
F28 0.00156 -0.00060 0.00031
F29 -0.00018 0.00187 0.00103
F30 0.00068 -0.00080 -0.00474
F31 0.00190 0.00444 -0.00948
F32 -0.00045 0.00066 0.00308
F33 -0.00116 0.00213 -0.00165
F34 0.00266 -0.00201 -0.00387
F35 0.00034 -0.00027 -0.00036
F36 -0.00020 -0.00076 -0.00075
F37 -0.00036 0.00126 -0.00125
F38 0.00499 0.00189 -0.00262
F39 0.01173 0.00303 0.00184
F40 0.00837 0.00322 0.00361
F41 -0.00045 0.00014 0.00064
F42 0.00053 0.00052 0.00010
F43 0.00016 0.00050 0.00214
F44 -0.00003 -0.00290 0.00319
F45 -0.00265 -0.00107 -0.00153
F46 0.00010 -0.00046 0.00133
Zr1 -0.00055 0.00196 0.00185
Zr2 -0.00170 -0.00271 0.00365
In1 0.10170 -0.05485 -0.05478
In2 0.00212 0.00087 0.00240
In3 0.01746 -0.01535 -0.03858
In4 0.00345 0.00277 -0.00699
In5 -0.00051 -0.00024 0.00196
In6 -0.00016 0.00292 -0.00278
Ta1 0.01192 0.00353 -0.00098
Ta2 -0.00309 -0.00386 0.00412
Ta3 -0.00341 -0.00960 0.00229
Ta4 -0.00371 -0.00245 0.00066

F5 moved by -0.01500 0.00000 0.00001
F1 0.00181 -0.00440 0.00329
F2 -0.00287 -0.00101 0.00182
F3 -0.03659 -0.00754 -0.00950
F4 -0.00329 0.01236 -0.00219
F5 0.17281 -0.08138 -0.09420
F6 0.01065 0.00576 0.00786
F7 -0.00350 0.00845 -0.00687
F8 -0.01418 -0.00746 -0.00257
F9 -0.00488 0.00264 0.00719
F10 -0.00060 0.00136 -0.00057
F11 -0.00040 0.00031 -0.00066
F12 0.00041 -0.00181 -0.00108
F13 -0.00132 0.00115 0.00140
F14 -0.00040 -0.00010 0.00066
F15 0.00532 0.00344 0.00200
F16 0.00089 -0.00094 -0.00447
F17 -0.00016 0.00013 -0.00121
F18 -0.00111 0.00036 0.00215
F19 0.00194 -0.00622 0.00564
F20 0.00442 0.00201 0.00196
F21 0.00175 -0.00028 0.00242
F22 -0.00123 -0.00048 0.00031
F23 -0.00086 0.00012 0.00127
F24 0.00150 -0.00279 -0.00001
F25 -0.00110 0.00330 -0.00119
F26 0.00014 -0.00060 -0.00196
F27 -0.00152 0.01349 -0.00751
F28 -0.00005 0.00238 -0.00011
F29 -0.00216 0.00005 -0.00209
F30 -0.00024 -0.00203 -0.00241
F31 -0.00274 -0.00852 0.00650
F32 -0.00134 0.00112 0.00517
F33 -0.00108 0.00115 -0.00008
F34 0.00188 -0.00144 -0.00234
F35 0.00059 -0.00078 0.00111
F36 -0.00064 0.00008 0.00017
F37 -0.00023 0.00028 -0.00036
F38 0.00408 0.00134 -0.00181
F39 -0.01042 -0.00350 0.00146
F40 0.00878 0.00339 0.00430
F41 0.00150 -0.00153 -0.00191
F42 0.00126 0.00146 0.00120
F43 -0.00146 -0.00054 0.00010
F44 0.00012 -0.00371 0.00418
F45 -0.00192 -0.00054 -0.00024
F46 -0.00040 -0.00010 0.00289
Zr1 0.00000 -0.00201 -0.00486
Zr2 0.00057 0.00460 -0.00117
In1 -0.11128 0.06312 0.05618
In2 0.00231 0.00143 -0.00203
In3 -0.01606 0.01677 0.03289
In4 -0.00089 -0.00480 0.00510
In5 -0.00024 -0.00090 -0.00187
In6 0.00150 -0.00522 0.00600
Ta1 0.00595 -0.00041 -0.00227
Ta2 -0.00297 -0.00428 -0.00292
Ta3 0.00180 0.00519 0.00032
Ta4 -0.00385 -0.00191 -0.00504

F5 moved by 0.00078 0.01498 -0.00002
F1 0.00171 -0.00240 0.00281
F2 -0.00064 0.00132 0.00587
F3 -0.00522 -0.00741 -0.00508
F4 -0.00590 0.01194 0.00010
F5 0.07062 -0.06638 -0.04831
F6 0.00980 0.00679 0.01029
F7 -0.00327 0.00773 -0.00612
F8 -0.01374 -0.00672 -0.00205
F9 -0.00471 0.00273 0.00681
F10 -0.00060 0.00185 -0.00115
F11 -0.00024 0.00118 -0.00064
F12 -0.00013 -0.00197 -0.00197
F13 -0.00070 0.00069 0.00074
F14 -0.00063 -0.00104 0.00098
F15 0.00522 0.00323 0.00190
F16 0.00051 -0.00047 -0.00351
F17 -0.00001 -0.00008 -0.00151
F18 -0.00061 -0.00008 0.00225
F19 0.00242 -0.00323 -0.00253
F20 0.00456 0.00382 0.00864
F21 0.00180 -0.00039 0.00247
F22 -0.00139 -0.00067 0.00007
F23 -0.00060 -0.00010 0.00052
F24 0.00304 0.00571 -0.00681
F25 -0.00114 0.00452 -0.00242
F26 0.00084 0.00135 -0.00088
F27 -0.00625 0.01676 -0.00735
F28 -0.00059 0.00408 0.00063
F29 -0.00151 0.00129 -0.00170
F30 -0.00016 -0.00208 -0.00404
F31 -0.00130 -0.00735 0.00062
F32 -0.00124 0.00086 0.00486
F33 -0.00108 0.00110 -0.00020
F34 0.00208 -0.00147 -0.00274
F35 0.00065 -0.00122 0.00119
F36 -0.00087 0.00046 0.00050
F37 -0.00033 0.00149 -0.00121
F38 0.00468 0.00150 -0.00252
F39 -0.00169 -0.00305 0.00000
F40 0.00871 0.00350 0.00409
F41 0.00127 -0.00062 -0.00209
F42 0.00152 0.00180 0.00132
F43 -0.00130 -0.00004 -0.00012
F44 0.00004 -0.00330 0.00374
F45 -0.00209 -0.00058 -0.00060
F46 -0.00045 -0.00012 0.00292
Zr1 -0.00128 -0.00244 -0.00751
Zr2 -0.00069 0.00193 0.00362
In1 -0.04975 0.03393 0.02148
In2 0.00212 0.00233 -0.00080
In3 -0.01068 0.02091 0.02405
In4 0.00115 -0.01191 0.00342
In5 -0.00031 -0.00147 -0.00135
In6 0.00162 -0.01008 0.00609
Ta1 0.00586 -0.00422 -0.00866
Ta2 -0.00300 -0.00335 -0.00214
Ta3 -0.00231 0.00225 0.00716
Ta4 -0.00381 -0.00286 -0.00313

F5 moved by -0.00078 -0.01498 0.00002
F1 0.00155 -0.00847 0.00525
F2 -0.00233 -0.00085 0.00105
F3 0.00508 0.00820 0.00709
F4 0.00422 -0.01263 0.00190
F5 -0.06982 0.06679 0.04604
F6 0.00312 -0.00252 -0.00242
F7 -0.00382 0.00895 -0.00797
F8 -0.01549 -0.00901 -0.00300
F9 -0.00449 0.00229 0.00629
F10 -0.00059 0.00189 -0.00144
F11 -0.00052 -0.00290 0.00029
F12 0.00039 -0.00139 -0.00140
F13 -0.00149 0.00235 0.00108
F14 -0.00052 0.00122 -0.00114
F15 0.00513 0.00342 0.00135
F16 0.00149 -0.00194 -0.00662
F17 0.00070 -0.00031 -0.00295
F18 0.00060 -0.00015 -0.00008
F19 0.00047 0.00257 0.00184
F20 -0.00471 -0.00353 -0.00881
F21 0.00143 0.00032 0.00130
F22 -0.00189 -0.00078 -0.00096
F23 -0.00080 0.00018 0.00069
F24 -0.00417 -0.00586 0.00798
F25 -0.00157 0.00337 -0.00047
F26 -0.00167 -0.00470 -0.00225
F27 0.00482 -0.01497 0.00722
F28 0.00210 -0.00230 -0.00043
F29 -0.00081 0.00067 0.00067
F30 0.00061 -0.00075 -0.00312
F31 0.00044 0.00336 -0.00377
F32 -0.00056 0.00092 0.00337
F33 -0.00116 0.00218 -0.00154
F34 0.00246 -0.00198 -0.00349
F35 0.00028 0.00018 -0.00044
F36 0.00004 -0.00115 -0.00108
F37 -0.00026 0.00005 -0.00040
F38 0.00440 0.00174 -0.00192
F39 0.00295 0.00290 0.00301
F40 0.00844 0.00311 0.00382
F41 -0.00022 -0.00078 0.00080
F42 0.00026 0.00017 -0.00003
F43 -0.00001 -0.00001 0.00235
F44 0.00005 -0.00330 0.00363
F45 -0.00247 -0.00104 -0.00117
F46 0.00015 -0.00045 0.00129
Zr1 0.00076 0.00238 0.00456
Zr2 -0.00045 0.00000 -0.00115
In1 0.04715 -0.03110 -0.02391
In2 0.00231 -0.00004 0.00118
In3 0.01187 -0.01853 -0.02837
In4 0.00137 0.00994 -0.00538
In5 -0.00045 0.00033 0.00146
In6 -0.00028 0.00778 -0.00284
Ta1 0.01196 0.00735 0.00537
Ta2 -0.00306 -0.00479 0.00335
Ta3 0.00080 -0.00686 -0.00448
Ta4 -0.00375 -0.00151 -0.00123

F5 moved by 0.00244 0.00237 0.01461
F1 0.00179 -0.00284 0.00215
F2 0.00022 0.00191 0.00359
F3 -0.00896 -0.00662 -0.00972
F4 -0.00342 0.01173 -0.00688
F5 0.07259 -0.04777 -0.12676
F6 0.01026 0.00905 0.01033
F7 -0.00344 0.00907 -0.00608
F8 -0.01358 -0.00663 -0.00205
F9 -0.00538 0.00291 0.00837
F10 -0.00060 0.00048 0.00069
F11 0.00004 0.00174 -0.00153
F12 0.00090 -0.00187 -0.00008
F13 -0.00155 0.00081 0.00230
F14 -0.00023 -0.00056 0.00210
F15 0.00560 0.00360 0.00264
F16 0.00038 -0.00028 -0.00293
F17 -0.00102 0.00068 0.00053
F18 -0.00114 0.00111 0.00278
F19 -0.00087 -0.01213 0.01304
F20 0.00790 0.00895 0.01208
F21 0.00202 -0.00078 0.00340
F22 -0.00052 -0.00006 0.00159
F23 -0.00117 0.00030 0.00250
F24 0.00056 -0.00568 -0.00110
F25 -0.00063 0.00240 -0.00068
F26 -0.00084 -0.00137 -0.00386
F27 -0.00103 0.00591 -0.00783
F28 0.00095 0.00185 -0.00180
F29 -0.00280 -0.00086 -0.00331
F30 -0.00010 -0.00192 -0.00074
F31 -0.00683 -0.00992 0.00962
F32 -0.00206 0.00144 0.00680
F33 -0.00102 0.00029 0.00124
F34 0.00119 -0.00093 -0.00098
F35 0.00092 -0.00120 0.00218
F36 -0.00116 0.00083 0.00105
F37 -0.00013 -0.00066 0.00061
F38 0.00433 0.00092 -0.00168
F39 0.00127 -0.00471 0.00188
F40 0.00915 0.00358 0.00493
F41 0.00167 -0.00233 -0.00241
F42 0.00201 0.00229 0.00212
F43 -0.00176 -0.00105 -0.00039
F44 0.00023 -0.00436 0.00502
F45 -0.00126 -0.00008 0.00089
F46 -0.00083 0.00019 0.00416
Zr1 -0.00200 -0.00552 -0.01138
Zr2 0.00163 0.00852 -0.00512
In1 -0.02845 0.01706 0.02687
In2 0.00245 0.00170 -0.00588
In3 -0.03533 0.03092 0.08294
In4 -0.00068 -0.00260 0.01058
In5 -0.00001 -0.00124 -0.00514
In6 0.00072 -0.00370 0.00892
Ta1 0.00471 -0.00706 -0.00820
Ta2 -0.00301 -0.00443 -0.00888
Ta3 0.00227 0.01049 -0.00239
Ta4 -0.00396 -0.00161 -0.01011

F5 moved by -0.00244 -0.00237 -0.01461
F1 0.00147 -0.00801 0.00588
F2 -0.00318 -0.00143 0.00328
F3 0.00894 0.00755 0.01192
F4 0.00160 -0.01231 0.00907
F5 -0.07639 0.05063 0.13060
F6 0.00265 -0.00474 -0.00247
F7 -0.00365 0.00763 -0.00802
F8 -0.01565 -0.00910 -0.00301
F9 -0.00381 0.00211 0.00472
F10 -0.00060 0.00327 -0.00328
F11 -0.00082 -0.00350 0.00122
F12 -0.00064 -0.00148 -0.00330
F13 -0.00063 0.00223 -0.00048
F14 -0.00093 0.00073 -0.00227
F15 0.00475 0.00305 0.00060
F16 0.00162 -0.00213 -0.00721
F17 0.00172 -0.00107 -0.00501
F18 0.00110 -0.00132 -0.00057
F19 0.00379 0.01179 -0.01402
F20 -0.00823 -0.00888 -0.01244
F21 0.00120 0.00072 0.00037
F22 -0.00276 -0.00139 -0.00249
F23 -0.00023 -0.00022 -0.00129
F24 -0.00160 0.00570 0.00201
F25 -0.00207 0.00549 -0.00223
F26 0.00000 -0.00199 0.00073
F27 -0.00017 -0.00456 0.00785
F28 0.00057 -0.00008 0.00201
F29 0.00047 0.00280 0.00225
F30 0.00054 -0.00092 -0.00643
F31 0.00578 0.00582 -0.01252
F32 0.00027 0.00034 0.00143
F33 -0.00123 0.00299 -0.00298
F34 0.00336 -0.00252 -0.00525
F35 0.00001 0.00015 -0.00144
F36 0.00034 -0.00153 -0.00163
F37 -0.00045 0.00221 -0.00223
F38 0.00475 0.00232 -0.00277
F39 0.00004 0.00448 0.00109
F40 0.00799 0.00303 0.00297
F41 -0.00064 0.00097 0.00117
F42 -0.00023 -0.00033 -0.00083
F43 0.00048 0.00102 0.00266
F44 -0.00014 -0.00225 0.00235
F45 -0.00331 -0.00155 -0.00267
F46 0.00053 -0.00075 0.00004
Zr1 0.00152 0.00553 0.00847
Zr2 -0.00282 -0.00670 0.00762
In1 0.02669 -0.01385 -0.03022
In2 0.00198 0.00058 0.00628
In3 0.04031 -0.03141 -0.09258
In4 0.00322 0.00056 -0.01249
In5 -0.00076 0.00010 0.00527
In6 0.00061 0.00148 -0.00581
Ta1 0.01310 0.01014 0.00498
Ta2 -0.00305 -0.00371 0.01013
Ta3 -0.00378 -0.01495 0.00516
Ta4 -0.00360 -0.00275 0.00578

F6 moved by 0.01500 0.00000 -0.00001
F1 0.00357 0.01563 -0.00466
F2 0.04803 -0.01268 -0.01767
F3 0.00109 0.00100 0.00218
F4 -0.00094 0.00112 0.00052
F5 -0.00427 0.00376 0.00306
F6 -0.19345 -0.07219 -0.08969
F7 0.00593 -0.00360 0.00087
F8 0.02898 0.00572 -0.01113
F9 -0.00508 0.00351 0.00776
F10 -0.00063 0.00159 -0.00034
F11 -0.00045 -0.00132 0.00043
F12 0.00073 -0.00140 -0.00064
F13 -0.00132 0.00164 0.00179
F14 -0.00053 -0.00013 0.00072
F15 0.00547 0.00299 0.00236
F16 -0.00591 0.00269 0.00376
F17 -0.00041 0.00021 -0.00062
F18 -0.00059 0.00042 0.00209
F19 0.00116 -0.00100 0.00120
F20 0.00047 0.00084 0.00123
F21 0.00250 -0.00168 0.00400
F22 -0.00106 -0.00051 0.00089
F23 -0.00106 0.00035 0.00191
F24 -0.00118 0.00206 0.00040
F25 -0.00289 0.00729 -0.00281
F26 -0.00156 -0.00264 -0.00301
F27 0.00096 -0.00642 0.01245
F28 0.00223 -0.00016 -0.00162
F29 -0.00012 0.00308 -0.00059
F30 0.00075 -0.00123 -0.00613
F31 0.00342 0.02104 -0.00949
F32 -0.00123 0.00024 0.00439
F33 -0.00094 0.00038 0.00045
F34 0.00170 -0.00122 -0.00202
F35 0.00066 -0.00084 0.00132
F36 -0.00058 -0.00022 0.00035
F37 -0.00026 -0.00003 0.00026
F38 0.00585 0.00161 -0.00309
F39 0.00183 0.00230 -0.00008
F40 0.00910 0.00410 0.00457
F41 -0.00041 -0.00055 0.00082
F42 0.00128 0.00125 0.00141
F43 0.00014 0.00019 0.00237
F44 -0.00005 -0.00296 0.00361
F45 -0.00172 -0.00033 -0.00003
F46 -0.00040 -0.00021 0.00307
Zr1 -0.00009 -0.00038 -0.00514
Zr2 -0.00057 0.00104 -0.00345
In1 -0.01069 -0.00156 -0.00538
In2 0.00247 0.00079 -0.00345
In3 0.00099 -0.00139 -0.00584
In4 0.00089 -0.00661 0.00589
In5 -0.00020 -0.00031 -0.00267
In6 -0.00044 0.00417 -0.00119
Ta1 0.12245 0.05069 0.10746
Ta2 -0.00438 -0.00065 -0.00503
Ta3 -0.00542 -0.01459 0.00793
Ta4 -0.00383 -0.00486 -0.00573

F6 moved by -0.01500 0.00000 0.00001
F1 -0.00052 -0.02640 0.01261
F2 -0.05055 0.01310 0.02411
F3 -0.00123 -0.00020 -0.00020
F4 -0.00090 -0.00160 0.00156
F5 0.00406 -0.00337 -0.00498
F6 0.19608 0.07165 0.09059
F7 -0.01293 0.02004 -0.01478
F8 -0.05763 -0.02114 0.00596
F9 -0.00412 0.00152 0.00535
F10 -0.00057 0.00215 -0.00224
F11 -0.00032 -0.00041 -0.00075
F12 -0.00046 -0.00195 -0.00272
F13 -0.00088 0.00140 0.00004
F14 -0.00062 0.00029 -0.00088
F15 0.00488 0.00366 0.00090
F16 0.00755 -0.00508 -0.01379
F17 0.00110 -0.00059 -0.00384
F18 0.00058 -0.00067 0.00008
F19 0.00172 0.00041 -0.00191
F20 -0.00060 -0.00055 -0.00133
F21 0.00073 0.00159 -0.00020
F22 -0.00222 -0.00094 -0.00177
F23 -0.00034 -0.00027 -0.00069
F24 0.00015 -0.00202 0.00055
F25 0.00018 0.00061 -0.00009
F26 0.00072 -0.00071 -0.00011
F27 -0.00209 0.00799 -0.01253
F28 -0.00073 0.00194 0.00182
F29 -0.00221 -0.00114 -0.00046
F30 -0.00031 -0.00161 -0.00105
F31 -0.00409 -0.02506 0.00644
F32 -0.00055 0.00153 0.00383
F33 -0.00130 0.00289 -0.00218
F34 0.00284 -0.00222 -0.00419
F35 0.00027 -0.00021 -0.00056
F36 -0.00025 -0.00046 -0.00092
F37 -0.00033 0.00157 -0.00187
F38 0.00323 0.00163 -0.00136
F39 -0.00057 -0.00256 0.00314
F40 0.00806 0.00252 0.00334
F41 0.00145 -0.00082 -0.00208
F42 0.00051 0.00072 -0.00011
F43 -0.00143 -0.00022 -0.00011
F44 0.00014 -0.00365 0.00376
F45 -0.00285 -0.00129 -0.00174
F46 0.00010 -0.00035 0.00115
Zr1 -0.00043 0.00035 0.00215
Zr2 -0.00059 0.00083 0.00591
In1 0.00853 0.00412 0.00175
In2 0.00196 0.00150 0.00381
In3 0.00002 0.00346 0.00178
In4 0.00166 0.00462 -0.00779
In5 -0.00055 -0.00083 0.00277
In6 0.00178 -0.00644 0.00435
Ta1 -0.09455 -0.04241 -0.10287
Ta2 -0.00171 -0.00744 0.00622
Ta3 0.00385 0.01005 -0.00521
Ta4 -0.00373 0.00047 0.00134

F6 moved by 0.00078 0.01498 -0.00002
F1 0.01766 0.02563 -0.00347
F2 0.00692 -0.01199 -0.00483
F3 0.00056 0.00054 0.00252
F4 -0.00093 0.00194 0.00036
F5 -0.00393 0.00516 0.00604
F6 -0.07571 -0.09763 -0.04028
F7 -0.00616 -0.00438 -0.00841
F8 -0.00399 0.00461 -0.00419
F9 -0.00500 0.00344 0.00761
F10 -0.00062 0.00174 -0.00068
F11 -0.00038 -0.00059 -0.00030
F12 0.00046 -0.00159 -0.00106
F13 -0.00119 0.00142 0.00155
F14 -0.00051 -0.00005 0.00049
F15 0.00512 0.00289 0.00183
F16 0.00275 0.00064 0.00344
F17 -0.00007 -0.00007 -0.00129
F18 -0.00053 0.00043 0.00194
F19 0.00127 -0.00141 0.00122
F20 0.00056 0.00100 0.00128
F21 0.00232 -0.00167 0.00357
F22 -0.00139 -0.00074 0.00036
F23 -0.00090 0.00019 0.00141
F24 -0.00204 0.00332 0.00138
F25 -0.00349 0.00842 -0.00277
F26 -0.00134 -0.00168 -0.00329
F27 -0.00096 -0.00659 0.00270
F28 0.00207 0.00026 -0.00192
F29 0.00091 0.00485 0.00069
F30 0.00075 -0.00064 -0.00598
F31 0.01291 0.03646 -0.01272
F32 -0.00092 0.00010 0.00391
F33 -0.00101 0.00082 -0.00010
F34 0.00188 -0.00132 -0.00240
F35 0.00058 -0.00074 0.00099
F36 -0.00055 -0.00015 0.00008
F37 -0.00026 0.00029 -0.00022
F38 0.00565 0.00218 -0.00280
F39 0.00175 0.00266 0.00074
F40 0.00903 0.00403 0.00446
F41 0.00022 -0.00090 -0.00021
F42 0.00115 0.00124 0.00109
F43 -0.00046 -0.00017 0.00144
F44 -0.00008 -0.00263 0.00337
F45 -0.00188 -0.00041 -0.00034
F46 -0.00032 -0.00021 0.00268
Zr1 -0.00021 -0.00096 -0.00392
Zr2 -0.00046 0.00195 -0.00150
In1 -0.00152 0.01360 0.00185
In2 0.00235 0.00110 -0.00216
In3 0.00151 -0.00166 -0.00692
In4 0.00011 -0.01113 0.00641
In5 -0.00026 -0.00059 -0.00149
In6 0.00011 0.00189 0.00229
Ta1 0.05121 0.04301 0.04717
Ta2 -0.00373 -0.00031 -0.00252
Ta3 -0.00520 -0.02055 0.00555
Ta4 -0.00379 -0.00509 -0.00461

F6 moved by -0.00078 -0.01498 0.00002
F1 -0.01378 -0.03557 0.01142
F2 -0.01022 0.01258 0.01186
F3 -0.00068 0.00029 -0.00052
F4 -0.00091 -0.00243 0.00172
F5 0.00376 -0.00490 -0.00813
F6 0.08799 0.10356 0.04758
F7 -0.00098 0.02105 -0.00569
F8 -0.02556 -0.02027 -0.00085
F9 -0.00419 0.00157 0.00549
F10 -0.00058 0.00199 -0.00191
F11 -0.00039 -0.00115 -0.00003
F12 -0.00020 -0.00177 -0.00232
F13 -0.00100 0.00162 0.00027
F14 -0.00064 0.00022 -0.00066
F15 0.00523 0.00377 0.00142
F16 -0.00070 -0.00309 -0.01350
F17 0.00077 -0.00032 -0.00319
F18 0.00054 -0.00069 0.00021
F19 0.00162 0.00083 -0.00196
F20 -0.00070 -0.00073 -0.00141
F21 0.00090 0.00162 0.00018
F22 -0.00191 -0.00072 -0.00127
F23 -0.00050 -0.00011 -0.00020
F24 0.00101 -0.00330 -0.00044
F25 0.00082 -0.00057 -0.00010
F26 0.00049 -0.00169 0.00015
F27 -0.00025 0.00810 -0.00265
F28 -0.00054 0.00150 0.00211
F29 -0.00323 -0.00292 -0.00175
F30 -0.00031 -0.00219 -0.00113
F31 -0.01433 -0.04198 0.01009
F32 -0.00086 0.00169 0.00431
F33 -0.00123 0.00248 -0.00165
F34 0.00266 -0.00213 -0.00382
F35 0.00035 -0.00031 -0.00024
F36 -0.00028 -0.00054 -0.00066
F37 -0.00032 0.00125 -0.00140
F38 0.00340 0.00106 -0.00163
F39 -0.00051 -0.00288 0.00229
F40 0.00812 0.00258 0.00345
F41 0.00082 -0.00048 -0.00105
F42 0.00063 0.00073 0.00020
F43 -0.00084 0.00013 0.00081
F44 0.00017 -0.00398 0.00401
F45 -0.00269 -0.00121 -0.00143
F46 0.00002 -0.00036 0.00152
Zr1 -0.00031 0.00093 0.00099
Zr2 -0.00071 -0.00009 0.00401
In1 -0.00060 -0.01120 -0.00579
In2 0.00207 0.00119 0.00257
In3 -0.00053 0.00374 0.00295
In4 0.00242 0.00914 -0.00825
In5 -0.00050 -0.00056 0.00162
In6 0.00123 -0.00413 0.00089
Ta1 -0.03166 -0.04042 -0.04959
Ta2 -0.00234 -0.00785 0.00381
Ta3 0.00374 0.01617 -0.00292
Ta4 -0.00378 0.00076 0.00025

F6 moved by 0.00244 0.00237 0.01461
F1 0.00194 0.00811 -0.01055
F2 0.00786 -0.01038 -0.01466
F3 0.00136 0.00190 0.00290
F4 -0.00104 0.00184 0.00006
F5 -0.00515 0.00784 0.00670
F6 -0.12757 -0.06424 -0.12217
F7 0.00678 -0.00300 -0.00273
F8 0.01743 0.01157 -0.00424
F9 -0.00535 0.00395 0.00840
F10 -0.00065 0.00130 0.00041
F11 -0.00054 -0.00187 0.00110
F12 0.00124 -0.00115 0.00023
F13 -0.00152 0.00179 0.00250
F14 -0.00051 -0.00031 0.00140
F15 0.00530 0.00273 0.00267
F16 0.00640 0.00630 0.00678
F17 -0.00124 0.00074 0.00097
F18 -0.00105 0.00082 0.00289
F19 0.00095 -0.00148 0.00244
F20 0.00092 0.00137 0.00226
F21 0.00272 -0.00224 0.00509
F22 -0.00043 -0.00010 0.00207
F23 -0.00137 0.00063 0.00300
F24 -0.00028 0.00152 -0.00115
F25 -0.00295 0.00792 -0.00341
F26 -0.00190 -0.00343 -0.00370
F27 0.00558 -0.01109 0.02275
F28 0.00269 -0.00119 -0.00221
F29 -0.00084 0.00271 -0.00186
F30 0.00063 -0.00166 -0.00691
F31 0.00226 0.00950 -0.01195
F32 -0.00229 0.00022 0.00690
F33 -0.00087 -0.00070 0.00171
F34 0.00128 -0.00092 -0.00118
F35 0.00083 -0.00110 0.00212
F36 -0.00071 -0.00015 0.00091
F37 -0.00022 -0.00071 0.00117
F38 0.00568 0.00173 -0.00356
F39 0.00106 0.00384 -0.00237
F40 0.00941 0.00447 0.00495
F41 -0.00104 -0.00037 0.00199
F42 0.00161 0.00145 0.00207
F43 0.00078 0.00044 0.00351
F44 -0.00003 -0.00311 0.00382
F45 -0.00131 -0.00004 0.00064
F46 -0.00063 -0.00017 0.00390
Zr1 0.00006 -0.00051 -0.00825
Zr2 -0.00061 0.00098 -0.00747
In1 -0.00556 0.00231 0.01010
In2 0.00271 0.00037 -0.00646
In3 0.00156 -0.00342 -0.00877
In4 0.00116 -0.00563 0.00861
In5 -0.00004 0.00003 -0.00509
In6 -0.00076 0.00771 -0.00348
Ta1 0.08704 0.04179 0.11220
Ta2 -0.00324 0.00025 -0.01148
Ta3 -0.00360 -0.01345 0.01285
Ta4 -0.00394 -0.00572 -0.00841

F6 moved by -0.00244 -0.00237 -0.01461
F1 0.00110 -0.01929 0.01856
F2 -0.01138 0.01100 0.02178
F3 -0.00149 -0.00109 -0.00089
F4 -0.00080 -0.00236 0.00205
F5 0.00504 -0.00767 -0.00880
F6 0.13414 0.06663 0.12868
F7 -0.01370 0.01953 -0.01132
F8 -0.04598 -0.02691 -0.00065
F9 -0.00384 0.00107 0.00469
F10 -0.00054 0.00244 -0.00301
F11 -0.00022 0.00014 -0.00143
F12 -0.00098 -0.00221 -0.00361
F13 -0.00067 0.00124 -0.00068
F14 -0.00065 0.00048 -0.00157
F15 0.00504 0.00392 0.00058
F16 -0.00418 -0.00844 -0.01653
F17 0.00194 -0.00113 -0.00545
F18 0.00105 -0.00108 -0.00073
F19 0.00194 0.00090 -0.00318
F20 -0.00106 -0.00110 -0.00238
F21 0.00051 0.00217 -0.00132
F22 -0.00287 -0.00136 -0.00298
F23 -0.00003 -0.00055 -0.00180
F24 -0.00077 -0.00149 0.00213
F25 0.00025 -0.00003 0.00050
F26 0.00109 0.00010 0.00061
F27 -0.00705 0.01293 -0.02353
F28 -0.00122 0.00299 0.00246
F29 -0.00149 -0.00078 0.00083
F30 -0.00018 -0.00118 -0.00027
F31 -0.00301 -0.01326 0.00892
F32 0.00051 0.00155 0.00130
F33 -0.00137 0.00400 -0.00345
F34 0.00327 -0.00254 -0.00506
F35 0.00010 0.00005 -0.00137
F36 -0.00012 -0.00054 -0.00150
F37 -0.00036 0.00226 -0.00279
F38 0.00340 0.00151 -0.00088
F39 0.00020 -0.00408 0.00546
F40 0.00774 0.00215 0.00295
F41 0.00210 -0.00101 -0.00328
F42 0.00017 0.00052 -0.00078
F43 -0.00209 -0.00047 -0.00127
F44 0.00012 -0.00348 0.00354
F45 -0.00326 -0.00158 -0.00243
F46 0.00033 -0.00040 0.00029
Zr1 -0.00057 0.00049 0.00532
Zr2 -0.00055 0.00090 0.01001
In1 0.00287 -0.00068 -0.01457
In2 0.00172 0.00192 0.00687
In3 -0.00060 0.00555 0.00478
In4 0.00139 0.00369 -0.01065
In5 -0.00072 -0.00118 0.00523
In6 0.00212 -0.01011 0.00667
Ta1 -0.06195 -0.03601 -0.11269
Ta2 -0.00283 -0.00835 0.01277
Ta3 0.00202 0.00889 -0.01019
Ta4 -0.00362 0.00133 0.00408

F7 moved by 0.01500 0.00000 -0.00001
F1 0.00690 -0.01720 0.01285
F2 -0.00667 0.00520 -0.00253
F3 -0.00003 0.00052 0.00092
F4 -0.00100 -0.00064 0.00120
F5 -0.00016 0.00045 -0.00091
F6 0.01584 -0.00088 0.01323
F7 -0.05868 0.10105 -0.04447
F8 -0.02275 0.00353 -0.00825
F9 -0.00458 0.00225 0.00623
F10 -0.00065 0.00190 -0.00128
F11 -0.00043 -0.00121 0.00029
F12 0.00026 -0.00158 -0.00148
F13 -0.00116 0.00160 0.00106
F14 -0.00059 0.00001 0.00012
F15 0.00599 0.00356 0.00399
F16 0.00402 -0.01142 -0.00794
F17 0.00020 0.00004 -0.00172
F18 -0.00010 -0.00009 0.00128
F19 0.00140 -0.00030 -0.00021
F20 0.00001 0.00015 0.00015
F21 0.00257 0.00074 0.00346
F22 -0.00107 -0.00030 -0.00003
F23 -0.00077 0.00015 0.00086
F24 0.00032 -0.00110 -0.00032
F25 -0.00068 0.00245 -0.00147
F26 -0.00001 -0.00187 -0.00078
F27 -0.00034 0.00092 0.00063
F28 0.00041 0.00098 0.00067
F29 -0.00192 -0.00024 -0.00129
F30 0.00093 -0.00335 -0.00469
F31 0.00272 -0.00332 -0.00341
F32 0.00333 0.00112 0.00196
F33 -0.00093 0.00117 -0.00031
F34 0.00229 -0.00185 -0.00310
F35 0.00053 -0.00059 0.00063
F36 -0.00044 -0.00036 -0.00008
F37 -0.00028 0.00061 -0.00059
F38 0.00450 0.00078 -0.00256
F39 0.00087 -0.00049 0.00074
F40 0.00835 0.00295 0.00367
F41 0.00033 -0.00050 -0.00025
F42 0.00098 0.00100 0.00086
F43 -0.00045 0.00016 0.00149
F44 0.00007 -0.00391 0.00395
F45 -0.00236 -0.00096 -0.00087
F46 -0.00022 -0.00033 0.00245
Zr1 -0.00017 0.00022 -0.00253
Zr2 -0.00061 0.00064 0.00028
In1 -0.00447 -0.00126 0.00059
In2 0.00233 0.00079 -0.00059
In3 0.00057 0.00114 -0.00229
In4 0.00253 0.00282 -0.00294
In5 -0.00037 -0.00015 -0.00071
In6 0.00061 -0.00119 0.00024
Ta1 0.05664 -0.08316 0.03422
Ta2 -0.00756 -0.00506 -0.00384
Ta3 -0.00263 0.00514 0.00521
Ta4 -0.00345 -0.00073 -0.00177

F7 moved by -0.01500 0.00000 0.00001
F1 -0.00368 0.00594 -0.00449
F2 0.00352 -0.00472 0.00958
F3 -0.00010 0.00030 0.00107
F4 -0.00084 0.00014 0.00089
F5 -0.00007 -0.00010 -0.00106
F6 -0.00302 0.00527 -0.00565
F7 0.05008 -0.08425 0.03021
F8 -0.00652 -0.01913 0.00319
F9 -0.00461 0.00277 0.00686
F10 -0.00055 0.00184 -0.00131
F11 -0.00034 -0.00053 -0.00061
F12 0.00000 -0.00177 -0.00189
F13 -0.00103 0.00144 0.00077
F14 -0.00057 0.00015 -0.00027
F15 0.00434 0.00309 -0.00074
F16 -0.00193 0.00916 -0.00225
F17 0.00048 -0.00042 -0.00272
F18 0.00010 -0.00016 0.00089
F19 0.00149 -0.00029 -0.00051
F20 -0.00014 0.00013 -0.00026
F21 0.00066 -0.00077 0.00033
F22 -0.00221 -0.00114 -0.00085
F23 -0.00063 -0.00007 0.00036
F24 -0.00134 0.00110 0.00126
F25 -0.00201 0.00540 -0.00143
F26 -0.00081 -0.00148 -0.00232
F27 -0.00092 0.00060 -0.00066
F28 0.00108 0.00080 -0.00045
F29 -0.00044 0.00215 0.00022
F30 -0.00048 0.00047 -0.00249
F31 -0.00356 -0.00079 0.00023
F32 -0.00519 0.00067 0.00642
F33 -0.00131 0.00211 -0.00141
F34 0.00226 -0.00161 -0.00313
F35 0.00040 -0.00046 0.00013
F36 -0.00039 -0.00033 -0.00049
F37 -0.00030 0.00093 -0.00102
F38 0.00457 0.00244 -0.00189
F39 0.00038 0.00026 0.00228
F40 0.00880 0.00366 0.00424
F41 0.00071 -0.00087 -0.00101
F42 0.00080 0.00097 0.00044
F43 -0.00084 -0.00019 0.00077
F44 0.00002 -0.00271 0.00342
F45 -0.00221 -0.00067 -0.00090
F46 -0.00008 -0.00024 0.00176
Zr1 -0.00034 -0.00024 -0.00046
Zr2 -0.00055 0.00123 0.00219
In1 0.00309 0.00434 -0.00352
In2 0.00210 0.00149 0.00095
In3 0.00041 0.00095 -0.00175
In4 0.00003 -0.00472 0.00095
In5 -0.00038 -0.00098 0.00081
In6 0.00074 -0.00111 0.00292
Ta1 -0.03710 0.08615 -0.03753
Ta2 0.00148 -0.00312 0.00493
Ta3 0.00109 -0.00947 -0.00243
Ta4 -0.00411 -0.00361 -0.00258

F7 moved by 0.00078 0.01498 -0.00002
F1 -0.00219 0.03308 -0.02265
F2 0.00447 -0.01052 -0.00756
F3 -0.00019 -0.00039 0.00101
F4 -0.00071 0.00124 0.00057
F5 -0.00022 -0.00041 -0.00013
F6 -0.00492 -0.01030 -0.00322
F7 0.09060 -0.35995 0.15300
F8 -0.00062 0.00592 -0.00402
F9 -0.00518 0.00396 0.00813
F10 -0.00057 0.00209 -0.00143
F11 -0.00022 0.00031 -0.00161
F12 -0.00027 -0.00199 -0.00231
F13 -0.00089 0.00123 0.00048
F14 -0.00054 0.00029 -0.00066
F15 0.00177 0.00136 -0.00310
F16 -0.01145 0.01011 0.00795
F17 0.00148 -0.00171 -0.00424
F18 0.00028 -0.00021 0.00052
F19 0.00154 -0.00044 -0.00071
F20 -0.00022 0.00018 -0.00054
F21 0.00306 -0.00418 0.00458
F22 -0.00311 -0.00228 -0.00179
F23 -0.00046 -0.00030 -0.00013
F24 -0.00334 0.00401 0.00339
F25 -0.00351 0.00965 -0.00181
F26 -0.00165 -0.00106 -0.00373
F27 -0.00067 -0.00005 -0.00113
F28 0.00201 0.00089 -0.00219
F29 0.00163 0.00649 0.00246
F30 -0.00129 0.00298 -0.00070
F31 -0.00105 -0.00032 0.00279
F32 0.00158 -0.00154 -0.00025
F33 -0.00142 0.00254 -0.00240
F34 0.00220 -0.00124 -0.00320
F35 0.00028 -0.00034 -0.00038
F36 -0.00033 -0.00027 -0.00092
F37 -0.00032 0.00129 -0.00150
F38 0.00180 0.00754 -0.00022
F39 -0.00016 0.00069 0.00479
F40 0.00939 0.00453 0.00474
F41 0.00106 -0.00128 -0.00182
F42 0.00062 0.00096 0.00000
F43 -0.00127 -0.00059 -0.00005
F44 -0.00021 -0.00044 0.00229
F45 -0.00211 -0.00028 -0.00099
F46 0.00006 -0.00017 0.00107
Zr1 -0.00053 -0.00081 0.00162
Zr2 -0.00041 0.00194 0.00420
In1 0.00060 0.01266 -0.00642
In2 0.00188 0.00231 0.00242
In3 0.00068 0.00077 -0.00188
In4 -0.00132 -0.01452 0.00535
In5 -0.00043 -0.00186 0.00251
In6 0.00037 -0.00095 0.00598
Ta1 -0.07933 0.32716 -0.13213
Ta2 0.00028 0.00828 0.00969
Ta3 0.00744 -0.02706 -0.01063
Ta4 -0.00394 -0.00900 -0.00306

F7 moved by -0.00078 -0.01498 0.00002
F1 0.00538 -0.04303 0.03016
F2 -0.00748 0.01075 0.01468
F3 0.00006 0.00121 0.00098
F4 -0.00113 -0.00171 0.00149
F5 -0.00002 0.00077 -0.00184
F6 0.01774 0.01423 0.01103
F7 -0.08934 0.35454 -0.15461
F8 -0.02821 -0.02133 -0.00107
F9 -0.00402 0.00106 0.00499
F10 -0.00063 0.00163 -0.00115
F11 -0.00054 -0.00202 0.00125
F12 0.00052 -0.00138 -0.00108
F13 -0.00129 0.00181 0.00133
F14 -0.00061 -0.00011 0.00049
F15 0.00856 0.00534 0.00631
F16 0.01314 -0.01234 -0.01773
F17 -0.00076 0.00130 -0.00028
F18 -0.00027 -0.00004 0.00163
F19 0.00136 -0.00014 -0.00003
F20 0.00008 0.00010 0.00041
F21 0.00013 0.00411 -0.00088
F22 -0.00020 0.00080 0.00085
F23 -0.00093 0.00037 0.00132
F24 0.00229 -0.00395 -0.00243
F25 0.00081 -0.00175 -0.00108
F26 0.00078 -0.00230 0.00056
F27 -0.00059 0.00153 0.00111
F28 -0.00047 0.00087 0.00235
F29 -0.00392 -0.00452 -0.00350
F30 0.00179 -0.00584 -0.00640
F31 0.00020 -0.00363 -0.00592
F32 -0.00332 0.00334 0.00839
F33 -0.00084 0.00080 0.00062
F34 0.00233 -0.00221 -0.00301
F35 0.00065 -0.00070 0.00110
F36 -0.00049 -0.00041 0.00033
F37 -0.00027 0.00026 -0.00012
F38 0.00730 -0.00445 -0.00424
F39 0.00143 -0.00089 -0.00179
F40 0.00776 0.00207 0.00318
F41 -0.00001 -0.00011 0.00054
F42 0.00116 0.00101 0.00128
F43 -0.00004 0.00054 0.00228
F44 0.00031 -0.00617 0.00509
F45 -0.00246 -0.00134 -0.00078
F46 -0.00036 -0.00039 0.00312
Zr1 0.00001 0.00076 -0.00451
Zr2 -0.00074 -0.00006 -0.00165
In1 -0.00195 -0.00963 0.00334
In2 0.00253 0.00001 -0.00197
In3 0.00031 0.00129 -0.00211
In4 0.00382 0.01241 -0.00711
In5 -0.00033 0.00068 -0.00236
In6 0.00097 -0.00130 -0.00273
Ta1 0.08881 -0.30257 0.11637
Ta2 -0.00627 -0.01646 -0.00816
Ta3 -0.00911 0.02253 0.01333
Ta4 -0.00362 0.00466 -0.00137

F7 moved by 0.00244 0.00237 0.01461
F1 0.00256 -0.01094 0.01256
F2 -0.00857 -0.00953 0.02617
F3 0.00049 0.00130 0.00246
F4 -0.00094 -0.00047 0.00157
F5 -0.00032 0.00103 0.00002
F6 0.01369 -0.00195 0.00752
F7 -0.03425 0.11717 -0.10208
F8 -0.01998 -0.00609 -0.00900
F9 -0.00441 0.00248 0.00590
F10 -0.00069 0.00223 -0.00101
F11 -0.00056 -0.00179 0.00117
F12 0.00075 -0.00129 -0.00065
F13 -0.00135 0.00172 0.00181
F14 -0.00058 -0.00028 0.00093
F15 0.00843 0.00270 0.00931
F16 -0.00001 0.00635 -0.01796
F17 -0.00101 0.00101 0.00047
F18 -0.00066 0.00032 0.00230
F19 0.00129 -0.00084 0.00095
F20 0.00042 0.00057 0.00127
F21 0.00352 0.00125 0.00465
F22 -0.00006 0.00043 0.00161
F23 -0.00107 0.00053 0.00194
F24 0.00015 -0.00034 -0.00044
F25 -0.00142 0.00375 -0.00230
F26 -0.00006 -0.00201 -0.00077
F27 -0.00101 -0.00024 0.00196
F28 0.00038 0.00037 0.00109
F29 -0.00191 -0.00003 -0.00150
F30 0.00052 -0.00335 -0.00708
F31 -0.00026 0.00015 -0.00354
F32 -0.00278 0.00099 0.00674
F33 -0.00057 -0.00050 0.00138
F34 0.00216 -0.00181 -0.00274
F35 0.00073 -0.00097 0.00162
F36 -0.00057 -0.00030 0.00056
F37 -0.00025 0.00007 0.00017
F38 0.00486 0.00176 -0.00335
F39 0.00005 0.00188 0.00039
F40 0.00850 0.00334 0.00373
F41 -0.00008 -0.00025 0.00069
F42 0.00131 0.00114 0.00154
F43 0.00003 0.00044 0.00242
F44 0.00005 -0.00409 0.00377
F45 -0.00222 -0.00092 -0.00062
F46 -0.00046 -0.00042 0.00345
Zr1 0.00007 0.00030 -0.00622
Zr2 -0.00070 0.00053 -0.00348
In1 0.00253 -0.00453 -0.00476
In2 0.00261 -0.00011 -0.00398
In3 0.00012 0.00005 -0.00536
In4 0.00180 0.00217 -0.00189
In5 -0.00023 0.00081 -0.00304
In6 0.00087 0.00006 -0.00229
Ta1 0.04273 -0.09548 0.07375
Ta2 -0.00872 -0.00551 -0.01078
Ta3 -0.00112 -0.00136 0.01081
Ta4 -0.00376 -0.00154 -0.00182

F7 moved by -0.00244 -0.00237 -0.01461
F1 0.00075 -0.00040 -0.00423
F2 0.00579 0.01042 -0.01998
F3 -0.00062 -0.00048 -0.00046
F4 -0.00090 -0.00003 0.00054
F5 0.00007 -0.00069 -0.00197
F6 -0.00088 0.00632 0.00025
F7 0.02695 -0.10156 0.08676
F8 -0.00932 -0.00976 0.00392
F9 -0.00478 0.00253 0.00718
F10 -0.00051 0.00152 -0.00158
F11 -0.00021 0.00004 -0.00148
F12 -0.00048 -0.00206 -0.00272
F13 -0.00084 0.00132 0.00002
F14 -0.00057 0.00045 -0.00108
F15 0.00202 0.00389 -0.00571
F16 0.00195 -0.00875 0.00773
F17 0.00169 -0.00138 -0.00491
F18 0.00065 -0.00057 -0.00012
F19 0.00160 0.00024 -0.00167
F20 -0.00055 -0.00028 -0.00137
F21 -0.00024 -0.00125 -0.00080
F22 -0.00320 -0.00186 -0.00248
F23 -0.00033 -0.00044 -0.00072
F24 -0.00117 0.00035 0.00139
F25 -0.00127 0.00412 -0.00060
F26 -0.00075 -0.00134 -0.00232
F27 -0.00024 0.00175 -0.00198
F28 0.00111 0.00142 -0.00086
F29 -0.00044 0.00194 0.00044
F30 -0.00007 0.00049 -0.00014
F31 -0.00063 -0.00417 0.00043
F32 0.00097 0.00078 0.00151
F33 -0.00166 0.00375 -0.00308
F34 0.00239 -0.00165 -0.00349
F35 0.00020 -0.00009 -0.00085
F36 -0.00026 -0.00039 -0.00113
F37 -0.00033 0.00147 -0.00177
F38 0.00422 0.00147 -0.00110
F39 0.00122 -0.00212 0.00265
F40 0.00864 0.00327 0.00417
F41 0.00112 -0.00113 -0.00195
F42 0.00048 0.00083 -0.00023
F43 -0.00131 -0.00047 -0.00016
F44 0.00004 -0.00253 0.00360
F45 -0.00235 -0.00071 -0.00117
F46 0.00015 -0.00015 0.00078
Zr1 -0.00058 -0.00032 0.00320
Zr2 -0.00046 0.00133 0.00593
In1 -0.00398 0.00767 0.00172
In2 0.00182 0.00238 0.00433
In3 0.00086 0.00205 0.00130
In4 0.00076 -0.00408 -0.00013
In5 -0.00053 -0.00193 0.00313
In6 0.00048 -0.00237 0.00543
Ta1 -0.02478 0.09970 -0.07546
Ta2 0.00252 -0.00267 0.01187
Ta3 -0.00044 -0.00308 -0.00804
Ta4 -0.00380 -0.00280 -0.00250

F8 moved by 0.01500 0.00000 -0.00001
F1 0.01691 -0.02148 0.02215
F2 -0.00830 0.00344 0.00958
F3 0.00025 0.00087 0.00169
F4 -0.00099 0.00016 0.00079
F5 -0.00055 0.00106 0.00000
F6 0.04944 0.01050 0.02747
F7 -0.01147 0.02250 -0.01339
F8 -0.36743 -0.16535 -0.05798
F9 -0.00590 0.00347 0.00837
F10 -0.00069 0.00144 -0.00074
F11 -0.00041 -0.00109 0.00017
F12 0.00035 -0.00160 -0.00129
F13 -0.00116 0.00153 0.00124
F14 -0.00057 -0.00001 0.00022
F15 0.00441 0.00276 0.00114
F16 0.02076 -0.00610 -0.02062
F17 0.00009 -0.00031 -0.00153
F18 -0.00022 0.00008 0.00147
F19 0.00137 -0.00057 0.00023
F20 0.00011 0.00038 0.00041
F21 0.00179 -0.00328 0.00623
F22 -0.00126 -0.00066 -0.00029
F23 -0.00082 0.00010 0.00109
F24 0.00002 0.00016 -0.00024
F25 -0.00135 0.00753 -0.00263
F26 0.00023 -0.00194 -0.00120
F27 -0.00033 -0.00081 0.00183
F28 0.00031 0.00071 0.00000
F29 -0.00227 0.00318 -0.00185
F30 0.00006 -0.00060 -0.00369
F31 0.00047 0.00104 -0.00270
F32 0.00021 0.00054 0.00318
F33 -0.00108 0.00105 -0.00032
F34 0.00179 -0.00131 -0.00237
F35 0.00053 -0.00061 0.00067
F36 -0.00050 -0.00028 -0.00003
F37 -0.00028 0.00044 -0.00035
F38 0.00426 0.00259 -0.00226
F39 0.00059 0.00167 0.00059
F40 0.00875 0.00319 0.00403
F41 0.00028 -0.00061 -0.00015
F42 0.00108 0.00114 0.00099
F43 -0.00041 0.00007 0.00157
F44 -0.00008 -0.00267 0.00355
F45 -0.00193 -0.00045 -0.00036
F46 -0.00026 -0.00020 0.00244
Zr1 -0.00017 -0.00018 -0.00289
Zr2 -0.00061 0.00107 -0.00057
In1 -0.00299 -0.00227 -0.00462
In2 0.00243 0.00125 -0.00099
In3 0.00049 0.00013 -0.00341
In4 0.00448 0.00194 -0.00131
In5 -0.00029 -0.00077 -0.00110
In6 0.00032 -0.00007 0.00093
Ta1 0.29814 0.15184 0.02919
Ta2 -0.00450 0.00109 -0.00148
Ta3 -0.00079 -0.01203 0.00404
Ta4 -0.00231 -0.00368 -0.00492

F8 moved by -0.01500 0.00000 0.00001
F1 -0.01383 0.01099 -0.01451
F2 0.00550 -0.00276 -0.00255
F3 -0.00039 -0.00006 0.00029
F4 -0.00085 -0.00066 0.00130
F5 0.00032 -0.00073 -0.00198
F6 -0.03722 -0.00664 -0.02042
F7 0.00477 -0.00596 -0.00053
F8 0.36192 0.16424 0.05771
F9 -0.00326 0.00151 0.00466
F10 -0.00051 0.00231 -0.00187
F11 -0.00036 -0.00064 -0.00051
F12 -0.00010 -0.00176 -0.00210
F13 -0.00103 0.00150 0.00057
F14 -0.00058 0.00018 -0.00038
F15 0.00594 0.00390 0.00211
F16 -0.01892 0.00376 0.01089
F17 0.00060 -0.00007 -0.00294
F18 0.00022 -0.00033 0.00069
F19 0.00152 -0.00001 -0.00097
F20 -0.00025 -0.00010 -0.00054
F21 0.00136 0.00330 -0.00260
F22 -0.00203 -0.00079 -0.00061
F23 -0.00058 -0.00002 0.00012
F24 -0.00105 -0.00014 0.00119
F25 -0.00134 0.00037 -0.00027
F26 -0.00106 -0.00140 -0.00193
F27 -0.00093 0.00234 -0.00191
F28 0.00120 0.00108 0.00021
F29 -0.00007 -0.00128 0.00082
F30 0.00039 -0.00224 -0.00346
F31 -0.00139 -0.00512 -0.00038
F32 -0.00203 0.00125 0.00511
F33 -0.00117 0.00224 -0.00143
F34 0.00277 -0.00215 -0.00387
F35 0.00040 -0.00043 0.00008
F36 -0.00033 -0.00041 -0.00055
F37 -0.00031 0.00111 -0.00127
F38 0.00481 0.00063 -0.00218
F39 0.00066 -0.00191 0.00246
F40 0.00842 0.00343 0.00388
F41 0.00077 -0.00078 -0.00113
F42 0.00071 0.00083 0.00030
F43 -0.00089 -0.00011 0.00067
F44 0.00018 -0.00395 0.00383
F45 -0.00264 -0.00118 -0.00143
F46 -0.00003 -0.00037 0.00176
Zr1 -0.00034 0.00015 -0.00004
Zr2 -0.00055 0.00080 0.00310
In1 0.00172 0.00548 0.00171
In2 0.00199 0.00104 0.00140
In3 0.00049 0.00197 -0.00059
In4 -0.00201 -0.00392 -0.00066
In5 -0.00047 -0.00037 0.00123
In6 0.00104 -0.00224 0.00228
Ta1 -0.30365 -0.16353 -0.03672
Ta2 -0.00149 -0.00933 0.00270
Ta3 -0.00069 0.00764 -0.00137
Ta4 -0.00532 -0.00064 0.00064

F8 moved by 0.00078 0.01498 -0.00002
F1 -0.01060 -0.01315 -0.00109
F2 0.00108 0.00798 0.01890
F3 0.00033 0.00115 0.00199
F4 -0.00090 0.00094 0.00020
F5 -0.00055 0.00139 0.00021
F6 0.02218 0.01424 0.02071
F7 0.00715 0.02191 -0.00946
F8 -0.19443 -0.13963 -0.03229
F9 -0.00628 0.00435 0.01017
F10 -0.00064 0.00099 -0.00047
F11 -0.00036 -0.00072 -0.00037
F12 0.00024 -0.00172 -0.00145
F13 -0.00110 0.00145 0.00114
F14 -0.00054 0.00015 -0.00003
F15 0.00474 0.00321 0.00101
F16 0.00440 -0.01096 -0.01517
F17 0.00062 -0.00054 -0.00261
F18 -0.00013 0.00012 0.00127
F19 0.00139 -0.00060 0.00021
F20 0.00005 0.00046 0.00021
F21 0.00147 -0.00172 0.00074
F22 -0.00187 -0.00102 -0.00082
F23 -0.00076 -0.00006 0.00086
F24 -0.00073 0.00132 0.00023
F25 -0.00185 0.00828 -0.00240
F26 -0.00066 -0.00204 -0.00258
F27 -0.00067 -0.00151 0.00210
F28 0.00117 0.00004 -0.00103
F29 -0.00100 0.00553 -0.00198
F30 0.00016 -0.00001 -0.00294
F31 0.00065 0.00236 -0.00265
F32 0.00002 0.00059 0.00260
F33 -0.00120 0.00205 -0.00117
F34 0.00160 -0.00110 -0.00210
F35 0.00045 -0.00047 0.00037
F36 -0.00048 -0.00024 -0.00022
F37 -0.00028 0.00046 -0.00044
F38 0.00444 0.00311 -0.00215
F39 0.00061 0.00273 0.00032
F40 0.00862 0.00323 0.00428
F41 0.00042 -0.00086 -0.00045
F42 0.00100 0.00117 0.00082
F43 -0.00057 -0.00015 0.00128
F44 -0.00012 -0.00236 0.00360
F45 -0.00177 -0.00027 -0.00015
F46 -0.00020 -0.00009 0.00218
Zr1 -0.00024 -0.00064 -0.00184
Zr2 -0.00058 0.00155 0.00008
In1 -0.00032 -0.00454 -0.00726
In2 0.00229 0.00175 -0.00013
In3 0.00047 -0.00074 -0.00325
In4 0.00308 -0.00365 0.00426
In5 -0.00035 -0.00137 -0.00060
In6 0.00035 0.00108 0.00203
Ta1 0.16664 0.11995 0.01640
Ta2 -0.00331 -0.00213 0.00350
Ta3 -0.00123 -0.01687 0.00243
Ta4 -0.00186 -0.00439 -0.00698

F8 moved by -0.00078 -0.01498 0.00002
F1 0.01389 0.00212 0.00916
F2 -0.00418 -0.00753 -0.01225
F3 -0.00045 -0.00033 0.00000
F4 -0.00094 -0.00142 0.00187
F5 0.00030 -0.00104 -0.00217
F6 -0.00919 -0.01017 -0.01293
F7 -0.01465 -0.00564 -0.00456
F8 0.17230 0.12462 0.02861
F9 -0.00294 0.00071 0.00300
F10 -0.00056 0.00273 -0.00211
F11 -0.00040 -0.00101 0.00004
F12 0.00002 -0.00164 -0.00193
F13 -0.00109 0.00159 0.00068
F14 -0.00062 0.00002 -0.00014
F15 0.00562 0.00345 0.00224
F16 -0.00229 0.00858 0.00507
F17 0.00008 0.00015 -0.00187
F18 0.00013 -0.00037 0.00089
F19 0.00150 0.00001 -0.00094
F20 -0.00018 -0.00018 -0.00032
F21 0.00174 0.00170 0.00296
F22 -0.00143 -0.00044 -0.00008
F23 -0.00064 0.00014 0.00035
F24 -0.00029 -0.00128 0.00071
F25 -0.00083 -0.00033 -0.00050
F26 -0.00018 -0.00132 -0.00055
F27 -0.00058 0.00301 -0.00211
F28 0.00034 0.00173 0.00123
F29 -0.00133 -0.00348 0.00086
F30 0.00029 -0.00281 -0.00421
F31 -0.00154 -0.00633 -0.00047
F32 -0.00182 0.00120 0.00563
F33 -0.00105 0.00125 -0.00058
F34 0.00294 -0.00235 -0.00411
F35 0.00048 -0.00058 0.00038
F36 -0.00035 -0.00044 -0.00036
F37 -0.00030 0.00107 -0.00116
F38 0.00465 0.00014 -0.00230
F39 0.00065 -0.00292 0.00270
F40 0.00853 0.00338 0.00364
F41 0.00062 -0.00052 -0.00082
F42 0.00078 0.00080 0.00048
F43 -0.00072 0.00011 0.00098
F44 0.00021 -0.00424 0.00377
F45 -0.00280 -0.00135 -0.00162
F46 -0.00010 -0.00047 0.00202
Zr1 -0.00027 0.00061 -0.00111
Zr2 -0.00058 0.00033 0.00241
In1 -0.00109 0.00758 0.00421
In2 0.00214 0.00055 0.00052
In3 0.00052 0.00281 -0.00078
In4 -0.00050 0.00169 -0.00613
In5 -0.00042 0.00022 0.00071
In6 0.00099 -0.00335 0.00115
Ta1 -0.15564 -0.11692 -0.02081
Ta2 -0.00274 -0.00607 -0.00219
Ta3 -0.00034 0.01222 0.00027
Ta4 -0.00568 0.00002 0.00256

F8 moved by 0.00244 0.00237 0.01461
F1 0.01701 -0.01456 0.01040
F2 0.00391 0.01768 0.01887
F3 0.00037 0.00123 0.00222
F4 -0.00096 -0.00043 0.00135
F5 -0.00022 0.00097 -0.00023
F6 0.00751 0.00425 0.01018
F7 -0.00861 0.01163 -0.01380
F8 -0.15515 -0.08049 -0.06927
F9 -0.00596 0.00450 0.00918
F10 -0.00072 0.00160 -0.00044
F11 -0.00052 -0.00162 0.00093
F12 0.00066 -0.00142 -0.00077
F13 -0.00128 0.00163 0.00165
F14 -0.00059 -0.00022 0.00068
F15 0.00443 0.00242 0.00151
F16 -0.00142 -0.01031 -0.01725
F17 -0.00045 -0.00008 -0.00041
F18 -0.00050 0.00023 0.00202
F19 0.00131 -0.00075 0.00072
F20 0.00030 0.00047 0.00096
F21 0.00431 -0.00648 0.01485
F22 -0.00082 -0.00051 0.00057
F23 -0.00101 0.00031 0.00176
F24 0.00017 -0.00030 -0.00057
F25 -0.00161 0.00601 -0.00289
F26 -0.00013 -0.00205 -0.00090
F27 -0.00082 -0.00004 0.00165
F28 0.00045 0.00040 0.00097
F29 -0.00208 0.00000 -0.00185
F30 0.00012 -0.00146 -0.00522
F31 -0.00012 -0.00027 -0.00286
F32 -0.00001 0.00010 0.00325
F33 -0.00092 0.00002 0.00068
F34 0.00161 -0.00116 -0.00199
F35 0.00065 -0.00086 0.00125
F36 -0.00058 -0.00026 0.00038
F37 -0.00026 0.00014 0.00013
F38 0.00479 0.00196 -0.00293
F39 0.00038 0.00157 0.00022
F40 0.00874 0.00358 0.00413
F41 0.00000 -0.00030 0.00051
F42 0.00129 0.00124 0.00143
F43 -0.00006 0.00038 0.00226
F44 -0.00014 -0.00258 0.00342
F45 -0.00175 -0.00030 -0.00008
F46 -0.00040 -0.00022 0.00299
Zr1 -0.00002 0.00013 -0.00510
Zr2 -0.00071 0.00071 -0.00287
In1 0.00227 -0.00405 -0.00338
In2 0.00258 0.00092 -0.00304
In3 0.00017 0.00018 -0.00458
In4 0.00209 0.00318 -0.00180
In5 -0.00019 -0.00042 -0.00255
In6 0.00088 -0.00013 -0.00181
Ta1 0.13059 0.07121 0.04813
Ta2 -0.00566 0.00410 -0.00489
Ta3 -0.00066 -0.00629 0.00797
Ta4 -0.00226 -0.00517 -0.00576

F8 moved by -0.00244 -0.00237 -0.01461
F1 -0.01407 0.00381 -0.00235
F2 -0.00715 -0.01780 -0.01246
F3 -0.00049 -0.00042 -0.00023
F4 -0.00088 -0.00007 0.00075
F5 -0.00004 -0.00062 -0.00172
F6 0.00583 0.00014 -0.00210
F7 0.00159 0.00518 -0.00035
F8 0.12793 0.06575 0.06248
F9 -0.00326 0.00057 0.00397
F10 -0.00047 0.00214 -0.00215
F11 -0.00025 -0.00012 -0.00125
F12 -0.00040 -0.00193 -0.00260
F13 -0.00092 0.00141 0.00018
F14 -0.00057 0.00039 -0.00083
F15 0.00590 0.00422 0.00173
F16 0.00346 0.00793 0.00706
F17 0.00113 -0.00031 -0.00403
F18 0.00050 -0.00047 0.00015
F19 0.00158 0.00015 -0.00144
F20 -0.00043 -0.00018 -0.00107
F21 -0.00103 0.00623 -0.01060
F22 -0.00245 -0.00094 -0.00146
F23 -0.00039 -0.00022 -0.00054
F24 -0.00120 0.00033 0.00152
F25 -0.00109 0.00191 -0.00002
F26 -0.00071 -0.00130 -0.00222
F27 -0.00043 0.00154 -0.00164
F28 0.00106 0.00138 -0.00075
F29 -0.00025 0.00194 0.00080
F30 0.00033 -0.00137 -0.00197
F31 -0.00076 -0.00370 -0.00025
F32 -0.00176 0.00166 0.00495
F33 -0.00132 0.00325 -0.00240
F34 0.00292 -0.00229 -0.00422
F35 0.00028 -0.00019 -0.00049
F36 -0.00026 -0.00043 -0.00095
F37 -0.00032 0.00140 -0.00173
F38 0.00429 0.00129 -0.00151
F39 0.00088 -0.00179 0.00282
F40 0.00842 0.00303 0.00378
F41 0.00104 -0.00108 -0.00177
F42 0.00050 0.00073 -0.00013
F43 -0.00123 -0.00042 0.00001
F44 0.00022 -0.00401 0.00394
F45 -0.00281 -0.00131 -0.00169
F46 0.00010 -0.00034 0.00122
Zr1 -0.00049 -0.00016 0.00210
Zr2 -0.00045 0.00116 0.00532
In1 -0.00376 0.00711 0.00028
In2 0.00185 0.00137 0.00339
In3 0.00082 0.00191 0.00053
In4 0.00044 -0.00516 -0.00014
In5 -0.00057 -0.00072 0.00263
In6 0.00046 -0.00215 0.00496
Ta1 -0.11469 -0.06879 -0.04975
Ta2 -0.00044 -0.01211 0.00608
Ta3 -0.00088 0.00173 -0.00523
Ta4 -0.00529 0.00076 0.00137

F9 moved by 0.01500 0.00000 -0.00001
F1 0.00151 -0.00545 0.00336
F2 -0.00124 -0.00019 0.00268
F3 -0.00037 0.00028 0.00010
F4 -0.00089 0.00023 0.00008
F5 0.00016 0.00005 -0.00181
F6 0.00598 0.00172 0.00326
F7 -0.00353 0.00777 -0.00677
F8 -0.01595 -0.00947 -0.00343
F9 -0.18668 0.09462 0.19159
F10 -0.00366 0.00905 -0.00591
F11 -0.00030 -0.00038 -0.00124
F12 -0.00025 -0.00146 -0.00239
F13 -0.00113 0.00170 0.00045
F14 -0.00066 0.00007 -0.00025
F15 0.00481 0.00266 0.00219
F16 0.00087 -0.00117 -0.00452
F17 -0.00050 0.00036 -0.00080
F18 0.00049 -0.00048 0.00022
F19 0.00159 0.00032 -0.00135
F20 -0.00045 -0.00017 -0.00108
F21 0.00307 -0.00587 0.00446
F22 -0.00068 -0.00023 0.00067
F23 -0.00041 0.00056 0.00009
F24 -0.00005 -0.00003 -0.00057
F25 0.00016 0.00575 -0.00326
F26 -0.00078 -0.00200 -0.00249
F27 -0.00059 0.00113 -0.00083
F28 0.00110 0.00059 -0.00082
F29 -0.00155 0.00085 -0.00162
F30 0.00113 -0.00008 -0.00344
F31 -0.00017 -0.00130 -0.00200
F32 -0.00093 0.00057 0.00513
F33 -0.00048 -0.00173 0.00123
F34 0.02264 -0.01348 -0.02149
F35 0.00045 -0.00074 0.00033
F36 -0.00002 -0.00074 -0.00097
F37 0.00026 0.00227 -0.00261
F38 0.00457 0.00269 -0.00300
F39 0.00059 0.00054 0.00048
F40 0.04114 0.00670 0.00186
F41 0.00098 -0.00102 -0.00166
F42 -0.00027 -0.00050 -0.00112
F43 -0.00112 -0.00030 0.00012
F44 0.00158 -0.01782 0.00582
F45 -0.00803 0.00119 0.00421
F46 -0.00009 -0.00077 0.00176
Zr1 -0.00017 0.00155 0.00150
Zr2 -0.00040 -0.00040 0.00484
In1 -0.00094 0.00138 0.00076
In2 0.00207 -0.00116 0.00074
In3 0.00073 0.00093 0.00057
In4 0.00150 -0.00080 0.00213
In5 -0.00476 0.00423 0.00331
In6 0.00057 -0.00107 0.00453
Ta1 0.01151 0.00495 -0.00019
Ta2 -0.00501 0.00199 -0.00667
Ta3 -0.00266 -0.00763 0.00650
Ta4 0.13527 -0.08027 -0.17266

F9 moved by -0.01500 0.00000 0.00001
F1 0.00175 -0.00542 0.00470
F2 -0.00177 0.00068 0.00423
F3 0.00024 0.00053 0.00189
F4 -0.00096 -0.00072 0.00201
F5 -0.00040 0.00030 -0.00015
F6 0.00693 0.00249 0.00453
F7 -0.00356 0.00893 -0.00733
F8 -0.01330 -0.00626 -0.00163
F9 0.18079 -0.09399 -0.18804
F10 0.00255 -0.00533 0.00324
F11 -0.00047 -0.00135 0.00091
F12 0.00051 -0.00190 -0.00098
F13 -0.00106 0.00134 0.00137
F14 -0.00050 0.00010 0.00009
F15 0.00553 0.00400 0.00106
F16 0.00112 -0.00123 -0.00559
F17 0.00119 -0.00075 -0.00366
F18 -0.00049 0.00023 0.00194
F19 0.00130 -0.00091 0.00062
F20 0.00032 0.00045 0.00097
F21 0.00012 0.00580 -0.00070
F22 -0.00260 -0.00123 -0.00157
F23 -0.00099 -0.00048 0.00112
F24 -0.00098 0.00006 0.00152
F25 -0.00280 0.00216 0.00031
F26 -0.00006 -0.00135 -0.00063
F27 -0.00067 0.00038 0.00081
F28 0.00041 0.00119 0.00103
F29 -0.00079 0.00109 0.00057
F30 -0.00068 -0.00274 -0.00375
F31 -0.00072 -0.00272 -0.00111
F32 -0.00086 0.00122 0.00310
F33 -0.00177 0.00503 -0.00297
F34 -0.01829 0.01005 0.01528
F35 0.00048 -0.00031 0.00041
F36 -0.00082 0.00006 0.00039
F37 -0.00084 -0.00073 0.00100
F38 0.00447 0.00054 -0.00143
F39 0.00067 -0.00076 0.00256
F40 -0.02416 -0.00011 0.00646
F41 0.00007 -0.00036 0.00039
F42 0.00205 0.00247 0.00242
F43 -0.00017 0.00026 0.00213
F44 -0.00141 0.01135 0.00150
F45 0.00352 -0.00279 -0.00599
F46 -0.00022 0.00020 0.00245
Zr1 -0.00034 -0.00158 -0.00447
Zr2 -0.00076 0.00228 -0.00235
In1 -0.00047 0.00175 -0.00378
In2 0.00235 0.00344 -0.00034
In3 0.00026 0.00116 -0.00460
In4 0.00103 -0.00120 -0.00406
In5 0.00399 -0.00539 -0.00322
In6 0.00077 -0.00122 -0.00135
Ta1 0.00635 -0.00186 -0.00311
Ta2 -0.00105 -0.01014 0.00792
Ta3 0.00116 0.00310 -0.00376
Ta4 -0.14602 0.08022 0.17761

F9 moved by 0.00078 0.01498 -0.00002
F1 0.00180 -0.00637 0.00524
F2 -0.00216 0.00121 0.00480
F3 0.00009 0.00061 0.00139
F4 -0.00094 -0.00045 0.00139
F5 -0.00023 0.00039 -0.00063
F6 0.00741 0.00296 0.00501
F7 -0.00380 0.00978 -0.00725
F8 -0.01372 -0.00620 -0.00104
F9 0.08019 -0.08234 -0.09633
F10 0.00404 -0.00371 -0.00793
F11 -0.00043 -0.00120 0.00050
F12 -0.00013 -0.00198 -0.00202
F13 -0.00099 0.00144 0.00094
F14 -0.00049 0.00057 -0.00025
F15 0.00632 0.00514 0.00142
F16 0.00110 0.00086 -0.00261
F17 0.00076 0.00009 -0.00338
F18 -0.00030 0.00016 0.00152
F19 0.00136 -0.00049 0.00001
F20 0.00015 0.00038 0.00046
F21 -0.00212 0.01092 -0.00169
F22 -0.00185 -0.00031 -0.00127
F23 -0.00042 -0.00045 0.00019
F24 -0.00028 -0.00026 0.00031
F25 -0.00087 0.00241 -0.00143
F26 -0.00024 -0.00169 -0.00111
F27 -0.00065 0.00052 0.00057
F28 0.00057 0.00089 0.00060
F29 -0.00141 0.00019 -0.00060
F30 0.00033 -0.00147 -0.00621
F31 -0.00032 -0.00121 -0.00203
F32 -0.00131 0.00205 0.00397
F33 -0.00178 0.00576 -0.00294
F34 -0.00530 0.00764 0.00603
F35 0.00042 0.00014 0.00009
F36 -0.00075 0.00000 0.00030
F37 -0.00033 -0.00092 0.00082
F38 0.00513 0.00198 -0.00358
F39 0.00064 0.00021 0.00135
F40 0.00598 -0.00676 -0.00340
F41 0.00033 -0.00066 -0.00015
F42 0.00166 0.00209 0.00198
F43 -0.00047 -0.00002 0.00159
F44 -0.01310 0.01029 0.01162
F45 0.00007 0.00151 0.00704
F46 -0.00037 0.00073 0.00277
Zr1 -0.00015 -0.00189 -0.00340
Zr2 -0.00060 0.00262 0.00004
In1 -0.00055 0.00020 -0.00269
In2 0.00186 0.00064 0.00228
In3 0.00038 0.00079 -0.00308
In4 0.00129 0.00020 -0.00236
In5 0.00037 -0.00450 -0.00415
In6 0.00073 -0.00085 -0.00002
Ta1 0.00771 -0.00396 -0.00800
Ta2 -0.00118 -0.01579 0.00660
Ta3 -0.00185 0.00018 0.00527
Ta4 -0.07166 0.06794 0.09346

F9 moved by -0.00078 -0.01498 0.00002
F1 0.00146 -0.00448 0.00279
F2 -0.00083 -0.00074 0.00208
F3 -0.00023 0.00021 0.00059
F4 -0.00090 -0.00003 0.00069
F5 0.00000 -0.00005 -0.00134
F6 0.00548 0.00124 0.00275
F7 -0.00329 0.00691 -0.00685
F8 -0.01553 -0.00957 -0.00406
F9 -0.08837 0.08905 0.10830
F10 -0.00525 0.00752 0.00542
F11 -0.00034 -0.00052 -0.00084
F12 0.00039 -0.00137 -0.00135
F13 -0.00120 0.00160 0.00088
F14 -0.00067 -0.00040 0.00010
F15 0.00402 0.00149 0.00183
F16 0.00088 -0.00332 -0.00757
F17 -0.00009 -0.00047 -0.00105
F18 0.00030 -0.00042 0.00063
F19 0.00153 -0.00009 -0.00075
F20 -0.00029 -0.00010 -0.00059
F21 0.00549 -0.01140 0.00556
F22 -0.00142 -0.00113 0.00040
F23 -0.00098 0.00055 0.00101
F24 -0.00076 0.00029 0.00065
F25 -0.00182 0.00548 -0.00146
F26 -0.00059 -0.00166 -0.00203
F27 -0.00061 0.00099 -0.00061
F28 0.00094 0.00089 -0.00041
F29 -0.00091 0.00176 -0.00045
F30 0.00012 -0.00136 -0.00095
F31 -0.00058 -0.00282 -0.00108
F32 -0.00048 -0.00028 0.00427
F33 -0.00046 -0.00255 0.00126
F34 0.01015 -0.01121 -0.01260
F35 0.00051 -0.00119 0.00067
F36 -0.00007 -0.00069 -0.00088
F37 -0.00025 0.00249 -0.00247
F38 0.00394 0.00128 -0.00089
F39 0.00061 -0.00043 0.00169
F40 0.01125 0.01346 0.01125
F41 0.00072 -0.00072 -0.00113
F42 0.00010 -0.00015 -0.00071
F43 -0.00083 -0.00002 0.00065
F44 0.01274 -0.01652 -0.00400
F45 -0.00465 -0.00315 -0.00873
F46 0.00007 -0.00131 0.00143
Zr1 -0.00036 0.00190 0.00048
Zr2 -0.00056 -0.00078 0.00250
In1 -0.00087 0.00294 -0.00029
In2 0.00257 0.00162 -0.00191
In3 0.00061 0.00130 -0.00092
In4 0.00124 -0.00222 0.00047
In5 -0.00118 0.00347 0.00432
In6 0.00061 -0.00144 0.00325
Ta1 0.01016 0.00715 0.00486
Ta2 -0.00492 0.00779 -0.00550
Ta3 0.00031 -0.00467 -0.00261
Ta4 0.06312 -0.07407 -0.09673

F9 moved by 0.00244 0.00237 0.01461
F1 0.00179 -0.00546 0.00576
F2 -0.00233 0.00143 0.00544
F3 0.00062 0.00071 0.00295
F4 -0.00100 -0.00130 0.00313
F5 -0.00072 0.00048 0.00082
F6 0.00770 0.00315 0.00547
F7 -0.00389 0.01002 -0.00787
F8 -0.01288 -0.00448 -0.00070
F9 0.17096 -0.10921 -0.24148
F10 -0.00448 -0.00954 0.00994
F11 -0.00059 -0.00195 0.00210
F12 0.00105 -0.00200 0.00002
F13 -0.00108 0.00115 0.00204
F14 -0.00047 -0.00006 0.00051
F15 0.00537 0.00412 0.00043
F16 0.00162 0.00135 -0.00399
F17 0.00194 -0.00156 -0.00481
F18 -0.00106 0.00059 0.00295
F19 0.00113 -0.00164 0.00183
F20 0.00076 0.00079 0.00216
F21 -0.00042 0.00461 -0.00233
F22 -0.00323 -0.00176 -0.00266
F23 -0.00137 -0.00083 0.00215
F24 -0.00126 0.00006 0.00248
F25 -0.00124 0.00028 0.00090
F26 0.00039 -0.00100 0.00048
F27 -0.00071 -0.00006 0.00181
F28 -0.00002 0.00152 0.00214
F29 -0.00061 0.00100 0.00163
F30 -0.00071 -0.00340 -0.00645
F31 -0.00089 -0.00321 -0.00099
F32 0.00000 0.00104 0.00136
F33 -0.00174 0.00668 -0.00433
F34 -0.01400 0.01155 0.02103
F35 0.00047 -0.00031 0.00065
F36 -0.00117 0.00045 0.00123
F37 -0.00054 -0.00194 0.00274
F38 0.00280 -0.00130 -0.00007
F39 0.00062 -0.00135 0.00366
F40 0.00073 -0.00658 -0.01044
F41 -0.00050 0.00010 0.00162
F42 0.00258 0.00340 0.00354
F43 0.00045 0.00068 0.00334
F44 -0.00167 0.00764 -0.00924
F45 0.00257 0.00820 0.01006
F46 -0.00059 0.00145 0.00341
Zr1 0.00007 -0.00259 -0.00817
Zr2 -0.00110 0.00320 -0.00698
In1 -0.00017 0.00162 -0.00642
In2 0.00274 0.00622 -0.00173
In3 -0.00003 0.00134 -0.00767
In4 0.00087 -0.00104 -0.00803
In5 0.00167 -0.00949 -0.00715
In6 0.00091 -0.00136 -0.00483
Ta1 0.00597 -0.00825 -0.00702
Ta2 -0.00145 -0.01076 0.01413
Ta3 0.00315 0.00807 -0.00432
Ta4 -0.15702 0.09953 0.23378

F9 moved by -0.00244 -0.00237 -0.01461
F1 0.00146 -0.00541 0.00228
F2 -0.00067 -0.00096 0.00146
F3 -0.00075 0.00010 -0.00097
F4 -0.00084 0.00082 -0.00105
F5 0.00048 -0.00013 -0.00279
F6 0.00520 0.00105 0.00230
F7 -0.00320 0.00665 -0.00621
F8 -0.01637 -0.01133 -0.00440
F9 -0.16873 0.10850 0.24528
F10 0.00320 0.01312 -0.01239
F11 -0.00018 0.00023 -0.00245
F12 -0.00080 -0.00136 -0.00341
F13 -0.00111 0.00188 -0.00023
F14 -0.00069 0.00024 -0.00068
F15 0.00498 0.00254 0.00282
F16 0.00035 -0.00379 -0.00612
F17 -0.00124 0.00117 0.00034
F18 0.00106 -0.00084 -0.00079
F19 0.00176 0.00106 -0.00257
F20 -0.00089 -0.00051 -0.00229
F21 0.00362 -0.00458 0.00610
F22 -0.00006 0.00032 0.00175
F23 -0.00003 0.00090 -0.00096
F24 0.00022 -0.00003 -0.00152
F25 -0.00145 0.00764 -0.00382
F26 -0.00123 -0.00235 -0.00362
F27 -0.00054 0.00157 -0.00185
F28 0.00153 0.00026 -0.00195
F29 -0.00171 0.00096 -0.00268
F30 0.00116 0.00058 -0.00063
F31 0.00000 -0.00080 -0.00210
F32 -0.00180 0.00074 0.00689
F33 -0.00051 -0.00338 0.00257
F34 0.01849 -0.01491 -0.02693
F35 0.00046 -0.00073 0.00009
F36 0.00034 -0.00114 -0.00182
F37 -0.00005 0.00348 -0.00435
F38 0.00630 0.00460 -0.00440
F39 0.00064 0.00113 -0.00062
F40 0.01642 0.01300 0.01809
F41 0.00155 -0.00148 -0.00290
F42 -0.00079 -0.00143 -0.00224
F43 -0.00176 -0.00072 -0.00110
F44 0.00191 -0.01429 0.01638
F45 -0.00706 -0.00960 -0.01158
F46 0.00030 -0.00201 0.00079
Zr1 -0.00058 0.00255 0.00525
Zr2 -0.00006 -0.00132 0.00953
In1 -0.00125 0.00151 0.00342
In2 0.00168 -0.00393 0.00217
In3 0.00102 0.00075 0.00367
In4 0.00166 -0.00097 0.00616
In5 -0.00243 0.00833 0.00729
In6 0.00043 -0.00093 0.00806
Ta1 0.01193 0.01150 0.00376
Ta2 -0.00458 0.00254 -0.01289
Ta3 -0.00474 -0.01268 0.00694
Ta4 0.13796 -0.09810 -0.22905

F10 moved by 0.01500 0.00000 -0.00001
F1 0.00160 -0.00537 0.00398
F2 -0.00149 0.00022 0.00341
F3 -0.00007 0.00041 0.00097
F4 -0.00092 -0.00025 0.00106
F5 -0.00012 0.00017 -0.00098
F6 0.00642 0.00208 0.00385
F7 -0.00359 0.00838 -0.00714
F8 -0.01471 -0.00790 -0.00264
F9 -0.00775 0.00734 0.00233
F10 -0.05474 0.02500 -0.01926
F11 -0.00040 -0.00090 -0.00014
F12 -0.00001 -0.00247 0.00388
F13 -0.00127 0.00157 0.00043
F14 -0.00078 -0.00009 0.00018
F15 0.00544 0.00339 0.00143
F16 0.00089 -0.00110 -0.00499
F17 0.00251 -0.00729 -0.00232
F18 -0.00002 -0.00008 0.00108
F19 0.00161 -0.00024 -0.00032
F20 -0.00006 0.00016 -0.00001
F21 0.00279 -0.00206 0.00145
F22 0.00295 0.00482 0.00166
F23 0.00993 0.00068 -0.00817
F24 -0.00056 0.00001 0.00054
F25 -0.00118 0.00375 -0.00117
F26 -0.00042 -0.00167 -0.00156
F27 -0.00063 0.00076 -0.00004
F28 0.00076 0.00089 0.00009
F29 -0.00111 0.00101 -0.00049
F30 0.00036 -0.00149 -0.00348
F31 -0.00048 -0.00210 -0.00153
F32 -0.00026 0.00057 0.00377
F33 -0.00052 0.00095 -0.00064
F34 0.00620 -0.01184 -0.00481
F35 0.00035 -0.00017 0.00017
F36 -0.00043 -0.00031 -0.00016
F37 0.00042 0.00027 -0.00041
F38 0.00461 0.00167 -0.00226
F39 0.00064 -0.00015 0.00156
F40 0.01521 -0.00668 0.01705
F41 0.00077 -0.00086 -0.00069
F42 0.00069 0.00077 0.00033
F43 -0.00075 -0.00010 0.00109
F44 0.00510 -0.00535 0.00412
F45 0.00006 0.01098 -0.00189
F46 -0.00039 -0.00002 0.00258
Zr1 0.00032 -0.00008 -0.00174
Zr2 -0.00382 0.00218 0.00235
In1 -0.00070 0.00164 -0.00146
In2 0.01183 0.00671 -0.00545
In3 0.00044 0.00099 -0.00201
In4 0.00128 -0.00106 -0.00097
In5 -0.00380 -0.00069 -0.00059
In6 0.00069 -0.00112 0.00161
Ta1 0.00928 0.00147 -0.00134
Ta2 -0.00887 -0.00135 0.00143
Ta3 -0.00110 -0.00201 0.00105
Ta4 0.01781 -0.02409 0.01519

F10 moved by -0.01500 0.00000 0.00001
F1 0.00165 -0.00550 0.00407
F2 -0.00151 0.00026 0.00350
F3 -0.00006 0.00041 0.00102
F4 -0.00092 -0.00024 0.00104
F5 -0.00012 0.00018 -0.00097
F6 0.00649 0.00213 0.00394
F7 -0.00350 0.00831 -0.00696
F8 -0.01453 -0.00783 -0.00242
F9 -0.00153 -0.00229 0.01076
F10 0.05338 -0.02037 0.01605
F11 -0.00037 -0.00083 -0.00019
F12 0.00019 -0.00089 -0.00729
F13 -0.00091 0.00146 0.00141
F14 -0.00038 0.00025 -0.00034
F15 0.00488 0.00323 0.00181
F16 0.00111 -0.00131 -0.00515
F17 -0.00183 0.00680 -0.00214
F18 0.00002 -0.00018 0.00108
F19 0.00128 -0.00036 -0.00040
F20 -0.00008 0.00013 -0.00011
F21 0.00045 0.00196 0.00230
F22 -0.00629 -0.00640 -0.00259
F23 -0.01157 -0.00066 0.00969
F24 -0.00049 0.00002 0.00043
F25 -0.00152 0.00414 -0.00173
F26 -0.00042 -0.00168 -0.00156
F27 -0.00062 0.00074 0.00001
F28 0.00075 0.00089 0.00012
F29 -0.00121 0.00094 -0.00055
F30 0.00009 -0.00135 -0.00367
F31 -0.00042 -0.00193 -0.00157
F32 -0.00152 0.00119 0.00444
F33 -0.00172 0.00231 -0.00110
F34 -0.00161 0.00851 -0.00145
F35 0.00058 -0.00090 0.00058
F36 -0.00039 -0.00038 -0.00042
F37 -0.00100 0.00129 -0.00121
F38 0.00446 0.00157 -0.00217
F39 0.00062 -0.00008 0.00150
F40 0.00182 0.01353 -0.00953
F41 0.00027 -0.00051 -0.00057
F42 0.00110 0.00120 0.00096
F43 -0.00054 0.00007 0.00116
F44 -0.00495 -0.00160 0.00337
F45 -0.00468 -0.01246 0.00008
F46 0.00009 -0.00055 0.00162
Zr1 -0.00084 0.00006 -0.00122
Zr2 0.00269 -0.00034 0.00006
In1 -0.00071 0.00150 -0.00157
In2 -0.00728 -0.00439 0.00583
In3 0.00055 0.00110 -0.00204
In4 0.00125 -0.00095 -0.00097
In5 0.00303 -0.00045 0.00074
In6 0.00065 -0.00118 0.00157
Ta1 0.00857 0.00165 -0.00191
Ta2 0.00280 -0.00667 -0.00014
Ta3 -0.00043 -0.00250 0.00158
Ta4 -0.02481 0.01889 -0.01880

F10 moved by 0.00078 0.01498 -0.00002
F1 0.00167 -0.00585 0.00348
F2 -0.00122 0.00001 0.00265
F3 -0.00063 0.00039 -0.00071
F4 -0.00087 0.00059 -0.00044
F5 0.00039 0.00012 -0.00250
F6 0.00617 0.00199 0.00337
F7 -0.00352 0.00859 -0.00673
F8 -0.01506 -0.00872 -0.00260
F9 0.00248 -0.00337 -0.00553
F10 0.02041 -0.17948 0.10556
F11 -0.00023 -0.00053 -0.00061
F12 -0.00771 -0.00833 -0.01373
F13 0.00028 0.00138 -0.00182
F14 -0.00025 0.00519 -0.00327
F15 0.00927 0.00879 0.00340
F16 0.00097 -0.00215 -0.00478
F17 -0.01550 0.02111 0.00623
F18 0.00009 0.00053 0.00014
F19 0.00152 0.00123 -0.00284
F20 -0.00027 0.00057 -0.00120
F21 0.00068 0.00057 0.00544
F22 0.01261 0.01323 0.00857
F23 0.00955 -0.00566 -0.00827
F24 0.00065 -0.00043 -0.00158
F25 -0.00214 0.00508 -0.00350
F26 -0.00093 -0.00233 -0.00284
F27 -0.00056 0.00123 -0.00125
F28 0.00125 0.00027 -0.00120
F29 -0.00218 -0.00017 -0.00249
F30 -0.00015 -0.00081 -0.00679
F31 0.00005 -0.00006 -0.00297
F32 -0.00404 0.00404 0.00918
F33 -0.00210 0.01054 -0.00272
F34 -0.01424 0.01579 0.00920
F35 0.00033 0.00459 -0.00218
F36 -0.00142 0.00080 0.00085
F37 -0.00046 -0.00651 0.00447
F38 0.00578 0.00200 -0.00402
F39 0.00045 0.00134 -0.00068
F40 -0.00454 -0.00530 -0.00196
F41 0.00162 -0.00271 -0.00266
F42 0.00280 0.00403 0.00380
F43 -0.00219 -0.00213 -0.00086
F44 -0.00473 0.03630 -0.00753
F45 0.01396 0.02084 0.00623
F46 -0.00140 0.00396 0.00467
Zr1 -0.00025 -0.01032 -0.00080
Zr2 0.00193 0.01197 0.01159
In1 -0.00101 0.00019 0.00253
In2 -0.00017 -0.00224 0.00977
In3 0.00088 -0.00079 0.00278
In4 0.00143 0.00020 0.00346
In5 0.00033 -0.01225 -0.01570
In6 0.00046 0.00052 0.00554
Ta1 0.00940 0.00390 -0.00134
Ta2 -0.00274 -0.02956 -0.02077
Ta3 -0.00170 -0.00542 0.01239
Ta4 -0.01523 0.10327 -0.08642

F10 moved by -0.00078 -0.01498 0.00002
F1 0.00159 -0.00501 0.00456
F2 -0.00178 0.00048 0.00425
F3 0.00050 0.00043 0.00269
F4 -0.00097 -0.00107 0.00252
F5 -0.00063 0.00023 0.00053
F6 0.00674 0.00222 0.00441
F7 -0.00358 0.00812 -0.00737
F8 -0.01418 -0.00702 -0.00246
F9 -0.01155 0.00812 0.01861
F10 -0.01949 0.17599 -0.10151
F11 -0.00054 -0.00121 0.00028
F12 0.00795 0.00513 0.01024
F13 -0.00249 0.00169 0.00363
F14 -0.00090 -0.00501 0.00314
F15 0.00106 -0.00214 -0.00016
F16 0.00103 -0.00025 -0.00535
F17 0.01663 -0.02202 -0.01073
F18 -0.00009 -0.00077 0.00203
F19 0.00138 -0.00179 0.00208
F20 0.00014 -0.00029 0.00109
F21 0.00253 -0.00055 -0.00171
F22 -0.01618 -0.01493 -0.00961
F23 -0.01098 0.00591 0.00939
F24 -0.00168 0.00045 0.00253
F25 -0.00055 0.00280 0.00060
F26 0.00009 -0.00103 -0.00029
F27 -0.00070 0.00029 0.00121
F28 0.00026 0.00151 0.00139
F29 -0.00015 0.00211 0.00144
F30 0.00059 -0.00203 -0.00040
F31 -0.00095 -0.00395 -0.00014
F32 0.00227 -0.00226 -0.00098
F33 -0.00015 -0.00726 0.00099
F34 0.01847 -0.01897 -0.01526
F35 0.00061 -0.00564 0.00296
F36 0.00059 -0.00150 -0.00142
F37 -0.00014 0.00800 -0.00607
F38 0.00330 0.00124 -0.00042
F39 0.00080 -0.00156 0.00371
F40 0.02160 0.01155 0.00999
F41 -0.00057 0.00131 0.00137
F42 -0.00101 -0.00207 -0.00249
F43 0.00088 0.00208 0.00309
F44 0.00479 -0.04214 0.01484
F45 -0.01814 -0.02198 -0.00796
F46 0.00109 -0.00453 -0.00044
Zr1 -0.00026 0.01032 -0.00221
Zr2 -0.00304 -0.01010 -0.00893
In1 -0.00040 0.00293 -0.00552
In2 0.00410 0.00284 -0.00803
In3 0.00011 0.00285 -0.00679
In4 0.00110 -0.00219 -0.00536
In5 -0.00109 0.01119 0.01570
In6 0.00088 -0.00278 -0.00231
Ta1 0.00845 -0.00081 -0.00190
Ta2 -0.00331 0.02134 0.02216
Ta3 0.00015 0.00094 -0.00965
Ta4 0.00582 -0.09917 0.07406

F10 moved by 0.00244 0.00237 0.01461
F1 0.00169 -0.00610 0.00553
F2 -0.00234 0.00100 0.00535
F3 0.00062 0.00049 0.00299
F4 -0.00098 -0.00105 0.00267
F5 -0.00074 0.00035 0.00086
F6 0.00733 0.00264 0.00527
F7 -0.00353 0.00825 -0.00670
F8 -0.01415 -0.00724 -0.00192
F9 -0.00836 -0.00380 0.01679
F10 -0.02280 0.07759 -0.11687
F11 -0.00048 -0.00087 0.00057
F12 0.01210 -0.00211 0.02498
F13 -0.00166 0.00038 0.00280
F14 -0.00086 -0.00358 0.00114
F15 0.00383 0.00188 0.00028
F16 0.00030 0.00002 -0.00319
F17 0.00651 -0.00706 -0.01057
F18 -0.00018 -0.00049 0.00189
F19 0.00144 -0.00266 0.00294
F20 0.00020 -0.00004 0.00112
F21 -0.00011 0.00360 -0.00009
F22 -0.00361 -0.00140 -0.00619
F23 -0.00944 0.00006 0.00582
F24 -0.00165 0.00047 0.00252
F25 -0.00059 0.00259 0.00046
F26 0.00026 -0.00094 0.00011
F27 -0.00073 -0.00011 0.00186
F28 0.00009 0.00160 0.00187
F29 -0.00023 0.00190 0.00141
F30 0.00052 -0.00170 -0.00118
F31 -0.00077 -0.00328 -0.00019
F32 0.00052 -0.00001 0.00161
F33 -0.00088 0.00148 -0.00297
F34 0.00398 -0.00023 -0.01420
F35 0.00014 -0.00288 0.00030
F36 -0.00025 -0.00033 -0.00071
F37 0.00026 0.00546 -0.00326
F38 0.00360 0.00133 -0.00078
F39 0.00084 -0.00132 0.00371
F40 0.02256 -0.00526 0.01325
F41 -0.00072 0.00131 0.00215
F42 0.00027 0.00048 -0.00066
F43 0.00121 0.00207 0.00405
F44 0.00409 -0.02621 0.01527
F45 -0.00691 -0.00085 -0.01169
F46 0.00051 -0.00149 0.00017
Zr1 0.00008 0.00412 -0.00189
Zr2 -0.00689 -0.00457 -0.01126
In1 -0.00027 0.00227 -0.00683
In2 0.00342 0.00925 0.01066
In3 -0.00001 0.00305 -0.00720
In4 0.00117 -0.00174 -0.00626
In5 -0.00097 -0.00061 0.00871
In6 0.00094 -0.00293 -0.00424
Ta1 0.00885 -0.00085 -0.00765
Ta2 -0.00323 -0.00136 0.01580
Ta3 -0.00021 0.00034 -0.00826
Ta4 0.00623 -0.04090 0.06987

F10 moved by -0.00244 -0.00237 -0.01461
F1 0.00157 -0.00477 0.00252
F2 -0.00067 -0.00051 0.00157
F3 -0.00075 0.00033 -0.00099
F4 -0.00086 0.00056 -0.00058
F5 0.00050 0.00000 -0.00281
F6 0.00558 0.00157 0.00252
F7 -0.00356 0.00845 -0.00739
F8 -0.01509 -0.00850 -0.00314
F9 -0.00073 0.00907 -0.00394
F10 0.02213 -0.07647 0.11427
F11 -0.00029 -0.00085 -0.00091
F12 -0.01149 -0.00134 -0.02735
F13 -0.00053 0.00265 -0.00098
F14 -0.00030 0.00371 -0.00130
F15 0.00652 0.00477 0.00297
F16 0.00169 -0.00242 -0.00693
F17 -0.00582 0.00672 0.00605
F18 0.00018 0.00023 0.00027
F19 0.00145 0.00205 -0.00364
F20 -0.00034 0.00032 -0.00125
F21 0.00335 -0.00368 0.00385
F22 0.00032 -0.00004 0.00529
F23 0.00794 0.00001 -0.00465
F24 0.00061 -0.00044 -0.00156
F25 -0.00211 0.00530 -0.00335
F26 -0.00109 -0.00241 -0.00323
F27 -0.00053 0.00161 -0.00188
F28 0.00142 0.00019 -0.00166
F29 -0.00209 0.00005 -0.00245
F30 -0.00008 -0.00113 -0.00597
F31 -0.00012 -0.00074 -0.00291
F32 -0.00231 0.00179 0.00663
F33 -0.00137 0.00180 0.00123
F34 0.00063 -0.00335 0.00793
F35 0.00079 0.00182 0.00043
F36 -0.00057 -0.00036 0.00012
F37 -0.00083 -0.00387 0.00161
F38 0.00548 0.00191 -0.00366
F39 0.00042 0.00110 -0.00066
F40 -0.00580 0.01214 -0.00553
F41 0.00176 -0.00267 -0.00340
F42 0.00151 0.00148 0.00194
F43 -0.00249 -0.00209 -0.00178
F44 -0.00405 0.01966 -0.00816
F45 0.00228 -0.00093 0.00990
F46 -0.00081 0.00091 0.00401
Zr1 -0.00059 -0.00412 -0.00102
Zr2 0.00560 0.00638 0.01372
In1 -0.00114 0.00086 0.00379
In2 0.00082 -0.00748 -0.00984
In3 0.00099 -0.00094 0.00316
In4 0.00136 -0.00027 0.00432
In5 0.00020 -0.00051 -0.00848
In6 0.00041 0.00062 0.00741
Ta1 0.00900 0.00398 0.00437
Ta2 -0.00284 -0.00681 -0.01459
Ta3 -0.00133 -0.00485 0.01092
Ta4 -0.01397 0.03950 -0.07482

F11 moved by 0.01500 0.00000 -0.00001
F1 0.00182 -0.00515 0.00358
F2 -0.00143 0.00030 0.00319
F3 -0.00021 0.00041 0.00107
F4 0.00112 -0.00233 -0.00021
F5 -0.00011 0.00031 -0.00057
F6 0.00639 0.00212 0.00374
F7 -0.00359 0.00851 -0.00725
F8 -0.01465 -0.00784 -0.00267
F9 -0.00452 0.00246 0.00633
F10 -0.00062 0.00203 -0.00141
F11 -0.04541 -0.00715 0.00118
F12 0.00051 -0.00140 -0.00134
F13 -0.00121 0.00193 0.00159
F14 0.00043 0.00140 -0.00039
F15 0.00514 0.00331 0.00145
F16 0.00112 -0.00125 -0.00540
F17 0.00052 -0.00017 -0.00264
F18 0.00235 -0.01088 0.00439
F19 0.00181 -0.00011 -0.00031
F20 0.00531 0.01192 0.00292
F21 0.00153 0.00016 0.00163
F22 -0.00178 -0.00069 -0.00080
F23 -0.00073 0.00023 0.00078
F24 -0.00028 -0.00004 0.00032
F25 -0.00141 0.00397 -0.00161
F26 0.00005 -0.00300 0.00420
F27 -0.00090 0.00122 -0.00021
F28 0.00357 0.00154 -0.00431
F29 -0.00158 0.00062 -0.00108
F30 0.00020 -0.00152 -0.00397
F31 -0.00048 -0.00201 -0.00165
F32 -0.00074 0.00083 0.00376
F33 -0.00105 0.00175 -0.00121
F34 0.00237 -0.00168 -0.00307
F35 -0.00160 0.00136 -0.00144
F36 0.01560 0.00318 -0.01433
F37 0.00029 -0.00030 -0.00037
F38 0.00459 0.00157 -0.00236
F39 0.00053 -0.00019 0.00139
F40 0.00849 0.00327 0.00385
F41 0.00355 -0.00674 -0.00123
F42 0.00102 -0.00120 0.01187
F43 0.00268 0.00671 0.00402
F44 0.00002 -0.00327 0.00356
F45 -0.00252 -0.00110 -0.00122
F46 -0.00045 -0.00030 0.00095
Zr1 0.01827 0.00803 -0.01127
Zr2 -0.00503 0.00022 -0.00034
In1 -0.00051 0.00109 -0.00145
In2 0.00225 -0.00059 0.00037
In3 -0.00359 0.00220 -0.00314
In4 -0.00170 -0.00013 0.00079
In5 -0.00319 0.00141 0.00229
In6 0.00605 -0.00799 0.00517
Ta1 0.00887 0.00117 -0.00032
Ta2 -0.00302 -0.00429 0.00215
Ta3 -0.00060 -0.00187 0.00242
Ta4 -0.00354 -0.00206 -0.00142

F11 moved by -0.01500 0.00000 0.00001
F1 0.00143 -0.00572 0.00448
F2 -0.00158 0.00018 0.00372
F3 0.00008 0.00040 0.00091
F4 -0.00299 0.00188 0.00234
F5 -0.00014 0.00003 -0.00140
F6 0.00652 0.00209 0.00405
F7 -0.00350 0.00819 -0.00685
F8 -0.01459 -0.00789 -0.00239
F9 -0.00468 0.00256 0.00677
F10 -0.00058 0.00171 -0.00117
F11 0.04455 0.00424 -0.00065
F12 -0.00025 -0.00197 -0.00205
F13 -0.00097 0.00110 0.00022
F14 -0.00163 -0.00131 0.00024
F15 0.00521 0.00334 0.00180
F16 0.00088 -0.00115 -0.00474
F17 0.00017 -0.00021 -0.00182
F18 -0.00231 0.01077 -0.00227
F19 0.00109 -0.00048 -0.00043
F20 -0.00547 -0.01147 -0.00304
F21 0.00170 -0.00022 0.00214
F22 -0.00150 -0.00076 -0.00010
F23 -0.00067 -0.00015 0.00042
F24 -0.00076 0.00007 0.00064
F25 -0.00129 0.00391 -0.00129
F26 -0.00095 -0.00038 -0.00731
F27 -0.00036 0.00029 0.00018
F28 -0.00206 0.00021 0.00457
F29 -0.00074 0.00133 0.00004
F30 0.00025 -0.00131 -0.00319
F31 -0.00041 -0.00201 -0.00146
F32 -0.00105 0.00095 0.00448
F33 -0.00120 0.00154 -0.00052
F34 0.00217 -0.00177 -0.00315
F35 0.00253 -0.00241 0.00218
F36 -0.01604 -0.00370 0.01326
F37 -0.00088 0.00183 -0.00125
F38 0.00448 0.00167 -0.00208
F39 0.00073 -0.00004 0.00166
F40 0.00866 0.00334 0.00406
F41 -0.00251 0.00526 -0.00003
F42 0.00093 0.00318 -0.01054
F43 -0.00395 -0.00681 -0.00177
F44 0.00007 -0.00334 0.00381
F45 -0.00205 -0.00052 -0.00056
F46 0.00012 -0.00024 0.00326
Zr1 -0.01896 -0.00814 0.00842
Zr2 0.00387 0.00169 0.00286
In1 -0.00090 0.00204 -0.00157
In2 0.00217 0.00290 0.00001
In3 0.00458 -0.00014 -0.00086
In4 0.00426 -0.00187 -0.00275
In5 0.00240 -0.00255 -0.00213
In6 -0.00489 0.00669 -0.00261
Ta1 0.00898 0.00195 -0.00294
Ta2 -0.00304 -0.00385 -0.00094
Ta3 -0.00094 -0.00264 0.00025
Ta4 -0.00402 -0.00230 -0.00294

F11 moved by 0.00078 0.01498 -0.00002
F1 0.00143 -0.00294 0.00074
F2 -0.00111 0.00080 0.00229
F3 0.00135 0.00344 0.00367
F4 -0.00202 -0.00608 0.00697
F5 -0.00129 0.00229 0.00159
F6 0.00599 0.00241 0.00288
F7 -0.00390 0.00954 -0.00813
F8 -0.01485 -0.00771 -0.00330
F9 -0.00410 0.00214 0.00539
F10 -0.00064 0.00223 -0.00137
F11 -0.00891 -0.17607 0.09750
F12 0.00334 0.00196 0.00170
F13 -0.00375 0.00835 0.00227
F14 0.00494 0.01379 -0.00284
F15 0.00498 0.00335 0.00075
F16 0.00161 -0.00142 -0.00680
F17 0.00129 0.00005 -0.00436
F18 -0.01626 0.02211 0.00301
F19 0.00186 0.00725 -0.00195
F20 0.01707 0.02164 0.01024
F21 0.00113 0.00109 0.00053
F22 -0.00224 -0.00033 -0.00192
F23 -0.00228 0.00218 0.00359
F24 0.00036 -0.00185 -0.00081
F25 -0.00136 0.00371 -0.00211
F26 -0.00969 -0.01033 -0.01424
F27 -0.00049 0.00649 -0.00351
F28 0.00924 -0.00165 -0.00989
F29 -0.00189 -0.00095 -0.00204
F30 0.00012 -0.00190 -0.00530
F31 -0.00039 -0.00198 -0.00182
F32 -0.00011 0.00068 0.00233
F33 -0.00112 0.00300 -0.00329
F34 0.00298 -0.00323 -0.00447
F35 -0.00421 0.00623 -0.00579
F36 0.01000 -0.00844 -0.00445
F37 -0.00019 -0.00451 0.00369
F38 0.00478 0.00132 -0.00274
F39 0.00070 -0.00034 0.00196
F40 0.00816 0.00298 0.00341
F41 -0.01554 0.01586 0.01029
F42 -0.00440 -0.00957 -0.00474
F43 0.01427 0.01884 0.01421
F44 0.00000 -0.00331 0.00308
F45 -0.00308 -0.00220 -0.00196
F46 0.00297 -0.00353 -0.00370
Zr1 0.00426 0.03406 -0.02441
Zr2 -0.00443 -0.01866 -0.01772
In1 -0.00089 -0.00437 -0.00168
In2 0.00318 -0.00996 0.00220
In3 -0.00160 -0.00908 -0.01574
In4 0.00390 0.00974 0.00356
In5 -0.00071 0.00857 0.00418
In6 0.00006 0.08187 -0.05177
Ta1 0.00933 -0.00150 0.00537
Ta2 -0.00296 -0.00606 0.00834
Ta3 -0.00123 0.00039 0.00547
Ta4 -0.00366 -0.00039 0.00168

F11 moved by -0.00078 -0.01498 0.00002
F1 0.00182 -0.00790 0.00729
F2 -0.00189 -0.00032 0.00462
F3 -0.00147 -0.00263 -0.00166
F4 0.00021 0.00551 -0.00487
F5 0.00104 -0.00194 -0.00353
F6 0.00691 0.00180 0.00490
F7 -0.00320 0.00716 -0.00597
F8 -0.01439 -0.00802 -0.00177
F9 -0.00509 0.00288 0.00770
F10 -0.00056 0.00153 -0.00124
F11 0.00702 0.17814 -0.10075
F12 -0.00309 -0.00531 -0.00509
F13 0.00156 -0.00531 -0.00045
F14 -0.00605 -0.01349 0.00268
F15 0.00536 0.00330 0.00250
F16 0.00040 -0.00099 -0.00334
F17 -0.00058 -0.00045 -0.00013
F18 0.01574 -0.02176 -0.00091
F19 0.00103 -0.00781 0.00123
F20 -0.01668 -0.02073 -0.01012
F21 0.00209 -0.00115 0.00323
F22 -0.00106 -0.00113 0.00100
F23 0.00088 -0.00209 -0.00240
F24 -0.00139 0.00186 0.00175
F25 -0.00134 0.00418 -0.00079
F26 0.00884 0.00714 0.01105
F27 -0.00078 -0.00491 0.00345
F28 -0.00785 0.00350 0.01019
F29 -0.00044 0.00289 0.00098
F30 0.00033 -0.00095 -0.00188
F31 -0.00051 -0.00205 -0.00129
F32 -0.00167 0.00109 0.00590
F33 -0.00112 0.00028 0.00156
F34 0.00156 -0.00021 -0.00174
F35 0.00505 -0.00721 0.00647
F36 -0.01082 0.00753 0.00404
F37 -0.00039 0.00611 -0.00533
F38 0.00430 0.00191 -0.00171
F39 0.00056 0.00010 0.00109
F40 0.00899 0.00363 0.00449
F41 0.01686 -0.01741 -0.01165
F42 0.00626 0.01139 0.00636
F43 -0.01582 -0.01922 -0.01214
F44 0.00009 -0.00329 0.00428
F45 -0.00149 0.00058 0.00017
F46 -0.00319 0.00287 0.00782
Zr1 -0.00393 -0.03120 0.01828
Zr2 0.00332 0.02046 0.02028
In1 -0.00052 0.00750 -0.00137
In2 0.00125 0.01220 -0.00174
In3 0.00255 0.01126 0.01155
In4 -0.00134 -0.01175 -0.00537
In5 -0.00011 -0.00970 -0.00415
In6 0.00158 -0.09160 0.06090
Ta1 0.00852 0.00460 -0.00858
Ta2 -0.00311 -0.00205 -0.00705
Ta3 -0.00032 -0.00486 -0.00274
Ta4 -0.00390 -0.00399 -0.00600

F11 moved by 0.00244 0.00237 0.01461
F1 0.00211 -0.00881 0.00786
F2 -0.00189 0.00008 0.00466
F3 -0.00097 -0.00033 -0.00091
F4 -0.00251 0.00527 -0.00050
F5 0.00018 0.00005 -0.00190
F6 0.00694 0.00199 0.00490
F7 -0.00317 0.00714 -0.00576
F8 -0.01433 -0.00806 -0.00160
F9 -0.00555 0.00315 0.00867
F10 -0.00059 0.00151 -0.00051
F11 -0.00785 0.06661 -0.11418
F12 -0.00123 -0.00293 -0.00337
F13 0.00009 -0.00060 -0.00057
F14 -0.00581 -0.01009 0.00116
F15 0.00548 0.00331 0.00266
F16 0.00023 -0.00087 -0.00286
F17 -0.00054 -0.00014 -0.00023
F18 0.00669 -0.00745 -0.00763
F19 0.00185 -0.00059 -0.00262
F20 0.00098 0.00529 -0.00929
F21 0.00218 -0.00126 0.00350
F22 -0.00098 -0.00081 0.00104
F23 -0.00012 -0.00056 -0.00074
F24 -0.00221 0.00216 0.00319
F25 -0.00116 0.00375 -0.00017
F26 0.01180 -0.00150 0.01809
F27 -0.00067 -0.00247 0.00084
F28 -0.00437 -0.00053 0.00509
F29 -0.00022 0.00281 0.00184
F30 0.00044 -0.00066 -0.00071
F31 -0.00047 -0.00181 -0.00081
F32 -0.00186 0.00118 0.00639
F33 -0.00085 -0.00104 0.00264
F34 0.00066 0.00067 0.00025
F35 0.00275 -0.00464 0.00345
F36 -0.01063 -0.00160 0.00229
F37 -0.00019 0.00542 -0.00358
F38 0.00407 0.00193 -0.00125
F39 0.00079 0.00036 0.00204
F40 0.00929 0.00385 0.00501
F41 0.00629 -0.00606 -0.00956
F42 0.01582 -0.00009 0.03379
F43 -0.00426 -0.00194 -0.00689
F44 0.00014 -0.00383 0.00496
F45 -0.00106 0.00060 0.00106
F46 -0.00154 0.00014 0.00512
Zr1 -0.00126 -0.00784 0.04000
Zr2 -0.00048 0.00379 0.01340
In1 -0.00044 0.00335 -0.00188
In2 0.00152 0.00672 -0.00163
In3 0.00045 -0.00043 0.00845
In4 -0.00247 -0.00635 -0.00907
In5 -0.00407 -0.00590 -0.00774
In6 0.00151 -0.03561 0.03940
Ta1 0.00842 0.00485 -0.00984
Ta2 -0.00335 -0.00163 -0.00837
Ta3 -0.00009 -0.00519 -0.00704
Ta4 -0.00348 -0.00438 -0.01050

F11 moved by -0.00244 -0.00237 -0.01461
F1 0.00115 -0.00207 0.00021
F2 -0.00110 0.00040 0.00224
F3 0.00083 0.00114 0.00289
F4 0.00064 -0.00571 0.00258
F5 -0.00042 0.00030 -0.00008
F6 0.00596 0.00221 0.00288
F7 -0.00392 0.00955 -0.00833
F8 -0.01491 -0.00768 -0.00346
F9 -0.00364 0.00187 0.00443
F10 -0.00061 0.00222 -0.00207
F11 0.00694 -0.06841 0.11545
F12 0.00151 -0.00041 0.00002
F13 -0.00230 0.00366 0.00241
F14 0.00475 0.01041 -0.00135
F15 0.00487 0.00334 0.00059
F16 0.00177 -0.00154 -0.00728
F17 0.00123 -0.00024 -0.00423
F18 -0.00665 0.00710 0.00989
F19 0.00104 0.00001 0.00189
F20 -0.00115 -0.00505 0.00914
F21 0.00104 0.00120 0.00026
F22 -0.00230 -0.00064 -0.00193
F23 -0.00129 0.00065 0.00198
F24 0.00117 -0.00212 -0.00223
F25 -0.00154 0.00414 -0.00272
F26 -0.01235 -0.00197 -0.02068
F27 -0.00059 0.00399 -0.00090
F28 0.00584 0.00227 -0.00488
F29 -0.00211 -0.00086 -0.00289
F30 0.00001 -0.00217 -0.00645
F31 -0.00043 -0.00220 -0.00230
F32 0.00007 0.00060 0.00185
F33 -0.00140 0.00436 -0.00440
F34 0.00390 -0.00416 -0.00650
F35 -0.00182 0.00359 -0.00270
F36 0.00991 0.00092 -0.00276
F37 -0.00040 -0.00392 0.00201
F38 0.00501 0.00131 -0.00319
F39 0.00046 -0.00058 0.00099
F40 0.00786 0.00275 0.00289
F41 -0.00531 0.00478 0.00830
F42 -0.01465 0.00216 -0.03396
F43 0.00302 0.00196 0.00919
F44 -0.00005 -0.00277 0.00241
F45 -0.00351 -0.00222 -0.00284
F46 0.00124 -0.00071 -0.00091
Zr1 0.00115 0.00941 -0.04417
Zr2 -0.00071 -0.00201 -0.01104
In1 -0.00097 -0.00023 -0.00109
In2 0.00292 -0.00448 0.00200
In3 0.00055 0.00253 -0.01242
In4 0.00496 0.00431 0.00715
In5 0.00340 0.00482 0.00783
In6 -0.00024 0.03170 -0.03581
Ta1 0.00942 -0.00171 0.00661
Ta2 -0.00271 -0.00653 0.00961
Ta3 -0.00144 0.00067 0.00972
Ta4 -0.00410 0.00004 0.00615

F12 moved by 0.01500 0.00000 -0.00001
F1 0.00170 -0.00617 0.00511
F2 -0.00207 0.00063 0.00473
F3 0.00035 0.00000 0.00145
F4 -0.00092 -0.00004 0.00112
F5 -0.00040 -0.00007 -0.00010
F6 0.00705 0.00241 0.00489
F7 -0.00342 0.00794 -0.00637
F8 -0.01439 -0.00776 -0.00203
F9 -0.00498 0.00227 0.00761
F10 -0.00062 -0.00596 0.01214
F11 0.00000 0.00236 -0.00218
F12 -0.18292 -0.06513 -0.08014
F13 0.03018 -0.00536 -0.01344
F14 -0.00474 0.00817 -0.00592
F15 0.00559 0.00390 0.00199
F16 0.00052 -0.00088 -0.00375
F17 -0.00375 0.00286 0.00158
F18 0.00081 -0.00048 -0.00035
F19 0.00139 -0.00890 0.00868
F20 -0.00077 -0.00028 -0.00174
F21 0.00163 -0.00004 0.00264
F22 -0.00041 0.00000 0.00043
F23 0.03641 -0.00796 -0.01422
F24 -0.00101 0.00031 0.00132
F25 -0.00116 0.00363 -0.00085
F26 0.00002 -0.00085 -0.00055
F27 -0.00075 -0.00056 0.00182
F28 0.00013 0.00182 0.00161
F29 -0.00076 0.00147 0.00032
F30 0.00031 -0.00113 -0.00229
F31 -0.00052 -0.00234 -0.00087
F32 -0.00165 0.00132 0.00544
F33 -0.00112 0.00278 -0.00152
F34 0.00403 -0.00309 -0.00465
F35 0.00086 0.00179 -0.00137
F36 -0.00126 0.00152 -0.00075
F37 0.00703 0.02110 -0.00877
F38 0.00430 0.00163 -0.00173
F39 0.00073 -0.00056 0.00239
F40 0.00909 0.00295 0.00450
F41 -0.00319 0.00394 0.00493
F42 0.00158 0.00201 0.00006
F43 0.01931 0.01269 0.01169
F44 0.00025 -0.00506 0.00454
F45 -0.00376 -0.00208 -0.00239
F46 -0.00040 0.00079 0.00121
Zr1 -0.00154 -0.00743 0.00536
Zr2 0.08666 0.02394 0.06288
In1 -0.00027 0.00249 -0.00437
In2 0.01556 0.02447 0.02218
In3 -0.00048 0.00507 -0.00194
In4 0.00119 -0.00209 -0.00346
In5 -0.00127 -0.00558 0.00640
In6 0.00044 -0.00496 -0.00353
Ta1 0.00878 0.00159 -0.00639
Ta2 -0.00217 -0.00746 -0.00377
Ta3 -0.00067 -0.00220 -0.00262
Ta4 -0.00453 0.00658 -0.00695

F12 moved by -0.01500 0.00000 0.00001
F1 0.00156 -0.00470 0.00296
F2 -0.00095 -0.00014 0.00220
F3 -0.00048 0.00080 0.00056
F4 -0.00092 -0.00044 0.00097
F5 0.00015 0.00042 -0.00185
F6 0.00586 0.00181 0.00291
F7 -0.00367 0.00875 -0.00772
F8 -0.01484 -0.00797 -0.00302
F9 -0.00422 0.00275 0.00550
F10 -0.00043 0.00966 -0.01461
F11 -0.00075 -0.00402 0.00179
F12 0.17586 0.06185 0.07292
F13 -0.03263 0.00788 0.01555
F14 0.00369 -0.00762 0.00567
F15 0.00476 0.00276 0.00127
F16 0.00147 -0.00152 -0.00636
F17 0.00440 -0.00318 -0.00596
F18 -0.00079 0.00021 0.00249
F19 0.00132 0.00818 -0.00932
F20 0.00062 0.00056 0.00159
F21 0.00160 -0.00003 0.00115
F22 -0.00288 -0.00146 -0.00134
F23 -0.03754 0.00793 0.01495
F24 -0.00003 -0.00027 -0.00035
F25 -0.00153 0.00425 -0.00204
F26 -0.00085 -0.00248 -0.00256
F27 -0.00050 0.00204 -0.00182
F28 0.00137 -0.00002 -0.00138
F29 -0.00156 0.00048 -0.00135
F30 0.00014 -0.00170 -0.00485
F31 -0.00038 -0.00169 -0.00222
F32 -0.00016 0.00047 0.00282
F33 -0.00113 0.00052 -0.00022
F34 0.00054 -0.00038 -0.00160
F35 0.00008 -0.00286 0.00209
F36 0.00041 -0.00217 0.00017
F37 -0.00761 -0.01906 0.00695
F38 0.00477 0.00161 -0.00270
F39 0.00053 0.00033 0.00067
F40 0.00807 0.00365 0.00342
F41 0.00407 -0.00527 -0.00617
F42 0.00023 -0.00002 0.00123
F43 -0.02010 -0.01230 -0.00907
F44 -0.00016 -0.00157 0.00284
F45 -0.00082 0.00044 0.00060
F46 0.00010 -0.00134 0.00298
Zr1 0.00092 0.00726 -0.00820
Zr2 -0.07936 -0.02045 -0.05499
In1 -0.00114 0.00065 0.00131
In2 -0.01258 -0.02437 -0.02343
In3 0.00149 -0.00292 -0.00209
In4 0.00134 0.00006 0.00149
In5 0.00053 0.00438 -0.00620
In6 0.00084 0.00259 0.00663
Ta1 0.00907 0.00153 0.00306
Ta2 -0.00383 -0.00072 0.00490
Ta3 -0.00087 -0.00230 0.00523
Ta4 -0.00308 -0.01083 0.00252

F12 moved by 0.00078 0.01498 -0.00002
F1 0.00168 -0.00596 0.00470
F2 -0.00179 0.00033 0.00409
F3 -0.00028 -0.00011 0.00069
F4 -0.00094 0.00047 0.00060
F5 0.00000 -0.00013 -0.00112
F6 0.00675 0.00219 0.00442
F7 -0.00345 0.00802 -0.00659
F8 -0.01453 -0.00791 -0.00225
F9 -0.00440 0.00218 0.00629
F10 -0.00138 -0.00522 0.00026
F11 -0.00008 0.00289 -0.00218
F12 -0.07099 -0.10618 -0.03973
F13 0.01548 -0.00778 -0.00756
F14 0.00188 0.03149 -0.00907
F15 0.00567 0.00413 0.00216
F16 0.00075 -0.00117 -0.00439
F17 -0.00434 0.00409 0.00467
F18 0.00041 -0.00008 -0.00008
F19 -0.00150 -0.00444 -0.00263
F20 -0.00048 0.00055 -0.00209
F21 0.00176 -0.00055 0.00288
F22 -0.00093 -0.00042 0.00077
F23 0.00544 -0.00872 -0.00483
F24 -0.00072 0.00026 0.00080
F25 -0.00133 0.00395 -0.00130
F26 -0.00006 -0.00090 -0.00076
F27 -0.00076 -0.00067 0.00148
F28 0.00043 0.00164 0.00121
F29 -0.00099 0.00128 -0.00015
F30 0.00025 -0.00117 -0.00308
F31 -0.00044 -0.00202 -0.00132
F32 -0.00185 0.00141 0.00566
F33 -0.00125 0.00350 -0.00148
F34 0.00331 -0.00196 -0.00514
F35 0.00149 0.00173 -0.00034
F36 -0.00215 0.00312 0.00002
F37 0.01495 0.01945 -0.00485
F38 0.00449 0.00169 -0.00208
F39 0.00066 -0.00017 0.00171
F40 0.00834 0.00287 0.00379
F41 0.00108 0.00320 0.00758
F42 0.00269 0.00438 0.00167
F43 0.00020 0.00322 0.00485
F44 0.00004 -0.00345 0.00347
F45 -0.00324 -0.00100 -0.00255
F46 -0.00083 0.00236 0.00254
Zr1 -0.00488 -0.01636 0.00379
Zr2 0.00496 0.02838 0.01172
In1 -0.00054 0.00269 -0.00249
In2 0.03473 0.05749 0.03669
In3 0.00107 0.00204 0.00066
In4 0.00112 -0.00225 -0.00223
In5 -0.00088 -0.01066 0.00455
In6 0.00199 -0.00466 -0.00411
Ta1 0.00882 0.00214 -0.00430
Ta2 -0.00106 -0.00787 -0.00599
Ta3 -0.00075 -0.00279 0.00003
Ta4 -0.00365 0.00144 0.00094

F12 moved by -0.00078 -0.01498 0.00002
F1 0.00158 -0.00491 0.00334
F2 -0.00121 0.00015 0.00281
F3 0.00014 0.00093 0.00129
F4 -0.00091 -0.00096 0.00150
F5 -0.00024 0.00048 -0.00085
F6 0.00615 0.00201 0.00336
F7 -0.00365 0.00868 -0.00751
F8 -0.01471 -0.00783 -0.00281
F9 -0.00479 0.00284 0.00680
F10 0.00022 0.00894 -0.00273
F11 -0.00069 -0.00467 0.00188
F12 0.07438 0.10623 0.03905
F13 -0.01780 0.01085 0.00946
F14 -0.00301 -0.03240 0.00918
F15 0.00468 0.00252 0.00108
F16 0.00125 -0.00124 -0.00576
F17 0.00511 -0.00453 -0.00924
F18 -0.00043 -0.00014 0.00228
F19 0.00436 0.00397 0.00183
F20 0.00037 -0.00025 0.00202
F21 0.00147 0.00050 0.00088
F22 -0.00235 -0.00102 -0.00165
F23 -0.00705 0.00891 0.00612
F24 -0.00031 -0.00023 0.00016
F25 -0.00136 0.00393 -0.00160
F26 -0.00077 -0.00246 -0.00236
F27 -0.00049 0.00218 -0.00152
F28 0.00109 0.00013 -0.00102
F29 -0.00134 0.00066 -0.00090
F30 0.00019 -0.00167 -0.00409
F31 -0.00046 -0.00200 -0.00178
F32 0.00007 0.00037 0.00256
F33 -0.00099 -0.00021 -0.00027
F34 0.00125 -0.00151 -0.00111
F35 -0.00059 -0.00278 0.00108
F36 0.00132 -0.00382 -0.00059
F37 -0.01499 -0.01748 0.00322
F38 0.00459 0.00155 -0.00237
F39 0.00059 -0.00004 0.00133
F40 0.00880 0.00374 0.00412
F41 0.00002 -0.00458 -0.00874
F42 -0.00090 -0.00242 -0.00037
F43 -0.00172 -0.00342 -0.00277
F44 0.00005 -0.00317 0.00389
F45 -0.00135 -0.00064 0.00075
F46 0.00053 -0.00294 0.00165
Zr1 0.00446 0.01643 -0.00685
Zr2 -0.00650 -0.02652 -0.00935
In1 -0.00087 0.00044 -0.00050
In2 -0.03328 -0.05804 -0.03922
In3 -0.00008 -0.00004 -0.00469
In4 0.00141 0.00025 0.00031
In5 0.00012 0.00952 -0.00439
In6 -0.00061 0.00244 0.00734
Ta1 0.00903 0.00099 0.00108
Ta2 -0.00503 -0.00027 0.00729
Ta3 -0.00079 -0.00172 0.00268
Ta4 -0.00392 -0.00573 -0.00529

F12 moved by 0.00244 0.00237 0.01461
F1 0.00176 -0.00675 0.00598
F2 -0.00261 0.00109 0.00594
F3 0.00085 -0.00022 0.00266
F4 -0.00094 -0.00032 0.00152
F5 -0.00074 -0.00016 0.00088
F6 0.00761 0.00272 0.00579
F7 -0.00331 0.00762 -0.00577
F8 -0.01418 -0.00765 -0.00159
F9 -0.00531 0.00214 0.00854
F10 0.00462 -0.01225 0.02771
F11 0.00007 0.00354 -0.00310
F12 -0.11437 -0.06163 -0.11812
F13 0.00789 -0.01221 -0.00857
F14 -0.00231 0.01014 -0.01019
F15 0.00589 0.00442 0.00236
F16 0.00009 -0.00057 -0.00257
F17 -0.00560 0.00661 0.00528
F18 0.00162 -0.00170 -0.00142
F19 0.00752 -0.01280 0.01500
F20 -0.00125 -0.00104 -0.00280
F21 0.00160 0.00008 0.00328
F22 -0.00017 0.00082 0.00079
F23 0.00867 -0.00629 -0.01282
F24 -0.00145 0.00050 0.00210
F25 -0.00097 0.00328 -0.00028
F26 0.00030 -0.00037 0.00015
F27 -0.00091 -0.00089 0.00298
F28 -0.00008 0.00231 0.00240
F29 -0.00041 0.00183 0.00104
F30 0.00039 -0.00088 -0.00108
F31 -0.00059 -0.00268 -0.00019
F32 -0.00233 0.00173 0.00664
F33 -0.00123 0.00359 -0.00216
F34 0.00458 -0.00394 -0.00574
F35 0.00053 0.00226 -0.00304
F36 -0.00092 0.00126 -0.00182
F37 0.00224 0.01282 -0.01225
F38 0.00408 0.00162 -0.00126
F39 0.00084 -0.00110 0.00337
F40 0.00952 0.00254 0.00511
F41 0.00072 0.00778 0.00954
F42 0.00085 0.00183 -0.00099
F43 0.00883 0.01019 0.01148
F44 0.00057 -0.00660 0.00534
F45 -0.00427 -0.00302 -0.00299
F46 -0.00006 0.00074 -0.00001
Zr1 -0.00264 -0.00760 0.01044
Zr2 0.05504 0.02014 0.06029
In1 -0.00005 0.00282 -0.00751
In2 0.02669 0.03784 0.04159
In3 -0.00051 0.00893 -0.00361
In4 0.00115 -0.00248 -0.00556
In5 -0.00102 -0.00426 0.00934
In6 0.00193 -0.00811 -0.00675
Ta1 0.00866 0.00139 -0.01063
Ta2 -0.00058 -0.01083 -0.00775
Ta3 -0.00062 -0.00191 -0.00641
Ta4 -0.00567 0.01369 -0.01055

F12 moved by -0.00244 -0.00237 -0.01461
F1 0.00149 -0.00411 0.00207
F2 -0.00039 -0.00061 0.00097
F3 -0.00097 0.00103 -0.00067
F4 -0.00090 -0.00016 0.00056
F5 0.00049 0.00050 -0.00284
F6 0.00530 0.00148 0.00199
F7 -0.00378 0.00908 -0.00833
F8 -0.01506 -0.00809 -0.00346
F9 -0.00388 0.00289 0.00455
F10 -0.00602 0.01630 -0.03129
F11 -0.00083 -0.00523 0.00273
F12 0.11315 0.06088 0.11573
F13 -0.00981 0.01510 0.01029
F14 0.00125 -0.00971 0.01005
F15 0.00445 0.00223 0.00090
F16 0.00191 -0.00184 -0.00757
F17 0.00639 -0.00710 -0.00984
F18 -0.00161 0.00144 0.00355
F19 -0.00444 0.01190 -0.01533
F20 0.00110 0.00131 0.00265
F21 0.00163 -0.00015 0.00049
F22 -0.00312 -0.00228 -0.00167
F23 -0.01036 0.00647 0.01409
F24 0.00041 -0.00047 -0.00114
F25 -0.00173 0.00461 -0.00262
F26 -0.00114 -0.00298 -0.00327
F27 -0.00035 0.00240 -0.00300
F28 0.00159 -0.00052 -0.00220
F29 -0.00192 0.00012 -0.00209
F30 0.00006 -0.00195 -0.00608
F31 -0.00031 -0.00134 -0.00291
F32 0.00055 0.00005 0.00160
F33 -0.00101 -0.00032 0.00045
F34 -0.00006 0.00050 -0.00044
F35 0.00042 -0.00329 0.00379
F36 0.00009 -0.00195 0.00123
F37 -0.00298 -0.01137 0.01055
F38 0.00499 0.00162 -0.00318
F39 0.00042 0.00087 -0.00032
F40 0.00762 0.00408 0.00280
F41 0.00037 -0.00892 -0.01055
F42 0.00094 0.00013 0.00229
F43 -0.01008 -0.01016 -0.00913
F44 -0.00049 0.00003 0.00201
F45 -0.00027 0.00142 0.00125
F46 -0.00024 -0.00130 0.00423
Zr1 0.00207 0.00749 -0.01333
Zr2 -0.05197 -0.01749 -0.05653
In1 -0.00136 0.00031 0.00450
In2 -0.02511 -0.03920 -0.04306
In3 0.00149 -0.00678 -0.00038
In4 0.00138 0.00046 0.00365
In5 0.00027 0.00316 -0.00929
In6 -0.00054 0.00579 0.00996
Ta1 0.00919 0.00173 0.00739
Ta2 -0.00550 0.00273 0.00896
Ta3 -0.00093 -0.00260 0.00910
Ta4 -0.00188 -0.01822 0.00619

F13 moved by 0.01500 0.00000 -0.00001
F1 0.00159 -0.00516 0.00363
F2 -0.00135 0.00021 0.00305
F3 -0.00115 0.00069 0.00208
F4 -0.00097 -0.00073 0.00155
F5 0.00010 0.00055 -0.00155
F6 0.00623 0.00202 0.00351
F7 -0.00361 0.00855 -0.00733
F8 -0.01468 -0.00787 -0.00270
F9 -0.00463 0.00262 0.00655
F10 -0.00078 0.00326 -0.00208
F11 -0.00051 -0.00351 0.00151
F12 0.03180 0.01354 -0.00041
F13 -0.13194 0.08854 -0.00907
F14 0.01092 -0.01112 -0.00186
F15 0.00493 0.00305 0.00135
F16 0.00116 -0.00125 -0.00550
F17 0.00165 -0.00062 -0.00395
F18 -0.00336 0.00154 0.00264
F19 0.02500 0.00360 -0.01952
F20 0.00158 0.00028 0.00189
F21 0.00148 0.00032 0.00138
F22 -0.00250 -0.00074 -0.00146
F23 -0.01220 -0.00074 0.01824
F24 -0.00039 -0.00011 0.00028
F25 -0.00136 0.00394 -0.00156
F26 -0.00066 -0.00236 -0.00215
F27 -0.00014 0.00171 -0.00114
F28 0.00086 0.00038 -0.00043
F29 -0.00126 0.00077 -0.00073
F30 0.00020 -0.00155 -0.00394
F31 -0.00041 -0.00192 -0.00174
F32 -0.00054 0.00070 0.00341
F33 -0.00123 0.00103 -0.00109
F34 0.00152 -0.00174 -0.00228
F35 -0.00184 -0.00680 -0.00088
F36 0.00072 -0.00260 -0.00050
F37 -0.00141 -0.01178 0.01016
F38 0.00457 0.00158 -0.00232
F39 0.00062 -0.00008 0.00148
F40 0.00855 0.00343 0.00398
F41 0.00719 -0.00612 -0.00963
F42 -0.00023 -0.00108 0.00013
F43 -0.00866 0.00151 -0.00025
F44 0.00004 -0.00332 0.00372
F45 -0.00174 -0.00078 -0.00012
F46 0.00053 -0.00195 0.00160
Zr1 -0.00035 0.01475 -0.00558
Zr2 0.08067 -0.07649 -0.00183
In1 -0.00139 0.00068 -0.00104
In2 0.00302 -0.00252 0.01638
In3 0.00282 -0.00585 -0.00116
In4 0.00145 -0.00011 -0.00031
In5 0.00024 0.00581 -0.00192
In6 -0.00171 0.00118 0.00400
Ta1 0.00902 0.00133 0.00010
Ta2 -0.00302 -0.00319 0.00379
Ta3 -0.00084 -0.00203 0.00224
Ta4 -0.00359 -0.00345 -0.00257

F13 moved by -0.01500 0.00000 0.00001
F1 0.00167 -0.00570 0.00443
F2 -0.00166 0.00026 0.00386
F3 0.00100 0.00013 -0.00016
F4 -0.00087 0.00026 0.00053
F5 -0.00035 -0.00021 -0.00040
F6 0.00668 0.00219 0.00428
F7 -0.00348 0.00815 -0.00676
F8 -0.01455 -0.00787 -0.00235
F9 -0.00456 0.00240 0.00654
F10 -0.00042 0.00047 -0.00052
F11 -0.00027 0.00179 -0.00184
F12 -0.03103 -0.01652 -0.00323
F13 0.13336 -0.09155 0.01121
F14 -0.01179 0.01092 0.00160
F15 0.00542 0.00361 0.00190
F16 0.00084 -0.00116 -0.00463
F17 -0.00096 0.00023 -0.00052
F18 0.00337 -0.00167 -0.00050
F19 -0.02277 -0.00417 0.01947
F20 -0.00171 -0.00002 -0.00200
F21 0.00175 -0.00039 0.00239
F22 -0.00079 -0.00071 0.00058
F23 0.01111 0.00064 -0.01683
F24 -0.00064 0.00014 0.00068
F25 -0.00134 0.00394 -0.00134
F26 -0.00017 -0.00098 -0.00097
F27 -0.00113 -0.00021 0.00113
F28 0.00065 0.00140 0.00063
F29 -0.00107 0.00117 -0.00031
F30 0.00024 -0.00129 -0.00322
F31 -0.00049 -0.00209 -0.00136
F32 -0.00125 0.00108 0.00483
F33 -0.00101 0.00227 -0.00065
F34 0.00303 -0.00172 -0.00396
F35 0.00268 0.00587 0.00170
F36 -0.00156 0.00193 -0.00007
F37 0.00088 0.01359 -0.01200
F38 0.00450 0.00165 -0.00212
F39 0.00064 -0.00014 0.00156
F40 0.00859 0.00318 0.00393
F41 -0.00626 0.00479 0.00849
F42 0.00203 0.00307 0.00117
F43 0.00741 -0.00179 0.00246
F44 0.00004 -0.00328 0.00365
F45 -0.00284 -0.00084 -0.00167
F46 -0.00085 0.00140 0.00260
Zr1 -0.00001 -0.01478 0.00260
Zr2 -0.08620 0.08432 0.00391
In1 0.00001 0.00247 -0.00197
In2 0.00181 0.00475 -0.01637
In3 -0.00201 0.00794 -0.00277
In4 0.00108 -0.00191 -0.00162
In5 -0.00102 -0.00703 0.00207
In6 0.00313 -0.00348 -0.00081
Ta1 0.00882 0.00180 -0.00335
Ta2 -0.00305 -0.00495 -0.00256
Ta3 -0.00070 -0.00248 0.00045
Ta4 -0.00396 -0.00089 -0.00175

F13 moved by 0.00078 0.01498 -0.00002
F1 0.00164 -0.00574 0.00451
F2 -0.00152 -0.00009 0.00358
F3 -0.00074 -0.00136 -0.00239
F4 -0.00069 0.00189 -0.00102
F5 0.00026 -0.00065 -0.00167
F6 0.00657 0.00199 0.00415
F7 -0.00347 0.00807 -0.00683
F8 -0.01461 -0.00794 -0.00242
F9 -0.00442 0.00243 0.00616
F10 -0.00055 0.00177 -0.00248
F11 0.00003 0.00581 -0.00344
F12 -0.00495 -0.00998 -0.01315
F13 0.08466 -0.15869 0.02809
F14 -0.00751 0.00545 0.00267
F15 0.00534 0.00344 0.00194
F16 0.00093 -0.00127 -0.00486
F17 -0.00042 -0.00071 -0.00077
F18 0.00252 0.01939 -0.00522
F19 0.00050 -0.01498 0.00485
F20 -0.00118 0.00071 -0.00182
F21 0.00184 -0.00070 0.00242
F22 -0.00108 -0.00154 0.00058
F23 -0.00270 -0.00645 -0.02351
F24 -0.00051 0.00029 0.00042
F25 -0.00144 0.00418 -0.00154
F26 0.00010 -0.00037 -0.00063
F27 -0.00079 -0.00184 0.00232
F28 0.00001 0.00245 0.00204
F29 -0.00110 0.00136 -0.00042
F30 0.00022 -0.00132 -0.00356
F31 -0.00046 -0.00197 -0.00166
F32 -0.00118 0.00097 0.00472
F33 -0.00086 0.00209 0.00003
F34 0.00272 -0.00108 -0.00387
F35 -0.00151 0.01427 0.01085
F36 -0.00219 0.00339 0.00035
F37 0.00056 0.01261 -0.00901
F38 0.00458 0.00172 -0.00228
F39 0.00058 0.00018 0.00095
F40 0.00853 0.00330 0.00368
F41 -0.00442 0.00553 0.00901
F42 0.00259 0.00497 0.00181
F43 0.00605 0.02624 0.01646
F44 -0.00004 -0.00263 0.00332
F45 -0.00253 -0.00021 -0.00149
F46 -0.00161 0.00216 0.00352
Zr1 0.00708 -0.02203 -0.00005
Zr2 -0.07794 0.10596 -0.00694
In1 -0.00002 0.00421 -0.00069
In2 0.00848 0.02063 -0.01496
In3 -0.00558 0.00373 0.00928
In4 0.00095 -0.00380 -0.00134
In5 -0.00097 -0.01029 0.00106
In6 -0.00067 -0.00815 -0.00715
Ta1 0.00879 0.00235 -0.00274
Ta2 -0.00332 -0.00332 -0.00301
Ta3 -0.00068 -0.00309 0.00178
Ta4 -0.00389 -0.00336 0.00038

F13 moved by -0.00078 -0.01498 0.00002
F1 0.00161 -0.00513 0.00355
F2 -0.00149 0.00057 0.00332
F3 0.00061 0.00220 0.00434
F4 -0.00116 -0.00237 0.00312
F5 -0.00050 0.00101 -0.00030
F6 0.00634 0.00221 0.00364
F7 -0.00363 0.00863 -0.00727
F8 -0.01463 -0.00780 -0.00264
F9 -0.00478 0.00259 0.00694
F10 -0.00065 0.00195 -0.00009
F11 -0.00079 -0.00752 0.00310
F12 0.00498 0.00640 0.00957
F13 -0.08139 0.15849 -0.02567
F14 0.00652 -0.00525 -0.00292
F15 0.00501 0.00321 0.00130
F16 0.00107 -0.00114 -0.00527
F17 0.00111 0.00034 -0.00369
F18 -0.00271 -0.02046 0.00768
F19 0.00255 0.01432 -0.00566
F20 0.00106 -0.00041 0.00172
F21 0.00138 0.00064 0.00135
F22 -0.00220 0.00011 -0.00147
F23 0.00134 0.00617 0.02465
F24 -0.00053 -0.00025 0.00055
F25 -0.00126 0.00370 -0.00136
F26 -0.00093 -0.00298 -0.00248
F27 -0.00047 0.00331 -0.00234
F28 0.00149 -0.00067 -0.00181
F29 -0.00122 0.00059 -0.00061
F30 0.00023 -0.00151 -0.00360
F31 -0.00044 -0.00204 -0.00144
F32 -0.00062 0.00081 0.00352
F33 -0.00139 0.00121 -0.00178
F34 0.00183 -0.00239 -0.00236
F35 0.00246 -0.01565 -0.01051
F36 0.00136 -0.00407 -0.00094
F37 -0.00114 -0.01103 0.00737
F38 0.00449 0.00152 -0.00216
F39 0.00068 -0.00040 0.00209
F40 0.00862 0.00330 0.00423
F41 0.00545 -0.00686 -0.01019
F42 -0.00081 -0.00300 -0.00052
F43 -0.00722 -0.02538 -0.01373
F44 0.00013 -0.00398 0.00405
F45 -0.00205 -0.00142 -0.00029
F46 0.00132 -0.00272 0.00067
Zr1 -0.00770 0.02202 -0.00285
Zr2 0.07120 -0.09978 0.00906
In1 -0.00138 -0.00107 -0.00230
In2 -0.00391 -0.01859 0.01513
In3 0.00658 -0.00181 -0.01332
In4 0.00159 0.00178 -0.00061
In5 0.00021 0.00916 -0.00090
In6 0.00198 0.00589 0.01026
Ta1 0.00905 0.00078 -0.00053
Ta2 -0.00274 -0.00485 0.00423
Ta3 -0.00086 -0.00143 0.00089
Ta4 -0.00367 -0.00096 -0.00474

F13 moved by 0.00244 0.00237 0.01461
F1 0.00169 -0.00604 0.00504
F2 -0.00247 0.00123 0.00550
F3 0.00056 -0.00118 0.00852
F4 -0.00104 -0.00118 0.00153
F5 -0.00050 -0.00004 0.00031
F6 0.00729 0.00266 0.00523
F7 -0.00340 0.00791 -0.00612
F8 -0.01430 -0.00767 -0.00189
F9 -0.00503 0.00257 0.00769
F10 -0.00109 -0.00056 0.00079
F11 0.00033 0.00106 -0.00223
F12 -0.00990 -0.00819 -0.00901
F13 -0.01873 0.01688 -0.08600
F14 -0.00323 0.00483 -0.00464
F15 0.00576 0.00395 0.00223
F16 0.00034 -0.00077 -0.00333
F17 -0.00056 0.00106 -0.00058
F18 0.00157 -0.00591 -0.00339
F19 -0.01295 0.00220 0.00106
F20 -0.00101 -0.00181 -0.00301
F21 0.00191 -0.00036 0.00298
F22 -0.00006 0.00080 0.00209
F23 0.01749 -0.02841 0.03516
F24 -0.00099 0.00005 0.00139
F25 -0.00105 0.00339 -0.00068
F26 -0.00030 -0.00141 -0.00135
F27 -0.00033 0.00166 0.00085
F28 0.00034 0.00158 0.00089
F29 -0.00077 0.00127 0.00032
F30 0.00032 -0.00100 -0.00176
F31 -0.00051 -0.00259 -0.00044
F32 -0.00163 0.00138 0.00586
F33 -0.00086 0.00226 -0.00058
F34 0.00236 -0.00239 -0.00315
F35 -0.00163 0.01640 0.00310
F36 -0.00048 -0.00011 -0.00160
F37 0.00048 0.00385 -0.00472
F38 0.00424 0.00156 -0.00154
F39 0.00078 -0.00143 0.00353
F40 0.00857 0.00302 0.00462
F41 0.00312 -0.00224 -0.00536
F42 0.00054 0.00175 -0.00074
F43 -0.00128 0.01675 0.00234
F44 0.00016 -0.00419 0.00445
F45 -0.00240 -0.00124 -0.00096
F46 -0.00056 0.00059 0.00110
Zr1 -0.00048 -0.00348 0.01313
Zr2 0.01854 -0.01616 0.04788
In1 -0.00152 0.00106 -0.00775
In2 0.00825 0.00011 0.01244
In3 0.00525 0.01127 -0.00484
In4 0.00149 -0.00094 -0.00307
In5 -0.00081 -0.00176 0.00308
In6 -0.00204 -0.00584 0.00038
Ta1 0.00888 0.00093 -0.00790
Ta2 -0.00407 -0.00714 -0.00599
Ta3 -0.00089 -0.00136 -0.00421
Ta4 -0.00340 0.00134 -0.00663

F13 moved by -0.00244 -0.00237 -0.01461
F1 0.00156 -0.00482 0.00301
F2 -0.00054 -0.00075 0.00142
F3 -0.00068 0.00195 -0.00629
F4 -0.00081 0.00068 0.00055
F5 0.00026 0.00039 -0.00228
F6 0.00562 0.00155 0.00256
F7 -0.00369 0.00879 -0.00798
F8 -0.01494 -0.00807 -0.00317
F9 -0.00417 0.00245 0.00541
F10 -0.00010 0.00431 -0.00338
F11 -0.00110 -0.00282 0.00191
F12 0.01023 0.00492 0.00584
F13 0.01573 -0.01389 0.09049
F14 0.00209 -0.00465 0.00455
F15 0.00458 0.00270 0.00102
F16 0.00166 -0.00164 -0.00681
F17 0.00125 -0.00144 -0.00387
F18 -0.00157 0.00570 0.00549
F19 0.01570 -0.00273 -0.00199
F20 0.00089 0.00208 0.00289
F21 0.00132 0.00030 0.00079
F22 -0.00323 -0.00226 -0.00300
F23 -0.01962 0.02973 -0.03523
F24 -0.00004 -0.00003 -0.00044
F25 -0.00164 0.00449 -0.00221
F26 -0.00054 -0.00195 -0.00179
F27 -0.00092 -0.00012 -0.00090
F28 0.00117 0.00020 -0.00070
F29 -0.00156 0.00067 -0.00137
F30 0.00012 -0.00184 -0.00540
F31 -0.00038 -0.00143 -0.00266
F32 -0.00016 0.00040 0.00237
F33 -0.00139 0.00101 -0.00115
F34 0.00217 -0.00106 -0.00306
F35 0.00259 -0.01794 -0.00248
F36 -0.00033 -0.00060 0.00102
F37 -0.00110 -0.00247 0.00327
F38 0.00483 0.00168 -0.00290
F39 0.00048 0.00119 -0.00047
F40 0.00859 0.00359 0.00329
F41 -0.00202 0.00079 0.00394
F42 0.00123 0.00019 0.00204
F43 -0.00008 -0.01658 -0.00025
F44 -0.00007 -0.00242 0.00292
F45 -0.00216 -0.00038 -0.00080
F46 0.00027 -0.00117 0.00311
Zr1 -0.00008 0.00351 -0.01614
Zr2 -0.01887 0.01738 -0.04511
In1 0.00009 0.00204 0.00470
In2 -0.00307 0.00190 -0.01368
In3 -0.00418 -0.00914 0.00085
In4 0.00104 -0.00105 0.00117
In5 0.00007 0.00069 -0.00301
In6 0.00336 0.00357 0.00289
Ta1 0.00897 0.00218 0.00466
Ta2 -0.00198 -0.00098 0.00723
Ta3 -0.00066 -0.00313 0.00689
Ta4 -0.00417 -0.00573 0.00226

F14 moved by 0.01500 0.00000 -0.00001
F1 0.00161 -0.00527 0.00388
F2 -0.00154 0.00032 0.00354
F3 0.00022 0.00040 0.00124
F4 -0.00087 -0.00062 0.00104
F5 -0.00030 0.00013 -0.00058
F6 0.00650 0.00217 0.00395
F7 -0.00356 0.00838 -0.00706
F8 -0.01461 -0.00783 -0.00254
F9 -0.00468 0.00260 0.00666
F10 -0.00080 0.00220 -0.00160
F11 0.00063 0.00457 -0.00663
F12 -0.00412 0.00093 -0.00326
F13 0.01019 -0.00599 -0.00242
F14 -0.11727 -0.04254 -0.02127
F15 0.00523 0.00305 0.00151
F16 0.00099 -0.00117 -0.00505
F17 -0.00065 0.00020 -0.01039
F18 0.00761 -0.00289 -0.00112
F19 0.00359 0.00392 0.00386
F20 -0.00649 -0.00229 -0.00129
F21 0.00184 -0.00006 0.00150
F22 -0.00068 -0.00079 0.00088
F23 0.00081 -0.00007 0.00034
F24 -0.00047 -0.00011 0.00042
F25 -0.00133 0.00390 -0.00144
F26 -0.00077 -0.00176 -0.00210
F27 -0.00071 0.00116 -0.00005
F28 0.00100 0.00099 -0.00022
F29 -0.00119 0.00090 -0.00059
F30 0.00022 -0.00143 -0.00353
F31 -0.00047 -0.00211 -0.00147
F32 -0.00055 0.00079 0.00372
F33 -0.00053 0.00105 0.00038
F34 0.00201 -0.00125 -0.00260
F35 0.03792 0.01220 0.01627
F36 -0.00465 -0.00322 0.00070
F37 -0.00021 0.00164 -0.00118
F38 0.00453 0.00159 -0.00220
F39 0.00063 -0.00026 0.00166
F40 0.00864 0.00340 0.00401
F41 0.00005 0.00031 -0.00037
F42 0.00473 0.00338 0.00355
F43 -0.00013 0.00059 0.00149
F44 0.00002 -0.00326 0.00375
F45 -0.00214 -0.00059 -0.00071
F46 -0.00391 -0.00054 0.00310
Zr1 0.04921 0.05358 -0.00799
Zr2 -0.00710 -0.00783 0.00059
In1 -0.00059 0.00140 -0.00202
In2 0.03644 -0.01690 0.02846
In3 -0.00225 0.00365 -0.00802
In4 0.00137 -0.00070 -0.00058
In5 -0.00252 -0.00031 -0.00034
In6 0.00102 -0.00389 0.00272
Ta1 0.00896 0.00127 -0.00163
Ta2 -0.00648 -0.00209 0.00249
Ta3 -0.00079 -0.00195 0.00122
Ta4 -0.00358 -0.00293 -0.00264

F14 moved by -0.01500 0.00000 0.00001
F1 0.00164 -0.00559 0.00417
F2 -0.00146 0.00016 0.00337
F3 -0.00034 0.00042 0.00076
F4 -0.00098 0.00013 0.00106
F5 0.00006 0.00022 -0.00138
F6 0.00641 0.00204 0.00384
F7 -0.00353 0.00832 -0.00704
F8 -0.01462 -0.00791 -0.00251
F9 -0.00452 0.00242 0.00644
F10 -0.00040 0.00153 -0.00098
F11 -0.00142 -0.00632 0.00633
F12 0.00430 -0.00442 -0.00014
F13 -0.01253 0.00926 0.00434
F14 0.11895 0.04431 0.02264
F15 0.00512 0.00361 0.00175
F16 0.00101 -0.00124 -0.00508
F17 0.00122 -0.00058 0.00604
F18 -0.00751 0.00258 0.00335
F19 -0.00073 -0.00445 -0.00452
F20 0.00632 0.00266 0.00099
F21 0.00139 -0.00001 0.00227
F22 -0.00261 -0.00066 -0.00179
F23 -0.00218 0.00017 0.00085
F24 -0.00057 0.00014 0.00053
F25 -0.00137 0.00399 -0.00146
F26 -0.00006 -0.00159 -0.00102
F27 -0.00055 0.00034 0.00003
F28 0.00051 0.00080 0.00043
F29 -0.00113 0.00105 -0.00045
F30 0.00022 -0.00140 -0.00363
F31 -0.00042 -0.00191 -0.00163
F32 -0.00125 0.00099 0.00453
F33 -0.00173 0.00223 -0.00213
F34 0.00254 -0.00220 -0.00363
F35 -0.03818 -0.01380 -0.01627
F36 0.00381 0.00249 -0.00128
F37 -0.00038 -0.00009 -0.00045
F38 0.00454 0.00165 -0.00224
F39 0.00063 0.00003 0.00139
F40 0.00852 0.00321 0.00390
F41 0.00099 -0.00169 -0.00090
F42 -0.00291 -0.00139 -0.00221
F43 -0.00116 -0.00062 0.00076
F44 0.00007 -0.00335 0.00362
F45 -0.00243 -0.00102 -0.00107
F46 0.00360 0.00014 0.00119
Zr1 -0.05036 -0.05617 0.00561
Zr2 0.00599 0.00952 0.00193
In1 -0.00082 0.00173 -0.00100
In2 -0.03285 0.02052 -0.02963
In3 0.00327 -0.00154 0.00388
In4 0.00117 -0.00131 -0.00134
In5 0.00180 -0.00080 0.00049
In6 0.00032 0.00160 0.00047
Ta1 0.00889 0.00186 -0.00163
Ta2 0.00047 -0.00607 -0.00127
Ta3 -0.00075 -0.00255 0.00145
Ta4 -0.00400 -0.00143 -0.00173

F14 moved by 0.00078 0.01498 -0.00002
F1 0.00154 -0.00449 0.00312
F2 -0.00133 0.00008 0.00306
F3 0.00007 -0.00096 0.00135
F4 -0.00100 0.00026 -0.00084
F5 0.00005 -0.00097 -0.00147
F6 0.00625 0.00198 0.00355
F7 -0.00362 0.00855 -0.00744
F8 -0.01471 -0.00780 -0.00284
F9 -0.00461 0.00300 0.00632
F10 -0.00078 0.00698 -0.00585
F11 0.00101 0.01286 -0.01332
F12 0.00781 0.03054 0.00193
F13 -0.01151 0.00700 0.00649
F14 -0.04722 -0.15199 0.03280
F15 0.00415 0.00161 0.00143
F16 0.00129 -0.00131 -0.00589
F17 0.00796 -0.00686 -0.01703
F18 0.00687 -0.00690 -0.00436
F19 0.00418 -0.00033 0.00996
F20 -0.00377 -0.00321 -0.01870
F21 0.00181 -0.00042 0.00094
F22 -0.00307 -0.00282 -0.00203
F23 -0.00066 0.00164 -0.00001
F24 0.00005 -0.00037 -0.00046
F25 -0.00146 0.00417 -0.00187
F26 -0.00105 -0.00115 -0.00293
F27 -0.00077 0.00113 0.00042
F28 0.00104 0.00185 -0.00034
F29 -0.00152 0.00069 -0.00131
F30 0.00015 -0.00168 -0.00430
F31 -0.00049 -0.00221 -0.00185
F32 0.00035 0.00005 0.00232
F33 -0.00126 -0.00259 0.00292
F34 0.00094 0.00099 -0.00090
F35 0.01062 -0.01917 0.01369
F36 -0.00711 0.01142 0.00071
F37 0.00064 0.01043 -0.00384
F38 0.00468 0.00155 -0.00251
F39 0.00049 -0.00035 0.00110
F40 0.00882 0.00413 0.00376
F41 -0.00194 0.00404 0.00314
F42 0.00985 0.00875 0.01094
F43 0.00264 0.00486 0.00500
F44 -0.00011 -0.00199 0.00341
F45 -0.00084 0.00197 0.00095
F46 -0.00168 0.01402 0.01809
Zr1 0.03504 0.08214 -0.02326
Zr2 -0.01113 -0.02197 -0.01052
In1 -0.00090 0.00271 -0.00124
In2 -0.00022 0.02507 -0.00561
In3 0.00168 0.01429 -0.00147
In4 0.00141 -0.00208 0.00218
In5 0.00199 -0.01076 -0.00998
In6 0.00098 -0.01133 0.00197
Ta1 0.00900 0.00092 0.00105
Ta2 -0.00602 0.00653 0.00653
Ta3 -0.00089 -0.00161 0.00403
Ta4 -0.00370 -0.01092 -0.00098

F14 moved by -0.00078 -0.01498 0.00002
F1 0.00172 -0.00639 0.00495
F2 -0.00167 0.00040 0.00386
F3 -0.00020 0.00178 0.00063
F4 -0.00084 -0.00074 0.00293
F5 -0.00030 0.00132 -0.00049
F6 0.00666 0.00223 0.00424
F7 -0.00347 0.00814 -0.00664
F8 -0.01453 -0.00794 -0.00222
F9 -0.00458 0.00202 0.00677
F10 -0.00042 -0.00327 0.00326
F11 -0.00179 -0.01483 0.01324
F12 -0.00753 -0.03284 -0.00540
F13 0.00931 -0.00406 -0.00463
F14 0.05182 0.15716 -0.03403
F15 0.00621 0.00506 0.00183
F16 0.00071 -0.00110 -0.00423
F17 -0.00734 0.00641 0.01280
F18 -0.00704 0.00682 0.00659
F19 -0.00126 -0.00026 -0.01056
F20 0.00369 0.00372 0.01872
F21 0.00142 0.00034 0.00286
F22 -0.00020 0.00138 0.00117
F23 -0.00071 -0.00160 0.00118
F24 -0.00109 0.00040 0.00143
F25 -0.00124 0.00372 -0.00103
F26 0.00023 -0.00220 -0.00017
F27 -0.00048 0.00036 -0.00044
F28 0.00046 -0.00006 0.00057
F29 -0.00081 0.00127 0.00027
F30 0.00030 -0.00115 -0.00285
F31 -0.00041 -0.00181 -0.00125
F32 -0.00216 0.00174 0.00595
F33 -0.00098 0.00595 -0.00468
F34 0.00362 -0.00446 -0.00536
F35 -0.00948 0.01854 -0.01295
F36 0.00647 -0.01243 -0.00128
F37 -0.00121 -0.00893 0.00223
F38 0.00439 0.00169 -0.00193
F39 0.00076 0.00013 0.00195
F40 0.00832 0.00247 0.00415
F41 0.00300 -0.00546 -0.00441
F42 -0.00821 -0.00692 -0.00986
F43 -0.00395 -0.00494 -0.00276
F44 0.00020 -0.00461 0.00395
F45 -0.00374 -0.00361 -0.00275
F46 0.00137 -0.01490 -0.01435
Zr1 -0.04016 -0.08895 0.02272
Zr2 0.00981 0.02401 0.01295
In1 -0.00051 0.00043 -0.00178
In2 0.00342 -0.02162 0.00457
In3 -0.00063 -0.01225 -0.00242
In4 0.00112 0.00005 -0.00414
In5 -0.00276 0.00955 0.01025
In6 0.00036 0.00913 0.00115
Ta1 0.00884 0.00222 -0.00435
Ta2 0.00001 -0.01477 -0.00548
Ta3 -0.00065 -0.00291 -0.00138
Ta4 -0.00386 0.00660 -0.00333

F14 moved by 0.00244 0.00237 0.01461
F1 0.00174 -0.00646 0.00525
F2 -0.00223 0.00099 0.00508
F3 0.00042 0.00121 0.00252
F4 -0.00055 -0.00180 0.00293
F5 -0.00084 0.00106 0.00114
F6 0.00721 0.00262 0.00511
F7 -0.00337 0.00782 -0.00604
F8 -0.01434 -0.00781 -0.00188
F9 -0.00478 0.00244 0.00719
F10 -0.00041 -0.00039 -0.00038
F11 -0.00030 -0.00045 -0.00160
F12 -0.00494 -0.00489 -0.00911
F13 -0.00265 0.00400 -0.00351
F14 -0.04744 0.00169 -0.10036
F15 0.00585 0.00432 0.00261
F16 0.00039 -0.00094 -0.00341
F17 -0.00969 -0.00042 0.02193
F18 0.00240 -0.00211 -0.00068
F19 0.00614 0.00872 0.00326
F20 -0.00217 -0.01437 0.02517
F21 0.00186 -0.00101 0.00396
F22 -0.00102 -0.00062 0.00095
F23 0.00061 -0.00158 -0.00286
F24 -0.00125 0.00022 0.00180
F25 -0.00112 0.00351 -0.00070
F26 -0.00038 -0.00203 -0.00105
F27 -0.00069 0.00116 0.00043
F28 0.00072 0.00070 0.00043
F29 -0.00067 0.00132 0.00055
F30 0.00034 -0.00085 -0.00170
F31 -0.00049 -0.00227 -0.00051
F32 -0.00262 0.00156 0.00707
F33 -0.00130 0.00347 -0.00113
F34 0.00268 -0.00207 -0.00400
F35 0.02578 0.01391 -0.00155
F36 0.00072 -0.00370 -0.00390
F37 -0.00057 0.00157 -0.00268
F38 0.00427 0.00165 -0.00157
F39 0.00084 -0.00070 0.00306
F40 0.00869 0.00312 0.00424
F41 0.00072 -0.00057 -0.00156
F42 -0.00343 -0.00160 -0.00517
F43 -0.00106 -0.00024 0.00018
F44 0.00014 -0.00350 0.00405
F45 -0.00231 -0.00043 -0.00084
F46 0.00053 0.01427 0.00542
Zr1 0.01435 0.01108 0.03162
Zr2 -0.00111 -0.00480 0.01335
In1 -0.00022 0.00023 -0.00588
In2 0.02297 -0.01233 0.03647
In3 -0.00611 -0.00059 -0.01067
In4 0.00130 0.00044 -0.00443
In5 0.00183 -0.00435 0.00668
In6 0.00095 -0.00069 0.00185
Ta1 0.00872 0.00178 -0.00776
Ta2 0.00089 -0.00869 -0.01111
Ta3 -0.00069 -0.00229 -0.00439
Ta4 -0.00432 -0.00033 -0.00385

F14 moved by -0.00244 -0.00237 -0.01461
F1 0.00151 -0.00440 0.00280
F2 -0.00077 -0.00051 0.00183
F3 -0.00056 -0.00040 -0.00054
F4 -0.00128 0.00131 -0.00085
F5 0.00060 -0.00071 -0.00309
F6 0.00570 0.00159 0.00267
F7 -0.00373 0.00888 -0.00805
F8 -0.01490 -0.00792 -0.00318
F9 -0.00442 0.00258 0.00592
F10 -0.00080 0.00416 -0.00222
F11 -0.00046 -0.00116 0.00112
F12 0.00522 0.00147 0.00577
F13 0.00052 -0.00102 0.00531
F14 0.04757 -0.00314 0.10130
F15 0.00449 0.00231 0.00064
F16 0.00161 -0.00147 -0.00673
F17 0.01075 0.00015 -0.02727
F18 -0.00229 0.00178 0.00278
F19 -0.00310 -0.00904 -0.00378
F20 0.00186 0.01406 -0.02445
F21 0.00137 0.00096 -0.00021
F22 -0.00227 -0.00083 -0.00185
F23 -0.00200 0.00166 0.00407
F24 0.00021 -0.00019 -0.00084
F25 -0.00157 0.00438 -0.00220
F26 -0.00046 -0.00133 -0.00209
F27 -0.00056 0.00036 -0.00046
F28 0.00080 0.00108 -0.00024
F29 -0.00166 0.00062 -0.00160
F30 0.00010 -0.00199 -0.00547
F31 -0.00041 -0.00175 -0.00260
F32 0.00085 0.00021 0.00114
F33 -0.00094 -0.00022 -0.00057
F34 0.00186 -0.00137 -0.00220
F35 -0.02537 -0.01521 0.00249
F36 -0.00160 0.00309 0.00331
F37 -0.00001 -0.00001 0.00107
F38 0.00481 0.00159 -0.00287
F39 0.00041 0.00048 -0.00002
F40 0.00846 0.00349 0.00367
F41 0.00031 -0.00079 0.00029
F42 0.00527 0.00360 0.00654
F43 -0.00023 0.00021 0.00207
F44 -0.00005 -0.00311 0.00332
F45 -0.00225 -0.00118 -0.00093
F46 -0.00086 -0.01520 -0.00132
Zr1 -0.01450 -0.01043 -0.03449
Zr2 -0.00008 0.00662 -0.01080
In1 -0.00118 0.00289 0.00286
In2 -0.02003 0.01635 -0.03742
In3 0.00701 0.00272 0.00661
In4 0.00124 -0.00243 0.00252
In5 -0.00260 0.00316 -0.00667
In6 0.00040 -0.00166 0.00140
Ta1 0.00913 0.00133 0.00453
Ta2 -0.00703 0.00066 0.01242
Ta3 -0.00085 -0.00221 0.00708
Ta4 -0.00323 -0.00407 -0.00054

F15 moved by 0.01500 0.00000 -0.00001
F1 0.00166 -0.00590 0.00447
F2 -0.00168 0.00004 0.00398
F3 0.00010 0.00046 0.00150
F4 -0.00094 -0.00045 0.00147
F5 -0.00027 0.00023 -0.00053
F6 0.00675 0.00203 0.00399
F7 -0.00270 0.00488 -0.00332
F8 -0.01539 -0.00827 -0.00309
F9 -0.00496 0.00369 0.00661
F10 -0.00031 0.00599 -0.00339
F11 -0.00042 -0.00105 0.00018
F12 0.00055 -0.00120 -0.00109
F13 -0.00134 0.00170 0.00153
F14 -0.00052 -0.00095 0.00078
F15 -0.32776 -0.19234 -0.07474
F16 0.00186 -0.00156 -0.00645
F17 -0.00805 0.00088 0.00263
F18 -0.00007 -0.00019 0.00155
F19 0.00138 -0.00060 0.00020
F20 0.00003 0.00013 0.00037
F21 -0.00773 0.01178 -0.00595
F22 0.03519 0.01256 0.02141
F23 -0.00136 0.00130 0.00213
F24 -0.00085 0.00023 0.00100
F25 -0.00146 0.00448 -0.00141
F26 -0.00026 -0.00151 -0.00119
F27 -0.00065 0.00057 0.00036
F28 0.00061 0.00102 0.00047
F29 -0.00093 0.00144 -0.00002
F30 -0.00024 -0.00117 -0.00243
F31 -0.00063 -0.00254 -0.00118
F32 0.02129 -0.00177 -0.00993
F33 0.01413 -0.01233 0.01832
F34 0.00318 -0.00204 -0.00426
F35 0.00115 -0.00223 0.00244
F36 -0.00052 -0.00038 -0.00078
F37 -0.00039 0.00152 -0.00116
F38 0.00407 0.00195 -0.00168
F39 0.00062 -0.00042 0.00211
F40 0.00961 0.00473 0.00383
F41 0.00025 -0.00035 -0.00015
F42 0.00136 0.00073 0.00089
F43 -0.00034 0.00032 0.00160
F44 0.00167 0.00381 0.00218
F45 -0.00247 0.00033 -0.00175
F46 -0.00115 0.00017 -0.00159
Zr1 -0.00161 0.00217 -0.00166
Zr2 -0.00034 -0.00052 -0.00102
In1 -0.00047 0.00189 -0.00278
In2 -0.00037 -0.00046 -0.00615
In3 0.00041 0.00125 -0.00344
In4 0.00124 -0.00131 -0.00210
In5 0.00360 0.00177 -0.00017
In6 0.00071 -0.00133 0.00043
Ta1 0.00774 0.00698 -0.00222
Ta2 0.27169 0.17784 0.05864
Ta3 0.00042 -0.00356 -0.00210
Ta4 -0.00513 -0.01444 0.00271

F15 moved by -0.01500 0.00000 0.00001
F1 0.00159 -0.00496 0.00358
F2 -0.00133 0.00043 0.00293
F3 -0.00023 0.00036 0.00050
F4 -0.00090 -0.00005 0.00062
F5 0.00002 0.00012 -0.00143
F6 0.00616 0.00217 0.00380
F7 -0.00434 0.01176 -0.01072
F8 -0.01385 -0.00747 -0.00197
F9 -0.00423 0.00134 0.00648
F10 -0.00087 -0.00220 0.00079
F11 -0.00035 -0.00068 -0.00051
F12 -0.00028 -0.00215 -0.00228
F13 -0.00086 0.00134 0.00030
F14 -0.00063 0.00111 -0.00093
F15 0.31958 0.18402 0.07242
F16 0.00016 -0.00085 -0.00372
F17 0.00856 -0.00144 -0.00719
F18 0.00007 -0.00006 0.00062
F19 0.00151 0.00001 -0.00091
F20 -0.00016 0.00015 -0.00048
F21 0.01060 -0.01182 0.00955
F22 -0.03779 -0.01374 -0.02184
F23 -0.00006 -0.00119 -0.00089
F24 -0.00020 -0.00019 -0.00003
F25 -0.00125 0.00343 -0.00148
F26 -0.00057 -0.00183 -0.00193
F27 -0.00060 0.00094 -0.00038
F28 0.00089 0.00076 -0.00026
F29 -0.00139 0.00052 -0.00101
F30 0.00067 -0.00161 -0.00463
F31 -0.00028 -0.00149 -0.00191
F32 -0.02294 0.00358 0.01783
F33 -0.01617 0.01530 -0.01962
F34 0.00136 -0.00142 -0.00197
F35 -0.00021 0.00114 -0.00165
F36 -0.00030 -0.00031 0.00020
F37 -0.00020 0.00003 -0.00045
F38 0.00502 0.00130 -0.00276
F39 0.00065 0.00019 0.00095
F40 0.00755 0.00189 0.00408
F41 0.00079 -0.00103 -0.00111
F42 0.00043 0.00124 0.00041
F43 -0.00095 -0.00035 0.00066
F44 -0.00161 -0.01048 0.00516
F45 -0.00208 -0.00192 -0.00003
F46 0.00087 -0.00073 0.00574
Zr1 0.00107 -0.00216 -0.00130
Zr2 -0.00081 0.00237 0.00347
In1 -0.00094 0.00125 -0.00026
In2 0.00469 0.00271 0.00640
In3 0.00058 0.00084 -0.00062
In4 0.00129 -0.00071 0.00016
In5 -0.00429 -0.00293 0.00034
In6 0.00064 -0.00097 0.00275
Ta1 0.01006 -0.00378 -0.00099
Ta2 -0.25969 -0.17078 -0.05209
Ta3 -0.00196 -0.00100 0.00465
Ta4 -0.00247 0.00999 -0.00703

F15 moved by 0.00078 0.01498 -0.00002
F1 0.00155 -0.00489 0.00368
F2 -0.00122 -0.00026 0.00305
F3 0.00004 0.00033 0.00136
F4 -0.00093 -0.00041 0.00140
F5 -0.00024 0.00009 -0.00064
F6 0.00614 0.00168 0.00342
F7 -0.00326 0.00615 -0.00715
F8 -0.01523 -0.00799 -0.00338
F9 -0.00528 0.00443 0.00717
F10 -0.00051 0.00752 -0.00377
F11 -0.00040 -0.00085 -0.00017
F12 0.00073 -0.00088 -0.00076
F13 -0.00138 0.00166 0.00161
F14 -0.00085 -0.00168 0.00131
F15 -0.20440 -0.16947 -0.04544
F16 0.00183 -0.00160 -0.00705
F17 0.00038 0.00749 0.01316
F18 0.00012 -0.00039 0.00130
F19 0.00141 -0.00062 0.00017
F20 -0.00008 -0.00005 0.00016
F21 0.01192 0.01907 -0.00286
F22 0.01790 0.01403 0.01608
F23 -0.00125 0.00163 0.00252
F24 -0.00111 0.00036 0.00123
F25 -0.00165 0.00514 -0.00132
F26 -0.00031 -0.00145 -0.00133
F27 -0.00064 0.00069 0.00010
F28 0.00067 0.00110 0.00031
F29 -0.00064 0.00190 0.00021
F30 -0.00116 0.00097 0.00198
F31 -0.00081 -0.00325 -0.00075
F32 0.00544 -0.00819 -0.00698
F33 -0.01049 -0.00884 -0.00443
F34 0.00232 -0.00074 -0.00366
F35 0.00066 -0.00325 0.00209
F36 -0.00025 -0.00055 -0.00113
F37 -0.00037 0.00236 -0.00169
F38 0.00450 0.00192 -0.00154
F39 0.00073 -0.00085 0.00238
F40 0.01006 0.00554 0.00407
F41 0.00027 -0.00025 -0.00024
F42 0.00066 0.00056 -0.00008
F43 -0.00034 0.00042 0.00152
F44 0.00216 0.00521 0.00231
F45 -0.00140 0.00161 -0.00135
F46 0.00023 -0.00096 -0.00251
Zr1 -0.00123 0.00371 -0.00042
Zr2 -0.00045 -0.00149 -0.00118
In1 -0.00062 0.00281 -0.00228
In2 0.00233 -0.00124 -0.00876
In3 0.00042 0.00158 -0.00312
In4 0.00116 -0.00201 -0.00182
In5 0.00170 -0.00255 0.00559
In6 0.00070 -0.00167 0.00097
Ta1 0.00883 0.00442 0.00240
Ta2 0.17701 0.14608 0.03854
Ta3 -0.00007 -0.00436 -0.00554
Ta4 -0.00526 -0.01969 0.00121

F15 moved by -0.00078 -0.01498 0.00002
F1 0.00170 -0.00599 0.00439
F2 -0.00179 0.00075 0.00387
F3 -0.00017 0.00049 0.00063
F4 -0.00091 -0.00007 0.00068
F5 -0.00001 0.00026 -0.00132
F6 0.00678 0.00253 0.00437
F7 -0.00381 0.01051 -0.00688
F8 -0.01402 -0.00776 -0.00168
F9 -0.00391 0.00058 0.00592
F10 -0.00069 -0.00382 0.00121
F11 -0.00037 -0.00088 -0.00016
F12 -0.00046 -0.00248 -0.00262
F13 -0.00080 0.00138 0.00021
F14 -0.00030 0.00185 -0.00148
F15 0.20485 0.17302 0.04639
F16 0.00018 -0.00083 -0.00308
F17 0.00036 -0.00781 -0.01739
F18 -0.00012 0.00014 0.00086
F19 0.00148 0.00003 -0.00089
F20 -0.00005 0.00033 -0.00028
F21 -0.00831 -0.01851 0.00647
F22 -0.02114 -0.01527 -0.01693
F23 -0.00015 -0.00155 -0.00131
F24 0.00008 -0.00033 -0.00028
F25 -0.00104 0.00274 -0.00158
F26 -0.00052 -0.00191 -0.00180
F27 -0.00061 0.00082 -0.00013
F28 0.00084 0.00068 -0.00011
F29 -0.00170 0.00003 -0.00127
F30 0.00165 -0.00384 -0.00923
F31 -0.00008 -0.00075 -0.00236
F32 -0.00731 0.00988 0.01512
F33 0.00814 0.01226 0.00262
F34 0.00221 -0.00271 -0.00254
F35 0.00026 0.00220 -0.00136
F36 -0.00058 -0.00013 0.00055
F37 -0.00022 -0.00082 0.00008
F38 0.00458 0.00132 -0.00291
F39 0.00053 0.00064 0.00066
F40 0.00708 0.00105 0.00383
F41 0.00078 -0.00113 -0.00103
F42 0.00112 0.00142 0.00138
F43 -0.00096 -0.00045 0.00073
F44 -0.00218 -0.01201 0.00506
F45 -0.00318 -0.00326 -0.00040
F46 -0.00053 0.00043 0.00673
Zr1 0.00072 -0.00375 -0.00253
Zr2 -0.00071 0.00338 0.00367
In1 -0.00079 0.00030 -0.00074
In2 0.00208 0.00360 0.00919
In3 0.00057 0.00051 -0.00090
In4 0.00138 0.00001 -0.00010
In5 -0.00249 0.00135 -0.00553
In6 0.00065 -0.00062 0.00222
Ta1 0.00901 -0.00121 -0.00573
Ta2 -0.17337 -0.15191 -0.03496
Ta3 -0.00147 -0.00016 0.00830
Ta4 -0.00227 0.01548 -0.00562

F15 moved by 0.00244 0.00237 0.01461
F1 0.00179 -0.00682 0.00534
F2 -0.00209 0.00031 0.00492
F3 0.00036 0.00066 0.00218
F4 -0.00096 -0.00072 0.00211
F5 -0.00052 0.00045 0.00017
F6 0.00716 0.00219 0.00473
F7 -0.00110 0.00285 0.00122
F8 -0.01530 -0.00851 -0.00268
F9 -0.00422 0.00276 0.00541
F10 -0.00073 0.00513 -0.00360
F11 -0.00056 -0.00173 0.00108
F12 0.00064 -0.00097 -0.00086
F13 -0.00145 0.00189 0.00170
F14 -0.00073 -0.00054 0.00130
F15 -0.15041 -0.09483 -0.07132
F16 0.00168 -0.00193 -0.00615
F17 0.00340 0.01465 0.01085
F18 -0.00067 0.00025 0.00233
F19 0.00135 -0.00073 0.00070
F20 0.00045 0.00048 0.00134
F21 -0.00505 0.00156 -0.00684
F22 0.00503 0.00319 0.00852
F23 -0.00086 0.00106 0.00166
F24 -0.00118 0.00045 0.00146
F25 -0.00162 0.00481 -0.00143
F26 -0.00003 -0.00140 -0.00061
F27 -0.00068 0.00023 0.00100
F28 0.00041 0.00109 0.00102
F29 -0.00071 0.00165 0.00037
F30 -0.00115 0.00103 0.00019
F31 -0.00055 -0.00224 -0.00070
F32 -0.00035 -0.00806 -0.00898
F33 0.01485 -0.00627 0.00724
F34 0.00339 -0.00263 -0.00487
F35 0.00083 -0.00125 0.00192
F36 -0.00035 -0.00054 0.00049
F37 -0.00029 0.00067 -0.00067
F38 0.00446 0.00206 -0.00177
F39 0.00077 -0.00053 0.00264
F40 0.00860 0.00376 0.00326
F41 0.00007 -0.00028 0.00033
F42 0.00099 0.00058 0.00112
F43 -0.00015 0.00041 0.00206
F44 0.00098 0.00125 0.00164
F45 -0.00321 -0.00123 -0.00258
F46 -0.00070 -0.00198 0.00565
Zr1 0.00025 0.00126 -0.00637
Zr2 -0.00063 -0.00035 -0.00216
In1 -0.00033 0.00159 -0.00494
In2 0.00407 -0.00285 -0.00407
In3 0.00020 0.00085 -0.00546
In4 0.00128 -0.00109 -0.00374
In5 0.00015 0.00424 -0.00067
In6 0.00077 -0.00092 -0.00142
Ta1 0.00695 0.00927 -0.00553
Ta2 0.12988 0.08935 0.05978
Ta3 -0.00014 -0.00528 -0.00418
Ta4 -0.00404 -0.00831 0.00588

F15 moved by -0.00244 -0.00237 -0.01461
F1 0.00147 -0.00402 0.00269
F2 -0.00090 0.00018 0.00197
F3 -0.00049 0.00015 -0.00020
F4 -0.00088 0.00024 -0.00003
F5 0.00028 -0.00011 -0.00214
F6 0.00574 0.00202 0.00305
F7 -0.00606 0.01401 -0.01566
F8 -0.01393 -0.00721 -0.00237
F9 -0.00498 0.00225 0.00770
F10 -0.00047 -0.00142 0.00102
F11 -0.00021 0.00001 -0.00143
F12 -0.00038 -0.00239 -0.00252
F13 -0.00074 0.00114 0.00010
F14 -0.00043 0.00071 -0.00147
F15 0.15745 0.09958 0.07605
F16 0.00030 -0.00046 -0.00395
F17 -0.00259 -0.01455 -0.01493
F18 0.00068 -0.00050 -0.00019
F19 0.00154 0.00015 -0.00144
F20 -0.00059 -0.00020 -0.00147
F21 0.00818 -0.00174 0.01067
F22 -0.00866 -0.00483 -0.00961
F23 -0.00052 -0.00099 -0.00047
F24 0.00015 -0.00043 -0.00052
F25 -0.00107 0.00306 -0.00146
F26 -0.00081 -0.00195 -0.00253
F27 -0.00057 0.00128 -0.00105
F28 0.00110 0.00069 -0.00083
F29 -0.00163 0.00029 -0.00143
F30 0.00164 -0.00393 -0.00741
F31 -0.00034 -0.00178 -0.00242
F32 -0.00151 0.00979 0.01726
F33 -0.01674 0.00943 -0.00892
F34 0.00115 -0.00082 -0.00134
F35 0.00010 0.00021 -0.00120
F36 -0.00048 -0.00015 -0.00107
F37 -0.00030 0.00088 -0.00095
F38 0.00462 0.00118 -0.00268
F39 0.00049 0.00031 0.00039
F40 0.00855 0.00284 0.00465
F41 0.00098 -0.00111 -0.00161
F42 0.00080 0.00139 0.00017
F43 -0.00116 -0.00045 0.00018
F44 -0.00089 -0.00791 0.00577
F45 -0.00135 -0.00038 0.00082
F46 0.00039 0.00138 -0.00136
Zr1 -0.00076 -0.00129 0.00347
Zr2 -0.00054 0.00223 0.00471
In1 -0.00109 0.00154 0.00197
In2 0.00041 0.00518 0.00457
In3 0.00079 0.00124 0.00148
In4 0.00125 -0.00092 0.00186
In5 -0.00090 -0.00542 0.00082
In6 0.00058 -0.00137 0.00465
Ta1 0.01093 -0.00628 0.00231
Ta2 -0.13267 -0.09559 -0.06026
Ta3 -0.00141 0.00083 0.00691
Ta4 -0.00353 0.00401 -0.01031

F16 moved by 0.01500 0.00000 -0.00001
F1 -0.00214 0.00029 0.00173
F2 0.01329 -0.00994 -0.01198
F3 -0.00058 -0.00043 -0.00039
F4 -0.00092 -0.00013 0.00069
F5 -0.00002 -0.00032 -0.00156
F6 -0.00031 0.00417 0.01008
F7 -0.00059 -0.00417 -0.00653
F8 0.00533 -0.00557 -0.00891
F9 -0.00472 0.00263 0.00719
F10 -0.00071 0.00184 -0.00199
F11 -0.00026 -0.00027 -0.00107
F12 -0.00034 -0.00190 -0.00251
F13 -0.00094 0.00144 0.00022
F14 -0.00059 0.00038 -0.00076
F15 0.00602 0.00411 0.00206
F16 -0.13530 0.07740 0.17971
F17 0.00103 -0.00047 -0.00352
F18 0.00047 -0.00046 0.00020
F19 0.00156 0.00016 -0.00137
F20 -0.00040 -0.00017 -0.00099
F21 0.00613 0.00075 0.00214
F22 -0.00164 -0.00051 -0.00184
F23 -0.00039 -0.00024 -0.00050
F24 -0.00093 0.00006 0.00116
F25 -0.00025 0.00166 0.00013
F26 -0.00059 -0.00146 -0.00200
F27 -0.00002 0.00173 -0.00147
F28 0.00093 0.00130 -0.00053
F29 -0.00055 0.00158 0.00013
F30 0.00049 -0.00143 -0.00204
F31 -0.00049 -0.00356 -0.00054
F32 0.00180 0.00492 0.00065
F33 -0.00105 0.00265 -0.00188
F34 0.00259 -0.00220 -0.00393
F35 0.00029 -0.00013 -0.00049
F36 -0.00028 -0.00042 -0.00086
F37 -0.00032 0.00128 -0.00159
F38 0.00464 0.00129 -0.00172
F39 0.00094 -0.00176 0.00254
F40 0.00707 0.00081 0.00217
F41 0.00097 -0.00102 -0.00162
F42 0.00056 0.00077 -0.00001
F43 -0.00115 -0.00035 0.00017
F44 0.00001 -0.00401 0.00407
F45 -0.00282 -0.00131 -0.00157
F46 0.00005 -0.00033 0.00137
Zr1 -0.00043 -0.00014 0.00172
Zr2 -0.00049 0.00110 0.00492
In1 -0.00527 0.00594 0.00051
In2 0.00220 0.00134 0.00336
In3 0.00092 0.00182 0.00038
In4 0.00117 -0.00300 -0.00028
In5 -0.00055 -0.00066 0.00222
In6 0.00051 -0.00208 0.00435
Ta1 0.11760 -0.06820 -0.17073
Ta2 -0.00834 -0.00775 0.00578
Ta3 -0.00233 0.00145 -0.00412
Ta4 -0.00088 0.00152 -0.00036

F16 moved by -0.01500 0.00000 0.00001
F1 0.00535 -0.01117 0.00643
F2 -0.01625 0.01048 0.01900
F3 0.00045 0.00125 0.00239
F4 -0.00092 -0.00036 0.00139
F5 -0.00022 0.00067 -0.00040
F6 0.01316 0.00001 -0.00233
F7 -0.00655 0.02078 -0.00759
F8 -0.03437 -0.01019 0.00346
F9 -0.00447 0.00239 0.00589
F10 -0.00049 0.00190 -0.00060
F11 -0.00050 -0.00147 0.00074
F12 0.00061 -0.00145 -0.00086
F13 -0.00125 0.00160 0.00160
F14 -0.00057 -0.00021 0.00060
F15 0.00431 0.00254 0.00118
F16 0.13687 -0.07700 -0.18341
F17 -0.00034 0.00008 -0.00094
F18 -0.00047 0.00021 0.00196
F19 0.00133 -0.00075 0.00064
F20 0.00026 0.00045 0.00088
F21 -0.00295 -0.00087 0.00174
F22 -0.00164 -0.00094 0.00095
F23 -0.00101 0.00032 0.00172
F24 -0.00010 -0.00003 -0.00020
F25 -0.00244 0.00624 -0.00303
F26 -0.00024 -0.00189 -0.00112
F27 -0.00124 -0.00022 0.00144
F28 0.00058 0.00048 0.00074
F29 -0.00178 0.00037 -0.00118
F30 -0.00004 -0.00141 -0.00513
F31 -0.00041 -0.00046 -0.00256
F32 -0.00359 -0.00319 0.00762
F33 -0.00120 0.00062 0.00015
F34 0.00195 -0.00125 -0.00229
F35 0.00064 -0.00092 0.00124
F36 -0.00055 -0.00026 0.00028
F37 -0.00027 0.00026 -0.00002
F38 0.00443 0.00194 -0.00272
F39 0.00031 0.00154 0.00050
F40 0.01010 0.00580 0.00575
F41 0.00007 -0.00036 0.00035
F42 0.00123 0.00120 0.00131
F43 -0.00015 0.00031 0.00209
F44 0.00008 -0.00260 0.00330
F45 -0.00175 -0.00031 -0.00021
F46 -0.00035 -0.00024 0.00284
Zr1 -0.00008 0.00011 -0.00468
Zr2 -0.00067 0.00077 -0.00244
In1 0.00390 -0.00282 -0.00352
In2 0.00222 0.00095 -0.00299
In3 0.00006 0.00026 -0.00442
In4 0.00137 0.00102 -0.00165
In5 -0.00021 -0.00048 -0.00211
In6 0.00083 -0.00020 -0.00116
Ta1 -0.09946 0.06864 0.16116
Ta2 0.00230 -0.00031 -0.00462
Ta3 0.00080 -0.00597 0.00682
Ta4 -0.00671 -0.00587 -0.00397

F16 moved by 0.00078 0.01498 -0.00002
F1 0.00545 -0.01016 -0.00436
F2 -0.00748 0.00899 0.01200
F3 0.00034 0.00105 0.00205
F4 -0.00089 0.00015 0.00095
F5 -0.00038 0.00091 -0.00014
F6 0.00999 0.00389 0.01082
F7 -0.01349 0.01931 0.00041
F8 -0.01851 -0.01729 -0.00979
F9 -0.00456 0.00463 0.00890
F10 -0.00050 0.00090 0.00007
F11 -0.00043 -0.00105 0.00017
F12 0.00042 -0.00167 -0.00114
F13 -0.00113 0.00145 0.00134
F14 -0.00055 -0.00001 0.00017
F15 0.00486 0.00300 0.00101
F16 0.07029 -0.08801 -0.12267
F17 0.00084 -0.00083 -0.00282
F18 -0.00027 0.00013 0.00156
F19 0.00136 -0.00070 0.00039
F20 0.00014 0.00042 0.00050
F21 0.00199 -0.00232 0.00213
F22 -0.00227 -0.00157 -0.00065
F23 -0.00088 -0.00002 0.00129
F24 -0.00049 0.00067 -0.00002
F25 -0.00333 0.00800 -0.00346
F26 -0.00063 -0.00190 -0.00181
F27 -0.00077 -0.00053 0.00154
F28 0.00104 0.00039 -0.00011
F29 -0.00131 0.00130 -0.00102
F30 0.00011 -0.00038 -0.00394
F31 0.00018 0.00084 -0.00223
F32 0.00355 0.00482 -0.00185
F33 -0.00119 0.00214 -0.00136
F34 0.00146 -0.00064 -0.00153
F35 0.00050 -0.00064 0.00063
F36 -0.00055 -0.00020 0.00002
F37 -0.00027 0.00032 -0.00013
F38 0.00455 0.00244 -0.00257
F39 0.00045 0.00179 0.00054
F40 0.00963 0.00726 0.00757
F41 0.00024 -0.00058 -0.00005
F42 0.00114 0.00131 0.00110
F43 -0.00036 0.00009 0.00168
F44 -0.00010 -0.00159 0.00323
F45 -0.00127 0.00024 0.00040
F46 -0.00025 -0.00001 0.00241
Zr1 -0.00017 -0.00044 -0.00303
Zr2 -0.00065 0.00131 -0.00120
In1 0.00076 -0.00238 -0.00506
In2 0.00223 0.00221 -0.00124
In3 0.00030 0.00006 -0.00370
In4 0.00103 -0.00180 0.00095
In5 -0.00032 -0.00191 -0.00143
In6 0.00064 0.00011 0.00028
Ta1 -0.05121 0.07483 0.11163
Ta2 -0.00422 0.00130 0.00521
Ta3 0.00052 -0.01098 0.00538
Ta4 -0.00558 -0.00868 -0.00902

F16 moved by -0.00078 -0.01498 0.00002
F1 -0.00220 -0.00076 0.01231
F2 0.00425 -0.00838 -0.00475
F3 -0.00046 -0.00021 -0.00004
F4 -0.00095 -0.00064 0.00114
F5 0.00014 -0.00055 -0.00181
F6 0.00294 0.00035 -0.00309
F7 0.00674 -0.00289 -0.01477
F8 -0.01077 0.00149 0.00480
F9 -0.00461 0.00044 0.00425
F10 -0.00070 0.00282 -0.00263
F11 -0.00034 -0.00069 -0.00050
F12 -0.00016 -0.00169 -0.00223
F13 -0.00106 0.00159 0.00049
F14 -0.00061 0.00018 -0.00033
F15 0.00548 0.00365 0.00223
F16 -0.06911 0.08414 0.11365
F17 -0.00015 0.00044 -0.00165
F18 0.00027 -0.00037 0.00061
F19 0.00153 0.00010 -0.00111
F20 -0.00027 -0.00013 -0.00060
F21 0.00123 0.00225 0.00162
F22 -0.00102 0.00011 -0.00025
F23 -0.00052 0.00011 -0.00007
F24 -0.00054 -0.00064 0.00095
F25 0.00059 -0.00003 0.00051
F26 -0.00021 -0.00146 -0.00131
F27 -0.00050 0.00201 -0.00154
F28 0.00047 0.00139 0.00031
F29 -0.00103 0.00064 -0.00005
F30 0.00034 -0.00245 -0.00324
F31 -0.00106 -0.00482 -0.00090
F32 -0.00546 -0.00326 0.01020
F33 -0.00106 0.00116 -0.00038
F34 0.00307 -0.00280 -0.00466
F35 0.00043 -0.00041 0.00013
F36 -0.00029 -0.00048 -0.00059
F37 -0.00031 0.00121 -0.00147
F38 0.00453 0.00080 -0.00188
F39 0.00080 -0.00197 0.00248
F40 0.00752 -0.00054 0.00046
F41 0.00080 -0.00079 -0.00121
F42 0.00065 0.00066 0.00021
F43 -0.00093 -0.00013 0.00058
F44 0.00019 -0.00500 0.00413
F45 -0.00328 -0.00184 -0.00215
F46 -0.00006 -0.00055 0.00180
Zr1 -0.00034 0.00040 0.00004
Zr2 -0.00051 0.00057 0.00365
In1 -0.00210 0.00540 0.00202
In2 0.00220 0.00009 0.00161
In3 0.00068 0.00200 -0.00035
In4 0.00150 -0.00019 -0.00285
In5 -0.00044 0.00075 0.00151
In6 0.00070 -0.00237 0.00288
Ta1 0.06990 -0.06987 -0.11618
Ta2 -0.00184 -0.00946 -0.00394
Ta3 -0.00205 0.00638 -0.00259
Ta4 -0.00202 0.00424 0.00455

F16 moved by 0.00244 0.00237 0.01461
F1 -0.00018 -0.01860 0.01667
F2 -0.01602 0.01485 0.02872
F3 0.00101 0.00203 0.00385
F4 -0.00099 -0.00079 0.00216
F5 -0.00073 0.00176 0.00105
F6 0.01445 0.01044 0.01479
F7 -0.00752 0.02082 -0.02005
F8 -0.02745 -0.01795 -0.01261
F9 -0.00408 0.00526 0.00760
F10 -0.00052 0.00200 0.00062
F11 -0.00069 -0.00247 0.00228
F12 0.00138 -0.00111 0.00046
F13 -0.00150 0.00172 0.00265
F14 -0.00055 -0.00069 0.00164
F15 0.00393 0.00152 0.00102
F16 0.16134 -0.12398 -0.30999
F17 -0.00087 0.00004 0.00042
F18 -0.00118 0.00066 0.00330
F19 0.00113 -0.00146 0.00217
F20 0.00081 0.00089 0.00237
F21 0.00418 -0.00496 0.00542
F22 -0.00188 -0.00164 0.00296
F23 -0.00151 0.00074 0.00345
F24 0.00048 -0.00039 -0.00093
F25 -0.00275 0.00634 -0.00423
F26 0.00025 -0.00211 -0.00001
F27 -0.00111 -0.00128 0.00369
F28 0.00000 0.00029 0.00211
F29 -0.00258 -0.00073 -0.00210
F30 -0.00011 -0.00183 -0.00790
F31 0.00031 0.00204 -0.00397
F32 -0.00276 -0.00343 0.00366
F33 -0.00094 -0.00098 0.00148
F34 0.00119 -0.00034 -0.00081
F35 0.00091 -0.00154 0.00256
F36 -0.00077 -0.00013 0.00120
F37 -0.00023 -0.00052 0.00123
F38 0.00498 0.00205 -0.00369
F39 0.00030 0.00269 -0.00030
F40 0.01037 0.00922 0.00769
F41 -0.00068 0.00023 0.00195
F42 0.00176 0.00156 0.00236
F43 0.00068 0.00091 0.00365
F44 -0.00016 -0.00112 0.00255
F45 -0.00086 0.00060 0.00096
F46 -0.00064 -0.00016 0.00400
Zr1 0.00019 0.00041 -0.00976
Zr2 -0.00082 0.00039 -0.00821
In1 0.00295 -0.00871 -0.00775
In2 0.00234 0.00093 -0.00813
In3 -0.00021 -0.00045 -0.00821
In4 0.00217 0.00516 -0.00402
In5 0.00000 -0.00060 -0.00550
In6 0.00097 0.00072 -0.00577
Ta1 -0.13083 0.11328 0.28288
Ta2 0.00050 0.00956 -0.00695
Ta3 -0.00008 -0.00748 0.01390
Ta4 -0.00734 -0.01370 -0.00860

F16 moved by -0.00244 -0.00237 -0.01461
F1 0.00348 0.00796 -0.00879
F2 0.01315 -0.01456 -0.02229
F3 -0.00115 -0.00122 -0.00187
F4 -0.00085 0.00029 -0.00006
F5 0.00049 -0.00142 -0.00301
F6 -0.00170 -0.00642 -0.00725
F7 0.00034 -0.00416 0.00626
F8 -0.00164 0.00248 0.00785
F9 -0.00509 -0.00022 0.00548
F10 -0.00068 0.00176 -0.00321
F11 -0.00008 0.00074 -0.00261
F12 -0.00111 -0.00225 -0.00384
F13 -0.00069 0.00132 -0.00083
F14 -0.00060 0.00086 -0.00180
F15 0.00642 0.00512 0.00222
F16 -0.17239 0.12940 0.31519
F17 0.00157 -0.00044 -0.00490
F18 0.00118 -0.00091 -0.00114
F19 0.00176 0.00087 -0.00290
F20 -0.00094 -0.00061 -0.00249
F21 -0.00091 0.00487 -0.00164
F22 -0.00144 0.00015 -0.00382
F23 0.00011 -0.00065 -0.00224
F24 -0.00152 0.00042 0.00190
F25 0.00008 0.00148 0.00136
F26 -0.00108 -0.00124 -0.00310
F27 -0.00014 0.00280 -0.00373
F28 0.00151 0.00150 -0.00190
F29 0.00026 0.00267 0.00107
F30 0.00056 -0.00101 0.00073
F31 -0.00121 -0.00608 0.00089
F32 0.00102 0.00521 0.00445
F33 -0.00130 0.00427 -0.00322
F34 0.00336 -0.00311 -0.00542
F35 0.00002 0.00049 -0.00181
F36 -0.00006 -0.00056 -0.00177
F37 -0.00036 0.00206 -0.00285
F38 0.00410 0.00119 -0.00075
F39 0.00096 -0.00294 0.00338
F40 0.00676 -0.00249 0.00028
F41 0.00172 -0.00161 -0.00322
F42 0.00003 0.00041 -0.00107
F43 -0.00197 -0.00094 -0.00140
F44 0.00025 -0.00547 0.00480
F45 -0.00370 -0.00222 -0.00274
F46 0.00034 -0.00041 0.00020
Zr1 -0.00071 -0.00043 0.00679
Zr2 -0.00034 0.00148 0.01070
In1 -0.00440 0.01190 0.00472
In2 0.00207 0.00136 0.00850
In3 0.00120 0.00255 0.00418
In4 0.00036 -0.00717 0.00205
In5 -0.00076 -0.00055 0.00561
In6 0.00038 -0.00303 0.00895
Ta1 0.16165 -0.11819 -0.30121
Ta2 -0.00656 -0.01759 0.00831
Ta3 -0.00148 0.00306 -0.01127
Ta4 -0.00026 0.00925 0.00428

F17 moved by 0.01500 0.00000 -0.00001
F1 0.00146 -0.00392 0.00248
F2 -0.00071 -0.00039 0.00165
F3 -0.00058 0.00009 -0.00046
F4 -0.00089 0.00040 -0.00018
F5 0.00038 -0.00021 -0.00241
F6 0.00570 0.00172 0.00245
F7 -0.00368 0.00947 -0.00859
F8 -0.01487 -0.00758 -0.00334
F9 -0.00544 0.00298 0.00824
F10 0.00161 -0.01423 0.00726
F11 -0.00021 0.00006 -0.00126
F12 -0.00392 -0.00618 -0.00640
F13 0.00020 0.00069 -0.00009
F14 -0.00144 0.00778 -0.01169
F15 -0.00317 0.00378 0.00608
F16 0.00168 -0.00075 -0.00651
F17 -0.11123 0.04389 0.08764
F18 0.00040 -0.00013 -0.00015
F19 0.00134 0.00004 -0.00182
F20 -0.00043 0.00036 -0.00205
F21 -0.00415 0.00580 -0.00506
F22 0.04687 0.00722 0.00510
F23 0.00156 0.00146 0.00253
F24 0.00011 -0.00038 -0.00053
F25 -0.00130 0.00382 -0.00165
F26 -0.00084 -0.00194 -0.00263
F27 -0.00057 0.00131 -0.00130
F28 0.00115 0.00067 -0.00097
F29 -0.00157 0.00058 -0.00141
F30 0.00002 -0.00251 -0.00508
F31 -0.00065 -0.00235 -0.00252
F32 0.01894 -0.00347 -0.01322
F33 0.00234 -0.01222 0.00357
F34 0.00255 -0.00276 -0.00205
F35 0.00658 0.00420 -0.00071
F36 -0.00102 0.00042 0.00000
F37 -0.00064 -0.00061 0.00014
F38 0.00458 0.00138 -0.00255
F39 0.00040 0.00018 0.00037
F40 0.00974 0.00361 0.00502
F41 0.00099 -0.00144 -0.00189
F42 0.00207 0.00206 0.00211
F43 -0.00136 -0.00090 -0.00008
F44 0.00061 -0.00693 0.00519
F45 -0.00238 -0.00148 0.00023
F46 -0.00205 0.00407 0.00318
Zr1 -0.00256 -0.00851 0.00122
Zr2 0.00227 0.00429 0.00383
In1 -0.00095 0.00203 0.00276
In2 0.02682 -0.01315 -0.02431
In3 0.00115 0.00091 0.00240
In4 0.00121 -0.00133 0.00229
In5 0.00190 0.00290 -0.00740
In6 0.00053 -0.00101 0.00504
Ta1 0.00912 -0.00103 0.00565
Ta2 0.01828 -0.02889 -0.04146
Ta3 -0.00056 -0.00031 0.00528
Ta4 -0.00539 0.00640 -0.01191

F17 moved by -0.01500 0.00000 0.00001
F1 0.00179 -0.00695 0.00558
F2 -0.00230 0.00087 0.00526
F3 0.00045 0.00073 0.00246
F4 -0.00095 -0.00089 0.00227
F5 -0.00063 0.00056 0.00045
F6 0.00721 0.00249 0.00534
F7 -0.00341 0.00722 -0.00549
F8 -0.01436 -0.00815 -0.00171
F9 -0.00374 0.00203 0.00484
F10 -0.00274 0.01816 -0.00995
F11 -0.00056 -0.00179 0.00093
F12 0.00425 0.00287 0.00308
F13 -0.00241 0.00236 0.00192
F14 0.00044 -0.00764 0.01151
F15 0.01344 0.00291 -0.00268
F16 0.00032 -0.00166 -0.00362
F17 0.11380 -0.04472 -0.09173
F18 -0.00040 -0.00012 0.00232
F19 0.00155 -0.00063 0.00110
F20 0.00030 -0.00007 0.00194
F21 0.00722 -0.00584 0.00905
F22 -0.04967 -0.00866 -0.00659
F23 -0.00298 -0.00133 -0.00127
F24 -0.00115 0.00041 0.00149
F25 -0.00140 0.00407 -0.00124
F26 0.00000 -0.00141 -0.00049
F27 -0.00068 0.00019 0.00128
F28 0.00036 0.00111 0.00118
F29 -0.00076 0.00137 0.00036
F30 0.00042 -0.00032 -0.00208
F31 -0.00024 -0.00167 -0.00058
F32 -0.02055 0.00530 0.02159
F33 -0.00461 0.01539 -0.00534
F34 0.00200 -0.00069 -0.00418
F35 -0.00572 -0.00542 0.00160
F36 0.00019 -0.00111 -0.00058
F37 0.00005 0.00216 -0.00176
F38 0.00450 0.00186 -0.00188
F39 0.00086 -0.00041 0.00268
F40 0.00740 0.00299 0.00288
F41 0.00005 0.00007 0.00063
F42 -0.00028 -0.00010 -0.00082
F43 0.00007 0.00086 0.00234
F44 -0.00052 0.00034 0.00217
F45 -0.00219 -0.00014 -0.00201
F46 0.00179 -0.00461 0.00099
Zr1 0.00198 0.00852 -0.00420
Zr2 -0.00342 -0.00243 -0.00135
In1 -0.00046 0.00110 -0.00580
In2 -0.02565 0.01718 0.02715
In3 -0.00016 0.00118 -0.00644
In4 0.00133 -0.00068 -0.00423
In5 -0.00264 -0.00407 0.00754
In6 0.00082 -0.00128 -0.00187
Ta1 0.00872 0.00416 -0.00893
Ta2 -0.02357 0.01936 0.03990
Ta3 -0.00098 -0.00421 -0.00262
Ta4 -0.00218 -0.01081 0.00761

F17 moved by 0.00078 0.01498 -0.00002
F1 0.00171 -0.00632 0.00489
F2 -0.00193 0.00046 0.00447
F3 0.00025 0.00043 0.00191
F4 -0.00094 -0.00051 0.00158
F5 -0.00042 0.00029 -0.00013
F6 0.00681 0.00219 0.00470
F7 -0.00332 0.00690 -0.00570
F8 -0.01475 -0.00819 -0.00238
F9 -0.00408 0.00278 0.00510
F10 -0.00767 0.02321 -0.01037
F11 -0.00035 -0.00056 -0.00022
F12 0.00294 0.00226 0.00395
F13 -0.00144 0.00096 0.00229
F14 -0.00021 -0.00613 -0.00004
F15 0.00588 0.01087 0.01518
F16 0.00076 -0.00180 -0.00475
F17 0.03842 -0.07861 -0.05647
F18 0.00029 -0.00065 0.00111
F19 0.00136 -0.00150 0.00129
F20 -0.00017 -0.00023 0.00027
F21 0.00575 -0.00934 -0.00598
F22 -0.00789 -0.01054 -0.00824
F23 0.00154 0.00221 0.00376
F24 -0.00094 0.00033 0.00109
F25 -0.00154 0.00445 -0.00152
F26 -0.00016 -0.00139 -0.00094
F27 -0.00067 0.00031 0.00092
F28 0.00049 0.00117 0.00081
F29 -0.00089 0.00135 0.00001
F30 0.00031 -0.00024 -0.00201
F31 -0.00028 -0.00180 -0.00079
F32 -0.01233 0.00804 0.01815
F33 -0.00719 0.01262 -0.00151
F34 0.00113 0.00078 -0.00288
F35 -0.00091 -0.00388 0.00005
F36 -0.00034 -0.00038 -0.00155
F37 -0.00016 0.00369 -0.00185
F38 0.00458 0.00189 -0.00200
F39 0.00079 -0.00034 0.00227
F40 0.00819 0.00402 0.00295
F41 -0.00019 0.00047 0.00083
F42 0.00072 0.00112 -0.00047
F43 0.00032 0.00114 0.00256
F44 -0.00063 0.00168 0.00203
F45 -0.00108 0.00172 -0.00053
F46 0.00246 0.00688 -0.00411
Zr1 -0.00079 0.00457 0.00209
Zr2 -0.00302 -0.00319 -0.00641
In1 -0.00058 0.00164 -0.00428
In2 -0.00433 0.01357 0.00607
In3 0.00026 0.00230 -0.00427
In4 0.00129 -0.00114 -0.00273
In5 0.00013 -0.00924 0.00528
In6 0.00080 -0.00225 -0.00087
Ta1 0.00902 0.00481 -0.00531
Ta2 -0.01365 0.03959 0.03768
Ta3 -0.00090 -0.00450 -0.00160
Ta4 -0.00247 -0.01793 0.00660

F17 moved by -0.00078 -0.01498 0.00002
F1 0.00155 -0.00455 0.00317
F2 -0.00108 0.00002 0.00244
F3 -0.00038 0.00039 0.00008
F4 -0.00090 0.00002 0.00050
F5 0.00017 0.00006 -0.00183
F6 0.00610 0.00202 0.00310
F7 -0.00377 0.00981 -0.00840
F8 -0.01449 -0.00755 -0.00267
F9 -0.00510 0.00223 0.00798
F10 0.00619 -0.01893 0.00762
F11 -0.00042 -0.00116 -0.00012
F12 -0.00267 -0.00557 -0.00725
F13 -0.00074 0.00206 -0.00047
F14 -0.00091 0.00634 -0.00022
F15 0.00442 -0.00435 -0.01232
F16 0.00124 -0.00061 -0.00537
F17 -0.03801 0.07815 0.05324
F18 -0.00029 0.00040 0.00105
F19 0.00153 0.00089 -0.00201
F20 0.00003 0.00052 -0.00039
F21 -0.00258 0.00923 0.00985
F22 0.00451 0.00908 0.00740
F23 -0.00287 -0.00209 -0.00249
F24 -0.00010 -0.00030 -0.00013
F25 -0.00115 0.00343 -0.00138
F26 -0.00067 -0.00196 -0.00218
F27 -0.00058 0.00119 -0.00094
F28 0.00101 0.00061 -0.00060
F29 -0.00144 0.00060 -0.00106
F30 0.00014 -0.00259 -0.00516
F31 -0.00061 -0.00221 -0.00232
F32 0.01051 -0.00642 -0.00986
F33 0.00514 -0.00954 -0.00033
F34 0.00340 -0.00422 -0.00334
F35 0.00184 0.00286 0.00067
F36 -0.00050 -0.00030 0.00098
F37 -0.00042 -0.00214 0.00024
F38 0.00450 0.00135 -0.00245
F39 0.00046 0.00012 0.00078
F40 0.00894 0.00258 0.00494
F41 0.00123 -0.00185 -0.00209
F42 0.00107 0.00086 0.00178
F43 -0.00161 -0.00117 -0.00030
F44 0.00071 -0.00825 0.00532
F45 -0.00349 -0.00333 -0.00125
F46 -0.00286 -0.00768 0.00845
Zr1 0.00027 -0.00468 -0.00504
Zr2 0.00183 0.00507 0.00884
In1 -0.00083 0.00148 0.00126
In2 0.00860 -0.01135 -0.00550
In3 0.00073 -0.00020 0.00024
In4 0.00124 -0.00086 0.00081
In5 -0.00089 0.00807 -0.00520
In6 0.00055 -0.00005 0.00405
Ta1 0.00883 -0.00168 0.00202
Ta2 0.00832 -0.04733 -0.03757
Ta3 -0.00064 -0.00002 0.00429
Ta4 -0.00507 0.01348 -0.01085

F17 moved by 0.00244 0.00237 0.01461
F1 0.00195 -0.00824 0.00698
F2 -0.00303 0.00147 0.00690
F3 0.00093 0.00101 0.00379
F4 -0.00098 -0.00149 0.00341
F5 -0.00108 0.00089 0.00174
F6 0.00796 0.00290 0.00660
F7 -0.00304 0.00634 -0.00415
F8 -0.01399 -0.00827 -0.00088
F9 -0.00326 0.00142 0.00399
F10 -0.00142 0.01088 -0.01101
F11 -0.00075 -0.00271 0.00205
F12 0.00362 0.00489 0.00438
F13 -0.00262 0.00281 0.00264
F14 -0.00878 -0.01398 0.02679
F15 0.00872 0.01898 0.01400
F16 -0.00019 -0.00172 -0.00229
F17 0.07420 -0.06221 -0.18303
F18 -0.00073 -0.00015 0.00319
F19 0.00157 -0.00102 0.00247
F20 0.00076 -0.00022 0.00368
F21 -0.00318 -0.00988 0.02560
F22 -0.01612 -0.00934 -0.01645
F23 0.00215 0.00316 0.00104
F24 -0.00173 0.00074 0.00247
F25 -0.00137 0.00401 -0.00090
F26 0.00040 -0.00115 0.00052
F27 -0.00073 -0.00031 0.00243
F28 -0.00001 0.00133 0.00218
F29 -0.00036 0.00174 0.00124
F30 0.00042 0.00053 -0.00061
F31 -0.00016 -0.00156 0.00026
F32 -0.01943 0.00742 0.03089
F33 -0.00404 0.01371 -0.01301
F34 0.00323 -0.00149 -0.00619
F35 -0.00111 -0.00570 0.00103
F36 0.00051 -0.00177 -0.00103
F37 -0.00002 0.00366 -0.00266
F38 0.00438 0.00202 -0.00149
F39 0.00104 -0.00076 0.00378
F40 0.00733 0.00277 0.00232
F41 -0.00052 0.00082 0.00177
F42 -0.00102 -0.00090 -0.00184
F43 0.00076 0.00162 0.00345
F44 -0.00040 0.00111 0.00139
F45 -0.00324 -0.00077 -0.00362
F46 0.00128 -0.00466 -0.00208
Zr1 0.00435 0.01529 -0.00551
Zr2 -0.00395 -0.00734 -0.00678
In1 -0.00020 0.00071 -0.00960
In2 -0.00262 0.00543 0.01992
In3 -0.00072 0.00135 -0.01053
In4 0.00136 -0.00042 -0.00731
In5 -0.00249 -0.00247 0.01189
In6 0.00094 -0.00135 -0.00504
Ta1 0.00798 0.00564 -0.01545
Ta2 -0.02859 0.03994 0.10065
Ta3 -0.00098 -0.00536 -0.00663
Ta4 -0.00299 -0.00937 0.01267

F17 moved by -0.00244 -0.00237 -0.01461
F1 0.00130 -0.00261 0.00106
F2 0.00003 -0.00099 0.00000
F3 -0.00107 -0.00020 -0.00182
F4 -0.00086 0.00100 -0.00133
F5 0.00084 -0.00054 -0.00371
F6 0.00494 0.00130 0.00117
F7 -0.00405 0.01037 -0.00996
F8 -0.01525 -0.00746 -0.00419
F9 -0.00595 0.00361 0.00914
F10 0.00029 -0.00734 0.00846
F11 -0.00002 0.00099 -0.00239
F12 -0.00336 -0.00816 -0.00769
F13 0.00043 0.00022 -0.00084
F14 0.00737 0.01383 -0.02612
F15 0.00147 -0.01288 -0.01113
F16 0.00219 -0.00067 -0.00784
F17 -0.07779 0.06563 0.18476
F18 0.00074 -0.00011 -0.00105
F19 0.00133 0.00044 -0.00321
F20 -0.00090 0.00049 -0.00379
F21 0.00661 0.01023 -0.02262
F22 0.01285 0.00800 0.01582
F23 -0.00348 -0.00306 0.00013
F24 0.00070 -0.00071 -0.00152
F25 -0.00132 0.00387 -0.00199
F26 -0.00124 -0.00221 -0.00366
F27 -0.00052 0.00182 -0.00247
F28 0.00152 0.00046 -0.00199
F29 -0.00197 0.00020 -0.00229
F30 0.00003 -0.00339 -0.00657
F31 -0.00074 -0.00247 -0.00338
F32 0.01793 -0.00574 -0.02333
F33 0.00178 -0.01041 0.01144
F34 0.00131 -0.00197 -0.00003
F35 0.00203 0.00463 -0.00032
F36 -0.00134 0.00107 0.00043
F37 -0.00057 -0.00210 0.00103
F38 0.00470 0.00121 -0.00296
F39 0.00022 0.00054 -0.00074
F40 0.00982 0.00383 0.00560
F41 0.00157 -0.00220 -0.00305
F42 0.00280 0.00287 0.00312
F43 -0.00206 -0.00166 -0.00121
F44 0.00050 -0.00776 0.00601
F45 -0.00133 -0.00086 0.00186
F46 -0.00158 0.00419 0.00620
Zr1 -0.00483 -0.01525 0.00269
Zr2 0.00275 0.00919 0.00933
In1 -0.00121 0.00242 0.00662
In2 0.00599 -0.00263 -0.01898
In3 0.00170 0.00074 0.00654
In4 0.00117 -0.00159 0.00542
In5 0.00176 0.00127 -0.01175
In6 0.00041 -0.00094 0.00827
Ta1 0.00988 -0.00256 0.01226
Ta2 0.02763 -0.05203 -0.10556
Ta3 -0.00056 0.00089 0.00933
Ta4 -0.00459 0.00516 -0.01718

F18 moved by 0.01500 0.00000 -0.00001
F1 0.00160 -0.00487 0.00341
F2 -0.00084 -0.00062 0.00209
F3 -0.00575 -0.00360 -0.00337
F4 -0.00003 0.00927 -0.01043
F5 0.00099 -0.00050 -0.00222
F6 0.00586 0.00159 0.00298
F7 -0.00365 0.00863 -0.00776
F8 -0.01484 -0.00799 -0.00299
F9 -0.00410 0.00218 0.00542
F10 -0.00062 0.00196 -0.00149
F11 0.00189 -0.01710 0.00900
F12 0.00093 -0.00129 -0.00021
F13 -0.00447 0.00421 0.00268
F14 0.00699 0.00676 -0.00006
F15 0.00511 0.00345 0.00092
F16 0.00147 -0.00150 -0.00632
F17 0.00075 0.00008 -0.00311
F18 -0.14992 0.06542 0.10096
F19 0.00321 -0.01116 0.00552
F20 0.04562 0.00951 0.01814
F21 0.00126 0.00075 0.00095
F22 -0.00208 -0.00045 -0.00151
F23 -0.00117 0.00054 0.00196
F24 0.00041 -0.00006 -0.00072
F25 -0.00165 0.00447 -0.00221
F26 0.00088 -0.00072 0.00000
F27 -0.00081 -0.00108 0.00066
F28 -0.00016 0.00194 0.00133
F29 -0.00195 0.00088 -0.00181
F30 0.00011 -0.00186 -0.00540
F31 -0.00044 -0.00171 -0.00255
F32 -0.00033 0.00070 0.00273
F33 -0.00107 0.00306 -0.00291
F34 0.00305 -0.00290 -0.00464
F35 -0.00293 0.00571 -0.00988
F36 0.01992 -0.00415 0.00685
F37 -0.00023 -0.00264 0.00097
F38 0.00482 0.00164 -0.00288
F39 0.00029 0.00056 -0.00019
F40 0.00816 0.00299 0.00340
F41 0.00101 -0.00256 0.00009
F42 -0.00332 -0.00358 -0.00313
F43 -0.00101 -0.00108 0.00180
F44 -0.00003 -0.00311 0.00298
F45 -0.00311 -0.00197 -0.00214
F46 0.00370 -0.00238 -0.00576
Zr1 0.06105 -0.03371 -0.05939
Zr2 0.00121 0.00859 -0.00843
In1 -0.00035 0.00375 0.00266
In2 0.00187 -0.00428 -0.00017
In3 0.02161 -0.02617 -0.04438
In4 -0.00069 -0.00534 0.00209
In5 -0.00104 0.00356 0.00305
In6 0.00093 0.00342 -0.00460
Ta1 0.00898 0.00200 0.00284
Ta2 -0.00283 -0.00594 0.00609
Ta3 -0.00061 -0.00267 0.00695
Ta4 -0.00365 -0.00064 0.00215

F18 moved by -0.01500 0.00000 0.00001
F1 0.00166 -0.00599 0.00463
F2 -0.00215 0.00109 0.00479
F3 0.00556 0.00434 0.00525
F4 -0.00167 -0.00974 0.01243
F5 -0.00121 0.00084 0.00023
F6 0.00704 0.00261 0.00479
F7 -0.00345 0.00807 -0.00635
F8 -0.01440 -0.00775 -0.00207
F9 -0.00508 0.00284 0.00766
F10 -0.00058 0.00178 -0.00110
F11 -0.00277 0.01516 -0.00917
F12 -0.00066 -0.00205 -0.00314
F13 0.00226 -0.00139 -0.00075
F14 -0.00814 -0.00638 -0.00022
F15 0.00524 0.00321 0.00232
F16 0.00054 -0.00091 -0.00383
F17 -0.00005 -0.00046 -0.00138
F18 0.14535 -0.06392 -0.09767
F19 -0.00032 0.01066 -0.00624
F20 -0.04536 -0.00918 -0.01775
F21 0.00196 -0.00080 0.00281
F22 -0.00121 -0.00099 0.00061
F23 -0.00022 -0.00046 -0.00071
F24 -0.00143 0.00008 0.00165
F25 -0.00105 0.00342 -0.00070
F26 -0.00171 -0.00262 -0.00311
F27 -0.00045 0.00257 -0.00068
F28 0.00166 -0.00015 -0.00112
F29 -0.00039 0.00107 0.00075
F30 0.00034 -0.00098 -0.00180
F31 -0.00046 -0.00231 -0.00057
F32 -0.00145 0.00108 0.00548
F33 -0.00117 0.00026 0.00114
F34 0.00151 -0.00057 -0.00161
F35 0.00364 -0.00671 0.01073
F36 -0.02051 0.00319 -0.00742
F37 -0.00035 0.00411 -0.00255
F38 0.00426 0.00160 -0.00157
F39 0.00097 -0.00076 0.00321
F40 0.00898 0.00361 0.00450
F41 0.00003 0.00117 -0.00135
F42 0.00497 0.00550 0.00441
F43 -0.00029 0.00102 0.00045
F44 0.00011 -0.00349 0.00438
F45 -0.00148 0.00033 0.00034
F46 -0.00390 0.00176 0.00971
Zr1 -0.05616 0.03069 0.05231
Zr2 -0.00247 -0.00659 0.01083
In1 -0.00103 -0.00059 -0.00559
In2 0.00263 0.00650 0.00053
In3 -0.02176 0.02992 0.04304
In4 0.00320 0.00329 -0.00396
In5 0.00021 -0.00461 -0.00288
In6 0.00043 -0.00568 0.00773
Ta1 0.00887 0.00113 -0.00601
Ta2 -0.00324 -0.00224 -0.00477
Ta3 -0.00093 -0.00185 -0.00418
Ta4 -0.00390 -0.00368 -0.00644

F18 moved by 0.00078 0.01498 -0.00002
F1 0.00161 -0.00509 0.00388
F2 -0.00224 0.00126 0.00486
F3 0.00572 0.00611 0.01006
F4 0.00031 -0.00556 -0.00080
F5 -0.00053 0.00019 0.00025
F6 0.00697 0.00261 0.00464
F7 -0.00352 0.00828 -0.00662
F8 -0.01442 -0.00764 -0.00227
F9 -0.00492 0.00280 0.00723
F10 -0.00055 0.00253 -0.00180
F11 -0.01087 0.02048 -0.00890
F12 -0.00018 -0.00162 -0.00318
F13 0.00040 0.02187 -0.00859
F14 -0.00292 -0.00629 -0.00052
F15 0.00511 0.00307 0.00202
F16 0.00069 -0.00095 -0.00431
F17 0.00037 -0.00070 -0.00221
F18 0.05689 -0.08520 -0.05242
F19 -0.00084 0.00852 -0.00458
F20 -0.00574 -0.00935 -0.00651
F21 0.00183 -0.00055 0.00237
F22 -0.00171 -0.00114 -0.00033
F23 -0.00075 0.00027 -0.00166
F24 -0.00042 -0.00050 0.00055
F25 -0.00115 0.00353 -0.00113
F26 -0.00132 -0.00189 -0.00325
F27 -0.00030 0.00335 -0.00064
F28 0.00125 0.00117 -0.00093
F29 -0.00118 0.00070 -0.00052
F30 0.00025 -0.00124 -0.00263
F31 -0.00051 -0.00261 -0.00073
F32 -0.00117 0.00090 0.00482
F33 -0.00120 0.00004 0.00085
F34 0.00155 -0.00045 -0.00159
F35 0.00242 -0.00773 -0.00218
F36 0.00091 0.00694 0.00181
F37 -0.00039 0.00575 -0.00289
F38 0.00440 0.00147 -0.00186
F39 0.00068 -0.00155 0.00321
F40 0.00889 0.00365 0.00428
F41 -0.00108 0.00301 0.00041
F42 0.00147 0.00587 0.00668
F43 0.00092 0.00322 0.00220
F44 0.00006 -0.00328 0.00410
F45 -0.00160 0.00020 0.00012
F46 -0.00151 0.00013 0.00680
Zr1 -0.01920 0.02462 0.01669
Zr2 0.00253 -0.01420 0.00814
In1 -0.00204 -0.00025 -0.00718
In2 0.00072 0.00473 0.00452
In3 -0.02646 0.03194 0.04188
In4 0.00180 0.00040 0.00003
In5 -0.00096 -0.00487 -0.00617
In6 0.00074 -0.01041 0.00681
Ta1 0.00901 0.00020 -0.00441
Ta2 -0.00303 -0.00171 -0.00206
Ta3 -0.00103 -0.00058 -0.00148
Ta4 -0.00376 -0.00443 -0.00485

F18 moved by -0.00078 -0.01498 0.00002
F1 0.00165 -0.00577 0.00417
F2 -0.00077 -0.00077 0.00206
F3 -0.00579 -0.00524 -0.00795
F4 -0.00214 0.00515 0.00285
F5 0.00031 0.00013 -0.00224
F6 0.00594 0.00160 0.00314
F7 -0.00357 0.00842 -0.00748
F8 -0.01481 -0.00809 -0.00279
F9 -0.00427 0.00222 0.00587
F10 -0.00065 0.00122 -0.00080
F11 0.01053 -0.02280 0.00875
F12 0.00043 -0.00175 -0.00022
F13 -0.00244 -0.01809 0.01010
F14 0.00175 0.00645 0.00037
F15 0.00524 0.00358 0.00123
F16 0.00131 -0.00146 -0.00582
F17 0.00032 0.00031 -0.00225
F18 -0.05651 0.08462 0.05347
F19 0.00367 -0.00901 0.00384
F20 0.00548 0.00959 0.00634
F21 0.00140 0.00049 0.00140
F22 -0.00158 -0.00031 -0.00056
F23 -0.00064 -0.00020 0.00284
F24 -0.00061 0.00053 0.00040
F25 -0.00154 0.00435 -0.00177
F26 0.00050 -0.00145 0.00014
F27 -0.00095 -0.00184 0.00062
F28 0.00025 0.00063 0.00115
F29 -0.00115 0.00124 -0.00053
F30 0.00019 -0.00160 -0.00453
F31 -0.00039 -0.00141 -0.00238
F32 -0.00062 0.00088 0.00342
F33 -0.00104 0.00326 -0.00259
F34 0.00300 -0.00301 -0.00464
F35 -0.00156 0.00659 0.00312
F36 -0.00197 -0.00767 -0.00247
F37 -0.00020 -0.00419 0.00126
F38 0.00468 0.00176 -0.00258
F39 0.00058 0.00132 -0.00016
F40 0.00826 0.00296 0.00363
F41 0.00213 -0.00439 -0.00167
F42 0.00035 -0.00399 -0.00551
F43 -0.00222 -0.00325 0.00006
F44 0.00003 -0.00332 0.00327
F45 -0.00297 -0.00181 -0.00190
F46 0.00119 -0.00069 -0.00259
Zr1 0.01904 -0.02438 -0.01982
Zr2 -0.00364 0.01602 -0.00559
In1 0.00061 0.00340 0.00414
In2 0.00371 -0.00234 -0.00410
In3 0.02644 -0.02988 -0.04448
In4 0.00072 -0.00245 -0.00193
In5 0.00022 0.00368 0.00629
In6 0.00061 0.00812 -0.00368
Ta1 0.00884 0.00292 0.00115
Ta2 -0.00304 -0.00642 0.00327
Ta3 -0.00052 -0.00392 0.00417
Ta4 -0.00381 0.00006 0.00051

F18 moved by 0.00244 0.00237 0.01461
F1 0.00171 -0.00655 0.00525
F2 -0.00271 0.00176 0.00587
F3 0.00741 0.00993 0.01108
F4 -0.00626 -0.01483 0.01943
F5 -0.00105 0.00126 0.00066
F6 0.00743 0.00290 0.00539
F7 -0.00337 0.00783 -0.00582
F8 -0.01424 -0.00768 -0.00171
F9 -0.00541 0.00298 0.00842
F10 -0.00060 0.00107 -0.00044
F11 0.00146 0.00191 -0.00979
F12 -0.00118 -0.00269 -0.00377
F13 0.00014 -0.00134 -0.00393
F14 -0.00196 -0.00513 -0.00064
F15 0.00560 0.00350 0.00273
F16 0.00017 -0.00070 -0.00286
F17 -0.00079 -0.00013 -0.00005
F18 0.08423 -0.06191 -0.15540
F19 0.00018 0.00945 -0.00837
F20 -0.00153 -0.00738 -0.01252
F21 0.00221 -0.00126 0.00356
F22 -0.00032 -0.00092 0.00224
F23 0.00006 -0.00114 -0.00132
F24 -0.00204 0.00027 0.00260
F25 -0.00085 0.00305 -0.00015
F26 -0.00186 -0.00315 -0.00321
F27 -0.00007 0.00356 -0.00120
F28 0.00177 -0.00076 -0.00153
F29 0.00005 0.00121 0.00156
F30 0.00042 -0.00065 -0.00053
F31 -0.00042 -0.00244 0.00006
F32 -0.00193 0.00132 0.00661
F33 -0.00078 0.00010 0.00203
F34 0.00111 -0.00014 -0.00078
F35 -0.00890 -0.01147 0.02951
F36 -0.00556 0.01050 -0.00162
F37 -0.00045 0.00516 -0.00304
F38 0.00405 0.00159 -0.00110
F39 0.00112 -0.00130 0.00449
F40 0.00918 0.00368 0.00489
F41 0.00119 0.00007 -0.00292
F42 0.00099 0.00770 0.00567
F43 -0.00140 0.00005 -0.00122
F44 0.00016 -0.00381 0.00487
F45 -0.00116 0.00051 0.00086
F46 -0.00136 0.00071 0.00552
Zr1 -0.01884 0.01244 0.04585
Zr2 -0.00204 -0.00377 0.01475
In1 -0.00228 -0.00215 -0.00899
In2 0.00404 0.01114 -0.00052
In3 -0.04823 0.04796 0.07926
In4 0.00369 0.00537 -0.00593
In5 -0.00133 -0.00723 -0.00704
In6 0.00037 -0.00364 0.00980
Ta1 0.00888 0.00101 -0.00943
Ta2 -0.00393 -0.00267 -0.00949
Ta3 -0.00100 -0.00169 -0.00822
Ta4 -0.00380 -0.00345 -0.00942

F18 moved by -0.00244 -0.00237 -0.01461
F1 0.00155 -0.00432 0.00280
F2 -0.00031 -0.00127 0.00104
F3 -0.00739 -0.00890 -0.00891
F4 0.00426 0.01403 -0.01693
F5 0.00083 -0.00093 -0.00267
F6 0.00548 0.00131 0.00240
F7 -0.00373 0.00887 -0.00827
F8 -0.01500 -0.00805 -0.00334
F9 -0.00379 0.00204 0.00468
F10 -0.00060 0.00267 -0.00214
F11 -0.00234 -0.00344 0.00938
F12 0.00144 -0.00067 0.00040
F13 -0.00232 0.00421 0.00582
F14 0.00080 0.00531 0.00051
F15 0.00474 0.00315 0.00052
F16 0.00183 -0.00171 -0.00727
F17 0.00148 -0.00025 -0.00441
F18 -0.08154 0.05888 0.15462
F19 0.00268 -0.00998 0.00759
F20 0.00138 0.00759 0.01225
F21 0.00101 0.00119 0.00021
F22 -0.00298 -0.00052 -0.00315
F23 -0.00146 0.00123 0.00256
F24 0.00099 -0.00024 -0.00164
F25 -0.00184 0.00483 -0.00274
F26 0.00101 -0.00022 0.00006
F27 -0.00118 -0.00202 0.00115
F28 -0.00024 0.00252 0.00171
F29 -0.00237 0.00073 -0.00259
F30 0.00002 -0.00218 -0.00662
F31 -0.00047 -0.00158 -0.00316
F32 0.00014 0.00046 0.00163
F33 -0.00147 0.00317 -0.00376
F34 0.00343 -0.00331 -0.00544
F35 0.01024 0.01075 -0.02987
F36 0.00477 -0.01136 0.00105
F37 -0.00014 -0.00364 0.00143
F38 0.00502 0.00165 -0.00333
F39 0.00014 0.00107 -0.00143
F40 0.00797 0.00293 0.00303
F41 -0.00015 -0.00145 0.00164
F42 0.00086 -0.00587 -0.00446
F43 0.00010 -0.00009 0.00346
F44 -0.00007 -0.00280 0.00250
F45 -0.00341 -0.00212 -0.00263
F46 0.00103 -0.00126 -0.00122
Zr1 0.01941 -0.01278 -0.04914
Zr2 0.00083 0.00571 -0.01226
In1 0.00084 0.00525 0.00594
In2 0.00037 -0.00890 0.00083
In3 0.04515 -0.04271 -0.07923
In4 -0.00113 -0.00732 0.00400
In5 0.00060 0.00608 0.00715
In6 0.00097 0.00129 -0.00652
Ta1 0.00897 0.00210 0.00616
Ta2 -0.00212 -0.00546 0.01070
Ta3 -0.00055 -0.00281 0.01087
Ta4 -0.00377 -0.00091 0.00504

F19 moved by 0.01500 0.00000 -0.00001
F1 0.00158 -0.00536 0.00386
F2 -0.00142 0.00026 0.00326
F3 0.00841 -0.00020 0.00786
F4 -0.00109 -0.00004 0.00091
F5 -0.00061 0.00117 -0.00347
F6 0.00617 0.00194 0.00346
F7 -0.00359 0.00844 -0.00722
F8 -0.01470 -0.00792 -0.00265
F9 -0.00445 0.00242 0.00622
F10 -0.00043 0.00194 -0.00134
F11 -0.00002 -0.00047 0.00012
F12 0.00020 -0.00459 0.00489
F13 0.02311 -0.00081 -0.01778
F14 0.00160 0.00268 0.00387
F15 0.00511 0.00329 0.00154
F16 0.00111 -0.00130 -0.00539
F17 0.00024 -0.00027 -0.00208
F18 0.00175 -0.00248 -0.00011
F19 -0.08163 0.00716 0.02881
F20 0.00128 0.00585 0.00114
F21 0.00156 0.00002 0.00174
F22 -0.00185 -0.00100 -0.00082
F23 0.00016 -0.00082 -0.00156
F24 -0.00037 0.00004 0.00022
F25 -0.00139 0.00402 -0.00162
F26 -0.00046 -0.00176 -0.00159
F27 0.00085 -0.00055 -0.00185
F28 0.00078 0.00091 0.00030
F29 -0.00123 0.00089 -0.00068
F30 0.00020 -0.00147 -0.00394
F31 -0.00033 -0.00182 -0.00181
F32 -0.00081 0.00084 0.00387
F33 -0.00117 0.00184 -0.00104
F34 0.00265 -0.00179 -0.00360
F35 0.00102 -0.00150 0.00053
F36 -0.00096 0.00050 0.00049
F37 -0.00130 0.00941 -0.00500
F38 0.00459 0.00162 -0.00233
F39 0.00054 -0.00026 0.00166
F40 0.00850 0.00325 0.00378
F41 -0.00430 -0.00531 0.00186
F42 0.00160 0.00161 0.00115
F43 0.00285 0.00273 0.00287
F44 0.00002 -0.00312 0.00347
F45 -0.00261 -0.00089 -0.00140
F46 -0.00034 0.00025 0.00248
Zr1 -0.00394 -0.00277 -0.00462
Zr2 0.03834 0.03024 -0.04184
In1 -0.00349 0.00052 -0.00023
In2 -0.00203 0.00266 0.00150
In3 0.01937 -0.04022 0.01926
In4 0.00141 -0.00116 -0.00056
In5 -0.00064 -0.00293 0.00085
In6 -0.00150 0.00097 0.00002
Ta1 0.00915 0.00174 -0.00042
Ta2 -0.00271 -0.00394 0.00142
Ta3 -0.00097 -0.00235 0.00233
Ta4 -0.00381 -0.00210 -0.00078

F19 moved by -0.01500 0.00000 0.00001
F1 0.00167 -0.00550 0.00419
F2 -0.00159 0.00022 0.00366
F3 -0.00846 0.00095 -0.00572
F4 -0.00075 -0.00044 0.00117
F5 0.00042 -0.00084 0.00148
F6 0.00674 0.00226 0.00433
F7 -0.00350 0.00826 -0.00688
F8 -0.01454 -0.00781 -0.00241
F9 -0.00474 0.00261 0.00688
F10 -0.00077 0.00181 -0.00125
F11 -0.00074 -0.00126 -0.00046
F12 0.00013 0.00126 -0.00831
F13 -0.02466 0.00379 0.01887
F14 -0.00271 -0.00254 -0.00404
F15 0.00524 0.00336 0.00171
F16 0.00089 -0.00111 -0.00474
F17 0.00045 -0.00011 -0.00239
F18 -0.00177 0.00222 0.00227
F19 0.08456 -0.00802 -0.02814
F20 -0.00136 -0.00561 -0.00123
F21 0.00167 -0.00008 0.00204
F22 -0.00143 -0.00045 -0.00008
F23 -0.00158 0.00093 0.00280
F24 -0.00067 -0.00001 0.00074
F25 -0.00131 0.00387 -0.00128
F26 -0.00037 -0.00158 -0.00154
F27 -0.00211 0.00209 0.00186
F28 0.00073 0.00088 -0.00010
F29 -0.00110 0.00106 -0.00037
F30 0.00024 -0.00137 -0.00322
F31 -0.00057 -0.00220 -0.00130
F32 -0.00098 0.00094 0.00437
F33 -0.00107 0.00145 -0.00070
F34 0.00189 -0.00167 -0.00262
F35 -0.00009 0.00043 0.00022
F36 0.00013 -0.00118 -0.00106
F37 0.00074 -0.00785 0.00339
F38 0.00449 0.00162 -0.00211
F39 0.00071 0.00003 0.00139
F40 0.00865 0.00336 0.00413
F41 0.00543 0.00380 -0.00311
F42 0.00018 0.00036 0.00015
F43 -0.00416 -0.00274 -0.00066
F44 0.00007 -0.00348 0.00390
F45 -0.00195 -0.00073 -0.00038
F46 0.00003 -0.00082 0.00173
Zr1 0.00343 0.00276 0.00164
Zr2 -0.03983 -0.02754 0.04325
In1 0.00207 0.00262 -0.00283
In2 0.00643 -0.00036 -0.00104
In3 -0.01904 0.04196 -0.02302
In4 0.00112 -0.00086 -0.00136
In5 -0.00012 0.00179 -0.00074
In6 0.00283 -0.00331 0.00319
Ta1 0.00869 0.00138 -0.00283
Ta2 -0.00335 -0.00419 -0.00019
Ta3 -0.00057 -0.00215 0.00035
Ta4 -0.00376 -0.00227 -0.00357

F19 moved by 0.00078 0.01498 -0.00002
F1 0.00159 -0.00540 0.00408
F2 -0.00087 -0.00128 0.00219
F3 -0.00982 -0.00580 -0.00682
F4 -0.00103 0.00455 -0.00173
F5 0.00572 -0.00294 -0.01379
F6 0.00573 0.00101 0.00293
F7 -0.00355 0.00820 -0.00759
F8 -0.01491 -0.00816 -0.00291
F9 -0.00398 0.00227 0.00508
F10 -0.00053 0.00338 -0.00397
F11 -0.00019 0.00667 -0.00170
F12 -0.00845 -0.00566 -0.01197
F13 0.00397 -0.01351 0.00439
F14 0.00370 -0.00001 0.00851
F15 0.00486 0.00302 0.00127
F16 0.00146 -0.00164 -0.00629
F17 0.00067 -0.00141 -0.00283
F18 -0.01072 0.00904 0.01121
F19 0.00276 -0.17865 0.09978
F20 0.01353 0.01700 0.00887
F21 0.00151 -0.00006 0.00130
F22 -0.00240 -0.00204 -0.00161
F23 0.00397 -0.00657 -0.00801
F24 -0.00008 0.00089 -0.00054
F25 -0.00178 0.00493 -0.00232
F26 0.00066 0.00076 0.00036
F27 -0.00193 -0.00478 0.00520
F28 -0.00001 0.00315 0.00260
F29 -0.00131 0.00158 -0.00094
F30 0.00012 -0.00173 -0.00547
F31 -0.00012 -0.00117 -0.00331
F32 -0.00042 0.00055 0.00297
F33 -0.00121 0.00201 -0.00106
F34 0.00309 -0.00133 -0.00454
F35 0.00125 -0.00329 0.00293
F36 -0.00281 0.00432 0.00195
F37 -0.00283 0.01734 -0.00937
F38 0.00486 0.00187 -0.00297
F39 0.00040 0.00148 -0.00114
F40 0.00819 0.00325 0.00313
F41 -0.00904 0.03636 0.00366
F42 0.00323 0.00461 0.00281
F43 0.00666 0.00534 0.00670
F44 -0.00015 -0.00208 0.00259
F45 -0.00297 -0.00051 -0.00229
F46 -0.00119 0.00126 0.00406
Zr1 0.00031 -0.01394 -0.01921
Zr2 0.02360 0.05383 -0.03905
In1 -0.00273 0.00985 0.00496
In2 -0.00022 0.01325 0.00188
In3 -0.02317 0.07492 -0.04143
In4 0.00055 -0.00711 -0.00037
In5 -0.00110 -0.00928 0.00124
In6 0.00510 -0.01035 -0.01192
Ta1 0.00904 0.00366 0.00211
Ta2 -0.00263 -0.00219 0.00405
Ta3 -0.00079 -0.00504 0.00769
Ta4 -0.00364 -0.00446 0.00463

F19 moved by -0.00078 -0.01498 0.00002
F1 0.00166 -0.00547 0.00398
F2 -0.00213 0.00176 0.00470
F3 0.00972 0.00676 0.00879
F4 -0.00082 -0.00498 0.00380
F5 -0.00602 0.00339 0.01194
F6 0.00717 0.00319 0.00484
F7 -0.00354 0.00850 -0.00651
F8 -0.01433 -0.00758 -0.00215
F9 -0.00522 0.00275 0.00801
F10 -0.00067 0.00036 0.00138
F11 -0.00059 -0.00841 0.00137
F12 0.00864 0.00219 0.00862
F13 -0.00633 0.01644 -0.00228
F14 -0.00488 0.00023 -0.00878
F15 0.00548 0.00364 0.00198
F16 0.00054 -0.00078 -0.00385
F17 0.00002 0.00103 -0.00163
F18 0.01088 -0.00942 -0.00919
F19 -0.00386 0.18123 -0.10130
F20 -0.01398 -0.01708 -0.00907
F21 0.00172 0.00000 0.00247
F22 -0.00089 0.00058 0.00070
F23 -0.00531 0.00652 0.00908
F24 -0.00096 -0.00085 0.00150
F25 -0.00092 0.00296 -0.00058
F26 -0.00149 -0.00411 -0.00346
F27 0.00068 0.00623 -0.00523
F28 0.00152 -0.00138 -0.00238
F29 -0.00102 0.00036 -0.00010
F30 0.00032 -0.00110 -0.00169
F31 -0.00077 -0.00285 0.00020
F32 -0.00137 0.00123 0.00526
F33 -0.00104 0.00128 -0.00069
F34 0.00146 -0.00213 -0.00170
F35 -0.00032 0.00227 -0.00219
F36 0.00199 -0.00501 -0.00254
F37 0.00224 -0.01580 0.00779
F38 0.00422 0.00137 -0.00147
F39 0.00086 -0.00169 0.00417
F40 0.00895 0.00335 0.00477
F41 0.00985 -0.03632 -0.00495
F42 -0.00146 -0.00265 -0.00152
F43 -0.00788 -0.00536 -0.00442
F44 0.00024 -0.00453 0.00478
F45 -0.00160 -0.00112 0.00051
F46 0.00089 -0.00182 0.00013
Zr1 -0.00084 0.01386 0.01639
Zr2 -0.02305 -0.04959 0.03814
In1 0.00132 -0.00674 -0.00788
In2 0.00461 -0.01097 -0.00160
In3 0.02696 -0.07931 0.04163
In4 0.00198 0.00511 -0.00158
In5 0.00034 0.00814 -0.00109
In6 -0.00370 0.00817 0.01500
Ta1 0.00880 -0.00052 -0.00533
Ta2 -0.00342 -0.00595 -0.00280
Ta3 -0.00075 0.00052 -0.00500
Ta4 -0.00393 0.00010 -0.00896

F19 moved by 0.00244 0.00237 0.01461
F1 0.00172 -0.00548 0.00461
F2 -0.00270 0.00194 0.00633
F3 0.01081 -0.00038 0.00793
F4 -0.00087 -0.00268 0.00131
F5 -0.00511 -0.00205 0.01151
F6 0.00781 0.00338 0.00599
F7 -0.00340 0.00801 -0.00582
F8 -0.01409 -0.00739 -0.00171
F9 -0.00543 0.00288 0.00855
F10 -0.00052 -0.00028 0.00194
F11 -0.00024 -0.00116 -0.00237
F12 0.00745 -0.00528 0.01163
F13 -0.01553 0.00489 0.00239
F14 0.00446 0.01016 0.00308
F15 0.00566 0.00376 0.00246
F16 0.00011 -0.00050 -0.00273
F17 -0.00104 0.00129 0.00050
F18 0.00425 -0.00341 -0.00568
F19 0.01613 0.06840 -0.10221
F20 -0.00560 -0.00480 -0.00844
F21 0.00194 -0.00055 0.00327
F22 -0.00046 0.00044 0.00151
F23 -0.00260 0.00215 0.00484
F24 -0.00094 -0.00077 0.00151
F25 -0.00086 0.00293 -0.00035
F26 -0.00094 -0.00212 -0.00276
F27 -0.00233 0.00668 -0.00076
F28 0.00120 0.00083 -0.00133
F29 -0.00093 0.00081 0.00006
F30 0.00034 -0.00094 -0.00091
F31 -0.00089 -0.00343 0.00066
F32 -0.00190 0.00139 0.00636
F33 -0.00102 0.00103 0.00020
F34 0.00134 -0.00169 -0.00138
F35 0.00075 0.00198 -0.00058
F36 0.00050 -0.00180 -0.00215
F37 0.00234 -0.01179 0.00620
F38 0.00413 0.00138 -0.00123
F39 0.00080 -0.00239 0.00452
F40 0.00916 0.00345 0.00503
F41 0.00316 -0.00231 -0.01164
F42 -0.00015 -0.00029 -0.00049
F43 -0.00667 -0.00396 -0.00812
F44 0.00027 -0.00462 0.00507
F45 -0.00138 -0.00068 0.00086
F46 0.00008 -0.00014 0.00175
Zr1 -0.00301 -0.00215 0.01192
Zr2 -0.02407 -0.02240 0.05887
In1 0.00212 -0.00198 -0.01145
In2 0.00132 -0.00524 -0.00748
In3 0.01075 -0.02141 0.02426
In4 0.00155 0.00132 -0.00139
In5 0.00054 0.00392 -0.00174
In6 0.00116 -0.00304 0.01266
Ta1 0.00871 -0.00094 -0.01002
Ta2 -0.00303 -0.00581 -0.00749
Ta3 -0.00072 0.00082 -0.00670
Ta4 -0.00412 0.00002 -0.01083

F19 moved by -0.00244 -0.00237 -0.01461
F1 0.00154 -0.00537 0.00344
F2 -0.00030 -0.00146 0.00058
F3 -0.01079 0.00113 -0.00591
F4 -0.00097 0.00221 0.00074
F5 0.00481 0.00227 -0.01325
F6 0.00509 0.00083 0.00180
F7 -0.00369 0.00869 -0.00827
F8 -0.01514 -0.00834 -0.00335
F9 -0.00376 0.00214 0.00454
F10 -0.00068 0.00402 -0.00454
F11 -0.00053 -0.00055 0.00204
F12 -0.00741 0.00211 -0.01540
F13 0.01346 -0.00190 -0.00041
F14 -0.00573 -0.01021 -0.00338
F15 0.00469 0.00289 0.00080
F16 0.00189 -0.00190 -0.00740
F17 0.00173 -0.00168 -0.00496
F18 -0.00431 0.00321 0.00789
F19 -0.01462 -0.06982 0.10276
F20 0.00552 0.00517 0.00835
F21 0.00129 0.00048 0.00050
F22 -0.00282 -0.00189 -0.00240
F23 0.00120 -0.00207 -0.00362
F24 -0.00009 0.00079 -0.00056
F25 -0.00183 0.00495 -0.00255
F26 0.00011 -0.00122 -0.00037
F27 0.00104 -0.00512 0.00075
F28 0.00031 0.00096 0.00152
F29 -0.00140 0.00113 -0.00112
F30 0.00010 -0.00190 -0.00626
F31 -0.00001 -0.00060 -0.00376
F32 0.00011 0.00038 0.00187
F33 -0.00122 0.00225 -0.00193
F34 0.00320 -0.00176 -0.00484
F35 0.00018 -0.00304 0.00134
F36 -0.00134 0.00113 0.00159
F37 -0.00297 0.01340 -0.00788
F38 0.00495 0.00186 -0.00321
F39 0.00046 0.00216 -0.00147
F40 0.00799 0.00316 0.00287
F41 -0.00210 0.00074 0.01040
F42 0.00194 0.00228 0.00180
F43 0.00543 0.00394 0.01044
F44 -0.00018 -0.00198 0.00230
F45 -0.00319 -0.00094 -0.00264
F46 -0.00039 -0.00042 0.00247
Zr1 0.00252 0.00208 -0.01501
Zr2 0.02420 0.02623 -0.05760
In1 -0.00350 0.00511 0.00843
In2 0.00313 0.00760 0.00785
In3 -0.00955 0.02253 -0.02824
In4 0.00098 -0.00334 -0.00050
In5 -0.00130 -0.00510 0.00183
In6 0.00015 0.00073 -0.00941
Ta1 0.00914 0.00405 0.00676
Ta2 -0.00304 -0.00231 0.00871
Ta3 -0.00082 -0.00530 0.00939
Ta4 -0.00344 -0.00440 0.00649

F20 moved by 0.01500 0.00000 -0.00001
F1 0.00164 -0.00582 0.00439
F2 -0.00173 0.00072 0.00413
F3 0.00252 -0.00122 -0.00103
F4 0.00705 -0.01115 0.01222
F5 -0.00461 0.00507 0.00728
F6 0.00699 0.00271 0.00472
F7 -0.00347 0.00820 -0.00654
F8 -0.01444 -0.00776 -0.00220
F9 -0.00498 0.00275 0.00742
F10 -0.00059 0.00167 -0.00099
F11 0.00502 0.01564 -0.00268
F12 -0.00057 -0.00207 -0.00272
F13 0.00055 0.00032 -0.00015
F14 -0.00697 -0.00334 -0.00042
F15 0.00527 0.00331 0.00214
F16 0.00067 -0.00098 -0.00415
F17 -0.00002 -0.00027 -0.00130
F18 0.04526 -0.00819 -0.00699
F19 0.00272 0.01348 -0.00856
F20 -0.14699 -0.06148 -0.05554
F21 0.00186 -0.00058 0.00261
F22 -0.00132 -0.00080 0.00030
F23 -0.00033 -0.00047 -0.00013
F24 -0.00133 -0.00007 0.00139
F25 -0.00110 0.00353 -0.00084
F26 -0.00181 -0.00244 -0.00312
F27 -0.00085 0.00216 -0.00085
F28 0.00170 -0.00022 -0.00120
F29 -0.00049 0.00100 0.00055
F30 0.00030 -0.00112 -0.00218
F31 -0.00067 -0.00241 -0.00056
F32 -0.00135 0.00106 0.00520
F33 -0.00117 0.00063 0.00059
F34 0.00167 -0.00088 -0.00190
F35 0.00205 -0.00398 0.00238
F36 -0.00379 -0.00239 -0.00554
F37 -0.00027 0.00286 -0.00195
F38 0.00435 0.00161 -0.00174
F39 0.00096 -0.00034 0.00243
F40 0.00888 0.00352 0.00439
F41 -0.00004 0.00095 -0.00111
F42 0.00681 0.00600 0.00323
F43 -0.00010 0.00097 0.00076
F44 0.00010 -0.00352 0.00424
F45 -0.00172 -0.00007 -0.00001
F46 -0.00351 0.00106 0.00594
Zr1 0.01056 0.00404 0.00880
Zr2 -0.00334 -0.00346 0.00874
In1 0.00226 -0.00045 -0.00242
In2 0.00218 0.00455 -0.00065
In3 0.08176 0.04984 0.03910
In4 0.00345 0.00372 -0.00403
In5 -0.00094 -0.00331 -0.00192
In6 0.00085 -0.00571 0.00730
Ta1 0.00864 0.00105 -0.00481
Ta2 -0.00307 -0.00301 -0.00365
Ta3 -0.00071 -0.00181 -0.00280
Ta4 -0.00380 -0.00305 -0.00561

F20 moved by -0.01500 0.00000 0.00001
F1 0.00161 -0.00505 0.00366
F2 -0.00127 -0.00024 0.00278
F3 -0.00270 0.00205 0.00304
F4 -0.00877 0.01040 -0.00985
F5 0.00429 -0.00469 -0.00916
F6 0.00592 0.00150 0.00306
F7 -0.00362 0.00850 -0.00755
F8 -0.01480 -0.00797 -0.00285
F9 -0.00421 0.00227 0.00568
F10 -0.00061 0.00207 -0.00160
F11 -0.00575 -0.01757 0.00232
F12 0.00082 -0.00130 -0.00067
F13 -0.00273 0.00274 0.00195
F14 0.00584 0.00343 0.00052
F15 0.00508 0.00335 0.00111
F16 0.00133 -0.00143 -0.00598
F17 0.00070 -0.00011 -0.00315
F18 -0.04569 0.00781 0.00854
F19 0.00010 -0.01390 0.00774
F20 0.14098 0.05819 0.05301
F21 0.00137 0.00051 0.00117
F22 -0.00196 -0.00065 -0.00119
F23 -0.00107 0.00055 0.00133
F24 0.00029 0.00011 -0.00043
F25 -0.00159 0.00436 -0.00206
F26 0.00097 -0.00090 -0.00002
F27 -0.00041 -0.00064 0.00082
F28 -0.00019 0.00199 0.00139
F29 -0.00182 0.00094 -0.00158
F30 0.00014 -0.00172 -0.00497
F31 -0.00023 -0.00161 -0.00254
F32 -0.00044 0.00072 0.00304
F33 -0.00108 0.00266 -0.00233
F34 0.00287 -0.00257 -0.00432
F35 -0.00111 0.00292 -0.00164
F36 0.00292 0.00172 0.00506
F37 -0.00031 -0.00130 0.00033
F38 0.00473 0.00163 -0.00270
F39 0.00031 0.00012 0.00063
F40 0.00827 0.00309 0.00352
F41 0.00109 -0.00233 -0.00016
F42 -0.00500 -0.00397 -0.00191
F43 -0.00120 -0.00101 0.00148
F44 -0.00001 -0.00309 0.00313
F45 -0.00285 -0.00155 -0.00177
F46 0.00326 -0.00164 -0.00180
Zr1 -0.01157 -0.00444 -0.01247
Zr2 0.00219 0.00530 -0.00619
In1 -0.00368 0.00358 -0.00059
In2 0.00221 -0.00223 0.00102
In3 -0.07398 -0.04345 -0.03992
In4 -0.00087 -0.00570 0.00209
In5 0.00017 0.00217 0.00199
In6 0.00047 0.00340 -0.00410
Ta1 0.00921 0.00207 0.00155
Ta2 -0.00299 -0.00513 0.00485
Ta3 -0.00084 -0.00269 0.00546
Ta4 -0.00376 -0.00132 0.00124

F20 moved by 0.00078 0.01498 -0.00002
F1 0.00159 -0.00480 0.00361
F2 -0.00206 0.00126 0.00473
F3 -0.00184 0.00187 0.00315
F4 -0.00210 -0.00662 0.00133
F5 -0.00218 0.00420 0.00832
F6 0.00718 0.00297 0.00495
F7 -0.00353 0.00838 -0.00660
F8 -0.01437 -0.00756 -0.00227
F9 -0.00493 0.00278 0.00726
F10 -0.00058 0.00229 -0.00154
F11 0.01134 0.02024 -0.00034
F12 -0.00033 -0.00129 -0.00295
F13 -0.00085 0.00200 -0.00126
F14 -0.00337 -0.00347 -0.01376
F15 0.00517 0.00313 0.00203
F16 0.00068 -0.00090 -0.00425
F17 0.00054 -0.00058 -0.00252
F18 0.01171 -0.01049 -0.00689
F19 0.00732 0.01733 -0.00963
F20 -0.06801 -0.08254 -0.03769
F21 0.00184 -0.00052 0.00240
F22 -0.00154 -0.00101 -0.00004
F23 -0.00039 -0.00012 -0.00070
F24 -0.00037 -0.00089 0.00041
F25 -0.00111 0.00343 -0.00110
F26 -0.00120 -0.00107 -0.00366
F27 -0.00075 0.00381 -0.00098
F28 0.00122 0.00124 -0.00108
F29 -0.00123 0.00051 -0.00072
F30 0.00024 -0.00128 -0.00255
F31 -0.00076 -0.00298 -0.00032
F32 -0.00118 0.00095 0.00490
F33 -0.00115 0.00021 0.00081
F34 0.00157 -0.00070 -0.00178
F35 0.00187 -0.00633 0.00288
F36 -0.00609 0.00730 0.01135
F37 -0.00052 0.00555 -0.00262
F38 0.00441 0.00141 -0.00185
F39 0.00072 -0.00160 0.00313
F40 0.00888 0.00360 0.00431
F41 -0.00078 0.00290 -0.00010
F42 0.00385 0.00487 0.00275
F43 0.00075 0.00265 0.00168
F44 0.00008 -0.00338 0.00414
F45 -0.00159 0.00010 0.00013
F46 -0.00162 -0.00041 0.00557
Zr1 0.00223 0.02724 0.01233
Zr2 -0.00324 -0.01082 0.01028
In1 0.00170 -0.00194 -0.00721
In2 0.00334 0.00371 0.00273
In3 0.04511 0.03639 0.02003
In4 0.00266 0.00065 0.00180
In5 0.00024 -0.00399 -0.00596
In6 0.00073 -0.01144 0.00684
Ta1 0.00878 -0.00049 -0.00458
Ta2 -0.00334 -0.00208 -0.00235
Ta3 -0.00089 0.00026 -0.00156
Ta4 -0.00382 -0.00393 -0.00504

F20 moved by -0.00078 -0.01498 0.00002
F1 0.00167 -0.00606 0.00444
F2 -0.00094 -0.00078 0.00218
F3 0.00164 -0.00107 -0.00114
F4 0.00025 0.00618 0.00071
F5 0.00194 -0.00384 -0.01017
F6 0.00573 0.00124 0.00284
F7 -0.00356 0.00832 -0.00750
F8 -0.01486 -0.00818 -0.00279
F9 -0.00427 0.00224 0.00583
F10 -0.00061 0.00145 -0.00105
F11 -0.01258 -0.02262 -0.00013
F12 0.00058 -0.00209 -0.00044
F13 -0.00132 0.00101 0.00306
F14 0.00225 0.00354 0.01357
F15 0.00518 0.00352 0.00122
F16 0.00132 -0.00150 -0.00588
F17 0.00015 0.00020 -0.00193
F18 -0.01164 0.01026 0.00911
F19 -0.00425 -0.01755 0.00877
F20 0.06636 0.08304 0.03767
F21 0.00139 0.00046 0.00138
F22 -0.00175 -0.00044 -0.00086
F23 -0.00100 0.00019 0.00189
F24 -0.00066 0.00092 0.00054
F25 -0.00159 0.00446 -0.00180
F26 0.00037 -0.00227 0.00055
F27 -0.00051 -0.00231 0.00096
F28 0.00027 0.00055 0.00130
F29 -0.00110 0.00143 -0.00033
F30 0.00020 -0.00156 -0.00461
F31 -0.00013 -0.00105 -0.00278
F32 -0.00061 0.00083 0.00334
F33 -0.00109 0.00308 -0.00254
F34 0.00298 -0.00275 -0.00445
F35 -0.00097 0.00532 -0.00214
F36 0.00538 -0.00809 -0.01217
F37 -0.00006 -0.00399 0.00099
F38 0.00467 0.00183 -0.00259
F39 0.00054 0.00137 -0.00008
F40 0.00827 0.00301 0.00360
F41 0.00183 -0.00427 -0.00118
F42 -0.00198 -0.00283 -0.00141
F43 -0.00205 -0.00270 0.00056
F44 0.00001 -0.00322 0.00323
F45 -0.00298 -0.00172 -0.00191
F46 0.00132 -0.00015 -0.00136
Zr1 -0.00311 -0.02749 -0.01597
Zr2 0.00206 0.01267 -0.00768
In1 -0.00310 0.00508 0.00417
In2 0.00106 -0.00137 -0.00235
In3 -0.04208 -0.03395 -0.02315
In4 -0.00014 -0.00271 -0.00370
In5 -0.00102 0.00283 0.00608
In6 0.00061 0.00916 -0.00370
Ta1 0.00907 0.00361 0.00132
Ta2 -0.00272 -0.00605 0.00357
Ta3 -0.00065 -0.00476 0.00425
Ta4 -0.00374 -0.00044 0.00069

F20 moved by 0.00244 0.00237 0.01461
F1 0.00178 -0.00669 0.00534
F2 -0.00252 0.00192 0.00587
F3 -0.00241 0.00314 0.00048
F4 0.00835 -0.01225 0.01028
F5 -0.00303 0.01027 0.01302
F6 0.00789 0.00358 0.00609
F7 -0.00333 0.00786 -0.00554
F8 -0.01409 -0.00757 -0.00154
F9 -0.00570 0.00315 0.00908
F10 -0.00055 0.00079 0.00007
F11 0.00523 0.01481 -0.01173
F12 -0.00166 -0.00359 -0.00416
F13 0.00109 -0.00042 -0.00253
F14 -0.00301 -0.01885 0.02527
F15 0.00561 0.00349 0.00306
F16 0.00000 -0.00054 -0.00232
F17 -0.00161 0.00016 0.00184
F18 0.02606 -0.01010 -0.01533
F19 0.00366 0.01315 -0.01303
F20 -0.08573 -0.05574 -0.13246
F21 0.00228 -0.00150 0.00402
F22 -0.00057 -0.00066 0.00183
F23 -0.00006 -0.00095 -0.00098
F24 -0.00197 -0.00045 0.00343
F25 -0.00075 0.00263 0.00031
F26 -0.00239 -0.00463 -0.00397
F27 -0.00071 0.00432 -0.00221
F28 0.00217 -0.00095 -0.00239
F29 -0.00029 0.00095 0.00143
F30 0.00048 -0.00049 0.00043
F31 -0.00082 -0.00289 0.00101
F32 -0.00231 0.00144 0.00735
F33 -0.00112 -0.00076 0.00278
F34 0.00061 0.00035 0.00018
F35 0.00372 -0.00677 0.00427
F36 -0.00871 0.01147 0.00779
F37 -0.00047 0.00646 -0.00342
F38 0.00392 0.00149 -0.00079
F39 0.00113 -0.00120 0.00491
F40 0.00942 0.00383 0.00523
F41 0.00105 0.00039 -0.00348
F42 0.01154 0.01285 0.00625
F43 -0.00123 0.00047 -0.00153
F44 0.00023 -0.00411 0.00533
F45 -0.00072 0.00097 0.00159
F46 -0.00377 0.00139 0.00829
Zr1 0.01044 0.01541 0.06832
Zr2 -0.00219 -0.00429 0.01684
In1 0.00395 -0.00658 -0.00890
In2 -0.00036 0.01063 -0.00369
In3 0.03740 0.02553 0.03578
In4 0.00200 0.00815 -0.00659
In5 -0.00045 -0.00715 -0.00889
In6 0.00109 -0.00545 0.01451
Ta1 0.00839 0.00024 -0.01117
Ta2 -0.00286 -0.00239 -0.01202
Ta3 -0.00020 -0.00060 -0.01141
Ta4 -0.00389 -0.00373 -0.01222

F20 moved by -0.00244 -0.00237 -0.01461
F1 0.00147 -0.00416 0.00269
F2 -0.00047 -0.00146 0.00101
F3 0.00224 -0.00236 0.00142
F4 -0.01004 0.01168 -0.00819
F5 0.00283 -0.00976 -0.01480
F6 0.00501 0.00062 0.00168
F7 -0.00377 0.00884 -0.00857
F8 -0.01515 -0.00817 -0.00353
F9 -0.00348 0.00186 0.00399
F10 -0.00065 0.00295 -0.00266
F11 -0.00600 -0.01663 0.01166
F12 0.00195 0.00025 0.00084
F13 -0.00328 0.00345 0.00442
F14 0.00204 0.01965 -0.02615
F15 0.00474 0.00316 0.00017
F16 0.00201 -0.00187 -0.00784
F17 0.00232 -0.00054 -0.00633
F18 -0.02660 0.01005 0.01787
F19 -0.00087 -0.01396 0.01240
F20 0.08586 0.05726 0.13896
F21 0.00094 0.00146 -0.00027
F22 -0.00273 -0.00078 -0.00274
F23 -0.00135 0.00104 0.00224
F24 0.00095 0.00048 -0.00249
F25 -0.00195 0.00526 -0.00322
F26 0.00156 0.00130 0.00084
F27 -0.00055 -0.00282 0.00217
F28 -0.00067 0.00274 0.00259
F29 -0.00204 0.00099 -0.00250
F30 -0.00003 -0.00235 -0.00763
F31 -0.00007 -0.00113 -0.00412
F32 0.00053 0.00033 0.00085
F33 -0.00113 0.00408 -0.00456
F34 0.00396 -0.00384 -0.00645
F35 -0.00286 0.00588 -0.00359
F36 0.00815 -0.01244 -0.00845
F37 -0.00012 -0.00502 0.00186
F38 0.00516 0.00175 -0.00366
F39 0.00012 0.00099 -0.00190
F40 0.00772 0.00277 0.00267
F41 0.00000 -0.00179 0.00223
F42 -0.01008 -0.01124 -0.00511
F43 -0.00006 -0.00052 0.00381
F44 -0.00014 -0.00249 0.00203
F45 -0.00387 -0.00261 -0.00339
F46 0.00356 -0.00198 -0.00420
Zr1 -0.01405 -0.01828 -0.07816
Zr2 0.00105 0.00633 -0.01461
In1 -0.00532 0.00972 0.00597
In2 0.00481 -0.00846 0.00404
In3 -0.03337 -0.02187 -0.03925
In4 0.00052 -0.01018 0.00475
In5 -0.00027 0.00609 0.00909
In6 0.00024 0.00316 -0.01136
Ta1 0.00946 0.00288 0.00801
Ta2 -0.00321 -0.00579 0.01336
Ta3 -0.00133 -0.00390 0.01419
Ta4 -0.00367 -0.00060 0.00795

F21 moved by 0.01500 0.00000 -0.00001
F1 0.00184 -0.00643 0.00503
F2 -0.00195 0.00088 0.00455
F3 0.00011 0.00059 0.00146
F4 -0.00094 -0.00048 0.00146
F5 -0.00025 0.00036 -0.00057
F6 0.00733 0.00277 0.00476
F7 -0.00259 0.00975 -0.00552
F8 -0.01439 -0.00801 0.00020
F9 -0.00313 -0.00136 0.00488
F10 0.00057 0.00090 -0.00309
F11 -0.00047 -0.00133 0.00050
F12 0.00014 -0.00154 -0.00174
F13 -0.00123 0.00176 0.00119
F14 -0.00035 0.00027 0.00010
F15 -0.00396 0.01389 -0.00537
F16 0.00551 -0.00105 -0.00333
F17 -0.00527 0.00429 -0.00714
F18 -0.00034 0.00011 0.00171
F19 0.00139 -0.00040 -0.00001
F20 0.00018 0.00035 0.00055
F21 -0.07197 0.11467 -0.05896
F22 0.00967 -0.00156 0.00974
F23 -0.00091 0.00055 0.00096
F24 -0.00049 -0.00008 0.00058
F25 -0.00116 0.00328 -0.00131
F26 -0.00025 -0.00165 -0.00113
F27 -0.00065 0.00055 0.00049
F28 0.00059 0.00090 0.00056
F29 -0.00123 0.00068 -0.00042
F30 -0.00003 -0.00204 -0.00464
F31 -0.00050 -0.00179 -0.00181
F32 0.00726 -0.01419 0.00067
F33 0.00532 -0.01217 0.00965
F34 0.00357 -0.00345 -0.00444
F35 0.00087 -0.00065 0.00167
F36 -0.00050 -0.00037 0.00014
F37 -0.00033 0.00037 -0.00058
F38 0.00442 0.00153 -0.00229
F39 0.00056 -0.00003 0.00164
F40 0.00890 0.00323 0.00361
F41 0.00035 -0.00058 -0.00025
F42 0.00132 0.00083 0.00133
F43 -0.00047 0.00009 0.00149
F44 0.00054 -0.00494 0.00373
F45 -0.00323 -0.00196 -0.00190
F46 -0.00059 -0.00032 0.00273
Zr1 -0.00055 -0.00006 -0.00404
Zr2 -0.00035 0.00077 0.00021
In1 -0.00047 0.00064 -0.00274
In2 -0.00047 -0.00172 -0.00075
In3 0.00040 0.00079 -0.00337
In4 0.00130 -0.00027 -0.00224
In5 0.00122 0.00346 -0.00244
In6 0.00072 -0.00086 0.00018
Ta1 0.00416 -0.00022 -0.01016
Ta2 0.05819 -0.10285 0.05978
Ta3 -0.00051 -0.00104 0.00227
Ta4 -0.00689 0.00513 0.00241

F21 moved by -0.01500 0.00000 0.00001
F1 0.00142 -0.00442 0.00300
F2 -0.00104 -0.00041 0.00234
F3 -0.00025 0.00022 0.00051
F4 -0.00090 0.00000 0.00061
F5 0.00001 -0.00002 -0.00140
F6 0.00556 0.00143 0.00301
F7 -0.00450 0.00691 -0.00860
F8 -0.01482 -0.00772 -0.00524
F9 -0.00607 0.00641 0.00824
F10 -0.00177 0.00287 0.00054
F11 -0.00030 -0.00039 -0.00085
F12 0.00012 -0.00183 -0.00164
F13 -0.00096 0.00128 0.00062
F14 -0.00080 -0.00010 -0.00027
F15 0.01437 -0.00731 0.00860
F16 -0.00357 -0.00134 -0.00699
F17 0.00610 -0.00465 0.00250
F18 0.00035 -0.00036 0.00044
F19 0.00150 -0.00019 -0.00073
F20 -0.00031 -0.00008 -0.00068
F21 0.07648 -0.11309 0.06196
F22 -0.01283 -0.00002 -0.01039
F23 -0.00050 -0.00047 0.00025
F24 -0.00055 0.00011 0.00037
F25 -0.00154 0.00461 -0.00159
F26 -0.00059 -0.00170 -0.00201
F27 -0.00060 0.00096 -0.00053
F28 0.00092 0.00088 -0.00036
F29 -0.00110 0.00127 -0.00063
F30 0.00048 -0.00079 -0.00251
F31 -0.00039 -0.00223 -0.00130
F32 -0.00905 0.01563 0.00759
F33 -0.00750 0.01578 -0.01164
F34 0.00095 0.00003 -0.00176
F35 0.00005 -0.00042 -0.00092
F36 -0.00032 -0.00032 -0.00073
F37 -0.00026 0.00118 -0.00103
F38 0.00466 0.00171 -0.00215
F39 0.00069 -0.00020 0.00140
F40 0.00826 0.00341 0.00431
F41 0.00070 -0.00080 -0.00102
F42 0.00046 0.00114 -0.00005
F43 -0.00082 -0.00013 0.00075
F44 -0.00045 -0.00165 0.00364
F45 -0.00131 0.00037 0.00014
F46 0.00030 -0.00024 0.00146
Zr1 0.00003 0.00003 0.00114
Zr2 -0.00081 0.00110 0.00230
In1 -0.00095 0.00250 -0.00025
In2 0.00485 0.00405 0.00111
In3 0.00059 0.00131 -0.00063
In4 0.00123 -0.00175 0.00035
In5 -0.00201 -0.00469 0.00261
In6 0.00062 -0.00144 0.00305
Ta1 0.01369 0.00338 0.00713
Ta2 -0.06585 0.09325 -0.05762
Ta3 -0.00104 -0.00347 0.00040
Ta4 -0.00065 -0.00963 -0.00685

F21 moved by 0.00078 0.01498 -0.00002
F1 0.00126 -0.00409 0.00231
F2 -0.00046 -0.00150 0.00135
F3 -0.00040 0.00003 0.00014
F4 -0.00088 0.00027 0.00018
F5 0.00012 -0.00018 -0.00170
F6 0.00488 0.00059 0.00222
F7 -0.00273 0.00424 -0.00510
F8 -0.01789 -0.00944 -0.00810
F9 -0.01042 0.01396 0.01027
F10 -0.00255 0.00246 0.00260
F11 -0.00020 0.00022 -0.00160
F12 0.00013 -0.00220 -0.00148
F13 -0.00075 0.00084 0.00064
F14 -0.00059 -0.00027 -0.00102
F15 0.01630 0.02178 -0.00189
F16 0.00204 -0.00354 -0.00974
F17 0.00585 -0.00945 -0.01233
F18 0.00075 -0.00067 -0.00018
F19 0.00149 -0.00034 -0.00087
F20 -0.00060 -0.00031 -0.00137
F21 0.10749 -0.30447 0.16277
F22 -0.00939 -0.01290 -0.00358
F23 -0.00059 -0.00081 0.00122
F24 -0.00059 0.00033 0.00020
F25 -0.00209 0.00624 -0.00228
F26 -0.00073 -0.00170 -0.00242
F27 -0.00059 0.00107 -0.00092
F28 0.00107 0.00087 -0.00077
F29 -0.00108 0.00167 -0.00081
F30 0.00040 0.00043 -0.00083
F31 -0.00028 -0.00216 -0.00095
F32 -0.01715 0.01148 0.01453
F33 -0.00503 0.03421 -0.02295
F34 -0.00116 0.00310 0.00084
F35 -0.00025 -0.00127 -0.00111
F36 -0.00027 -0.00017 -0.00142
F37 -0.00027 0.00190 -0.00111
F38 0.00475 0.00212 -0.00208
F39 0.00073 -0.00014 0.00127
F40 0.01223 0.00734 0.00578
F41 0.00072 -0.00075 -0.00120
F42 0.00012 0.00146 -0.00071
F43 -0.00086 -0.00011 0.00059
F44 -0.00078 0.00256 0.00302
F45 0.00096 0.00339 0.00241
F46 0.00116 0.00018 -0.00040
Zr1 -0.00058 0.00017 0.00441
Zr2 -0.00063 0.00120 0.00185
In1 -0.00107 0.00342 0.00049
In2 0.00191 0.00858 0.00050
In3 0.00073 0.00171 0.00059
In4 0.00122 -0.00249 0.00171
In5 -0.00281 -0.01159 0.00595
In6 0.00058 -0.00185 0.00422
Ta1 0.01368 0.01343 0.00939
Ta2 -0.09571 0.25269 -0.13653
Ta3 -0.00077 -0.00715 -0.00048
Ta4 -0.00040 -0.02440 -0.01549

F21 moved by -0.00078 -0.01498 0.00002
F1 0.00200 -0.00682 0.00577
F2 -0.00257 0.00199 0.00559
F3 0.00027 0.00079 0.00186
F4 -0.00097 -0.00076 0.00192
F5 -0.00037 0.00054 -0.00024
F6 0.00805 0.00364 0.00560
F7 -0.00433 0.01246 -0.00894
F8 -0.01133 -0.00634 0.00308
F9 0.00109 -0.00858 0.00279
F10 0.00133 0.00124 -0.00513
F11 -0.00057 -0.00196 0.00128
F12 0.00014 -0.00116 -0.00189
F13 -0.00144 0.00219 0.00119
F14 -0.00056 0.00046 0.00085
F15 -0.00633 -0.01568 0.00527
F16 -0.00004 0.00111 -0.00034
F17 -0.00518 0.00927 0.00766
F18 -0.00076 0.00043 0.00235
F19 0.00140 -0.00026 0.00016
F20 0.00047 0.00060 0.00127
F21 -0.11282 0.31984 -0.17128
F22 0.00613 0.01165 0.00260
F23 -0.00081 0.00088 -0.00001
F24 -0.00045 -0.00030 0.00076
F25 -0.00061 0.00164 -0.00063
F26 -0.00010 -0.00165 -0.00070
F27 -0.00067 0.00043 0.00091
F28 0.00043 0.00091 0.00099
F29 -0.00125 0.00027 -0.00024
F30 0.00005 -0.00326 -0.00637
F31 -0.00061 -0.00183 -0.00216
F32 0.01573 -0.00983 -0.00658
F33 0.00282 -0.03158 0.02153
F34 0.00571 -0.00657 -0.00706
F35 0.00119 0.00025 0.00186
F36 -0.00057 -0.00052 0.00086
F37 -0.00031 -0.00038 -0.00048
F38 0.00433 0.00113 -0.00237
F39 0.00053 -0.00008 0.00178
F40 0.00494 -0.00072 0.00212
F41 0.00032 -0.00063 -0.00006
F42 0.00168 0.00052 0.00203
F43 -0.00043 0.00008 0.00167
F44 0.00087 -0.00916 0.00434
F45 -0.00553 -0.00502 -0.00418
F46 -0.00149 -0.00072 0.00464
Zr1 0.00007 -0.00024 -0.00742
Zr2 -0.00053 0.00070 0.00060
In1 -0.00034 -0.00032 -0.00355
In2 0.00248 -0.00624 -0.00006
In3 0.00025 0.00037 -0.00465
In4 0.00131 0.00050 -0.00366
In5 0.00208 0.01050 -0.00596
In6 0.00076 -0.00043 -0.00106
Ta1 0.00408 -0.01022 -0.01289
Ta2 0.09829 -0.27577 0.15028
Ta3 -0.00077 0.00262 0.00323
Ta4 -0.00711 0.02006 0.01110

F21 moved by 0.00244 0.00237 0.01461
F1 0.00232 -0.00822 0.00668
F2 -0.00282 0.00193 0.00646
F3 0.00052 0.00091 0.00256
F4 -0.00098 -0.00092 0.00233
F5 -0.00062 0.00074 0.00046
F6 0.00837 0.00350 0.00636
F7 -0.00178 0.01046 -0.00450
F8 -0.01084 -0.00937 0.00895
F9 -0.00277 0.00002 0.00286
F10 -0.00115 0.00532 -0.00342
F11 -0.00061 -0.00206 0.00157
F12 0.00085 -0.00080 -0.00055
F13 -0.00155 0.00199 0.00199
F14 -0.00092 -0.00086 0.00210
F15 -0.00199 0.00386 -0.00685
F16 0.00202 -0.00130 -0.00208
F17 -0.00663 -0.00850 0.02228
F18 -0.00083 0.00034 0.00271
F19 0.00130 -0.00087 0.00110
F20 0.00058 0.00056 0.00177
F21 -0.05181 0.13570 -0.12319
F22 0.00798 -0.00239 0.00453
F23 -0.00095 0.00110 0.00195
F24 -0.00069 0.00004 0.00100
F25 -0.00115 0.00301 -0.00139
F26 0.00009 -0.00153 -0.00024
F27 -0.00070 0.00003 0.00166
F28 0.00026 0.00099 0.00148
F29 -0.00117 0.00049 -0.00007
F30 0.00011 -0.00174 -0.00514
F31 -0.00029 -0.00100 -0.00159
F32 -0.00188 0.00764 -0.01146
F33 0.00119 -0.01024 0.01271
F34 0.00368 -0.00326 -0.00514
F35 0.00094 -0.00137 0.00235
F36 -0.00049 -0.00050 0.00062
F37 -0.00026 0.00044 -0.00034
F38 0.00451 0.00165 -0.00243
F39 0.00066 0.00008 0.00213
F40 0.00779 0.00266 0.00248
F41 -0.00014 -0.00009 0.00080
F42 0.00133 0.00066 0.00154
F43 0.00010 0.00059 0.00251
F44 0.00011 -0.00355 0.00276
F45 -0.00358 -0.00202 -0.00261
F46 -0.00069 -0.00119 0.00316
Zr1 0.00018 0.00179 -0.00762
Zr2 -0.00068 -0.00059 -0.00369
In1 -0.00021 -0.00067 -0.00606
In2 0.00481 -0.00374 -0.00545
In3 0.00010 0.00067 -0.00646
In4 0.00137 0.00069 -0.00474
In5 0.00064 0.00442 -0.00211
In6 0.00083 -0.00066 -0.00289
Ta1 0.00025 -0.00074 -0.01648
Ta2 0.05088 -0.12282 0.10350
Ta3 -0.00082 -0.00185 0.00232
Ta4 -0.00476 0.00055 0.00878

F21 moved by -0.00244 -0.00237 -0.01461
F1 0.00092 -0.00260 0.00134
F2 -0.00017 -0.00147 0.00040
F3 -0.00066 -0.00010 -0.00059
F4 -0.00086 0.00044 -0.00026
F5 0.00038 -0.00040 -0.00244
F6 0.00451 0.00068 0.00139
F7 -0.00537 0.00615 -0.00968
F8 -0.01849 -0.00623 -0.01456
F9 -0.00642 0.00498 0.01027
F10 -0.00006 -0.00157 0.00085
F11 -0.00015 0.00034 -0.00193
F12 -0.00060 -0.00256 -0.00284
F13 -0.00064 0.00104 -0.00018
F14 -0.00024 0.00102 -0.00225
F15 0.01235 0.00297 0.01009
F16 -0.00010 -0.00108 -0.00807
F17 0.00710 0.00777 -0.02598
F18 0.00084 -0.00060 -0.00057
F19 0.00159 0.00029 -0.00185
F20 -0.00072 -0.00029 -0.00190
F21 0.05420 -0.13199 0.12720
F22 -0.01111 0.00083 -0.00539
F23 -0.00044 -0.00102 -0.00076
F24 -0.00035 -0.00001 -0.00004
F25 -0.00155 0.00489 -0.00150
F26 -0.00093 -0.00182 -0.00290
F27 -0.00055 0.00148 -0.00171
F28 0.00125 0.00079 -0.00129
F29 -0.00115 0.00147 -0.00097
F30 0.00034 -0.00108 -0.00198
F31 -0.00061 -0.00304 -0.00150
F32 0.00008 -0.00576 0.01977
F33 -0.00347 0.01387 -0.01456
F34 0.00085 -0.00017 -0.00108
F35 -0.00002 0.00032 -0.00162
F36 -0.00033 -0.00019 -0.00121
F37 -0.00032 0.00112 -0.00129
F38 0.00456 0.00158 -0.00201
F39 0.00060 -0.00031 0.00091
F40 0.00936 0.00395 0.00544
F41 0.00119 -0.00129 -0.00209
F42 0.00044 0.00130 -0.00026
F43 -0.00140 -0.00064 -0.00028
F44 -0.00002 -0.00305 0.00462
F45 -0.00098 0.00042 0.00084
F46 0.00040 0.00061 0.00102
Zr1 -0.00069 -0.00179 0.00473
Zr2 -0.00048 0.00246 0.00625
In1 -0.00121 0.00384 0.00310
In2 -0.00035 0.00602 0.00588
In3 0.00089 0.00142 0.00248
In4 0.00116 -0.00273 0.00285
In5 -0.00143 -0.00562 0.00232
In6 0.00051 -0.00164 0.00614
Ta1 0.01782 0.00389 0.01344
Ta2 -0.05595 0.11070 -0.10285
Ta3 -0.00072 -0.00266 0.00030
Ta4 -0.00280 -0.00493 -0.01321

F22 moved by 0.01500 0.00000 -0.00001
F1 0.00180 -0.00664 0.00524
F2 -0.00207 0.00064 0.00484
F3 0.00038 0.00063 0.00225
F4 -0.00097 -0.00075 0.00205
F5 -0.00053 0.00044 0.00019
F6 0.00703 0.00233 0.00501
F7 -0.00298 0.00687 -0.00530
F8 -0.01423 -0.00810 -0.00172
F9 -0.00364 0.00224 0.00481
F10 0.00404 0.01614 -0.00639
F11 -0.00052 -0.00144 0.00062
F12 0.00137 -0.00103 -0.00048
F13 -0.00195 0.00213 0.00257
F14 0.00038 -0.00141 0.00066
F15 0.04128 0.02080 -0.00027
F16 0.00099 -0.00183 -0.00518
F17 0.04841 -0.00896 -0.02349
F18 -0.00043 -0.00017 0.00251
F19 0.00124 -0.00103 0.00100
F20 0.00025 0.00023 0.00098
F21 0.01278 -0.00828 0.01103
F22 -0.16180 -0.07152 -0.07007
F23 -0.00598 0.00333 0.00342
F24 -0.00109 0.00040 0.00136
F25 -0.00150 0.00430 -0.00137
F26 -0.00006 -0.00140 -0.00066
F27 -0.00067 0.00024 0.00109
F28 0.00042 0.00112 0.00103
F29 -0.00079 0.00140 0.00026
F30 0.00028 -0.00015 -0.00177
F31 -0.00031 -0.00181 -0.00065
F32 -0.00694 0.00450 0.01192
F33 -0.00211 0.01482 -0.00936
F34 0.00193 -0.00034 -0.00389
F35 -0.00249 -0.00912 0.00849
F36 0.00004 -0.00074 -0.00079
F37 -0.00033 0.00261 -0.00146
F38 0.00453 0.00190 -0.00189
F39 0.00083 -0.00041 0.00254
F40 0.00816 0.00410 0.00296
F41 -0.00017 0.00014 0.00059
F42 0.00026 0.00005 -0.00032
F43 0.00013 0.00084 0.00233
F44 -0.00019 0.00101 0.00198
F45 -0.00170 0.00077 -0.00159
F46 0.00154 -0.00102 -0.00036
Zr1 -0.00290 0.00528 -0.00416
Zr2 0.00025 -0.00236 -0.00417
In1 -0.00051 0.00137 -0.00512
In2 -0.00293 0.00168 -0.00240
In3 0.00037 0.00137 -0.00549
In4 0.00130 -0.00091 -0.00366
In5 -0.00117 -0.00453 0.00666
In6 0.00076 -0.00144 -0.00145
Ta1 0.00734 0.00479 -0.00683
Ta2 0.07781 0.04643 0.07669
Ta3 -0.00083 -0.00444 -0.00257
Ta4 -0.00412 -0.01506 0.00777

F22 moved by -0.01500 0.00000 0.00001
F1 0.00145 -0.00421 0.00280
F2 -0.00093 -0.00016 0.00206
F3 -0.00052 0.00018 -0.00027
F4 -0.00087 0.00027 0.00003
F5 0.00030 -0.00010 -0.00216
F6 0.00587 0.00187 0.00277
F7 -0.00412 0.00985 -0.00882
F8 -0.01501 -0.00763 -0.00335
F9 -0.00556 0.00278 0.00830
F10 -0.00520 -0.01219 0.00378
F11 -0.00024 -0.00028 -0.00096
F12 -0.00109 -0.00232 -0.00288
F13 -0.00024 0.00091 -0.00077
F14 -0.00154 0.00156 -0.00079
F15 -0.03167 -0.01446 0.00358
F16 0.00099 -0.00057 -0.00493
F17 -0.04809 0.00854 0.01948
F18 0.00044 -0.00008 -0.00037
F19 0.00166 0.00045 -0.00174
F20 -0.00039 0.00005 -0.00110
F21 -0.00972 0.00841 -0.00752
F22 0.16647 0.07559 0.07378
F23 0.00458 -0.00333 -0.00236
F24 0.00006 -0.00037 -0.00041
F25 -0.00120 0.00358 -0.00153
F26 -0.00078 -0.00195 -0.00248
F27 -0.00058 0.00127 -0.00113
F28 0.00110 0.00066 -0.00083
F29 -0.00155 0.00054 -0.00131
F30 0.00017 -0.00269 -0.00541
F31 -0.00058 -0.00221 -0.00246
F32 0.00548 -0.00266 -0.00372
F33 0.00002 -0.01155 0.00771
F34 0.00261 -0.00311 -0.00232
F35 0.00327 0.00816 -0.00796
F36 -0.00087 0.00005 0.00022
F37 -0.00024 -0.00109 -0.00015
F38 0.00455 0.00134 -0.00256
F39 0.00043 0.00019 0.00050
F40 0.00895 0.00247 0.00495
F41 0.00122 -0.00153 -0.00187
F42 0.00152 0.00193 0.00162
F43 -0.00143 -0.00089 -0.00010
F44 0.00027 -0.00763 0.00540
F45 -0.00287 -0.00239 -0.00018
F46 -0.00185 0.00044 0.00459
Zr1 0.00246 -0.00534 0.00124
Zr2 -0.00146 0.00427 0.00675
In1 -0.00091 0.00176 0.00214
In2 0.00804 0.00089 0.00360
In3 0.00061 0.00072 0.00149
In4 0.00123 -0.00109 0.00176
In5 0.00039 0.00340 -0.00658
In6 0.00058 -0.00084 0.00467
Ta1 0.01054 -0.00172 0.00363
Ta2 -0.09166 -0.06041 -0.08096
Ta3 -0.00072 -0.00004 0.00529
Ta4 -0.00337 0.01073 -0.01215

F22 moved by 0.00078 0.01498 -0.00002
F1 0.00174 -0.00620 0.00473
F2 -0.00179 0.00033 0.00425
F3 0.00021 0.00040 0.00182
F4 -0.00094 -0.00045 0.00151
F5 -0.00039 0.00026 -0.00021
F6 0.00670 0.00210 0.00456
F7 -0.00309 0.00671 -0.00560
F8 -0.01453 -0.00817 -0.00223
F9 -0.00405 0.00288 0.00524
F10 0.00534 0.01652 -0.00542
F11 -0.00036 -0.00049 -0.00029
F12 0.00092 -0.00139 -0.00020
F13 -0.00115 0.00071 0.00270
F14 -0.00060 -0.00208 0.00040
F15 0.02020 0.01809 0.00119
F16 0.00122 -0.00209 -0.00589
F17 0.01085 -0.01086 -0.01190
F18 0.00025 -0.00056 0.00096
F19 0.00116 -0.00163 0.00116
F20 -0.00013 -0.00014 0.00011
F21 0.00146 -0.01266 0.00285
F22 -0.08198 -0.09184 -0.04655
F23 -0.00631 0.00854 0.01382
F24 -0.00093 0.00034 0.00105
F25 -0.00162 0.00462 -0.00161
F26 -0.00018 -0.00140 -0.00100
F27 -0.00067 0.00033 0.00083
F28 0.00052 0.00116 0.00074
F29 -0.00090 0.00137 -0.00002
F30 0.00030 -0.00013 -0.00183
F31 -0.00030 -0.00182 -0.00079
F32 0.00176 0.00434 0.01526
F33 0.00738 0.02263 -0.00898
F34 0.00107 0.00111 -0.00269
F35 -0.00152 -0.00368 -0.00583
F36 -0.00036 -0.00018 -0.00102
F37 -0.00051 0.00386 -0.00155
F38 0.00460 0.00191 -0.00199
F39 0.00079 -0.00034 0.00222
F40 0.00976 0.00585 0.00320
F41 -0.00043 0.00052 0.00076
F42 0.00040 0.00110 -0.00038
F43 0.00033 0.00102 0.00247
F44 -0.00029 0.00196 0.00200
F45 -0.00065 0.00223 -0.00042
F46 0.00103 -0.00037 -0.00053
Zr1 -0.00039 0.00254 0.00067
Zr2 0.00108 -0.00244 -0.00754
In1 -0.00060 0.00175 -0.00405
In2 -0.00316 0.01157 -0.00336
In3 0.00035 0.00226 -0.00392
In4 0.00127 -0.00124 -0.00252
In5 -0.00167 -0.00918 0.00691
In6 0.00078 -0.00217 -0.00066
Ta1 0.00800 0.00542 -0.00432
Ta2 0.04642 0.05228 0.04825
Ta3 -0.00083 -0.00477 -0.00164
Ta4 -0.00556 -0.02044 0.00529

F22 moved by -0.00078 -0.01498 0.00002
F1 0.00152 -0.00467 0.00332
F2 -0.00121 0.00015 0.00266
F3 -0.00034 0.00041 0.00016
F4 -0.00091 -0.00003 0.00057
F5 0.00015 0.00009 -0.00175
F6 0.00621 0.00211 0.00322
F7 -0.00400 0.00999 -0.00849
F8 -0.01470 -0.00756 -0.00283
F9 -0.00514 0.00214 0.00784
F10 -0.00634 -0.01250 0.00284
F11 -0.00041 -0.00123 -0.00005
F12 -0.00066 -0.00198 -0.00317
F13 -0.00103 0.00230 -0.00088
F14 -0.00056 0.00226 -0.00059
F15 -0.00982 -0.01163 0.00208
F16 0.00078 -0.00032 -0.00424
F17 -0.01001 0.01050 0.00740
F18 -0.00024 0.00031 0.00118
F19 0.00173 0.00103 -0.00188
F20 -0.00001 0.00042 -0.00024
F21 0.00185 0.01267 0.00096
F22 0.08184 0.09098 0.04710
F23 0.00481 -0.00834 -0.01237
F24 -0.00011 -0.00031 -0.00009
F25 -0.00108 0.00327 -0.00129
F26 -0.00065 -0.00195 -0.00213
F27 -0.00059 0.00117 -0.00086
F28 0.00099 0.00063 -0.00054
F29 -0.00143 0.00057 -0.00103
F30 0.00015 -0.00270 -0.00534
F31 -0.00059 -0.00219 -0.00232
F32 -0.00360 -0.00257 -0.00722
F33 -0.00996 -0.01997 0.00738
F34 0.00347 -0.00456 -0.00352
F35 0.00241 0.00271 0.00656
F36 -0.00048 -0.00050 0.00045
F37 -0.00007 -0.00231 -0.00006
F38 0.00448 0.00133 -0.00246
F39 0.00047 0.00012 0.00082
F40 0.00740 0.00079 0.00469
F41 0.00147 -0.00190 -0.00202
F42 0.00140 0.00090 0.00170
F43 -0.00162 -0.00106 -0.00021
F44 0.00038 -0.00853 0.00536
F45 -0.00391 -0.00383 -0.00135
F46 -0.00136 -0.00016 0.00475
Zr1 -0.00009 -0.00265 -0.00357
Zr2 -0.00223 0.00434 0.01000
In1 -0.00081 0.00138 0.00104
In2 0.00768 -0.00914 0.00392
In3 0.00063 -0.00016 -0.00009
In4 0.00126 -0.00077 0.00061
In5 0.00092 0.00802 -0.00689
In6 0.00056 -0.00012 0.00386
Ta1 0.00985 -0.00229 0.00106
Ta2 -0.05571 -0.06085 -0.04881
Ta3 -0.00071 0.00026 0.00434
Ta4 -0.00203 0.01597 -0.00959

F22 moved by 0.00244 0.00237 0.01461
F1 0.00190 -0.00808 0.00680
F2 -0.00297 0.00139 0.00670
F3 0.00085 0.00093 0.00356
F4 -0.00103 -0.00132 0.00316
F5 -0.00096 0.00077 0.00140
F6 0.00788 0.00287 0.00637
F7 -0.00298 0.00656 -0.00436
F8 -0.01439 -0.00832 -0.00130
F9 -0.00327 0.00165 0.00382
F10 0.00312 0.01515 -0.01031
F11 -0.00074 -0.00231 0.00171
F12 0.00130 -0.00040 -0.00037
F13 -0.00223 0.00254 0.00400
F14 0.00088 -0.00212 0.00156
F15 0.03405 0.02328 0.00423
F16 -0.00033 -0.00155 -0.00156
F17 0.01536 -0.01122 -0.02300
F18 -0.00106 -0.00003 0.00413
F19 0.00101 -0.00173 0.00229
F20 0.00070 0.00048 0.00224
F21 0.01301 -0.00679 0.00733
F22 -0.10832 -0.06762 -0.13700
F23 -0.00928 0.01348 0.01407
F24 -0.00160 0.00068 0.00224
F25 -0.00141 0.00411 -0.00104
F26 0.00034 -0.00115 0.00035
F27 -0.00072 -0.00029 0.00227
F28 0.00004 0.00132 0.00204
F29 -0.00045 0.00168 0.00104
F30 0.00041 0.00054 -0.00078
F31 -0.00022 -0.00160 0.00005
F32 0.00656 0.01222 0.01815
F33 -0.00231 0.01261 -0.01431
F34 0.00302 -0.00103 -0.00590
F35 0.00225 -0.02164 0.02499
F36 0.00054 -0.00122 -0.00118
F37 -0.00062 0.00437 -0.00211
F38 0.00444 0.00202 -0.00159
F39 0.00099 -0.00068 0.00352
F40 0.00739 0.00297 0.00214
F41 -0.00090 0.00096 0.00180
F42 -0.00018 -0.00110 -0.00101
F43 0.00087 0.00158 0.00348
F44 -0.00027 0.00185 0.00121
F45 -0.00282 0.00000 -0.00322
F46 0.00220 -0.00193 -0.00194
Zr1 -0.00567 0.01012 -0.00767
Zr2 0.00217 -0.00562 -0.01018
In1 -0.00025 0.00083 -0.00880
In2 0.00660 0.00752 0.02974
In3 0.00022 0.00143 -0.00921
In4 0.00138 -0.00053 -0.00668
In5 -0.00103 -0.00390 0.01082
In6 0.00086 -0.00147 -0.00470
Ta1 0.00879 0.00521 -0.01494
Ta2 0.04101 0.03076 0.08776
Ta3 -0.00094 -0.00532 -0.00580
Ta4 -0.00314 -0.01289 0.01396

F22 moved by -0.00244 -0.00237 -0.01461
F1 0.00136 -0.00279 0.00127
F2 -0.00004 -0.00090 0.00023
F3 -0.00098 -0.00011 -0.00155
F4 -0.00082 0.00082 -0.00106
F5 0.00072 -0.00042 -0.00335
F6 0.00503 0.00135 0.00143
F7 -0.00411 0.01015 -0.00973
F8 -0.01485 -0.00741 -0.00375
F9 -0.00592 0.00336 0.00927
F10 -0.00428 -0.01131 0.00759
F11 -0.00003 0.00057 -0.00204
F12 -0.00105 -0.00297 -0.00302
F13 0.00003 0.00050 -0.00215
F14 -0.00201 0.00228 -0.00172
F15 -0.02408 -0.01688 -0.00128
F16 0.00232 -0.00084 -0.00854
F17 -0.01419 0.01076 0.01827
F18 0.00106 -0.00022 -0.00195
F19 0.00188 0.00113 -0.00301
F20 -0.00083 -0.00019 -0.00235
F21 -0.01001 0.00683 -0.00363
F22 0.10851 0.06836 0.13383
F23 0.00762 -0.01303 -0.01262
F24 0.00056 -0.00065 -0.00127
F25 -0.00128 0.00377 -0.00185
F26 -0.00118 -0.00220 -0.00347
F27 -0.00054 0.00180 -0.00229
F28 0.00147 0.00046 -0.00183
F29 -0.00187 0.00027 -0.00208
F30 0.00003 -0.00338 -0.00638
F31 -0.00068 -0.00242 -0.00315
F32 -0.00858 -0.01089 -0.01042
F33 0.00021 -0.00908 0.01255
F34 0.00153 -0.00242 -0.00035
F35 -0.00138 0.01997 -0.02361
F36 -0.00135 0.00053 0.00058
F37 0.00003 -0.00278 0.00048
F38 0.00464 0.00121 -0.00285
F39 0.00027 0.00045 -0.00047
F40 0.00973 0.00360 0.00576
F41 0.00193 -0.00233 -0.00306
F42 0.00196 0.00304 0.00227
F43 -0.00216 -0.00161 -0.00122
F44 0.00036 -0.00844 0.00616
F45 -0.00175 -0.00162 0.00143
F46 -0.00248 0.00137 0.00609
Zr1 0.00508 -0.01005 0.00471
Zr2 -0.00329 0.00743 0.01261
In1 -0.00116 0.00229 0.00575
In2 0.00002 -0.00387 -0.02554
In3 0.00077 0.00067 0.00515
In4 0.00116 -0.00148 0.00473
In5 0.00026 0.00269 -0.01057
In6 0.00048 -0.00082 0.00786
Ta1 0.00907 -0.00212 0.01160
Ta2 -0.05222 -0.04182 -0.08764
Ta3 -0.00060 0.00084 0.00845
Ta4 -0.00437 0.00856 -0.01826

F23 moved by 0.01500 0.00000 -0.00001
F1 0.00158 -0.00496 0.00336
F2 -0.00116 0.00000 0.00268
F3 -0.00022 0.00060 0.00086
F4 -0.00094 -0.00034 0.00093
F5 0.00004 0.00027 -0.00151
F6 0.00609 0.00192 0.00329
F7 -0.00362 0.00859 -0.00746
F8 -0.01474 -0.00792 -0.00282
F9 -0.00431 0.00278 0.00576
F10 0.01027 0.01170 -0.01379
F11 -0.00042 -0.00245 0.00070
F12 0.03695 0.00275 0.00150
F13 -0.01288 0.00016 0.02202
F14 0.00091 0.00001 0.00103
F15 0.00452 0.00281 0.00164
F16 0.00131 -0.00140 -0.00593
F17 0.00261 0.00186 -0.00008
F18 -0.00048 -0.00015 0.00195
F19 0.00232 0.00432 -0.00321
F20 0.00030 0.00043 0.00050
F21 0.00141 0.00009 0.00164
F22 -0.00696 -0.00602 -0.00739
F23 -0.12203 0.07712 0.01367
F24 -0.00021 -0.00017 -0.00005
F25 -0.00146 0.00413 -0.00181
F26 -0.00071 -0.00218 -0.00227
F27 -0.00048 0.00151 -0.00109
F28 0.00100 0.00046 -0.00064
F29 -0.00140 0.00068 -0.00103
F30 0.00017 -0.00160 -0.00434
F31 -0.00041 -0.00183 -0.00196
F32 -0.00093 0.00061 0.00354
F33 -0.00139 0.00068 -0.00027
F34 0.00097 -0.00022 -0.00206
F35 -0.00017 -0.00780 0.00414
F36 0.00029 -0.00182 -0.00023
F37 0.00103 -0.01600 -0.00275
F38 0.00469 0.00161 -0.00252
F39 0.00056 0.00013 0.00101
F40 0.00813 0.00358 0.00364
F41 0.00571 -0.00516 -0.00436
F42 0.00057 -0.00012 0.00112
F43 -0.00408 -0.00130 -0.00015
F44 0.00005 -0.00193 0.00315
F45 -0.00076 0.00013 0.00071
F46 0.00024 -0.00097 0.00275
Zr1 -0.00251 0.00391 -0.00612
Zr2 0.01288 -0.00484 -0.00536
In1 -0.00099 0.00105 0.00019
In2 0.06960 -0.05511 -0.00843
In3 0.00148 -0.00073 -0.00176
In4 0.00136 -0.00045 0.00061
In5 0.00108 0.00403 -0.00452
In6 -0.00034 0.00073 0.00462
Ta1 0.00896 0.00154 0.00131
Ta2 0.00154 -0.00212 0.00088
Ta3 -0.00085 -0.00225 0.00371
Ta4 -0.00417 -0.01036 0.00101

F23 moved by -0.01500 0.00000 0.00001
F1 0.00168 -0.00590 0.00469
F2 -0.00184 0.00047 0.00422
F3 0.00009 0.00022 0.00112
F4 -0.00091 -0.00015 0.00116
F5 -0.00028 0.00008 -0.00046
F6 0.00682 0.00229 0.00449
F7 -0.00347 0.00811 -0.00664
F8 -0.01450 -0.00781 -0.00224
F9 -0.00489 0.00224 0.00732
F10 -0.01122 -0.00772 0.01081
F11 -0.00035 0.00071 -0.00103
F12 -0.03702 -0.00591 -0.00431
F13 0.01043 0.00291 -0.02035
F14 -0.00208 0.00012 -0.00117
F15 0.00583 0.00384 0.00161
F16 0.00069 -0.00101 -0.00422
F17 -0.00193 -0.00232 -0.00443
F18 0.00047 -0.00009 0.00022
F19 0.00057 -0.00488 0.00247
F20 -0.00043 -0.00015 -0.00061
F21 0.00182 -0.00015 0.00213
F22 0.00361 0.00459 0.00649
F23 0.11582 -0.07268 -0.01252
F24 -0.00082 0.00020 0.00100
F25 -0.00124 0.00376 -0.00109
F26 -0.00012 -0.00117 -0.00086
F27 -0.00077 0.00000 0.00106
F28 0.00051 0.00132 0.00084
F29 -0.00092 0.00126 -0.00002
F30 0.00028 -0.00124 -0.00283
F31 -0.00049 -0.00219 -0.00115
F32 -0.00086 0.00117 0.00469
F33 -0.00085 0.00260 -0.00146
F34 0.00355 -0.00323 -0.00414
F35 0.00106 0.00670 -0.00337
F36 -0.00112 0.00113 -0.00034
F37 -0.00146 0.01762 0.00117
F38 0.00439 0.00163 -0.00193
F39 0.00069 -0.00035 0.00203
F40 0.00900 0.00303 0.00426
F41 -0.00462 0.00371 0.00303
F42 0.00122 0.00208 0.00018
F43 0.00282 0.00128 0.00240
F44 0.00003 -0.00464 0.00421
F45 -0.00379 -0.00173 -0.00247
F46 -0.00054 0.00040 0.00146
Zr1 0.00202 -0.00392 0.00313
Zr2 -0.01430 0.00687 0.00816
In1 -0.00042 0.00208 -0.00319
In2 -0.05984 0.05258 0.00856
In3 -0.00050 0.00280 -0.00225
In4 0.00117 -0.00156 -0.00252
In5 -0.00185 -0.00514 0.00461
In6 0.00167 -0.00302 -0.00141
Ta1 0.00889 0.00159 -0.00453
Ta2 -0.00766 -0.00601 0.00036
Ta3 -0.00070 -0.00225 -0.00101
Ta4 -0.00332 0.00586 -0.00531

F23 moved by 0.00078 0.01498 -0.00002
F1 0.00168 -0.00597 0.00461
F2 -0.00177 0.00038 0.00405
F3 0.00002 0.00019 0.00074
F4 -0.00090 0.00011 0.00085
F5 -0.00019 0.00005 -0.00071
F6 0.00674 0.00223 0.00439
F7 -0.00344 0.00803 -0.00654
F8 -0.01457 -0.00797 -0.00227
F9 -0.00406 0.00199 0.00562
F10 0.00062 -0.00345 -0.00106
F11 -0.00020 0.00116 -0.00110
F12 -0.00581 -0.00986 -0.00539
F13 -0.00239 -0.00470 -0.02661
F14 -0.00062 0.00172 -0.00192
F15 0.00637 0.00482 0.00222
F16 0.00074 -0.00127 -0.00435
F17 0.00182 0.00198 0.00049
F18 0.00047 0.00010 -0.00019
F19 0.00062 -0.00654 0.00284
F20 -0.00055 0.00003 -0.00093
F21 0.00211 -0.00089 0.00301
F22 0.00141 0.00720 0.01075
F23 0.06663 -0.09402 0.00103
F24 -0.00067 0.00017 0.00071
F25 -0.00139 0.00403 -0.00144
F26 -0.00019 -0.00126 -0.00104
F27 -0.00072 -0.00003 0.00092
F28 0.00051 0.00133 0.00083
F29 -0.00106 0.00115 -0.00029
F30 0.00024 -0.00109 -0.00321
F31 -0.00041 -0.00190 -0.00134
F32 -0.00136 0.00171 0.00591
F33 -0.00099 0.00463 -0.00198
F34 0.00422 0.00040 -0.00639
F35 -0.00162 0.01047 -0.00491
F36 -0.00197 0.00260 0.00030
F37 -0.01283 0.02829 0.00840
F38 0.00455 0.00171 -0.00216
F39 0.00067 -0.00012 0.00168
F40 0.00843 0.00275 0.00333
F41 -0.00148 0.00181 0.00162
F42 0.00224 0.00420 0.00126
F43 0.00129 0.00041 0.00424
F44 0.00004 -0.00266 0.00291
F45 -0.00322 -0.00068 -0.00242
F46 -0.00111 0.00202 0.00193
Zr1 0.00269 -0.00989 0.00416
Zr2 -0.00294 0.03066 0.00154
In1 -0.00045 0.00202 -0.00250
In2 -0.04305 0.04801 0.00547
In3 -0.00049 0.00252 -0.00091
In4 0.00121 -0.00157 -0.00192
In5 -0.00085 -0.01276 0.00401
In6 0.00088 -0.00290 -0.00158
Ta1 0.00888 0.00228 -0.00429
Ta2 -0.00746 -0.01099 -0.00707
Ta3 -0.00079 -0.00296 0.00052
Ta4 -0.00556 0.00031 0.00421

F23 moved by -0.00078 -0.01498 0.00002
F1 0.00158 -0.00489 0.00343
F2 -0.00123 0.00010 0.00285
F3 -0.00015 0.00063 0.00124
F4 -0.00095 -0.00060 0.00124
F5 -0.00005 0.00030 -0.00126
F6 0.00616 0.00198 0.00339
F7 -0.00365 0.00868 -0.00756
F8 -0.01467 -0.00776 -0.00280
F9 -0.00513 0.00302 0.00748
F10 -0.00185 0.00715 -0.00147
F11 -0.00058 -0.00291 0.00079
F12 0.00617 0.00649 0.00198
F13 0.00028 0.00801 0.02857
F14 -0.00053 -0.00152 0.00177
F15 0.00396 0.00182 0.00103
F16 0.00126 -0.00114 -0.00579
F17 -0.00120 -0.00239 -0.00498
F18 -0.00048 -0.00032 0.00238
F19 0.00227 0.00595 -0.00358
F20 0.00042 0.00026 0.00084
F21 0.00111 0.00084 0.00075
F22 -0.00470 -0.00878 -0.01188
F23 -0.07047 0.09449 0.00025
F24 -0.00037 -0.00014 0.00024
F25 -0.00131 0.00386 -0.00146
F26 -0.00065 -0.00210 -0.00209
F27 -0.00054 0.00154 -0.00096
F28 0.00100 0.00045 -0.00063
F29 -0.00127 0.00080 -0.00077
F30 0.00020 -0.00175 -0.00396
F31 -0.00049 -0.00212 -0.00177
F32 -0.00043 0.00007 0.00231
F33 -0.00126 -0.00135 0.00024
F34 0.00037 -0.00378 0.00010
F35 0.00260 -0.01175 0.00575
F36 0.00113 -0.00327 -0.00086
F37 0.01174 -0.02588 -0.00954
F38 0.00453 0.00153 -0.00228
F39 0.00059 -0.00010 0.00136
F40 0.00872 0.00385 0.00457
F41 0.00263 -0.00330 -0.00298
F42 -0.00045 -0.00224 0.00005
F43 -0.00261 -0.00048 -0.00199
F44 0.00005 -0.00396 0.00446
F45 -0.00137 -0.00095 0.00062
F46 0.00081 -0.00258 0.00228
Zr1 -0.00322 0.00986 -0.00722
Zr2 0.00173 -0.02866 0.00077
In1 -0.00096 0.00111 -0.00049
In2 0.05025 -0.04694 -0.00530
In3 0.00147 -0.00048 -0.00310
In4 0.00132 -0.00044 0.00001
In5 0.00009 0.01161 -0.00387
In6 0.00044 0.00065 0.00480
Ta1 0.00897 0.00083 0.00108
Ta2 0.00145 0.00286 0.00836
Ta3 -0.00075 -0.00154 0.00219
Ta4 -0.00202 -0.00458 -0.00856

F23 moved by 0.00244 0.00237 0.01461
F1 0.00179 -0.00698 0.00618
F2 -0.00275 0.00126 0.00621
F3 0.00069 0.00002 0.00353
F4 -0.00097 -0.00073 0.00206
F5 -0.00075 0.00012 0.00100
F6 0.00772 0.00282 0.00595
F7 -0.00330 0.00761 -0.00562
F8 -0.01415 -0.00767 -0.00149
F9 -0.00498 0.00210 0.00799
F10 -0.00742 -0.00565 0.00490
F11 -0.00019 0.00215 -0.00207
F12 -0.00944 -0.00699 -0.01231
F13 0.01431 -0.02459 0.03668
F14 -0.00060 -0.00021 -0.00356
F15 0.00673 0.00528 0.00226
F16 -0.00008 -0.00052 -0.00217
F17 0.00275 0.00342 -0.00178
F18 0.00131 -0.00238 -0.00080
F19 -0.00067 -0.00888 0.00567
F20 -0.00081 -0.00107 -0.00142
F21 0.00201 0.00043 0.00324
F22 0.00090 0.01223 0.01103
F23 0.00588 -0.00425 -0.15680
F24 -0.00154 0.00052 0.00227
F25 -0.00092 0.00318 -0.00018
F26 0.00035 -0.00049 0.00033
F27 -0.00083 -0.00066 0.00277
F28 0.00001 0.00201 0.00221
F29 -0.00036 0.00181 0.00116
F30 0.00039 -0.00079 -0.00094
F31 -0.00056 -0.00262 -0.00009
F32 -0.00164 0.00209 0.00678
F33 -0.00095 0.00484 -0.00334
F34 0.00387 -0.00489 -0.00597
F35 -0.00087 0.00439 -0.00588
F36 -0.00073 0.00083 -0.00177
F37 -0.00561 0.02003 -0.00886
F38 0.00409 0.00163 -0.00123
F39 0.00088 -0.00117 0.00363
F40 0.00724 0.00156 0.00497
F41 -0.00842 0.00953 0.00767
F42 0.00037 0.00145 -0.00159
F43 0.00407 0.00417 0.00550
F44 0.00020 -0.00541 0.00465
F45 -0.00422 -0.00328 -0.00365
F46 0.00017 0.00028 -0.00091
Zr1 0.00012 -0.00149 0.00985
Zr2 -0.01173 0.01253 0.09483
In1 -0.00027 0.00224 -0.00818
In2 0.01907 -0.00841 0.02604
In3 0.00069 0.00714 -0.00613
In4 0.00116 -0.00192 -0.00609
In5 -0.00184 -0.00424 0.01199
In6 0.00220 -0.00611 -0.00576
Ta1 0.00875 0.00139 -0.01172
Ta2 -0.00891 -0.01672 -0.00740
Ta3 -0.00070 -0.00193 -0.00700
Ta4 -0.00150 0.01098 -0.00662

F23 moved by -0.00244 -0.00237 -0.01461
F1 0.00147 -0.00390 0.00188
F2 -0.00026 -0.00078 0.00072
F3 -0.00082 0.00078 -0.00153
F4 -0.00087 0.00024 0.00002
F5 0.00051 0.00022 -0.00295
F6 0.00520 0.00139 0.00185
F7 -0.00380 0.00908 -0.00846
F8 -0.01508 -0.00806 -0.00356
F9 -0.00423 0.00292 0.00512
F10 0.00626 0.00934 -0.00739
F11 -0.00058 -0.00383 0.00169
F12 0.00950 0.00348 0.00864
F13 -0.01590 0.02656 -0.03372
F14 -0.00055 0.00043 0.00334
F15 0.00361 0.00137 0.00100
F16 0.00207 -0.00188 -0.00795
F17 -0.00212 -0.00383 -0.00265
F18 -0.00129 0.00210 0.00292
F19 0.00355 0.00812 -0.00631
F20 0.00066 0.00133 0.00127
F21 0.00122 -0.00050 0.00054
F22 -0.00408 -0.01394 -0.01207
F23 -0.00455 0.00348 0.15066
F24 0.00050 -0.00049 -0.00130
F25 -0.00177 0.00470 -0.00271
F26 -0.00118 -0.00284 -0.00344
F27 -0.00042 0.00215 -0.00277
F28 0.00150 -0.00022 -0.00199
F29 -0.00196 0.00014 -0.00220
F30 0.00005 -0.00204 -0.00620
F31 -0.00033 -0.00140 -0.00301
F32 -0.00016 -0.00030 0.00147
F33 -0.00129 -0.00156 0.00161
F34 0.00068 0.00142 -0.00023
F35 0.00177 -0.00528 0.00655
F36 -0.00010 -0.00150 0.00118
F37 0.00499 -0.01830 0.00704
F38 0.00498 0.00161 -0.00321
F39 0.00038 0.00094 -0.00057
F40 0.00994 0.00506 0.00294
F41 0.00926 -0.01066 -0.00875
F42 0.00141 0.00054 0.00287
F43 -0.00528 -0.00416 -0.00321
F44 -0.00011 -0.00121 0.00273
F45 -0.00035 0.00165 0.00187
F46 -0.00048 -0.00083 0.00511
Zr1 -0.00061 0.00136 -0.01262
Zr2 0.00776 -0.00891 -0.08553
In1 -0.00114 0.00090 0.00513
In2 -0.01493 0.01084 -0.02587
In3 0.00030 -0.00497 0.00211
In4 0.00137 -0.00010 0.00414
In5 0.00106 0.00308 -0.01185
In6 -0.00081 0.00375 0.00890
Ta1 0.00910 0.00173 0.00841
Ta2 0.00289 0.00860 0.00855
Ta3 -0.00084 -0.00258 0.00962
Ta4 -0.00608 -0.01530 0.00215

F24 moved by 0.01500 0.00000 -0.00001
F1 0.00232 -0.01521 0.01050
F2 -0.00110 -0.00099 0.00419
F3 0.00089 0.00095 0.00291
F4 0.00569 0.00622 -0.01000
F5 -0.00213 0.00386 -0.00013
F6 0.00579 0.00061 0.00449
F7 -0.00272 0.00550 -0.00605
F8 -0.01408 -0.00811 -0.00188
F9 -0.00414 0.00272 0.00568
F10 -0.00063 0.00303 -0.00263
F11 -0.00015 -0.00001 -0.00207
F12 -0.00036 -0.00186 -0.00253
F13 -0.00097 0.00152 0.00040
F14 -0.00053 0.00065 -0.00093
F15 0.00485 0.00275 0.00109
F16 0.00059 -0.00116 -0.00398
F17 0.00097 -0.00064 -0.00351
F18 0.00092 -0.00009 -0.00064
F19 0.00159 0.00013 -0.00089
F20 -0.00088 0.00032 -0.00144
F21 0.00164 -0.00010 0.00171
F22 -0.00222 -0.00111 -0.00140
F23 -0.00040 -0.00012 -0.00046
F24 -0.12913 0.05300 0.07528
F25 -0.00392 0.01374 -0.01191
F26 -0.00851 -0.00602 -0.00625
F27 -0.00076 -0.00116 0.00122
F28 0.00157 -0.00071 -0.00032
F29 0.03717 0.01798 0.00967
F30 -0.00495 -0.00578 -0.01447
F31 -0.00255 -0.01518 -0.00293
F32 -0.00047 0.00001 0.00288
F33 -0.00113 0.00204 -0.00197
F34 0.00301 -0.00223 -0.00463
F35 0.00026 -0.00007 -0.00066
F36 -0.00016 -0.00054 -0.00130
F37 -0.00031 0.00131 -0.00181
F38 0.03077 0.00567 0.00494
F39 0.01824 -0.01388 0.00688
F40 0.00818 0.00348 0.00324
F41 0.00112 -0.00158 -0.00181
F42 0.00031 0.00052 -0.00048
F43 -0.00124 -0.00071 0.00011
F44 -0.00035 -0.00204 0.00232
F45 -0.00296 -0.00123 -0.00219
F46 0.00017 -0.00049 0.00087
Zr1 -0.00081 -0.00043 0.00366
Zr2 -0.00047 0.00150 0.00475
In1 0.00210 0.00792 -0.00974
In2 0.00198 0.00080 0.00317
In3 0.00038 -0.00570 0.00056
In4 0.03090 -0.03786 -0.02984
In5 -0.00052 -0.00009 0.00382
In6 0.00105 0.00279 0.00504
Ta1 0.00757 0.00960 -0.00809
Ta2 -0.00305 -0.00200 0.00471
Ta3 0.02491 -0.01720 -0.03060
Ta4 -0.00335 -0.00430 0.00345

F24 moved by -0.01500 0.00000 0.00001
F1 0.00089 0.00432 -0.00245
F2 -0.00191 0.00148 0.00270
F3 -0.00102 -0.00013 -0.00093
F4 -0.00747 -0.00664 0.01187
F5 0.00184 -0.00357 -0.00180
F6 0.00711 0.00360 0.00328
F7 -0.00438 0.01122 -0.00805
F8 -0.01516 -0.00762 -0.00319
F9 -0.00506 0.00229 0.00742
F10 -0.00056 0.00070 0.00006
F11 -0.00062 -0.00174 0.00176
F12 0.00062 -0.00150 -0.00084
F13 -0.00122 0.00152 0.00142
F14 -0.00063 -0.00049 0.00077
F15 0.00550 0.00391 0.00216
F16 0.00141 -0.00125 -0.00616
F17 -0.00028 0.00026 -0.00095
F18 -0.00091 -0.00017 0.00280
F19 0.00130 -0.00073 0.00017
F20 0.00074 -0.00004 0.00135
F21 0.00158 0.00004 0.00206
F22 -0.00106 -0.00034 0.00051
F23 -0.00101 0.00021 0.00169
F24 0.13018 -0.05118 -0.07630
F25 0.00154 -0.00594 0.00889
F26 0.00770 0.00281 0.00324
F27 -0.00048 0.00269 -0.00126
F28 -0.00007 0.00251 0.00054
F29 -0.04004 -0.01650 -0.01060
F30 0.00560 0.00307 0.00766
F31 0.00189 0.01112 -0.00028
F32 -0.00132 0.00178 0.00536
F33 -0.00112 0.00125 0.00024
F34 0.00152 -0.00122 -0.00158
F35 0.00068 -0.00098 0.00142
F36 -0.00067 -0.00015 0.00074
F37 -0.00027 0.00023 0.00021
F38 -0.02173 -0.00240 -0.00926
F39 -0.01748 0.01417 -0.00395
F40 0.00897 0.00313 0.00467
F41 -0.00009 0.00021 0.00056
F42 0.00148 0.00146 0.00179
F43 -0.00005 0.00067 0.00215
F44 0.00044 -0.00458 0.00506
F45 -0.00160 -0.00039 0.00042
F46 -0.00048 -0.00007 0.00335
Zr1 0.00029 0.00041 -0.00667
Zr2 -0.00069 0.00037 -0.00229
In1 -0.00361 -0.00477 0.00678
In2 0.00245 0.00150 -0.00281
In3 0.00066 0.00777 -0.00460
In4 -0.02636 0.03272 0.02615
In5 -0.00024 -0.00105 -0.00374
In6 0.00025 -0.00513 -0.00190
Ta1 0.01030 -0.00650 0.00490
Ta2 -0.00301 -0.00617 -0.00352
Ta3 -0.03013 0.01384 0.03685
Ta4 -0.00421 -0.00003 -0.00785

F24 moved by 0.00078 0.01498 -0.00002
F1 0.00015 0.00719 -0.00293
F2 -0.00266 0.00281 0.00407
F3 -0.00071 0.00043 -0.00086
F4 -0.00290 -0.00720 0.00555
F5 0.00262 0.00610 -0.00825
F6 0.00846 0.00523 0.00461
F7 -0.00460 0.01222 -0.00781
F8 -0.01443 -0.00658 -0.00305
F9 -0.00461 0.00225 0.00659
F10 -0.00061 0.00150 -0.00084
F11 -0.00043 -0.00265 0.00222
F12 0.00039 -0.00146 -0.00133
F13 -0.00121 0.00179 0.00090
F14 -0.00070 -0.00026 0.00017
F15 0.00536 0.00363 0.00196
F16 0.00102 -0.00055 -0.00552
F17 -0.00001 0.00012 -0.00155
F18 -0.00002 -0.00063 0.00134
F19 0.00148 0.00060 -0.00135
F20 -0.00020 -0.00075 -0.00045
F21 0.00152 0.00029 0.00186
F22 -0.00129 -0.00044 0.00006
F23 -0.00087 0.00020 0.00106
F24 0.04332 -0.12367 -0.03288
F25 0.00780 -0.00030 -0.01850
F26 0.00749 0.01011 0.01221
F27 -0.00055 0.00481 -0.00185
F28 0.00014 0.00245 0.00122
F29 0.00212 -0.00306 -0.00822
F30 0.00155 -0.00029 -0.00047
F31 -0.01210 0.02515 0.01376
F32 -0.00132 0.00151 0.00528
F33 -0.00111 0.00132 -0.00024
F34 0.00201 -0.00162 -0.00256
F35 0.00058 -0.00077 0.00081
F36 -0.00048 -0.00049 0.00023
F37 -0.00031 0.00064 -0.00034
F38 -0.00139 -0.00027 -0.00199
F39 -0.01113 0.00523 0.00041
F40 0.00844 0.00314 0.00390
F41 -0.00028 0.00064 0.00079
F42 0.00114 0.00103 0.00123
F43 -0.00005 0.00082 0.00207
F44 0.00017 -0.00427 0.00447
F45 -0.00208 -0.00074 -0.00042
F46 -0.00026 -0.00028 0.00266
Zr1 0.00013 0.00192 -0.00359
Zr2 -0.00074 -0.00113 -0.00020
In1 0.00146 -0.01101 0.00553
In2 0.00232 0.00105 -0.00096
In3 -0.00084 0.00574 0.00207
In4 -0.04050 0.05335 0.02642
In5 -0.00034 -0.00050 -0.00170
In6 -0.00096 -0.00687 -0.00374
Ta1 0.00988 -0.01296 0.00246
Ta2 -0.00277 -0.00565 -0.00203
Ta3 0.00656 0.03149 0.00166
Ta4 -0.00367 -0.00038 -0.00393

F24 moved by -0.00078 -0.01498 0.00002
F1 0.00314 -0.01827 0.01110
F2 -0.00034 -0.00233 0.00284
F3 0.00058 0.00037 0.00286
F4 0.00108 0.00675 -0.00349
F5 -0.00279 -0.00556 0.00610
F6 0.00445 -0.00103 0.00318
F7 -0.00248 0.00445 -0.00627
F8 -0.01479 -0.00914 -0.00200
F9 -0.00458 0.00277 0.00649
F10 -0.00059 0.00225 -0.00177
F11 -0.00034 0.00095 -0.00258
F12 -0.00014 -0.00190 -0.00206
F13 -0.00098 0.00124 0.00092
F14 -0.00046 0.00044 -0.00033
F15 0.00498 0.00302 0.00129
F16 0.00097 -0.00185 -0.00459
F17 0.00071 -0.00051 -0.00292
F18 0.00002 0.00038 0.00082
F19 0.00141 -0.00118 0.00061
F20 0.00006 0.00103 0.00033
F21 0.00171 -0.00035 0.00191
F22 -0.00200 -0.00101 -0.00097
F23 -0.00053 -0.00012 0.00014
F24 -0.04697 0.12493 0.03563
F25 -0.01050 0.00830 0.01575
F26 -0.00849 -0.01371 -0.01567
F27 -0.00071 -0.00331 0.00183
F28 0.00135 -0.00065 -0.00099
F29 -0.00442 0.00512 0.00728
F30 -0.00118 -0.00258 -0.00681
F31 0.01082 -0.02827 -0.01615
F32 -0.00047 0.00026 0.00296
F33 -0.00113 0.00197 -0.00150
F34 0.00254 -0.00184 -0.00369
F35 0.00035 -0.00027 -0.00007
F36 -0.00035 -0.00020 -0.00082
F37 -0.00028 0.00091 -0.00128
F38 0.01053 0.00354 -0.00246
F39 0.01218 -0.00548 0.00267
F40 0.00871 0.00347 0.00400
F41 0.00134 -0.00203 -0.00208
F42 0.00064 0.00094 0.00005
F43 -0.00126 -0.00087 0.00017
F44 -0.00008 -0.00232 0.00288
F45 -0.00250 -0.00088 -0.00137
F46 -0.00003 -0.00029 0.00154
Zr1 -0.00064 -0.00196 0.00067
Zr2 -0.00042 0.00301 0.00274
In1 -0.00283 0.01415 -0.00855
In2 0.00210 0.00124 0.00138
In3 0.00182 -0.00363 -0.00609
In4 0.04612 -0.05763 -0.03044
In5 -0.00042 -0.00063 0.00185
In6 0.00233 0.00461 0.00699
Ta1 0.00793 0.01615 -0.00581
Ta2 -0.00329 -0.00246 0.00327
Ta3 -0.00799 -0.03595 0.00086
Ta4 -0.00389 -0.00401 -0.00035

F24 moved by 0.00244 0.00237 0.01461
F1 0.00126 0.00102 -0.00236
F2 -0.00112 0.00048 0.00120
F3 -0.00079 -0.00053 -0.00068
F4 -0.00699 -0.00516 0.00871
F5 0.00046 -0.00555 -0.00242
F6 0.00660 0.00326 0.00232
F7 -0.00436 0.01141 -0.00827
F8 -0.01521 -0.00790 -0.00341
F9 -0.00555 0.00239 0.00861
F10 -0.00055 -0.00002 0.00093
F11 -0.00051 -0.00226 0.00286
F12 0.00091 -0.00140 -0.00032
F13 -0.00129 0.00151 0.00179
F14 -0.00064 -0.00080 0.00130
F15 0.00565 0.00400 0.00238
F16 0.00161 -0.00160 -0.00643
F17 -0.00060 0.00044 -0.00027
F18 -0.00102 -0.00006 0.00315
F19 0.00122 -0.00107 0.00064
F20 0.00067 -0.00007 0.00249
F21 0.00170 -0.00027 0.00240
F22 -0.00081 -0.00023 0.00101
F23 -0.00119 0.00030 0.00235
F24 0.06132 -0.04880 -0.11631
F25 -0.01488 -0.01249 0.02239
F26 0.00718 0.01389 0.01049
F27 -0.00038 0.00352 -0.00198
F28 0.00052 0.00242 -0.00010
F29 -0.00606 -0.00489 -0.01441
F30 0.00295 0.00160 0.00262
F31 -0.00706 0.02243 -0.00060
F32 -0.00158 0.00181 0.00583
F33 -0.00111 0.00095 0.00077
F34 0.00098 -0.00080 -0.00058
F35 0.00081 -0.00121 0.00194
F36 -0.00085 -0.00002 0.00127
F37 -0.00027 -0.00013 0.00081
F38 -0.00461 0.00042 -0.00030
F39 0.00117 0.00050 -0.00928
F40 0.00926 0.00318 0.00523
F41 -0.00059 0.00078 0.00139
F42 0.00183 0.00174 0.00242
F43 0.00023 0.00092 0.00258
F44 0.00041 -0.00484 0.00575
F45 -0.00108 0.00000 0.00122
F46 -0.00065 0.00006 0.00400
Zr1 0.00019 0.00052 -0.00969
Zr2 -0.00067 0.00025 -0.00447
In1 -0.00236 -0.00004 0.01123
In2 0.00257 0.00175 -0.00459
In3 0.00134 0.00814 -0.00580
In4 -0.01544 0.01982 0.02498
In5 -0.00016 -0.00142 -0.00571
In6 -0.00146 -0.00741 -0.00397
Ta1 0.00964 -0.00429 0.00699
Ta2 -0.00312 -0.00601 -0.00558
Ta3 -0.01333 0.00963 0.06563
Ta4 -0.00423 0.00010 -0.01215

F24 moved by -0.00244 -0.00237 -0.01461
F1 0.00199 -0.01180 0.01038
F2 -0.00189 0.00000 0.00571
F3 0.00066 0.00135 0.00269
F4 0.00526 0.00469 -0.00670
F5 -0.00069 0.00593 0.00050
F6 0.00632 0.00096 0.00546
F7 -0.00274 0.00530 -0.00583
F8 -0.01404 -0.00783 -0.00165
F9 -0.00365 0.00263 0.00449
F10 -0.00064 0.00375 -0.00352
F11 -0.00026 0.00053 -0.00319
F12 -0.00065 -0.00196 -0.00305
F13 -0.00090 0.00153 0.00003
F14 -0.00051 0.00097 -0.00147
F15 0.00470 0.00266 0.00086
F16 0.00040 -0.00081 -0.00372
F17 0.00129 -0.00082 -0.00420
F18 0.00102 -0.00018 -0.00099
F19 0.00167 0.00047 -0.00136
F20 -0.00080 0.00036 -0.00261
F21 0.00152 0.00021 0.00137
F22 -0.00247 -0.00123 -0.00191
F23 -0.00021 -0.00021 -0.00114
F24 -0.06049 0.04932 0.11474
F25 0.01181 0.01976 -0.02467
F26 -0.00810 -0.01758 -0.01379
F27 -0.00088 -0.00203 0.00197
F28 0.00097 -0.00062 0.00034
F29 0.00387 0.00687 0.01333
F30 -0.00252 -0.00445 -0.00981
F31 0.00603 -0.02600 -0.00254
F32 -0.00021 -0.00003 0.00240
F33 -0.00114 0.00234 -0.00251
F34 0.00357 -0.00265 -0.00564
F35 0.00012 0.00016 -0.00120
F36 0.00002 -0.00067 -0.00185
F37 -0.00032 0.00167 -0.00242
F38 0.01348 0.00281 -0.00398
F39 0.00019 -0.00082 0.01230
F40 0.00789 0.00343 0.00268
F41 0.00163 -0.00216 -0.00266
F42 -0.00005 0.00023 -0.00112
F43 -0.00152 -0.00096 -0.00033
F44 -0.00032 -0.00176 0.00162
F45 -0.00349 -0.00162 -0.00300
F46 0.00035 -0.00062 0.00021
Zr1 -0.00070 -0.00055 0.00674
Zr2 -0.00049 0.00162 0.00696
In1 0.00095 0.00322 -0.01425
In2 0.00185 0.00054 0.00498
In3 -0.00037 -0.00610 0.00176
In4 0.01894 -0.02272 -0.02704
In5 -0.00060 0.00027 0.00582
In6 0.00283 0.00514 0.00715
Ta1 0.00821 0.00735 -0.01018
Ta2 -0.00294 -0.00213 0.00682
Ta3 0.00940 -0.01329 -0.06073
Ta4 -0.00334 -0.00446 0.00778

F25 moved by 0.01500 0.00000 -0.00001
F1 0.00450 -0.00981 0.00127
F2 -0.00028 -0.00160 0.00212
F3 0.00016 0.00012 0.00202
F4 -0.00031 -0.00034 0.00199
F5 -0.00036 0.00040 -0.00024
F6 0.00492 0.00003 0.00285
F7 -0.00288 0.00615 -0.00688
F8 -0.01461 -0.00837 -0.00271
F9 -0.00312 0.00291 0.00637
F10 -0.00043 0.00106 -0.00041
F11 -0.00045 -0.00087 0.00004
F12 0.00032 -0.00167 -0.00133
F13 -0.00111 0.00143 0.00123
F14 -0.00056 -0.00002 0.00017
F15 0.00507 0.00302 0.00140
F16 0.00210 -0.00323 -0.00638
F17 0.00040 -0.00039 -0.00223
F18 -0.00030 0.00009 0.00161
F19 0.00141 -0.00072 0.00021
F20 0.00018 0.00037 0.00048
F21 0.00180 -0.00079 0.00219
F22 -0.00180 -0.00099 -0.00044
F23 -0.00081 0.00001 0.00106
F24 -0.00337 0.00930 -0.01424
F25 -0.10602 0.13442 -0.05824
F26 -0.00086 -0.00180 -0.00209
F27 -0.00073 0.00014 0.00022
F28 0.00082 0.00144 0.00044
F29 0.01752 0.00471 0.02283
F30 -0.00423 -0.01255 -0.01362
F31 -0.00954 -0.01117 0.00055
F32 -0.00076 0.00027 0.00338
F33 -0.00117 0.00173 -0.00093
F34 0.00183 -0.00114 -0.00217
F35 0.00050 -0.00063 0.00062
F36 -0.00052 -0.00022 -0.00003
F37 -0.00028 0.00049 -0.00037
F38 0.01770 -0.00046 -0.00320
F39 0.00414 -0.00412 0.01107
F40 0.00984 0.00350 0.00682
F41 0.00041 -0.00065 -0.00038
F42 0.00109 0.00123 0.00100
F43 -0.00050 0.00005 0.00143
F44 0.00038 -0.00248 0.00431
F45 -0.00152 -0.00018 -0.00008
F46 -0.00024 -0.00012 0.00240
Zr1 -0.00014 -0.00040 -0.00289
Zr2 -0.00064 0.00134 -0.00031
In1 0.00025 0.00633 -0.00433
In2 0.00227 0.00172 -0.00084
In3 -0.00007 0.00096 -0.00392
In4 -0.00701 -0.00280 0.00375
In5 -0.00030 -0.00132 -0.00103
In6 0.00098 -0.00095 0.00114
Ta1 0.00671 0.01179 0.00128
Ta2 -0.00314 -0.00198 0.00147
Ta3 0.09054 -0.11929 0.05006
Ta4 -0.00779 -0.00390 -0.00845

F25 moved by -0.01500 0.00000 0.00001
F1 -0.00122 -0.00115 0.00673
F2 -0.00271 0.00207 0.00478
F3 -0.00029 0.00069 -0.00002
F4 -0.00153 -0.00013 0.00010
F5 0.00012 -0.00006 -0.00172
F6 0.00799 0.00418 0.00493
F7 -0.00421 0.01054 -0.00721
F8 -0.01461 -0.00736 -0.00235
F9 -0.00608 0.00211 0.00677
F10 -0.00077 0.00267 -0.00217
F11 -0.00032 -0.00086 -0.00037
F12 -0.00005 -0.00168 -0.00205
F13 -0.00108 0.00161 0.00059
F14 -0.00060 0.00019 -0.00033
F15 0.00528 0.00362 0.00184
F16 -0.00009 0.00080 -0.00377
F17 0.00029 0.00000 -0.00223
F18 0.00030 -0.00034 0.00056
F19 0.00148 0.00013 -0.00093
F20 -0.00031 -0.00008 -0.00059
F21 0.00143 0.00072 0.00159
F22 -0.00149 -0.00046 -0.00045
F23 -0.00059 0.00007 0.00015
F24 0.00210 -0.00930 0.01530
F25 0.10368 -0.13075 0.05796
F26 0.00003 -0.00154 -0.00104
F27 -0.00053 0.00136 -0.00025
F28 0.00069 0.00034 -0.00024
F29 -0.02011 -0.00276 -0.02448
F30 0.00488 0.00953 0.00643
F31 0.00877 0.00731 -0.00365
F32 -0.00103 0.00151 0.00486
F33 -0.00108 0.00155 -0.00080
F34 0.00271 -0.00231 -0.00405
F35 0.00043 -0.00042 0.00013
F36 -0.00031 -0.00047 -0.00055
F37 -0.00030 0.00105 -0.00124
F38 -0.00847 0.00394 -0.00135
F39 -0.00291 0.00382 -0.00791
F40 0.00729 0.00311 0.00110
F41 0.00063 -0.00073 -0.00089
F42 0.00070 0.00075 0.00030
F43 -0.00079 -0.00009 0.00082
F44 -0.00029 -0.00411 0.00308
F45 -0.00305 -0.00144 -0.00170
F46 -0.00006 -0.00044 0.00181
Zr1 -0.00038 0.00037 -0.00008
Zr2 -0.00052 0.00054 0.00280
In1 -0.00164 -0.00316 0.00134
In2 0.00215 0.00058 0.00122
In3 0.00106 0.00113 -0.00012
In4 0.00956 0.00074 -0.00559
In5 -0.00046 0.00017 0.00114
In6 0.00036 -0.00134 0.00205
Ta1 0.01109 -0.00859 -0.00452
Ta2 -0.00292 -0.00613 -0.00024
Ta3 -0.09242 0.11899 -0.04951
Ta4 0.00020 -0.00047 0.00401

F25 moved by 0.00078 0.01498 -0.00002
F1 -0.00239 -0.00024 0.00795
F2 -0.00400 0.00448 0.00665
F3 -0.00057 0.00121 -0.00121
F4 -0.00107 -0.00179 0.00067
F5 0.00050 0.00072 -0.00273
F6 0.00971 0.00632 0.00665
F7 -0.00499 0.01400 -0.00792
F8 -0.01106 -0.00379 -0.00170
F9 -0.00272 0.00090 0.00271
F10 -0.00079 0.00299 -0.00280
F11 -0.00036 -0.00110 -0.00032
F12 -0.00017 -0.00165 -0.00230
F13 -0.00110 0.00175 0.00032
F14 -0.00062 0.00030 -0.00054
F15 0.00570 0.00448 0.00224
F16 -0.00122 0.00280 -0.00293
F17 0.00022 0.00032 -0.00222
F18 0.00051 -0.00056 0.00018
F19 0.00152 0.00067 -0.00155
F20 -0.00047 -0.00035 -0.00123
F21 0.00096 0.00226 0.00067
F22 -0.00129 -0.00008 -0.00044
F23 -0.00052 0.00012 -0.00020
F24 0.00919 -0.00442 -0.01770
F25 0.13122 -0.29707 0.10089
F26 -0.00064 -0.00263 -0.00114
F27 -0.00051 0.00222 -0.00026
F28 0.00037 0.00083 0.00094
F29 0.00183 -0.01084 0.00294
F30 -0.01165 0.03066 0.01971
F31 0.00502 0.00845 -0.00430
F32 -0.00129 0.00253 0.00561
F33 -0.00111 0.00176 -0.00071
F34 0.00337 -0.00320 -0.00501
F35 0.00041 -0.00031 -0.00005
F36 -0.00023 -0.00061 -0.00070
F37 -0.00031 0.00121 -0.00150
F38 -0.01192 -0.00490 0.00425
F39 -0.00312 0.01037 -0.01930
F40 0.00542 0.00192 -0.00082
F41 0.00067 -0.00067 -0.00093
F42 0.00055 0.00053 0.00008
F43 -0.00078 0.00001 0.00084
F44 0.00031 -0.00704 0.00503
F45 -0.00362 -0.00225 -0.00232
F46 -0.00001 -0.00056 0.00168
Zr1 -0.00037 0.00090 0.00095
Zr2 -0.00055 -0.00010 0.00384
In1 -0.00270 -0.01047 0.00230
In2 0.00211 -0.00001 0.00207
In3 0.00114 0.00150 0.00230
In4 0.00229 0.00898 -0.00673
In5 -0.00051 0.00092 0.00163
In6 0.00082 -0.00156 0.00137
Ta1 0.00976 -0.02102 -0.00809
Ta2 -0.00277 -0.01066 -0.00078
Ta3 -0.11749 0.26433 -0.09317
Ta4 -0.00069 0.00743 0.00715

F25 moved by -0.00078 -0.01498 0.00002
F1 0.00574 -0.01064 -0.00002
F2 0.00100 -0.00400 0.00025
F3 0.00043 -0.00039 0.00316
F4 -0.00078 0.00127 0.00144
F5 -0.00073 -0.00039 0.00075
F6 0.00319 -0.00212 0.00112
F7 -0.00211 0.00268 -0.00617
F8 -0.01821 -0.01198 -0.00336
F9 -0.00646 0.00413 0.01035
F10 -0.00041 0.00078 0.00019
F11 -0.00041 -0.00063 -0.00001
F12 0.00043 -0.00170 -0.00108
F13 -0.00109 0.00128 0.00149
F14 -0.00054 -0.00013 0.00038
F15 0.00465 0.00217 0.00102
F16 0.00325 -0.00526 -0.00720
F17 0.00046 -0.00069 -0.00223
F18 -0.00051 0.00030 0.00198
F19 0.00138 -0.00125 0.00081
F20 0.00034 0.00062 0.00111
F21 0.00227 -0.00233 0.00311
F22 -0.00199 -0.00137 -0.00045
F23 -0.00088 -0.00003 0.00141
F24 -0.01017 0.00424 0.01865
F25 -0.12317 0.28925 -0.09598
F26 -0.00019 -0.00070 -0.00197
F27 -0.00074 -0.00069 0.00021
F28 0.00113 0.00097 -0.00072
F29 -0.00384 0.01278 -0.00367
F30 0.01165 -0.03256 -0.02606
F31 -0.00588 -0.01245 0.00123
F32 -0.00051 -0.00074 0.00265
F33 -0.00113 0.00151 -0.00101
F34 0.00118 -0.00027 -0.00124
F35 0.00052 -0.00075 0.00080
F36 -0.00060 -0.00008 0.00012
F37 -0.00028 0.00034 -0.00012
F38 0.02062 0.00793 -0.00846
F39 0.00429 -0.01036 0.02186
F40 0.01172 0.00472 0.00872
F41 0.00038 -0.00071 -0.00035
F42 0.00123 0.00144 0.00121
F43 -0.00051 -0.00005 0.00140
F44 -0.00023 0.00044 0.00230
F45 -0.00096 0.00062 0.00053
F46 -0.00029 -0.00001 0.00252
Zr1 -0.00015 -0.00092 -0.00390
Zr2 -0.00061 0.00196 -0.00131
In1 0.00123 0.01355 -0.00527
In2 0.00231 0.00229 -0.00167
In3 -0.00014 0.00062 -0.00629
In4 0.00023 -0.01109 0.00471
In5 -0.00025 -0.00204 -0.00149
In6 0.00053 -0.00075 0.00183
Ta1 0.00808 0.02417 0.00488
Ta2 -0.00330 0.00253 0.00194
Ta3 0.10568 -0.25368 0.08725
Ta4 -0.00684 -0.01185 -0.01135

F25 moved by 0.00244 0.00237 0.01461
F1 0.00030 -0.00040 0.00202
F2 -0.00076 -0.00062 0.00201
F3 0.00010 0.00019 0.00159
F4 -0.00114 -0.00183 0.00363
F5 -0.00032 -0.00064 -0.00016
F6 0.00540 0.00121 0.00263
F7 -0.00369 0.00854 -0.00795
F8 -0.01520 -0.00817 -0.00353
F9 -0.00581 0.00242 0.00855
F10 -0.00032 -0.00010 0.00080
F11 -0.00054 -0.00154 0.00125
F12 0.00069 -0.00156 -0.00067
F13 -0.00121 0.00146 0.00167
F14 -0.00057 -0.00031 0.00070
F15 0.00527 0.00359 0.00167
F16 0.00236 -0.00291 -0.00767
F17 0.00014 -0.00020 -0.00165
F18 -0.00071 0.00020 0.00239
F19 0.00129 -0.00105 0.00081
F20 0.00050 0.00041 0.00147
F21 0.00168 -0.00060 0.00190
F22 -0.00153 -0.00083 -0.00003
F23 -0.00104 0.00008 0.00187
F24 -0.00938 -0.01511 0.02290
F25 -0.05366 0.07583 -0.11469
F26 0.00019 -0.00040 -0.00011
F27 -0.00065 0.00084 0.00016
F28 0.00021 0.00216 0.00147
F29 0.02358 0.00117 0.02099
F30 -0.01163 0.02361 -0.01012
F31 -0.00488 -0.00702 -0.00103
F32 -0.00069 0.00099 0.00372
F33 -0.00120 0.00183 -0.00046
F34 0.00111 -0.00056 -0.00081
F35 0.00063 -0.00084 0.00122
F36 -0.00070 -0.00009 0.00062
F37 -0.00026 -0.00005 0.00048
F38 0.01280 0.00344 -0.00704
F39 0.00023 0.00020 0.00111
F40 0.01152 0.00248 0.01054
F41 -0.00004 -0.00011 0.00056
F42 0.00150 0.00158 0.00177
F43 -0.00004 0.00049 0.00228
F44 0.00046 -0.00268 0.00463
F45 -0.00093 0.00027 0.00109
F46 -0.00046 0.00010 0.00320
Zr1 0.00005 -0.00030 -0.00617
Zr2 -0.00074 0.00113 -0.00324
In1 -0.00135 0.00466 -0.00226
In2 0.00244 0.00214 -0.00281
In3 0.00037 0.00252 -0.00562
In4 0.00078 -0.00691 -0.00499
In5 -0.00022 -0.00195 -0.00376
In6 0.00085 -0.00241 -0.00182
Ta1 0.00891 0.00289 0.00745
Ta2 -0.00330 -0.00396 0.00014
Ta3 0.04747 -0.07972 0.07988
Ta4 -0.00783 -0.00356 -0.01258

F25 moved by -0.00244 -0.00237 -0.01461
F1 0.00300 -0.01053 0.00601
F2 -0.00223 0.00108 0.00488
F3 -0.00022 0.00062 0.00043
F4 -0.00070 0.00136 -0.00155
F5 0.00007 0.00099 -0.00178
F6 0.00749 0.00298 0.00514
F7 -0.00340 0.00814 -0.00615
F8 -0.01404 -0.00757 -0.00153
F9 -0.00339 0.00259 0.00456
F10 -0.00087 0.00382 -0.00337
F11 -0.00022 -0.00020 -0.00157
F12 -0.00043 -0.00180 -0.00270
F13 -0.00099 0.00158 0.00016
F14 -0.00059 0.00048 -0.00085
F15 0.00507 0.00306 0.00157
F16 -0.00034 0.00048 -0.00249
F17 0.00056 -0.00019 -0.00282
F18 0.00070 -0.00044 -0.00021
F19 0.00160 0.00045 -0.00152
F20 -0.00063 -0.00012 -0.00157
F21 0.00155 0.00053 0.00187
F22 -0.00176 -0.00063 -0.00087
F23 -0.00037 0.00001 -0.00065
F24 0.00863 0.01570 -0.02248
F25 0.05175 -0.06969 0.11170
F26 -0.00102 -0.00295 -0.00301
F27 -0.00060 0.00066 -0.00017
F28 0.00131 -0.00038 -0.00127
F29 -0.02680 0.00084 -0.02273
F30 0.01190 -0.02607 0.00282
F31 0.00395 0.00293 -0.00209
F32 -0.00110 0.00078 0.00450
F33 -0.00105 0.00146 -0.00128
F34 0.00343 -0.00288 -0.00539
F35 0.00030 -0.00021 -0.00046
F36 -0.00013 -0.00060 -0.00119
F37 -0.00032 0.00158 -0.00208
F38 -0.00363 -0.00020 0.00255
F39 0.00108 -0.00054 0.00222
F40 0.00571 0.00406 -0.00236
F41 0.00108 -0.00126 -0.00181
F42 0.00029 0.00040 -0.00047
F43 -0.00125 -0.00053 -0.00002
F44 -0.00035 -0.00390 0.00276
F45 -0.00362 -0.00187 -0.00284
F46 0.00015 -0.00066 0.00101
Zr1 -0.00056 0.00026 0.00317
Zr2 -0.00042 0.00075 0.00569
In1 -0.00003 -0.00144 -0.00080
In2 0.00198 0.00017 0.00317
In3 0.00060 -0.00045 0.00154
In4 0.00178 0.00489 0.00305
In5 -0.00053 0.00079 0.00384
In6 0.00049 0.00013 0.00499
Ta1 0.00893 0.00031 -0.01061
Ta2 -0.00277 -0.00415 0.00112
Ta3 -0.04921 0.07625 -0.07612
Ta4 0.00015 -0.00086 0.00809

F26 moved by 0.01500 0.00000 -0.00001
F1 0.00349 -0.01657 0.01522
F2 -0.00041 -0.00041 0.00206
F3 0.00054 0.00152 0.00059
F4 0.00655 0.00949 -0.00602
F5 -0.00068 0.00146 -0.00153
F6 0.00531 0.00125 0.00269
F7 -0.00314 0.00711 -0.00656
F8 -0.01398 -0.00814 -0.00229
F9 -0.00496 0.00271 0.00741
F10 -0.00060 0.00136 -0.00052
F11 0.00017 -0.01012 0.01361
F12 0.00057 -0.00135 -0.00107
F13 -0.00134 0.00205 0.00099
F14 -0.00093 -0.00053 0.00012
F15 0.00533 0.00342 0.00199
F16 0.00083 -0.00141 -0.00433
F17 -0.00008 0.00009 -0.00136
F18 0.00130 -0.00111 -0.00046
F19 0.00140 0.00078 -0.00107
F20 -0.00146 -0.00058 -0.00174
F21 0.00178 -0.00036 0.00243
F22 -0.00128 -0.00051 0.00024
F23 -0.00100 0.00029 0.00140
F24 -0.00868 0.00845 0.00830
F25 -0.00179 0.00374 -0.00072
F26 -0.17367 -0.07641 -0.11106
F27 -0.00018 0.01030 -0.00452
F28 0.04446 -0.00947 -0.01338
F29 0.00159 -0.00130 -0.00413
F30 0.00050 -0.00099 -0.00243
F31 -0.00065 -0.00064 -0.00146
F32 -0.00126 0.00105 0.00494
F33 -0.00108 0.00107 -0.00004
F34 0.00177 -0.00133 -0.00211
F35 0.00075 -0.00088 0.00088
F36 -0.00092 -0.00061 0.00010
F37 -0.00031 0.00043 -0.00005
F38 0.00433 0.00143 -0.00224
F39 0.00043 0.00092 0.00091
F40 0.00884 0.00344 0.00440
F41 -0.00331 0.00183 0.00256
F42 0.00151 0.00095 0.00190
F43 0.00032 0.00074 0.00160
F44 0.00012 -0.00368 0.00424
F45 -0.00183 -0.00049 -0.00011
F46 -0.00036 -0.00023 0.00278
Zr1 0.00109 0.00570 -0.00445
Zr2 -0.00053 -0.00176 -0.00121
In1 -0.00147 -0.00273 0.00289
In2 0.00236 0.00099 -0.00162
In3 0.00133 -0.00325 0.00269
In4 0.10401 0.04315 0.06524
In5 -0.00048 -0.00052 -0.00225
In6 0.02156 0.03045 0.04089
Ta1 0.00741 0.00833 -0.00377
Ta2 -0.00313 -0.00399 -0.00258
Ta3 0.00369 -0.00300 -0.00225
Ta4 -0.00381 -0.00217 -0.00571

F26 moved by -0.01500 0.00000 0.00001
F1 -0.00031 0.00555 -0.00702
F2 -0.00259 0.00088 0.00484
F3 -0.00066 -0.00070 0.00140
F4 -0.00830 -0.00972 0.00794
F5 0.00043 -0.00111 -0.00043
F6 0.00759 0.00296 0.00509
F7 -0.00395 0.00958 -0.00753
F8 -0.01526 -0.00759 -0.00276
F9 -0.00424 0.00232 0.00569
F10 -0.00060 0.00238 -0.00207
F11 -0.00084 0.00843 -0.01400
F12 -0.00030 -0.00201 -0.00230
F13 -0.00085 0.00099 0.00083
F14 -0.00022 0.00070 -0.00028
F15 0.00502 0.00323 0.00127
F16 0.00117 -0.00100 -0.00580
F17 0.00076 -0.00047 -0.00310
F18 -0.00129 0.00085 0.00260
F19 0.00149 -0.00136 0.00034
F20 0.00132 0.00085 0.00162
F21 0.00145 0.00029 0.00134
F22 -0.00200 -0.00094 -0.00113
F23 -0.00041 -0.00020 -0.00019
F24 0.00751 -0.00839 -0.00734
F25 -0.00090 0.00414 -0.00217
F26 0.16559 0.07143 0.10442
F27 -0.00100 -0.00877 0.00449
F28 -0.04291 0.01078 0.01340
F29 -0.00399 0.00330 0.00314
F30 -0.00006 -0.00185 -0.00472
F31 -0.00024 -0.00337 -0.00164
F32 -0.00054 0.00073 0.00330
F33 -0.00117 0.00222 -0.00169
F34 0.00278 -0.00212 -0.00411
F35 0.00018 -0.00017 -0.00014
F36 0.00009 -0.00008 -0.00068
F37 -0.00028 0.00110 -0.00156
F38 0.00475 0.00181 -0.00220
F39 0.00083 -0.00114 0.00214
F40 0.00831 0.00317 0.00351
F41 0.00430 -0.00316 -0.00376
F42 0.00028 0.00102 -0.00059
F43 -0.00160 -0.00078 0.00065
F44 -0.00003 -0.00293 0.00313
F45 -0.00274 -0.00113 -0.00167
F46 0.00006 -0.00034 0.00143
Zr1 -0.00161 -0.00570 0.00148
Zr2 -0.00060 0.00360 0.00369
In1 0.00005 0.00584 -0.00588
In2 0.00207 0.00130 0.00200
In3 -0.00031 0.00529 -0.00667
In4 -0.09366 -0.04175 -0.06179
In5 -0.00027 -0.00062 0.00235
In6 -0.02079 -0.03431 -0.03942
Ta1 0.01044 -0.00518 0.00051
Ta2 -0.00293 -0.00414 0.00379
Ta3 -0.00526 -0.00151 0.00493
Ta4 -0.00375 -0.00219 0.00134

F26 moved by 0.00078 0.01498 -0.00002
F1 -0.00036 -0.01038 0.00304
F2 -0.00061 0.00053 0.00166
F3 0.00118 0.00323 0.00124
F4 0.00442 0.00723 -0.00445
F5 -0.00122 0.00332 -0.00101
F6 0.00544 0.00213 0.00219
F7 -0.00373 0.00893 -0.00744
F8 -0.01486 -0.00822 -0.00280
F9 -0.00494 0.00252 0.00733
F10 -0.00060 0.00120 -0.00040
F11 -0.00166 -0.01001 0.00244
F12 0.00097 -0.00092 -0.00057
F13 -0.00179 0.00289 0.00109
F14 -0.00068 0.00058 -0.00050
F15 0.00534 0.00356 0.00186
F16 0.00120 -0.00144 -0.00548
F17 0.00006 0.00012 -0.00165
F18 0.00102 -0.00045 -0.00062
F19 0.00136 0.00220 -0.00125
F20 -0.00091 0.00074 -0.00318
F21 0.00164 -0.00007 0.00206
F22 -0.00135 -0.00045 0.00003
F23 -0.00122 0.00050 0.00186
F24 -0.00532 0.01271 0.01593
F25 -0.00150 0.00297 0.00008
F26 -0.08212 -0.09357 -0.08620
F27 0.00283 0.01869 -0.00591
F28 0.01108 -0.00767 -0.00701
F29 -0.00279 0.00017 0.00093
F30 0.00064 -0.00060 -0.00156
F31 -0.00049 0.00119 -0.00167
F32 -0.00111 0.00118 0.00466
F33 -0.00111 0.00144 -0.00044
F34 0.00183 -0.00154 -0.00225
F35 0.00055 -0.00026 0.00035
F36 -0.00031 -0.00107 -0.00049
F37 -0.00038 -0.00050 0.00073
F38 0.00387 0.00193 -0.00161
F39 0.00044 0.00245 0.00095
F40 0.00877 0.00327 0.00437
F41 -0.00467 0.00428 0.00746
F42 0.00081 0.00051 0.00082
F43 0.00052 0.00098 0.00304
F44 0.00015 -0.00385 0.00436
F45 -0.00189 -0.00065 -0.00017
F46 -0.00017 -0.00032 0.00228
Zr1 0.00057 0.00320 0.00074
Zr2 0.00048 -0.00443 -0.00454
In1 -0.00197 -0.00992 0.00430
In2 0.00249 -0.00014 -0.00146
In3 0.00031 -0.00809 0.00283
In4 0.03627 0.02495 0.02345
In5 -0.00034 0.00043 -0.00150
In6 0.03648 0.05499 0.05510
Ta1 0.00948 0.00266 0.00208
Ta2 -0.00310 -0.00486 -0.00130
Ta3 0.00482 -0.00694 -0.00811
Ta4 -0.00383 -0.00132 -0.00569

F26 moved by -0.00078 -0.01498 0.00002
F1 0.00359 -0.00038 0.00494
F2 -0.00242 -0.00002 0.00528
F3 -0.00133 -0.00243 0.00073
F4 -0.00617 -0.00769 0.00650
F5 0.00098 -0.00298 -0.00095
F6 0.00749 0.00210 0.00562
F7 -0.00337 0.00779 -0.00666
F8 -0.01438 -0.00750 -0.00226
F9 -0.00426 0.00250 0.00576
F10 -0.00060 0.00255 -0.00220
F11 0.00091 0.00826 -0.00269
F12 -0.00071 -0.00244 -0.00281
F13 -0.00040 0.00015 0.00073
F14 -0.00048 -0.00042 0.00034
F15 0.00501 0.00310 0.00139
F16 0.00080 -0.00096 -0.00466
F17 0.00063 -0.00051 -0.00282
F18 -0.00101 0.00019 0.00277
F19 0.00154 -0.00278 0.00051
F20 0.00077 -0.00046 0.00302
F21 0.00158 0.00001 0.00171
F22 -0.00194 -0.00100 -0.00093
F23 -0.00018 -0.00042 -0.00065
F24 0.00431 -0.01246 -0.01465
F25 -0.00119 0.00490 -0.00297
F26 0.08301 0.09227 0.08581
F27 -0.00418 -0.01757 0.00595
F28 -0.00977 0.00960 0.00731
F29 0.00045 0.00172 -0.00201
F30 -0.00019 -0.00223 -0.00560
F31 -0.00041 -0.00520 -0.00143
F32 -0.00068 0.00060 0.00358
F33 -0.00114 0.00185 -0.00129
F34 0.00272 -0.00191 -0.00397
F35 0.00038 -0.00080 0.00040
F36 -0.00052 0.00038 -0.00009
F37 -0.00020 0.00205 -0.00235
F38 0.00520 0.00131 -0.00283
F39 0.00081 -0.00268 0.00211
F40 0.00838 0.00334 0.00354
F41 0.00578 -0.00569 -0.00881
F42 0.00098 0.00145 0.00048
F43 -0.00178 -0.00099 -0.00075
F44 -0.00006 -0.00276 0.00300
F45 -0.00268 -0.00097 -0.00161
F46 -0.00013 -0.00025 0.00193
Zr1 -0.00106 -0.00317 -0.00371
Zr2 -0.00166 0.00629 0.00706
In1 0.00058 0.01307 -0.00738
In2 0.00193 0.00244 0.00186
In3 0.00067 0.01017 -0.00682
In4 -0.03302 -0.02729 -0.02490
In5 -0.00043 -0.00158 0.00161
In6 -0.03755 -0.05909 -0.05544
Ta1 0.00838 0.00035 -0.00531
Ta2 -0.00296 -0.00328 0.00253
Ta3 -0.00630 0.00249 0.01076
Ta4 -0.00374 -0.00304 0.00134

F26 moved by 0.00244 0.00237 0.01461
F1 0.00825 -0.02184 0.01976
F2 0.00034 -0.00117 0.00060
F3 -0.00010 0.00142 -0.00118
F4 0.00304 0.00646 -0.00821
F5 0.00001 0.00151 -0.00354
F6 0.00469 0.00036 0.00177
F7 -0.00276 0.00611 -0.00604
F8 -0.01419 -0.00898 -0.00177
F9 -0.00561 0.00304 0.00893
F10 -0.00060 0.00044 0.00084
F11 0.00501 -0.01618 0.02257
F12 0.00131 -0.00078 0.00001
F13 -0.00182 0.00274 0.00112
F14 -0.00117 -0.00124 0.00071
F15 0.00559 0.00359 0.00258
F16 0.00058 -0.00149 -0.00337
F17 -0.00081 0.00056 0.00015
F18 0.00186 -0.00205 -0.00101
F19 0.00140 0.00212 -0.00210
F20 -0.00192 -0.00185 -0.00262
F21 0.00207 -0.00095 0.00339
F22 -0.00065 -0.00014 0.00141
F23 -0.00151 0.00070 0.00283
F24 -0.00718 0.01736 0.01489
F25 -0.00196 0.00419 0.00037
F26 -0.14479 -0.10456 -0.15537
F27 0.00050 0.01319 -0.00946
F28 0.02060 -0.00788 -0.01786
F29 -0.00431 0.00316 0.00124
F30 0.00070 -0.00023 -0.00028
F31 -0.00066 0.00118 -0.00184
F32 -0.00185 0.00133 0.00631
F33 -0.00101 0.00014 0.00133
F34 0.00090 -0.00068 -0.00043
F35 0.00104 -0.00141 0.00181
F36 -0.00100 -0.00108 0.00133
F37 -0.00043 -0.00013 0.00131
F38 0.00375 0.00232 -0.00129
F39 0.00008 0.00279 -0.00074
F40 0.00929 0.00364 0.00517
F41 -0.00659 0.00782 0.00890
F42 0.00209 0.00107 0.00335
F43 0.00067 0.00172 0.00232
F44 0.00024 -0.00430 0.00519
F45 -0.00104 0.00007 0.00125
F46 -0.00059 -0.00020 0.00403
Zr1 0.00136 0.01069 -0.00903
Zr2 0.00097 -0.00637 -0.00577
In1 -0.00195 -0.00468 0.00854
In2 0.00261 0.00082 -0.00481
In3 0.00175 -0.00190 0.00709
In4 0.07415 0.03241 0.05561
In5 -0.00033 -0.00054 -0.00642
In6 0.04465 0.06020 0.08183
Ta1 0.00682 0.01427 -0.00618
Ta2 -0.00330 -0.00386 -0.00802
Ta3 0.00566 -0.01086 -0.00936
Ta4 -0.00386 -0.00212 -0.01181

F26 moved by -0.00244 -0.00237 -0.01461
F1 -0.00484 0.01068 -0.01139
F2 -0.00333 0.00164 0.00629
F3 -0.00003 -0.00061 0.00317
F4 -0.00488 -0.00699 0.01027
F5 -0.00024 -0.00117 0.00157
F6 0.00820 0.00384 0.00600
F7 -0.00432 0.01057 -0.00805
F8 -0.01503 -0.00676 -0.00328
F9 -0.00358 0.00198 0.00417
F10 -0.00060 0.00330 -0.00343
F11 -0.00599 0.01480 -0.02350
F12 -0.00105 -0.00258 -0.00339
F13 -0.00037 0.00029 0.00071
F14 0.00002 0.00142 -0.00086
F15 0.00476 0.00306 0.00067
F16 0.00142 -0.00092 -0.00677
F17 0.00150 -0.00095 -0.00462
F18 -0.00188 0.00182 0.00320
F19 0.00149 -0.00273 0.00139
F20 0.00180 0.00213 0.00255
F21 0.00115 0.00088 0.00038
F22 -0.00264 -0.00131 -0.00231
F23 0.00011 -0.00062 -0.00162
F24 0.00608 -0.01693 -0.01369
F25 -0.00075 0.00369 -0.00327
F26 0.14378 0.10487 0.15562
F27 -0.00172 -0.01170 0.00952
F28 -0.01933 0.00973 0.01821
F29 0.00188 -0.00121 -0.00233
F30 -0.00025 -0.00261 -0.00689
F31 -0.00024 -0.00518 -0.00126
F32 0.00006 0.00045 0.00192
F33 -0.00124 0.00315 -0.00307
F34 0.00365 -0.00277 -0.00580
F35 -0.00012 0.00036 -0.00106
F36 0.00017 0.00039 -0.00191
F37 -0.00015 0.00167 -0.00292
F38 0.00532 0.00092 -0.00315
F39 0.00117 -0.00300 0.00376
F40 0.00786 0.00297 0.00274
F41 0.00777 -0.00933 -0.01032
F42 -0.00032 0.00090 -0.00207
F43 -0.00192 -0.00174 0.00000
F44 -0.00015 -0.00230 0.00218
F45 -0.00353 -0.00169 -0.00303
F46 0.00029 -0.00036 0.00017
Zr1 -0.00191 -0.01082 0.00607
Zr2 -0.00215 0.00828 0.00826
In1 0.00053 0.00778 -0.01151
In2 0.00182 0.00147 0.00519
In3 -0.00077 0.00405 -0.01118
In4 -0.06672 -0.03274 -0.05586
In5 -0.00043 -0.00060 0.00654
In6 -0.04779 -0.06823 -0.08374
Ta1 0.01101 -0.01107 0.00296
Ta2 -0.00276 -0.00428 0.00925
Ta3 -0.00712 0.00635 0.01206
Ta4 -0.00370 -0.00224 0.00747

F27 moved by 0.01500 0.00000 -0.00001
F1 0.00236 -0.00542 0.00431
F2 0.00722 -0.00025 -0.00582
F3 0.00612 0.01056 0.00502
F4 -0.00057 -0.00055 0.00108
F5 0.00078 -0.00544 -0.00065
F6 0.00794 0.00167 0.01017
F7 -0.00326 0.00829 -0.00748
F8 -0.01432 -0.00793 -0.00277
F9 -0.00456 0.00249 0.00646
F10 -0.00060 0.00194 -0.00141
F11 -0.00065 -0.00071 -0.00019
F12 0.00001 -0.00181 -0.00194
F13 -0.00060 0.00133 0.00116
F14 -0.00066 -0.00006 -0.00011
F15 0.00514 0.00331 0.00158
F16 0.00160 -0.00137 -0.00563
F17 0.00040 -0.00024 -0.00234
F18 -0.00018 0.00021 0.00163
F19 0.00293 -0.00169 -0.00213
F20 -0.00029 0.00003 -0.00009
F21 0.00159 0.00001 0.00181
F22 -0.00169 -0.00076 -0.00053
F23 -0.00055 -0.00006 0.00038
F24 -0.00066 0.00010 0.00074
F25 -0.00145 0.00406 -0.00148
F26 -0.00004 0.00180 -0.00106
F27 -0.04074 -0.00364 0.00222
F28 0.00798 -0.00729 -0.00146
F29 -0.00142 0.00081 -0.00082
F30 0.00021 -0.00146 -0.00370
F31 -0.00075 -0.00214 -0.00153
F32 -0.00087 0.00088 0.00406
F33 -0.00113 0.00170 -0.00094
F34 0.00233 -0.00175 -0.00321
F35 0.00044 -0.00056 0.00040
F36 -0.00046 -0.00021 -0.00029
F37 -0.00005 0.00106 -0.00121
F38 0.00457 0.00165 -0.00231
F39 0.00052 0.00049 0.00089
F40 0.00854 0.00329 0.00390
F41 0.00256 0.00029 -0.00657
F42 0.00090 0.00102 0.00066
F43 0.00137 0.00034 0.00460
F44 0.00004 -0.00325 0.00362
F45 -0.00234 -0.00083 -0.00098
F46 -0.00016 -0.00027 0.00208
Zr1 0.00013 -0.00025 -0.00169
Zr2 -0.00466 0.00132 0.00319
In1 0.01323 0.02196 -0.01520
In2 0.00228 0.00133 0.00040
In3 -0.00362 0.00222 -0.00212
In4 -0.00154 -0.00065 -0.00012
In5 -0.00046 -0.00076 0.00026
In6 0.01093 -0.01901 0.01420
Ta1 0.00307 0.00303 -0.00013
Ta2 -0.00299 -0.00406 0.00096
Ta3 -0.00020 -0.00257 0.00192
Ta4 -0.00376 -0.00221 -0.00179

F27 moved by -0.01500 0.00000 0.00001
F1 0.00089 -0.00544 0.00375
F2 -0.01033 0.00067 0.01293
F3 -0.00626 -0.00990 -0.00306
F4 -0.00127 0.00007 0.00101
F5 -0.00107 0.00573 -0.00128
F6 0.00489 0.00253 -0.00239
F7 -0.00384 0.00840 -0.00661
F8 -0.01492 -0.00780 -0.00228
F9 -0.00464 0.00253 0.00664
F10 -0.00060 0.00180 -0.00118
F11 -0.00012 -0.00103 -0.00014
F12 0.00026 -0.00155 -0.00144
F13 -0.00159 0.00171 0.00066
F14 -0.00050 0.00023 -0.00005
F15 0.00520 0.00334 0.00167
F16 0.00039 -0.00103 -0.00449
F17 0.00029 -0.00014 -0.00212
F18 0.00018 -0.00046 0.00053
F19 -0.00003 0.00109 0.00137
F20 0.00015 0.00025 -0.00003
F21 0.00164 -0.00007 0.00196
F22 -0.00160 -0.00069 -0.00037
F23 -0.00085 0.00014 0.00083
F24 -0.00038 -0.00008 0.00021
F25 -0.00125 0.00383 -0.00142
F26 -0.00085 -0.00517 -0.00208
F27 0.03887 0.00565 -0.00263
F28 -0.00652 0.00925 0.00164
F29 -0.00091 0.00114 -0.00023
F30 0.00023 -0.00137 -0.00346
F31 -0.00015 -0.00187 -0.00158
F32 -0.00093 0.00090 0.00418
F33 -0.00112 0.00159 -0.00080
F34 0.00221 -0.00171 -0.00301
F35 0.00049 -0.00049 0.00035
F36 -0.00037 -0.00048 -0.00028
F37 -0.00053 0.00048 -0.00040
F38 0.00451 0.00159 -0.00213
F39 0.00074 -0.00072 0.00215
F40 0.00861 0.00332 0.00400
F41 -0.00156 -0.00162 0.00525
F42 0.00088 0.00095 0.00064
F43 -0.00263 -0.00036 -0.00234
F44 0.00005 -0.00335 0.00374
F45 -0.00223 -0.00079 -0.00079
F46 -0.00014 -0.00030 0.00213
Zr1 -0.00064 0.00023 -0.00126
Zr2 0.00349 0.00053 -0.00068
In1 -0.01419 -0.01874 0.01212
In2 0.00214 0.00096 -0.00001
In3 0.00461 -0.00011 -0.00191
In4 0.00409 -0.00139 -0.00181
In5 -0.00030 -0.00038 -0.00015
In6 -0.00911 0.01621 -0.01062
Ta1 0.01482 0.00009 -0.00318
Ta2 -0.00307 -0.00407 0.00027
Ta3 -0.00135 -0.00195 0.00077
Ta4 -0.00380 -0.00215 -0.00256

F27 moved by 0.00078 0.01498 -0.00002
F1 0.00221 -0.01148 0.00951
F2 0.00901 -0.00791 -0.00598
F3 0.01716 0.01722 0.01383
F4 -0.00038 0.00787 -0.00101
F5 -0.01256 0.01625 0.00381
F6 -0.00069 -0.00485 -0.00583
F7 -0.00338 0.00756 -0.00800
F8 -0.01618 -0.01005 -0.00274
F9 -0.00422 0.00225 0.00569
F10 -0.00059 0.00234 -0.00226
F11 0.00006 0.00479 -0.00447
F12 -0.00117 -0.00304 -0.00295
F13 -0.00011 -0.00111 0.00210
F14 -0.00017 0.00045 0.00019
F15 0.00499 0.00327 0.00112
F16 0.00201 -0.00254 -0.00714
F17 0.00091 -0.00067 -0.00335
F18 -0.00182 0.00258 0.00382
F19 0.00020 -0.00577 0.00669
F20 0.00132 0.00312 0.00287
F21 0.00141 0.00030 0.00112
F22 -0.00216 -0.00112 -0.00138
F23 0.00006 -0.00079 -0.00084
F24 -0.00246 0.00419 0.00300
F25 -0.00196 0.00543 -0.00149
F26 0.00923 0.01635 0.00685
F27 -0.00572 -0.17755 0.10042
F28 -0.01448 0.01220 0.00763
F29 0.00029 0.00436 0.00246
F30 0.00037 -0.00112 -0.00452
F31 0.00041 0.00245 -0.00448
F32 -0.00030 0.00068 0.00273
F33 -0.00120 0.00255 -0.00196
F34 0.00290 -0.00208 -0.00436
F35 0.00025 -0.00028 0.00009
F36 -0.00072 0.00096 -0.00092
F37 -0.00017 0.00157 -0.00288
F38 0.00463 0.00255 -0.00253
F39 0.00048 0.00469 -0.00205
F40 0.00826 0.00308 0.00346
F41 0.01172 -0.00708 -0.01519
F42 0.00080 0.00174 -0.00011
F43 -0.00757 -0.00558 -0.00806
F44 -0.00004 -0.00273 0.00303
F45 -0.00285 -0.00111 -0.00189
F46 -0.00015 0.00000 0.00149
Zr1 -0.00011 -0.00779 -0.00094
Zr2 0.00007 0.01626 0.00652
In1 0.01345 0.06187 -0.03533
In2 0.00200 0.00266 0.00198
In3 -0.00169 -0.01044 -0.01527
In4 -0.00266 -0.01418 -0.01306
In5 -0.00047 -0.00199 0.00328
In6 -0.01120 0.07358 -0.04774
Ta1 0.01005 0.01602 0.00464
Ta2 -0.00303 -0.00414 0.00524
Ta3 -0.00036 -0.01357 0.00329
Ta4 -0.00368 -0.00222 0.00189

F27 moved by -0.00078 -0.01498 0.00002
F1 0.00105 0.00057 -0.00144
F2 -0.01205 0.00852 0.01285
F3 -0.01770 -0.01673 -0.01211
F4 -0.00145 -0.00837 0.00309
F5 0.01264 -0.01625 -0.00582
F6 0.01358 0.00916 0.01352
F7 -0.00372 0.00915 -0.00611
F8 -0.01306 -0.00569 -0.00232
F9 -0.00498 0.00277 0.00741
F10 -0.00061 0.00139 -0.00032
F11 -0.00084 -0.00658 0.00416
F12 0.00144 -0.00031 -0.00042
F13 -0.00208 0.00416 -0.00027
F14 -0.00098 -0.00027 -0.00036
F15 0.00536 0.00338 0.00213
F16 0.00000 0.00013 -0.00301
F17 -0.00022 0.00028 -0.00112
F18 0.00184 -0.00284 -0.00169
F19 0.00267 0.00524 -0.00743
F20 -0.00146 -0.00285 -0.00302
F21 0.00182 -0.00036 0.00265
F22 -0.00113 -0.00033 0.00048
F23 -0.00147 0.00088 0.00205
F24 0.00141 -0.00415 -0.00201
F25 -0.00073 0.00244 -0.00140
F26 -0.00988 -0.01931 -0.00983
F27 0.00759 0.17898 -0.09956
F28 0.01574 -0.01037 -0.00736
F29 -0.00261 -0.00242 -0.00350
F30 0.00008 -0.00171 -0.00263
F31 -0.00131 -0.00647 0.00139
F32 -0.00149 0.00110 0.00550
F33 -0.00105 0.00074 0.00022
F34 0.00164 -0.00137 -0.00187
F35 0.00067 -0.00076 0.00065
F36 -0.00010 -0.00166 0.00034
F37 -0.00041 -0.00004 0.00128
F38 0.00444 0.00069 -0.00190
F39 0.00080 -0.00489 0.00512
F40 0.00889 0.00353 0.00445
F41 -0.01058 0.00560 0.01384
F42 0.00098 0.00023 0.00140
F43 0.00626 0.00549 0.01030
F44 0.00013 -0.00388 0.00434
F45 -0.00172 -0.00051 0.00011
F46 -0.00015 -0.00057 0.00271
Zr1 -0.00041 0.00776 -0.00197
Zr2 -0.00123 -0.01441 -0.00409
In1 -0.01655 -0.06415 0.03670
In2 0.00243 -0.00038 -0.00160
In3 0.00269 0.01250 0.01136
In4 0.00513 0.01221 0.01108
In5 -0.00029 0.00086 -0.00316
In6 0.01126 -0.07023 0.04591
Ta1 0.00783 -0.01285 -0.00779
Ta2 -0.00303 -0.00401 -0.00400
Ta3 -0.00117 0.00907 -0.00067
Ta4 -0.00388 -0.00213 -0.00625

F27 moved by 0.00244 0.00237 0.01461
F1 0.00212 -0.00107 0.00157
F2 -0.01035 0.00120 0.00997
F3 0.00147 0.00523 -0.00521
F4 -0.00073 -0.00091 -0.00040
F5 0.00526 -0.00558 -0.00802
F6 0.01789 0.00288 0.02446
F7 -0.00284 0.00709 -0.00521
F8 -0.01299 -0.00625 -0.00158
F9 -0.00533 0.00308 0.00826
F10 -0.00062 0.00076 0.00060
F11 -0.00054 -0.00333 0.00061
F12 0.00168 -0.00054 0.00054
F13 -0.00197 0.00339 0.00182
F14 -0.00056 0.00054 0.00034
F15 0.00550 0.00341 0.00249
F16 -0.00016 0.00014 -0.00179
F17 -0.00081 0.00070 0.00008
F18 0.00033 -0.00029 0.00043
F19 -0.00031 0.00377 -0.00081
F20 -0.00069 -0.00030 -0.00150
F21 0.00208 -0.00089 0.00350
F22 -0.00064 -0.00002 0.00137
F23 -0.00160 0.00087 0.00312
F24 0.00037 -0.00117 -0.00097
F25 -0.00124 0.00396 -0.00130
F26 -0.00324 -0.00389 -0.00803
F27 -0.00540 0.06856 -0.08538
F28 0.00634 -0.00294 -0.00812
F29 -0.00178 0.00053 -0.00195
F30 0.00016 -0.00153 -0.00240
F31 -0.00127 -0.00551 -0.00041
F32 -0.00191 0.00112 0.00641
F33 -0.00099 0.00029 0.00091
F34 0.00128 -0.00116 -0.00117
F35 0.00068 -0.00045 0.00121
F36 -0.00026 -0.00102 0.00022
F37 -0.00020 -0.00145 0.00210
F38 0.00445 0.00134 -0.00201
F39 0.00040 -0.00157 0.00103
F40 0.00916 0.00372 0.00487
F41 -0.00805 -0.00048 0.00938
F42 0.00108 0.00066 0.00143
F43 0.00573 0.00147 0.00943
F44 0.00017 -0.00408 0.00468
F45 -0.00137 -0.00029 0.00072
F46 -0.00037 -0.00031 0.00321
Zr1 -0.00021 0.00193 -0.00292
Zr2 -0.00158 -0.00599 -0.00931
In1 -0.00593 -0.01737 0.02760
In2 0.00275 -0.00082 -0.00505
In3 0.00020 -0.00054 0.00628
In4 0.00095 -0.00070 0.00746
In5 -0.00011 0.00099 -0.00440
In6 0.00835 -0.03649 0.04265
Ta1 0.00297 -0.00650 -0.01426
Ta2 -0.00313 -0.00368 -0.00782
Ta3 -0.00029 0.00178 0.00056
Ta4 -0.00391 -0.00228 -0.00930

F27 moved by -0.00244 -0.00237 -0.01461
F1 0.00114 -0.00975 0.00645
F2 0.00726 -0.00075 -0.00308
F3 -0.00159 -0.00442 0.00728
F4 -0.00112 0.00042 0.00249
F5 -0.00552 0.00598 0.00603
F6 -0.00469 0.00124 -0.01600
F7 -0.00424 0.00960 -0.00888
F8 -0.01623 -0.00946 -0.00348
F9 -0.00387 0.00194 0.00484
F10 -0.00058 0.00299 -0.00319
F11 -0.00023 0.00159 -0.00092
F12 -0.00142 -0.00282 -0.00392
F13 -0.00022 -0.00037 0.00001
F14 -0.00059 -0.00038 -0.00050
F15 0.00485 0.00324 0.00076
F16 0.00217 -0.00254 -0.00834
F17 0.00150 -0.00108 -0.00454
F18 -0.00034 0.00005 0.00175
F19 0.00324 -0.00442 0.00008
F20 0.00057 0.00059 0.00140
F21 0.00115 0.00082 0.00027
F22 -0.00264 -0.00143 -0.00227
F23 0.00020 -0.00079 -0.00192
F24 -0.00140 0.00120 0.00191
F25 -0.00146 0.00393 -0.00161
F26 0.00239 0.00051 0.00489
F27 0.00440 -0.06799 0.08538
F28 -0.00480 0.00465 0.00834
F29 -0.00055 0.00141 0.00089
F30 0.00028 -0.00131 -0.00477
F31 0.00037 0.00147 -0.00269
F32 0.00012 0.00066 0.00183
F33 -0.00126 0.00300 -0.00265
F34 0.00326 -0.00229 -0.00506
F35 0.00025 -0.00061 -0.00045
F36 -0.00057 0.00034 -0.00079
F37 -0.00039 0.00300 -0.00372
F38 0.00463 0.00190 -0.00244
F39 0.00086 0.00136 0.00199
F40 0.00799 0.00289 0.00304
F41 0.00923 -0.00085 -0.01077
F42 0.00071 0.00132 -0.00013
F43 -0.00713 -0.00150 -0.00732
F44 -0.00008 -0.00253 0.00269
F45 -0.00320 -0.00133 -0.00250
F46 0.00007 -0.00026 0.00100
Zr1 -0.00030 -0.00197 -0.00008
Zr2 0.00045 0.00792 0.01184
In1 0.00422 0.01961 -0.03047
In2 0.00167 0.00313 0.00544
In3 0.00077 0.00261 -0.01039
In4 0.00159 -0.00129 -0.00931
In5 -0.00065 -0.00214 0.00451
In6 -0.00719 0.03618 -0.04008
Ta1 0.01475 0.00956 0.01101
Ta2 -0.00293 -0.00445 0.00903
Ta3 -0.00125 -0.00628 0.00218
Ta4 -0.00365 -0.00209 0.00495

F28 moved by 0.01500 0.00000 -0.00001
F1 0.00406 0.00106 -0.00644
F2 -0.00325 0.00149 0.00475
F3 -0.00087 -0.00076 0.00122
F4 -0.00323 -0.00823 0.00574
F5 0.00070 -0.00123 -0.00069
F6 0.00794 0.00334 0.00546
F7 -0.00388 0.00961 -0.00757
F8 -0.01506 -0.00743 -0.00284
F9 -0.00425 0.00230 0.00573
F10 -0.00060 0.00237 -0.00206
F11 0.00243 0.00761 -0.00732
F12 -0.00049 -0.00198 -0.00240
F13 -0.00099 0.00077 0.00059
F14 -0.00033 0.00037 -0.00021
F15 0.00503 0.00325 0.00131
F16 0.00118 -0.00093 -0.00592
F17 0.00074 -0.00048 -0.00304
F18 -0.00091 0.00043 0.00218
F19 0.00148 -0.00106 0.00021
F20 0.00089 0.00057 0.00118
F21 0.00145 0.00030 0.00135
F22 -0.00199 -0.00094 -0.00109
F23 -0.00045 -0.00022 -0.00016
F24 0.00030 -0.00063 0.00023
F25 -0.00129 0.00356 -0.00196
F26 0.04323 0.00673 0.01043
F27 0.00668 -0.01494 0.00709
F28 -0.14503 0.05253 0.08744
F29 -0.00522 -0.00070 -0.00284
F30 0.00011 -0.00175 -0.00455
F31 -0.00061 -0.00280 -0.00121
F32 -0.00058 0.00078 0.00340
F33 -0.00117 0.00213 -0.00157
F34 0.00271 -0.00204 -0.00399
F35 0.00024 -0.00034 -0.00004
F36 0.00003 -0.00021 -0.00047
F37 -0.00053 0.00137 -0.00158
F38 0.00457 0.00138 -0.00245
F39 0.00053 -0.00118 0.00220
F40 0.00833 0.00317 0.00354
F41 0.00251 0.00026 0.00107
F42 0.00050 0.00106 -0.00012
F43 -0.00637 -0.00500 -0.00706
F44 -0.00001 -0.00300 0.00321
F45 -0.00268 -0.00108 -0.00158
F46 0.00003 -0.00035 0.00158
Zr1 -0.00113 -0.00371 0.00046
Zr2 0.00303 0.00278 0.00333
In1 0.00108 0.00631 -0.00693
In2 0.00201 0.00159 0.00206
In3 -0.00020 0.00469 -0.00522
In4 0.01716 -0.02636 -0.02465
In5 -0.00030 -0.00082 0.00191
In6 0.07987 -0.02220 -0.06178
Ta1 0.01009 -0.00627 0.00189
Ta2 -0.00292 -0.00417 0.00351
Ta3 -0.00080 0.00116 0.00362
Ta4 -0.00377 -0.00216 0.00106

F28 moved by -0.01500 0.00000 0.00001
F1 -0.00078 -0.01196 0.01461
F2 0.00024 -0.00099 0.00215
F3 0.00072 0.00156 0.00077
F4 0.00145 0.00760 -0.00363
F5 -0.00092 0.00155 -0.00127
F6 0.00497 0.00087 0.00234
F7 -0.00321 0.00709 -0.00653
F8 -0.01417 -0.00830 -0.00222
F9 -0.00494 0.00272 0.00736
F10 -0.00060 0.00138 -0.00053
F11 -0.00320 -0.00920 0.00685
F12 0.00075 -0.00138 -0.00098
F13 -0.00120 0.00227 0.00123
F14 -0.00082 -0.00019 0.00005
F15 0.00531 0.00340 0.00194
F16 0.00083 -0.00148 -0.00422
F17 -0.00005 0.00009 -0.00143
F18 0.00090 -0.00067 -0.00001
F19 0.00142 0.00047 -0.00094
F20 -0.00101 -0.00028 -0.00129
F21 0.00178 -0.00036 0.00242
F22 -0.00130 -0.00051 0.00019
F23 -0.00095 0.00030 0.00137
F24 -0.00134 0.00067 0.00075
F25 -0.00142 0.00433 -0.00094
F26 -0.04418 -0.00962 -0.01336
F27 -0.00784 0.01608 -0.00698
F28 0.14072 -0.05053 -0.08324
F29 0.00282 0.00258 0.00172
F30 0.00034 -0.00109 -0.00263
F31 -0.00029 -0.00123 -0.00189
F32 -0.00121 0.00100 0.00483
F33 -0.00108 0.00116 -0.00018
F34 0.00184 -0.00142 -0.00224
F35 0.00069 -0.00071 0.00079
F36 -0.00086 -0.00048 -0.00010
F37 -0.00006 0.00018 -0.00004
F38 0.00451 0.00185 -0.00200
F39 0.00073 0.00094 0.00086
F40 0.00882 0.00344 0.00437
F41 -0.00150 -0.00164 -0.00235
F42 0.00128 0.00091 0.00141
F43 0.00499 0.00493 0.00926
F44 0.00010 -0.00361 0.00415
F45 -0.00189 -0.00055 -0.00020
F46 -0.00033 -0.00022 0.00262
Zr1 0.00061 0.00365 -0.00340
Zr2 -0.00421 -0.00090 -0.00083
In1 -0.00246 -0.00313 0.00387
In2 0.00241 0.00071 -0.00166
In3 0.00117 -0.00256 0.00117
In4 -0.01500 0.02561 0.02372
In5 -0.00046 -0.00032 -0.00179
In6 -0.07222 0.01836 0.05980
Ta1 0.00771 0.00939 -0.00512
Ta2 -0.00314 -0.00396 -0.00227
Ta3 -0.00070 -0.00561 -0.00091
Ta4 -0.00379 -0.00221 -0.00539

F28 moved by 0.00078 0.01498 -0.00002
F1 0.00151 -0.01291 0.00723
F2 -0.00056 0.00189 -0.00094
F3 0.00131 0.00380 0.00154
F4 -0.00228 0.02260 -0.00668
F5 -0.00158 0.00337 -0.00025
F6 0.00548 0.00161 0.00210
F7 -0.00348 0.00842 -0.00763
F8 -0.01483 -0.00868 -0.00288
F9 -0.00488 0.00252 0.00720
F10 -0.00060 0.00128 -0.00051
F11 0.00042 -0.00308 -0.00163
F12 0.00102 -0.00099 -0.00054
F13 -0.00160 0.00307 0.00142
F14 -0.00047 0.00105 -0.00045
F15 0.00530 0.00352 0.00176
F16 0.00141 -0.00171 -0.00572
F17 0.00015 0.00008 -0.00184
F18 0.00101 0.00010 -0.00076
F19 0.00146 0.00193 -0.00078
F20 -0.00113 0.00055 -0.00178
F21 0.00162 -0.00003 0.00196
F22 -0.00143 -0.00048 -0.00012
F23 -0.00112 0.00049 0.00170
F24 -0.00207 0.00160 0.00202
F25 -0.00079 0.00382 -0.00025
F26 -0.00830 -0.00944 -0.00700
F27 -0.00841 0.01162 -0.00406
F28 0.04614 -0.09731 -0.05408
F29 0.00499 0.00699 0.00849
F30 0.00039 -0.00079 -0.00185
F31 0.00005 0.00039 -0.00222
F32 -0.00101 0.00110 0.00441
F33 -0.00112 0.00163 -0.00071
F34 0.00197 -0.00168 -0.00252
F35 0.00044 0.00006 0.00008
F36 -0.00013 -0.00089 -0.00081
F37 -0.00011 -0.00075 0.00064
F38 0.00417 0.00242 -0.00149
F39 0.00098 0.00261 0.00089
F40 0.00871 0.00325 0.00427
F41 0.00134 -0.00083 0.00143
F42 0.00059 0.00044 0.00034
F43 0.00174 0.00317 0.00994
F44 0.00012 -0.00371 0.00419
F45 -0.00202 -0.00075 -0.00037
F46 -0.00010 -0.00033 0.00197
Zr1 -0.00075 0.00008 0.00172
Zr2 -0.00340 -0.00338 -0.00546
In1 -0.00048 -0.00928 0.00343
In2 0.00249 -0.00047 -0.00130
In3 0.00167 -0.01036 0.00233
In4 -0.03073 0.06609 0.04347
In5 -0.00033 0.00069 -0.00065
In6 -0.00106 0.01515 0.00710
Ta1 0.00718 0.00670 0.00379
Ta2 -0.00310 -0.00484 -0.00046
Ta3 -0.00204 -0.01004 -0.00475
Ta4 -0.00378 -0.00138 -0.00491

F28 moved by -0.00078 -0.01498 0.00002
F1 0.00176 0.00205 0.00078
F2 -0.00245 -0.00144 0.00792
F3 -0.00143 -0.00298 0.00045
F4 0.00039 -0.02249 0.00861
F5 0.00132 -0.00302 -0.00170
F6 0.00743 0.00261 0.00569
F7 -0.00362 0.00828 -0.00646
F8 -0.01441 -0.00705 -0.00218
F9 -0.00432 0.00251 0.00590
F10 -0.00060 0.00246 -0.00207
F11 -0.00121 0.00124 0.00138
F12 -0.00075 -0.00237 -0.00283
F13 -0.00059 -0.00002 0.00039
F14 -0.00069 -0.00088 0.00029
F15 0.00505 0.00313 0.00150
F16 0.00058 -0.00069 -0.00441
F17 0.00054 -0.00047 -0.00262
F18 -0.00098 -0.00038 0.00289
F19 0.00143 -0.00251 0.00003
F20 0.00097 -0.00029 0.00164
F21 0.00161 -0.00003 0.00181
F22 -0.00185 -0.00097 -0.00077
F23 -0.00028 -0.00041 -0.00049
F24 0.00106 -0.00160 -0.00108
F25 -0.00189 0.00405 -0.00264
F26 0.00734 0.00592 0.00377
F27 0.00736 -0.01017 0.00402
F28 -0.04162 0.09580 0.05069
F29 -0.00722 -0.00501 -0.00942
F30 0.00005 -0.00204 -0.00531
F31 -0.00094 -0.00441 -0.00088
F32 -0.00078 0.00068 0.00383
F33 -0.00113 0.00166 -0.00102
F34 0.00257 -0.00177 -0.00370
F35 0.00049 -0.00111 0.00067
F36 -0.00070 0.00020 0.00024
F37 -0.00048 0.00229 -0.00225
F38 0.00491 0.00081 -0.00294
F39 0.00028 -0.00284 0.00217
F40 0.00844 0.00336 0.00364
F41 -0.00031 -0.00052 -0.00269
F42 0.00120 0.00153 0.00096
F43 -0.00300 -0.00316 -0.00771
F44 -0.00003 -0.00289 0.00318
F45 -0.00255 -0.00086 -0.00140
F46 -0.00020 -0.00024 0.00224
Zr1 0.00023 -0.00004 -0.00469
Zr2 0.00224 0.00521 0.00797
In1 -0.00095 0.01242 -0.00648
In2 0.00193 0.00275 0.00168
In3 -0.00066 0.01241 -0.00628
In4 0.03067 -0.06514 -0.04208
In5 -0.00043 -0.00183 0.00075
In6 0.00182 -0.01736 -0.00353
Ta1 0.01068 -0.00365 -0.00705
Ta2 -0.00297 -0.00330 0.00167
Ta3 0.00048 0.00554 0.00741
Ta4 -0.00378 -0.00298 0.00054

F28 moved by 0.00244 0.00237 0.01461
F1 -0.00341 -0.01433 0.01677
F2 -0.00011 -0.00248 0.00191
F3 -0.00029 0.00138 -0.00108
F4 -0.00018 0.00723 -0.00805
F5 -0.00002 0.00097 -0.00285
F6 0.00484 0.00033 0.00208
F7 -0.00304 0.00630 -0.00597
F8 -0.01482 -0.00903 -0.00158
F9 -0.00549 0.00302 0.00863
F10 -0.00061 0.00059 0.00068
F11 -0.00413 -0.00944 0.00576
F12 0.00163 -0.00060 0.00027
F13 -0.00168 0.00355 0.00152
F14 -0.00084 -0.00015 0.00030
F15 0.00552 0.00353 0.00243
F16 0.00048 -0.00141 -0.00317
F17 -0.00067 0.00055 -0.00015
F18 0.00121 -0.00108 -0.00068
F19 0.00164 0.00235 -0.00218
F20 -0.00135 -0.00082 -0.00223
F21 0.00204 -0.00086 0.00327
F22 -0.00075 -0.00014 0.00120
F23 -0.00145 0.00082 0.00276
F24 -0.00104 0.00125 0.00034
F25 -0.00092 0.00466 -0.00015
F26 -0.00799 -0.00799 -0.01547
F27 -0.00230 0.00752 -0.00875
F28 0.06890 -0.06315 -0.09059
F29 0.00645 0.01146 0.00956
F30 0.00036 -0.00066 -0.00081
F31 -0.00005 -0.00055 -0.00229
F32 -0.00171 0.00121 0.00599
F33 -0.00102 0.00041 0.00090
F34 0.00113 -0.00097 -0.00087
F35 0.00082 -0.00082 0.00133
F36 -0.00034 -0.00122 0.00073
F37 -0.00002 -0.00071 0.00149
F38 0.00409 0.00267 -0.00123
F39 0.00067 0.00206 -0.00031
F40 0.00919 0.00362 0.00500
F41 0.00216 0.00131 0.00164
F42 0.00130 0.00067 0.00194
F43 0.00354 0.00842 0.01431
F44 0.00020 -0.00414 0.00492
F45 -0.00124 -0.00014 0.00093
F46 -0.00041 -0.00030 0.00345
Zr1 0.00002 0.00572 -0.00438
Zr2 -0.00541 -0.00729 -0.00747
In1 -0.00231 -0.00112 0.00691
In2 0.00271 -0.00018 -0.00452
In3 0.00144 -0.00294 0.00517
In4 -0.02218 0.04404 0.04664
In5 -0.00025 0.00032 -0.00516
In6 -0.03348 0.01091 0.04182
Ta1 0.00913 0.01339 -0.00835
Ta2 -0.00330 -0.00387 -0.00684
Ta3 -0.00287 -0.01173 -0.00503
Ta4 -0.00381 -0.00212 -0.01047

F28 moved by -0.00244 -0.00237 -0.01461
F1 0.00650 0.00335 -0.00847
F2 -0.00288 0.00293 0.00496
F3 0.00016 -0.00056 0.00307
F4 -0.00163 -0.00782 0.01011
F5 -0.00022 -0.00062 0.00088
F6 0.00804 0.00386 0.00568
F7 -0.00405 0.01038 -0.00812
F8 -0.01442 -0.00671 -0.00348
F9 -0.00371 0.00200 0.00446
F10 -0.00059 0.00315 -0.00327
F11 0.00339 0.00776 -0.00610
F12 -0.00137 -0.00276 -0.00366
F13 -0.00051 -0.00053 0.00030
F14 -0.00032 0.00031 -0.00045
F15 0.00482 0.00312 0.00082
F16 0.00152 -0.00100 -0.00697
F17 0.00136 -0.00094 -0.00431
F18 -0.00122 0.00083 0.00285
F19 0.00124 -0.00296 0.00147
F20 0.00122 0.00111 0.00214
F21 0.00119 0.00079 0.00050
F22 -0.00253 -0.00131 -0.00209
F23 0.00005 -0.00074 -0.00155
F24 0.00005 -0.00125 0.00058
F25 -0.00177 0.00323 -0.00274
F26 0.00712 0.00456 0.01224
F27 0.00100 -0.00591 0.00872
F28 -0.06706 0.06264 0.08986
F29 -0.00863 -0.00932 -0.01042
F30 0.00009 -0.00217 -0.00635
F31 -0.00084 -0.00346 -0.00083
F32 -0.00008 0.00057 0.00225
F33 -0.00123 0.00288 -0.00263
F34 0.00341 -0.00248 -0.00535
F35 0.00011 -0.00024 -0.00057
F36 -0.00049 0.00054 -0.00130
F37 -0.00057 0.00226 -0.00310
F38 0.00499 0.00058 -0.00321
F39 0.00058 -0.00226 0.00333
F40 0.00796 0.00299 0.00291
F41 -0.00119 -0.00270 -0.00292
F42 0.00049 0.00131 -0.00064
F43 -0.00483 -0.00861 -0.01231
F44 -0.00011 -0.00247 0.00245
F45 -0.00333 -0.00148 -0.00270
F46 0.00011 -0.00026 0.00076
Zr1 -0.00053 -0.00576 0.00138
Zr2 0.00431 0.00922 0.00998
In1 0.00089 0.00420 -0.00986
In2 0.00171 0.00248 0.00490
In3 -0.00046 0.00507 -0.00924
In4 0.02281 -0.04334 -0.04716
In5 -0.00051 -0.00148 0.00527
In6 0.03646 -0.01347 -0.03908
Ta1 0.00871 -0.01015 0.00512
Ta2 -0.00277 -0.00426 0.00806
Ta3 0.00129 0.00715 0.00772
Ta4 -0.00375 -0.00225 0.00612

F29 moved by 0.01500 0.00000 -0.00001
F1 0.00776 0.01077 -0.00475
F2 -0.00202 0.00147 0.00306
F3 -0.00068 0.00011 -0.00014
F4 -0.00137 -0.00946 0.01098
F5 0.00086 -0.00022 -0.00275
F6 0.00749 0.00411 0.00372
F7 -0.00428 0.01115 -0.00813
F8 -0.01570 -0.00763 -0.00332
F9 -0.00497 0.00228 0.00721
F10 -0.00055 0.00086 -0.00019
F11 -0.00080 -0.00156 0.00099
F12 0.00053 -0.00152 -0.00101
F13 -0.00119 0.00158 0.00132
F14 -0.00061 -0.00027 0.00049
F15 0.00540 0.00385 0.00197
F16 0.00161 -0.00138 -0.00659
F17 -0.00006 0.00010 -0.00139
F18 -0.00077 -0.00010 0.00244
F19 0.00138 -0.00043 -0.00009
F20 0.00060 0.00004 0.00074
F21 0.00155 0.00005 0.00187
F22 -0.00126 -0.00048 0.00017
F23 -0.00094 0.00016 0.00144
F24 0.03836 0.00162 -0.01125
F25 0.01763 0.00584 0.02134
F26 0.00240 -0.00345 -0.00495
F27 -0.00088 0.00221 -0.00083
F28 -0.00322 0.00717 0.00744
F29 -0.16507 -0.02880 -0.07714
F30 -0.00095 -0.00072 0.00951
F31 0.00279 0.00487 -0.00666
F32 -0.00110 0.00152 0.00478
F33 -0.00114 0.00151 -0.00014
F34 0.00168 -0.00130 -0.00189
F35 0.00060 -0.00081 0.00111
F36 -0.00057 -0.00023 0.00044
F37 -0.00026 0.00028 0.00004
F38 -0.00087 -0.01233 -0.01566
F39 -0.00283 0.00381 -0.00318
F40 0.00908 0.00313 0.00476
F41 0.00029 -0.00019 0.00014
F42 0.00130 0.00132 0.00147
F43 -0.00006 0.00074 0.00242
F44 0.00042 -0.00411 0.00468
F45 -0.00174 -0.00046 0.00019
F46 -0.00039 -0.00011 0.00301
Zr1 0.00023 0.00022 -0.00498
Zr2 -0.00096 0.00030 -0.00170
In1 -0.00102 -0.00288 0.00330
In2 0.00240 0.00142 -0.00200
In3 -0.00035 0.00560 -0.00270
In4 0.08410 0.01913 0.05995
In5 -0.00028 -0.00099 -0.00284
In6 0.00395 -0.00223 -0.00066
Ta1 0.01045 -0.00855 0.00637
Ta2 -0.00308 -0.00584 -0.00183
Ta3 0.02167 -0.00056 0.00636
Ta4 -0.00455 -0.00058 -0.00695

F29 moved by -0.01500 0.00000 0.00001
F1 -0.00463 -0.02201 0.01298
F2 -0.00097 -0.00101 0.00384
F3 0.00056 0.00071 0.00214
F4 -0.00038 0.00909 -0.00902
F5 -0.00111 0.00058 0.00080
F6 0.00540 0.00008 0.00406
F7 -0.00280 0.00551 -0.00596
F8 -0.01351 -0.00807 -0.00174
F9 -0.00421 0.00274 0.00588
F10 -0.00065 0.00289 -0.00241
F11 0.00003 -0.00016 -0.00133
F12 -0.00027 -0.00184 -0.00237
F13 -0.00100 0.00146 0.00049
F14 -0.00055 0.00044 -0.00065
F15 0.00494 0.00280 0.00127
F16 0.00039 -0.00103 -0.00354
F17 0.00075 -0.00049 -0.00308
F18 0.00078 -0.00015 -0.00029
F19 0.00152 -0.00016 -0.00064
F20 -0.00073 0.00024 -0.00086
F21 0.00168 -0.00012 0.00190
F22 -0.00202 -0.00098 -0.00107
F23 -0.00046 -0.00008 -0.00024
F24 -0.03883 -0.00089 0.01220
F25 -0.02000 0.00208 -0.02347
F26 -0.00318 0.00009 0.00177
F27 -0.00037 -0.00072 0.00081
F28 0.00481 -0.00548 -0.00732
F29 0.16792 0.03112 0.08039
F30 0.00149 -0.00215 -0.01659
F31 -0.00368 -0.00892 0.00358
F32 -0.00069 0.00026 0.00345
F33 -0.00111 0.00178 -0.00160
F34 0.00287 -0.00215 -0.00435
F35 0.00033 -0.00023 -0.00037
F36 -0.00026 -0.00046 -0.00102
F37 -0.00032 0.00126 -0.00165
F38 0.01009 0.01549 0.01117
F39 0.00401 -0.00427 0.00626
F40 0.00807 0.00348 0.00315
F41 0.00075 -0.00120 -0.00142
F42 0.00048 0.00065 -0.00017
F43 -0.00124 -0.00078 -0.00018
F44 -0.00032 -0.00249 0.00268
F45 -0.00284 -0.00116 -0.00197
F46 0.00009 -0.00046 0.00119
Zr1 -0.00074 -0.00026 0.00205
Zr2 -0.00020 0.00158 0.00421
In1 -0.00035 0.00605 -0.00635
In2 0.00202 0.00087 0.00241
In3 0.00133 -0.00354 -0.00132
In4 -0.08852 -0.02273 -0.06747
In5 -0.00048 -0.00015 0.00297
In6 -0.00261 -0.00005 0.00385
Ta1 0.00732 0.01180 -0.00969
Ta2 -0.00298 -0.00229 0.00307
Ta3 -0.02259 -0.00279 -0.00307
Ta4 -0.00303 -0.00379 0.00262

F29 moved by 0.00078 0.01498 -0.00002
F1 0.00820 0.00931 -0.00410
F2 -0.00310 0.00415 0.00427
F3 -0.00073 0.00090 -0.00117
F4 -0.00208 -0.00640 0.00259
F5 0.00085 0.00040 -0.00316
F6 0.00861 0.00598 0.00470
F7 -0.00478 0.01406 -0.00882
F8 -0.01246 -0.00350 -0.00463
F9 -0.00473 0.00171 0.00675
F10 -0.00056 0.00068 -0.00011
F11 -0.00076 -0.00280 0.00215
F12 0.00065 -0.00138 -0.00090
F13 -0.00130 0.00192 0.00121
F14 -0.00066 -0.00022 0.00037
F15 0.00564 0.00427 0.00212
F16 0.00163 -0.00091 -0.00703
F17 -0.00007 0.00022 -0.00139
F18 -0.00014 -0.00039 0.00147
F19 0.00135 0.00031 -0.00060
F20 0.00000 -0.00033 0.00004
F21 0.00131 0.00069 0.00132
F22 -0.00119 -0.00033 0.00018
F23 -0.00100 0.00024 0.00152
F24 0.01888 -0.00499 -0.00830
F25 0.00328 -0.00807 0.00112
F26 -0.00256 -0.00239 0.00099
F27 -0.00080 0.00423 -0.00104
F28 -0.00111 0.00732 0.01036
F29 -0.04093 -0.11568 -0.05913
F30 -0.00220 0.00006 0.01362
F31 0.00288 0.00655 -0.00650
F32 -0.00119 0.00195 0.00500
F33 -0.00116 0.00166 -0.00012
F34 0.00168 -0.00146 -0.00185
F35 0.00064 -0.00075 0.00102
F36 -0.00054 -0.00045 0.00047
F37 -0.00026 0.00016 0.00023
F38 -0.00894 0.01721 0.02033
F39 0.00415 0.02884 -0.00761
F40 0.00867 0.00280 0.00435
F41 -0.00011 0.00045 0.00098
F42 0.00129 0.00117 0.00153
F43 0.00032 0.00122 0.00310
F44 0.00037 -0.00522 0.00551
F45 -0.00179 -0.00062 0.00024
F46 -0.00037 -0.00014 0.00303
Zr1 0.00006 0.00157 -0.00469
Zr2 -0.00104 -0.00108 -0.00232
In1 -0.00331 -0.01084 0.00478
In2 0.00242 0.00114 -0.00194
In3 0.00064 0.00343 0.00008
In4 0.00616 0.01414 0.00705
In5 -0.00031 -0.00075 -0.00316
In6 0.00387 -0.00453 -0.00579
Ta1 0.00686 -0.01905 0.00746
Ta2 -0.00308 -0.00781 -0.00176
Ta3 0.01704 0.05930 0.02314
Ta4 -0.00420 0.00205 -0.00697

F29 moved by -0.00078 -0.01498 0.00002
F1 -0.00510 -0.02020 0.01214
F2 0.00009 -0.00366 0.00263
F3 0.00057 -0.00011 0.00311
F4 0.00026 0.00575 -0.00034
F5 -0.00107 -0.00009 0.00116
F6 0.00429 -0.00178 0.00307
F7 -0.00232 0.00265 -0.00528
F8 -0.01681 -0.01230 -0.00039
F9 -0.00446 0.00330 0.00635
F10 -0.00064 0.00306 -0.00247
F11 -0.00001 0.00107 -0.00246
F12 -0.00038 -0.00197 -0.00246
F13 -0.00089 0.00112 0.00061
F14 -0.00050 0.00038 -0.00052
F15 0.00471 0.00239 0.00114
F16 0.00036 -0.00149 -0.00309
F17 0.00075 -0.00060 -0.00306
F18 0.00013 0.00014 0.00072
F19 0.00154 -0.00091 -0.00012
F20 -0.00012 0.00061 -0.00014
F21 0.00191 -0.00075 0.00246
F22 -0.00209 -0.00111 -0.00106
F23 -0.00040 -0.00015 -0.00030
F24 -0.01953 0.00486 0.00907
F25 -0.00609 0.01575 -0.00418
F26 0.00173 -0.00090 -0.00410
F27 -0.00045 -0.00270 0.00099
F28 0.00257 -0.00552 -0.01025
F29 0.03616 0.11277 0.05441
F30 0.00253 -0.00283 -0.02037
F31 -0.00374 -0.01050 0.00334
F32 -0.00060 -0.00016 0.00325
F33 -0.00109 0.00162 -0.00160
F34 0.00286 -0.00199 -0.00436
F35 0.00030 -0.00031 -0.00025
F36 -0.00030 -0.00023 -0.00104
F37 -0.00032 0.00137 -0.00183
F38 0.01755 -0.01382 -0.02419
F39 -0.00278 -0.02795 0.01035
F40 0.00848 0.00381 0.00356
F41 0.00114 -0.00182 -0.00224
F42 0.00050 0.00080 -0.00022
F43 -0.00161 -0.00125 -0.00085
F44 -0.00028 -0.00141 0.00188
F45 -0.00278 -0.00099 -0.00201
F46 0.00006 -0.00043 0.00119
Zr1 -0.00056 -0.00159 0.00166
Zr2 -0.00012 0.00295 0.00478
In1 0.00184 0.01394 -0.00769
In2 0.00200 0.00116 0.00229
In3 0.00033 -0.00121 -0.00413
In4 -0.00347 -0.01607 -0.00885
In5 -0.00045 -0.00040 0.00323
In6 -0.00253 0.00218 0.00897
Ta1 0.01104 0.02215 -0.01069
Ta2 -0.00299 -0.00035 0.00293
Ta3 -0.01588 -0.05989 -0.01730
Ta4 -0.00337 -0.00638 0.00257

F29 moved by 0.00244 0.00237 0.01461
F1 0.00499 0.00751 -0.00746
F2 -0.00134 0.00132 0.00118
F3 -0.00110 -0.00031 -0.00105
F4 0.00217 -0.01488 0.01604
F5 0.00170 -0.00109 -0.00442
F6 0.00691 0.00424 0.00247
F7 -0.00460 0.01265 -0.00883
F8 -0.01573 -0.00843 -0.00389
F9 -0.00574 0.00233 0.00901
F10 -0.00055 -0.00039 0.00130
F11 -0.00105 -0.00272 0.00307
F12 0.00109 -0.00129 -0.00008
F13 -0.00135 0.00170 0.00188
F14 -0.00066 -0.00078 0.00129
F15 0.00576 0.00426 0.00246
F16 0.00183 -0.00169 -0.00724
F17 -0.00064 0.00049 -0.00016
F18 -0.00138 -0.00009 0.00362
F19 0.00127 -0.00062 0.00032
F20 0.00108 -0.00019 0.00191
F21 0.00166 -0.00018 0.00226
F22 -0.00075 -0.00017 0.00110
F23 -0.00128 0.00035 0.00260
F24 0.01828 -0.00872 -0.01696
F25 0.02587 0.00435 0.02051
F26 -0.00380 -0.00043 0.00045
F27 -0.00098 0.00445 -0.00215
F28 -0.00236 0.01163 0.01170
F29 -0.10821 -0.07488 -0.14293
F30 -0.00129 -0.00001 0.01085
F31 0.00425 0.01124 -0.01154
F32 -0.00152 0.00196 0.00573
F33 -0.00112 0.00104 0.00088
F34 0.00077 -0.00068 -0.00017
F35 0.00082 -0.00123 0.00208
F36 -0.00081 -0.00011 0.00142
F37 -0.00024 -0.00034 0.00114
F38 -0.01063 0.02815 0.01589
F39 -0.00210 0.00117 -0.00976
F40 0.00922 0.00302 0.00534
F41 -0.00035 0.00083 0.00156
F42 0.00187 0.00173 0.00259
F43 0.00067 0.00160 0.00380
F44 0.00042 -0.00512 0.00614
F45 -0.00093 0.00009 0.00157
F46 -0.00069 0.00009 0.00419
Zr1 0.00062 0.00101 -0.00989
Zr2 -0.00122 -0.00066 -0.00566
In1 -0.00094 -0.00462 0.00969
In2 0.00266 0.00173 -0.00508
In3 -0.00077 0.00949 -0.00366
In4 0.06407 0.01677 0.05508
In5 -0.00015 -0.00148 -0.00654
In6 0.00488 -0.00676 -0.00623
Ta1 0.01061 -0.00867 0.01131
Ta2 -0.00331 -0.00676 -0.00566
Ta3 0.00813 0.01730 0.05080
Ta4 -0.00399 0.00083 -0.01390

F29 moved by -0.00244 -0.00237 -0.01461
F1 -0.00171 -0.01832 0.01554
F2 -0.00167 -0.00083 0.00573
F3 0.00098 0.00114 0.00306
F4 -0.00408 0.01462 -0.01422
F5 -0.00195 0.00143 0.00247
F6 0.00603 0.00001 0.00532
F7 -0.00250 0.00409 -0.00528
F8 -0.01348 -0.00726 -0.00119
F9 -0.00345 0.00268 0.00407
F10 -0.00064 0.00413 -0.00389
F11 0.00028 0.00099 -0.00340
F12 -0.00082 -0.00207 -0.00329
F13 -0.00084 0.00134 -0.00006
F14 -0.00049 0.00096 -0.00145
F15 0.00458 0.00240 0.00079
F16 0.00018 -0.00072 -0.00292
F17 0.00133 -0.00087 -0.00431
F18 0.00139 -0.00016 -0.00147
F19 0.00162 0.00003 -0.00105
F20 -0.00123 0.00047 -0.00203
F21 0.00156 0.00013 0.00150
F22 -0.00254 -0.00128 -0.00200
F23 -0.00012 -0.00027 -0.00139
F24 -0.01943 0.00863 0.01782
F25 -0.02753 0.00347 -0.02261
F26 0.00310 -0.00290 -0.00354
F27 -0.00027 -0.00294 0.00213
F28 0.00388 -0.01007 -0.01169
F29 0.10892 0.07358 0.14116
F30 0.00174 -0.00284 -0.01791
F31 -0.00502 -0.01495 0.00824
F32 -0.00027 -0.00017 0.00250
F33 -0.00113 0.00225 -0.00262
F34 0.00378 -0.00277 -0.00605
F35 0.00011 0.00018 -0.00133
F36 -0.00002 -0.00057 -0.00199
F37 -0.00035 0.00188 -0.00275
F38 0.01911 -0.02426 -0.02005
F39 0.00327 -0.00167 0.01276
F40 0.00793 0.00359 0.00257
F41 0.00139 -0.00221 -0.00282
F42 -0.00009 0.00024 -0.00129
F43 -0.00196 -0.00164 -0.00155
F44 -0.00033 -0.00150 0.00124
F45 -0.00364 -0.00171 -0.00334
F46 0.00039 -0.00066 0.00001
Zr1 -0.00113 -0.00104 0.00693
Zr2 0.00006 0.00254 0.00815
In1 -0.00042 0.00776 -0.01268
In2 0.00177 0.00057 0.00547
In3 0.00176 -0.00743 -0.00038
In4 -0.06707 -0.01965 -0.05951
In5 -0.00061 0.00034 0.00665
In6 -0.00359 0.00447 0.00941
Ta1 0.00718 0.01161 -0.01448
Ta2 -0.00275 -0.00140 0.00690
Ta3 -0.00763 -0.01817 -0.04541
Ta4 -0.00359 -0.00517 0.00954

F30 moved by 0.01500 0.00000 -0.00001
F1 0.00173 -0.00510 0.00384
F2 -0.00176 0.00037 0.00355
F3 -0.00008 0.00030 0.00107
F4 -0.00105 -0.00050 0.00158
F5 0.00034 -0.00024 -0.00131
F6 0.00698 0.00260 0.00413
F7 -0.00285 0.00679 -0.00661
F8 -0.01478 -0.00792 -0.00261
F9 -0.00368 0.00256 0.00542
F10 -0.00046 0.00148 -0.00094
F11 -0.00041 -0.00097 0.00008
F12 0.00022 -0.00165 -0.00153
F13 -0.00111 0.00151 0.00102
F14 -0.00058 0.00001 0.00006
F15 0.00471 0.00196 0.00051
F16 0.00127 -0.00133 -0.00545
F17 0.00014 -0.00009 -0.00201
F18 -0.00012 -0.00009 0.00131
F19 0.00143 -0.00040 -0.00021
F20 0.00002 0.00016 0.00020
F21 0.00136 0.00016 0.00178
F22 -0.00158 -0.00065 -0.00027
F23 -0.00075 0.00006 0.00079
F24 -0.00581 0.00166 0.00389
F25 -0.00604 -0.00746 -0.01090
F26 -0.00013 -0.00127 -0.00118
F27 -0.00064 0.00090 -0.00010
F28 0.00064 0.00107 0.00024
F29 -0.00231 -0.00125 -0.00146
F30 -0.05920 -0.02021 -0.04439
F31 -0.00319 0.00624 -0.01808
F32 -0.00073 0.00506 0.00658
F33 -0.00124 0.00166 -0.00067
F34 0.00222 -0.00174 -0.00290
F35 0.00050 -0.00058 0.00054
F36 -0.00046 -0.00031 -0.00014
F37 -0.00029 0.00066 -0.00063
F38 0.03331 0.01406 0.02518
F39 0.00071 -0.00104 0.00229
F40 0.00868 0.00315 0.00405
F41 0.00043 -0.00059 -0.00045
F42 0.00099 0.00107 0.00084
F43 -0.00056 0.00006 0.00129
F44 0.00649 -0.00617 0.00833
F45 -0.00192 -0.00076 -0.00060
F46 -0.00021 -0.00024 0.00227
Zr1 -0.00022 -0.00003 -0.00228
Zr2 -0.00060 0.00093 0.00060
In1 0.00014 0.00157 0.00005
In2 0.00224 0.00122 -0.00029
In3 0.00041 0.00153 -0.00262
In4 0.00202 -0.00346 -0.00251
In5 -0.00024 -0.00065 -0.00058
In6 0.00065 -0.00150 0.00109
Ta1 0.00807 0.00233 -0.00157
Ta2 -0.00026 -0.00458 -0.00068
Ta3 0.03410 0.00932 0.03294
Ta4 -0.00651 0.00031 -0.00251

F30 moved by -0.01500 0.00000 0.00001
F1 0.00153 -0.00573 0.00419
F2 -0.00123 0.00010 0.00334
F3 -0.00005 0.00051 0.00094
F4 -0.00079 0.00000 0.00053
F5 -0.00058 0.00058 -0.00063
F6 0.00592 0.00160 0.00364
F7 -0.00426 0.00995 -0.00751
F8 -0.01445 -0.00781 -0.00246
F9 -0.00550 0.00244 0.00766
F10 -0.00073 0.00223 -0.00163
F11 -0.00036 -0.00077 -0.00040
F12 0.00005 -0.00170 -0.00183
F13 -0.00108 0.00152 0.00081
F14 -0.00058 0.00016 -0.00021
F15 0.00564 0.00473 0.00277
F16 0.00074 -0.00108 -0.00471
F17 0.00054 -0.00028 -0.00244
F18 0.00011 -0.00016 0.00087
F19 0.00147 -0.00020 -0.00049
F20 -0.00014 0.00013 -0.00029
F21 0.00186 -0.00021 0.00199
F22 -0.00170 -0.00079 -0.00062
F23 -0.00065 0.00002 0.00044
F24 0.00472 -0.00163 -0.00294
F25 0.00307 0.01544 0.00801
F26 -0.00070 -0.00207 -0.00193
F27 -0.00062 0.00061 0.00008
F28 0.00086 0.00072 -0.00001
F29 0.00015 0.00338 0.00051
F30 0.06002 0.01689 0.03556
F31 0.00206 -0.01029 0.01497
F32 -0.00108 -0.00319 0.00169
F33 -0.00100 0.00163 -0.00105
F34 0.00232 -0.00172 -0.00330
F35 0.00043 -0.00047 0.00023
F36 -0.00037 -0.00038 -0.00043
F37 -0.00029 0.00087 -0.00096
F38 -0.02507 -0.01128 -0.03063
F39 0.00060 0.00068 0.00085
F40 0.00846 0.00344 0.00385
F41 0.00060 -0.00079 -0.00080
F42 0.00080 0.00091 0.00048
F43 -0.00073 -0.00010 0.00098
F44 -0.00617 -0.00058 -0.00072
F45 -0.00264 -0.00086 -0.00115
F46 -0.00010 -0.00032 0.00196
Zr1 -0.00029 -0.00001 -0.00075
Zr2 -0.00056 0.00095 0.00183
In1 -0.00154 0.00163 -0.00309
In2 0.00219 0.00107 0.00064
In3 0.00057 0.00057 -0.00146
In4 0.00047 0.00143 0.00054
In5 -0.00052 -0.00050 0.00063
In6 0.00069 -0.00080 0.00206
Ta1 0.00978 0.00075 -0.00157
Ta2 -0.00579 -0.00363 0.00187
Ta3 -0.03502 -0.01308 -0.02799
Ta4 -0.00106 -0.00452 -0.00191

F30 moved by 0.00078 0.01498 -0.00002
F1 0.00098 -0.00178 0.00253
F2 -0.00126 0.00015 0.00241
F3 0.00006 0.00007 0.00179
F4 -0.00097 -0.00098 0.00244
F5 0.00052 -0.00055 -0.00150
F6 0.00666 0.00290 0.00350
F7 -0.00544 0.01280 -0.00942
F8 -0.01381 -0.00650 -0.00294
F9 -0.00322 0.00239 0.00424
F10 -0.00066 0.00248 -0.00166
F11 -0.00049 -0.00134 0.00072
F12 0.00042 -0.00144 -0.00122
F13 -0.00123 0.00162 0.00135
F14 -0.00059 -0.00018 0.00056
F15 0.00536 0.00567 0.00371
F16 0.00101 -0.00018 -0.00567
F17 -0.00076 0.00105 -0.00022
F18 -0.00044 0.00008 0.00192
F19 0.00139 -0.00061 0.00019
F20 0.00024 0.00027 0.00084
F21 0.00097 0.00186 0.00134
F22 -0.00036 0.00051 0.00118
F23 -0.00088 0.00039 0.00124
F24 -0.00524 0.00148 0.00430
F25 -0.01235 0.03502 0.01972
F26 0.00003 -0.00086 -0.00052
F27 -0.00067 0.00106 -0.00018
F28 0.00042 0.00155 0.00084
F29 -0.00045 0.00235 0.00058
F30 -0.02182 -0.10882 -0.12055
F31 0.00500 0.00121 -0.02976
F32 0.00108 0.01019 0.01034
F33 -0.00098 0.00054 0.00089
F34 0.00268 -0.00234 -0.00354
F35 0.00066 -0.00079 0.00120
F36 -0.00051 -0.00032 0.00027
F37 -0.00028 0.00048 -0.00041
F38 0.01820 -0.00335 0.00382
F39 0.00300 -0.01042 0.00795
F40 0.00771 0.00299 0.00296
F41 0.00025 -0.00037 -0.00004
F42 0.00115 0.00102 0.00118
F43 -0.00035 0.00026 0.00170
F44 -0.00043 -0.00572 0.00341
F45 -0.00279 -0.00149 -0.00122
F46 -0.00037 -0.00043 0.00299
Zr1 -0.00004 0.00027 -0.00461
Zr2 -0.00063 0.00062 -0.00086
In1 0.00176 0.00366 0.00171
In2 0.00240 -0.00006 -0.00210
In3 0.00000 0.00196 -0.00420
In4 0.00165 -0.00428 -0.00489
In5 -0.00025 0.00098 -0.00197
In6 0.00073 -0.00203 -0.00030
Ta1 0.00945 -0.00806 0.00408
Ta2 -0.00219 -0.01186 -0.00826
Ta3 0.00962 0.07539 0.10582
Ta4 -0.00394 0.00150 0.00234

F30 moved by -0.00078 -0.01498 0.00002
F1 0.00228 -0.00903 0.00548
F2 -0.00173 0.00032 0.00447
F3 -0.00019 0.00074 0.00021
F4 -0.00088 0.00047 -0.00033
F5 -0.00076 0.00089 -0.00046
F6 0.00623 0.00130 0.00427
F7 -0.00170 0.00397 -0.00472
F8 -0.01543 -0.00922 -0.00213
F9 -0.00598 0.00263 0.00884
F10 -0.00053 0.00128 -0.00093
F11 -0.00028 -0.00040 -0.00103
F12 -0.00015 -0.00191 -0.00215
F13 -0.00096 0.00142 0.00047
F14 -0.00056 0.00035 -0.00071
F15 0.00497 0.00103 -0.00040
F16 0.00100 -0.00223 -0.00448
F17 0.00143 -0.00142 -0.00421
F18 0.00044 -0.00033 0.00026
F19 0.00150 0.00002 -0.00091
F20 -0.00037 0.00002 -0.00094
F21 0.00224 -0.00190 0.00243
F22 -0.00290 -0.00194 -0.00204
F23 -0.00052 -0.00030 -0.00001
F24 0.00411 -0.00144 -0.00327
F25 0.01013 -0.02816 -0.02347
F26 -0.00086 -0.00248 -0.00259
F27 -0.00058 0.00045 0.00015
F28 0.00108 0.00025 -0.00061
F29 -0.00171 -0.00020 -0.00150
F30 0.02149 0.10533 0.11601
F31 -0.00573 -0.00536 0.02633
F32 -0.00271 -0.00802 -0.00188
F33 -0.00126 0.00273 -0.00259
F34 0.00187 -0.00112 -0.00269
F35 0.00027 -0.00026 -0.00044
F36 -0.00033 -0.00037 -0.00083
F37 -0.00031 0.00106 -0.00120
F38 -0.00899 0.00676 -0.00821
F39 -0.00181 0.01022 -0.00494
F40 0.00944 0.00362 0.00495
F41 0.00079 -0.00101 -0.00122
F42 0.00064 0.00095 0.00013
F43 -0.00094 -0.00029 0.00057
F44 0.00049 -0.00087 0.00393
F45 -0.00178 -0.00014 -0.00056
F46 0.00007 -0.00014 0.00123
Zr1 -0.00047 -0.00029 0.00160
Zr2 -0.00053 0.00124 0.00332
In1 -0.00318 -0.00049 -0.00475
In2 0.00202 0.00233 0.00244
In3 0.00099 0.00015 0.00014
In4 0.00083 0.00220 0.00290
In5 -0.00051 -0.00210 0.00205
In6 0.00062 -0.00027 0.00345
Ta1 0.00842 0.01111 -0.00721
Ta2 -0.00384 0.00363 0.00934
Ta3 -0.01126 -0.07890 -0.10491
Ta4 -0.00363 -0.00589 -0.00663

F30 moved by 0.00244 0.00237 0.01461
F1 0.00129 0.00039 0.00046
F2 0.00028 -0.00188 0.00056
F3 0.00084 0.00006 0.00415
F4 -0.00105 -0.00206 0.00527
F5 -0.00109 -0.00038 0.00199
F6 0.00410 0.00007 0.00134
F7 -0.00478 0.01157 -0.01107
F8 -0.01464 -0.00705 -0.00430
F9 -0.00408 -0.00007 0.00347
F10 -0.00049 -0.00120 0.00157
F11 -0.00078 -0.00260 0.00320
F12 0.00143 -0.00121 0.00063
F13 -0.00147 0.00158 0.00286
F14 -0.00053 -0.00067 0.00203
F15 0.00618 0.00892 0.00453
F16 0.00255 -0.00149 -0.00971
F17 -0.00131 0.00163 0.00107
F18 -0.00183 0.00093 0.00441
F19 0.00109 -0.00217 0.00277
F20 0.00135 0.00110 0.00376
F21 0.00043 0.00305 -0.00007
F22 0.00034 0.00110 0.00206
F23 -0.00147 0.00051 0.00341
F24 -0.01266 0.00413 0.00895
F25 -0.01349 0.02990 -0.00777
F26 0.00081 0.00042 0.00146
F27 -0.00075 -0.00009 0.00131
F28 -0.00024 0.00275 0.00287
F29 0.01129 0.01652 0.00907
F30 -0.05024 -0.12953 -0.38395
F31 -0.01342 -0.02668 0.01977
F32 0.00075 0.00996 0.00728
F33 -0.00117 0.00204 0.00214
F34 0.00141 -0.00178 -0.00049
F35 0.00103 -0.00112 0.00282
F36 -0.00107 0.00017 0.00207
F37 -0.00017 -0.00141 0.00216
F38 0.03973 0.00704 0.00115
F39 0.00411 -0.01157 0.01062
F40 0.00800 0.00125 0.00307
F41 -0.00078 0.00047 0.00218
F42 0.00230 0.00206 0.00334
F43 0.00076 0.00104 0.00386
F44 0.00685 -0.01187 0.00998
F45 -0.00197 -0.00135 0.00211
F46 -0.00108 0.00034 0.00544
Zr1 0.00062 -0.00079 -0.01373
Zr2 -0.00092 0.00150 -0.00944
In1 0.00001 0.01157 -0.00725
In2 0.00290 0.00081 -0.00738
In3 -0.00046 0.00232 -0.01186
In4 -0.00109 -0.00956 -0.01042
In5 -0.00018 -0.00056 -0.01080
In6 0.00101 -0.00250 -0.00650
Ta1 0.01023 -0.00452 0.01619
Ta2 -0.00407 -0.02181 -0.00863
Ta3 0.03011 0.10537 0.34369
Ta4 -0.00449 0.01538 -0.00768

F30 moved by -0.00244 -0.00237 -0.01461
F1 0.00196 -0.01136 0.00767
F2 -0.00330 0.00237 0.00639
F3 -0.00097 0.00077 -0.00217
F4 -0.00079 0.00160 -0.00323
F5 0.00084 0.00075 -0.00394
F6 0.00882 0.00414 0.00647
F7 -0.00226 0.00499 -0.00296
F8 -0.01461 -0.00870 -0.00074
F9 -0.00509 0.00510 0.00958
F10 -0.00070 0.00496 -0.00419
F11 0.00002 0.00088 -0.00355
F12 -0.00118 -0.00215 -0.00402
F13 -0.00072 0.00146 -0.00105
F14 -0.00062 0.00085 -0.00220
F15 0.00411 -0.00221 -0.00126
F16 -0.00055 -0.00093 -0.00041
F17 0.00202 -0.00202 -0.00556
F18 0.00184 -0.00119 -0.00227
F19 0.00181 0.00160 -0.00351
F20 -0.00149 -0.00082 -0.00390
F21 0.00279 -0.00311 0.00383
F22 -0.00363 -0.00255 -0.00298
F23 0.00007 -0.00043 -0.00222
F24 0.01199 -0.00417 -0.00814
F25 0.01102 -0.02222 0.00541
F26 -0.00165 -0.00380 -0.00460
F27 -0.00050 0.00159 -0.00132
F28 0.00176 -0.00099 -0.00269
F29 -0.01398 -0.01502 -0.01032
F30 0.05344 0.13797 0.40729
F31 0.01289 0.02318 -0.02304
F32 -0.00246 -0.00806 0.00088
F33 -0.00107 0.00128 -0.00389
F34 0.00316 -0.00169 -0.00577
F35 -0.00010 0.00008 -0.00209
F36 0.00024 -0.00086 -0.00266
F37 -0.00042 0.00296 -0.00379
F38 -0.03149 -0.00382 -0.00532
F39 -0.00294 0.01165 -0.00773
F40 0.00915 0.00536 0.00482
F41 0.00183 -0.00186 -0.00346
F42 -0.00052 -0.00010 -0.00206
F43 -0.00207 -0.00109 -0.00162
F44 -0.00659 0.00524 -0.00260
F45 -0.00262 -0.00029 -0.00390
F46 0.00079 -0.00090 -0.00125
Zr1 -0.00114 0.00075 0.01084
Zr2 -0.00024 0.00037 0.01200
In1 -0.00146 -0.00852 0.00414
In2 0.00152 0.00148 0.00782
In3 0.00145 -0.00026 0.00788
In4 0.00368 0.00766 0.00856
In5 -0.00058 -0.00056 0.01094
In6 0.00033 0.00024 0.00974
Ta1 0.00759 0.00786 -0.01963
Ta2 -0.00200 0.01363 0.01000
Ta3 -0.03426 -0.12133 -0.37174
Ta4 -0.00309 -0.01976 0.00352

F31 moved by 0.01500 0.00000 -0.00001
F1 0.00204 -0.00354 0.00349
F2 0.00022 -0.00134 0.00274
F3 0.00011 -0.00021 0.00189
F4 -0.00006 -0.00034 0.00210
F5 0.00217 -0.00082 -0.00770
F6 0.01015 0.01557 0.00377
F7 -0.00041 0.00761 -0.00724
F8 -0.01368 -0.00682 -0.00253
F9 -0.00432 0.00263 0.00603
F10 -0.00063 0.00237 -0.00171
F11 -0.00042 -0.00081 -0.00019
F12 0.00006 -0.00166 -0.00182
F13 -0.00106 0.00151 0.00084
F14 -0.00060 0.00004 -0.00011
F15 0.00500 0.00297 0.00160
F16 0.00096 -0.00058 -0.00439
F17 0.00014 -0.00002 -0.00193
F18 0.00001 -0.00019 0.00111
F19 0.00157 0.00003 -0.00089
F20 -0.00029 -0.00016 -0.00036
F21 0.00156 0.00014 0.00203
F22 -0.00151 -0.00059 -0.00025
F23 -0.00066 0.00008 0.00047
F24 -0.00282 -0.01128 -0.00400
F25 -0.01044 0.00984 -0.00537
F26 -0.00062 -0.00170 -0.00173
F27 -0.00093 0.00163 -0.00094
F28 0.00059 0.00140 0.00045
F29 0.00208 0.00413 0.00320
F30 -0.00232 0.00411 -0.01756
F31 -0.11525 -0.09148 -0.02568
F32 -0.00166 0.00111 0.00567
F33 -0.00110 0.00122 -0.00066
F34 0.00249 -0.00191 -0.00353
F35 0.00046 -0.00057 0.00038
F36 -0.00037 -0.00039 -0.00035
F37 -0.00030 0.00097 -0.00103
F38 0.01223 0.00136 -0.00362
F39 0.03298 0.01987 0.03857
F40 0.00832 0.00342 0.00355
F41 0.00061 -0.00066 -0.00080
F42 0.00082 0.00089 0.00054
F43 -0.00071 -0.00001 0.00101
F44 -0.00008 -0.00332 0.00336
F45 -0.00247 -0.00096 -0.00128
F46 -0.00012 -0.00039 0.00201
Zr1 -0.00018 0.00024 -0.00121
Zr2 -0.00067 0.00067 0.00193
In1 0.01659 -0.00349 0.01747
In2 0.00221 0.00088 0.00033
In3 -0.00140 0.00260 -0.00138
In4 -0.00218 -0.00181 -0.00192
In5 -0.00037 -0.00019 0.00058
In6 0.00095 -0.00196 0.00190
Ta1 0.00183 -0.00452 -0.00367
Ta2 -0.00200 -0.00381 -0.00109
Ta3 0.06710 0.06081 -0.00204
Ta4 -0.00360 -0.00257 -0.00006

F31 moved by -0.01500 0.00000 0.00001
F1 0.00122 -0.00730 0.00454
F2 -0.00320 0.00181 0.00414
F3 -0.00024 0.00104 0.00010
F4 -0.00179 -0.00016 -0.00002
F5 -0.00247 0.00118 0.00571
F6 0.00262 -0.01133 0.00397
F7 -0.00669 0.00919 -0.00683
F8 -0.01555 -0.00892 -0.00253
F9 -0.00488 0.00239 0.00707
F10 -0.00057 0.00137 -0.00088
F11 -0.00035 -0.00093 -0.00014
F12 0.00021 -0.00169 -0.00155
F13 -0.00113 0.00153 0.00098
F14 -0.00055 0.00013 -0.00005
F15 0.00535 0.00368 0.00165
F16 0.00104 -0.00183 -0.00575
F17 0.00055 -0.00036 -0.00253
F18 -0.00001 -0.00006 0.00105
F19 0.00133 -0.00062 0.00017
F20 0.00015 0.00045 0.00024
F21 0.00167 -0.00020 0.00174
F22 -0.00178 -0.00086 -0.00064
F23 -0.00074 0.00000 0.00074
F24 0.00163 0.01146 0.00500
F25 0.00787 -0.00202 0.00257
F26 -0.00021 -0.00164 -0.00138
F27 -0.00033 -0.00013 0.00092
F28 0.00092 0.00039 -0.00025
F29 -0.00440 -0.00217 -0.00423
F30 0.00292 -0.00691 0.01039
F31 0.11558 0.09104 0.02360
F32 -0.00014 0.00067 0.00257
F33 -0.00115 0.00207 -0.00107
F34 0.00206 -0.00154 -0.00269
F35 0.00047 -0.00048 0.00037
F36 -0.00046 -0.00030 -0.00023
F37 -0.00028 0.00057 -0.00058
F38 -0.00301 0.00175 -0.00080
F39 -0.03249 -0.02080 -0.03681
F40 0.00884 0.00318 0.00436
F41 0.00043 -0.00072 -0.00046
F42 0.00096 0.00108 0.00076
F43 -0.00058 -0.00003 0.00124
F44 0.00018 -0.00329 0.00401
F45 -0.00210 -0.00066 -0.00049
F46 -0.00018 -0.00018 0.00220
Zr1 -0.00033 -0.00027 -0.00176
Zr2 -0.00049 0.00120 0.00055
In1 -0.01775 0.00676 -0.02070
In2 0.00222 0.00141 0.00004
In3 0.00240 -0.00052 -0.00266
In4 0.00474 -0.00021 -0.00001
In5 -0.00039 -0.00095 -0.00047
In6 0.00039 -0.00032 0.00129
Ta1 0.01600 0.00756 0.00049
Ta2 -0.00406 -0.00432 0.00230
Ta3 -0.06947 -0.06839 0.00504
Ta4 -0.00396 -0.00179 -0.00432

F31 moved by 0.00078 0.01498 -0.00002
F1 0.00188 0.00518 0.00025
F2 -0.00636 0.00538 0.00470
F3 -0.00119 -0.00149 -0.00055
F4 -0.00113 -0.00330 0.00440
F5 0.00644 -0.00559 -0.00948
F6 0.03001 0.04153 0.00541
F7 -0.00463 0.00997 -0.00490
F8 -0.01149 -0.00363 -0.00197
F9 -0.00388 0.00329 0.00506
F10 -0.00068 0.00384 -0.00291
F11 -0.00039 -0.00082 0.00003
F12 -0.00020 -0.00167 -0.00232
F13 -0.00101 0.00155 0.00030
F14 -0.00068 -0.00011 -0.00029
F15 0.00464 0.00209 0.00168
F16 -0.00054 0.00173 -0.00108
F17 0.00000 0.00004 -0.00173
F18 0.00030 -0.00074 0.00070
F19 0.00164 0.00054 -0.00199
F20 -0.00047 -0.00081 -0.00074
F21 0.00183 -0.00020 0.00294
F22 -0.00143 -0.00055 -0.00008
F23 -0.00052 0.00014 -0.00007
F24 -0.01356 0.02645 0.02246
F25 -0.01096 0.01508 -0.00694
F26 0.00093 0.00144 0.00094
F27 -0.00078 0.00524 -0.00434
F28 -0.00003 0.00336 0.00133
F29 0.00585 0.00925 0.01051
F30 0.00827 0.00184 -0.03145
F31 -0.09444 -0.20011 0.00894
F32 -0.00198 0.00056 0.00751
F33 -0.00098 0.00036 -0.00046
F34 0.00310 -0.00224 -0.00469
F35 0.00043 -0.00068 0.00022
F36 -0.00027 -0.00052 -0.00056
F37 -0.00034 0.00164 -0.00176
F38 0.01931 -0.00457 -0.00399
F39 0.01739 -0.01805 0.02663
F40 0.00828 0.00404 0.00309
F41 0.00082 -0.00036 -0.00126
F42 0.00063 0.00063 0.00018
F43 -0.00096 0.00014 0.00050
F44 -0.00036 -0.00188 0.00169
F45 -0.00299 -0.00122 -0.00232
F46 0.00000 -0.00065 0.00162
Zr1 -0.00031 0.00125 -0.00016
Zr2 -0.00060 -0.00029 0.00448
In1 0.00489 0.01374 0.01062
In2 0.00206 0.00046 0.00132
In3 -0.00060 0.00680 0.00095
In4 0.00204 -0.01197 -0.00997
In5 -0.00040 0.00052 0.00231
In6 0.00091 -0.00649 0.00246
Ta1 -0.00163 -0.02270 -0.01461
Ta2 -0.00148 -0.00120 -0.00386
Ta3 0.04921 0.13013 -0.02421
Ta4 -0.00360 -0.00635 0.00551

F31 moved by -0.00078 -0.01498 0.00002
F1 0.00139 -0.01606 0.00780
F2 0.00333 -0.00491 0.00216
F3 0.00108 0.00230 0.00258
F4 -0.00070 0.00288 -0.00234
F5 -0.00674 0.00592 0.00768
F6 -0.01645 -0.03592 0.00210
F7 -0.00244 0.00661 -0.00917
F8 -0.01774 -0.01211 -0.00310
F9 -0.00532 0.00174 0.00807
F10 -0.00051 -0.00012 0.00034
F11 -0.00038 -0.00090 -0.00036
F12 0.00046 -0.00169 -0.00104
F13 -0.00118 0.00149 0.00153
F14 -0.00048 0.00028 0.00014
F15 0.00571 0.00457 0.00157
F16 0.00255 -0.00416 -0.00905
F17 0.00070 -0.00043 -0.00273
F18 -0.00031 0.00050 0.00148
F19 0.00125 -0.00116 0.00130
F20 0.00035 0.00111 0.00065
F21 0.00140 0.00012 0.00084
F22 -0.00185 -0.00091 -0.00082
F23 -0.00088 -0.00006 0.00129
F24 0.01291 -0.02717 -0.02220
F25 0.00846 -0.00739 0.00415
F26 -0.00178 -0.00481 -0.00410
F27 -0.00047 -0.00378 0.00431
F28 0.00155 -0.00159 -0.00115
F29 -0.00829 -0.00744 -0.01179
F30 -0.00796 -0.00445 0.02486
F31 0.09993 0.20554 -0.01282
F32 0.00021 0.00121 0.00070
F33 -0.00127 0.00294 -0.00127
F34 0.00144 -0.00121 -0.00151
F35 0.00050 -0.00037 0.00054
F36 -0.00057 -0.00016 -0.00001
F37 -0.00025 -0.00011 0.00016
F38 -0.01077 0.00808 -0.00037
F39 -0.01594 0.01850 -0.02357
F40 0.00887 0.00257 0.00483
F41 0.00022 -0.00103 -0.00001
F42 0.00116 0.00135 0.00112
F43 -0.00034 -0.00019 0.00175
F44 0.00045 -0.00473 0.00570
F45 -0.00157 -0.00039 0.00056
F46 -0.00031 0.00009 0.00260
Zr1 -0.00021 -0.00131 -0.00284
Zr2 -0.00056 0.00220 -0.00203
In1 -0.00666 -0.00985 -0.01481
In2 0.00236 0.00184 -0.00096
In3 0.00160 -0.00477 -0.00509
In4 0.00049 0.00993 0.00819
In5 -0.00036 -0.00167 -0.00223
In6 0.00043 0.00423 0.00076
Ta1 0.01936 0.02606 0.01131
Ta2 -0.00462 -0.00692 0.00511
Ta3 -0.05727 -0.14630 0.02916
Ta4 -0.00397 0.00199 -0.00997

F31 moved by 0.00244 0.00237 0.01461
F1 0.00136 -0.00400 0.00212
F2 0.00268 -0.00396 -0.00114
F3 0.00043 0.00007 0.00302
F4 -0.00065 0.00175 0.00127
F5 -0.00639 0.00164 0.00844
F6 0.00295 -0.00045 -0.00323
F7 -0.00501 0.01284 -0.00913
F8 -0.01510 -0.00803 -0.00339
F9 -0.00487 0.00221 0.00692
F10 -0.00060 0.00089 -0.00004
F11 -0.00048 -0.00111 0.00066
F12 0.00072 -0.00148 -0.00060
F13 -0.00126 0.00143 0.00195
F14 -0.00052 -0.00025 0.00096
F15 0.00542 0.00384 0.00230
F16 0.00173 -0.00133 -0.00680
F17 -0.00068 0.00067 -0.00026
F18 -0.00091 0.00062 0.00265
F19 0.00125 -0.00180 0.00181
F20 0.00080 0.00109 0.00199
F21 0.00139 0.00057 0.00197
F22 -0.00071 0.00003 0.00098
F23 -0.00106 0.00029 0.00196
F24 -0.00422 0.01703 0.00218
F25 -0.00233 0.00389 -0.00234
F26 -0.00015 -0.00130 -0.00146
F27 -0.00067 -0.00125 0.00075
F28 0.00093 0.00069 -0.00031
F29 -0.00450 -0.00174 -0.00644
F30 -0.01523 -0.02691 0.01849
F31 -0.05659 -0.03690 -0.12421
F32 -0.00207 0.00274 0.00849
F33 -0.00110 0.00083 0.00066
F34 0.00166 -0.00142 -0.00179
F35 0.00070 -0.00087 0.00152
F36 -0.00069 -0.00005 0.00062
F37 -0.00024 -0.00014 0.00039
F38 0.00569 0.00118 -0.00450
F39 0.04643 0.02838 0.02118
F40 0.00870 0.00305 0.00426
F41 0.00011 -0.00057 0.00024
F42 0.00146 0.00146 0.00170
F43 -0.00023 0.00012 0.00198
F44 0.00036 -0.00493 0.00493
F45 -0.00176 -0.00057 0.00028
F46 -0.00052 -0.00009 0.00343
Zr1 0.00003 -0.00095 -0.00668
Zr2 -0.00058 0.00202 -0.00364
In1 0.00967 -0.00536 0.03513
In2 0.00255 0.00095 -0.00368
In3 0.00065 -0.00104 -0.00898
In4 0.00281 -0.00449 0.00220
In5 -0.00019 -0.00051 -0.00382
In6 0.00047 -0.00009 -0.00002
Ta1 0.00951 -0.00242 0.01065
Ta2 -0.00183 -0.00763 -0.00659
Ta3 0.02462 0.03060 0.04755
Ta4 -0.00394 0.00073 -0.00659

F31 moved by -0.00244 -0.00237 -0.01461
F1 0.00189 -0.00682 0.00592
F2 -0.00575 0.00450 0.00809
F3 -0.00056 0.00075 -0.00104
F4 -0.00119 -0.00228 0.00084
F5 0.00636 -0.00135 -0.01068
F6 0.00995 0.00458 0.01108
F7 -0.00207 0.00387 -0.00496
F8 -0.01412 -0.00768 -0.00166
F9 -0.00432 0.00281 0.00616
F10 -0.00060 0.00287 -0.00256
F11 -0.00029 -0.00063 -0.00099
F12 -0.00046 -0.00187 -0.00279
F13 -0.00093 0.00161 -0.00014
F14 -0.00064 0.00042 -0.00112
F15 0.00492 0.00280 0.00094
F16 0.00027 -0.00106 -0.00332
F17 0.00137 -0.00105 -0.00420
F18 0.00092 -0.00088 -0.00050
F19 0.00164 0.00123 -0.00256
F20 -0.00094 -0.00082 -0.00212
F21 0.00184 -0.00063 0.00180
F22 -0.00258 -0.00147 -0.00188
F23 -0.00034 -0.00021 -0.00076
F24 0.00325 -0.01727 -0.00113
F25 -0.00052 0.00410 -0.00065
F26 -0.00068 -0.00204 -0.00164
F27 -0.00059 0.00278 -0.00079
F28 0.00057 0.00111 0.00053
F29 0.00225 0.00374 0.00552
F30 0.01518 0.02339 -0.02508
F31 0.05795 0.03201 0.12346
F32 0.00027 -0.00092 -0.00013
F33 -0.00115 0.00244 -0.00239
F34 0.00290 -0.00204 -0.00445
F35 0.00023 -0.00018 -0.00078
F36 -0.00013 -0.00064 -0.00120
F37 -0.00034 0.00169 -0.00201
F38 0.00355 0.00199 0.00004
F39 -0.04688 -0.02949 -0.01864
F40 0.00845 0.00356 0.00363
F41 0.00093 -0.00081 -0.00151
F42 0.00032 0.00050 -0.00041
F43 -0.00107 -0.00015 0.00027
F44 -0.00027 -0.00167 0.00242
F45 -0.00281 -0.00105 -0.00207
F46 0.00022 -0.00048 0.00077
Zr1 -0.00054 0.00093 0.00374
Zr2 -0.00058 -0.00017 0.00616
In1 -0.01186 0.01029 -0.04081
In2 0.00187 0.00133 0.00408
In3 0.00032 0.00319 0.00501
In4 -0.00027 0.00244 -0.00422
In5 -0.00057 -0.00062 0.00395
In6 0.00088 -0.00223 0.00321
Ta1 0.00832 0.00542 -0.01394
Ta2 -0.00420 -0.00052 0.00779
Ta3 -0.02574 -0.03422 -0.04458
Ta4 -0.00362 -0.00511 0.00231

F32 moved by 0.01500 0.00000 -0.00001
F1 0.00164 -0.00381 0.00259
F2 -0.00076 -0.00008 0.00185
F3 -0.00049 0.00012 -0.00017
F4 -0.00088 0.00016 0.00011
F5 0.00032 -0.00019 -0.00219
F6 0.00610 0.00209 0.00250
F7 0.00079 0.01060 -0.01012
F8 -0.01349 -0.00700 -0.00195
F9 -0.00463 0.00210 0.00755
F10 0.00003 -0.00132 0.00058
F11 -0.00023 -0.00009 -0.00131
F12 -0.00061 -0.00260 -0.00289
F13 -0.00074 0.00122 0.00014
F14 -0.00023 0.00132 -0.00212
F15 0.02721 0.00853 -0.00213
F16 0.00369 0.00319 -0.00818
F17 0.01998 -0.01267 -0.02267
F18 0.00056 -0.00043 -0.00003
F19 0.00153 0.00017 -0.00148
F20 -0.00052 -0.00012 -0.00140
F21 0.00976 -0.01679 0.00229
F22 -0.00785 0.00228 0.00782
F23 -0.00074 -0.00043 -0.00007
F24 -0.00010 -0.00043 -0.00022
F25 -0.00121 0.00355 -0.00119
F26 -0.00078 -0.00187 -0.00245
F27 -0.00060 0.00135 -0.00116
F28 0.00107 0.00076 -0.00077
F29 -0.00137 0.00069 -0.00108
F30 0.00040 0.00047 -0.00225
F31 -0.00121 -0.00307 -0.00245
F32 -0.17221 0.07162 0.19384
F33 -0.00526 0.00764 -0.00341
F34 0.00168 -0.00132 -0.00206
F35 0.00042 0.00008 -0.00052
F36 -0.00041 -0.00021 -0.00086
F37 -0.00035 0.00087 -0.00107
F38 0.00475 0.00129 -0.00233
F39 0.00037 -0.00025 0.00074
F40 0.00868 0.00312 0.00465
F41 0.00098 -0.00113 -0.00165
F42 0.00080 0.00121 0.00029
F43 -0.00118 -0.00048 0.00014
F44 0.00086 -0.00657 0.00562
F45 -0.00158 -0.00041 0.00006
F46 0.00001 0.00058 0.00131
Zr1 -0.00096 -0.00170 0.00256
Zr2 -0.00018 0.00215 0.00482
In1 -0.00071 0.00199 0.00237
In2 -0.00342 0.00423 0.00388
In3 0.00079 0.00125 0.00134
In4 0.00114 -0.00128 0.00149
In5 -0.00038 -0.00309 0.00091
In6 0.00059 -0.00140 0.00460
Ta1 0.00340 -0.00484 0.00527
Ta2 0.13082 -0.06479 -0.17301
Ta3 -0.00020 0.00104 0.00243
Ta4 -0.00511 0.00269 -0.00856

F32 moved by -0.01500 0.00000 0.00001
F1 0.00162 -0.00704 0.00545
F2 -0.00224 0.00056 0.00504
F3 0.00036 0.00069 0.00216
F4 -0.00096 -0.00065 0.00198
F5 -0.00056 0.00054 0.00023
F6 0.00679 0.00212 0.00527
F7 -0.00774 0.00614 -0.00412
F8 -0.01573 -0.00873 -0.00310
F9 -0.00456 0.00292 0.00555
F10 -0.00123 0.00506 -0.00317
F11 -0.00054 -0.00164 0.00097
F12 0.00088 -0.00076 -0.00048
F13 -0.00145 0.00182 0.00168
F14 -0.00092 -0.00116 0.00196
F15 -0.01704 -0.00193 0.00574
F16 -0.00170 -0.00554 -0.00199
F17 -0.01950 0.01233 0.01825
F18 -0.00056 0.00018 0.00219
F19 0.00136 -0.00076 0.00076
F20 0.00039 0.00041 0.00129
F21 -0.00655 0.01700 0.00152
F22 0.00457 -0.00374 -0.00878
F23 -0.00066 0.00051 0.00129
F24 -0.00095 0.00046 0.00118
F25 -0.00149 0.00435 -0.00170
F26 -0.00006 -0.00148 -0.00068
F27 -0.00066 0.00016 0.00113
F28 0.00044 0.00102 0.00097
F29 -0.00095 0.00126 0.00004
F30 0.00006 -0.00330 -0.00487
F31 0.00031 -0.00095 -0.00064
F32 0.17319 -0.07334 -0.19482
F33 0.00308 -0.00435 0.00155
F34 0.00286 -0.00213 -0.00416
F35 0.00051 -0.00114 0.00126
F36 -0.00042 -0.00048 0.00029
F37 -0.00023 0.00067 -0.00054
F38 0.00434 0.00195 -0.00211
F39 0.00089 0.00002 0.00231
F40 0.00847 0.00349 0.00326
F41 0.00006 -0.00025 0.00038
F42 0.00098 0.00076 0.00100
F43 -0.00011 0.00044 0.00211
F44 -0.00078 -0.00006 0.00175
F45 -0.00298 -0.00120 -0.00184
F46 -0.00031 -0.00115 0.00290
Zr1 0.00044 0.00167 -0.00552
Zr2 -0.00098 -0.00028 -0.00233
In1 -0.00071 0.00115 -0.00539
In2 0.00785 -0.00194 -0.00351
In3 0.00020 0.00084 -0.00537
In4 0.00139 -0.00074 -0.00342
In5 -0.00039 0.00193 -0.00079
In6 0.00076 -0.00089 -0.00140
Ta1 0.01442 0.00789 -0.00844
Ta2 -0.13945 0.05989 0.18330
Ta3 -0.00136 -0.00558 0.00018
Ta4 -0.00245 -0.00706 0.00420

F32 moved by 0.00078 0.01498 -0.00002
F1 0.00156 -0.00475 0.00340
F2 -0.00097 -0.00050 0.00276
F3 0.00008 0.00035 0.00146
F4 -0.00093 -0.00039 0.00151
F5 -0.00033 0.00013 -0.00045
F6 0.00579 0.00134 0.00336
F7 -0.00310 0.00602 -0.00673
F8 -0.01491 -0.00811 -0.00319
F9 -0.00493 0.00367 0.00663
F10 -0.00087 0.00483 -0.00256
F11 -0.00043 -0.00102 0.00010
F12 0.00051 -0.00124 -0.00105
F13 -0.00126 0.00159 0.00139
F14 -0.00066 -0.00067 0.00063
F15 0.00368 -0.00525 -0.00584
F16 0.00526 0.00297 -0.01102
F17 -0.00282 0.00650 0.00271
F18 -0.00015 -0.00012 0.00148
F19 0.00140 -0.00060 0.00015
F20 0.00007 0.00017 0.00039
F21 -0.01307 0.01063 0.00953
F22 0.00161 0.00270 0.01078
F23 -0.00098 0.00084 0.00170
F24 -0.00137 0.00066 0.00141
F25 -0.00195 0.00558 -0.00149
F26 -0.00028 -0.00141 -0.00124
F27 -0.00064 0.00058 0.00019
F28 0.00066 0.00110 0.00036
F29 -0.00055 0.00198 0.00026
F30 0.00425 0.00739 0.00349
F31 -0.00027 -0.00240 0.00027
F32 0.06227 -0.07548 -0.08887
F33 0.00295 -0.00108 -0.00942
F34 0.00222 -0.00115 -0.00345
F35 0.00049 -0.00188 0.00137
F36 -0.00029 -0.00045 -0.00035
F37 -0.00029 0.00131 -0.00100
F38 0.00505 0.00193 -0.00172
F39 0.00104 -0.00078 0.00257
F40 0.00925 0.00450 0.00393
F41 0.00031 -0.00042 -0.00024
F42 0.00065 0.00079 0.00035
F43 -0.00040 0.00025 0.00151
F44 -0.00099 0.00106 0.00184
F45 -0.00220 -0.00026 -0.00121
F46 0.00032 -0.00081 0.00174
Zr1 -0.00031 0.00148 -0.00240
Zr2 -0.00057 -0.00012 -0.00068
In1 -0.00078 0.00326 -0.00300
In2 0.00232 -0.00005 -0.00432
In3 0.00040 0.00128 -0.00342
In4 0.00118 -0.00230 -0.00194
In5 -0.00091 -0.00151 0.00195
In6 0.00069 -0.00141 0.00070
Ta1 0.00793 0.00667 0.00386
Ta2 -0.06013 0.05011 0.08690
Ta3 -0.00143 -0.00643 -0.00594
Ta4 -0.00316 -0.01110 0.00088

F32 moved by -0.00078 -0.01498 0.00002
F1 0.00170 -0.00611 0.00464
F2 -0.00203 0.00098 0.00414
F3 -0.00021 0.00046 0.00052
F4 -0.00091 -0.00009 0.00056
F5 0.00009 0.00021 -0.00153
F6 0.00712 0.00287 0.00442
F7 -0.00400 0.01068 -0.00735
F8 -0.01432 -0.00763 -0.00186
F9 -0.00427 0.00135 0.00648
F10 -0.00032 -0.00115 0.00001
F11 -0.00034 -0.00070 -0.00045
F12 -0.00026 -0.00213 -0.00234
F13 -0.00093 0.00144 0.00042
F14 -0.00049 0.00087 -0.00083
F15 0.00669 0.01200 0.00906
F16 -0.00312 -0.00514 0.00075
F17 0.00383 -0.00708 -0.00761
F18 0.00016 -0.00013 0.00066
F19 0.00149 0.00002 -0.00089
F20 -0.00021 0.00011 -0.00053
F21 0.01585 -0.01046 -0.00553
F22 -0.00488 -0.00415 -0.01149
F23 -0.00042 -0.00077 -0.00050
F24 0.00035 -0.00064 -0.00047
F25 -0.00074 0.00229 -0.00140
F26 -0.00056 -0.00195 -0.00190
F27 -0.00062 0.00093 -0.00023
F28 0.00085 0.00068 -0.00017
F29 -0.00178 -0.00004 -0.00132
F30 -0.00401 -0.01058 -0.01086
F31 -0.00063 -0.00161 -0.00340
F32 -0.06386 0.07903 0.09741
F33 -0.00521 0.00442 0.00780
F34 0.00232 -0.00230 -0.00275
F35 0.00044 0.00085 -0.00064
F36 -0.00054 -0.00023 -0.00023
F37 -0.00030 0.00022 -0.00061
F38 0.00401 0.00131 -0.00273
F39 0.00021 0.00057 0.00045
F40 0.00790 0.00210 0.00398
F41 0.00074 -0.00097 -0.00104
F42 0.00114 0.00119 0.00095
F43 -0.00090 -0.00030 0.00073
F44 0.00112 -0.00777 0.00557
F45 -0.00236 -0.00136 -0.00055
F46 -0.00062 0.00027 0.00247
Zr1 -0.00021 -0.00154 -0.00051
Zr2 -0.00059 0.00202 0.00322
In1 -0.00063 -0.00015 0.00002
In2 0.00201 0.00240 0.00477
In3 0.00059 0.00080 -0.00056
In4 0.00136 0.00030 0.00006
In5 0.00015 0.00034 -0.00185
In6 0.00065 -0.00088 0.00253
Ta1 0.00990 -0.00353 -0.00710
Ta2 0.05409 -0.06010 -0.08580
Ta3 -0.00010 0.00197 0.00874
Ta4 -0.00441 0.00683 -0.00534

F32 moved by 0.00244 0.00237 0.01461
F1 0.00177 -0.00811 0.00633
F2 -0.00247 0.00057 0.00588
F3 0.00085 0.00096 0.00349
F4 -0.00100 -0.00109 0.00310
F5 -0.00110 0.00089 0.00164
F6 0.00658 0.00178 0.00637
F7 -0.00497 0.00424 -0.00383
F8 -0.01543 -0.00919 -0.00300
F9 -0.00367 0.00243 0.00382
F10 -0.00087 0.00684 -0.00449
F11 -0.00072 -0.00249 0.00231
F12 0.00136 -0.00030 0.00030
F13 -0.00176 0.00211 0.00263
F14 -0.00093 -0.00159 0.00304
F15 -0.00522 -0.00743 -0.00952
F16 -0.00132 -0.00557 -0.00532
F17 -0.01410 0.01361 0.02318
F18 -0.00127 0.00058 0.00356
F19 0.00121 -0.00137 0.00201
F20 0.00094 0.00081 0.00276
F21 -0.00272 0.00946 -0.01375
F22 0.00562 0.01102 0.01408
F23 -0.00131 0.00189 0.00313
F24 -0.00179 0.00124 0.00224
F25 -0.00214 0.00562 -0.00192
F26 0.00035 -0.00117 0.00034
F27 -0.00068 -0.00053 0.00236
F28 0.00009 0.00122 0.00194
F29 -0.00045 0.00191 0.00089
F30 0.00326 0.00608 -0.00036
F31 0.00096 0.00096 0.00208
F32 0.17791 -0.10388 -0.27692
F33 -0.00322 -0.01035 0.01149
F34 0.00364 -0.00298 -0.00524
F35 0.00111 -0.00221 0.00336
F36 -0.00052 -0.00052 0.00104
F37 -0.00025 0.00039 -0.00004
F38 0.00508 0.00230 -0.00202
F39 0.00146 -0.00022 0.00355
F40 0.00807 0.00349 0.00243
F41 -0.00049 0.00023 0.00152
F42 0.00139 0.00062 0.00177
F43 0.00048 0.00091 0.00321
F44 -0.00063 -0.00030 0.00079
F45 -0.00364 -0.00181 -0.00284
F46 -0.00089 -0.00142 0.00381
Zr1 0.00036 0.00260 -0.01051
Zr2 -0.00077 -0.00121 -0.00660
In1 -0.00077 0.00139 -0.01009
In2 0.00512 -0.00496 -0.00929
In3 -0.00007 0.00062 -0.00919
In4 0.00144 -0.00101 -0.00620
In5 0.00040 0.00551 -0.00292
In6 0.00084 -0.00062 -0.00479
Ta1 0.01347 0.01420 -0.00955
Ta2 -0.16288 0.08239 0.26211
Ta3 -0.00264 -0.01119 -0.00457
Ta4 -0.00306 -0.00734 0.01041

F32 moved by -0.00244 -0.00237 -0.01461
F1 0.00148 -0.00275 0.00173
F2 -0.00054 -0.00008 0.00103
F3 -0.00098 -0.00014 -0.00151
F4 -0.00084 0.00060 -0.00102
F5 0.00086 -0.00055 -0.00361
F6 0.00635 0.00245 0.00139
F7 -0.00209 0.01249 -0.01029
F8 -0.01380 -0.00653 -0.00205
F9 -0.00553 0.00259 0.00929
F10 -0.00032 -0.00307 0.00187
F11 -0.00005 0.00076 -0.00265
F12 -0.00110 -0.00305 -0.00368
F13 -0.00043 0.00093 -0.00081
F14 -0.00023 0.00176 -0.00319
F15 0.01549 0.01386 0.01252
F16 0.00330 0.00319 -0.00470
F17 0.01475 -0.01385 -0.02729
F18 0.00128 -0.00083 -0.00141
F19 0.00168 0.00079 -0.00274
F20 -0.00108 -0.00053 -0.00289
F21 0.00610 -0.00958 0.01725
F22 -0.00875 -0.01215 -0.01461
F23 -0.00009 -0.00180 -0.00193
F24 0.00076 -0.00122 -0.00128
F25 -0.00055 0.00225 -0.00097
F26 -0.00118 -0.00218 -0.00346
F27 -0.00057 0.00204 -0.00240
F28 0.00141 0.00056 -0.00174
F29 -0.00188 0.00004 -0.00194
F30 -0.00286 -0.00902 -0.00675
F31 -0.00189 -0.00507 -0.00529
F32 -0.16725 0.10051 0.27340
F33 0.00093 0.01344 -0.01305
F34 0.00091 -0.00047 -0.00100
F35 -0.00019 0.00115 -0.00262
F36 -0.00031 -0.00017 -0.00162
F37 -0.00034 0.00116 -0.00158
F38 0.00399 0.00094 -0.00242
F39 -0.00021 -0.00002 -0.00051
F40 0.00908 0.00312 0.00548
F41 0.00154 -0.00161 -0.00280
F42 0.00039 0.00134 -0.00049
F43 -0.00178 -0.00095 -0.00096
F44 0.00071 -0.00625 0.00656
F45 -0.00093 0.00019 0.00105
F46 0.00059 0.00085 0.00038
Zr1 -0.00088 -0.00262 0.00759
Zr2 -0.00039 0.00306 0.00912
In1 -0.00063 0.00173 0.00712
In2 -0.00069 0.00724 0.00968
In3 0.00106 0.00148 0.00518
In4 0.00109 -0.00099 0.00429
In5 -0.00117 -0.00664 0.00308
In6 0.00051 -0.00167 0.00800
Ta1 0.00435 -0.01122 0.00622
Ta2 0.14428 -0.08520 -0.24946
Ta3 0.00113 0.00677 0.00720
Ta4 -0.00449 0.00291 -0.01472

F33 moved by 0.01500 0.00000 -0.00001
F1 0.00167 -0.00575 0.00429
F2 -0.00164 0.00035 0.00375
F3 -0.00001 0.00045 0.00114
F4 -0.00094 -0.00029 0.00114
F5 -0.00016 0.00022 -0.00087
F6 0.00663 0.00221 0.00411
F7 -0.00336 0.00805 -0.00648
F8 -0.01457 -0.00794 -0.00231
F9 -0.00395 0.00180 0.00592
F10 0.00000 0.00086 -0.00098
F11 -0.00031 -0.00087 0.00010
F12 0.00013 -0.00181 -0.00178
F13 -0.00121 0.00180 0.00116
F14 0.00002 -0.00008 -0.00033
F15 0.02012 -0.00662 0.01667
F16 0.00108 -0.00127 -0.00488
F17 0.00382 -0.00651 -0.00477
F18 0.00005 -0.00021 0.00144
F19 0.00140 -0.00038 -0.00024
F20 -0.00011 0.00011 -0.00004
F21 0.00805 -0.00440 0.00395
F22 -0.00273 0.00805 -0.00298
F23 -0.00097 0.00019 0.00080
F24 -0.00052 0.00003 0.00049
F25 -0.00139 0.00396 -0.00152
F26 -0.00037 -0.00166 -0.00145
F27 -0.00063 0.00068 0.00014
F28 0.00071 0.00090 0.00022
F29 -0.00118 0.00094 -0.00051
F30 0.00010 -0.00127 -0.00364
F31 -0.00042 -0.00187 -0.00155
F32 -0.00510 0.00519 0.00199
F33 -0.08037 0.02759 -0.01579
F34 0.00267 -0.00585 -0.00301
F35 0.00384 0.00278 0.00613
F36 -0.00059 -0.00028 -0.00094
F37 -0.00046 0.00085 -0.00065
F38 0.00459 0.00167 -0.00228
F39 0.00063 -0.00007 0.00155
F40 0.00848 0.00297 0.00366
F41 0.00046 -0.00063 -0.00051
F42 0.00231 0.00084 0.00293
F43 -0.00060 0.00003 0.00127
F44 0.00155 -0.00621 0.00286
F45 -0.00025 0.00120 0.00013
F46 0.01436 -0.00039 -0.00921
Zr1 -0.00411 0.00087 -0.00063
Zr2 -0.00024 0.00088 0.00086
In1 -0.00066 0.00137 -0.00192
In2 -0.00120 0.00019 0.00050
In3 0.00058 0.00104 -0.00238
In4 0.00128 -0.00086 -0.00122
In5 0.01610 0.01947 -0.02272
In6 0.00066 -0.00110 0.00118
Ta1 0.00840 0.00215 -0.00308
Ta2 0.02687 -0.04346 0.03003
Ta3 -0.00074 -0.00254 0.00151
Ta4 -0.00779 0.00263 -0.00125

F33 moved by -0.01500 0.00000 0.00001
F1 0.00158 -0.00512 0.00376
F2 -0.00137 0.00014 0.00316
F3 -0.00012 0.00037 0.00086
F4 -0.00091 -0.00020 0.00095
F5 -0.00008 0.00013 -0.00109
F6 0.00628 0.00201 0.00369
F7 -0.00374 0.00865 -0.00762
F8 -0.01466 -0.00779 -0.00273
F9 -0.00524 0.00320 0.00716
F10 -0.00120 0.00287 -0.00161
F11 -0.00046 -0.00086 -0.00043
F12 0.00013 -0.00155 -0.00160
F13 -0.00098 0.00125 0.00066
F14 -0.00117 0.00027 0.00017
F15 -0.01018 0.01359 -0.01398
F16 0.00092 -0.00114 -0.00524
F17 -0.00311 0.00620 0.00028
F18 -0.00006 -0.00004 0.00073
F19 0.00150 -0.00021 -0.00049
F20 -0.00002 0.00017 -0.00007
F21 -0.00475 0.00409 -0.00006
F22 -0.00061 -0.00941 0.00207
F23 -0.00043 -0.00011 0.00041
F24 -0.00052 0.00000 0.00047
F25 -0.00130 0.00393 -0.00138
F26 -0.00046 -0.00169 -0.00167
F27 -0.00062 0.00082 -0.00016
F28 0.00080 0.00088 -0.00001
F29 -0.00115 0.00101 -0.00053
F30 0.00034 -0.00156 -0.00353
F31 -0.00047 -0.00215 -0.00155
F32 0.00324 -0.00342 0.00627
F33 0.07782 -0.02438 0.01388
F34 0.00184 0.00237 -0.00321
F35 -0.00294 -0.00376 -0.00531
F36 -0.00023 -0.00042 0.00038
F37 -0.00013 0.00069 -0.00096
F38 0.00449 0.00157 -0.00216
F39 0.00063 -0.00015 0.00149
F40 0.00866 0.00362 0.00424
F41 0.00058 -0.00075 -0.00076
F42 -0.00056 0.00111 -0.00161
F43 -0.00070 -0.00007 0.00099
F44 -0.00145 -0.00047 0.00448
F45 -0.00433 -0.00286 -0.00192
F46 -0.01498 -0.00020 0.01380
Zr1 0.00360 -0.00091 -0.00240
Zr2 -0.00091 0.00099 0.00164
In1 -0.00075 0.00175 -0.00111
In2 0.00561 0.00208 -0.00009
In3 0.00040 0.00104 -0.00166
In4 0.00125 -0.00115 -0.00071
In5 -0.01647 -0.02084 0.02310
In6 0.00069 -0.00118 0.00200
Ta1 0.00944 0.00096 -0.00021
Ta2 -0.03217 0.03549 -0.02887
Ta3 -0.00080 -0.00196 0.00117
Ta4 0.00022 -0.00688 -0.00308

F33 moved by 0.00078 0.01498 -0.00002
F1 0.00132 -0.00286 0.00165
F2 -0.00031 -0.00080 0.00088
F3 -0.00056 -0.00009 -0.00028
F4 -0.00086 0.00017 -0.00023
F5 0.00037 -0.00039 -0.00236
F6 0.00520 0.00134 0.00182
F7 -0.00401 0.00922 -0.00927
F8 -0.01522 -0.00744 -0.00415
F9 -0.00794 0.00682 0.01153
F10 -0.00125 0.01076 -0.00277
F11 -0.00027 0.00050 -0.00318
F12 0.00127 0.00011 -0.00016
F13 -0.00172 0.00199 0.00159
F14 -0.00115 -0.00418 0.00259
F15 -0.00786 -0.00722 -0.00165
F16 0.00202 -0.00078 -0.00800
F17 -0.01337 0.01138 0.01048
F18 0.00141 -0.00182 -0.00045
F19 0.00164 0.00005 -0.00108
F20 -0.00109 -0.00125 -0.00216
F21 -0.01213 0.03376 -0.01363
F22 0.01168 0.02069 0.00500
F23 -0.00168 0.00309 0.00358
F24 -0.00012 -0.00033 -0.00025
F25 -0.00126 0.00407 -0.00130
F26 -0.00099 -0.00185 -0.00298
F27 -0.00058 0.00166 -0.00156
F28 0.00124 0.00085 -0.00124
F29 -0.00130 0.00100 -0.00113
F30 0.00023 -0.00251 -0.00302
F31 -0.00087 -0.00327 -0.00210
F32 0.00493 -0.00207 -0.00875
F33 0.02272 -0.17724 0.10829
F34 -0.01121 0.01843 0.00526
F35 0.00465 -0.00515 0.00904
F36 0.00202 -0.00211 -0.00408
F37 -0.00014 0.00713 -0.00465
F38 0.00450 0.00131 -0.00212
F39 0.00044 -0.00033 0.00077
F40 0.01175 0.00754 0.00634
F41 0.00073 -0.00012 -0.00156
F42 -0.00753 -0.00213 -0.00946
F43 -0.00073 0.00064 0.00027
F44 -0.00174 -0.00131 0.00703
F45 0.00650 0.00821 0.00557
F46 0.01185 -0.00990 -0.00526
Zr1 -0.00145 0.01519 0.00827
Zr2 -0.00035 -0.00664 0.00185
In1 -0.00103 0.00295 0.00294
In2 0.00330 -0.00405 -0.01592
In3 0.00088 0.00270 0.00153
In4 0.00116 -0.00199 0.00274
In5 0.00691 0.01780 -0.01345
In6 0.00057 -0.00300 0.00630
Ta1 0.01000 -0.00107 0.01049
Ta2 -0.02004 0.08989 -0.06591
Ta3 -0.00052 0.00006 0.00188
Ta4 -0.00003 -0.02738 -0.02354

F33 moved by -0.00078 -0.01498 0.00002
F1 0.00193 -0.00799 0.00638
F2 -0.00268 0.00127 0.00600
F3 0.00042 0.00090 0.00226
F4 -0.00098 -0.00065 0.00230
F5 -0.00060 0.00074 0.00038
F6 0.00770 0.00286 0.00595
F7 -0.00309 0.00747 -0.00483
F8 -0.01403 -0.00829 -0.00092
F9 -0.00125 -0.00179 0.00155
F10 0.00005 -0.00702 0.00020
F11 -0.00049 -0.00221 0.00282
F12 -0.00100 -0.00347 -0.00320
F13 -0.00046 0.00102 0.00023
F14 -0.00002 0.00431 -0.00275
F15 0.01820 0.01349 0.00506
F16 -0.00001 -0.00164 -0.00216
F17 0.01383 -0.01159 -0.01477
F18 -0.00140 0.00156 0.00258
F19 0.00126 -0.00065 0.00035
F20 0.00095 0.00152 0.00202
F21 0.01517 -0.03306 0.01718
F22 -0.01458 -0.02149 -0.00590
F23 0.00027 -0.00301 -0.00234
F24 -0.00091 0.00036 0.00120
F25 -0.00144 0.00383 -0.00160
F26 0.00015 -0.00150 -0.00015
F27 -0.00068 -0.00014 0.00152
F28 0.00028 0.00093 0.00143
F29 -0.00103 0.00095 0.00008
F30 0.00022 -0.00032 -0.00413
F31 -0.00003 -0.00075 -0.00100
F32 -0.00659 0.00363 0.01689
F33 -0.02116 0.17499 -0.10625
F34 0.01601 -0.02232 -0.01149
F35 -0.00377 0.00400 -0.00830
F36 -0.00287 0.00144 0.00348
F37 -0.00045 -0.00556 0.00304
F38 0.00458 0.00193 -0.00232
F39 0.00081 0.00011 0.00226
F40 0.00540 -0.00093 0.00156
F41 0.00031 -0.00126 0.00029
F42 0.00941 0.00416 0.01082
F43 -0.00056 -0.00068 0.00198
F44 0.00184 -0.00523 0.00030
F45 -0.01116 -0.00991 -0.00737
F46 -0.01207 0.00951 0.00929
Zr1 0.00094 -0.01525 -0.01103
Zr2 -0.00082 0.00854 0.00060
In1 -0.00038 0.00019 -0.00592
In2 0.00116 0.00649 0.01614
In3 0.00011 -0.00059 -0.00551
In4 0.00137 -0.00002 -0.00462
In5 -0.00882 -0.02123 0.01623
In6 0.00077 0.00069 -0.00308
Ta1 0.00786 0.00422 -0.01364
Ta2 0.01094 -0.09089 0.06080
Ta3 -0.00102 -0.00459 0.00082
Ta4 -0.00757 0.02291 0.01929

F33 moved by 0.00244 0.00237 0.01461
F1 0.00187 -0.00758 0.00629
F2 -0.00260 0.00112 0.00596
F3 0.00064 0.00100 0.00289
F4 -0.00101 -0.00106 0.00300
F5 -0.00081 0.00079 0.00095
F6 0.00756 0.00269 0.00585
F7 -0.00305 0.00695 -0.00493
F8 -0.01416 -0.00813 -0.00125
F9 -0.00298 0.00092 0.00380
F10 -0.00039 0.00130 -0.00333
F11 -0.00069 -0.00300 0.00337
F12 -0.00033 -0.00198 -0.00258
F13 -0.00143 0.00254 0.00123
F14 0.00066 0.00304 -0.00078
F15 0.02369 -0.00417 0.00913
F16 0.00019 -0.00157 -0.00291
F17 0.00308 -0.00020 -0.01345
F18 -0.00174 0.00138 0.00384
F19 0.00130 -0.00042 0.00066
F20 0.00119 0.00148 0.00280
F21 0.01080 -0.01764 0.01517
F22 -0.00806 -0.00366 -0.01078
F23 -0.00032 -0.00057 -0.00130
F24 -0.00153 0.00063 0.00208
F25 -0.00140 0.00411 -0.00103
F26 0.00030 -0.00133 0.00023
F27 -0.00068 -0.00017 0.00173
F28 0.00015 0.00108 0.00176
F29 -0.00048 0.00166 0.00091
F30 0.00039 0.00012 -0.00079
F31 -0.00031 -0.00180 -0.00021
F32 -0.00300 -0.00701 0.01561
F33 -0.02374 0.08212 -0.11539
F34 0.00834 -0.00892 -0.01108
F35 0.00808 0.01100 0.00849
F36 -0.00182 0.00006 0.00249
F37 -0.00033 -0.00271 0.00052
F38 0.00452 0.00195 -0.00165
F39 0.00095 -0.00058 0.00321
F40 0.00718 0.00195 0.00240
F41 0.00022 -0.00089 0.00041
F42 0.00760 0.00054 0.00911
F43 -0.00040 -0.00020 0.00211
F44 -0.00117 0.00080 0.00179
F45 -0.00587 -0.00419 -0.00643
F46 -0.01267 0.00190 0.00675
Zr1 -0.00183 -0.00661 -0.01433
Zr2 -0.00027 0.00315 0.00037
In1 -0.00031 0.00096 -0.00724
In2 0.00041 -0.00304 0.01076
In3 0.00009 -0.00065 -0.00774
In4 0.00130 -0.00061 -0.00612
In5 -0.00924 -0.01198 0.02718
In6 0.00077 0.00066 -0.00383
Ta1 0.00807 0.00440 -0.01195
Ta2 0.00891 -0.03596 0.05768
Ta3 -0.00094 -0.00484 -0.00535
Ta4 -0.00468 0.00119 0.01393

F33 moved by -0.00244 -0.00237 -0.01461
F1 0.00138 -0.00329 0.00177
F2 -0.00040 -0.00064 0.00095
F3 -0.00077 -0.00019 -0.00090
F4 -0.00083 0.00057 -0.00091
F5 0.00057 -0.00044 -0.00290
F6 0.00535 0.00152 0.00193
F7 -0.00404 0.00976 -0.00917
F8 -0.01507 -0.00760 -0.00381
F9 -0.00621 0.00409 0.00930
F10 -0.00081 0.00244 0.00073
F11 -0.00008 0.00126 -0.00368
F12 0.00058 -0.00139 -0.00081
F13 -0.00077 0.00051 0.00059
F14 -0.00179 -0.00285 0.00061
F15 -0.01381 0.01102 -0.00597
F16 0.00181 -0.00083 -0.00721
F17 -0.00235 -0.00025 0.00896
F18 0.00174 -0.00163 -0.00167
F19 0.00159 -0.00017 -0.00140
F20 -0.00132 -0.00120 -0.00291
F21 -0.00761 0.01752 -0.01160
F22 0.00474 0.00207 0.00991
F23 -0.00108 0.00065 0.00248
F24 0.00049 -0.00060 -0.00112
F25 -0.00129 0.00377 -0.00186
F26 -0.00114 -0.00202 -0.00335
F27 -0.00057 0.00168 -0.00175
F28 0.00136 0.00071 -0.00155
F29 -0.00185 0.00029 -0.00195
F30 0.00005 -0.00296 -0.00637
F31 -0.00058 -0.00222 -0.00289
F32 0.00128 0.00909 -0.00770
F33 0.02278 -0.08048 0.11328
F34 -0.00379 0.00549 0.00482
F35 -0.00688 -0.01172 -0.00740
F36 0.00096 -0.00075 -0.00305
F37 -0.00026 0.00426 -0.00214
F38 0.00456 0.00129 -0.00279
F39 0.00031 0.00035 -0.00016
F40 0.00997 0.00466 0.00551
F41 0.00083 -0.00049 -0.00168
F42 -0.00567 0.00139 -0.00765
F43 -0.00090 0.00016 0.00014
F44 0.00128 -0.00742 0.00557
F45 0.00130 0.00257 0.00464
F46 0.01226 -0.00245 -0.00264
Zr1 0.00127 0.00654 0.01135
Zr2 -0.00088 -0.00127 0.00216
In1 -0.00110 0.00217 0.00421
In2 0.00400 0.00532 -0.01026
In3 0.00090 0.00272 0.00370
In4 0.00123 -0.00139 0.00419
In5 0.00785 0.00954 -0.02625
In6 0.00057 -0.00294 0.00701
Ta1 0.00978 -0.00129 0.00869
Ta2 -0.01547 0.03028 -0.05671
Ta3 -0.00060 0.00035 0.00800
Ta4 -0.00288 -0.00557 -0.01830

F34 moved by 0.01500 0.00000 -0.00001
F1 0.00158 -0.00503 0.00300
F2 -0.00100 -0.00024 0.00229
F3 -0.00047 0.00021 -0.00014
F4 -0.00087 0.00026 -0.00020
F5 0.00027 -0.00004 -0.00212
F6 0.00588 0.00174 0.00303
F7 -0.00353 0.00828 -0.00715
F8 -0.01511 -0.00851 -0.00301
F9 0.01604 -0.00634 -0.01215
F10 0.00329 -0.01481 0.00248
F11 -0.00029 -0.00015 -0.00197
F12 0.00187 -0.00074 0.00025
F13 -0.00185 0.00200 0.00105
F14 -0.00084 -0.00124 0.00060
F15 0.00608 0.00333 0.00262
F16 0.00132 -0.00203 -0.00610
F17 0.00062 -0.00134 -0.00110
F18 0.00077 -0.00089 -0.00011
F19 0.00182 0.00050 -0.00151
F20 -0.00067 -0.00054 -0.00157
F21 0.00293 -0.00354 0.00369
F22 -0.00198 -0.00190 0.00057
F23 -0.00198 0.00205 0.00213
F24 0.00023 -0.00029 -0.00093
F25 -0.00179 0.00506 -0.00275
F26 -0.00092 -0.00209 -0.00282
F27 -0.00057 0.00138 -0.00114
F28 0.00119 0.00056 -0.00109
F29 -0.00176 0.00041 -0.00188
F30 0.00017 -0.00101 -0.00454
F31 -0.00023 -0.00119 -0.00236
F32 -0.00148 0.00087 0.00562
F33 -0.00066 -0.01197 0.00748
F34 -0.12745 0.05658 0.09820
F35 0.00042 -0.00221 0.00120
F36 0.00107 -0.00181 -0.00175
F37 0.00669 0.01221 -0.01464
F38 0.00537 0.00196 -0.00329
F39 0.00051 0.00064 0.00011
F40 0.00042 0.00461 0.00779
F41 0.00122 -0.00065 -0.00217
F42 -0.00804 -0.00210 -0.00390
F43 -0.00123 0.00010 -0.00001
F44 -0.00103 0.00458 -0.00657
F45 0.05461 0.01063 0.00943
F46 0.00087 -0.00095 0.00249
Zr1 0.00018 0.00571 0.00205
Zr2 -0.00073 -0.00707 0.00461
In1 -0.00101 0.00119 0.00170
In2 0.00426 0.00566 -0.00659
In3 0.00083 0.00138 0.00125
In4 0.00138 -0.00061 0.00289
In5 0.02149 -0.02425 -0.02048
In6 0.00048 -0.00152 0.00552
Ta1 0.00937 0.00363 0.00198
Ta2 -0.00599 0.00531 -0.00868
Ta3 -0.00156 -0.00467 0.00739
Ta4 0.02978 -0.03110 -0.05866

F34 moved by -0.01500 0.00000 0.00001
F1 0.00168 -0.00584 0.00505
F2 -0.00200 0.00073 0.00462
F3 0.00033 0.00061 0.00213
F4 -0.00097 -0.00075 0.00229
F5 -0.00051 0.00038 0.00016
F6 0.00702 0.00247 0.00476
F7 -0.00356 0.00842 -0.00694
F8 -0.01413 -0.00722 -0.00204
F9 -0.02489 0.01133 0.02519
F10 -0.00453 0.01836 -0.00506
F11 -0.00049 -0.00157 0.00163
F12 -0.00162 -0.00262 -0.00363
F13 -0.00034 0.00103 0.00076
F14 -0.00031 0.00141 -0.00076
F15 0.00426 0.00332 0.00063
F16 0.00068 -0.00038 -0.00403
F17 0.00007 0.00096 -0.00336
F18 -0.00077 0.00064 0.00227
F19 0.00107 -0.00109 0.00078
F20 0.00053 0.00082 0.00145
F21 0.00030 0.00348 0.00008
F22 -0.00130 0.00046 -0.00146
F23 0.00060 -0.00195 -0.00094
F24 -0.00126 0.00032 0.00188
F25 -0.00091 0.00282 -0.00015
F26 0.00009 -0.00126 -0.00030
F27 -0.00069 0.00013 0.00112
F28 0.00032 0.00122 0.00130
F29 -0.00057 0.00153 0.00083
F30 0.00028 -0.00183 -0.00262
F31 -0.00066 -0.00283 -0.00075
F32 -0.00031 0.00091 0.00261
F33 -0.00151 0.01531 -0.00927
F34 0.13230 -0.06019 -0.10222
F35 0.00051 0.00116 -0.00045
F36 -0.00191 0.00114 0.00118
F37 -0.00737 -0.01088 0.01334
F38 0.00370 0.00128 -0.00116
F39 0.00075 -0.00086 0.00293
F40 0.01660 0.00209 0.00034
F41 -0.00018 -0.00073 0.00091
F42 0.00985 0.00395 0.00508
F43 -0.00006 -0.00014 0.00226
F44 0.00094 -0.01109 0.01394
F45 -0.05898 -0.01227 -0.01162
F46 -0.00119 0.00041 0.00176
Zr1 -0.00064 -0.00570 -0.00500
Zr2 -0.00046 0.00900 -0.00211
In1 -0.00041 0.00194 -0.00472
In2 0.00018 -0.00339 0.00698
In3 0.00016 0.00071 -0.00527
In4 0.00115 -0.00140 -0.00481
In5 -0.02437 0.02537 0.02233
In6 0.00087 -0.00078 -0.00232
Ta1 0.00848 -0.00051 -0.00523
Ta2 -0.00009 -0.01345 0.00991
Ta3 0.00002 0.00017 -0.00471
Ta4 -0.03575 0.02486 0.05041

F34 moved by 0.00078 0.01498 -0.00002
F1 0.00166 -0.00576 0.00482
F2 -0.00190 0.00070 0.00432
F3 0.00021 0.00072 0.00171
F4 -0.00097 -0.00067 0.00207
F5 -0.00039 0.00044 -0.00022
F6 0.00692 0.00247 0.00453
F7 -0.00367 0.00884 -0.00720
F8 -0.01423 -0.00729 -0.00214
F9 -0.01531 0.01203 0.01951
F10 -0.01038 0.01871 -0.00077
F11 -0.00033 -0.00235 0.00246
F12 -0.00113 -0.00178 -0.00361
F13 -0.00115 0.00220 0.00014
F14 -0.00012 0.00272 -0.00092
F15 0.00490 0.00432 0.00063
F16 0.00055 -0.00014 -0.00380
F17 -0.00068 0.00230 -0.00217
F18 -0.00112 0.00118 0.00262
F19 0.00141 0.00015 -0.00045
F20 0.00075 0.00109 0.00171
F21 -0.00007 0.00473 -0.00013
F22 -0.00028 0.00198 -0.00037
F23 0.00072 0.00214 -0.00311
F24 -0.00098 0.00014 0.00142
F25 -0.00079 0.00251 -0.00018
F26 -0.00005 -0.00153 -0.00065
F27 -0.00064 0.00043 0.00056
F28 0.00047 0.00094 0.00086
F29 -0.00077 0.00119 0.00037
F30 0.00021 -0.00201 -0.00357
F31 -0.00062 -0.00248 -0.00116
F32 -0.00052 0.00144 0.00274
F33 -0.00529 0.02175 -0.01056
F34 0.05404 -0.09280 -0.07452
F35 0.00063 0.00260 -0.00043
F36 -0.00149 0.00017 0.00132
F37 0.00044 -0.00660 0.00046
F38 0.00424 0.00130 -0.00178
F39 0.00071 -0.00053 0.00241
F40 0.00884 0.00957 0.01992
F41 0.00075 -0.00136 -0.00068
F42 0.00885 0.01215 0.01960
F43 -0.00095 -0.00070 0.00101
F44 0.00567 -0.01331 -0.00468
F45 -0.01164 -0.01370 -0.00972
F46 -0.00007 0.00075 0.00300
Zr1 -0.00282 -0.00901 -0.00815
Zr2 -0.00083 0.00411 0.00510
In1 -0.00050 0.00145 -0.00346
In2 0.00182 -0.00861 0.00601
In3 0.00027 -0.00045 -0.00446
In4 0.00121 -0.00092 -0.00375
In5 -0.02167 0.02877 0.01620
In6 0.00069 0.00054 -0.00073
Ta1 0.00889 -0.00103 -0.00457
Ta2 0.00008 -0.02039 0.00933
Ta3 -0.00068 0.00049 -0.00205
Ta4 -0.01288 0.03640 0.02515

F34 moved by -0.00078 -0.01498 0.00002
F1 0.00160 -0.00510 0.00323
F2 -0.00110 -0.00022 0.00259
F3 -0.00034 0.00009 0.00028
F4 -0.00087 0.00018 0.00002
F5 0.00014 -0.00009 -0.00173
F6 0.00598 0.00174 0.00326
F7 -0.00343 0.00786 -0.00690
F8 -0.01501 -0.00843 -0.00291
F9 0.00600 -0.00714 -0.00627
F10 0.00954 -0.01536 -0.00196
F11 -0.00044 0.00060 -0.00277
F12 0.00140 -0.00157 0.00024
F13 -0.00105 0.00084 0.00169
F14 -0.00103 -0.00254 0.00076
F15 0.00542 0.00232 0.00260
F16 0.00146 -0.00226 -0.00633
F17 0.00137 -0.00268 -0.00230
F18 0.00111 -0.00142 -0.00045
F19 0.00148 -0.00074 -0.00028
F20 -0.00088 -0.00080 -0.00182
F21 0.00328 -0.00475 0.00387
F22 -0.00301 -0.00342 -0.00054
F23 -0.00215 -0.00210 0.00436
F24 -0.00006 -0.00010 -0.00045
F25 -0.00191 0.00537 -0.00271
F26 -0.00078 -0.00182 -0.00247
F27 -0.00061 0.00107 -0.00059
F28 0.00104 0.00084 -0.00065
F29 -0.00155 0.00076 -0.00141
F30 0.00024 -0.00083 -0.00358
F31 -0.00028 -0.00155 -0.00194
F32 -0.00126 0.00033 0.00546
F33 0.00290 -0.01796 0.00864
F34 -0.04866 0.08833 0.06812
F35 0.00030 -0.00364 0.00118
F36 0.00066 -0.00087 -0.00190
F37 -0.00101 0.00816 -0.00212
F38 0.00483 0.00194 -0.00265
F39 0.00055 0.00030 0.00065
F40 0.00828 -0.00299 -0.01238
F41 0.00030 -0.00002 -0.00059
F42 -0.00696 -0.01009 -0.01792
F43 -0.00034 0.00067 0.00124
F44 -0.00561 0.00666 0.01207
F45 0.00694 0.01204 0.00796
F46 -0.00022 -0.00133 0.00123
Zr1 0.00228 0.00895 0.00514
Zr2 -0.00033 -0.00230 -0.00259
In1 -0.00091 0.00168 0.00043
In2 0.00261 0.01089 -0.00565
In3 0.00072 0.00253 0.00041
In4 0.00132 -0.00109 0.00181
In5 0.01942 -0.02911 -0.01502
In6 0.00066 -0.00281 0.00391
Ta1 0.00896 0.00414 0.00132
Ta2 -0.00610 0.01214 -0.00798
Ta3 -0.00086 -0.00498 0.00468
Ta4 0.00596 -0.04034 -0.03032

F34 moved by 0.00244 0.00237 0.01461
F1 0.00171 -0.00632 0.00596
F2 -0.00247 0.00114 0.00566
F3 0.00068 0.00081 0.00311
F4 -0.00103 -0.00117 0.00336
F5 -0.00085 0.00059 0.00115
F6 0.00750 0.00275 0.00552
F7 -0.00355 0.00832 -0.00670
F8 -0.01390 -0.00693 -0.00171
F9 -0.02093 0.01264 0.03077
F10 -0.00324 0.01405 -0.01328
F11 -0.00032 -0.00232 0.00356
F12 -0.00129 -0.00344 -0.00379
F13 -0.00040 0.00092 0.00075
F14 -0.00004 0.00245 -0.00145
F15 0.00416 0.00299 0.00013
F16 0.00018 0.00040 -0.00285
F17 0.00126 0.00019 -0.00533
F18 -0.00153 0.00154 0.00346
F19 0.00102 -0.00145 0.00147
F20 0.00115 0.00143 0.00291
F21 0.00025 0.00408 -0.00059
F22 -0.00225 -0.00004 -0.00299
F23 0.00034 -0.00253 -0.00229
F24 -0.00196 0.00062 0.00308
F25 -0.00041 0.00202 0.00099
F26 0.00054 -0.00093 0.00078
F27 -0.00072 -0.00041 0.00206
F28 -0.00008 0.00147 0.00232
F29 0.00001 0.00209 0.00195
F30 0.00041 -0.00186 -0.00104
F31 -0.00085 -0.00348 0.00003
F32 0.00009 0.00058 0.00192
F33 -0.00159 0.01076 -0.01037
F34 0.08574 -0.08091 -0.17546
F35 0.00031 0.00258 -0.00172
F36 -0.00229 0.00144 0.00128
F37 -0.00876 -0.01026 0.01103
F38 0.00335 0.00120 -0.00045
F39 0.00089 -0.00146 0.00413
F40 0.01023 0.01960 0.02193
F41 -0.00026 -0.00079 0.00156
F42 0.01085 0.02333 0.02589
F43 -0.00005 -0.00032 0.00317
F44 -0.00944 -0.01394 0.02059
F45 -0.01246 -0.01096 -0.01899
F46 0.00080 0.00089 0.00009
Zr1 -0.00433 -0.01288 -0.00843
Zr2 -0.00030 0.01113 -0.00345
In1 -0.00016 0.00223 -0.00753
In2 0.00034 -0.00229 0.01052
In3 -0.00006 0.00023 -0.00810
In4 0.00110 -0.00171 -0.00801
In5 -0.00807 0.01054 0.02130
In6 0.00081 -0.00017 -0.00588
Ta1 0.00857 -0.00156 -0.00865
Ta2 -0.00082 -0.01195 0.01418
Ta3 0.00002 0.00131 -0.01024
Ta4 -0.03791 0.03378 0.09267

F34 moved by -0.00244 -0.00237 -0.01461
F1 0.00154 -0.00455 0.00209
F2 -0.00054 -0.00066 0.00124
F3 -0.00081 0.00001 -0.00113
F4 -0.00082 0.00069 -0.00128
F5 0.00061 -0.00024 -0.00312
F6 0.00541 0.00146 0.00226
F7 -0.00354 0.00837 -0.00739
F8 -0.01534 -0.00881 -0.00335
F9 0.01193 -0.00778 -0.01823
F10 0.00200 -0.01024 0.01086
F11 -0.00045 0.00059 -0.00388
F12 0.00155 0.00008 0.00040
F13 -0.00179 0.00212 0.00106
F14 -0.00111 -0.00226 0.00127
F15 0.00619 0.00365 0.00313
F16 0.00182 -0.00282 -0.00730
F17 -0.00057 -0.00058 0.00086
F18 0.00153 -0.00178 -0.00130
F19 0.00187 0.00087 -0.00221
F20 -0.00128 -0.00115 -0.00302
F21 0.00299 -0.00418 0.00439
F22 -0.00104 -0.00142 0.00210
F23 -0.00174 0.00263 0.00345
F24 0.00092 -0.00059 -0.00213
F25 -0.00229 0.00589 -0.00389
F26 -0.00137 -0.00243 -0.00391
F27 -0.00054 0.00192 -0.00209
F28 0.00159 0.00031 -0.00212
F29 -0.00233 -0.00014 -0.00301
F30 0.00004 -0.00096 -0.00611
F31 -0.00004 -0.00053 -0.00314
F32 -0.00189 0.00120 0.00634
F33 -0.00060 -0.00763 0.00867
F34 -0.08555 0.07960 0.17396
F35 0.00061 -0.00362 0.00244
F36 0.00146 -0.00213 -0.00187
F37 0.00798 0.01169 -0.01253
F38 0.00573 0.00205 -0.00400
F39 0.00037 0.00125 -0.00110
F40 0.00679 -0.01366 -0.01469
F41 0.00131 -0.00060 -0.00285
F42 -0.00889 -0.02067 -0.02382
F43 -0.00125 0.00027 -0.00093
F44 0.00983 0.00771 -0.01365
F45 0.00786 0.00941 0.01742
F46 -0.00107 -0.00149 0.00406
Zr1 0.00374 0.01278 0.00552
Zr2 -0.00086 -0.00924 0.00603
In1 -0.00125 0.00090 0.00453
In2 0.00409 0.00454 -0.01010
In3 0.00105 0.00185 0.00409
In4 0.00143 -0.00029 0.00611
In5 0.00628 -0.01087 -0.02070
In6 0.00053 -0.00211 0.00909
Ta1 0.00928 0.00472 0.00541
Ta2 -0.00527 0.00395 -0.01308
Ta3 -0.00157 -0.00586 0.01294
Ta4 0.03545 -0.04122 -0.10180

F35 moved by 0.01500 0.00000 -0.00001
F1 0.00167 -0.00581 0.00446
F2 -0.00168 0.00038 0.00386
F3 -0.00014 0.00038 0.00106
F4 -0.00075 -0.00012 0.00113
F5 -0.00024 0.00037 -0.00052
F6 0.00664 0.00221 0.00422
F7 -0.00349 0.00816 -0.00675
F8 -0.01456 -0.00788 -0.00235
F9 -0.00462 0.00247 0.00656
F10 -0.00072 0.00173 -0.00158
F11 -0.00246 -0.00542 0.00328
F12 0.00052 -0.00065 -0.00187
F13 -0.00332 -0.00043 -0.00062
F14 0.03807 0.00839 0.01892
F15 0.00585 0.00349 0.00186
F16 0.00082 -0.00116 -0.00459
F17 0.00647 -0.00188 -0.00463
F18 -0.00322 0.00204 -0.00861
F19 0.00201 0.00047 -0.00028
F20 0.00151 0.00148 0.00284
F21 0.00203 -0.00077 0.00242
F22 -0.00447 -0.00255 0.00225
F23 -0.00129 -0.00204 -0.00032
F24 -0.00073 0.00014 0.00084
F25 -0.00131 0.00389 -0.00127
F26 -0.00013 -0.00161 -0.00102
F27 -0.00066 0.00054 0.00025
F28 0.00053 0.00088 0.00051
F29 -0.00103 0.00114 -0.00021
F30 0.00026 -0.00122 -0.00304
F31 -0.00045 -0.00204 -0.00130
F32 -0.00094 0.00092 0.00478
F33 0.00228 0.00566 0.00550
F34 0.00223 -0.00157 -0.00329
F35 -0.12487 -0.03217 -0.02614
F36 0.00429 -0.00198 -0.00170
F37 0.00001 0.00027 -0.00100
F38 0.00449 0.00165 -0.00206
F39 0.00068 -0.00020 0.00184
F40 0.00842 0.00318 0.00394
F41 0.00091 -0.00113 -0.00099
F42 -0.00430 0.00388 -0.00327
F43 -0.00102 -0.00061 0.00066
F44 -0.00007 -0.00301 0.00364
F45 -0.00266 -0.00146 -0.00169
F46 0.01724 -0.01554 -0.00423
Zr1 0.04317 -0.01470 0.02873
Zr2 -0.00311 0.00266 0.00396
In1 -0.00052 0.00146 -0.00242
In2 0.04208 0.05785 -0.00892
In3 -0.00204 0.00089 -0.00236
In4 0.00116 -0.00105 -0.00208
In5 -0.00669 -0.00599 0.00199
In6 0.00065 0.00056 0.00057
Ta1 0.00887 0.00184 -0.00338
Ta2 -0.00756 -0.00136 -0.00574
Ta3 -0.00074 -0.00250 -0.00014
Ta4 -0.00310 -0.00215 -0.00168

F35 moved by -0.01500 0.00000 0.00001
F1 0.00159 -0.00506 0.00359
F2 -0.00133 0.00010 0.00304
F3 0.00000 0.00043 0.00093
F4 -0.00109 -0.00036 0.00095
F5 0.00000 -0.00002 -0.00144
F6 0.00626 0.00200 0.00357
F7 -0.00361 0.00854 -0.00734
F8 -0.01468 -0.00785 -0.00271
F9 -0.00458 0.00255 0.00653
F10 -0.00048 0.00199 -0.00099
F11 0.00166 0.00362 -0.00356
F12 -0.00027 -0.00269 -0.00152
F13 0.00121 0.00333 0.00235
F14 -0.03804 -0.00780 -0.01829
F15 0.00449 0.00317 0.00139
F16 0.00118 -0.00125 -0.00554
F17 -0.00582 0.00152 0.00009
F18 0.00335 -0.00226 0.01068
F19 0.00090 -0.00104 -0.00044
F20 -0.00165 -0.00120 -0.00295
F21 0.00120 0.00071 0.00134
F22 0.00130 0.00108 -0.00299
F23 -0.00005 0.00211 0.00151
F24 -0.00031 -0.00011 0.00011
F25 -0.00138 0.00400 -0.00162
F26 -0.00070 -0.00175 -0.00210
F27 -0.00060 0.00096 -0.00028
F28 0.00098 0.00090 -0.00030
F29 -0.00130 0.00081 -0.00083
F30 0.00018 -0.00161 -0.00413
F31 -0.00044 -0.00198 -0.00180
F32 -0.00085 0.00086 0.00345
F33 -0.00450 -0.00242 -0.00739
F34 0.00232 -0.00190 -0.00294
F35 0.12278 0.03023 0.02531
F36 -0.00519 0.00131 0.00118
F37 -0.00059 0.00124 -0.00060
F38 0.00459 0.00159 -0.00238
F39 0.00058 -0.00002 0.00121
F40 0.00872 0.00343 0.00397
F41 0.00014 -0.00026 -0.00029
F42 0.00613 -0.00183 0.00453
F43 -0.00029 0.00056 0.00157
F44 0.00016 -0.00361 0.00373
F45 -0.00192 -0.00018 -0.00010
F46 -0.01715 0.01448 0.00828
Zr1 -0.04267 0.01342 -0.03007
Zr2 0.00188 -0.00077 -0.00145
In1 -0.00089 0.00167 -0.00059
In2 -0.03735 -0.05330 0.00877
In3 0.00300 0.00120 -0.00167
In4 0.00137 -0.00096 0.00016
In5 0.00593 0.00499 -0.00187
In6 0.00069 -0.00282 0.00262
Ta1 0.00898 0.00129 0.00013
Ta2 0.00142 -0.00686 0.00708
Ta3 -0.00080 -0.00200 0.00283
Ta4 -0.00445 -0.00218 -0.00267

F35 moved by 0.00078 0.01498 -0.00002
F1 0.00155 -0.00460 0.00319
F2 -0.00122 -0.00002 0.00283
F3 -0.00033 -0.00070 0.00091
F4 -0.00079 0.00041 -0.00059
F5 0.00013 -0.00053 -0.00158
F6 0.00615 0.00191 0.00340
F7 -0.00361 0.00852 -0.00750
F8 -0.01471 -0.00781 -0.00286
F9 -0.00481 0.00318 0.00668
F10 -0.00024 0.00696 -0.00461
F11 0.00140 0.00554 -0.00561
F12 0.00248 0.00051 0.00041
F13 -0.00756 0.01686 0.01722
F14 0.01432 -0.01916 0.01680
F15 0.00352 0.00069 0.00160
F16 0.00138 -0.00134 -0.00613
F17 0.00551 -0.00394 -0.00788
F18 0.00605 -0.00745 -0.01077
F19 0.00051 -0.00300 0.00283
F20 -0.00343 -0.00541 -0.00487
F21 0.00152 -0.00083 0.00119
F22 -0.01047 -0.00364 -0.01986
F23 -0.00807 0.01155 0.00489
F24 -0.00007 -0.00025 -0.00024
F25 -0.00145 0.00417 -0.00178
F26 -0.00076 -0.00138 -0.00243
F27 -0.00067 0.00098 0.00005
F28 0.00092 0.00147 -0.00030
F29 -0.00145 0.00077 -0.00115
F30 0.00017 -0.00167 -0.00412
F31 -0.00049 -0.00217 -0.00186
F32 -0.00029 -0.00051 0.00255
F33 0.00230 -0.00287 0.01127
F34 0.00059 0.00149 -0.00020
F35 -0.04002 -0.15949 0.03354
F36 -0.00521 0.00348 0.00180
F37 -0.00018 0.00918 -0.00308
F38 0.00465 0.00157 -0.00245
F39 0.00051 -0.00020 0.00107
F40 0.00918 0.00448 0.00396
F41 -0.00131 0.00232 0.00164
F42 0.00225 0.02676 -0.00281
F43 0.00165 0.00390 0.00353
F44 -0.00012 -0.00207 0.00366
F45 -0.00048 0.00207 0.00135
F46 -0.01630 0.00852 0.00894
Zr1 0.00209 0.03579 -0.00973
Zr2 0.00577 -0.01542 -0.00971
In1 -0.00091 0.00239 -0.00057
In2 0.04738 0.09100 -0.02417
In3 0.00035 0.00863 -0.00046
In4 0.00123 -0.00183 0.00152
In5 -0.00501 -0.01369 -0.00981
In6 0.00078 -0.00718 0.00255
Ta1 0.00889 0.00117 0.00158
Ta2 0.00139 0.01452 0.00556
Ta3 -0.00081 -0.00182 0.00351
Ta4 -0.00386 -0.01183 -0.00291

F35 moved by -0.00078 -0.01498 0.00002
F1 0.00170 -0.00626 0.00486
F2 -0.00178 0.00050 0.00407
F3 0.00019 0.00151 0.00108
F4 -0.00105 -0.00089 0.00266
F5 -0.00037 0.00088 -0.00038
F6 0.00676 0.00230 0.00438
F7 -0.00348 0.00817 -0.00659
F8 -0.01453 -0.00793 -0.00220
F9 -0.00438 0.00183 0.00641
F10 -0.00095 -0.00322 0.00202
F11 -0.00214 -0.00723 0.00525
F12 -0.00221 -0.00388 -0.00379
F13 0.00530 -0.01354 -0.01496
F14 -0.01559 0.01906 -0.01702
F15 0.00682 0.00595 0.00165
F16 0.00062 -0.00107 -0.00400
F17 -0.00474 0.00350 0.00338
F18 -0.00602 0.00732 0.01271
F19 0.00237 0.00237 -0.00354
F20 0.00332 0.00575 0.00481
F21 0.00171 0.00076 0.00259
F22 0.00713 0.00207 0.01879
F23 0.00648 -0.01123 -0.00363
F24 -0.00096 0.00028 0.00120
F25 -0.00125 0.00372 -0.00111
F26 -0.00007 -0.00196 -0.00070
F27 -0.00059 0.00052 -0.00008
F28 0.00058 0.00032 0.00051
F29 -0.00088 0.00117 0.00010
F30 0.00028 -0.00116 -0.00305
F31 -0.00040 -0.00185 -0.00124
F32 -0.00150 0.00229 0.00569
F33 -0.00459 0.00619 -0.01313
F34 0.00396 -0.00494 -0.00605
F35 0.03520 0.15278 -0.03174
F36 0.00435 -0.00417 -0.00236
F37 -0.00041 -0.00762 0.00147
F38 0.00442 0.00167 -0.00199
F39 0.00075 -0.00003 0.00197
F40 0.00796 0.00213 0.00394
F41 0.00234 -0.00369 -0.00290
F42 -0.00043 -0.02586 0.00439
F43 -0.00293 -0.00393 -0.00126
F44 0.00021 -0.00452 0.00370
F45 -0.00409 -0.00368 -0.00314
F46 0.01625 -0.00910 -0.00483
Zr1 -0.00173 -0.03684 0.00798
Zr2 -0.00685 0.01731 0.01209
In1 -0.00051 0.00074 -0.00245
In2 -0.03812 -0.08127 0.02224
In3 0.00060 -0.00649 -0.00350
In4 0.00130 -0.00019 -0.00344
In5 0.00435 0.01247 0.01001
In6 0.00056 0.00487 0.00061
Ta1 0.00896 0.00196 -0.00483
Ta2 -0.00748 -0.02262 -0.00443
Ta3 -0.00073 -0.00269 -0.00082
Ta4 -0.00371 0.00744 -0.00139

F35 moved by 0.00244 0.00237 0.01461
F1 0.00177 -0.00692 0.00576
F2 -0.00240 0.00105 0.00543
F3 0.00080 0.00154 0.00298
F4 -0.00125 -0.00188 0.00387
F5 -0.00082 0.00093 0.00079
F6 0.00735 0.00264 0.00537
F7 -0.00331 0.00762 -0.00576
F8 -0.01433 -0.00788 -0.00173
F9 -0.00467 0.00233 0.00691
F10 -0.00076 0.00015 -0.00148
F11 -0.00220 -0.00645 0.00385
F12 -0.00114 -0.00179 -0.00443
F13 -0.00372 0.01425 0.00456
F14 0.02374 0.01058 -0.00127
F15 0.00700 0.00451 0.00263
F16 0.00019 -0.00093 -0.00288
F17 0.00094 -0.00127 -0.00256
F18 -0.00978 -0.00310 0.02997
F19 0.00154 0.00190 -0.00125
F20 0.00161 0.00182 0.00285
F21 0.00292 -0.00178 0.00388
F22 0.00453 -0.00771 0.02063
F23 0.00173 -0.00391 -0.00482
F24 -0.00149 0.00048 0.00208
F25 -0.00112 0.00354 -0.00060
F26 0.00007 -0.00167 -0.00025
F27 -0.00061 0.00049 0.00090
F28 0.00034 0.00071 0.00116
F29 -0.00047 0.00155 0.00092
F30 0.00037 -0.00064 -0.00128
F31 -0.00045 -0.00219 -0.00039
F32 -0.00167 0.00170 0.00694
F33 0.00539 0.00957 0.00756
F34 0.00280 -0.00202 -0.00475
F35 -0.05032 0.00412 -0.11132
F36 0.00879 -0.00555 -0.00723
F37 -0.00022 0.00099 -0.00298
F38 0.00425 0.00172 -0.00147
F39 0.00090 -0.00067 0.00320
F40 0.00839 0.00286 0.00404
F41 0.00109 -0.00140 -0.00127
F42 -0.00340 -0.00247 -0.00709
F43 -0.00123 -0.00024 0.00046
F44 -0.00002 -0.00286 0.00377
F45 -0.00259 -0.00089 -0.00174
F46 -0.00525 0.00489 -0.00562
Zr1 0.02059 -0.01318 0.05272
Zr2 0.00128 -0.00214 0.01134
In1 -0.00045 0.00065 -0.00625
In2 0.01211 0.01215 0.01605
In3 0.00208 -0.00364 -0.00922
In4 0.00145 -0.00003 -0.00567
In5 -0.00214 -0.00584 0.01278
In6 0.00051 0.00175 -0.00085
Ta1 0.00878 0.00231 -0.00946
Ta2 -0.01320 -0.00619 -0.01262
Ta3 -0.00073 -0.00287 -0.00540
Ta4 -0.00360 -0.00068 -0.00172

F35 moved by -0.00244 -0.00237 -0.01461
F1 0.00148 -0.00394 0.00229
F2 -0.00061 -0.00057 0.00147
F3 -0.00093 -0.00071 -0.00099
F4 -0.00060 0.00138 -0.00176
F5 0.00057 -0.00058 -0.00275
F6 0.00556 0.00157 0.00242
F7 -0.00379 0.00908 -0.00833
F8 -0.01490 -0.00786 -0.00333
F9 -0.00452 0.00269 0.00620
F10 -0.00044 0.00357 -0.00108
F11 0.00140 0.00468 -0.00413
F12 0.00137 -0.00159 0.00103
F13 0.00153 -0.01096 -0.00267
F14 -0.02441 -0.01018 0.00091
F15 0.00333 0.00214 0.00062
F16 0.00181 -0.00148 -0.00725
F17 -0.00033 0.00093 -0.00185
F18 0.00937 0.00264 -0.02673
F19 0.00136 -0.00246 0.00049
F20 -0.00174 -0.00152 -0.00296
F21 0.00029 0.00173 -0.00011
F22 -0.00784 0.00664 -0.02209
F23 -0.00308 0.00391 0.00601
F24 0.00045 -0.00045 -0.00112
F25 -0.00158 0.00434 -0.00229
F26 -0.00090 -0.00169 -0.00287
F27 -0.00064 0.00102 -0.00094
F28 0.00117 0.00107 -0.00096
F29 -0.00186 0.00040 -0.00196
F30 0.00007 -0.00220 -0.00588
F31 -0.00044 -0.00182 -0.00271
F32 -0.00012 0.00008 0.00130
F33 -0.00790 -0.00658 -0.00967
F34 0.00174 -0.00144 -0.00147
F35 0.05003 -0.00283 0.11013
F36 -0.00943 0.00480 0.00656
F37 -0.00037 0.00051 0.00137
F38 0.00483 0.00152 -0.00297
F39 0.00036 0.00045 -0.00016
F40 0.00877 0.00375 0.00388
F41 -0.00003 -0.00001 -0.00003
F42 0.00516 0.00449 0.00832
F43 -0.00009 0.00018 0.00177
F44 0.00011 -0.00376 0.00360
F45 -0.00198 -0.00073 -0.00002
F46 0.00485 -0.00535 0.00986
Zr1 -0.01947 0.01108 -0.05368
Zr2 -0.00247 0.00412 -0.00872
In1 -0.00096 0.00248 0.00324
In2 -0.00797 -0.01044 -0.01572
In3 -0.00106 0.00564 0.00519
In4 0.00108 -0.00197 0.00374
In5 0.00139 0.00470 -0.01267
In6 0.00083 -0.00400 0.00406
Ta1 0.00907 0.00081 0.00622
Ta2 0.00724 -0.00199 0.01384
Ta3 -0.00081 -0.00163 0.00807
Ta4 -0.00397 -0.00365 -0.00268

F36 moved by 0.01500 0.00000 -0.00001
F1 0.00159 -0.00519 0.00372
F2 -0.00135 0.00004 0.00310
F3 -0.00024 -0.00016 0.00045
F4 -0.00083 0.00083 0.00015
F5 0.00010 -0.00030 -0.00171
F6 0.00629 0.00197 0.00364
F7 -0.00357 0.00843 -0.00721
F8 -0.01470 -0.00793 -0.00267
F9 -0.00420 0.00215 0.00577
F10 -0.00062 0.00087 -0.00097
F11 0.01524 0.00858 -0.01467
F12 -0.00070 -0.00336 -0.00179
F13 0.00003 -0.00029 0.00094
F14 -0.00472 -0.00646 0.00286
F15 0.00506 0.00350 0.00168
F16 0.00114 -0.00134 -0.00543
F17 -0.00026 -0.00008 -0.00121
F18 0.02008 0.00037 -0.00748
F19 0.00090 -0.00265 0.00105
F20 -0.00335 -0.00544 -0.00721
F21 0.00152 0.00012 0.00180
F22 -0.00119 -0.00069 0.00043
F23 -0.00001 -0.00153 0.00043
F24 -0.00027 -0.00006 0.00000
F25 -0.00145 0.00414 -0.00176
F26 -0.00092 -0.00155 -0.00210
F27 -0.00067 0.00045 0.00020
F28 0.00120 0.00115 0.00006
F29 -0.00132 0.00086 -0.00088
F30 0.00018 -0.00151 -0.00423
F31 -0.00041 -0.00186 -0.00187
F32 -0.00089 0.00102 0.00399
F33 -0.00131 0.00409 -0.00267
F34 0.00375 -0.00289 -0.00510
F35 0.00517 -0.00547 0.00962
F36 -0.17192 0.08275 -0.00933
F37 -0.00188 -0.01370 0.00024
F38 0.00465 0.00164 -0.00246
F39 0.00057 0.00008 0.00103
F40 0.00821 0.00289 0.00356
F41 -0.00095 -0.00073 0.00077
F42 0.04426 0.00764 0.00270
F43 0.00042 -0.00002 0.00253
F44 0.00002 -0.00301 0.00317
F45 -0.00354 -0.00144 -0.00237
F46 -0.00727 -0.00008 0.02335
Zr1 0.09757 -0.07275 -0.00447
Zr2 -0.00085 0.01108 -0.00366
In1 -0.00083 0.00220 -0.00039
In2 0.00219 0.00636 -0.00258
In3 0.00158 0.00256 -0.00034
In4 0.00137 -0.00158 -0.00022
In5 0.00478 -0.00125 0.01109
In6 0.00065 -0.00530 0.00158
Ta1 0.00898 0.00171 -0.00035
Ta2 -0.00252 -0.00639 0.00058
Ta3 -0.00084 -0.00245 0.00336
Ta4 -0.00392 -0.00005 0.00129

F36 moved by -0.01500 0.00000 0.00001
F1 0.00166 -0.00568 0.00434
F2 -0.00166 0.00044 0.00381
F3 0.00012 0.00099 0.00156
F4 -0.00102 -0.00134 0.00196
F5 -0.00034 0.00065 -0.00024
F6 0.00662 0.00224 0.00415
F7 -0.00352 0.00827 -0.00688
F8 -0.01454 -0.00780 -0.00239
F9 -0.00500 0.00287 0.00734
F10 -0.00058 0.00289 -0.00163
F11 -0.01639 -0.01059 0.01483
F12 0.00097 0.00003 -0.00158
F13 -0.00225 0.00338 0.00088
F14 0.00373 0.00669 -0.00308
F15 0.00528 0.00315 0.00157
F16 0.00086 -0.00107 -0.00470
F17 0.00095 -0.00031 -0.00327
F18 -0.02034 -0.00038 0.00999
F19 0.00199 0.00211 -0.00180
F20 0.00337 0.00573 0.00717
F21 0.00170 -0.00018 0.00198
F22 -0.00210 -0.00076 -0.00135
F23 -0.00141 0.00165 0.00079
F24 -0.00077 0.00010 0.00096
F25 -0.00125 0.00375 -0.00114
F26 0.00009 -0.00180 -0.00102
F27 -0.00058 0.00106 -0.00023
F28 0.00030 0.00062 0.00014
F29 -0.00100 0.00109 -0.00016
F30 0.00027 -0.00133 -0.00293
F31 -0.00049 -0.00216 -0.00123
F32 -0.00090 0.00076 0.00425
F33 -0.00095 -0.00083 0.00093
F34 0.00078 -0.00057 -0.00113
F35 -0.00433 0.00460 -0.00915
F36 0.17848 -0.08969 0.00922
F37 0.00116 0.01548 -0.00185
F38 0.00442 0.00160 -0.00197
F39 0.00069 -0.00031 0.00203
F40 0.00895 0.00372 0.00435
F41 0.00201 -0.00061 -0.00207
F42 -0.04169 -0.00595 -0.00192
F43 -0.00173 -0.00003 -0.00030
F44 0.00008 -0.00359 0.00420
F45 -0.00100 -0.00015 0.00062
F46 0.00740 -0.00061 -0.01917
Zr1 -0.10654 0.07918 0.00153
Zr2 -0.00026 -0.00943 0.00624
In1 -0.00058 0.00091 -0.00265
In2 0.00219 -0.00418 0.00303
In3 -0.00054 -0.00051 -0.00375
In4 0.00117 -0.00042 -0.00170
In5 -0.00512 -0.00004 -0.01155
In6 0.00063 0.00307 0.00164
Ta1 0.00887 0.00141 -0.00291
Ta2 -0.00352 -0.00170 0.00066
Ta3 -0.00070 -0.00205 -0.00071
Ta4 -0.00367 -0.00435 -0.00568

F36 moved by 0.00078 0.01498 -0.00002
F1 0.00163 -0.00539 0.00396
F2 -0.00162 0.00055 0.00369
F3 0.00041 0.00165 0.00216
F4 -0.00085 -0.00239 0.00287
F5 -0.00053 0.00098 0.00013
F6 0.00656 0.00229 0.00403
F7 -0.00356 0.00843 -0.00701
F8 -0.01456 -0.00777 -0.00248
F9 -0.00497 0.00286 0.00733
F10 -0.00056 0.00297 -0.00147
F11 0.00393 -0.00849 -0.00151
F12 0.00192 0.00161 -0.00090
F13 -0.00329 0.00526 0.00091
F14 -0.00372 0.01195 -0.00494
F15 0.00513 0.00313 0.00147
F16 0.00093 -0.00107 -0.00488
F17 0.00108 -0.00028 -0.00376
F18 -0.00255 0.00746 0.01127
F19 0.00225 0.00419 -0.00267
F20 -0.00234 0.00771 0.01101
F21 0.00158 0.00015 0.00170
F22 -0.00202 -0.00055 -0.00127
F23 -0.00212 0.00296 0.00153
F24 -0.00070 -0.00013 0.00084
F25 -0.00123 0.00368 -0.00118
F26 -0.00071 -0.00238 -0.00219
F27 -0.00050 0.00204 -0.00093
F28 0.00091 0.00035 -0.00074
F29 -0.00106 0.00085 -0.00031
F30 0.00026 -0.00140 -0.00310
F31 -0.00049 -0.00218 -0.00123
F32 -0.00076 0.00078 0.00393
F33 -0.00106 -0.00002 -0.00026
F34 0.00088 -0.00118 -0.00124
F35 -0.00093 0.00310 -0.00479
F36 0.07766 -0.09145 0.00186
F37 -0.00555 0.03074 0.00392
F38 0.00444 0.00155 -0.00201
F39 0.00071 -0.00038 0.00215
F40 0.00896 0.00370 0.00436
F41 0.00139 0.00220 -0.00252
F42 -0.00912 -0.00980 -0.00289
F43 -0.00113 0.00099 0.00003
F44 0.00013 -0.00377 0.00424
F45 -0.00100 -0.00041 0.00102
F46 -0.00196 -0.01097 -0.01289
Zr1 -0.05734 0.05940 -0.00170
Zr2 0.00064 -0.01814 0.00707
In1 -0.00067 -0.00003 -0.00281
In2 0.00358 -0.00680 0.00401
In3 -0.00079 -0.00420 -0.00838
In4 0.00155 0.00098 -0.00121
In5 0.00094 0.01320 -0.00443
In6 -0.00052 -0.00100 0.00646
Ta1 0.00893 0.00097 -0.00212
Ta2 -0.00338 -0.00285 0.00230
Ta3 -0.00076 -0.00163 -0.00039
Ta4 -0.00405 -0.00401 -0.00606

F36 moved by -0.00078 -0.01498 0.00002
F1 0.00163 -0.00548 0.00409
F2 -0.00138 -0.00006 0.00322
F3 -0.00054 -0.00084 -0.00017
F4 -0.00100 0.00189 -0.00078
F5 0.00029 -0.00063 -0.00208
F6 0.00634 0.00192 0.00376
F7 -0.00353 0.00827 -0.00708
F8 -0.01468 -0.00796 -0.00258
F9 -0.00422 0.00216 0.00577
F10 -0.00063 0.00078 -0.00114
F11 -0.00462 0.00684 0.00111
F12 -0.00167 -0.00497 -0.00248
F13 0.00111 -0.00224 0.00091
F14 0.00243 -0.01150 0.00467
F15 0.00521 0.00352 0.00178
F16 0.00107 -0.00134 -0.00525
F17 -0.00038 -0.00013 -0.00073
F18 0.00267 -0.00759 -0.00902
F19 0.00064 -0.00480 0.00196
F20 0.00210 -0.00731 -0.01090
F21 0.00165 -0.00022 0.00208
F22 -0.00128 -0.00091 0.00036
F23 0.00074 -0.00290 -0.00035
F24 -0.00034 0.00015 0.00012
F25 -0.00147 0.00421 -0.00172
F26 -0.00013 -0.00097 -0.00094
F27 -0.00076 -0.00053 0.00091
F28 0.00060 0.00143 0.00094
F29 -0.00127 0.00110 -0.00074
F30 0.00019 -0.00144 -0.00406
F31 -0.00041 -0.00184 -0.00187
F32 -0.00104 0.00100 0.00431
F33 -0.00119 0.00328 -0.00145
F34 0.00367 -0.00225 -0.00499
F35 0.00186 -0.00418 0.00555
F36 -0.07618 0.09105 -0.00235
F37 0.00517 -0.03014 -0.00592
F38 0.00464 0.00169 -0.00243
F39 0.00055 0.00015 0.00090
F40 0.00819 0.00291 0.00355
F41 -0.00037 -0.00363 0.00130
F42 0.01076 0.01179 0.00418
F43 -0.00014 -0.00101 0.00224
F44 -0.00004 -0.00283 0.00312
F45 -0.00356 -0.00119 -0.00280
F46 0.00176 0.01016 0.01727
Zr1 0.05431 -0.05902 -0.00121
Zr2 -0.00182 0.02011 -0.00463
In1 -0.00074 0.00316 -0.00022
In2 0.00086 0.00913 -0.00355
In3 0.00176 0.00634 0.00434
In4 0.00098 -0.00299 -0.00071
In5 -0.00160 -0.01446 0.00444
In6 0.00188 -0.00135 -0.00328
Ta1 0.00892 0.00216 -0.00115
Ta2 -0.00268 -0.00522 -0.00110
Ta3 -0.00078 -0.00288 0.00306
Ta4 -0.00352 -0.00039 0.00171

F36 moved by 0.00244 0.00237 0.01461
F1 0.00175 -0.00669 0.00552
F2 -0.00208 0.00074 0.00481
F3 0.00007 0.00123 0.00176
F4 -0.00074 -0.00033 0.00304
F5 -0.00060 0.00102 0.00037
F6 0.00707 0.00245 0.00492
F7 -0.00335 0.00776 -0.00615
F8 -0.01437 -0.00780 -0.00193
F9 -0.00526 0.00312 0.00809
F10 -0.00047 0.00298 -0.00188
F11 -0.01074 -0.00402 0.00261
F12 -0.00017 -0.00111 -0.00308
F13 -0.00147 0.00246 -0.00047
F14 -0.00075 0.00177 -0.00427
F15 0.00468 0.00254 0.00259
F16 0.00045 -0.00088 -0.00357
F17 0.00065 -0.00143 -0.00288
F18 0.00980 0.00284 -0.00154
F19 0.00224 0.00219 -0.00286
F20 -0.00621 0.01238 0.00772
F21 0.00202 -0.00111 0.00287
F22 -0.00212 -0.00138 -0.00111
F23 -0.00076 0.00082 -0.00085
F24 -0.00150 0.00055 0.00209
F25 -0.00109 0.00352 -0.00052
F26 -0.00017 -0.00198 -0.00016
F27 -0.00062 0.00029 0.00048
F28 0.00067 0.00034 0.00108
F29 -0.00046 0.00164 0.00093
F30 0.00036 -0.00090 -0.00136
F31 -0.00051 -0.00228 -0.00058
F32 -0.00143 0.00087 0.00550
F33 -0.00178 -0.00187 0.00241
F34 0.00085 -0.00017 -0.00157
F35 -0.00043 0.00135 -0.00594
F36 -0.02498 0.00122 -0.11842
F37 -0.00314 0.02148 -0.00572
F38 0.00420 0.00168 -0.00145
F39 0.00087 -0.00046 0.00289
F40 0.00933 0.00400 0.00467
F41 0.00171 -0.00367 -0.00306
F42 -0.00974 -0.00344 -0.00770
F43 -0.00225 -0.00165 -0.00140
F44 0.00018 -0.00330 0.00461
F45 -0.00018 0.00185 0.00192
F46 0.02689 -0.02326 0.03790
Zr1 0.02544 -0.01231 0.04472
Zr2 -0.00019 -0.00396 0.01378
In1 -0.00035 0.00085 -0.00465
In2 0.00163 0.00122 0.00519
In3 -0.00252 -0.00626 -0.00486
In4 0.00114 -0.00033 -0.00635
In5 -0.00387 0.00588 0.04633
In6 0.00123 0.00504 0.00029
Ta1 0.00868 0.00213 -0.00724
Ta2 -0.00215 0.00157 -0.00431
Ta3 -0.00058 -0.00267 -0.00525
Ta4 -0.00490 -0.00653 -0.00796

F36 moved by -0.00244 -0.00237 -0.01461
F1 0.00151 -0.00418 0.00252
F2 -0.00092 -0.00026 0.00210
F3 -0.00021 -0.00042 0.00022
F4 -0.00110 -0.00013 -0.00096
F5 0.00036 -0.00068 -0.00233
F6 0.00584 0.00176 0.00286
F7 -0.00374 0.00894 -0.00794
F8 -0.01487 -0.00793 -0.00313
F9 -0.00394 0.00190 0.00501
F10 -0.00073 0.00074 -0.00070
F11 0.00990 0.00233 -0.00307
F12 0.00042 -0.00227 -0.00030
F13 -0.00070 0.00055 0.00229
F14 -0.00040 -0.00175 0.00417
F15 0.00568 0.00413 0.00065
F16 0.00155 -0.00153 -0.00657
F17 0.00003 0.00106 -0.00156
F18 -0.00949 -0.00310 0.00348
F19 0.00065 -0.00280 0.00213
F20 0.00585 -0.01178 -0.00768
F21 0.00121 0.00105 0.00090
F22 -0.00116 -0.00007 0.00024
F23 -0.00063 -0.00075 0.00206
F24 0.00046 -0.00052 -0.00114
F25 -0.00161 0.00437 -0.00238
F26 -0.00068 -0.00137 -0.00297
F27 -0.00064 0.00121 -0.00051
F28 0.00084 0.00144 -0.00088
F29 -0.00187 0.00031 -0.00197
F30 0.00008 -0.00194 -0.00581
F31 -0.00039 -0.00174 -0.00252
F32 -0.00036 0.00091 0.00274
F33 -0.00046 0.00519 -0.00417
F34 0.00369 -0.00328 -0.00465
F35 0.00136 -0.00244 0.00681
F36 0.02283 -0.00119 0.12275
F37 0.00260 -0.02029 0.00423
F38 0.00488 0.00156 -0.00299
F39 0.00039 0.00024 0.00015
F40 0.00781 0.00260 0.00323
F41 -0.00068 0.00228 0.00178
F42 0.01164 0.00553 0.00922
F43 0.00096 0.00161 0.00365
F44 -0.00009 -0.00331 0.00275
F45 -0.00441 -0.00349 -0.00372
F46 -0.02828 0.02369 -0.03513
Zr1 -0.02521 0.01187 -0.04719
Zr2 -0.00097 0.00592 -0.01130
In1 -0.00106 0.00228 0.00165
In2 0.00279 0.00113 -0.00488
In3 0.00346 0.00833 0.00089
In4 0.00139 -0.00168 0.00442
In5 0.00467 -0.00831 -0.05047
In6 0.00012 -0.00734 0.00294
Ta1 0.00916 0.00099 0.00400
Ta2 -0.00393 -0.00976 0.00553
Ta3 -0.00096 -0.00183 0.00795
Ta4 -0.00265 0.00221 0.00362

F37 moved by 0.01500 0.00000 -0.00001
F1 0.00162 -0.00545 0.00407
F2 -0.00153 0.00027 0.00353
F3 0.00001 0.00034 0.00109
F4 -0.00093 -0.00028 0.00104
F5 -0.00018 0.00014 -0.00080
F6 0.00649 0.00213 0.00395
F7 -0.00354 0.00833 -0.00701
F8 -0.01461 -0.00786 -0.00250
F9 -0.00404 0.00244 0.00621
F10 0.00011 0.00166 -0.00082
F11 0.00020 -0.00080 -0.00016
F12 0.00742 0.01275 -0.00257
F13 -0.00229 0.00246 0.00178
F14 -0.00049 0.00101 -0.00053
F15 0.00508 0.00326 0.00166
F16 0.00098 -0.00119 -0.00500
F17 0.00000 -0.00004 -0.00192
F18 0.00005 -0.00022 0.00094
F19 0.00046 -0.00273 0.00289
F20 -0.00004 -0.00008 -0.00019
F21 0.00158 -0.00001 0.00192
F22 -0.00169 -0.00094 -0.00073
F23 0.00047 -0.01236 -0.00303
F24 -0.00054 0.00000 0.00051
F25 -0.00134 0.00393 -0.00142
F26 -0.00043 -0.00176 -0.00169
F27 -0.00038 0.00086 0.00002
F28 0.00052 0.00109 0.00039
F29 -0.00113 0.00100 -0.00048
F30 0.00022 -0.00140 -0.00346
F31 -0.00046 -0.00205 -0.00149
F32 -0.00096 0.00090 0.00417
F33 -0.00129 0.00182 -0.00091
F34 0.00935 -0.00135 -0.01305
F35 0.00076 -0.00042 0.00039
F36 -0.00190 -0.00567 -0.00213
F37 -0.03476 -0.00896 0.01269
F38 0.00453 0.00162 -0.00219
F39 0.00064 -0.00017 0.00160
F40 0.00901 0.00330 0.00388
F41 0.00130 0.00154 -0.00969
F42 0.00814 0.00869 0.00251
F43 0.00406 -0.00293 0.01032
F44 0.00055 -0.00336 0.00351
F45 -0.00001 -0.00144 0.00623
F46 0.00098 -0.00164 0.00172
Zr1 -0.00459 -0.00028 -0.00160
Zr2 0.01571 -0.00933 0.00398
In1 -0.00067 0.00157 -0.00179
In2 -0.00152 0.00048 -0.00143
In3 0.00029 0.00194 -0.00198
In4 0.00139 -0.00105 -0.00101
In5 0.00454 0.01847 -0.01060
In6 -0.00262 -0.00195 0.00127
Ta1 0.00892 0.00153 -0.00187
Ta2 -0.00249 -0.00404 0.00048
Ta3 -0.00078 -0.00222 0.00106
Ta4 -0.01016 -0.00154 -0.00173

F37 moved by -0.01500 0.00000 0.00001
F1 0.00164 -0.00542 0.00398
F2 -0.00147 0.00021 0.00337
F3 -0.00015 0.00047 0.00089
F4 -0.00091 -0.00020 0.00105
F5 -0.00006 0.00020 -0.00117
F6 0.00642 0.00208 0.00383
F7 -0.00355 0.00837 -0.00709
F8 -0.01463 -0.00788 -0.00255
F9 -0.00514 0.00258 0.00687
F10 -0.00131 0.00207 -0.00177
F11 -0.00097 -0.00093 -0.00016
F12 -0.00724 -0.01646 -0.00076
F13 0.00001 0.00062 0.00006
F14 -0.00066 -0.00084 0.00037
F15 0.00527 0.00340 0.00159
F16 0.00102 -0.00122 -0.00513
F17 0.00069 -0.00034 -0.00255
F18 -0.00006 -0.00002 0.00123
F19 0.00249 0.00221 -0.00370
F20 -0.00008 0.00038 0.00009
F21 0.00165 -0.00005 0.00186
F22 -0.00160 -0.00051 -0.00016
F23 -0.00201 0.01239 0.00424
F24 -0.00050 0.00003 0.00045
F25 -0.00136 0.00396 -0.00148
F26 -0.00040 -0.00159 -0.00143
F27 -0.00087 0.00064 -0.00005
F28 0.00099 0.00069 -0.00018
F29 -0.00120 0.00095 -0.00057
F30 0.00022 -0.00144 -0.00371
F31 -0.00044 -0.00196 -0.00162
F32 -0.00084 0.00088 0.00406
F33 -0.00096 0.00148 -0.00083
F34 -0.00472 -0.00205 0.00661
F35 0.00017 -0.00062 0.00036
F36 0.00115 0.00490 0.00153
F37 0.03475 0.01065 -0.01413
F38 0.00455 0.00162 -0.00225
F39 0.00062 -0.00005 0.00144
F40 0.00813 0.00330 0.00402
F41 -0.00016 -0.00297 0.00844
F42 -0.00625 -0.00651 -0.00121
F43 -0.00532 0.00281 -0.00789
F44 -0.00046 -0.00324 0.00385
F45 -0.00452 -0.00016 -0.00806
F46 -0.00126 0.00108 0.00249
Zr1 0.00404 0.00017 -0.00140
Zr2 -0.01717 0.01213 -0.00206
In1 -0.00074 0.00156 -0.00121
In2 0.00598 0.00182 0.00179
In3 0.00071 0.00010 -0.00202
In4 0.00115 -0.00096 -0.00091
In5 -0.00576 -0.02043 0.01120
In6 0.00395 -0.00033 0.00191
Ta1 0.00893 0.00160 -0.00136
Ta2 -0.00358 -0.00410 0.00075
Ta3 -0.00076 -0.00229 0.00164
Ta4 0.00259 -0.00280 -0.00256

F37 moved by 0.00078 0.01498 -0.00002
F1 0.00157 -0.00502 0.00304
F2 -0.00072 -0.00038 0.00169
F3 -0.00080 0.00147 -0.00084
F4 -0.00093 0.00010 0.00134
F5 0.00036 0.00087 -0.00262
F6 0.00566 0.00167 0.00258
F7 -0.00370 0.00887 -0.00782
F8 -0.01495 -0.00815 -0.00307
F9 -0.00308 0.00073 0.00380
F10 -0.00106 -0.00533 0.00476
F11 -0.00142 -0.00614 0.00566
F12 0.02028 0.01633 0.00445
F13 -0.01372 0.01396 0.00423
F14 0.00029 0.00976 -0.00101
F15 0.00591 0.00487 0.00114
F16 0.00150 -0.00167 -0.00639
F17 -0.00105 0.00280 0.00046
F18 -0.00336 0.00501 0.00531
F19 0.00989 0.01555 -0.01702
F20 0.00200 0.00479 0.00472
F21 0.00120 0.00114 0.00141
F22 0.00020 0.00225 0.00239
F23 -0.01716 0.02698 0.01807
F24 0.00002 -0.00015 -0.00050
F25 -0.00163 0.00439 -0.00231
F26 -0.00075 -0.00294 -0.00223
F27 -0.00032 0.00156 -0.00248
F28 0.00134 -0.00065 -0.00125
F29 -0.00165 0.00039 -0.00148
F30 0.00012 -0.00171 -0.00574
F31 -0.00025 -0.00115 -0.00266
F32 -0.00080 0.00143 0.00362
F33 -0.00106 0.00796 -0.00547
F34 0.01417 -0.00978 -0.01547
F35 -0.00001 0.00789 -0.00067
F36 -0.01517 0.03098 0.01866
F37 -0.01296 -0.26395 0.11518
F38 0.00487 0.00168 -0.00298
F39 0.00051 0.00098 0.00001
F40 0.00644 0.00087 0.00285
F41 0.00806 -0.01022 -0.01197
F42 0.01811 0.01424 0.00937
F43 -0.01020 -0.00810 -0.00810
F44 -0.00015 -0.00361 0.00217
F45 -0.01195 -0.00830 -0.01414
F46 -0.00506 0.00906 0.00269
Zr1 0.00951 -0.02695 -0.01730
Zr2 -0.00860 0.09265 -0.04979
In1 -0.00118 0.00020 0.00359
In2 0.00687 -0.01528 -0.01365
In3 0.00136 -0.01187 0.00001
In4 0.00132 0.00041 0.00106
In5 0.00959 0.09126 -0.05389
In6 -0.00031 0.00961 0.00605
Ta1 0.00918 0.00219 0.00369
Ta2 -0.00347 -0.01508 0.00194
Ta3 -0.00089 -0.00310 0.00731
Ta4 -0.00199 0.01466 0.00757

F37 moved by -0.00078 -0.01498 0.00002
F1 0.00168 -0.00585 0.00502
F2 -0.00229 0.00087 0.00523
F3 0.00069 -0.00065 0.00286
F4 -0.00091 -0.00062 0.00076
F5 -0.00061 -0.00052 0.00069
F6 0.00725 0.00255 0.00522
F7 -0.00339 0.00783 -0.00627
F8 -0.01428 -0.00758 -0.00198
F9 -0.00613 0.00431 0.00933
F10 -0.00012 0.00915 -0.00738
F11 0.00064 0.00436 -0.00598
F12 -0.02062 -0.02005 -0.00793
F13 0.01176 -0.01112 -0.00251
F14 -0.00144 -0.00961 0.00083
F15 0.00443 0.00177 0.00211
F16 0.00049 -0.00073 -0.00373
F17 0.00176 -0.00320 -0.00496
F18 0.00337 -0.00529 -0.00315
F19 -0.00723 -0.01642 0.01659
F20 -0.00215 -0.00453 -0.00483
F21 0.00202 -0.00119 0.00235
F22 -0.00350 -0.00371 -0.00333
F23 0.01627 -0.02767 -0.01738
F24 -0.00106 0.00018 0.00147
F25 -0.00106 0.00349 -0.00058
F26 -0.00008 -0.00041 -0.00090
F27 -0.00093 -0.00003 0.00244
F28 0.00017 0.00243 0.00145
F29 -0.00067 0.00156 0.00044
F30 0.00033 -0.00113 -0.00140
F31 -0.00065 -0.00287 -0.00043
F32 -0.00099 0.00035 0.00461
F33 -0.00120 -0.00473 0.00377
F34 -0.00964 0.00618 0.00934
F35 0.00093 -0.00897 0.00140
F36 0.01411 -0.03090 -0.01871
F37 0.01010 0.26521 -0.11694
F38 0.00420 0.00156 -0.00145
F39 0.00075 -0.00122 0.00306
F40 0.01072 0.00575 0.00507
F41 -0.00701 0.00907 0.01056
F42 -0.01604 -0.01222 -0.00799
F43 0.00897 0.00829 0.01030
F44 0.00024 -0.00301 0.00523
F45 0.00739 0.00655 0.01243
F46 0.00467 -0.00953 0.00148
Zr1 -0.00995 0.02707 0.01436
Zr2 0.00849 -0.09838 0.05816
In1 -0.00023 0.00292 -0.00667
In2 -0.00250 0.01754 0.01422
In3 -0.00040 0.01407 -0.00413
In4 0.00121 -0.00240 -0.00300
In5 -0.00898 -0.08402 0.04812
In6 0.00163 -0.01189 -0.00278
Ta1 0.00867 0.00092 -0.00698
Ta2 -0.00258 0.00698 -0.00065
Ta3 -0.00066 -0.00138 -0.00470
Ta4 -0.00559 -0.01912 -0.01213

F37 moved by 0.00244 0.00237 0.01461
F1 0.00173 -0.00641 0.00564
F2 -0.00239 0.00087 0.00544
F3 0.00030 -0.00015 0.00220
F4 -0.00093 -0.00025 0.00155
F5 -0.00048 -0.00010 0.00033
F6 0.00737 0.00256 0.00541
F7 -0.00336 0.00775 -0.00612
F8 -0.01423 -0.00758 -0.00181
F9 -0.00602 0.00391 0.00962
F10 -0.00018 0.00579 -0.00358
F11 -0.00003 0.00270 -0.00284
F12 -0.00312 -0.00003 -0.01039
F13 0.00754 -0.00492 -0.00282
F14 -0.00079 -0.00119 -0.00163
F15 0.00493 0.00272 0.00189
F16 0.00031 -0.00058 -0.00321
F17 0.00099 -0.00076 -0.00357
F18 0.00119 -0.00145 -0.00046
F19 -0.00142 -0.00627 0.00653
F20 -0.00085 -0.00086 -0.00151
F21 0.00176 -0.00017 0.00232
F22 -0.00199 -0.00098 -0.00111
F23 -0.00506 0.01130 -0.00618
F24 -0.00142 0.00050 0.00203
F25 -0.00097 0.00332 -0.00026
F26 0.00026 -0.00042 0.00007
F27 -0.00094 -0.00111 0.00291
F28 0.00006 0.00213 0.00212
F29 -0.00041 0.00185 0.00098
F30 0.00037 -0.00108 -0.00102
F31 -0.00064 -0.00280 -0.00033
F32 -0.00115 0.00080 0.00490
F33 -0.00099 -0.00108 0.00032
F34 -0.00829 -0.00093 0.00709
F35 0.00024 -0.00139 -0.00157
F36 -0.00196 0.00853 -0.00354
F37 0.00546 0.07000 -0.10269
F38 0.00408 0.00159 -0.00126
F39 0.00082 -0.00102 0.00317
F40 0.01047 0.00493 0.00543
F41 -0.00992 -0.00268 0.01827
F42 -0.00233 -0.00039 -0.00522
F43 0.00865 -0.00243 0.01167
F44 0.00066 -0.00452 0.00581
F45 0.00801 -0.00056 0.01650
F46 0.00244 -0.00482 -0.00157
Zr1 -0.00048 0.00310 0.01031
Zr2 0.00304 -0.03787 0.04584
In1 -0.00020 0.00306 -0.00642
In2 0.00170 0.00165 0.00995
In3 0.00001 0.00556 -0.00364
In4 0.00110 -0.00255 -0.00524
In5 -0.00234 -0.02734 0.02609
In6 0.00201 -0.00728 -0.00571
Ta1 0.00865 0.00117 -0.00850
Ta2 -0.00303 -0.00089 -0.00076
Ta3 -0.00056 -0.00170 -0.00627
Ta4 -0.00771 -0.01124 -0.01513

F37 moved by -0.00244 -0.00237 -0.01461
F1 0.00153 -0.00446 0.00241
F2 -0.00062 -0.00039 0.00147
F3 -0.00044 0.00095 -0.00022
F4 -0.00091 -0.00023 0.00052
F5 0.00025 0.00044 -0.00230
F6 0.00554 0.00165 0.00237
F7 -0.00373 0.00895 -0.00797
F8 -0.01501 -0.00815 -0.00325
F9 -0.00317 0.00110 0.00347
F10 -0.00103 -0.00209 0.00102
F11 -0.00074 -0.00440 0.00247
F12 0.00346 -0.00320 0.00703
F13 -0.00965 0.00794 0.00465
F14 -0.00037 0.00135 0.00147
F15 0.00542 0.00394 0.00136
F16 0.00169 -0.00183 -0.00692
F17 -0.00031 0.00038 -0.00088
F18 -0.00118 0.00119 0.00260
F19 0.00434 0.00572 -0.00726
F20 0.00071 0.00114 0.00138
F21 0.00147 0.00010 0.00146
F22 -0.00129 -0.00047 0.00023
F23 0.00368 -0.01122 0.00746
F24 0.00039 -0.00047 -0.00107
F25 -0.00173 0.00457 -0.00264
F26 -0.00110 -0.00293 -0.00319
F27 -0.00032 0.00260 -0.00292
F28 0.00145 -0.00034 -0.00191
F29 -0.00192 0.00010 -0.00203
F30 0.00007 -0.00175 -0.00615
F31 -0.00026 -0.00121 -0.00277
F32 -0.00064 0.00098 0.00335
F33 -0.00126 0.00437 -0.00203
F34 0.01301 -0.00247 -0.01341
F35 0.00069 0.00033 0.00232
F36 0.00112 -0.00912 0.00293
F37 -0.00614 -0.06775 0.10052
F38 0.00499 0.00165 -0.00318
F39 0.00044 0.00080 -0.00013
F40 0.00666 0.00166 0.00247
F41 0.01063 0.00115 -0.01898
F42 0.00407 0.00230 0.00649
F43 -0.00970 0.00226 -0.00918
F44 -0.00058 -0.00208 0.00155
F45 -0.01284 -0.00094 -0.01880
F46 -0.00276 0.00427 0.00580
Zr1 -0.00007 -0.00306 -0.01323
Zr2 -0.00432 0.03821 -0.04319
In1 -0.00122 0.00008 0.00341
In2 0.00273 0.00062 -0.00960
In3 0.00099 -0.00346 -0.00035
In4 0.00143 0.00053 0.00333
In5 0.00178 0.02689 -0.02584
In6 -0.00065 0.00492 0.00890
Ta1 0.00920 0.00195 0.00526
Ta2 -0.00304 -0.00725 0.00194
Ta3 -0.00098 -0.00281 0.00898
Ta4 0.00024 0.00696 0.01082

F38 moved by 0.01500 0.00000 -0.00001
F1 0.00186 -0.00658 0.00526
F2 -0.00227 0.00081 0.00447
F3 -0.00026 0.00061 0.00032
F4 -0.00072 0.00020 0.00013
F5 0.00034 0.00030 -0.00130
F6 0.00779 0.00318 0.00468
F7 -0.00357 0.00554 -0.00626
F8 -0.01489 -0.00796 -0.00221
F9 -0.00453 0.00311 0.00460
F10 -0.00053 0.00312 -0.00248
F11 -0.00033 -0.00062 -0.00070
F12 -0.00010 -0.00172 -0.00211
F13 -0.00106 0.00156 0.00059
F14 -0.00058 0.00023 -0.00039
F15 0.00469 0.00331 0.00163
F16 0.00111 -0.00121 -0.00464
F17 0.00038 -0.00015 -0.00241
F18 0.00028 -0.00028 0.00056
F19 0.00149 0.00002 -0.00085
F20 -0.00026 0.00002 -0.00065
F21 0.00149 0.00019 0.00184
F22 -0.00165 -0.00067 -0.00056
F23 -0.00055 0.00004 0.00012
F24 0.02588 -0.00751 -0.01244
F25 0.01170 -0.01327 0.00768
F26 -0.00064 -0.00235 -0.00224
F27 -0.00059 0.00085 -0.00013
F28 0.00079 0.00052 -0.00030
F29 -0.00681 -0.01199 -0.01270
F30 0.02970 0.01092 0.02667
F31 0.00714 0.01289 -0.00416
F32 -0.00069 0.00141 0.00457
F33 -0.00108 0.00160 -0.00089
F34 0.00311 -0.00207 -0.00443
F35 0.00041 -0.00041 0.00006
F36 -0.00030 -0.00045 -0.00064
F37 -0.00030 0.00111 -0.00133
F38 -0.38936 0.00490 0.07458
F39 -0.00178 0.00707 -0.00958
F40 0.00964 0.00382 0.00430
F41 0.00074 -0.00090 -0.00110
F42 0.00065 0.00073 0.00020
F43 -0.00088 -0.00020 0.00068
F44 0.00118 -0.00131 -0.00038
F45 -0.00307 -0.00125 -0.00171
F46 -0.00005 -0.00044 0.00167
Zr1 -0.00039 0.00017 0.00036
Zr2 -0.00049 0.00078 0.00304
In1 -0.00105 -0.00174 0.00037
In2 0.00207 0.00066 0.00138
In3 0.00083 0.00067 -0.00062
In4 0.00022 -0.00216 -0.00623
In5 -0.00046 0.00011 0.00143
In6 0.00068 -0.00071 0.00289
Ta1 0.00766 0.00415 -0.00553
Ta2 -0.00251 -0.00487 0.00020
Ta3 0.32561 0.00270 -0.07036
Ta4 -0.00567 -0.00648 0.00502

F38 moved by -0.01500 0.00000 0.00001
F1 0.00141 -0.00433 0.00282
F2 -0.00074 -0.00033 0.00245
F3 0.00013 0.00020 0.00168
F4 -0.00109 -0.00068 0.00194
F5 -0.00057 0.00006 -0.00068
F6 0.00516 0.00106 0.00312
F7 -0.00350 0.01105 -0.00782
F8 -0.01434 -0.00777 -0.00285
F9 -0.00462 0.00192 0.00841
F10 -0.00067 0.00064 -0.00012
F11 -0.00044 -0.00110 0.00036
F12 0.00036 -0.00164 -0.00127
F13 -0.00113 0.00148 0.00122
F14 -0.00057 -0.00006 0.00022
F15 0.00564 0.00334 0.00162
F16 0.00090 -0.00121 -0.00550
F17 0.00031 -0.00023 -0.00206
F18 -0.00028 0.00003 0.00160
F19 0.00140 -0.00061 0.00011
F20 0.00013 0.00026 0.00053
F21 0.00173 -0.00024 0.00192
F22 -0.00163 -0.00078 -0.00034
F23 -0.00085 0.00004 0.00108
F24 -0.02660 0.00720 0.01251
F25 -0.01448 0.02068 -0.01035
F26 -0.00022 -0.00103 -0.00091
F27 -0.00066 0.00066 0.00010
F28 0.00073 0.00126 0.00051
F29 0.00415 0.01400 0.01181
F30 -0.02867 -0.01333 -0.03279
F31 -0.00810 -0.01642 0.00093
F32 -0.00110 0.00039 0.00369
F33 -0.00117 0.00168 -0.00085
F34 0.00144 -0.00139 -0.00181
F35 0.00052 -0.00064 0.00068
F36 -0.00053 -0.00024 0.00006
F37 -0.00029 0.00043 -0.00029
F38 0.36886 -0.00154 -0.07152
F39 0.00268 -0.00734 0.01272
F40 0.00753 0.00280 0.00362
F41 0.00030 -0.00048 -0.00018
F42 0.00113 0.00124 0.00109
F43 -0.00042 0.00016 0.00156
F44 -0.00105 -0.00530 0.00777
F45 -0.00150 -0.00038 -0.00008
F46 -0.00025 -0.00012 0.00253
Zr1 -0.00013 -0.00019 -0.00329
Zr2 -0.00067 0.00109 -0.00052
In1 -0.00028 0.00486 -0.00332
In2 0.00235 0.00162 -0.00098
In3 0.00014 0.00141 -0.00339
In4 0.00206 0.00025 0.00429
In5 -0.00029 -0.00124 -0.00130
In6 0.00068 -0.00157 0.00032
Ta1 0.01011 -0.00094 0.00220
Ta2 -0.00351 -0.00328 0.00102
Ta3 -0.29748 -0.00750 0.06498
Ta4 -0.00200 0.00212 -0.00927

F38 moved by 0.00078 0.01498 -0.00002
F1 0.00170 -0.00236 0.00272
F2 -0.00173 0.00134 0.00348
F3 -0.00043 0.00053 -0.00003
F4 -0.00091 -0.00178 0.00195
F5 0.00018 0.00004 -0.00174
F6 0.00651 0.00271 0.00395
F7 -0.00438 0.01431 -0.00769
F8 -0.01365 -0.00644 -0.00257
F9 -0.00353 0.00282 0.00323
F10 -0.00054 0.00231 -0.00172
F11 -0.00043 -0.00114 0.00018
F12 0.00013 -0.00161 -0.00172
F13 -0.00113 0.00162 0.00082
F14 -0.00061 0.00003 -0.00005
F15 0.00547 0.00361 0.00198
F16 0.00068 -0.00036 -0.00468
F17 0.00011 0.00009 -0.00183
F18 0.00004 -0.00028 0.00104
F19 0.00145 -0.00003 -0.00068
F20 -0.00009 -0.00007 -0.00018
F21 0.00152 0.00048 0.00186
F22 -0.00137 -0.00045 -0.00013
F23 -0.00070 0.00013 0.00058
F24 0.00478 -0.00241 -0.00161
F25 -0.00287 -0.00319 0.00228
F26 -0.00061 -0.00138 -0.00089
F27 -0.00060 0.00169 -0.00047
F28 0.00052 0.00169 0.00105
F29 -0.01511 0.01645 0.02505
F30 0.01433 -0.00662 0.00231
F31 -0.00025 -0.00760 -0.00104
F32 -0.00122 0.00124 0.00484
F33 -0.00107 0.00132 -0.00049
F34 0.00266 -0.00208 -0.00362
F35 0.00050 -0.00057 0.00047
F36 -0.00039 -0.00042 -0.00024
F37 -0.00029 0.00085 -0.00088
F38 -0.01109 -0.04120 -0.01665
F39 0.00929 0.00198 -0.01258
F40 0.00870 0.00331 0.00380
F41 0.00046 -0.00049 -0.00049
F42 0.00088 0.00089 0.00066
F43 -0.00056 0.00016 0.00127
F44 0.00037 -0.00457 0.00401
F45 -0.00257 -0.00117 -0.00122
F46 -0.00016 -0.00038 0.00219
Zr1 -0.00022 0.00049 -0.00167
Zr2 -0.00060 0.00036 0.00140
In1 -0.00243 -0.00185 0.00017
In2 0.00221 0.00071 0.00009
In3 0.00069 0.00220 -0.00091
In4 -0.00363 -0.00133 -0.00720
In5 -0.00038 -0.00002 0.00000
In6 0.00092 -0.00224 0.00065
Ta1 0.00948 -0.00855 0.00026
Ta2 -0.00316 -0.00560 -0.00136
Ta3 0.00884 0.04301 0.00059
Ta4 -0.00570 -0.00017 0.00148

F38 moved by -0.00078 -0.01498 0.00002
F1 0.00155 -0.00848 0.00531
F2 -0.00126 -0.00087 0.00341
F3 0.00030 0.00028 0.00203
F4 -0.00094 0.00129 0.00014
F5 -0.00042 0.00030 -0.00022
F6 0.00638 0.00148 0.00382
F7 -0.00272 0.00253 -0.00640
F8 -0.01559 -0.00930 -0.00249
F9 -0.00567 0.00218 0.00993
F10 -0.00066 0.00142 -0.00086
F11 -0.00034 -0.00059 -0.00051
F12 0.00013 -0.00175 -0.00165
F13 -0.00106 0.00142 0.00100
F14 -0.00055 0.00014 -0.00011
F15 0.00487 0.00304 0.00127
F16 0.00132 -0.00204 -0.00545
F17 0.00058 -0.00048 -0.00263
F18 -0.00004 0.00003 0.00112
F19 0.00144 -0.00056 -0.00005
F20 -0.00004 0.00036 0.00007
F21 0.00171 -0.00055 0.00192
F22 -0.00192 -0.00100 -0.00076
F23 -0.00070 -0.00005 0.00063
F24 -0.00600 0.00259 0.00281
F25 0.00016 0.01119 -0.00519
F26 -0.00021 -0.00195 -0.00222
F27 -0.00066 -0.00018 0.00044
F28 0.00099 0.00009 -0.00085
F29 0.01319 -0.01469 -0.02672
F30 -0.01396 0.00354 -0.00956
F31 -0.00066 0.00350 -0.00206
F32 -0.00057 0.00053 0.00340
F33 -0.00117 0.00196 -0.00125
F34 0.00188 -0.00137 -0.00260
F35 0.00043 -0.00048 0.00029
F36 -0.00044 -0.00027 -0.00034
F37 -0.00029 0.00069 -0.00073
F38 0.02215 0.04506 0.01238
F39 -0.00796 -0.00234 0.01551
F40 0.00844 0.00330 0.00410
F41 0.00058 -0.00089 -0.00077
F42 0.00091 0.00108 0.00064
F43 -0.00073 -0.00020 0.00098
F44 -0.00028 -0.00204 0.00336
F45 -0.00200 -0.00045 -0.00056
F46 -0.00014 -0.00018 0.00202
Zr1 -0.00029 -0.00053 -0.00130
Zr2 -0.00056 0.00151 0.00108
In1 0.00101 0.00502 -0.00318
In2 0.00222 0.00159 0.00028
In3 0.00030 -0.00011 -0.00313
In4 0.00622 -0.00075 0.00531
In5 -0.00038 -0.00113 0.00010
In6 0.00042 -0.00005 0.00254
Ta1 0.00839 0.01163 -0.00346
Ta2 -0.00291 -0.00251 0.00258
Ta3 -0.01264 -0.04780 0.00245
Ta4 -0.00184 -0.00420 -0.00588

F38 moved by 0.00244 0.00237 0.01461
F1 0.00170 -0.00323 0.00228
F2 -0.00066 -0.00071 0.00199
F3 0.00042 0.00009 0.00241
F4 -0.00058 -0.00081 0.00236
F5 -0.00039 -0.00010 -0.00049
F6 0.00581 0.00183 0.00291
F7 -0.00401 0.01084 -0.00843
F8 -0.01455 -0.00758 -0.00320
F9 -0.00519 0.00137 0.00823
F10 -0.00062 0.00037 0.00020
F11 -0.00052 -0.00137 0.00088
F12 0.00057 -0.00156 -0.00090
F13 -0.00119 0.00149 0.00155
F14 -0.00057 -0.00019 0.00057
F15 0.00567 0.00401 0.00194
F16 0.00145 -0.00143 -0.00643
F17 -0.00001 0.00009 -0.00144
F18 -0.00059 0.00022 0.00215
F19 0.00135 -0.00093 0.00064
F20 0.00037 0.00043 0.00114
F21 0.00151 0.00023 0.00165
F22 -0.00127 -0.00046 0.00013
F23 -0.00097 0.00013 0.00156
F24 0.01108 -0.00161 -0.00105
F25 -0.00050 0.00650 -0.00518
F26 -0.00049 -0.00113 -0.00072
F27 -0.00070 0.00061 0.00018
F28 0.00050 0.00168 0.00110
F29 -0.01704 0.02352 0.01803
F30 0.03460 0.00420 -0.00002
F31 -0.00063 -0.00241 -0.00361
F32 -0.00103 0.00153 0.00443
F33 -0.00117 0.00169 -0.00025
F34 0.00142 -0.00135 -0.00152
F35 0.00062 -0.00075 0.00110
F36 -0.00063 -0.00015 0.00044
F37 -0.00026 0.00009 0.00018
F38 0.01492 -0.02266 -0.08425
F39 -0.01306 -0.01183 0.01609
F40 0.00817 0.00273 0.00396
F41 0.00012 -0.00031 0.00025
F42 0.00136 0.00140 0.00152
F43 -0.00020 0.00033 0.00200
F44 -0.00072 -0.00570 0.00810
F45 -0.00159 -0.00046 0.00036
F46 -0.00041 -0.00003 0.00307
Zr1 0.00002 -0.00031 -0.00529
Zr2 -0.00072 0.00119 -0.00227
In1 0.00105 0.00581 -0.00079
In2 0.00245 0.00151 -0.00226
In3 -0.00009 0.00157 -0.00518
In4 -0.00347 -0.00489 -0.00539
In5 -0.00027 -0.00116 -0.00307
In6 0.00089 -0.00181 -0.00098
Ta1 0.00917 -0.00127 0.00497
Ta2 -0.00342 -0.00639 -0.00116
Ta3 -0.02505 0.00455 0.05403
Ta4 -0.00264 0.00261 -0.00855

F38 moved by -0.00244 -0.00237 -0.01461
F1 0.00155 -0.00763 0.00576
F2 -0.00234 0.00119 0.00492
F3 -0.00055 0.00073 -0.00042
F4 -0.00127 0.00032 -0.00026
F5 0.00015 0.00044 -0.00146
F6 0.00708 0.00236 0.00488
F7 -0.00308 0.00587 -0.00568
F8 -0.01469 -0.00815 -0.00186
F9 -0.00401 0.00362 0.00488
F10 -0.00058 0.00335 -0.00277
F11 -0.00025 -0.00036 -0.00121
F12 -0.00031 -0.00180 -0.00248
F13 -0.00100 0.00155 0.00027
F14 -0.00059 0.00036 -0.00073
F15 0.00468 0.00264 0.00130
F16 0.00055 -0.00098 -0.00371
F17 0.00070 -0.00048 -0.00302
F18 0.00059 -0.00047 0.00001
F19 0.00154 0.00034 -0.00136
F20 -0.00050 -0.00015 -0.00125
F21 0.00172 -0.00029 0.00212
F22 -0.00201 -0.00099 -0.00103
F23 -0.00044 -0.00005 -0.00034
F24 -0.01255 0.00171 0.00208
F25 -0.00225 0.00153 0.00218
F26 -0.00033 -0.00221 -0.00240
F27 -0.00055 0.00089 -0.00020
F28 0.00100 0.00010 -0.00090
F29 0.01526 -0.02224 -0.01942
F30 -0.03324 -0.00683 -0.00704
F31 -0.00030 -0.00178 0.00055
F32 -0.00076 0.00026 0.00380
F33 -0.00108 0.00160 -0.00149
F34 0.00311 -0.00210 -0.00469
F35 0.00031 -0.00030 -0.00035
F36 -0.00020 -0.00053 -0.00102
F37 -0.00032 0.00145 -0.00179
F38 -0.00503 0.02596 0.07937
F39 0.01469 0.01192 -0.01336
F40 0.00897 0.00387 0.00394
F41 0.00092 -0.00107 -0.00151
F42 0.00043 0.00057 -0.00022
F43 -0.00109 -0.00036 0.00025
F44 0.00075 -0.00095 -0.00058
F45 -0.00297 -0.00115 -0.00213
F46 0.00011 -0.00053 0.00114
Zr1 -0.00053 0.00028 0.00231
Zr2 -0.00044 0.00068 0.00475
In1 -0.00248 -0.00267 -0.00228
In2 0.00198 0.00079 0.00263
In3 0.00108 0.00052 0.00114
In4 0.00605 0.00287 0.00348
In5 -0.00049 0.00001 0.00317
In6 0.00046 -0.00048 0.00416
Ta1 0.00869 0.00439 -0.00818
Ta2 -0.00264 -0.00176 0.00240
Ta3 0.02141 -0.00900 -0.05049
Ta4 -0.00491 -0.00689 0.00414

F39 moved by 0.01500 0.00000 -0.00001
F1 0.00196 -0.00578 0.00384
F2 -0.00279 -0.00159 0.00308
F3 -0.00399 -0.00110 0.00065
F4 0.00136 0.00359 0.00529
F5 0.01089 -0.00268 -0.00181
F6 0.00766 0.00318 0.00397
F7 -0.00330 0.00754 -0.00756
F8 -0.01465 -0.00788 -0.00277
F9 -0.00464 0.00253 0.00654
F10 -0.00059 0.00170 -0.00106
F11 -0.00048 -0.00079 0.00000
F12 0.00023 -0.00165 -0.00150
F13 -0.00111 0.00147 0.00107
F14 -0.00058 -0.00005 0.00016
F15 0.00516 0.00342 0.00175
F16 0.00131 -0.00139 -0.00542
F17 0.00012 -0.00002 -0.00181
F18 -0.00033 -0.00006 0.00162
F19 0.00136 -0.00052 -0.00015
F20 0.00025 0.00021 0.00039
F21 0.00155 0.00007 0.00191
F22 -0.00145 -0.00058 -0.00014
F23 -0.00076 0.00008 0.00086
F24 0.01754 -0.01281 0.00012
F25 0.00215 0.00015 -0.00185
F26 -0.00062 -0.00186 -0.00206
F27 -0.00074 0.00060 -0.00020
F28 0.00065 0.00125 0.00011
F29 -0.00454 0.00469 -0.00330
F30 0.00029 0.00097 -0.00039
F31 0.03269 0.01332 0.03914
F32 -0.00115 0.00132 0.00495
F33 -0.00112 0.00146 -0.00052
F34 0.00216 -0.00164 -0.00285
F35 0.00052 -0.00064 0.00066
F36 -0.00047 -0.00026 -0.00005
F37 -0.00028 0.00065 -0.00060
F38 0.00235 0.01034 -0.01743
F39 -0.12273 -0.03413 -0.05655
F40 0.00873 0.00330 0.00413
F41 0.00049 -0.00064 -0.00054
F42 0.00103 0.00111 0.00090
F43 -0.00058 0.00004 0.00126
F44 0.00019 -0.00352 0.00379
F45 -0.00218 -0.00074 -0.00064
F46 -0.00024 -0.00024 0.00241
Zr1 -0.00009 -0.00018 -0.00279
Zr2 -0.00061 0.00107 0.00045
In1 0.03113 0.03868 -0.00754
In2 0.00227 0.00118 -0.00060
In3 -0.00118 0.00311 -0.00648
In4 -0.00393 -0.00461 0.00151
In5 -0.00034 -0.00061 -0.00082
In6 0.00093 -0.00145 0.00155
Ta1 0.00664 0.00315 0.00003
Ta2 -0.00264 -0.00482 -0.00099
Ta3 0.04059 -0.01604 0.03926
Ta4 -0.00410 -0.00192 -0.00297

F39 moved by -0.01500 0.00000 0.00001
F1 0.00130 -0.00510 0.00422
F2 -0.00019 0.00206 0.00383
F3 0.00388 0.00189 0.00142
F4 -0.00319 -0.00415 -0.00328
F5 -0.01126 0.00312 -0.00032
F6 0.00526 0.00104 0.00382
F7 -0.00379 0.00917 -0.00653
F8 -0.01458 -0.00784 -0.00228
F9 -0.00455 0.00249 0.00655
F10 -0.00061 0.00205 -0.00154
F11 -0.00029 -0.00094 -0.00034
F12 0.00003 -0.00171 -0.00188
F13 -0.00108 0.00157 0.00075
F14 -0.00058 0.00022 -0.00032
F15 0.00519 0.00323 0.00150
F16 0.00069 -0.00101 -0.00471
F17 0.00057 -0.00037 -0.00266
F18 0.00034 -0.00019 0.00053
F19 0.00153 -0.00006 -0.00059
F20 -0.00040 0.00006 -0.00052
F21 0.00168 -0.00013 0.00186
F22 -0.00184 -0.00088 -0.00076
F23 -0.00063 0.00000 0.00035
F24 -0.01817 0.01240 0.00095
F25 -0.00488 0.00791 -0.00106
F26 -0.00022 -0.00150 -0.00107
F27 -0.00052 0.00090 0.00018
F28 0.00086 0.00053 0.00010
F29 0.00230 -0.00262 0.00225
F30 0.00018 -0.00384 -0.00681
F31 -0.03279 -0.01671 -0.04084
F32 -0.00064 0.00046 0.00329
F33 -0.00113 0.00183 -0.00122
F34 0.00239 -0.00182 -0.00339
F35 0.00041 -0.00041 0.00008
F36 -0.00035 -0.00043 -0.00054
F37 -0.00030 0.00089 -0.00102
F38 0.00681 -0.00716 0.01318
F39 0.12237 0.03230 0.05767
F40 0.00842 0.00330 0.00377
F41 0.00055 -0.00075 -0.00074
F42 0.00075 0.00086 0.00039
F43 -0.00071 -0.00008 0.00099
F44 -0.00010 -0.00309 0.00357
F45 -0.00240 -0.00088 -0.00114
F46 -0.00006 -0.00032 0.00179
Zr1 -0.00042 0.00015 -0.00014
Zr2 -0.00055 0.00080 0.00206
In1 -0.03198 -0.03369 0.00389
In2 0.00215 0.00111 0.00100
In3 0.00214 -0.00104 0.00256
In4 0.00645 0.00272 -0.00344
In5 -0.00042 -0.00053 0.00095
In6 0.00041 -0.00083 0.00165
Ta1 0.01118 -0.00006 -0.00329
Ta2 -0.00342 -0.00331 0.00223
Ta3 -0.04230 0.01081 -0.03558
Ta4 -0.00346 -0.00245 -0.00134

F39 moved by 0.00078 0.01498 -0.00002
F1 0.00132 0.00120 0.00222
F2 -0.01022 0.01588 0.01216
F3 -0.00548 0.00026 -0.01839
F4 0.00202 -0.00206 0.00995
F5 0.00376 -0.00317 -0.00578
F6 0.00895 0.00481 0.00714
F7 -0.00390 0.00910 -0.00508
F8 -0.01283 -0.00513 -0.00155
F9 -0.00395 0.00280 0.00512
F10 -0.00063 0.00332 -0.00276
F11 -0.00046 -0.00108 0.00037
F12 -0.00031 -0.00172 -0.00261
F13 -0.00107 0.00180 -0.00048
F14 -0.00072 -0.00015 -0.00061
F15 0.00487 0.00260 0.00136
F16 -0.00064 0.00077 -0.00222
F17 0.00063 -0.00043 -0.00289
F18 0.00064 -0.00160 0.00002
F19 0.00130 0.00129 -0.00293
F20 -0.00028 -0.00133 -0.00088
F21 0.00170 -0.00006 0.00208
F22 -0.00194 -0.00093 -0.00093
F23 -0.00046 0.00002 -0.00050
F24 -0.01354 0.00547 0.00250
F25 -0.00520 0.01441 -0.00215
F26 0.00060 0.00084 0.00080
F27 -0.00003 0.00550 -0.00240
F28 -0.00031 0.00370 0.00204
F29 0.00268 0.02878 -0.00430
F30 -0.00067 -0.01154 -0.01344
F31 0.02155 -0.02079 0.02996
F32 -0.00104 0.00024 0.00418
F33 -0.00108 0.00141 -0.00130
F34 0.00301 -0.00218 -0.00454
F35 0.00038 -0.00061 -0.00016
F36 -0.00022 -0.00062 -0.00062
F37 -0.00035 0.00187 -0.00190
F38 0.01157 0.00394 -0.01663
F39 -0.04079 -0.12401 0.04206
F40 0.00829 0.00364 0.00325
F41 0.00059 0.00002 -0.00092
F42 0.00059 0.00060 0.00009
F43 -0.00074 0.00055 0.00074
F44 -0.00017 -0.00228 0.00222
F45 -0.00294 -0.00121 -0.00212
F46 0.00009 -0.00058 0.00137
Zr1 -0.00057 0.00210 0.00066
Zr2 -0.00039 -0.00173 0.00576
In1 0.02334 0.04803 -0.01675
In2 0.00189 0.00103 0.00287
In3 0.00371 0.01229 0.00275
In4 -0.00392 -0.01185 -0.01104
In5 -0.00049 -0.00013 0.00261
In6 0.00103 -0.00716 0.00084
Ta1 0.01189 -0.01399 -0.01505
Ta2 -0.00263 -0.00201 0.00167
Ta3 0.00538 0.04463 -0.01009
Ta4 -0.00376 -0.00453 0.00423

F39 moved by -0.00078 -0.01498 0.00002
F1 0.00192 -0.01204 0.00583
F2 0.00699 -0.01499 -0.00510
F3 0.00528 0.00045 0.02010
F4 -0.00390 0.00158 -0.00796
F5 -0.00392 0.00343 0.00378
F6 0.00396 -0.00061 0.00067
F7 -0.00319 0.00756 -0.00899
F8 -0.01641 -0.01059 -0.00349
F9 -0.00524 0.00223 0.00798
F10 -0.00057 0.00043 0.00016
F11 -0.00031 -0.00065 -0.00070
F12 0.00057 -0.00164 -0.00077
F13 -0.00112 0.00123 0.00230
F14 -0.00044 0.00032 0.00045
F15 0.00548 0.00405 0.00189
F16 0.00262 -0.00315 -0.00787
F17 0.00006 0.00004 -0.00158
F18 -0.00064 0.00134 0.00214
F19 0.00159 -0.00188 0.00219
F20 0.00015 0.00161 0.00077
F21 0.00153 -0.00001 0.00169
F22 -0.00135 -0.00052 0.00003
F23 -0.00094 0.00006 0.00171
F24 0.01261 -0.00539 -0.00152
F25 0.00239 -0.00636 -0.00075
F26 -0.00143 -0.00417 -0.00393
F27 -0.00122 -0.00400 0.00237
F28 0.00182 -0.00190 -0.00185
F29 -0.00503 -0.02798 0.00357
F30 0.00106 0.00880 0.00642
F31 -0.02242 0.01630 -0.03301
F32 -0.00075 0.00153 0.00405
F33 -0.00117 0.00187 -0.00044
F34 0.00153 -0.00128 -0.00169
F35 0.00055 -0.00044 0.00091
F36 -0.00061 -0.00007 0.00004
F37 -0.00023 -0.00032 0.00028
F38 -0.00259 -0.00054 0.01232
F39 0.03820 0.12163 -0.03925
F40 0.00886 0.00297 0.00466
F41 0.00046 -0.00140 -0.00036
F42 0.00120 0.00137 0.00121
F43 -0.00056 -0.00059 0.00150
F44 0.00026 -0.00432 0.00514
F45 -0.00163 -0.00041 0.00034
F46 -0.00039 0.00002 0.00283
Zr1 0.00005 -0.00213 -0.00362
Zr2 -0.00077 0.00361 -0.00324
In1 -0.02162 -0.04059 0.01216
In2 0.00253 0.00126 -0.00248
In3 -0.00272 -0.01014 -0.00684
In4 0.00653 0.00974 0.00916
In5 -0.00027 -0.00101 -0.00249
In6 0.00031 0.00484 0.00237
Ta1 0.00605 0.01709 0.01161
Ta2 -0.00344 -0.00612 -0.00044
Ta3 -0.00593 -0.05030 0.01430
Ta4 -0.00380 0.00016 -0.00856

F39 moved by 0.00244 0.00237 0.01461
F1 0.00188 -0.00534 0.00181
F2 0.00149 -0.00351 -0.00276
F3 0.00207 -0.00958 0.02000
F4 0.00530 0.00966 0.00539
F5 0.00230 -0.00224 -0.00121
F6 0.00545 0.00201 0.00085
F7 -0.00432 0.01160 -0.00836
F8 -0.01526 -0.00856 -0.00339
F9 -0.00552 0.00245 0.00866
F10 -0.00057 -0.00007 0.00104
F11 -0.00055 -0.00046 0.00043
F12 0.00092 -0.00154 -0.00012
F13 -0.00113 0.00101 0.00281
F14 -0.00047 -0.00039 0.00146
F15 0.00569 0.00404 0.00250
F16 0.00180 -0.00193 -0.00654
F17 -0.00077 0.00058 0.00005
F18 -0.00161 0.00138 0.00395
F19 0.00154 -0.00268 0.00266
F20 0.00083 0.00144 0.00289
F21 0.00173 -0.00027 0.00255
F22 -0.00067 -0.00010 0.00125
F23 -0.00117 0.00023 0.00262
F24 0.00536 -0.00239 -0.01076
F25 0.00798 -0.01584 -0.00033
F26 -0.00089 -0.00184 -0.00333
F27 -0.00116 -0.00199 -0.00022
F28 0.00122 0.00072 -0.00141
F29 -0.00570 -0.00245 -0.01074
F30 0.00080 0.00362 0.00341
F31 0.04560 0.02033 0.01998
F32 -0.00172 0.00193 0.00623
F33 -0.00109 0.00085 0.00091
F34 0.00100 -0.00085 -0.00060
F35 0.00077 -0.00101 0.00204
F36 -0.00088 0.00027 0.00105
F37 -0.00022 -0.00057 0.00094
F38 -0.00572 -0.00995 0.01197
F39 -0.08200 0.01940 -0.15390
F40 0.00921 0.00322 0.00517
F41 0.00027 -0.00086 0.00001
F42 0.00177 0.00188 0.00223
F43 -0.00033 -0.00019 0.00190
F44 0.00036 -0.00486 0.00572
F45 -0.00110 -0.00003 0.00122
F46 -0.00070 0.00014 0.00402
Zr1 0.00041 -0.00239 -0.00933
Zr2 -0.00091 0.00376 -0.00567
In1 0.01096 0.01696 0.01879
In2 0.00273 0.00155 -0.00552
In3 -0.00623 -0.00109 -0.01371
In4 -0.00110 -0.00544 0.01211
In5 -0.00011 -0.00128 -0.00562
In6 0.00066 0.00020 0.00181
Ta1 0.00828 0.00151 0.00885
Ta2 -0.00308 -0.00628 -0.00667
Ta3 0.02068 -0.01488 0.09309
Ta4 -0.00412 0.00013 -0.01218

F39 moved by -0.00244 -0.00237 -0.01461
F1 0.00139 -0.00556 0.00623
F2 -0.00442 0.00384 0.00959
F3 -0.00211 0.01080 -0.01841
F4 -0.00734 -0.01041 -0.00353
F5 -0.00269 0.00266 -0.00068
F6 0.00744 0.00218 0.00690
F7 -0.00277 0.00511 -0.00575
F8 -0.01399 -0.00719 -0.00169
F9 -0.00368 0.00257 0.00445
F10 -0.00063 0.00380 -0.00362
F11 -0.00022 -0.00128 -0.00075
F12 -0.00065 -0.00182 -0.00325
F13 -0.00106 0.00203 -0.00099
F14 -0.00068 0.00056 -0.00162
F15 0.00466 0.00262 0.00075
F16 0.00023 -0.00050 -0.00363
F17 0.00146 -0.00097 -0.00451
F18 0.00161 -0.00163 -0.00179
F19 0.00134 0.00208 -0.00338
F20 -0.00096 -0.00116 -0.00300
F21 0.00149 0.00021 0.00122
F22 -0.00262 -0.00135 -0.00215
F23 -0.00023 -0.00015 -0.00141
F24 -0.00653 0.00256 0.01162
F25 -0.01041 0.02319 -0.00247
F26 0.00005 -0.00151 0.00021
F27 -0.00009 0.00348 0.00023
F28 0.00029 0.00104 0.00162
F29 0.00334 0.00449 0.00958
F30 -0.00035 -0.00641 -0.01052
F31 -0.04490 -0.02359 -0.02258
F32 -0.00007 -0.00015 0.00200
F33 -0.00116 0.00244 -0.00265
F34 0.00354 -0.00260 -0.00562
F35 0.00016 -0.00004 -0.00129
F36 0.00005 -0.00095 -0.00162
F37 -0.00037 0.00210 -0.00254
F38 0.01443 0.01288 -0.01606
F39 0.07983 -0.01628 0.15164
F40 0.00795 0.00339 0.00275
F41 0.00076 -0.00052 -0.00127
F42 0.00002 0.00010 -0.00093
F43 -0.00096 0.00015 0.00035
F44 -0.00027 -0.00175 0.00166
F45 -0.00346 -0.00159 -0.00299
F46 0.00040 -0.00070 0.00019
Zr1 -0.00093 0.00236 0.00636
Zr2 -0.00025 -0.00189 0.00814
In1 -0.01244 -0.01396 -0.02200
In2 0.00170 0.00075 0.00589
In3 0.00729 0.00312 0.00969
In4 0.00364 0.00342 -0.01407
In5 -0.00065 0.00013 0.00572
In6 0.00068 -0.00246 0.00135
Ta1 0.00952 0.00175 -0.01192
Ta2 -0.00298 -0.00187 0.00791
Ta3 -0.01990 0.00696 -0.08512
Ta4 -0.00345 -0.00448 0.00777

F40 moved by 0.01500 0.00000 -0.00001
F1 0.00156 -0.00593 0.00481
F2 -0.00208 0.00084 0.00448
F3 0.00016 0.00055 0.00164
F4 -0.00095 -0.00055 0.00170
F5 -0.00033 0.00032 -0.00037
F6 0.00698 0.00254 0.00460
F7 -0.00377 0.00919 -0.00722
F8 -0.01446 -0.00783 -0.00240
F9 0.02810 -0.00184 -0.00643
F10 0.00607 -0.01168 0.01443
F11 -0.00047 -0.00128 0.00066
F12 0.00064 -0.00194 -0.00076
F13 -0.00111 0.00147 0.00091
F14 -0.00052 0.00033 -0.00001
F15 0.00621 0.00477 0.00125
F16 -0.00054 -0.00004 -0.00310
F17 0.00152 -0.00063 -0.00364
F18 -0.00041 0.00022 0.00172
F19 0.00137 -0.00067 0.00031
F20 0.00024 0.00043 0.00072
F21 0.00192 0.00359 0.00043
F22 -0.00203 0.00049 -0.00178
F23 -0.00113 -0.00008 -0.00070
F24 -0.00092 -0.00010 0.00127
F25 -0.00004 0.00071 0.00186
F26 -0.00015 -0.00149 -0.00090
F27 -0.00066 0.00043 0.00064
F28 0.00051 0.00104 0.00075
F29 -0.00066 0.00104 0.00005
F30 0.00034 -0.00230 -0.00407
F31 -0.00071 -0.00229 -0.00134
F32 -0.00079 0.00156 0.00347
F33 -0.00121 0.00485 -0.00281
F34 -0.00590 -0.00113 -0.00022
F35 0.00031 0.00010 0.00010
F36 -0.00079 0.00007 0.00050
F37 0.00016 -0.00141 0.00145
F38 0.00560 0.00169 -0.00282
F39 0.00079 -0.00040 0.00219
F40 -0.34314 -0.15426 -0.12258
F41 0.00028 -0.00059 0.00006
F42 0.00142 0.00172 0.00153
F43 -0.00034 0.00009 0.00181
F44 -0.00443 0.01156 -0.00341
F45 0.03202 0.01510 0.02286
F46 -0.00077 0.00134 0.00326
Zr1 0.00032 -0.00169 -0.00422
Zr2 -0.00163 0.00285 -0.00039
In1 -0.00052 0.00133 -0.00324
In2 0.00442 0.00354 0.00022
In3 0.00030 0.00094 -0.00384
In4 0.00139 -0.00086 -0.00291
In5 -0.00404 -0.00518 -0.00502
In6 0.00075 -0.00103 -0.00055
Ta1 0.01046 -0.00091 -0.00531
Ta2 -0.00450 -0.01393 0.00616
Ta3 -0.00378 0.00189 -0.00083
Ta4 0.28897 0.14342 0.10505

F40 moved by -0.01500 0.00000 0.00001
F1 0.00169 -0.00495 0.00326
F2 -0.00094 -0.00034 0.00245
F3 -0.00029 0.00027 0.00036
F4 -0.00089 0.00005 0.00040
F5 0.00008 0.00003 -0.00158
F6 0.00594 0.00168 0.00320
F7 -0.00333 0.00753 -0.00688
F8 -0.01479 -0.00790 -0.00266
F9 -0.03718 0.00686 0.01913
F10 -0.00732 0.01516 -0.01679
F11 -0.00030 -0.00046 -0.00097
F12 -0.00038 -0.00143 -0.00262
F13 -0.00108 0.00157 0.00091
F14 -0.00064 -0.00016 -0.00015
F15 0.00415 0.00189 0.00200
F16 0.00250 -0.00230 -0.00694
F17 -0.00082 0.00024 -0.00084
F18 0.00041 -0.00046 0.00045
F19 0.00152 0.00008 -0.00103
F20 -0.00037 -0.00015 -0.00083
F21 0.00129 -0.00367 0.00333
F22 -0.00124 -0.00191 0.00087
F23 -0.00026 0.00016 0.00190
F24 -0.00012 0.00013 -0.00031
F25 -0.00260 0.00713 -0.00471
F26 -0.00068 -0.00186 -0.00222
F27 -0.00060 0.00107 -0.00066
F28 0.00099 0.00074 -0.00054
F29 -0.00167 0.00090 -0.00109
F30 0.00011 -0.00055 -0.00313
F31 -0.00019 -0.00173 -0.00177
F32 -0.00099 0.00023 0.00475
F33 -0.00103 -0.00152 0.00105
F34 0.01028 -0.00252 -0.00619
F35 0.00061 -0.00114 0.00064
F36 -0.00005 -0.00075 -0.00106
F37 -0.00073 0.00291 -0.00301
F38 0.00348 0.00154 -0.00163
F39 0.00047 0.00018 0.00086
F40 0.34003 0.14814 0.12092
F41 0.00076 -0.00079 -0.00132
F42 0.00037 0.00025 -0.00023
F43 -0.00095 -0.00013 0.00045
F44 0.00423 -0.01800 0.01056
F45 -0.03583 -0.01634 -0.02406
F46 0.00045 -0.00187 0.00098
Zr1 -0.00082 0.00163 0.00122
Zr2 0.00046 -0.00095 0.00285
In1 -0.00089 0.00178 0.00020
In2 0.00003 -0.00125 0.00021
In3 0.00068 0.00114 -0.00021
In4 0.00114 -0.00114 0.00096
In5 0.00315 0.00396 0.00502
In6 0.00060 -0.00126 0.00371
Ta1 0.00745 0.00396 0.00196
Ta2 -0.00162 0.00572 -0.00488
Ta3 0.00219 -0.00633 0.00353
Ta4 -0.27653 -0.13509 -0.09980

F40 moved by 0.00078 0.01498 -0.00002
F1 0.00166 -0.00654 0.00513
F2 -0.00233 0.00118 0.00486
F3 0.00007 0.00060 0.00131
F4 -0.00094 -0.00037 0.00131
F5 -0.00022 0.00038 -0.00069
F6 0.00727 0.00281 0.00487
F7 -0.00391 0.00963 -0.00717
F8 -0.01473 -0.00793 -0.00221
F9 0.00045 -0.00802 -0.00305
F10 -0.01037 -0.00667 -0.00644
F11 -0.00043 -0.00121 0.00050
F12 -0.00019 -0.00211 -0.00231
F13 -0.00097 0.00151 0.00060
F14 -0.00048 0.00092 -0.00041
F15 0.00664 0.00556 0.00149
F16 -0.00153 0.00284 0.00072
F17 0.00071 0.00049 -0.00300
F18 -0.00033 0.00025 0.00149
F19 0.00139 -0.00036 -0.00016
F20 0.00016 0.00044 0.00044
F21 0.00153 0.00415 0.00052
F22 -0.00085 0.00180 -0.00136
F23 -0.00045 -0.00052 -0.00121
F24 -0.00037 -0.00017 0.00040
F25 -0.00108 0.00236 -0.00188
F26 -0.00027 -0.00171 -0.00120
F27 -0.00065 0.00052 0.00048
F28 0.00061 0.00085 0.00049
F29 -0.00131 0.00048 -0.00067
F30 0.00009 -0.00178 -0.00563
F31 -0.00034 -0.00130 -0.00194
F32 -0.00108 0.00213 0.00411
F33 -0.00145 0.00603 -0.00298
F34 0.00314 0.00453 0.01297
F35 0.00033 0.00068 -0.00026
F36 -0.00085 0.00010 0.00047
F37 -0.00027 -0.00177 0.00137
F38 0.00510 0.00160 -0.00291
F39 0.00064 0.00020 0.00142
F40 -0.16292 -0.11481 -0.06525
F41 0.00046 -0.00086 -0.00033
F42 0.00166 0.00234 0.00217
F43 -0.00060 -0.00020 0.00142
F44 0.01209 0.01047 0.00337
F45 0.01162 0.01143 0.01249
F46 -0.00066 0.00139 0.00321
Zr1 0.00004 -0.00276 -0.00364
Zr2 -0.00091 0.00366 0.00133
In1 -0.00055 0.00040 -0.00251
In2 0.00301 -0.00037 0.00417
In3 0.00039 0.00060 -0.00285
In4 0.00141 -0.00005 -0.00189
In5 -0.00060 -0.00576 -0.00624
In6 0.00071 -0.00068 0.00028
Ta1 0.01113 -0.00180 -0.00801
Ta2 -0.00476 -0.01817 0.00432
Ta3 -0.00178 -0.00069 0.00439
Ta4 0.14591 0.10429 0.05412

F40 moved by -0.00078 -0.01498 0.00002
F1 0.00160 -0.00430 0.00290
F2 -0.00066 -0.00072 0.00202
F3 -0.00020 0.00021 0.00067
F4 -0.00090 -0.00012 0.00078
F5 -0.00002 -0.00004 -0.00128
F6 0.00563 0.00139 0.00290
F7 -0.00318 0.00705 -0.00693
F8 -0.01451 -0.00779 -0.00285
F9 -0.00975 0.01301 0.01612
F10 0.00915 0.01053 0.00385
F11 -0.00034 -0.00052 -0.00083
F12 0.00045 -0.00125 -0.00107
F13 -0.00122 0.00153 0.00122
F14 -0.00067 -0.00076 0.00026
F15 0.00369 0.00107 0.00176
F16 0.00359 -0.00535 -0.01100
F17 -0.00003 -0.00087 -0.00144
F18 0.00033 -0.00051 0.00067
F19 0.00151 -0.00023 -0.00057
F20 -0.00029 -0.00016 -0.00056
F21 0.00168 -0.00429 0.00326
F22 -0.00244 -0.00330 0.00050
F23 -0.00095 0.00062 0.00243
F24 -0.00067 0.00020 0.00057
F25 -0.00160 0.00550 -0.00098
F26 -0.00056 -0.00164 -0.00193
F27 -0.00061 0.00099 -0.00051
F28 0.00090 0.00093 -0.00029
F29 -0.00101 0.00147 -0.00036
F30 0.00036 -0.00106 -0.00152
F31 -0.00056 -0.00274 -0.00116
F32 -0.00072 -0.00036 0.00412
F33 -0.00079 -0.00279 0.00127
F34 0.00145 -0.00798 -0.01896
F35 0.00060 -0.00174 0.00102
F36 0.00002 -0.00079 -0.00105
F37 -0.00032 0.00333 -0.00300
F38 0.00397 0.00164 -0.00152
F39 0.00062 -0.00043 0.00164
F40 0.17422 0.12132 0.07081
F41 0.00058 -0.00052 -0.00095
F42 0.00012 -0.00038 -0.00089
F43 -0.00069 0.00016 0.00082
F44 -0.01157 -0.01667 0.00401
F45 -0.01634 -0.01301 -0.01440
F46 0.00036 -0.00197 0.00099
Zr1 -0.00055 0.00276 0.00069
Zr2 -0.00024 -0.00181 0.00118
In1 -0.00087 0.00275 -0.00049
In2 0.00140 0.00262 -0.00382
In3 0.00060 0.00149 -0.00117
In4 0.00112 -0.00197 -0.00003
In5 -0.00014 0.00469 0.00641
In6 0.00064 -0.00161 0.00293
Ta1 0.00669 0.00494 0.00486
Ta2 -0.00127 0.01020 -0.00315
Ta3 0.00022 -0.00377 -0.00177
Ta4 -0.14782 -0.10900 -0.05618

F40 moved by 0.00244 0.00237 0.01461
F1 0.00155 -0.00596 0.00525
F2 -0.00235 0.00114 0.00504
F3 0.00036 0.00061 0.00222
F4 -0.00098 -0.00083 0.00227
F5 -0.00050 0.00038 0.00017
F6 0.00726 0.00274 0.00498
F7 -0.00391 0.00945 -0.00739
F8 -0.01453 -0.00757 -0.00235
F9 -0.00108 -0.00691 -0.00969
F10 0.01199 -0.00815 0.00865
F11 -0.00050 -0.00150 0.00122
F12 0.00069 -0.00197 -0.00055
F13 -0.00105 0.00124 0.00156
F14 -0.00050 0.00006 0.00018
F15 0.00544 0.00402 0.00085
F16 -0.00136 0.00312 -0.00047
F17 0.00162 -0.00117 -0.00422
F18 -0.00064 0.00033 0.00220
F19 0.00125 -0.00115 0.00100
F20 0.00044 0.00055 0.00129
F21 0.00131 0.00299 -0.00026
F22 -0.00254 -0.00081 -0.00233
F23 -0.00103 -0.00065 0.00126
F24 -0.00125 -0.00004 0.00197
F25 0.00165 -0.00152 0.00562
F26 0.00008 -0.00127 -0.00033
F27 -0.00068 0.00019 0.00116
F28 0.00029 0.00124 0.00132
F29 -0.00033 0.00125 0.00073
F30 0.00031 -0.00258 -0.00469
F31 -0.00086 -0.00276 -0.00107
F32 -0.00023 0.00113 0.00240
F33 -0.00147 0.00517 -0.00339
F34 0.00485 0.01525 0.01536
F35 0.00041 -0.00022 0.00031
F36 -0.00093 0.00020 0.00066
F37 -0.00029 -0.00104 0.00154
F38 0.00511 0.00146 -0.00243
F39 0.00083 -0.00080 0.00290
F40 -0.19301 -0.10073 -0.11081
F41 -0.00010 -0.00023 0.00076
F42 0.00186 0.00268 0.00262
F43 0.00002 0.00038 0.00250
F44 -0.00423 0.00287 -0.00556
F45 0.00721 0.00575 0.01123
F46 -0.00045 0.00099 0.00286
Zr1 -0.00006 -0.00198 -0.00550
Zr2 -0.00102 0.00265 -0.00382
In1 -0.00037 0.00154 -0.00471
In2 0.00299 0.00505 -0.00038
In3 0.00017 0.00116 -0.00548
In4 0.00137 -0.00107 -0.00479
In5 0.00102 -0.00696 -0.00453
In6 0.00080 -0.00121 -0.00236
Ta1 0.01095 -0.00285 -0.00690
Ta2 -0.00329 -0.01034 0.00968
Ta3 -0.00377 0.00440 -0.00267
Ta4 0.17149 0.09222 0.09489

F40 moved by -0.00244 -0.00237 -0.01461
F1 0.00171 -0.00491 0.00279
F2 -0.00065 -0.00067 0.00185
F3 -0.00050 0.00020 -0.00024
F4 -0.00086 0.00035 -0.00020
F5 0.00027 -0.00004 -0.00214
F6 0.00564 0.00146 0.00280
F7 -0.00318 0.00723 -0.00670
F8 -0.01470 -0.00817 -0.00271
F9 -0.00826 0.01185 0.02280
F10 -0.01289 0.01171 -0.01110
F11 -0.00027 -0.00022 -0.00156
F12 -0.00043 -0.00139 -0.00284
F13 -0.00114 0.00180 0.00025
F14 -0.00065 0.00011 -0.00035
F15 0.00490 0.00262 0.00240
F16 0.00341 -0.00566 -0.00975
F17 -0.00094 0.00079 -0.00024
F18 0.00065 -0.00059 -0.00005
F19 0.00164 0.00057 -0.00175
F20 -0.00058 -0.00027 -0.00142
F21 0.00192 -0.00307 0.00405
F22 -0.00073 -0.00063 0.00145
F23 -0.00037 0.00074 -0.00008
F24 0.00022 0.00008 -0.00103
F25 -0.00441 0.00955 -0.00878
F26 -0.00092 -0.00208 -0.00281
F27 -0.00057 0.00133 -0.00120
F28 0.00122 0.00054 -0.00112
F29 -0.00201 0.00069 -0.00179
F30 0.00014 -0.00024 -0.00243
F31 -0.00003 -0.00125 -0.00204
F32 -0.00156 0.00065 0.00586
F33 -0.00077 -0.00190 0.00166
F34 -0.00021 -0.01812 -0.02098
F35 0.00052 -0.00082 0.00043
F36 0.00010 -0.00089 -0.00125
F37 -0.00030 0.00259 -0.00317
F38 0.00395 0.00177 -0.00200
F39 0.00043 0.00058 0.00013
F40 0.20280 0.10381 0.11869
F41 0.00115 -0.00116 -0.00205
F42 -0.00008 -0.00070 -0.00131
F43 -0.00133 -0.00043 -0.00026
F44 0.00418 -0.00954 0.01290
F45 -0.01200 -0.00750 -0.01308
F46 0.00016 -0.00157 0.00134
Zr1 -0.00046 0.00195 0.00258
Zr2 -0.00014 -0.00078 0.00638
In1 -0.00104 0.00159 0.00173
In2 0.00145 -0.00279 0.00080
In3 0.00082 0.00092 0.00149
In4 0.00116 -0.00094 0.00291
In5 -0.00171 0.00586 0.00471
In6 0.00054 -0.00108 0.00559
Ta1 0.00687 0.00603 0.00369
Ta2 -0.00278 0.00221 -0.00853
Ta3 0.00228 -0.00901 0.00536
Ta4 -0.17167 -0.09319 -0.09966

F41 moved by 0.01500 0.00000 -0.00001
F1 0.00135 -0.00452 0.00279
F2 -0.00058 0.00002 0.00232
F3 0.00136 0.00107 0.00296
F4 -0.00098 -0.00153 0.00183
F5 -0.00109 0.00097 0.00023
F6 0.00553 0.00185 0.00247
F7 -0.00373 0.00889 -0.00772
F8 -0.01487 -0.00795 -0.00301
F9 -0.00414 0.00229 0.00545
F10 -0.00035 0.00296 -0.00279
F11 0.00266 -0.01711 0.00790
F12 -0.00351 -0.00095 -0.00102
F13 0.00565 -0.00377 0.00328
F14 -0.00104 -0.00237 0.00061
F15 0.00491 0.00308 0.00125
F16 0.00145 -0.00151 -0.00633
F17 0.00082 -0.00093 -0.00327
F18 0.00048 -0.00175 0.00196
F19 -0.00348 -0.00938 0.00466
F20 -0.00062 -0.00113 0.00079
F21 0.00144 0.00018 0.00119
F22 -0.00234 -0.00164 -0.00164
F23 0.00450 -0.00229 -0.00900
F24 0.00009 -0.00083 -0.00063
F25 -0.00146 0.00409 -0.00203
F26 -0.00421 -0.00671 -0.00747
F27 0.00146 0.01174 -0.01096
F28 0.00277 0.00162 0.00138
F29 -0.00139 0.00036 -0.00128
F30 0.00014 -0.00169 -0.00486
F31 -0.00036 -0.00172 -0.00203
F32 -0.00043 0.00065 0.00304
F33 -0.00119 0.00185 -0.00120
F34 0.00298 -0.00154 -0.00406
F35 0.00085 -0.00238 0.00118
F36 -0.00189 0.00061 0.00104
F37 0.00038 0.00830 -0.01273
F38 0.00476 0.00154 -0.00266
F39 0.00060 -0.00004 0.00126
F40 0.00833 0.00326 0.00336
F41 -0.14084 0.05714 0.08810
F42 0.00235 0.00170 0.00241
F43 0.05832 0.00795 0.01259
F44 -0.00007 -0.00259 0.00296
F45 -0.00289 -0.00076 -0.00191
F46 -0.00049 -0.00002 0.00272
Zr1 0.00190 0.00771 -0.01042
Zr2 0.01387 -0.02092 -0.02108
In1 -0.00192 -0.00298 0.00000
In2 -0.00074 0.00541 0.00261
In3 -0.00030 0.00544 -0.00697
In4 0.00376 0.00061 0.00103
In5 -0.00110 -0.00510 0.00081
In6 0.06149 -0.03042 -0.05390
Ta1 0.00946 0.00118 0.00296
Ta2 -0.00272 -0.00288 0.00445
Ta3 -0.00117 -0.00167 0.00499
Ta4 -0.00375 -0.00342 0.00240

F41 moved by -0.01500 0.00000 0.00001
F1 0.00191 -0.00635 0.00526
F2 -0.00243 0.00046 0.00459
F3 -0.00150 -0.00026 -0.00098
F4 -0.00087 0.00104 0.00026
F5 0.00086 -0.00063 -0.00220
F6 0.00738 0.00236 0.00532
F7 -0.00336 0.00781 -0.00637
F8 -0.01437 -0.00778 -0.00205
F9 -0.00505 0.00273 0.00764
F10 -0.00085 0.00079 0.00019
F11 -0.00342 0.01564 -0.00833
F12 0.00375 -0.00238 -0.00234
F13 -0.00782 0.00683 -0.00148
F14 -0.00011 0.00254 -0.00077
F15 0.00544 0.00357 0.00200
F16 0.00055 -0.00090 -0.00381
F17 -0.00013 0.00054 -0.00120
F18 -0.00049 0.00151 0.00021
F19 0.00625 0.00901 -0.00537
F20 0.00050 0.00142 -0.00090
F21 0.00179 -0.00024 0.00258
F22 -0.00095 0.00019 0.00074
F23 -0.00582 0.00238 0.01012
F24 -0.00113 0.00086 0.00159
F25 -0.00124 0.00379 -0.00087
F26 0.00341 0.00339 0.00438
F27 -0.00265 -0.01037 0.01106
F28 -0.00124 0.00018 -0.00116
F29 -0.00093 0.00159 0.00023
F30 0.00031 -0.00115 -0.00230
F31 -0.00054 -0.00231 -0.00107
F32 -0.00136 0.00113 0.00520
F33 -0.00106 0.00143 -0.00053
F34 0.00157 -0.00191 -0.00216
F35 0.00008 0.00132 -0.00043
F36 0.00107 -0.00132 -0.00160
F37 -0.00108 -0.00671 0.01107
F38 0.00432 0.00169 -0.00178
F39 0.00066 -0.00018 0.00178
F40 0.00882 0.00335 0.00455
F41 0.14571 -0.05983 -0.09241
F42 -0.00057 0.00027 -0.00112
F43 -0.05900 -0.00828 -0.01070
F44 0.00016 -0.00402 0.00440
F45 -0.00168 -0.00085 0.00013
F46 0.00019 -0.00055 0.00149
Zr1 -0.00245 -0.00775 0.00748
Zr2 -0.01435 0.02142 0.02237
In1 0.00051 0.00612 -0.00301
In2 0.00513 -0.00311 -0.00222
In3 0.00130 -0.00338 0.00296
In4 -0.00122 -0.00262 -0.00294
In5 0.00035 0.00397 -0.00072
In6 -0.06519 0.03061 0.06168
Ta1 0.00839 0.00194 -0.00620
Ta2 -0.00334 -0.00525 -0.00321
Ta3 -0.00038 -0.00283 -0.00230
Ta4 -0.00382 -0.00095 -0.00675

F41 moved by 0.00078 0.01498 -0.00002
F1 0.00186 -0.00723 0.00595
F2 -0.00152 -0.00014 0.00359
F3 -0.00152 0.00044 -0.00136
F4 -0.00081 0.00263 0.00021
F5 0.00065 0.00027 -0.00274
F6 0.00653 0.00187 0.00415
F7 -0.00337 0.00779 -0.00657
F8 -0.01455 -0.00805 -0.00214
F9 -0.00490 0.00254 0.00734
F10 -0.00076 -0.00006 0.00101
F11 -0.00632 0.01530 -0.00704
F12 0.00451 0.00200 0.00549
F13 -0.00618 0.00770 -0.00065
F14 0.00040 0.00465 -0.00086
F15 0.00550 0.00373 0.00191
F16 0.00070 -0.00110 -0.00416
F17 -0.00038 0.00097 -0.00082
F18 -0.00183 0.00358 0.00160
F19 -0.00326 0.03508 -0.00675
F20 0.00153 0.00356 0.00027
F21 0.00171 -0.00008 0.00245
F22 -0.00085 0.00039 0.00083
F23 -0.00483 0.00269 0.01066
F24 -0.00138 0.00135 0.00185
F25 -0.00131 0.00397 -0.00090
F26 0.00187 0.00292 0.00573
F27 0.00045 -0.00499 0.00043
F28 0.00182 0.00070 0.00209
F29 -0.00067 0.00204 0.00073
F30 0.00032 -0.00112 -0.00253
F31 -0.00041 -0.00166 -0.00152
F32 -0.00131 0.00118 0.00502
F33 -0.00107 0.00222 -0.00120
F34 0.00235 -0.00239 -0.00316
F35 0.00005 0.00240 -0.00072
F36 -0.00055 0.00264 -0.00375
F37 0.00198 -0.00860 -0.00214
F38 0.00434 0.00183 -0.00186
F39 0.00068 0.00060 0.00121
F40 0.00866 0.00312 0.00441
F41 0.05054 -0.09294 -0.04889
F42 0.00001 0.00103 -0.00126
F43 -0.01109 -0.01256 -0.00716
F44 0.00015 -0.00405 0.00422
F45 -0.00234 -0.00128 -0.00080
F46 -0.00023 0.00021 0.00085
Zr1 0.00023 -0.01573 0.00726
Zr2 -0.01787 0.04805 0.03042
In1 -0.00065 0.00311 0.00040
In2 0.00376 -0.00547 -0.00444
In3 0.00237 -0.01066 0.00437
In4 -0.00124 -0.00466 -0.00631
In5 -0.00045 0.00170 0.00356
In6 -0.01265 0.01485 0.01657
Ta1 0.00868 0.00370 -0.00485
Ta2 -0.00323 -0.00645 -0.00266
Ta3 -0.00036 -0.00435 -0.00184
Ta4 -0.00378 0.00073 -0.00548

F41 moved by -0.00078 -0.01498 0.00002
F1 0.00140 -0.00364 0.00209
F2 -0.00147 0.00062 0.00330
F3 0.00143 0.00040 0.00339
F4 -0.00103 -0.00313 0.00189
F5 -0.00091 0.00010 0.00081
F6 0.00636 0.00233 0.00362
F7 -0.00372 0.00891 -0.00753
F8 -0.01469 -0.00769 -0.00292
F9 -0.00430 0.00248 0.00575
F10 -0.00044 0.00382 -0.00361
F11 0.00536 -0.01686 0.00671
F12 -0.00431 -0.00537 -0.00896
F13 0.00399 -0.00468 0.00249
F14 -0.00156 -0.00448 0.00069
F15 0.00485 0.00292 0.00134
F16 0.00130 -0.00131 -0.00598
F17 0.00107 -0.00136 -0.00366
F18 0.00184 -0.00384 0.00055
F19 0.00636 -0.03709 0.00619
F20 -0.00168 -0.00330 -0.00038
F21 0.00151 0.00002 0.00131
F22 -0.00245 -0.00185 -0.00174
F23 0.00347 -0.00265 -0.00960
F24 0.00034 -0.00132 -0.00089
F25 -0.00139 0.00392 -0.00200
F26 -0.00272 -0.00627 -0.00880
F27 -0.00168 0.00660 -0.00054
F28 -0.00028 0.00103 -0.00190
F29 -0.00166 -0.00011 -0.00178
F30 0.00013 -0.00172 -0.00464
F31 -0.00048 -0.00236 -0.00159
F32 -0.00048 0.00060 0.00320
F33 -0.00118 0.00106 -0.00055
F34 0.00219 -0.00107 -0.00306
F35 0.00088 -0.00345 0.00146
F36 -0.00027 -0.00328 0.00313
F37 -0.00262 0.01012 0.00065
F38 0.00474 0.00141 -0.00259
F39 0.00058 -0.00082 0.00183
F40 0.00849 0.00349 0.00350
F41 -0.05102 0.09412 0.04954
F42 0.00176 0.00091 0.00254
F43 0.00982 0.01266 0.00954
F44 -0.00006 -0.00256 0.00315
F45 -0.00222 -0.00034 -0.00098
F46 -0.00007 -0.00079 0.00334
Zr1 -0.00073 0.01570 -0.01017
Zr2 0.01844 -0.04753 -0.03006
In1 -0.00078 -0.00006 -0.00339
In2 0.00064 0.00777 0.00485
In3 -0.00142 0.01279 -0.00850
In4 0.00376 0.00269 0.00438
In5 -0.00031 -0.00278 -0.00344
In6 0.01383 -0.01729 -0.01323
Ta1 0.00918 -0.00057 0.00166
Ta2 -0.00283 -0.00167 0.00393
Ta3 -0.00118 -0.00016 0.00454
Ta4 -0.00378 -0.00511 0.00115

F41 moved by 0.00244 0.00237 0.01461
F1 0.00199 -0.00743 0.00687
F2 -0.00275 0.00039 0.00581
F3 -0.00200 -0.00121 -0.00227
F4 -0.00062 0.00290 -0.00094
F5 0.00110 -0.00117 -0.00284
F6 0.00774 0.00237 0.00606
F7 -0.00318 0.00718 -0.00563
F8 -0.01416 -0.00775 -0.00150
F9 -0.00557 0.00301 0.00885
F10 -0.00064 -0.00023 0.00194
F11 -0.00142 0.00982 -0.01058
F12 0.00562 0.00659 0.00733
F13 -0.00960 0.01140 -0.00370
F14 -0.00024 0.00408 -0.00165
F15 0.00565 0.00372 0.00245
F16 0.00006 -0.00062 -0.00247
F17 -0.00092 0.00136 0.00020
F18 0.00049 0.00118 -0.00125
F19 0.00231 0.00819 -0.01266
F20 -0.00036 0.00103 -0.00274
F21 0.00198 -0.00058 0.00334
F22 -0.00042 0.00060 0.00159
F23 -0.00417 0.00255 0.00914
F24 -0.00171 0.00156 0.00251
F25 -0.00111 0.00368 -0.00026
F26 0.00244 0.00611 0.00656
F27 -0.00594 -0.01238 0.01170
F28 0.00295 0.00291 0.00230
F29 -0.00036 0.00259 0.00137
F30 0.00040 -0.00084 -0.00091
F31 -0.00059 -0.00250 -0.00062
F32 -0.00188 0.00134 0.00634
F33 -0.00100 0.00086 0.00020
F34 0.00090 -0.00176 -0.00082
F35 0.00012 0.00187 -0.00059
F36 0.00072 -0.00167 -0.00294
F37 -0.00849 -0.00994 0.01866
F38 0.00409 0.00180 -0.00130
F39 0.00073 -0.00026 0.00210
F40 0.00922 0.00354 0.00518
F41 0.07420 -0.05845 -0.10746
F42 -0.00073 -0.00058 -0.00150
F43 -0.01042 -0.00905 -0.01714
F44 0.00028 -0.00471 0.00519
F45 -0.00114 -0.00071 0.00120
F46 0.00014 -0.00070 0.00138
Zr1 -0.00197 -0.00671 0.01059
Zr2 -0.01326 0.02952 0.05782
In1 0.00052 0.00849 -0.00389
In2 0.00317 -0.00688 -0.00566
In3 0.00146 -0.00346 0.00755
In4 -0.00186 -0.00710 -0.00707
In5 0.00072 0.00700 -0.00213
In6 -0.03332 0.01580 0.04332
Ta1 0.00828 0.00294 -0.01144
Ta2 -0.00327 -0.00562 -0.00740
Ta3 -0.00021 -0.00373 -0.00616
Ta4 -0.00401 -0.00032 -0.01195

F41 moved by -0.00244 -0.00237 -0.01461
F1 0.00127 -0.00343 0.00118
F2 -0.00026 0.00009 0.00110
F3 0.00185 0.00202 0.00424
F4 -0.00122 -0.00337 0.00301
F5 -0.00133 0.00152 0.00087
F6 0.00517 0.00184 0.00172
F7 -0.00391 0.00952 -0.00847
F8 -0.01507 -0.00798 -0.00355
F9 -0.00362 0.00201 0.00424
F10 -0.00056 0.00398 -0.00454
F11 0.00068 -0.01166 0.01024
F12 -0.00549 -0.01018 -0.01096
F13 0.00760 -0.00858 0.00562
F14 -0.00091 -0.00395 0.00151
F15 0.00469 0.00293 0.00080
F16 0.00194 -0.00179 -0.00766
F17 0.00161 -0.00176 -0.00467
F18 -0.00049 -0.00145 0.00342
F19 0.00051 -0.00853 0.01202
F20 0.00023 -0.00076 0.00263
F21 0.00125 0.00052 0.00043
F22 -0.00287 -0.00206 -0.00249
F23 0.00275 -0.00246 -0.00795
F24 0.00068 -0.00153 -0.00155
F25 -0.00159 0.00421 -0.00264
F26 -0.00327 -0.00935 -0.00958
F27 0.00458 0.01375 -0.01163
F28 -0.00134 -0.00111 -0.00210
F29 -0.00197 -0.00064 -0.00242
F30 0.00005 -0.00199 -0.00625
F31 -0.00030 -0.00151 -0.00249
F32 0.00009 0.00044 0.00189
F33 -0.00125 0.00242 -0.00193
F34 0.00366 -0.00168 -0.00541
F35 0.00081 -0.00295 0.00135
F36 -0.00155 0.00096 0.00241
F37 0.00820 0.01173 -0.02085
F38 0.00498 0.00144 -0.00314
F39 0.00053 0.00004 0.00094
F40 0.00792 0.00307 0.00273
F41 -0.07340 0.05864 0.10790
F42 0.00253 0.00255 0.00283
F43 0.00909 0.00915 0.01956
F44 -0.00019 -0.00189 0.00218
F45 -0.00344 -0.00091 -0.00298
F46 -0.00045 0.00014 0.00285
Zr1 0.00144 0.00682 -0.01366
Zr2 0.01418 -0.03003 -0.05760
In1 -0.00194 -0.00535 0.00090
In2 0.00127 0.00923 0.00608
In3 -0.00045 0.00552 -0.01154
In4 0.00436 0.00506 0.00516
In5 -0.00148 -0.00821 0.00219
In6 0.03255 -0.01737 -0.03926
Ta1 0.00956 0.00019 0.00820
Ta2 -0.00279 -0.00249 0.00864
Ta3 -0.00133 -0.00078 0.00886
Ta4 -0.00355 -0.00406 0.00763

F42 moved by 0.01500 0.00000 -0.00001
F1 0.00170 -0.00610 0.00488
F2 -0.00186 0.00059 0.00429
F3 0.00012 0.00097 0.00166
F4 -0.00083 -0.00096 0.00230
F5 -0.00049 0.00083 0.00012
F6 0.00684 0.00234 0.00453
F7 -0.00346 0.00807 -0.00659
F8 -0.01443 -0.00777 -0.00217
F9 -0.00576 0.00336 0.00834
F10 -0.00081 0.00379 -0.00221
F11 -0.00044 -0.00621 0.01630
F12 0.00080 0.00008 -0.00214
F13 -0.00222 0.00327 0.00046
F14 0.00327 0.00896 -0.00665
F15 0.00564 0.00307 0.00168
F16 0.00067 -0.00094 -0.00417
F17 0.00152 -0.00043 -0.00435
F18 -0.00416 0.00063 0.00170
F19 0.00216 0.00202 -0.00193
F20 0.00589 0.00278 0.00968
F21 0.00204 -0.00083 0.00240
F22 -0.00227 -0.00119 -0.00136
F23 -0.00102 0.00140 -0.00010
F24 -0.00110 0.00030 0.00150
F25 -0.00115 0.00359 -0.00081
F26 0.00020 -0.00180 -0.00041
F27 -0.00062 0.00067 0.00018
F28 0.00037 0.00060 0.00063
F29 -0.00075 0.00135 0.00035
F30 0.00032 -0.00117 -0.00219
F31 -0.00052 -0.00227 -0.00091
F32 -0.00098 0.00065 0.00469
F33 0.00035 -0.00686 0.00704
F34 -0.00661 0.00669 0.00720
F35 -0.00480 0.00098 -0.00341
F36 0.04220 -0.01243 -0.01615
F37 0.00684 0.01732 -0.00795
F38 0.00430 0.00162 -0.00171
F39 0.00077 -0.00043 0.00245
F40 0.00910 0.00405 0.00475
F41 0.00198 -0.00164 -0.00239
F42 -0.17425 -0.06914 -0.07616
F43 -0.00208 -0.00069 -0.00068
F44 -0.00010 -0.00379 0.00467
F45 -0.00123 -0.00048 -0.00009
F46 0.03149 0.00853 -0.01644
Zr1 0.02686 0.04163 0.02788
Zr2 -0.00035 -0.00828 0.00954
In1 -0.00043 0.00099 -0.00366
In2 0.00359 -0.00373 0.00515
In3 -0.00152 -0.00218 -0.00438
In4 0.00113 -0.00051 -0.00366
In5 0.07096 0.01030 0.05497
In6 0.00078 0.00368 0.00034
Ta1 0.00877 0.00156 -0.00490
Ta2 -0.00544 0.00162 -0.00048
Ta3 -0.00064 -0.00217 -0.00293
Ta4 -0.00035 -0.00629 -0.00871

F42 moved by -0.01500 0.00000 0.00001
F1 0.00155 -0.00476 0.00317
F2 -0.00114 -0.00011 0.00262
F3 -0.00025 -0.00016 0.00034
F4 -0.00101 0.00046 -0.00021
F5 0.00024 -0.00048 -0.00208
F6 0.00607 0.00187 0.00326
F7 -0.00364 0.00863 -0.00751
F8 -0.01480 -0.00797 -0.00289
F9 -0.00344 0.00167 0.00477
F10 -0.00040 -0.00004 -0.00039
F11 -0.00054 0.00443 -0.01663
F12 -0.00055 -0.00343 -0.00124
F13 0.00004 -0.00024 0.00135
F14 -0.00435 -0.00870 0.00642
F15 0.00471 0.00358 0.00156
F16 0.00133 -0.00147 -0.00596
F17 -0.00083 0.00005 -0.00013
F18 0.00412 -0.00092 0.00044
F19 0.00074 -0.00260 0.00120
F20 -0.00593 -0.00247 -0.00968
F21 0.00119 0.00077 0.00137
F22 -0.00101 -0.00026 0.00047
F23 -0.00037 -0.00132 0.00130
F24 0.00007 -0.00027 -0.00054
F25 -0.00154 0.00429 -0.00209
F26 -0.00104 -0.00156 -0.00272
F27 -0.00064 0.00085 -0.00022
F28 0.00114 0.00118 -0.00043
F29 -0.00157 0.00060 -0.00140
F30 0.00012 -0.00167 -0.00497
F31 -0.00038 -0.00175 -0.00219
F32 -0.00081 0.00113 0.00355
F33 -0.00252 0.01022 -0.00887
F34 0.01126 -0.01007 -0.01329
F35 0.00562 -0.00225 0.00416
F36 -0.04373 0.01200 0.01614
F37 -0.00753 -0.01611 0.00644
F38 0.00477 0.00162 -0.00273
F39 0.00049 0.00020 0.00060
F40 0.00805 0.00257 0.00317
F41 -0.00094 0.00026 0.00113
F42 0.18208 0.06917 0.08114
F43 0.00080 0.00067 0.00293
F44 0.00018 -0.00283 0.00271
F45 -0.00335 -0.00114 -0.00169
F46 -0.03126 -0.00859 0.02004
Zr1 -0.02590 -0.03907 -0.02913
Zr2 -0.00085 0.01016 -0.00706
In1 -0.00098 0.00214 0.00064
In2 0.00088 0.00601 -0.00474
In3 0.00247 0.00425 0.00034
In4 0.00140 -0.00149 0.00173
In5 -0.07898 -0.01244 -0.06035
In6 0.00058 -0.00598 0.00289
Ta1 0.00907 0.00156 0.00165
Ta2 -0.00065 -0.00978 0.00173
Ta3 -0.00090 -0.00233 0.00559
Ta4 -0.00715 0.00190 0.00429

F42 moved by 0.00078 0.01498 -0.00002
F1 0.00166 -0.00572 0.00447
F2 -0.00178 0.00063 0.00407
F3 0.00043 0.00155 0.00220
F4 -0.00082 -0.00193 0.00303
F5 -0.00061 0.00105 0.00037
F6 0.00674 0.00236 0.00433
F7 -0.00353 0.00831 -0.00686
F8 -0.01445 -0.00768 -0.00230
F9 -0.00614 0.00376 0.00917
F10 -0.00083 0.00504 -0.00233
F11 -0.00263 -0.01152 0.00145
F12 0.00118 0.00176 -0.00156
F13 -0.00323 0.00571 0.00137
F14 0.00201 0.00827 -0.00475
F15 0.00494 0.00289 0.00133
F16 0.00077 -0.00085 -0.00444
F17 0.00150 -0.00015 -0.00448
F18 -0.00479 0.00512 0.00803
F19 0.00211 0.00343 -0.00245
F20 0.00528 0.00392 0.01149
F21 0.00149 0.00040 0.00154
F22 -0.00263 -0.00061 -0.00251
F23 -0.00182 0.00340 0.00068
F24 -0.00102 0.00010 0.00138
F25 -0.00110 0.00346 -0.00077
F26 -0.00042 -0.00215 -0.00134
F27 -0.00059 0.00151 -0.00047
F28 0.00081 0.00033 -0.00012
F29 -0.00081 0.00116 0.00021
F30 0.00031 -0.00138 -0.00241
F31 -0.00055 -0.00238 -0.00095
F32 -0.00068 0.00067 0.00378
F33 -0.00117 -0.00199 -0.00031
F34 -0.00122 0.00997 0.01845
F35 0.00307 0.02618 -0.00824
F36 0.00880 -0.01224 -0.00512
F37 0.00756 0.01441 -0.00592
F38 0.00427 0.00154 -0.00171
F39 0.00076 -0.00052 0.00253
F40 0.00934 0.00466 0.00539
F41 0.00130 -0.00071 -0.00245
F42 -0.07956 -0.11814 -0.04873
F43 -0.00077 0.00136 -0.00138
F44 -0.00013 -0.00445 0.00527
F45 -0.00191 -0.00105 0.00024
F46 0.01605 -0.00257 -0.00910
Zr1 0.04725 0.08105 0.03686
Zr2 -0.00082 -0.01586 0.00876
In1 -0.00052 0.00031 -0.00360
In2 0.00082 -0.01127 0.00546
In3 -0.00063 -0.00390 -0.00727
In4 0.00137 0.00044 -0.00304
In5 -0.00259 0.01219 0.00413
In6 0.00123 0.00155 0.00513
Ta1 0.00885 0.00086 -0.00365
Ta2 -0.00300 -0.00218 0.00400
Ta3 -0.00064 -0.00148 -0.00264
Ta4 0.00149 -0.00864 -0.01418

F42 moved by -0.00078 -0.01498 0.00002
F1 0.00159 -0.00515 0.00359
F2 -0.00123 -0.00015 0.00285
F3 -0.00056 -0.00072 -0.00019
F4 -0.00102 0.00142 -0.00092
F5 0.00036 -0.00070 -0.00231
F6 0.00617 0.00186 0.00347
F7 -0.00356 0.00839 -0.00723
F8 -0.01478 -0.00805 -0.00275
F9 -0.00305 0.00127 0.00393
F10 -0.00037 -0.00127 -0.00028
F11 0.00177 0.00976 -0.00199
F12 -0.00092 -0.00512 -0.00183
F13 0.00103 -0.00266 0.00046
F14 -0.00314 -0.00804 0.00455
F15 0.00540 0.00375 0.00193
F16 0.00123 -0.00156 -0.00568
F17 -0.00078 -0.00026 -0.00002
F18 0.00470 -0.00529 -0.00576
F19 0.00078 -0.00400 0.00172
F20 -0.00531 -0.00355 -0.01137
F21 0.00175 -0.00048 0.00225
F22 -0.00069 -0.00086 0.00157
F23 0.00041 -0.00330 0.00052
F24 -0.00002 -0.00007 -0.00041
F25 -0.00160 0.00442 -0.00212
F26 -0.00042 -0.00120 -0.00179
F27 -0.00066 0.00001 0.00044
F28 0.00070 0.00146 0.00033
F29 -0.00152 0.00079 -0.00125
F30 0.00014 -0.00146 -0.00473
F31 -0.00035 -0.00165 -0.00215
F32 -0.00111 0.00111 0.00447
F33 -0.00105 0.00515 -0.00131
F34 0.00572 -0.01346 -0.02500
F35 -0.00208 -0.02629 0.00872
F36 -0.00925 0.01135 0.00438
F37 -0.00836 -0.01298 0.00427
F38 0.00480 0.00170 -0.00273
F39 0.00050 0.00029 0.00053
F40 0.00782 0.00195 0.00252
F41 -0.00027 -0.00065 0.00119
F42 0.07702 0.11605 0.04751
F43 -0.00053 -0.00140 0.00366
F44 0.00022 -0.00214 0.00210
F45 -0.00264 -0.00054 -0.00200
F46 -0.01618 0.00185 0.01316
Zr1 -0.04395 -0.07748 -0.03678
Zr2 -0.00032 0.01771 -0.00627
In1 -0.00088 0.00280 0.00054
In2 0.00357 0.01353 -0.00497
In3 0.00159 0.00597 0.00319
In4 0.00117 -0.00244 0.00111
In5 0.00211 -0.01340 -0.00378
In6 0.00011 -0.00390 -0.00194
Ta1 0.00899 0.00226 0.00036
Ta2 -0.00308 -0.00580 -0.00281
Ta3 -0.00090 -0.00302 0.00527
Ta4 -0.00906 0.00420 0.00981

F42 moved by 0.00244 0.00237 0.01461
F1 0.00179 -0.00695 0.00598
F2 -0.00231 0.00095 0.00532
F3 0.00055 0.00151 0.00258
F4 -0.00110 -0.00117 0.00353
F5 -0.00079 0.00110 0.00085
F6 0.00730 0.00258 0.00529
F7 -0.00333 0.00767 -0.00599
F8 -0.01423 -0.00768 -0.00174
F9 -0.00674 0.00424 0.01018
F10 -0.00097 0.00574 -0.00334
F11 0.01047 -0.00943 0.03640
F12 -0.00016 0.00018 -0.00344
F13 -0.00212 0.00362 -0.00058
F14 0.00327 0.01285 -0.00985
F15 0.00544 0.00250 0.00214
F16 0.00027 -0.00064 -0.00308
F17 0.00213 -0.00140 -0.00543
F18 -0.00510 0.00702 0.00700
F19 0.00215 0.00275 -0.00251
F20 0.00419 0.00303 0.00819
F21 0.00233 -0.00145 0.00292
F22 -0.00283 -0.00174 -0.00223
F23 -0.00047 0.00135 -0.00189
F24 -0.00179 0.00071 0.00263
F25 -0.00094 0.00325 -0.00009
F26 0.00090 -0.00166 0.00115
F27 -0.00061 0.00013 0.00084
F28 -0.00004 0.00049 0.00160
F29 -0.00025 0.00188 0.00140
F30 0.00043 -0.00087 -0.00060
F31 -0.00058 -0.00256 -0.00021
F32 -0.00122 0.00055 0.00539
F33 0.00129 -0.01016 0.00998
F34 -0.00399 0.01963 0.02409
F35 -0.00379 0.00044 -0.00808
F36 0.01008 -0.00774 -0.01184
F37 0.00389 0.01387 -0.01020
F38 0.00403 0.00164 -0.00112
F39 0.00092 -0.00078 0.00345
F40 0.00963 0.00508 0.00588
F41 0.00259 -0.00279 -0.00334
F42 -0.11476 -0.07229 -0.14010
F43 -0.00280 -0.00200 -0.00159
F44 -0.00025 -0.00396 0.00570
F45 -0.00141 0.00017 0.00030
F46 -0.00176 -0.00853 -0.00671
Zr1 0.03316 0.04560 0.05364
Zr2 0.00024 -0.00719 0.01449
In1 -0.00031 0.00095 -0.00611
In2 0.00339 -0.00451 0.01018
In3 0.00002 -0.00482 -0.00740
In4 0.00103 -0.00062 -0.00705
In5 0.05653 0.00794 0.05171
In6 0.00055 0.00828 -0.00226
Ta1 0.00861 0.00178 -0.00894
Ta2 -0.00534 0.00596 -0.00260
Ta3 -0.00050 -0.00227 -0.00773
Ta4 0.00334 -0.01219 -0.01676

F42 moved by -0.00244 -0.00237 -0.01461
F1 0.00147 -0.00392 0.00207
F2 -0.00069 -0.00047 0.00158
F3 -0.00068 -0.00069 -0.00059
F4 -0.00075 0.00068 -0.00144
F5 0.00055 -0.00075 -0.00282
F6 0.00561 0.00163 0.00249
F7 -0.00377 0.00903 -0.00810
F8 -0.01501 -0.00806 -0.00332
F9 -0.00244 0.00077 0.00290
F10 -0.00022 -0.00202 0.00077
F11 -0.01074 0.00748 -0.03527
F12 0.00043 -0.00350 0.00007
F13 -0.00008 -0.00057 0.00239
F14 -0.00433 -0.01243 0.00953
F15 0.00490 0.00415 0.00112
F16 0.00173 -0.00177 -0.00705
F17 -0.00145 0.00101 0.00098
F18 0.00501 -0.00715 -0.00475
F19 0.00075 -0.00331 0.00177
F20 -0.00433 -0.00277 -0.00832
F21 0.00089 0.00140 0.00085
F22 -0.00044 0.00030 0.00135
F23 -0.00093 -0.00126 0.00311
F24 0.00076 -0.00068 -0.00167
F25 -0.00176 0.00464 -0.00281
F26 -0.00172 -0.00169 -0.00425
F27 -0.00064 0.00138 -0.00088
F28 0.00154 0.00128 -0.00140
F29 -0.00208 0.00007 -0.00245
F30 0.00002 -0.00197 -0.00657
F31 -0.00031 -0.00146 -0.00290
F32 -0.00057 0.00124 0.00285
F33 -0.00358 0.01361 -0.01189
F34 0.00858 -0.02379 -0.03111
F35 0.00461 -0.00173 0.00884
F36 -0.01053 0.00690 0.01115
F37 -0.00446 -0.01235 0.00866
F38 0.00505 0.00160 -0.00332
F39 0.00034 0.00056 -0.00041
F40 0.00751 0.00152 0.00201
F41 -0.00154 0.00140 0.00204
F42 0.11835 0.07229 0.14138
F43 0.00150 0.00198 0.00380
F44 0.00035 -0.00264 0.00166
F45 -0.00314 -0.00176 -0.00203
F46 0.00124 0.00786 0.01109
Zr1 -0.03103 -0.04227 -0.05500
Zr2 -0.00143 0.00894 -0.01195
In1 -0.00111 0.00217 0.00311
In2 0.00109 0.00682 -0.00980
In3 0.00098 0.00689 0.00337
In4 0.00150 -0.00139 0.00513
In5 -0.06234 -0.00956 -0.05386
In6 0.00082 -0.01048 0.00552
Ta1 0.00924 0.00135 0.00570
Ta2 -0.00070 -0.01414 0.00381
Ta3 -0.00104 -0.00224 0.01042
Ta4 -0.01101 0.00787 0.01246

F43 moved by 0.01500 0.00000 -0.00001
F1 0.00169 -0.00647 0.00559
F2 -0.00219 0.00030 0.00462
F3 -0.00150 -0.00046 -0.00075
F4 -0.00096 0.00147 0.00018
F5 0.00068 -0.00051 -0.00214
F6 0.00724 0.00226 0.00521
F7 -0.00335 0.00773 -0.00630
F8 -0.01438 -0.00780 -0.00198
F9 -0.00507 0.00272 0.00772
F10 -0.00070 0.00035 0.00085
F11 0.00288 0.01405 -0.00687
F12 0.01969 -0.00174 0.00467
F13 -0.00903 0.00862 0.00057
F14 -0.00007 0.00334 -0.00112
F15 0.00547 0.00362 0.00204
F16 0.00050 -0.00089 -0.00368
F17 -0.00036 0.00080 -0.00084
F18 -0.00036 0.00146 0.00012
F19 0.00493 0.00672 -0.00823
F20 0.00048 0.00151 -0.00097
F21 0.00179 -0.00025 0.00265
F22 -0.00087 0.00021 0.00081
F23 -0.00409 0.00216 0.00557
F24 -0.00110 0.00065 0.00136
F25 -0.00120 0.00380 -0.00083
F26 0.00054 -0.00059 -0.00058
F27 0.00136 -0.00629 0.00742
F28 -0.00491 0.00353 0.00485
F29 -0.00058 0.00190 0.00057
F30 0.00031 -0.00112 -0.00220
F31 -0.00051 -0.00231 -0.00106
F32 -0.00142 0.00117 0.00531
F33 -0.00107 0.00155 -0.00060
F34 0.00169 -0.00200 -0.00235
F35 0.00010 0.00177 -0.00052
F36 0.00066 -0.00090 -0.00201
F37 0.00440 -0.00896 0.00932
F38 0.00431 0.00171 -0.00174
F39 0.00069 -0.00020 0.00185
F40 0.00888 0.00333 0.00459
F41 0.05891 -0.01411 -0.01805
F42 -0.00054 0.00093 -0.00130
F43 -0.14861 -0.07311 -0.08867
F44 0.00019 -0.00413 0.00446
F45 -0.00170 -0.00094 0.00019
F46 0.00019 -0.00043 0.00136
Zr1 -0.00229 -0.00894 0.00752
Zr2 0.05090 0.05285 0.05074
In1 0.00015 0.00578 -0.00314
In2 0.00346 -0.00473 -0.00373
In3 0.00141 -0.00366 0.00340
In4 0.00134 -0.00439 -0.00401
In5 0.00084 0.00425 -0.00022
In6 0.02055 0.02103 0.04044
Ta1 0.00851 0.00227 -0.00681
Ta2 -0.00320 -0.00554 -0.00366
Ta3 -0.00061 -0.00298 -0.00251
Ta4 -0.00409 -0.00039 -0.00707

F43 moved by -0.01500 0.00000 0.00001
F1 0.00157 -0.00438 0.00243
F2 -0.00082 0.00018 0.00227
F3 0.00138 0.00130 0.00274
F4 -0.00089 -0.00199 0.00192
F5 -0.00093 0.00086 0.00019
F6 0.00567 0.00195 0.00257
F7 -0.00375 0.00898 -0.00781
F8 -0.01486 -0.00793 -0.00308
F9 -0.00412 0.00230 0.00537
F10 -0.00050 0.00341 -0.00347
F11 -0.00372 -0.01570 0.00653
F12 -0.01971 -0.00161 -0.00817
F13 0.00704 -0.00548 0.00141
F14 -0.00110 -0.00321 0.00097
F15 0.00487 0.00303 0.00120
F16 0.00150 -0.00152 -0.00647
F17 0.00106 -0.00120 -0.00364
F18 0.00036 -0.00172 0.00205
F19 -0.00207 -0.00745 0.00764
F20 -0.00062 -0.00124 0.00086
F21 0.00144 0.00019 0.00111
F22 -0.00243 -0.00167 -0.00172
F23 0.00280 -0.00210 -0.00448
F24 0.00008 -0.00063 -0.00042
F25 -0.00149 0.00409 -0.00207
F26 -0.00139 -0.00279 -0.00256
F27 -0.00264 0.00774 -0.00738
F28 0.00644 -0.00181 -0.00474
F29 -0.00176 0.00003 -0.00163
F30 0.00014 -0.00171 -0.00498
F31 -0.00038 -0.00171 -0.00205
F32 -0.00036 0.00061 0.00291
F33 -0.00118 0.00173 -0.00113
F34 0.00286 -0.00145 -0.00387
F35 0.00083 -0.00284 0.00128
F36 -0.00148 0.00021 0.00145
F37 -0.00498 0.01069 -0.01113
F38 0.00477 0.00152 -0.00271
F39 0.00056 -0.00002 0.00119
F40 0.00827 0.00327 0.00331
F41 -0.05837 0.01300 0.01710
F42 0.00233 0.00102 0.00261
F43 0.15083 0.07483 0.09203
F44 -0.00010 -0.00247 0.00290
F45 -0.00288 -0.00068 -0.00197
F46 -0.00050 -0.00014 0.00285
Zr1 0.00180 0.00900 -0.01053
Zr2 -0.05625 -0.05471 -0.05193
In1 -0.00155 -0.00267 0.00014
In2 0.00097 0.00710 0.00414
In3 -0.00046 0.00580 -0.00748
In4 0.00117 0.00244 0.00214
In5 -0.00163 -0.00542 0.00031
In6 -0.01788 -0.02178 -0.03478
Ta1 0.00933 0.00084 0.00361
Ta2 -0.00286 -0.00257 0.00493
Ta3 -0.00093 -0.00151 0.00523
Ta4 -0.00347 -0.00401 0.00277

F43 moved by 0.00078 0.01498 -0.00002
F1 0.00159 -0.00705 0.00603
F2 -0.00164 -0.00015 0.00384
F3 -0.00099 0.00096 -0.00157
F4 -0.00096 0.00253 0.00014
F5 0.00043 0.00010 -0.00218
F6 0.00670 0.00195 0.00441
F7 -0.00336 0.00774 -0.00648
F8 -0.01451 -0.00800 -0.00209
F9 -0.00490 0.00254 0.00737
F10 -0.00069 -0.00030 0.00130
F11 0.00663 0.01876 -0.00667
F12 0.01354 0.00097 0.00652
F13 0.00012 0.02713 0.01327
F14 0.00006 0.00512 -0.00125
F15 0.00552 0.00376 0.00196
F16 0.00065 -0.00106 -0.00402
F17 -0.00057 0.00106 -0.00054
F18 -0.00108 0.00324 0.00075
F19 0.00433 0.00526 -0.00611
F20 0.00095 0.00285 -0.00017
F21 0.00173 -0.00014 0.00255
F22 -0.00074 0.00032 0.00094
F23 -0.00217 0.00068 0.00526
F24 -0.00124 0.00093 0.00146
F25 -0.00127 0.00396 -0.00091
F26 0.00039 -0.00069 -0.00002
F27 -0.00018 -0.00513 0.00271
F28 -0.00451 0.00444 0.00936
F29 -0.00038 0.00221 0.00087
F30 0.00031 -0.00113 -0.00248
F31 -0.00044 -0.00186 -0.00142
F32 -0.00138 0.00120 0.00515
F33 -0.00107 0.00230 -0.00116
F34 0.00236 -0.00243 -0.00328
F35 -0.00014 0.00353 -0.00044
F36 -0.00035 0.00062 -0.00222
F37 -0.00290 -0.00779 -0.00087
F38 0.00435 0.00181 -0.00184
F39 0.00070 0.00045 0.00126
F40 0.00870 0.00312 0.00441
F41 0.01176 -0.01447 -0.01011
F42 0.00014 0.00240 -0.00162
F43 -0.08171 -0.10090 -0.08027
F44 0.00016 -0.00407 0.00423
F45 -0.00233 -0.00126 -0.00081
F46 -0.00004 0.00030 0.00110
Zr1 -0.00169 -0.01661 0.00809
Zr2 0.03123 0.05727 0.03499
In1 0.00000 0.00388 -0.00002
In2 0.00421 -0.00603 -0.00819
In3 0.00022 -0.00756 0.00327
In4 0.00187 -0.00560 -0.00559
In5 0.00073 0.00093 0.00348
In6 0.02087 0.02402 0.03367
Ta1 0.00868 0.00349 -0.00551
Ta2 -0.00315 -0.00652 -0.00324
Ta3 -0.00058 -0.00406 -0.00178
Ta4 -0.00396 0.00098 -0.00554

F43 moved by -0.00078 -0.01498 0.00002
F1 0.00167 -0.00382 0.00202
F2 -0.00136 0.00063 0.00306
F3 0.00087 -0.00013 0.00358
F4 -0.00088 -0.00302 0.00196
F5 -0.00068 0.00026 0.00022
F6 0.00620 0.00225 0.00336
F7 -0.00373 0.00896 -0.00762
F8 -0.01473 -0.00773 -0.00297
F9 -0.00430 0.00248 0.00573
F10 -0.00051 0.00405 -0.00390
F11 -0.00720 -0.02011 0.00633
F12 -0.01346 -0.00437 -0.00997
F13 -0.00236 -0.02505 -0.01195
F14 -0.00120 -0.00495 0.00109
F15 0.00482 0.00289 0.00129
F16 0.00136 -0.00135 -0.00612
F17 0.00126 -0.00144 -0.00394
F18 0.00106 -0.00349 0.00142
F19 -0.00149 -0.00587 0.00540
F20 -0.00107 -0.00255 0.00007
F21 0.00149 0.00008 0.00122
F22 -0.00255 -0.00177 -0.00185
F23 0.00076 -0.00058 -0.00406
F24 0.00020 -0.00090 -0.00050
F25 -0.00143 0.00393 -0.00198
F26 -0.00123 -0.00269 -0.00311
F27 -0.00108 0.00667 -0.00278
F28 0.00598 -0.00269 -0.00910
F29 -0.00195 -0.00027 -0.00192
F30 0.00014 -0.00171 -0.00469
F31 -0.00046 -0.00216 -0.00169
F32 -0.00041 0.00058 0.00308
F33 -0.00117 0.00099 -0.00058
F34 0.00218 -0.00102 -0.00294
F35 0.00107 -0.00460 0.00117
F36 -0.00047 -0.00132 0.00163
F37 0.00238 0.00930 -0.00067
F38 0.00473 0.00143 -0.00260
F39 0.00056 -0.00067 0.00178
F40 0.00845 0.00349 0.00349
F41 -0.01052 0.01301 0.00880
F42 0.00164 -0.00043 0.00289
F43 0.08150 0.10209 0.08314
F44 -0.00007 -0.00254 0.00314
F45 -0.00223 -0.00036 -0.00097
F46 -0.00025 -0.00087 0.00309
Zr1 0.00114 0.01656 -0.01099
Zr2 -0.03465 -0.05614 -0.03419
In1 -0.00141 -0.00080 -0.00297
In2 0.00019 0.00829 0.00864
In3 0.00077 0.00962 -0.00735
In4 0.00066 0.00361 0.00367
In5 -0.00148 -0.00201 -0.00336
In6 -0.01842 -0.02599 -0.02892
Ta1 0.00917 -0.00036 0.00229
Ta2 -0.00291 -0.00162 0.00450
Ta3 -0.00096 -0.00045 0.00447
Ta4 -0.00360 -0.00535 0.00119

F43 moved by 0.00244 0.00237 0.01461
F1 0.00156 -0.00776 0.00756
F2 -0.00270 0.00030 0.00605
F3 -0.00210 -0.00187 -0.00194
F4 -0.00088 0.00353 -0.00119
F5 0.00109 -0.00121 -0.00284
F6 0.00783 0.00235 0.00633
F7 -0.00314 0.00701 -0.00542
F8 -0.01412 -0.00775 -0.00134
F9 -0.00569 0.00306 0.00915
F10 -0.00066 -0.00063 0.00267
F11 0.00402 0.01723 -0.01286
F12 0.01531 0.00193 0.00861
F13 -0.00340 0.02141 0.00203
F14 -0.00005 0.00514 -0.00204
F15 0.00573 0.00380 0.00255
F16 -0.00007 -0.00054 -0.00210
F17 -0.00109 0.00162 0.00054
F18 0.00043 0.00165 -0.00174
F19 0.00416 0.00699 -0.01287
F20 -0.00018 0.00133 -0.00292
F21 0.00202 -0.00063 0.00354
F22 -0.00019 0.00083 0.00192
F23 -0.00270 0.00355 0.00615
F24 -0.00171 0.00124 0.00223
F25 -0.00102 0.00363 -0.00012
F26 0.00030 0.00045 -0.00042
F27 0.00318 -0.01048 0.01094
F28 -0.00900 0.01100 0.01562
F29 0.00032 0.00318 0.00203
F30 0.00040 -0.00078 -0.00056
F31 -0.00057 -0.00264 -0.00049
F32 -0.00201 0.00141 0.00664
F33 -0.00097 0.00088 0.00023
F34 0.00109 -0.00193 -0.00078
F35 -0.00013 0.00283 -0.00085
F36 0.00114 -0.00143 -0.00341
F37 0.00876 -0.01141 0.01111
F38 0.00405 0.00183 -0.00117
F39 0.00078 -0.00041 0.00234
F40 0.00930 0.00354 0.00535
F41 0.02285 -0.01375 -0.02375
F42 -0.00120 -0.00118 -0.00202
F43 -0.12516 -0.10330 -0.13885
F44 0.00031 -0.00495 0.00540
F45 -0.00118 -0.00085 0.00132
F46 0.00019 -0.00069 0.00109
Zr1 -0.00200 -0.01000 0.01418
Zr2 0.03433 0.04779 0.06220
In1 0.00030 0.00910 -0.00494
In2 0.00392 -0.00974 -0.00794
In3 0.00195 -0.00382 0.00869
In4 0.00284 -0.00947 -0.00772
In5 0.00025 0.00776 -0.00182
In6 0.04298 0.03712 0.07746
Ta1 0.00836 0.00326 -0.01288
Ta2 -0.00331 -0.00608 -0.00848
Ta3 -0.00057 -0.00384 -0.00702
Ta4 -0.00397 0.00036 -0.01344

F43 moved by -0.00244 -0.00237 -0.01461
F1 0.00169 -0.00311 0.00050
F2 -0.00031 0.00018 0.00086
F3 0.00196 0.00269 0.00390
F4 -0.00096 -0.00400 0.00326
F5 -0.00132 0.00154 0.00087
F6 0.00508 0.00186 0.00146
F7 -0.00395 0.00969 -0.00867
F8 -0.01511 -0.00798 -0.00371
F9 -0.00350 0.00196 0.00394
F10 -0.00054 0.00438 -0.00527
F11 -0.00481 -0.01890 0.01241
F12 -0.01527 -0.00529 -0.01218
F13 0.00132 -0.01861 -0.00006
F14 -0.00111 -0.00499 0.00189
F15 0.00461 0.00285 0.00070
F16 0.00207 -0.00186 -0.00803
F17 0.00178 -0.00201 -0.00501
F18 -0.00043 -0.00192 0.00389
F19 -0.00126 -0.00761 0.01227
F20 0.00004 -0.00106 0.00280
F21 0.00121 0.00056 0.00024
F22 -0.00309 -0.00229 -0.00282
F23 0.00131 -0.00352 -0.00500
F24 0.00068 -0.00121 -0.00128
F25 -0.00168 0.00425 -0.00278
F26 -0.00118 -0.00385 -0.00278
F27 -0.00435 0.01180 -0.01080
F28 0.01029 -0.00904 -0.01513
F29 -0.00264 -0.00123 -0.00307
F30 0.00004 -0.00206 -0.00660
F31 -0.00033 -0.00138 -0.00262
F32 0.00022 0.00036 0.00159
F33 -0.00128 0.00239 -0.00196
F34 0.00345 -0.00152 -0.00544
F35 0.00106 -0.00389 0.00161
F36 -0.00196 0.00073 0.00286
F37 -0.00960 0.01319 -0.01297
F38 0.00503 0.00141 -0.00327
F39 0.00047 0.00019 0.00069
F40 0.00784 0.00307 0.00256
F41 -0.02142 0.01231 0.02231
F42 0.00300 0.00312 0.00334
F43 0.12312 0.10222 0.13745
F44 -0.00022 -0.00165 0.00197
F45 -0.00339 -0.00077 -0.00310
F46 -0.00050 0.00012 0.00313
Zr1 0.00150 0.01008 -0.01718
Zr2 -0.03965 -0.04885 -0.06161
In1 -0.00169 -0.00592 0.00195
In2 0.00049 0.01209 0.00831
In3 -0.00097 0.00590 -0.01268
In4 -0.00028 0.00741 0.00581
In5 -0.00104 -0.00895 0.00188
In6 -0.03658 -0.03532 -0.06855
Ta1 0.00948 -0.00013 0.00962
Ta2 -0.00275 -0.00204 0.00970
Ta3 -0.00097 -0.00067 0.00971
Ta4 -0.00359 -0.00475 0.00909

F44 moved by 0.01500 0.00000 -0.00001
F1 0.00159 -0.00533 0.00398
F2 -0.00147 0.00014 0.00343
F3 -0.00001 0.00040 0.00118
F4 -0.00093 -0.00031 0.00123
F5 -0.00019 0.00017 -0.00078
F6 0.00636 0.00198 0.00385
F7 -0.00352 0.00810 -0.00701
F8 -0.01475 -0.00803 -0.00267
F9 -0.00316 -0.01061 0.00661
F10 0.00444 -0.00290 0.00264
F11 -0.00041 -0.00090 -0.00006
F12 0.00032 -0.00170 -0.00119
F13 -0.00109 0.00144 0.00103
F14 -0.00060 -0.00006 0.00004
F15 0.00684 0.00546 0.00199
F16 0.00097 -0.00134 -0.00524
F17 0.00089 -0.00087 -0.00265
F18 -0.00007 -0.00010 0.00120
F19 0.00142 -0.00048 -0.00010
F20 -0.00001 0.00017 0.00011
F21 0.00210 -0.00087 0.00201
F22 -0.00185 -0.00103 -0.00066
F23 -0.00068 0.00004 0.00075
F24 -0.00090 0.00016 0.00088
F25 -0.00101 0.00418 -0.00113
F26 -0.00035 -0.00157 -0.00140
F27 -0.00063 0.00067 0.00012
F28 0.00070 0.00097 0.00025
F29 -0.00080 0.00127 -0.00026
F30 0.00644 -0.00218 0.00224
F31 -0.00057 -0.00239 -0.00115
F32 -0.00008 -0.00020 0.00349
F33 0.00036 -0.00021 -0.00204
F34 0.00137 0.00393 -0.01377
F35 0.00035 -0.00068 0.00035
F36 -0.00044 -0.00026 -0.00016
F37 0.00021 0.00055 -0.00022
F38 0.00565 0.00188 -0.00322
F39 0.00078 -0.00033 0.00185
F40 0.00428 0.01527 -0.00158
F41 0.00041 -0.00058 -0.00040
F42 0.00075 0.00081 0.00039
F43 -0.00050 0.00009 0.00134
F44 -0.04364 0.05106 -0.02249
F45 0.00742 -0.00595 0.01349
F46 -0.00023 0.00017 0.00239
Zr1 0.00009 0.00009 -0.00192
Zr2 -0.00092 0.00110 0.00026
In1 -0.00070 0.00196 -0.00205
In2 0.00288 0.00247 -0.00055
In3 0.00044 0.00116 -0.00255
In4 0.00130 -0.00135 -0.00141
In5 -0.00464 -0.00213 0.00001
In6 0.00070 -0.00126 0.00110
Ta1 0.00921 0.00223 -0.00115
Ta2 -0.00602 -0.00074 0.00140
Ta3 -0.00287 -0.00318 -0.00176
Ta4 0.02479 -0.05038 0.01998

F44 moved by -0.01500 0.00000 0.00001
F1 0.00166 -0.00553 0.00407
F2 -0.00153 0.00034 0.00348
F3 -0.00013 0.00042 0.00080
F4 -0.00091 -0.00017 0.00084
F5 -0.00005 0.00018 -0.00119
F6 0.00655 0.00223 0.00394
F7 -0.00358 0.00862 -0.00709
F8 -0.01449 -0.00770 -0.00239
F9 -0.00615 0.01542 0.00654
F10 -0.00561 0.00714 -0.00564
F11 -0.00036 -0.00082 -0.00028
F12 -0.00009 -0.00167 -0.00222
F13 -0.00109 0.00160 0.00077
F14 -0.00055 0.00024 -0.00021
F15 0.00356 0.00129 0.00129
F16 0.00103 -0.00106 -0.00488
F17 -0.00023 0.00053 -0.00178
F18 0.00007 -0.00015 0.00095
F19 0.00147 -0.00010 -0.00064
F20 -0.00012 0.00011 -0.00023
F21 0.00112 0.00083 0.00176
F22 -0.00140 -0.00038 -0.00020
F23 -0.00070 0.00005 0.00044
F24 -0.00012 -0.00014 0.00006
F25 -0.00168 0.00368 -0.00177
F26 -0.00049 -0.00178 -0.00174
F27 -0.00062 0.00084 -0.00016
F28 0.00081 0.00081 -0.00005
F29 -0.00154 0.00066 -0.00080
F30 -0.00622 -0.00061 -0.00970
F31 -0.00032 -0.00161 -0.00197
F32 -0.00172 0.00200 0.00477
F33 -0.00263 0.00355 0.00036
F34 0.00333 -0.00745 0.00756
F35 0.00058 -0.00036 0.00039
F36 -0.00039 -0.00043 -0.00041
F37 -0.00079 0.00098 -0.00139
F38 0.00341 0.00135 -0.00124
F39 0.00048 0.00012 0.00118
F40 0.01294 -0.00886 0.00951
F41 0.00064 -0.00081 -0.00088
F42 0.00103 0.00115 0.00090
F43 -0.00080 -0.00014 0.00089
F44 0.04508 -0.05973 0.03091
F45 -0.01188 0.00414 -0.01494
F46 -0.00008 -0.00073 0.00182
Zr1 -0.00060 -0.00013 -0.00102
Zr2 -0.00023 0.00078 0.00231
In1 -0.00071 0.00115 -0.00093
In2 0.00151 -0.00030 0.00102
In3 0.00055 0.00092 -0.00144
In4 0.00123 -0.00064 -0.00048
In5 0.00386 0.00102 0.00007
In6 0.00064 -0.00102 0.00213
Ta1 0.00864 0.00087 -0.00211
Ta2 -0.00004 -0.00756 -0.00026
Ta3 0.00133 -0.00127 0.00458
Ta4 -0.03368 0.04812 -0.02525

F44 moved by 0.00078 0.01498 -0.00002
F1 0.00162 -0.00531 0.00396
F2 -0.00164 0.00084 0.00335
F3 -0.00042 0.00045 -0.00010
F4 -0.00089 0.00006 0.00012
F5 0.00028 0.00015 -0.00211
F6 0.00679 0.00275 0.00391
F7 -0.00415 0.01123 -0.00822
F8 -0.01399 -0.00697 -0.00206
F9 -0.01888 0.01589 0.01777
F10 -0.00222 0.04040 -0.03035
F11 -0.00035 -0.00088 -0.00070
F12 -0.00158 -0.00172 -0.00473
F13 -0.00112 0.00219 -0.00009
F14 -0.00053 0.00138 -0.00049
F15 0.01246 0.01174 0.00382
F16 0.00030 0.00053 -0.00302
F17 -0.00324 0.00491 0.00205
F18 0.00019 -0.00012 0.00054
F19 0.00162 0.00090 -0.00192
F20 -0.00028 0.00007 -0.00083
F21 0.00000 0.00587 0.00093
F22 0.00266 0.00427 0.00328
F23 0.00064 0.00063 -0.00184
F24 0.00072 -0.00102 -0.00110
F25 -0.00050 0.00017 -0.00031
F26 -0.00078 -0.00219 -0.00242
F27 -0.00058 0.00132 -0.00090
F28 0.00105 0.00047 -0.00072
F29 -0.00194 -0.00086 -0.00191
F30 -0.00223 -0.00377 -0.01117
F31 -0.00048 -0.00062 -0.00342
F32 -0.00412 0.00545 0.00692
F33 -0.00392 0.00364 0.00345
F34 0.01005 -0.01169 -0.01447
F35 0.00076 0.00067 0.00060
F36 -0.00013 -0.00083 -0.00025
F37 -0.00033 0.00048 -0.00198
F38 0.00656 0.00026 -0.00479
F39 0.00042 0.00090 -0.00017
F40 0.02291 0.01659 0.00547
F41 0.00122 -0.00146 -0.00205
F42 0.00040 -0.00017 0.00021
F43 -0.00147 -0.00073 -0.00029
F44 0.05078 -0.36791 0.16829
F45 -0.01120 -0.01319 -0.00681
F46 -0.00004 -0.00097 0.00372
Zr1 -0.00013 -0.00035 -0.00122
Zr2 0.00033 0.00092 0.00798
In1 -0.00083 -0.00034 0.00176
In2 0.00003 -0.01112 0.00575
In3 0.00074 0.00025 0.00088
In4 0.00137 0.00073 0.00144
In5 -0.00034 0.00903 -0.00163
In6 0.00057 -0.00040 0.00456
Ta1 0.00928 -0.00532 -0.00305
Ta2 -0.00348 -0.02898 -0.01017
Ta3 -0.00282 0.00577 0.01272
Ta4 -0.04913 0.31602 -0.13817

F44 moved by -0.00078 -0.01498 0.00002
F1 0.00163 -0.00553 0.00408
F2 -0.00136 -0.00037 0.00355
F3 0.00030 0.00037 0.00210
F4 -0.00096 -0.00056 0.00199
F5 -0.00052 0.00019 0.00016
F6 0.00611 0.00145 0.00387
F7 -0.00295 0.00546 -0.00589
F8 -0.01525 -0.00876 -0.00300
F9 0.01008 -0.01110 -0.00500
F10 0.00105 -0.03768 0.02843
F11 -0.00042 -0.00085 0.00038
F12 0.00188 -0.00162 0.00142
F13 -0.00108 0.00085 0.00193
F14 -0.00063 -0.00123 0.00035
F15 -0.00200 -0.00496 -0.00055
F16 0.00171 -0.00294 -0.00714
F17 0.00396 -0.00533 -0.00653
F18 -0.00019 -0.00013 0.00163
F19 0.00127 -0.00151 0.00122
F20 0.00015 0.00021 0.00073
F21 0.00323 -0.00593 0.00282
F22 -0.00596 -0.00574 -0.00418
F23 -0.00207 -0.00053 0.00310
F24 -0.00178 0.00106 0.00210
F25 -0.00216 0.00772 -0.00255
F26 -0.00004 -0.00115 -0.00069
F27 -0.00068 0.00019 0.00088
F28 0.00045 0.00132 0.00094
F29 -0.00036 0.00284 0.00090
F30 0.00271 0.00089 0.00409
F31 -0.00043 -0.00344 0.00034
F32 0.00230 -0.00362 0.00128
F33 0.00164 -0.00039 -0.00512
F34 -0.00551 0.00850 0.00810
F35 0.00017 -0.00174 0.00017
F36 -0.00070 0.00014 -0.00033
F37 -0.00026 0.00109 0.00035
F38 0.00246 0.00297 0.00042
F39 0.00084 -0.00115 0.00326
F40 -0.00618 -0.01027 0.00238
F41 -0.00019 0.00010 0.00080
F42 0.00138 0.00212 0.00108
F43 0.00018 0.00071 0.00256
F44 -0.05571 0.38510 -0.17553
F45 0.00659 0.01183 0.00488
F46 -0.00026 0.00039 0.00049
Zr1 -0.00038 0.00037 -0.00178
Zr2 -0.00150 0.00090 -0.00557
In1 -0.00057 0.00351 -0.00481
In2 0.00445 0.01353 -0.00553
In3 0.00025 0.00185 -0.00496
In4 0.00115 -0.00278 -0.00342
In5 -0.00043 -0.01008 0.00183
In6 0.00077 -0.00190 -0.00141
Ta1 0.00857 0.00843 -0.00011
Ta2 -0.00258 0.02093 0.01142
Ta3 0.00130 -0.01022 -0.01028
Ta4 0.04653 -0.34349 0.14838

F44 moved by 0.00244 0.00237 0.01461
F1 0.00158 -0.00513 0.00429
F2 -0.00156 0.00008 0.00383
F3 0.00035 0.00048 0.00225
F4 -0.00097 -0.00079 0.00238
F5 -0.00055 0.00025 0.00027
F6 0.00642 0.00188 0.00409
F7 -0.00338 0.00740 -0.00696
F8 -0.01467 -0.00783 -0.00270
F9 -0.00455 0.01016 -0.00597
F10 0.00029 -0.00340 0.00797
F11 -0.00051 -0.00145 0.00115
F12 0.00070 -0.00194 -0.00055
F13 -0.00106 0.00126 0.00158
F14 -0.00051 0.00001 0.00026
F15 0.00513 0.00372 0.00041
F16 0.00125 -0.00140 -0.00587
F17 0.00132 -0.00116 -0.00389
F18 -0.00066 0.00032 0.00223
F19 0.00126 -0.00118 0.00101
F20 0.00045 0.00055 0.00133
F21 0.00148 0.00013 0.00093
F22 -0.00265 -0.00153 -0.00183
F23 -0.00099 -0.00060 0.00139
F24 -0.00170 0.00071 0.00243
F25 -0.00058 0.00467 -0.00061
F26 0.00007 -0.00111 -0.00037
F27 -0.00068 0.00020 0.00097
F28 0.00034 0.00135 0.00121
F29 -0.00026 0.00244 0.00129
F30 0.00513 -0.00236 0.00172
F31 -0.00078 -0.00377 -0.00017
F32 0.00060 -0.00048 0.00160
F33 -0.00213 0.00501 -0.00266
F34 -0.00675 -0.01024 0.01369
F35 0.00045 -0.00037 0.00050
F36 -0.00088 0.00017 0.00065
F37 -0.00038 -0.00080 0.00150
F38 0.00112 0.00197 0.00205
F39 0.00073 -0.00140 0.00353
F40 0.00342 0.00737 -0.00473
F41 -0.00008 -0.00024 0.00070
F42 0.00175 0.00228 0.00216
F43 0.00000 0.00037 0.00243
F44 -0.02434 0.11511 -0.09573
F45 0.00989 -0.00699 0.00885
F46 -0.00037 0.00078 0.00290
Zr1 0.00002 -0.00169 -0.00560
Zr2 -0.00094 0.00258 -0.00374
In1 -0.00046 0.00321 -0.00483
In2 0.00257 0.00412 -0.00049
In3 0.00017 0.00128 -0.00566
In4 0.00112 -0.00254 -0.00475
In5 0.00042 -0.00650 -0.00454
In6 0.00078 -0.00137 -0.00209
Ta1 0.00876 0.00259 -0.00104
Ta2 -0.00316 -0.00265 0.00939
Ta3 0.00109 -0.00270 -0.00899
Ta4 0.01690 -0.11083 0.08082

F44 moved by -0.00244 -0.00237 -0.01461
F1 0.00167 -0.00574 0.00376
F2 -0.00145 0.00040 0.00308
F3 -0.00049 0.00034 -0.00028
F4 -0.00087 0.00031 -0.00031
F5 0.00031 0.00010 -0.00224
F6 0.00649 0.00233 0.00369
F7 -0.00371 0.00932 -0.00713
F8 -0.01456 -0.00790 -0.00235
F9 -0.00461 -0.00509 0.01917
F10 -0.00150 0.00761 -0.01085
F11 -0.00026 -0.00028 -0.00150
F12 -0.00046 -0.00143 -0.00286
F13 -0.00113 0.00178 0.00023
F14 -0.00064 0.00017 -0.00044
F15 0.00524 0.00296 0.00284
F16 0.00074 -0.00100 -0.00424
F17 -0.00065 0.00081 -0.00055
F18 0.00067 -0.00057 -0.00008
F19 0.00163 0.00060 -0.00176
F20 -0.00059 -0.00027 -0.00146
F21 0.00175 -0.00018 0.00285
F22 -0.00062 0.00010 0.00095
F23 -0.00039 0.00067 -0.00020
F24 0.00069 -0.00069 -0.00150
F25 -0.00214 0.00319 -0.00231
F26 -0.00091 -0.00225 -0.00277
F27 -0.00058 0.00132 -0.00101
F28 0.00117 0.00043 -0.00102
F29 -0.00208 -0.00051 -0.00236
F30 -0.00486 -0.00043 -0.00897
F31 -0.00011 -0.00022 -0.00295
F32 -0.00241 0.00227 0.00667
F33 -0.00014 -0.00169 0.00094
F34 0.01104 0.00647 -0.01950
F35 0.00048 -0.00067 0.00024
F36 0.00005 -0.00086 -0.00124
F37 -0.00021 0.00233 -0.00311
F38 0.00807 0.00126 -0.00665
F39 0.00053 0.00120 -0.00052
F40 0.01376 -0.00067 0.01270
F41 0.00113 -0.00115 -0.00199
F42 0.00003 -0.00031 -0.00087
F43 -0.00130 -0.00042 -0.00020
F44 0.02468 -0.12020 0.10419
F45 -0.01416 0.00513 -0.01044
F46 0.00007 -0.00134 0.00130
Zr1 -0.00053 0.00165 0.00268
Zr2 -0.00021 -0.00069 0.00631
In1 -0.00096 -0.00011 0.00185
In2 0.00183 -0.00192 0.00098
In3 0.00082 0.00080 0.00168
In4 0.00142 0.00056 0.00287
In5 -0.00118 0.00534 0.00466
In6 0.00056 -0.00092 0.00532
Ta1 0.00909 0.00051 -0.00224
Ta2 -0.00289 -0.00556 -0.00826
Ta3 -0.00267 -0.00179 0.01180
Ta4 -0.02464 0.10491 -0.08663

F45 moved by 0.01500 0.00000 -0.00001
F1 0.00166 -0.00585 0.00501
F2 -0.00202 0.00075 0.00460
F3 0.00031 0.00062 0.00206
F4 -0.00097 -0.00074 0.00222
F5 -0.00048 0.00038 0.00009
F6 0.00702 0.00248 0.00473
F7 -0.00362 0.00853 -0.00700
F8 -0.01427 -0.00737 -0.00213
F9 -0.01022 0.00519 0.01200
F10 0.00183 0.01774 -0.00894
F11 -0.00062 -0.00164 0.00126
F12 -0.00134 -0.00254 -0.00335
F13 -0.00055 0.00125 0.00074
F14 -0.00043 0.00152 -0.00037
F15 0.00497 0.00421 0.00056
F16 0.00047 -0.00018 -0.00370
F17 0.00024 0.00102 -0.00339
F18 -0.00081 0.00060 0.00225
F19 0.00112 -0.00096 0.00073
F20 0.00050 0.00081 0.00135
F21 0.00065 0.00326 0.00019
F22 -0.00106 0.00087 -0.00135
F23 0.00081 -0.00096 -0.00146
F24 -0.00119 0.00026 0.00178
F25 -0.00059 0.00258 0.00002
F26 0.00003 -0.00131 -0.00042
F27 -0.00068 0.00020 0.00102
F28 0.00036 0.00118 0.00119
F29 -0.00062 0.00144 0.00069
F30 0.00058 -0.00194 -0.00323
F31 -0.00063 -0.00271 -0.00087
F32 -0.00020 0.00093 0.00261
F33 0.00092 0.01042 -0.00632
F34 0.05900 -0.01404 -0.02085
F35 0.00010 0.00130 -0.00018
F36 -0.00168 0.00100 0.00186
F37 0.00192 -0.00904 0.01113
F38 0.00376 0.00138 -0.00135
F39 0.00074 -0.00077 0.00282
F40 0.04217 0.01545 0.00618
F41 -0.00008 -0.00072 0.00065
F42 0.00196 0.00131 0.00132
F43 -0.00006 -0.00010 0.00217
F44 0.00965 -0.01257 0.01578
F45 -0.15590 -0.05592 -0.08779
F46 -0.00591 0.00522 0.00497
Zr1 0.00204 -0.00386 -0.00694
Zr2 -0.00083 0.00769 -0.00145
In1 -0.00042 0.00182 -0.00448
In2 0.00100 -0.00395 0.00682
In3 0.00015 0.00067 -0.00514
In4 0.00121 -0.00129 -0.00451
In5 -0.00173 0.00511 0.00532
In6 0.00086 -0.00083 -0.00191
Ta1 0.00897 -0.00058 -0.00533
Ta2 -0.00240 -0.01448 0.00957
Ta3 -0.00049 0.00034 -0.00375
Ta4 0.05479 0.03684 0.07255

F45 moved by -0.01500 0.00000 0.00001
F1 0.00160 -0.00501 0.00303
F2 -0.00098 -0.00027 0.00230
F3 -0.00045 0.00020 -0.00008
F4 -0.00088 0.00026 -0.00014
F5 0.00025 -0.00004 -0.00206
F6 0.00589 0.00173 0.00304
F7 -0.00347 0.00817 -0.00710
F8 -0.01498 -0.00837 -0.00293
F9 0.00133 -0.00015 0.00107
F10 -0.00290 -0.01413 0.00645
F11 -0.00015 -0.00008 -0.00160
F12 0.00160 -0.00080 -0.00002
F13 -0.00164 0.00179 0.00108
F14 -0.00072 -0.00136 0.00020
F15 0.00535 0.00242 0.00270
F16 0.00154 -0.00224 -0.00645
F17 0.00044 -0.00140 -0.00106
F18 0.00082 -0.00086 -0.00009
F19 0.00177 0.00037 -0.00146
F20 -0.00064 -0.00053 -0.00148
F21 0.00257 -0.00333 0.00360
F22 -0.00223 -0.00232 0.00046
F23 -0.00222 0.00105 0.00268
F24 0.00016 -0.00024 -0.00083
F25 -0.00212 0.00532 -0.00293
F26 -0.00087 -0.00205 -0.00271
F27 -0.00057 0.00131 -0.00106
F28 0.00115 0.00060 -0.00099
F29 -0.00172 0.00050 -0.00175
F30 -0.00014 -0.00089 -0.00394
F31 -0.00027 -0.00130 -0.00224
F32 -0.00160 0.00085 0.00564
F33 -0.00315 -0.00703 0.00455
F34 -0.05456 0.01052 0.01494
F35 0.00084 -0.00236 0.00093
F36 0.00085 -0.00169 -0.00246
F37 -0.00260 0.01052 -0.01268
F38 0.00533 0.00186 -0.00310
F39 0.00052 0.00055 0.00022
F40 -0.02565 -0.00899 0.00175
F41 0.00113 -0.00066 -0.00192
F42 -0.00016 0.00068 0.00000
F43 -0.00124 0.00006 0.00007
F44 -0.00964 0.00621 -0.00873
F45 0.15696 0.05785 0.09053
F46 0.00556 -0.00586 -0.00086
Zr1 -0.00259 0.00385 0.00406
Zr2 -0.00031 -0.00585 0.00398
In1 -0.00099 0.00131 0.00150
In2 0.00342 0.00625 -0.00647
In3 0.00084 0.00142 0.00115
In4 0.00133 -0.00072 0.00262
In5 0.00187 -0.00542 -0.00416
In6 0.00048 -0.00146 0.00514
Ta1 0.00887 0.00372 0.00212
Ta2 -0.00361 0.00636 -0.00839
Ta3 -0.00104 -0.00487 0.00647
Ta4 -0.06840 -0.04546 -0.08255

F45 moved by 0.00078 0.01498 -0.00002
F1 0.00165 -0.00578 0.00486
F2 -0.00194 0.00074 0.00439
F3 0.00023 0.00071 0.00178
F4 -0.00096 -0.00071 0.00210
F5 -0.00040 0.00043 -0.00017
F6 0.00696 0.00250 0.00458
F7 -0.00370 0.00890 -0.00722
F8 -0.01424 -0.00732 -0.00214
F9 -0.00293 0.00488 0.01519
F10 0.01102 0.02321 -0.00695
F11 -0.00069 -0.00229 0.00163
F12 -0.00120 -0.00183 -0.00382
F13 -0.00104 0.00212 0.00036
F14 -0.00036 0.00295 -0.00019
F15 0.00628 0.00575 0.00055
F16 0.00047 -0.00008 -0.00364
F17 -0.00033 0.00243 -0.00255
F18 -0.00119 0.00098 0.00251
F19 0.00135 -0.00001 -0.00021
F20 0.00071 0.00105 0.00159
F21 0.00040 0.00442 0.00004
F22 -0.00004 0.00231 -0.00041
F23 0.00030 0.00008 -0.00219
F24 -0.00097 0.00012 0.00144
F25 -0.00068 0.00241 -0.00014
F26 -0.00007 -0.00151 -0.00067
F27 -0.00065 0.00043 0.00062
F28 0.00047 0.00098 0.00088
F29 -0.00079 0.00117 0.00038
F30 0.00029 -0.00213 -0.00400
F31 -0.00060 -0.00246 -0.00118
F32 -0.00046 0.00142 0.00285
F33 0.00104 0.01110 -0.00643
F34 0.01674 -0.01585 -0.01422
F35 -0.00020 0.00248 -0.00010
F36 -0.00112 0.00014 0.00261
F37 -0.00084 -0.00710 0.00126
F38 0.00406 0.00127 -0.00169
F39 0.00070 -0.00055 0.00244
F40 0.02605 0.01524 0.00640
F41 0.00054 -0.00117 -0.00040
F42 0.00126 0.00072 0.00165
F43 -0.00075 -0.00046 0.00123
F44 -0.00444 -0.01603 0.00097
F45 -0.06640 -0.08061 -0.05496
F46 -0.00572 0.01376 0.01384
Zr1 0.00333 -0.00482 -0.01128
Zr2 -0.00012 0.00417 0.00370
In1 -0.00049 0.00143 -0.00361
In2 0.00128 -0.00910 0.00744
In3 0.00020 -0.00021 -0.00467
In4 0.00123 -0.00090 -0.00381
In5 0.00085 0.01756 0.00883
In6 0.00076 0.00006 -0.00073
Ta1 0.00901 -0.00121 -0.00487
Ta2 -0.00367 -0.02052 0.00857
Ta3 -0.00062 0.00078 -0.00186
Ta4 0.02044 0.04396 0.03941

F45 moved by -0.00078 -0.01498 0.00002
F1 0.00160 -0.00508 0.00319
F2 -0.00106 -0.00026 0.00252
F3 -0.00036 0.00011 0.00021
F4 -0.00088 0.00022 0.00000
F5 0.00016 -0.00008 -0.00179
F6 0.00595 0.00171 0.00320
F7 -0.00340 0.00780 -0.00688
F8 -0.01500 -0.00841 -0.00292
F9 -0.00630 0.00016 -0.00221
F10 -0.01263 -0.02003 0.00441
F11 -0.00009 0.00054 -0.00195
F12 0.00147 -0.00151 0.00045
F13 -0.00116 0.00094 0.00146
F14 -0.00080 -0.00276 0.00004
F15 0.00406 0.00092 0.00268
F16 0.00153 -0.00232 -0.00649
F17 0.00102 -0.00281 -0.00192
F18 0.00119 -0.00123 -0.00034
F19 0.00154 -0.00057 -0.00052
F20 -0.00083 -0.00076 -0.00170
F21 0.00282 -0.00445 0.00371
F22 -0.00325 -0.00376 -0.00050
F23 -0.00172 0.00002 0.00341
F24 -0.00007 -0.00009 -0.00047
F25 -0.00201 0.00547 -0.00275
F26 -0.00076 -0.00184 -0.00245
F27 -0.00060 0.00108 -0.00065
F28 0.00104 0.00081 -0.00067
F29 -0.00154 0.00078 -0.00142
F30 0.00016 -0.00072 -0.00315
F31 -0.00029 -0.00157 -0.00192
F32 -0.00132 0.00036 0.00536
F33 -0.00322 -0.00769 0.00464
F34 -0.01202 0.01236 0.00793
F35 0.00112 -0.00352 0.00085
F36 0.00029 -0.00084 -0.00316
F37 0.00022 0.00867 -0.00294
F38 0.00501 0.00197 -0.00274
F39 0.00056 0.00032 0.00061
F40 -0.00884 -0.00881 0.00154
F41 0.00051 -0.00022 -0.00087
F42 0.00050 0.00122 -0.00037
F43 -0.00055 0.00043 0.00102
F44 0.00465 0.00944 0.00647
F45 0.06333 0.07878 0.05355
F46 0.00529 -0.01400 -0.00934
Zr1 -0.00380 0.00481 0.00823
Zr2 -0.00103 -0.00237 -0.00117
In1 -0.00092 0.00170 0.00058
In2 0.00316 0.01137 -0.00711
In3 0.00079 0.00229 0.00063
In4 0.00130 -0.00111 0.00188
In5 -0.00080 -0.01805 -0.00766
In6 0.00058 -0.00234 0.00392
Ta1 0.00884 0.00432 0.00163
Ta2 -0.00241 0.01230 -0.00725
Ta3 -0.00092 -0.00527 0.00450
Ta4 -0.03013 -0.04842 -0.04530

F45 moved by 0.00244 0.00237 0.01461
F1 0.00169 -0.00622 0.00586
F2 -0.00244 0.00110 0.00559
F3 0.00068 0.00078 0.00311
F4 -0.00101 -0.00119 0.00332
F5 -0.00085 0.00056 0.00115
F6 0.00745 0.00271 0.00545
F7 -0.00357 0.00836 -0.00677
F8 -0.01398 -0.00702 -0.00179
F9 -0.00031 0.01059 0.01737
F10 0.00075 0.01480 -0.01510
F11 -0.00079 -0.00223 0.00251
F12 -0.00178 -0.00338 -0.00393
F13 -0.00024 0.00094 0.00068
F14 -0.00035 0.00257 -0.00043
F15 0.00447 0.00341 -0.00020
F16 0.00018 0.00041 -0.00288
F17 0.00131 0.00070 -0.00543
F18 -0.00152 0.00121 0.00326
F19 0.00088 -0.00169 0.00188
F20 0.00100 0.00134 0.00261
F21 0.00028 0.00444 -0.00075
F22 -0.00198 0.00049 -0.00287
F23 0.00125 -0.00168 -0.00295
F24 -0.00197 0.00060 0.00307
F25 -0.00034 0.00207 0.00105
F26 0.00047 -0.00092 0.00066
F27 -0.00073 -0.00035 0.00203
F28 -0.00002 0.00149 0.00223
F29 0.00004 0.00212 0.00192
F30 0.00056 -0.00194 -0.00056
F31 -0.00089 -0.00357 0.00008
F32 0.00020 0.00060 0.00165
F33 0.00053 0.01074 -0.00933
F34 0.02374 -0.01507 -0.02612
F35 -0.00048 0.00247 -0.00089
F36 -0.00219 0.00190 0.00326
F37 0.00706 -0.01548 0.02031
F38 0.00355 0.00125 -0.00058
F39 0.00090 -0.00149 0.00413
F40 0.03912 0.01888 0.01091
F41 -0.00056 -0.00063 0.00183
F42 0.00189 0.00205 0.00176
F43 0.00048 -0.00008 0.00334
F44 0.01449 -0.01304 0.01342
F45 -0.12136 -0.07003 -0.13357
F46 -0.00649 0.01496 0.00956
Zr1 0.00395 -0.00740 -0.01208
Zr2 -0.00151 0.01280 -0.00431
In1 -0.00017 0.00229 -0.00746
In2 0.00108 -0.00452 0.01054
In3 -0.00017 0.00053 -0.00815
In4 0.00112 -0.00174 -0.00782
In5 0.00326 0.01291 0.02544
In6 0.00100 -0.00072 -0.00542
Ta1 0.00877 -0.00160 -0.00834
Ta2 -0.00167 -0.01409 0.01581
Ta3 -0.00028 0.00121 -0.01070
Ta4 0.03546 0.03280 0.09262

F45 moved by -0.00244 -0.00237 -0.01461
F1 0.00156 -0.00465 0.00219
F2 -0.00057 -0.00062 0.00132
F3 -0.00081 0.00004 -0.00111
F4 -0.00083 0.00071 -0.00123
F5 0.00060 -0.00021 -0.00310
F6 0.00546 0.00149 0.00233
F7 -0.00352 0.00833 -0.00731
F8 -0.01526 -0.00872 -0.00326
F9 -0.00901 -0.00587 -0.00464
F10 -0.00180 -0.01088 0.01261
F11 0.00002 0.00050 -0.00284
F12 0.00202 0.00001 0.00052
F13 -0.00194 0.00209 0.00112
F14 -0.00081 -0.00238 0.00025
F15 0.00585 0.00321 0.00345
F16 0.00183 -0.00282 -0.00726
F17 -0.00062 -0.00108 0.00096
F18 0.00152 -0.00146 -0.00110
F19 0.00200 0.00110 -0.00260
F20 -0.00113 -0.00105 -0.00273
F21 0.00295 -0.00451 0.00453
F22 -0.00130 -0.00194 0.00197
F23 -0.00263 0.00176 0.00411
F24 0.00093 -0.00057 -0.00211
F25 -0.00237 0.00583 -0.00395
F26 -0.00130 -0.00243 -0.00378
F27 -0.00052 0.00186 -0.00205
F28 0.00153 0.00029 -0.00203
F29 -0.00236 -0.00017 -0.00296
F30 -0.00012 -0.00089 -0.00657
F31 -0.00001 -0.00045 -0.00317
F32 -0.00200 0.00117 0.00659
F33 -0.00276 -0.00743 0.00753
F34 -0.01880 0.01154 0.01976
F35 0.00140 -0.00350 0.00162
F36 0.00134 -0.00256 -0.00381
F37 -0.00743 0.01664 -0.02133
F38 0.00553 0.00199 -0.00386
F39 0.00036 0.00127 -0.00108
F40 -0.02258 -0.01257 -0.00336
F41 0.00160 -0.00076 -0.00310
F42 -0.00012 -0.00008 -0.00049
F43 -0.00177 0.00004 -0.00108
F44 -0.01476 0.00672 -0.00625
F45 0.12131 0.06986 0.13292
F46 0.00603 -0.01526 -0.00534
Zr1 -0.00443 0.00733 0.00912
Zr2 0.00035 -0.01081 0.00682
In1 -0.00124 0.00084 0.00443
In2 0.00333 0.00675 -0.01006
In3 0.00116 0.00156 0.00411
In4 0.00141 -0.00027 0.00589
In5 -0.00189 -0.01193 -0.02295
In6 0.00034 -0.00157 0.00860
Ta1 0.00908 0.00475 0.00507
Ta2 -0.00436 0.00601 -0.01459
Ta3 -0.00126 -0.00575 0.01333
Ta4 -0.04919 -0.04050 -0.10005

F46 moved by 0.01500 0.00000 -0.00001
F1 0.00159 -0.00506 0.00355
F2 -0.00125 0.00000 0.00288
F3 -0.00031 0.00006 0.00035
F4 -0.00091 0.00040 0.00022
F5 0.00013 -0.00014 -0.00168
F6 0.00620 0.00195 0.00346
F7 -0.00362 0.00857 -0.00739
F8 -0.01474 -0.00791 -0.00276
F9 -0.00453 0.00229 0.00612
F10 -0.00084 0.00064 -0.00037
F11 -0.00067 0.00224 -0.00205
F12 -0.00012 -0.00235 -0.00144
F13 -0.00040 0.00001 0.00061
F14 -0.00433 -0.00133 0.00142
F15 0.00415 0.00376 0.00117
F16 0.00120 -0.00131 -0.00559
F17 -0.00160 0.00257 -0.00087
F18 0.00383 -0.00170 -0.00054
F19 0.00126 -0.00133 0.00007
F20 -0.00344 -0.00115 -0.00303
F21 0.00116 0.00133 0.00117
F22 0.00005 0.00040 0.00149
F23 -0.00031 -0.00094 0.00104
F24 -0.00019 -0.00012 -0.00007
F25 -0.00144 0.00409 -0.00177
F26 -0.00063 -0.00169 -0.00198
F27 -0.00064 0.00076 -0.00024
F28 0.00094 0.00093 -0.00020
F29 -0.00140 0.00077 -0.00100
F30 0.00017 -0.00164 -0.00450
F31 -0.00042 -0.00185 -0.00197
F32 -0.00074 0.00135 0.00325
F33 0.01373 0.01296 -0.01820
F34 0.00330 -0.00171 -0.00233
F35 0.01742 -0.01743 -0.00475
F36 -0.00789 -0.00178 0.02952
F37 0.00083 -0.00417 0.00249
F38 0.00464 0.00161 -0.00250
F39 0.00054 0.00013 0.00093
F40 0.00796 0.00283 0.00382
F41 0.00018 -0.00075 -0.00026
F42 0.03202 0.01524 -0.00816
F43 -0.00030 0.00007 0.00141
F44 -0.00003 -0.00320 0.00346
F45 -0.00806 -0.00602 -0.00552
F46 -0.16521 0.08538 -0.00047
Zr1 0.01730 -0.00466 0.00769
Zr2 -0.00131 0.00526 -0.00132
In1 -0.00083 0.00187 0.00004
In2 0.00400 0.00823 -0.00370
In3 0.00073 0.00227 0.00030
In4 0.00123 -0.00131 0.00044
In5 0.09465 -0.08041 -0.00203
In6 0.00093 -0.00216 0.00237
Ta1 0.00903 0.00146 0.00047
Ta2 -0.00115 -0.01474 0.00453
Ta3 -0.00079 -0.00220 0.00384
Ta4 -0.00107 -0.00035 -0.00136

F46 moved by -0.01500 0.00000 0.00001
F1 0.00167 -0.00580 0.00450
F2 -0.00175 0.00048 0.00402
F3 0.00018 0.00075 0.00163
F4 -0.00094 -0.00088 0.00186
F5 -0.00037 0.00048 -0.00029
F6 0.00670 0.00226 0.00432
F7 -0.00348 0.00813 -0.00671
F8 -0.01450 -0.00782 -0.00230
F9 -0.00466 0.00273 0.00698
F10 -0.00036 0.00310 -0.00221
F11 -0.00010 -0.00396 0.00172
F12 0.00038 -0.00102 -0.00193
F13 -0.00178 0.00303 0.00121
F14 0.00319 0.00134 -0.00169
F15 0.00616 0.00288 0.00210
F16 0.00080 -0.00110 -0.00455
F17 0.00224 -0.00297 -0.00356
F18 -0.00378 0.00141 0.00268
F19 0.00163 0.00074 -0.00080
F20 0.00334 0.00145 0.00294
F21 0.00205 -0.00137 0.00259
F22 -0.00334 -0.00183 -0.00239
F23 -0.00109 0.00103 0.00018
F24 -0.00084 0.00015 0.00102
F25 -0.00126 0.00380 -0.00112
F26 -0.00021 -0.00167 -0.00115
F27 -0.00061 0.00075 0.00021
F28 0.00057 0.00085 0.00040
F29 -0.00093 0.00118 -0.00005
F30 0.00028 -0.00120 -0.00267
F31 -0.00048 -0.00216 -0.00114
F32 -0.00106 0.00043 0.00497
F33 -0.01561 -0.00943 0.01594
F34 0.00124 -0.00176 -0.00389
F35 -0.01698 0.01699 0.00576
F36 0.00677 0.00108 -0.02997
F37 -0.00141 0.00568 -0.00408
F38 0.00444 0.00163 -0.00194
F39 0.00072 -0.00035 0.00211
F40 0.00919 0.00378 0.00409
F41 0.00086 -0.00062 -0.00100
F42 -0.03075 -0.01376 0.01009
F43 -0.00100 -0.00011 0.00085
F44 0.00013 -0.00341 0.00391
F45 0.00343 0.00442 0.00374
F46 0.16014 -0.07969 0.00359
Zr1 -0.01833 0.00473 -0.01021
Zr2 0.00017 -0.00338 0.00380
In1 -0.00058 0.00126 -0.00304
In2 0.00035 -0.00593 0.00405
In3 0.00025 -0.00017 -0.00429
In4 0.00130 -0.00070 -0.00234
In5 -0.08916 0.07287 0.00233
In6 0.00041 -0.00014 0.00083
Ta1 0.00882 0.00166 -0.00370
Ta2 -0.00477 0.00646 -0.00325
Ta3 -0.00075 -0.00230 -0.00114
Ta4 -0.00654 -0.00401 -0.00300

F46 moved by 0.00078 0.01498 -0.00002
F1 0.00161 -0.00530 0.00404
F2 -0.00155 0.00035 0.00358
F3 0.00013 0.00064 0.00151
F4 -0.00094 -0.00083 0.00157
F5 -0.00029 0.00033 -0.00054
F6 0.00650 0.00217 0.00396
F7 -0.00359 0.00847 -0.00721
F8 -0.01454 -0.00769 -0.00252
F9 -0.00508 0.00354 0.00820
F10 -0.00036 0.00603 -0.00321
F11 -0.00042 -0.00389 0.00068
F12 0.00119 0.00089 -0.00122
F13 -0.00273 0.00397 0.00167
F14 -0.00109 0.01468 0.01305
F15 0.00557 0.00262 -0.00008
F16 0.00097 -0.00094 -0.00501
F17 0.00466 0.00716 -0.00866
F18 -0.00183 0.00029 0.00225
F19 0.00197 0.00115 -0.00052
F20 0.00108 -0.00015 0.00129
F21 0.00155 0.00049 0.00086
F22 -0.00228 -0.00074 -0.00191
F23 -0.00136 0.00233 0.00094
F24 -0.00070 0.00003 0.00082
F25 -0.00119 0.00367 -0.00106
F26 -0.00038 -0.00172 -0.00151
F27 -0.00061 0.00104 -0.00010
F28 0.00070 0.00085 0.00008
F29 -0.00100 0.00110 -0.00022
F30 0.00026 -0.00158 -0.00298
F31 -0.00055 -0.00237 -0.00130
F32 -0.00002 0.00032 0.00285
F33 -0.00046 -0.00748 0.00209
F34 0.00164 -0.00064 -0.00190
F35 -0.01380 0.00821 0.00638
F36 -0.00059 -0.01087 -0.02122
F37 -0.00159 0.00982 -0.00654
F38 0.00438 0.00153 -0.00194
F39 0.00066 -0.00040 0.00196
F40 0.01014 0.00487 0.00473
F41 0.00076 -0.00020 -0.00116
F42 0.01102 -0.00086 -0.00918
F43 -0.00077 0.00059 0.00066
F44 0.00048 -0.00399 0.00479
F45 0.00294 0.01236 0.01109
F46 0.07193 -0.11052 0.01658
Zr1 0.00045 0.02872 -0.01104
Zr2 -0.00032 -0.00932 0.00397
In1 -0.00067 0.00142 -0.00229
In2 0.00528 -0.01248 0.00247
In3 0.00022 0.00091 -0.00453
In4 0.00129 -0.00079 -0.00152
In5 -0.06974 0.06429 -0.00229
In6 0.00056 -0.00102 0.00230
Ta1 0.00893 0.00074 -0.00161
Ta2 -0.00792 0.00062 0.00941
Ta3 -0.00068 -0.00147 -0.00059
Ta4 -0.00984 -0.01093 -0.00990

F46 moved by -0.00078 -0.01498 0.00002
F1 0.00164 -0.00556 0.00400
F2 -0.00145 0.00013 0.00332
F3 -0.00027 0.00017 0.00047
F4 -0.00090 0.00035 0.00050
F5 0.00005 0.00001 -0.00143
F6 0.00640 0.00204 0.00382
F7 -0.00350 0.00823 -0.00689
F8 -0.01470 -0.00805 -0.00254
F9 -0.00412 0.00147 0.00488
F10 -0.00085 -0.00229 0.00062
F11 -0.00034 0.00217 -0.00103
F12 -0.00092 -0.00424 -0.00215
F13 0.00054 -0.00093 0.00016
F14 -0.00004 -0.01412 -0.01273
F15 0.00477 0.00401 0.00334
F16 0.00103 -0.00147 -0.00514
F17 -0.00381 -0.00723 0.00401
F18 0.00190 -0.00058 -0.00012
F19 0.00092 -0.00175 -0.00018
F20 -0.00125 0.00040 -0.00145
F21 0.00168 -0.00056 0.00291
F22 -0.00101 -0.00073 0.00100
F23 -0.00004 -0.00224 0.00028
F24 -0.00033 0.00000 0.00013
F25 -0.00150 0.00422 -0.00184
F26 -0.00046 -0.00163 -0.00162
F27 -0.00064 0.00047 0.00007
F28 0.00081 0.00093 0.00012
F29 -0.00133 0.00085 -0.00083
F30 0.00018 -0.00126 -0.00419
F31 -0.00034 -0.00165 -0.00181
F32 -0.00177 0.00145 0.00537
F33 -0.00183 0.01073 -0.00376
F34 0.00289 -0.00279 -0.00430
F35 0.01436 -0.00917 -0.00546
F36 -0.00028 0.01045 0.02050
F37 0.00102 -0.00838 0.00501
F38 0.00469 0.00171 -0.00250
F39 0.00059 0.00018 0.00108
F40 0.00700 0.00173 0.00317
F41 0.00027 -0.00116 -0.00010
F42 -0.00937 0.00294 0.01055
F43 -0.00052 -0.00061 0.00161
F44 -0.00040 -0.00260 0.00257
F45 -0.00754 -0.01428 -0.01314
F46 -0.07589 0.11070 -0.01254
Zr1 -0.00105 -0.02847 0.00801
Zr2 -0.00085 0.01119 -0.00154
In1 -0.00075 0.00172 -0.00071
In2 -0.00081 0.01473 -0.00211
In3 0.00077 0.00123 0.00053
In4 0.00124 -0.00122 -0.00037
In5 0.07305 -0.06723 0.00239
In6 0.00079 -0.00131 0.00090
Ta1 0.00891 0.00239 -0.00160
Ta2 0.00181 -0.00861 -0.00815
Ta3 -0.00086 -0.00304 0.00331
Ta4 0.00236 0.00658 0.00561

F46 moved by 0.00244 0.00237 0.01461
F1 0.00178 -0.00691 0.00589
F2 -0.00239 0.00099 0.00548
F3 0.00066 0.00134 0.00283
F4 -0.00096 -0.00143 0.00361
F5 -0.00087 0.00099 0.00104
F6 0.00736 0.00261 0.00541
F7 -0.00323 0.00738 -0.00568
F8 -0.01429 -0.00778 -0.00174
F9 -0.00500 0.00331 0.00801
F10 -0.00013 0.00481 -0.00386
F11 -0.00156 -0.00647 0.00380
F12 -0.00060 -0.00089 -0.00363
F13 -0.00174 0.00309 -0.00018
F14 -0.00029 0.01816 0.00290
F15 0.00155 -0.00099 0.00601
F16 0.00031 -0.00084 -0.00316
F17 0.00179 -0.00483 -0.00632
F18 -0.00734 0.00474 0.00487
F19 0.00187 0.00169 -0.00107
F20 0.00339 0.00310 0.00482
F21 0.00216 -0.00223 0.00300
F22 -0.00390 -0.00300 -0.00360
F23 -0.00012 0.00005 -0.00237
F24 -0.00171 0.00061 0.00245
F25 -0.00105 0.00349 -0.00032
F26 0.00022 -0.00155 0.00018
F27 -0.00065 0.00021 0.00114
F28 0.00027 0.00078 0.00150
F29 -0.00029 0.00182 0.00126
F30 0.00037 -0.00062 -0.00044
F31 -0.00055 -0.00251 -0.00015
F32 -0.00151 0.00056 0.00569
F33 -0.00994 -0.00463 0.00468
F34 0.00267 -0.00071 -0.00497
F35 -0.00521 0.00521 -0.00744
F36 0.01962 -0.01844 0.03728
F37 -0.00071 0.00212 -0.00498
F38 0.00411 0.00171 -0.00120
F39 0.00093 -0.00085 0.00349
F40 0.00984 0.00451 0.00447
F41 0.00111 -0.00188 -0.00130
F42 -0.01043 -0.00705 -0.00678
F43 -0.00135 -0.00085 0.00033
F44 0.00038 -0.00184 0.00433
F45 0.00055 0.01160 0.00550
F46 -0.01492 0.00876 -0.11133
Zr1 0.00614 0.00085 0.04130
Zr2 -0.00053 -0.00141 0.00840
In1 -0.00028 0.00101 -0.00664
In2 0.00212 -0.00175 0.01402
In3 -0.00033 -0.00343 -0.00871
In4 0.00128 -0.00048 -0.00666
In5 0.01950 -0.01364 0.02671
In6 0.00087 0.00260 -0.00204
Ta1 0.00854 0.00241 -0.00931
Ta2 0.00241 0.01149 -0.00318
Ta3 -0.00056 -0.00275 -0.00745
Ta4 -0.00937 -0.01227 -0.00591

F46 moved by -0.00244 -0.00237 -0.01461
F1 0.00148 -0.00396 0.00217
F2 -0.00062 -0.00051 0.00144
F3 -0.00079 -0.00051 -0.00082
F4 -0.00088 0.00093 -0.00150
F5 0.00062 -0.00064 -0.00299
F6 0.00555 0.00160 0.00239
F7 -0.00387 0.00931 -0.00841
F8 -0.01494 -0.00795 -0.00331
F9 -0.00420 0.00171 0.00510
F10 -0.00106 -0.00106 0.00127
F11 0.00079 0.00465 -0.00410
F12 0.00087 -0.00245 0.00025
F13 -0.00046 -0.00004 0.00198
F14 -0.00083 -0.01754 -0.00297
F15 0.00887 0.00773 -0.00291
F16 0.00169 -0.00156 -0.00696
F17 -0.00110 0.00440 0.00190
F18 0.00714 -0.00488 -0.00265
F19 0.00103 -0.00224 0.00032
F20 -0.00348 -0.00279 -0.00489
F21 0.00108 0.00216 0.00079
F22 0.00061 0.00155 0.00270
F23 -0.00128 0.00004 0.00356
F24 0.00067 -0.00058 -0.00148
F25 -0.00165 0.00439 -0.00257
F26 -0.00105 -0.00181 -0.00330
F27 -0.00060 0.00130 -0.00117
F28 0.00124 0.00099 -0.00129
F29 -0.00203 0.00013 -0.00230
F30 0.00007 -0.00221 -0.00671
F31 -0.00035 -0.00151 -0.00295
F32 -0.00029 0.00122 0.00257
F33 0.00773 0.00781 -0.00623
F34 0.00185 -0.00273 -0.00123
F35 0.00615 -0.00629 0.00804
F36 -0.01956 0.01692 -0.03654
F37 0.00011 -0.00046 0.00328
F38 0.00496 0.00153 -0.00324
F39 0.00033 0.00062 -0.00044
F40 0.00731 0.00211 0.00345
F41 -0.00006 0.00048 0.00001
F42 0.01220 0.00896 0.00781
F43 0.00004 0.00080 0.00190
F44 -0.00029 -0.00478 0.00305
F45 -0.00503 -0.01334 -0.00724
F46 0.01589 -0.00997 0.11068
Zr1 -0.00809 -0.00016 -0.04021
Zr2 -0.00063 0.00318 -0.00579
In1 -0.00113 0.00211 0.00360
In2 0.00230 0.00406 -0.01357
In3 0.00132 0.00546 0.00463
In4 0.00126 -0.00152 0.00470
In5 -0.02094 0.01290 -0.02689
In6 0.00048 -0.00485 0.00524
Ta1 0.00931 0.00071 0.00602
Ta2 -0.00856 -0.01960 0.00426
Ta3 -0.00098 -0.00175 0.01008
Ta4 0.00181 0.00790 0.00148

Zr1 moved by 0.01500 0.00000 -0.00001
F1 0.00165 -0.00591 0.00459
F2 -0.00185 0.00055 0.00412
F3 0.00360 0.00365 0.00532
F4 -0.00506 -0.00348 0.00574
F5 -0.00039 -0.00083 -0.00256
F6 0.00662 0.00215 0.00419
F7 -0.00346 0.00807 -0.00668
F8 -0.01453 -0.00786 -0.00230
F9 -0.00452 0.00261 0.00686
F10 -0.00002 0.00185 -0.00104
F11 0.01821 0.00208 -0.00493
F12 -0.00109 -0.00626 -0.00314
F13 -0.00128 0.00887 -0.00045
F14 0.04961 0.03627 0.00038
F15 0.00384 0.00243 0.00251
F16 0.00082 -0.00111 -0.00459
F17 -0.00191 -0.00060 0.00292
F18 0.05564 -0.02091 -0.02285
F19 -0.00223 0.00049 -0.00274
F20 0.01127 0.00251 0.01078
F21 0.00133 -0.00034 0.00244
F22 -0.00433 -0.00074 -0.00553
F23 -0.00297 0.00313 0.00086
F24 -0.00107 0.00043 0.00097
F25 -0.00123 0.00382 -0.00113
F26 0.00096 -0.00092 -0.00020
F27 -0.00024 0.00087 -0.00005
F28 -0.00014 0.00045 0.00062
F29 -0.00068 0.00126 0.00025
F30 0.00026 -0.00120 -0.00272
F31 -0.00037 -0.00206 -0.00126
F32 -0.00160 0.00087 0.00488
F33 -0.00496 0.00064 -0.00164
F34 0.00267 -0.00430 -0.00689
F35 0.04270 -0.00018 0.01296
F36 0.10614 -0.06477 0.01882
F37 -0.00462 0.01080 -0.00192
F38 0.00441 0.00166 -0.00192
F39 0.00079 -0.00043 0.00224
F40 0.00915 0.00357 0.00402
F41 0.00273 -0.00035 -0.00284
F42 0.02662 0.04388 0.02110
F43 -0.00273 -0.00136 -0.00016
F44 0.00039 -0.00320 0.00390
F45 0.00004 0.00263 0.00247
F46 0.01803 -0.00063 0.00604
Zr1 -0.39763 0.01473 0.00387
Zr2 0.01047 -0.00596 0.00660
In1 -0.00233 0.00189 -0.00303
In2 -0.02685 -0.00472 -0.00609
In3 0.04490 -0.00569 -0.01571
In4 0.00263 -0.00068 -0.00202
In5 0.06004 -0.01734 -0.02490
In6 -0.00254 0.00566 -0.00072
Ta1 0.00891 0.00191 -0.00365
Ta2 0.00537 -0.00184 -0.00176
Ta3 -0.00100 -0.00256 -0.00108
Ta4 -0.00817 -0.00353 -0.00289

Zr1 moved by -0.01500 0.00000 0.00001
F1 0.00160 -0.00496 0.00346
F2 -0.00115 -0.00007 0.00278
F3 -0.00376 -0.00286 -0.00337
F4 0.00326 0.00300 -0.00372
F5 0.00016 0.00118 0.00061
F6 0.00628 0.00206 0.00360
F7 -0.00363 0.00863 -0.00742
F8 -0.01471 -0.00788 -0.00276
F9 -0.00468 0.00241 0.00624
F10 -0.00118 0.00190 -0.00155
F11 -0.01903 -0.00418 0.00483
F12 0.00138 0.00297 -0.00020
F13 -0.00094 -0.00594 0.00233
F14 -0.04997 -0.03378 -0.00121
F15 0.00652 0.00423 0.00073
F16 0.00118 -0.00130 -0.00555
F17 0.00263 0.00021 -0.00740
F18 -0.06162 0.02367 0.02890
F19 0.00513 -0.00106 0.00199
F20 -0.01086 -0.00170 -0.00983
F21 0.00190 0.00028 0.00133
F22 0.00103 -0.00070 0.00460
F23 0.00155 -0.00301 0.00038
F24 0.00004 -0.00040 -0.00001
F25 -0.00147 0.00406 -0.00176
F26 -0.00174 -0.00241 -0.00287
F27 -0.00101 0.00062 0.00002
F28 0.00160 0.00134 -0.00039
F29 -0.00165 0.00069 -0.00130
F30 0.00018 -0.00164 -0.00445
F31 -0.00052 -0.00196 -0.00185
F32 -0.00019 0.00090 0.00335
F33 0.00276 0.00264 -0.00009
F34 0.00186 0.00085 0.00069
F35 -0.04313 0.00044 -0.01388
F36 -0.09801 0.05778 -0.01900
F37 0.00401 -0.00916 0.00032
F38 0.00467 0.00158 -0.00252
F39 0.00046 0.00021 0.00080
F40 0.00800 0.00304 0.00389
F41 -0.00162 -0.00106 0.00152
F42 -0.02614 -0.04466 -0.02155
F43 0.00138 0.00128 0.00235
F44 -0.00030 -0.00342 0.00348
F45 -0.00460 -0.00428 -0.00425
F46 -0.01759 -0.00029 -0.00267
Zr1 0.39525 -0.01222 -0.00694
Zr2 -0.01165 0.00780 -0.00408
In1 0.00094 0.00125 0.00005
In2 0.03131 0.00688 0.00649
In3 -0.04433 0.00817 0.01232
In4 -0.00013 -0.00138 0.00012
In5 -0.06091 0.01582 0.02393
In6 0.00386 -0.00773 0.00384
Ta1 0.00894 0.00122 0.00042
Ta2 -0.01146 -0.00630 0.00300
Ta3 -0.00054 -0.00195 0.00378
Ta4 0.00063 -0.00083 -0.00149

Zr1 moved by 0.00078 0.01498 -0.00002
F1 0.00187 -0.00794 0.00665
F2 -0.00101 -0.00131 0.00268
F3 -0.00224 -0.00360 -0.00626
F4 -0.00258 0.01191 -0.00567
F5 0.00183 -0.00236 -0.00661
F6 0.00610 0.00118 0.00361
F7 -0.00331 0.00753 -0.00661
F8 -0.01478 -0.00848 -0.00223
F9 -0.00304 0.00054 0.00401
F10 -0.00063 -0.00846 0.00466
F11 0.00817 0.02991 -0.01424
F12 -0.00730 -0.01795 -0.00567
F13 0.01377 -0.02102 -0.00151
F14 0.05946 0.08814 -0.01286
F15 0.00727 0.00691 0.00203
F16 0.00086 -0.00161 -0.00451
F17 -0.00830 0.00490 0.01435
F18 -0.02928 0.02473 0.01386
F19 -0.00152 -0.01392 -0.00006
F20 0.00504 0.02762 0.01309
F21 0.00155 0.00017 0.00373
F22 0.00354 0.00162 0.00838
F23 0.00309 -0.00987 0.00016
F24 -0.00098 0.00201 0.00082
F25 -0.00172 0.00486 -0.00180
F26 0.00535 0.00125 0.00811
F27 -0.00084 -0.00698 0.00326
F28 -0.00297 0.00110 0.00658
F29 -0.00089 0.00256 0.00029
F30 0.00022 -0.00112 -0.00435
F31 -0.00019 -0.00075 -0.00274
F32 -0.00262 0.00250 0.00687
F33 -0.00043 0.01677 -0.01029
F34 0.00799 -0.01116 -0.01588
F35 -0.01197 0.03704 -0.01584
F36 -0.06951 0.05938 -0.00932
F37 -0.00075 -0.02575 0.00675
F38 0.00471 0.00212 -0.00261
F39 0.00048 0.00199 -0.00118
F40 0.00695 0.00064 0.00266
F41 0.00837 -0.01680 -0.00642
F42 0.04054 0.07843 0.02587
F43 -0.00973 -0.01622 -0.00519
F44 0.00017 -0.00368 0.00204
F45 -0.00602 -0.00527 -0.00686
F46 -0.00388 0.02849 -0.00114
Zr1 -0.00835 -0.43263 -0.00015
Zr2 -0.00109 0.07493 0.00597
In1 -0.00063 0.00832 0.00600
In2 -0.00835 0.05925 -0.05094
In3 0.00790 0.00424 0.03190
In4 -0.00114 -0.01052 -0.00662
In5 0.00981 0.00538 0.05475
In6 0.00076 0.04049 -0.02795
Ta1 0.00871 0.00626 -0.00382
Ta2 -0.00212 -0.02528 -0.01460
Ta3 -0.00045 -0.00716 0.00412
Ta4 -0.00592 0.01670 0.01076

Zr1 moved by -0.00078 -0.01498 0.00002
F1 0.00139 -0.00293 0.00140
F2 -0.00199 0.00180 0.00423
F3 0.00213 0.00449 0.00825
F4 0.00076 -0.01250 0.00785
F5 -0.00209 0.00277 0.00470
F6 0.00681 0.00303 0.00417
F7 -0.00378 0.00917 -0.00748
F8 -0.01446 -0.00725 -0.00282
F9 -0.00616 0.00448 0.00911
F10 -0.00057 0.01215 -0.00718
F11 -0.00994 -0.03485 0.01726
F12 0.00752 0.01457 0.00232
F13 -0.01571 0.02382 0.00334
F14 -0.05543 -0.08092 0.01027
F15 0.00309 -0.00023 0.00121
F16 0.00114 -0.00080 -0.00562
F17 0.00893 -0.00523 -0.01869
F18 0.02872 -0.02528 -0.01139
F19 0.00438 0.01346 -0.00083
F20 -0.00457 -0.02689 -0.01206
F21 0.00166 -0.00021 0.00004
F22 -0.00680 -0.00303 -0.00927
F23 -0.00451 0.00997 0.00111
F24 -0.00007 -0.00198 0.00016
F25 -0.00097 0.00302 -0.00109
F26 -0.00620 -0.00462 -0.01125
F27 -0.00041 0.00853 -0.00334
F28 0.00447 0.00064 -0.00640
F29 -0.00143 -0.00062 -0.00132
F30 0.00023 -0.00172 -0.00280
F31 -0.00070 -0.00327 -0.00036
F32 0.00082 -0.00071 0.00137
F33 -0.00179 -0.01343 0.00847
F34 -0.00342 0.00767 0.00969
F35 0.01172 -0.03702 0.01508
F36 0.07145 -0.06056 0.00886
F37 0.00014 0.02716 -0.00826
F38 0.00437 0.00112 -0.00182
F39 0.00079 -0.00221 0.00424
F40 0.01020 0.00596 0.00526
F41 -0.00731 0.01543 0.00505
F42 -0.04282 -0.08049 -0.02786
F43 0.00842 0.01618 0.00734
F44 -0.00008 -0.00295 0.00535
F45 0.00143 0.00359 0.00508
F46 0.00367 -0.02919 0.00527
Zr1 0.00644 0.43211 0.00027
Zr2 -0.00012 -0.07295 -0.00341
In1 -0.00077 -0.00527 -0.00901
In2 0.01252 -0.05659 0.05050
In3 -0.00696 -0.00263 -0.03597
In4 0.00369 0.00861 0.00466
In5 -0.01086 -0.00607 -0.05488
In6 0.00054 -0.04288 0.03158
Ta1 0.00914 -0.00315 0.00056
Ta2 -0.00392 0.01697 0.01581
Ta3 -0.00109 0.00267 -0.00149
Ta4 -0.00162 -0.02097 -0.01522

Zr1 moved by 0.00244 0.00237 0.01461
F1 0.00097 0.00075 -0.00322
F2 0.00190 -0.00323 -0.00426
F3 -0.00089 -0.00618 -0.00516
F4 -0.00201 0.00754 -0.01180
F5 0.00341 -0.00648 -0.01161
F6 0.00287 -0.00025 -0.00195
F7 -0.00451 0.01121 -0.01196
F8 -0.01602 -0.00825 -0.00577
F9 -0.00143 0.00016 -0.00068
F10 -0.00077 0.00097 -0.00086
F11 -0.00592 -0.01649 0.04429
F12 0.00539 -0.00005 0.00746
F13 -0.00277 0.00070 0.01538
F14 0.00954 -0.00309 0.03588
F15 0.00510 0.00477 -0.00324
F16 0.00406 -0.00292 -0.01343
F17 0.00130 0.00384 -0.00398
F18 -0.05089 0.02146 0.05249
F19 -0.00266 -0.01959 0.01618
F20 0.01445 0.01967 0.07647
F21 -0.00097 0.00584 -0.00446
F22 -0.00389 0.00181 -0.00598
F23 -0.00495 0.00475 0.01160
F24 0.00435 -0.00195 -0.00808
F25 -0.00276 0.00651 -0.00630
F26 -0.00217 0.00126 -0.00725
F27 -0.00081 0.00004 -0.00094
F28 0.00189 0.00390 -0.00245
F29 -0.00447 -0.00165 -0.00765
F30 -0.00053 -0.00434 -0.01525
F31 -0.00013 -0.00053 -0.00717
F32 0.00266 -0.00001 -0.00487
F33 -0.00074 0.01323 -0.01696
F34 0.00670 -0.01028 -0.01222
F35 0.03284 -0.00373 0.04894
F36 0.00104 -0.00018 0.04739
F37 -0.00112 -0.01737 0.01450
F38 0.00632 0.00143 -0.00629
F39 -0.00067 0.00232 -0.00679
F40 0.00575 0.00095 0.00047
F41 -0.00661 0.00578 0.01027
F42 0.03776 0.05295 0.05136
F43 0.00640 0.00607 0.01274
F44 -0.00032 -0.00303 -0.00067
F45 -0.00789 -0.01020 -0.00953
F46 0.01139 -0.00576 0.04092
Zr1 -0.05612 -0.06725 -0.40744
Zr2 -0.00007 0.01400 -0.05119
In1 -0.00302 0.00950 0.01839
In2 -0.00748 -0.03980 -0.01550
In3 0.02284 0.04045 0.01904
In4 0.00167 -0.00940 0.02241
In5 -0.00227 0.04090 -0.00027
In6 -0.00013 -0.02875 0.00126
Ta1 0.01008 -0.00016 0.02908
Ta2 -0.00141 -0.02218 0.03728
Ta3 -0.00165 -0.00139 0.03661
Ta4 -0.00264 0.01173 0.02480

Zr1 moved by -0.00244 -0.00237 -0.01461
F1 0.00229 -0.01160 0.01126
F2 -0.00491 0.00370 0.01116
F3 0.00081 0.00695 0.00716
F4 0.00016 -0.00802 0.01386
F5 -0.00365 0.00679 0.00964
F6 0.01003 0.00445 0.00972
F7 -0.00258 0.00548 -0.00214
F8 -0.01322 -0.00748 0.00071
F9 -0.00775 0.00486 0.01375
F10 -0.00043 0.00284 -0.00180
F11 0.00460 0.01280 -0.04318
F12 -0.00510 -0.00319 -0.01082
F13 0.00056 0.00235 -0.01351
F14 -0.01080 0.00339 -0.03618
F15 0.00521 0.00185 0.00648
F16 -0.00206 0.00051 0.00329
F17 -0.00054 -0.00431 -0.00064
F18 0.04890 -0.02102 -0.04994
F19 0.00549 0.01889 -0.01676
F20 -0.01139 -0.01637 -0.06942
F21 0.00419 -0.00591 0.00821
F22 0.00057 -0.00331 0.00501
F23 0.00355 -0.00465 -0.01042
F24 -0.00538 0.00199 0.00901
F25 0.00006 0.00139 0.00340
F26 0.00137 -0.00453 0.00416
F27 -0.00044 0.00143 0.00096
F28 -0.00042 -0.00208 0.00272
F29 0.00215 0.00360 0.00659
F30 0.00097 0.00150 0.00808
F31 -0.00076 -0.00349 0.00405
F32 -0.00443 0.00177 0.01307
F33 -0.00147 -0.00996 0.01526
F34 -0.00210 0.00684 0.00594
F35 -0.03400 0.00482 -0.05044
F36 -0.00227 -0.00026 -0.04847
F37 0.00053 0.01878 -0.01613
F38 0.00276 0.00181 0.00185
F39 0.00192 -0.00255 0.00981
F40 0.01139 0.00566 0.00742
F41 0.00765 -0.00716 -0.01149
F42 -0.03919 -0.05490 -0.05191
F43 -0.00768 -0.00611 -0.01045
F44 0.00041 -0.00353 0.00802
F45 0.00331 0.00862 0.00774
F46 -0.01036 0.00454 -0.04119
Zr1 0.05853 0.06762 0.40404
Zr2 -0.00113 -0.01214 0.05348
In1 0.00160 -0.00628 -0.02136
In2 0.01215 0.04214 0.01636
In3 -0.02127 -0.03796 -0.02319
In4 0.00088 0.00727 -0.02427
In5 0.00160 -0.04236 0.00092
In6 0.00144 0.02635 0.00172
Ta1 0.00776 0.00329 -0.03229
Ta2 -0.00467 0.01424 -0.03596
Ta3 0.00011 -0.00312 -0.03384
Ta4 -0.00494 -0.01621 -0.02904

Zr2 moved by 0.01500 0.00000 -0.00001
F1 0.00179 -0.00507 0.00347
F2 -0.00138 0.00025 0.00311
F3 0.00231 0.00234 -0.00087
F4 -0.00058 -0.00093 0.00106
F5 -0.00127 0.00012 0.00153
F6 0.00646 0.00223 0.00384
F7 -0.00358 0.00852 -0.00719
F8 -0.01465 -0.00786 -0.00266
F9 -0.00441 0.00248 0.00599
F10 -0.00383 0.00449 -0.00754
F11 -0.00484 -0.00449 0.00127
F12 0.07867 -0.00099 0.03659
F13 0.08464 -0.08061 0.01925
F14 -0.00709 -0.00993 0.00211
F15 0.00541 0.00345 0.00152
F16 0.00109 -0.00128 -0.00531
F17 0.00316 -0.00275 -0.00569
F18 0.00185 0.00286 -0.00120
F19 0.04063 0.02049 -0.03456
F20 -0.00285 -0.00238 -0.00087
F21 0.00184 -0.00010 0.00176
F22 -0.00078 0.00088 0.00195
F23 0.01301 -0.00317 -0.01150
F24 -0.00041 -0.00015 0.00040
F25 -0.00141 0.00397 -0.00161
F26 -0.00039 -0.00060 -0.00014
F27 -0.00470 0.00160 -0.00051
F28 0.00437 -0.00212 -0.00500
F29 -0.00154 0.00053 -0.00104
F30 0.00020 -0.00147 -0.00392
F31 -0.00054 -0.00202 -0.00153
F32 -0.00050 0.00088 0.00387
F33 -0.00079 0.00188 -0.00066
F34 0.00218 -0.00199 -0.00279
F35 -0.00203 0.00595 0.00167
F36 -0.00074 0.00095 -0.00002
F37 0.01626 -0.00859 0.00169
F38 0.00462 0.00159 -0.00238
F39 0.00060 0.00008 0.00116
F40 0.00753 0.00302 0.00373
F41 0.01435 -0.01899 -0.01336
F42 0.00119 0.00074 0.00152
F43 0.05543 0.03204 0.02712
F44 -0.00030 -0.00238 0.00321
F45 -0.00258 -0.00036 -0.00192
F46 -0.00091 0.00005 0.00223
Zr1 0.01081 -0.00119 -0.00258
Zr2 -0.39277 0.04291 -0.01998
In1 0.00152 0.00068 -0.00070
In2 0.06279 0.01035 -0.00906
In3 -0.01235 0.01121 -0.00393
In4 -0.00034 0.00070 0.00006
In5 -0.00428 -0.00431 0.00015
In6 0.04758 0.00690 0.01417
Ta1 0.00878 0.00117 -0.00060
Ta2 -0.00665 -0.00455 0.00115
Ta3 -0.00058 -0.00193 0.00235
Ta4 -0.00002 -0.00510 0.00118

Zr2 moved by -0.01500 0.00000 0.00001
F1 0.00147 -0.00579 0.00457
F2 -0.00162 0.00023 0.00379
F3 -0.00239 -0.00150 0.00283
F4 -0.00127 0.00044 0.00103
F5 0.00101 0.00023 -0.00345
F6 0.00644 0.00198 0.00394
F7 -0.00352 0.00819 -0.00691
F8 -0.01459 -0.00787 -0.00240
F9 -0.00477 0.00253 0.00710
F10 0.00269 -0.00080 0.00504
F11 0.00406 0.00278 -0.00162
F12 -0.08733 -0.00395 -0.04516
F13 -0.08226 0.07741 -0.01694
F14 0.00599 0.01033 -0.00229
F15 0.00494 0.00321 0.00173
F16 0.00092 -0.00113 -0.00483
F17 -0.00252 0.00240 0.00128
F18 -0.00184 -0.00311 0.00335
F19 -0.03755 -0.02209 0.03503
F20 0.00268 0.00265 0.00074
F21 0.00138 0.00004 0.00202
F22 -0.00250 -0.00235 -0.00286
F23 -0.01417 0.00295 0.01209
F24 -0.00063 0.00018 0.00056
F25 -0.00129 0.00391 -0.00129
F26 -0.00045 -0.00275 -0.00299
F27 0.00345 -0.00012 0.00047
F28 -0.00286 0.00390 0.00520
F29 -0.00079 0.00141 -0.00001
F30 0.00024 -0.00137 -0.00325
F31 -0.00035 -0.00199 -0.00157
F32 -0.00130 0.00090 0.00437
F33 -0.00146 0.00144 -0.00110
F34 0.00245 -0.00150 -0.00350
F35 0.00297 -0.00697 -0.00091
F36 -0.00016 -0.00154 -0.00049
F37 -0.01661 0.01012 -0.00336
F38 0.00445 0.00165 -0.00207
F39 0.00066 -0.00029 0.00188
F40 0.00962 0.00358 0.00418
F41 -0.01389 0.01890 0.01342
F42 0.00069 0.00127 -0.00017
F43 -0.05170 -0.02841 -0.02111
F44 0.00039 -0.00423 0.00415
F45 -0.00207 -0.00130 0.00005
F46 0.00057 -0.00055 0.00199
Zr1 -0.01130 0.00094 -0.00041
Zr2 0.39130 -0.03646 0.02189
In1 -0.00292 0.00243 -0.00228
In2 -0.05889 -0.00874 0.00854
In3 0.01328 -0.00903 -0.00011
In4 0.00287 -0.00270 -0.00197
In5 0.00344 0.00278 0.00015
In6 -0.04612 -0.00889 -0.01060
Ta1 0.00907 0.00195 -0.00263
Ta2 0.00062 -0.00363 0.00006
Ta3 -0.00096 -0.00257 0.00036
Ta4 -0.00755 0.00088 -0.00552

Zr2 moved by 0.00078 0.01498 -0.00002
F1 0.00151 -0.00298 0.00123
F2 -0.00180 0.00219 0.00410
F3 0.00666 0.00251 0.01300
F4 -0.00110 -0.00912 0.00540
F5 -0.00383 0.00132 0.00739
F6 0.00656 0.00313 0.00376
F7 -0.00384 0.00937 -0.00758
F8 -0.01448 -0.00726 -0.00289
F9 -0.00593 0.00429 0.00877
F10 0.00049 0.01304 -0.00930
F11 -0.00135 -0.02053 0.00612
F12 0.02647 0.02474 0.01158
F13 -0.07402 0.10202 -0.01909
F14 -0.00945 -0.02297 -0.00066
F15 0.00373 0.00096 0.00093
F16 0.00117 -0.00084 -0.00572
F17 0.00386 -0.00467 -0.01074
F18 0.00768 -0.01549 -0.00269
F19 0.03135 0.04964 -0.03815
F20 -0.00461 -0.01155 -0.00299
F21 0.00146 0.00021 0.00031
F22 -0.00493 -0.00391 -0.00596
F23 -0.00569 0.02975 0.00675
F24 0.00005 -0.00209 0.00002
F25 -0.00095 0.00289 -0.00116
F26 -0.00310 -0.00683 -0.00770
F27 -0.00045 0.01610 -0.00970
F28 0.00277 -0.00365 -0.00822
F29 -0.00183 -0.00103 -0.00176
F30 0.00021 -0.00173 -0.00296
F31 -0.00072 -0.00325 -0.00018
F32 0.00034 -0.00025 0.00190
F33 -0.00116 -0.00597 0.00269
F34 -0.00579 0.00193 0.00816
F35 0.00203 -0.01670 -0.00034
F36 0.00986 -0.02004 -0.00385
F37 -0.01071 0.10020 -0.05662
F38 0.00438 0.00105 -0.00184
F39 0.00076 -0.00278 0.00481
F40 0.01043 0.00594 0.00496
F41 -0.02075 0.04798 0.02584
F42 -0.00833 -0.01539 -0.00338
F43 0.05709 0.05574 0.03503
F44 0.00019 -0.00324 0.00531
F45 0.00450 0.00217 0.00960
F46 0.00412 -0.01075 0.00076
Zr1 -0.00660 0.07431 0.00100
Zr2 0.01671 -0.47003 0.01884
In1 -0.00106 -0.00877 -0.01106
In2 -0.01188 0.01044 0.04947
In3 -0.00302 0.04617 -0.03781
In4 0.00272 0.00991 0.00513
In5 0.00475 0.05292 -0.03217
In6 -0.00422 0.01252 0.04409
Ta1 0.00931 -0.00349 0.00126
Ta2 -0.00341 0.00931 0.01201
Ta3 -0.00119 0.00332 -0.00129
Ta4 -0.00497 -0.02075 -0.01440

Zr2 moved by -0.00078 -0.01498 0.00002
F1 0.00175 -0.00786 0.00680
F2 -0.00120 -0.00171 0.00280
F3 -0.00679 -0.00173 -0.01105
F4 -0.00073 0.00864 -0.00336
F5 0.00359 -0.00100 -0.00933
F6 0.00634 0.00108 0.00403
F7 -0.00325 0.00733 -0.00652
F8 -0.01475 -0.00847 -0.00218
F9 -0.00327 0.00074 0.00431
F10 -0.00167 -0.00913 0.00652
F11 0.00057 0.01885 -0.00654
F12 -0.02636 -0.02800 -0.01521
F13 0.07789 -0.10385 0.02155
F14 0.00857 0.02314 0.00065
F15 0.00660 0.00566 0.00232
F16 0.00083 -0.00157 -0.00443
F17 -0.00313 0.00421 0.00626
F18 -0.00769 0.01524 0.00479
F19 -0.03050 -0.05299 0.04145
F20 0.00444 0.01177 0.00281
F21 0.00177 -0.00030 0.00346
F22 0.00160 0.00235 0.00499
F23 0.00456 -0.02987 -0.00598
F24 -0.00108 0.00211 0.00092
F25 -0.00175 0.00500 -0.00175
F26 0.00226 0.00350 0.00456
F27 -0.00080 -0.01460 0.00970
F28 -0.00128 0.00545 0.00840
F29 -0.00051 0.00297 0.00070
F30 0.00023 -0.00111 -0.00421
F31 -0.00018 -0.00078 -0.00293
F32 -0.00212 0.00202 0.00632
F33 -0.00109 0.00918 -0.00434
F34 0.01027 -0.00531 -0.01427
F35 -0.00113 0.01552 0.00120
F36 -0.01059 0.01918 0.00331
F37 0.00912 -0.09097 0.04898
F38 0.00469 0.00218 -0.00260
F39 0.00049 0.00255 -0.00178
F40 0.00673 0.00070 0.00294
F41 0.02000 -0.04782 -0.02485
F42 0.01008 0.01727 0.00472
F43 -0.05580 -0.05521 -0.03100
F44 -0.00010 -0.00332 0.00205
F45 -0.00902 -0.00373 -0.01131
F46 -0.00443 0.01018 0.00351
Zr1 0.00601 -0.07417 -0.00396
Zr2 -0.02188 0.46904 -0.01831
In1 -0.00034 0.01193 0.00805
In2 0.01627 -0.00729 -0.04919
In3 0.00394 -0.04403 0.03412
In4 -0.00019 -0.01193 -0.00696
In5 -0.00547 -0.05362 0.03165
In6 0.00555 -0.01503 -0.04067
Ta1 0.00854 0.00660 -0.00447
Ta2 -0.00262 -0.01723 -0.01077
Ta3 -0.00035 -0.00781 0.00402
Ta4 -0.00260 0.01606 0.01007

Zr2 moved by 0.00244 0.00237 0.01461
F1 0.00115 -0.00052 -0.00374
F2 0.00285 -0.00281 -0.00675
F3 -0.00269 0.00602 -0.00369
F4 -0.00095 -0.00150 0.00119
F5 0.00145 0.00256 -0.00636
F6 0.00191 -0.00017 -0.00371
F7 -0.00453 0.01143 -0.01217
F8 -0.01639 -0.00881 -0.00623
F9 -0.00128 0.00139 -0.00180
F10 0.00019 0.01395 -0.01778
F11 -0.00278 -0.02298 0.01654
F12 0.07219 0.00971 0.05369
F13 -0.00313 -0.00184 0.04856
F14 -0.00362 -0.01653 0.01415
F15 0.00280 0.00073 -0.00121
F16 0.00462 -0.00372 -0.01483
F17 0.00388 -0.00884 -0.01136
F18 -0.00786 0.00506 0.01404
F19 -0.02978 -0.02540 0.05967
F20 0.00606 0.00628 0.01251
F21 0.00060 0.00067 -0.00329
F22 -0.00735 -0.00924 -0.01011
F23 -0.00466 0.00432 0.08737
F24 0.00301 -0.00197 -0.00562
F25 -0.00281 0.00636 -0.00605
F26 -0.00322 -0.00786 -0.00801
F27 0.00066 0.00837 -0.01334
F28 0.00364 -0.00699 -0.00999
F29 -0.00420 -0.00274 -0.00667
F30 -0.00039 -0.00349 -0.01381
F31 0.00016 0.00092 -0.00685
F32 0.00284 -0.00138 -0.00437
F33 -0.00146 0.00113 -0.00124
F34 0.00427 0.00234 -0.00717
F35 0.00295 -0.01285 0.01173
F36 -0.00365 0.00272 0.01157
F37 0.00368 -0.03741 0.04372
F38 0.00625 0.00159 -0.00599
F39 -0.00014 0.00392 -0.00550
F40 0.00712 0.00382 -0.00078
F41 -0.02303 0.03616 0.05895
F42 0.00757 0.00527 0.01087
F43 0.06889 0.04612 0.05952
F44 -0.00099 0.00349 -0.00207
F45 -0.00392 0.00220 -0.00494
F46 -0.00208 0.00093 0.00893
Zr1 0.00560 0.01590 -0.05509
Zr2 -0.07783 -0.05031 -0.44133
In1 -0.00260 -0.00663 0.02212
In2 -0.00834 0.05812 -0.00105
In3 0.00347 -0.03376 -0.00411
In4 0.00153 0.00775 0.01649
In5 -0.00335 -0.02728 -0.00868
In6 0.00019 0.03692 0.03365
Ta1 0.00988 0.00219 0.03422
Ta2 -0.00172 0.01102 0.02997
Ta3 -0.00128 -0.00347 0.03185
Ta4 -0.00337 -0.02088 0.03436

Zr2 moved by -0.00244 -0.00237 -0.01461
F1 0.00210 -0.01036 0.01180
F2 -0.00587 0.00331 0.01366
F3 0.00258 -0.00511 0.00573
F4 -0.00089 0.00097 0.00094
F5 -0.00171 -0.00218 0.00447
F6 0.01100 0.00439 0.01151
F7 -0.00256 0.00526 -0.00191
F8 -0.01284 -0.00692 0.00118
F9 -0.00791 0.00362 0.01489
F10 -0.00136 -0.01024 0.01525
F11 0.00199 0.02125 -0.01686
F12 -0.07656 -0.01377 -0.05847
F13 0.00074 0.00510 -0.04698
F14 0.00254 0.01670 -0.01440
F15 0.00756 0.00594 0.00445
F16 -0.00263 0.00132 0.00473
F17 -0.00314 0.00852 0.00690
F18 0.00788 -0.00540 -0.01188
F19 0.03119 0.02258 -0.05881
F20 -0.00622 -0.00604 -0.01261
F21 0.00262 -0.00071 0.00706
F22 0.00406 0.00783 0.00921
F23 0.00592 -0.00586 -0.09333
F24 -0.00406 0.00200 0.00660
F25 0.00012 0.00151 0.00317
F26 0.00240 0.00452 0.00493
F27 -0.00190 -0.00688 0.01332
F28 -0.00216 0.00871 0.01017
F29 0.00188 0.00468 0.00564
F30 0.00083 0.00066 0.00668
F31 -0.00106 -0.00494 0.00376
F32 -0.00463 0.00317 0.01260
F33 -0.00079 0.00220 -0.00055
F34 0.00031 -0.00588 0.00090
F35 -0.00206 0.01178 -0.01110
F36 0.00283 -0.00340 -0.01213
F37 -0.00420 0.04058 -0.04553
F38 0.00281 0.00165 0.00156
F39 0.00140 -0.00415 0.00856
F40 0.01001 0.00276 0.00869
F41 0.02137 -0.03453 -0.05748
F42 -0.00578 -0.00331 -0.00961
F43 -0.06559 -0.04317 -0.05540
F44 0.00108 -0.01012 0.00944
F45 -0.00068 -0.00389 0.00312
F46 0.00178 -0.00149 -0.00479
Zr1 -0.00615 -0.01579 0.05226
Zr2 0.07806 0.04909 0.44623
In1 0.00121 0.00969 -0.02517
In2 0.01288 -0.05629 0.00201
In3 -0.00251 0.03585 -0.00022
In4 0.00099 -0.00969 -0.01845
In5 0.00258 0.02616 0.00907
In6 0.00133 -0.03898 -0.03051
Ta1 0.00796 0.00092 -0.03751
Ta2 -0.00434 -0.01931 -0.02876
Ta3 -0.00026 -0.00103 -0.02925
Ta4 -0.00418 0.01671 -0.03878

In1 moved by 0.01500 0.00000 -0.00001
F1 -0.00169 -0.00393 0.00367
F2 0.04589 -0.03523 -0.00282
F3 0.01919 0.00608 0.03879
F4 -0.00439 0.00177 -0.00009
F5 0.11057 -0.05660 -0.04052
F6 -0.00290 0.00248 0.00151
F7 -0.00732 0.00980 -0.00334
F8 -0.01696 -0.00736 0.00086
F9 -0.00484 0.00268 0.00712
F10 -0.00060 0.00156 -0.00080
F11 -0.00019 -0.00106 0.00010
F12 0.00056 -0.00154 -0.00111
F13 -0.00180 0.00223 0.00008
F14 -0.00046 -0.00011 0.00043
F15 0.00541 0.00340 0.00196
F16 -0.00358 0.00047 -0.00081
F17 0.00010 -0.00005 -0.00169
F18 0.00034 -0.00147 -0.00037
F19 -0.00134 -0.00217 0.00331
F20 0.00292 0.00240 0.00385
F21 0.00185 -0.00041 0.00242
F22 -0.00144 -0.00063 -0.00003
F23 -0.00099 0.00032 0.00106
F24 0.00236 0.00201 -0.00205
F25 -0.00039 0.00191 -0.00195
F26 -0.00117 -0.00290 -0.00250
F27 0.01292 0.01508 -0.00987
F28 0.00251 0.00103 -0.00185
F29 -0.00151 -0.00161 -0.00033
F30 0.00105 0.00100 -0.00334
F31 0.01666 0.00279 0.00587
F32 -0.00090 0.00082 0.00407
F33 -0.00108 0.00132 -0.00042
F34 0.00197 -0.00150 -0.00254
F35 0.00065 -0.00073 0.00064
F36 -0.00054 -0.00030 0.00009
F37 -0.00026 0.00029 -0.00021
F38 0.00413 -0.00007 -0.00006
F39 0.03184 0.01980 0.00516
F40 0.00876 0.00345 0.00424
F41 -0.00068 -0.00057 0.00080
F42 0.00117 0.00115 0.00099
F43 0.00019 0.00064 0.00189
F44 0.00005 -0.00344 0.00396
F45 -0.00200 -0.00060 -0.00042
F46 -0.00027 -0.00024 0.00255
Zr1 -0.00190 0.00013 -0.00361
Zr2 0.00164 0.00047 -0.00102
In1 -0.28453 0.04700 0.04624
In2 0.00203 0.00109 -0.00088
In3 0.03332 -0.00033 -0.01444
In4 0.00522 -0.00274 0.00244
In5 -0.00027 -0.00051 -0.00126
In6 -0.00273 0.00377 -0.00102
Ta1 0.06441 -0.00687 -0.02368
Ta2 -0.00371 -0.00359 -0.00110
Ta3 -0.02347 0.00203 -0.01569
Ta4 -0.00380 -0.00240 -0.00429

In1 moved by -0.01500 0.00000 0.00001
F1 0.00495 -0.00697 0.00439
F2 -0.05304 0.03965 0.01192
F3 -0.01986 -0.00588 -0.03889
F4 0.00254 -0.00227 0.00219
F5 -0.10242 0.05179 0.03415
F6 0.01632 0.00241 0.00701
F7 0.00024 0.00684 -0.01081
F8 -0.01227 -0.00839 -0.00595
F9 -0.00436 0.00233 0.00598
F10 -0.00060 0.00218 -0.00180
F11 -0.00058 -0.00067 -0.00044
F12 -0.00030 -0.00182 -0.00227
F13 -0.00040 0.00081 0.00173
F14 -0.00070 0.00029 -0.00059
F15 0.00493 0.00325 0.00128
F16 0.00558 -0.00289 -0.00934
F17 0.00059 -0.00034 -0.00278
F18 -0.00034 0.00121 0.00251
F19 0.00421 0.00159 -0.00400
F20 -0.00303 -0.00211 -0.00395
F21 0.00137 0.00035 0.00134
F22 -0.00185 -0.00082 -0.00087
F23 -0.00041 -0.00023 0.00015
F24 -0.00336 -0.00197 0.00297
F25 -0.00229 0.00596 -0.00094
F26 0.00036 -0.00042 -0.00060
F27 -0.01451 -0.01351 0.00981
F28 -0.00104 0.00075 0.00208
F29 -0.00083 0.00353 -0.00073
F30 -0.00062 -0.00385 -0.00379
F31 -0.01767 -0.00698 -0.00885
F32 -0.00089 0.00097 0.00417
F33 -0.00117 0.00198 -0.00132
F34 0.00258 -0.00195 -0.00369
F35 0.00028 -0.00031 0.00010
F36 -0.00029 -0.00039 -0.00067
F37 -0.00033 0.00125 -0.00141
F38 0.00490 0.00333 -0.00437
F39 -0.03129 -0.02189 -0.00153
F40 0.00839 0.00315 0.00367
F41 0.00175 -0.00082 -0.00209
F42 0.00062 0.00082 0.00031
F43 -0.00151 -0.00068 0.00034
F44 0.00004 -0.00317 0.00341
F45 -0.00257 -0.00102 -0.00136
F46 -0.00003 -0.00033 0.00165
Zr1 0.00137 -0.00017 0.00066
Zr2 -0.00279 0.00143 0.00351
In1 0.27983 -0.04090 -0.04629
In2 0.00239 0.00121 0.00128
In3 -0.03217 0.00223 0.01010
In4 -0.00268 0.00073 -0.00438
In5 -0.00049 -0.00063 0.00139
In6 0.00411 -0.00616 0.00428
Ta1 -0.04664 0.01033 0.02077
Ta2 -0.00235 -0.00456 0.00236
Ta3 0.02205 -0.00631 0.01829
Ta4 -0.00376 -0.00195 -0.00006

In1 moved by 0.00078 0.01498 -0.00002
F1 0.00121 -0.01933 0.00704
F2 -0.04450 0.03804 0.01164
F3 0.01239 0.01790 0.02030
F4 -0.00247 -0.00875 -0.00050
F5 -0.05268 0.03311 0.01660
F6 0.00355 0.01503 0.00421
F7 -0.00655 0.01972 -0.01447
F8 -0.01857 -0.01367 -0.00648
F9 -0.00479 0.00116 0.00689
F10 -0.00053 0.00049 -0.00033
F11 -0.00085 -0.00679 0.00274
F12 0.00107 -0.00059 -0.00070
F13 -0.00203 0.00425 0.00007
F14 -0.00074 0.00122 -0.00158
F15 0.00550 0.00457 0.00141
F16 0.00511 -0.00523 -0.01545
F17 0.00080 -0.00013 -0.00316
F18 0.00219 -0.00215 -0.00284
F19 0.00024 0.00798 -0.00501
F20 -0.00194 -0.00317 -0.00731
F21 0.00070 0.00187 -0.00055
F22 -0.00182 -0.00053 -0.00117
F23 -0.00123 0.00054 0.00133
F24 0.00595 -0.01274 -0.00035
F25 0.00345 -0.00843 0.00284
F26 -0.00474 -0.01301 -0.00544
F27 0.02132 0.06617 -0.03523
F28 0.00556 -0.01022 -0.00170
F29 -0.00564 -0.01135 -0.00416
F30 0.00023 0.00078 0.00640
F31 -0.00465 0.01007 -0.00990
F32 -0.00048 0.00257 0.00361
F33 -0.00131 0.00301 -0.00165
F34 0.00188 -0.00181 -0.00232
F35 0.00037 0.00029 -0.00066
F36 0.00022 -0.00197 -0.00084
F37 -0.00029 -0.00061 0.00098
F38 0.00122 -0.00173 0.00332
F39 0.03680 0.04121 0.00543
F40 0.00836 0.00215 0.00417
F41 -0.00408 0.00115 0.00700
F42 0.00033 -0.00022 0.00034
F43 0.00363 0.00215 0.00783
F44 0.00045 -0.00526 0.00565
F45 -0.00201 -0.00094 -0.00014
F46 0.00014 -0.00045 0.00154
Zr1 -0.00002 0.00680 0.00532
Zr2 -0.00135 -0.00944 -0.00542
In1 0.02912 -0.27823 -0.00244
In2 0.00238 -0.00062 0.00113
In3 0.00175 0.00173 0.02508
In4 0.00292 0.03671 0.00546
In5 -0.00047 0.00063 -0.00067
In6 -0.00149 0.03181 -0.02234
Ta1 0.01739 0.02015 0.04980
Ta2 -0.00271 -0.01046 0.00506
Ta3 -0.00446 0.05085 -0.05385
Ta4 -0.00385 0.00372 -0.00653

In1 moved by -0.00078 -0.01498 0.00002
F1 0.00202 0.00855 0.00095
F2 0.03903 -0.03660 -0.00361
F3 -0.01259 -0.01677 -0.01838
F4 0.00066 0.00817 0.00266
F5 0.05376 -0.03241 -0.01918
F6 0.01022 -0.01005 0.00461
F7 -0.00056 -0.00301 0.00038
F8 -0.01059 -0.00201 0.00140
F9 -0.00440 0.00386 0.00620
F10 -0.00067 0.00327 -0.00227
F11 0.00007 0.00504 -0.00303
F12 -0.00082 -0.00276 -0.00269
F13 -0.00016 -0.00120 0.00172
F14 -0.00042 -0.00106 0.00141
F15 0.00484 0.00208 0.00184
F16 -0.00314 0.00285 0.00535
F17 -0.00010 -0.00026 -0.00131
F18 -0.00217 0.00186 0.00497
F19 0.00264 -0.00850 0.00421
F20 0.00178 0.00341 0.00720
F21 0.00253 -0.00192 0.00432
F22 -0.00147 -0.00093 0.00027
F23 -0.00017 -0.00046 -0.00013
F24 -0.00704 0.01288 0.00120
F25 -0.00613 0.01630 -0.00576
F26 0.00391 0.00968 0.00237
F27 -0.02079 -0.05922 0.03077
F28 -0.00406 0.01196 0.00196
F29 0.00332 0.01326 0.00309
F30 0.00019 -0.00365 -0.01356
F31 0.00385 -0.01453 0.00762
F32 -0.00131 -0.00079 0.00463
F33 -0.00093 0.00028 -0.00009
F34 0.00267 -0.00165 -0.00391
F35 0.00056 -0.00134 0.00141
F36 -0.00105 0.00128 0.00026
F37 -0.00030 0.00217 -0.00260
F38 0.00785 0.00497 -0.00776
F39 -0.03884 -0.04584 -0.00070
F40 0.00879 0.00446 0.00373
F41 0.00513 -0.00251 -0.00826
F42 0.00145 0.00219 0.00096
F43 -0.00491 -0.00217 -0.00556
F44 -0.00036 -0.00135 0.00171
F45 -0.00256 -0.00068 -0.00165
F46 -0.00044 -0.00012 0.00266
Zr1 -0.00050 -0.00677 -0.00828
Zr2 0.00018 0.01122 0.00795
In1 -0.02885 0.27824 -0.00046
In2 0.00204 0.00292 -0.00071
In3 -0.00074 0.00067 -0.02902
In4 -0.00034 -0.03874 -0.00741
In5 -0.00029 -0.00177 0.00079
In6 0.00287 -0.03402 0.02527
Ta1 0.00052 -0.01732 -0.05304
Ta2 -0.00335 0.00232 -0.00382
Ta3 0.00287 -0.05539 0.05711
Ta4 -0.00371 -0.00809 0.00222

In1 moved by 0.00244 0.00237 0.01461
F1 0.00113 -0.02093 0.01490
F2 -0.02831 0.01935 0.02390
F3 0.03726 0.01550 0.09095
F4 -0.00247 -0.01237 0.01111
F5 -0.04588 0.02198 0.02985
F6 0.00166 0.00880 0.01646
F7 -0.00258 0.00546 -0.01041
F8 -0.01867 -0.01415 -0.00305
F9 -0.00246 0.00103 0.00161
F10 -0.00054 0.00552 -0.00702
F11 -0.00037 -0.00197 -0.00006
F12 -0.00243 -0.00232 -0.00685
F13 -0.00089 0.00280 -0.00576
F14 -0.00108 0.00053 -0.00457
F15 0.00403 0.00285 -0.00150
F16 0.00288 -0.00514 -0.01201
F17 0.00455 -0.00309 -0.01063
F18 0.00442 -0.00639 -0.00697
F19 0.00207 0.00691 -0.01169
F20 -0.00082 -0.00552 -0.00699
F21 0.00029 0.00223 -0.00313
F22 -0.00518 -0.00299 -0.00681
F23 0.00081 -0.00092 -0.00596
F24 -0.00709 0.00559 0.01289
F25 -0.00320 0.00549 -0.00172
F26 0.00306 0.00183 0.00610
F27 -0.00832 -0.02094 0.03001
F28 -0.00347 0.00428 0.00794
F29 0.00278 0.00446 0.00839
F30 0.00188 0.00239 -0.00838
F31 0.02062 0.01129 0.03269
F32 0.00295 -0.00054 -0.00496
F33 -0.00154 0.00615 -0.00729
F34 0.00528 -0.00377 -0.00911
F35 -0.00042 0.00054 -0.00451
F36 0.00076 -0.00192 -0.00344
F37 -0.00058 0.00548 -0.00611
F38 0.00574 0.00236 -0.00079
F39 0.00611 -0.00361 0.02609
F40 0.00689 0.00224 0.00124
F41 0.00109 0.00137 -0.00216
F42 -0.00125 -0.00109 -0.00330
F43 -0.00145 0.00193 -0.00114
F44 -0.00044 -0.00041 0.00027
F45 -0.00511 -0.00269 -0.00585
F46 0.00137 -0.00116 -0.00315
Zr1 -0.00196 0.00847 0.01819
Zr2 0.00042 -0.01006 0.02488
In1 0.00636 -0.03883 -0.26208
In2 0.00050 0.00222 0.01898
In3 0.01590 0.03106 0.01407
In4 0.00291 0.00508 -0.03086
In5 -0.00129 -0.00086 0.01499
In6 0.00209 -0.01853 -0.00166
Ta1 0.02897 0.04181 0.01514
Ta2 -0.00341 -0.00365 0.03093
Ta3 -0.02030 -0.05023 -0.01119
Ta4 -0.00327 -0.00297 0.01956

In1 moved by -0.00244 -0.00237 -0.01461
F1 0.00211 0.01000 -0.00679
F2 0.02487 -0.01866 -0.01719
F3 -0.04279 -0.01706 -0.09735
F4 0.00066 0.01189 -0.00907
F5 0.04612 -0.02171 -0.03131
F6 0.01259 -0.00305 -0.00719
F7 -0.00446 0.01114 -0.00364
F8 -0.01052 -0.00159 -0.00197
F9 -0.00674 0.00399 0.01149
F10 -0.00066 -0.00179 0.00443
F11 -0.00040 0.00027 -0.00030
F12 0.00268 -0.00104 0.00348
F13 -0.00128 0.00021 0.00761
F14 -0.00007 -0.00035 0.00441
F15 0.00631 0.00381 0.00474
F16 -0.00093 0.00274 0.00193
F17 -0.00385 0.00270 0.00616
F18 -0.00440 0.00614 0.00912
F19 0.00078 -0.00748 0.01096
F20 0.00064 0.00584 0.00689
F21 0.00294 -0.00230 0.00689
F22 0.00190 0.00154 0.00591
F23 -0.00222 0.00100 0.00717
F24 0.00605 -0.00556 -0.01189
F25 0.00051 0.00236 -0.00115
F26 -0.00389 -0.00515 -0.00922
F27 0.00736 0.02350 -0.03019
F28 0.00496 -0.00248 -0.00774
F29 -0.00510 -0.00254 -0.00942
F30 -0.00143 -0.00518 0.00129
F31 -0.02057 -0.01701 -0.03284
F32 -0.00473 0.00231 0.01314
F33 -0.00071 -0.00285 0.00555
F34 -0.00074 0.00032 0.00289
F35 0.00135 -0.00158 0.00525
F36 -0.00159 0.00124 0.00286
F37 -0.00001 -0.00395 0.00450
F38 0.00331 0.00087 -0.00360
F39 -0.00450 0.00372 -0.02305
F40 0.01026 0.00436 0.00667
F41 0.00000 -0.00279 0.00083
F42 0.00304 0.00306 0.00459
F43 0.00013 -0.00201 0.00336
F44 0.00053 -0.00620 0.00710
F45 0.00055 0.00108 0.00407
F46 -0.00168 0.00060 0.00735
Zr1 0.00144 -0.00857 -0.02115
Zr2 -0.00160 0.01202 -0.02238
In1 -0.00532 0.04319 0.26307
In2 0.00392 0.00008 -0.01860
In3 -0.01508 -0.02912 -0.01797
In4 -0.00038 -0.00706 0.02894
In5 0.00053 -0.00029 -0.01487
In6 -0.00071 0.01620 0.00504
Ta1 -0.01082 -0.03848 -0.01873
Ta2 -0.00267 -0.00448 -0.02964
Ta3 0.01859 0.04553 0.01350
Ta4 -0.00429 -0.00139 -0.02394

In2 moved by 0.01500 0.00000 -0.00001
F1 0.00167 -0.00573 0.00446
F2 -0.00177 0.00047 0.00407
F3 0.00019 0.00026 0.00228
F4 -0.00110 -0.00049 0.00143
F5 -0.00022 0.00009 -0.00070
F6 0.00671 0.00223 0.00434
F7 -0.00343 0.00802 -0.00661
F8 -0.01440 -0.00780 -0.00219
F9 -0.00473 0.00216 0.00717
F10 0.00895 -0.00068 -0.00120
F11 -0.00035 0.00009 -0.00105
F12 0.01469 0.03265 0.01794
F13 -0.00066 0.00776 0.00576
F14 0.03451 -0.00414 0.01749
F15 0.00264 0.00360 0.00390
F16 0.00099 -0.00119 -0.00492
F17 0.02832 -0.00896 -0.01106
F18 -0.00039 -0.00160 0.00328
F19 -0.00279 -0.00249 -0.00023
F20 -0.00008 0.00128 -0.00288
F21 -0.00105 -0.00017 0.00503
F22 -0.00735 -0.00603 0.00416
F23 0.06128 -0.04762 0.01551
F24 -0.00076 0.00014 0.00087
F25 -0.00129 0.00384 -0.00120
F26 -0.00027 -0.00140 -0.00122
F27 -0.00056 0.00053 0.00057
F28 0.00056 0.00118 0.00061
F29 -0.00097 0.00117 -0.00012
F30 0.00025 -0.00123 -0.00290
F31 -0.00045 -0.00216 -0.00118
F32 -0.00653 0.00135 0.00799
F33 -0.00454 0.00292 -0.00236
F34 0.00431 -0.00223 -0.00530
F35 0.04002 0.03907 -0.00226
F36 -0.00041 0.00101 -0.00111
F37 -0.00403 0.00567 -0.00152
F38 0.00440 0.00162 -0.00195
F39 0.00069 -0.00044 0.00210
F40 0.01075 0.00399 0.00426
F41 -0.00241 0.00103 0.00055
F42 0.00225 -0.00048 0.00183
F43 0.00060 0.00194 0.00237
F44 0.00073 -0.00553 0.00431
F45 -0.00349 -0.00169 -0.00170
F46 0.00169 0.00268 0.00121
Zr1 -0.02937 -0.00883 -0.00531
Zr2 0.06018 -0.01618 -0.01674
In1 -0.00088 0.00174 -0.00328
In2 -0.25067 0.00232 -0.01404
In3 0.00421 0.00278 -0.00299
In4 0.00133 -0.00125 -0.00206
In5 0.00317 -0.00287 0.00287
In6 0.00012 -0.00237 0.00015
Ta1 0.00841 0.00186 -0.00362
Ta2 0.05192 -0.00677 -0.01882
Ta3 -0.00072 -0.00227 -0.00070
Ta4 -0.00985 0.00716 -0.00527

In2 moved by -0.01500 0.00000 0.00001
F1 0.00158 -0.00514 0.00359
F2 -0.00124 0.00001 0.00284
F3 -0.00032 0.00056 -0.00028
F4 -0.00074 0.00000 0.00066
F5 -0.00003 0.00026 -0.00126
F6 0.00620 0.00198 0.00345
F7 -0.00366 0.00868 -0.00748
F8 -0.01484 -0.00793 -0.00286
F9 -0.00445 0.00286 0.00591
F10 -0.01017 0.00462 -0.00153
F11 -0.00042 -0.00183 0.00072
F12 -0.01344 -0.03395 -0.01965
F13 -0.00185 -0.00462 -0.00366
F14 -0.03476 0.00308 -0.01622
F15 0.00768 0.00307 -0.00062
F16 0.00101 -0.00122 -0.00521
F17 -0.02418 0.00680 0.00405
F18 0.00037 0.00136 -0.00110
F19 0.00567 0.00190 -0.00051
F20 -0.00005 -0.00099 0.00279
F21 0.00426 0.00012 -0.00121
F22 0.00361 0.00423 -0.00600
F23 -0.06820 0.05262 -0.01405
F24 -0.00028 -0.00011 0.00009
F25 -0.00141 0.00405 -0.00169
F26 -0.00056 -0.00195 -0.00190
F27 -0.00069 0.00097 -0.00060
F28 0.00095 0.00060 -0.00040
F29 -0.00136 0.00077 -0.00092
F30 0.00020 -0.00161 -0.00426
F31 -0.00044 -0.00186 -0.00193
F32 0.00473 0.00044 0.00027
F33 0.00228 0.00041 0.00062
F34 0.00022 -0.00121 -0.00092
F35 -0.03942 -0.04232 0.00361
F36 -0.00041 -0.00171 0.00053
F37 0.00346 -0.00412 -0.00011
F38 0.00468 0.00162 -0.00249
F39 0.00057 0.00022 0.00095
F40 0.00636 0.00261 0.00364
F41 0.00346 -0.00241 -0.00182
F42 -0.00047 0.00242 -0.00054
F43 -0.00189 -0.00197 -0.00011
F44 -0.00064 -0.00103 0.00304
F45 -0.00106 0.00008 -0.00007
F46 -0.00197 -0.00322 0.00298
Zr1 0.02879 0.00896 0.00224
Zr2 -0.06149 0.01847 0.01970
In1 -0.00053 0.00139 0.00025
In2 0.25637 -0.00204 0.01375
In3 -0.00322 -0.00070 -0.00103
In4 0.00120 -0.00076 0.00013
In5 -0.00392 0.00171 -0.00273
In6 0.00122 0.00009 0.00303
Ta1 0.00944 0.00127 0.00035
Ta2 -0.05771 -0.00160 0.01959
Ta3 -0.00083 -0.00224 0.00337
Ta4 0.00232 -0.01168 0.00102

In2 moved by 0.00078 0.01498 -0.00002
F1 0.00154 -0.00470 0.00350
F2 -0.00112 0.00022 0.00263
F3 0.00014 0.00239 0.00112
F4 -0.00102 -0.00202 0.00371
F5 -0.00041 0.00137 -0.00053
F6 0.00611 0.00208 0.00319
F7 -0.00389 0.00950 -0.00843
F8 -0.01450 -0.00727 -0.00286
F9 -0.00691 0.00213 0.01225
F10 0.00575 -0.00033 0.00608
F11 -0.00212 -0.01178 0.00759
F12 0.02685 0.05803 0.02703
F13 -0.00475 0.02169 -0.00241
F14 -0.01700 0.02379 -0.01411
F15 0.00342 0.00096 -0.00173
F16 0.00119 -0.00015 -0.00548
F17 -0.01317 0.01271 0.00168
F18 -0.00538 0.00360 0.01172
F19 0.00271 0.01161 -0.00912
F20 0.00332 0.00255 0.00863
F21 -0.00141 0.00752 -0.00371
F22 -0.00165 0.00932 0.00371
F23 -0.05257 0.04834 -0.00765
F24 -0.00088 -0.00005 0.00120
F25 -0.00077 0.00275 -0.00032
F26 -0.00057 -0.00294 -0.00165
F27 -0.00044 0.00225 -0.00228
F28 0.00118 -0.00072 -0.00104
F29 -0.00088 0.00096 0.00006
F30 0.00030 -0.00260 -0.00370
F31 -0.00071 -0.00270 -0.00156
F32 0.00191 -0.00049 -0.00225
F33 -0.00223 -0.00356 -0.00419
F34 0.00691 -0.01177 -0.00585
F35 0.05565 0.08110 -0.00978
F36 0.00485 -0.00853 0.00015
F37 -0.00116 -0.01527 0.00241
F38 0.00405 0.00120 -0.00169
F39 0.00067 -0.00025 0.00198
F40 0.01109 0.00172 0.00787
F41 0.00461 -0.00743 -0.00841
F42 -0.00390 -0.01127 -0.00234
F43 -0.00647 -0.00675 -0.00790
F44 0.00147 -0.01582 0.00861
F45 -0.00745 -0.01083 -0.00423
F46 0.00696 -0.01402 0.00013
Zr1 -0.00756 0.05761 -0.05185
Zr2 0.01220 0.00821 0.05605
In1 -0.00078 -0.00019 -0.00023
In2 -0.00747 -0.31284 -0.01110
In3 -0.00018 -0.01171 -0.00953
In4 0.00137 0.00111 -0.00242
In5 -0.00182 0.03741 0.00587
In6 0.00033 0.00985 0.00809
Ta1 0.00918 -0.00203 0.00204
Ta2 0.00212 -0.00290 0.03766
Ta3 -0.00041 0.00100 -0.00126
Ta4 -0.00629 0.04792 -0.03535

In2 moved by -0.00078 -0.01498 0.00002
F1 0.00172 -0.00615 0.00454
F2 -0.00188 0.00026 0.00428
F3 -0.00027 -0.00158 0.00089
F4 -0.00082 0.00152 -0.00162
F5 0.00017 -0.00102 -0.00142
F6 0.00679 0.00212 0.00459
F7 -0.00320 0.00720 -0.00567
F8 -0.01474 -0.00846 -0.00220
F9 -0.00231 0.00290 0.00088
F10 -0.00637 0.00561 -0.01011
F11 0.00136 0.01008 -0.00796
F12 -0.02341 -0.05840 -0.02734
F13 0.00249 -0.01858 0.00419
F14 0.01683 -0.02447 0.01526
F15 0.00684 0.00560 0.00498
F16 0.00081 -0.00225 -0.00467
F17 0.01428 -0.01296 -0.00647
F18 0.00542 -0.00388 -0.00961
F19 0.00015 -0.01220 0.00841
F20 -0.00347 -0.00230 -0.00876
F21 0.00463 -0.00757 0.00745
F22 -0.00187 -0.01082 -0.00490
F23 0.04814 -0.04696 0.00903
F24 -0.00015 0.00008 -0.00024
F25 -0.00192 0.00513 -0.00256
F26 -0.00027 -0.00041 -0.00148
F27 -0.00081 -0.00074 0.00225
F28 0.00033 0.00251 0.00124
F29 -0.00145 0.00099 -0.00110
F30 0.00015 -0.00024 -0.00346
F31 -0.00018 -0.00133 -0.00154
F32 -0.00365 0.00223 0.01041
F33 0.00002 0.00672 0.00255
F34 -0.00235 0.00828 -0.00033
F35 -0.05961 -0.08964 0.01299
F36 -0.00568 0.00782 -0.00077
F37 0.00057 0.01692 -0.00409
F38 0.00502 0.00203 -0.00275
F39 0.00059 0.00002 0.00107
F40 0.00607 0.00489 0.00007
F41 -0.00358 0.00608 0.00716
F42 0.00570 0.01319 0.00361
F43 0.00521 0.00676 0.01014
F44 -0.00138 0.00921 -0.00122
F45 0.00288 0.00922 0.00249
F46 -0.00739 0.01362 0.00403
Zr1 0.00711 -0.05791 0.04952
Zr2 -0.01330 -0.00673 -0.05345
In1 -0.00064 0.00332 -0.00279
In2 0.01487 0.31757 0.00608
In3 0.00117 0.01386 0.00548
In4 0.00116 -0.00312 0.00050
In5 0.00112 -0.03858 -0.00573
In6 0.00102 -0.01217 -0.00486
Ta1 0.00867 0.00513 -0.00526
Ta2 -0.00816 -0.00479 -0.03626
Ta3 -0.00112 -0.00548 0.00392
Ta4 -0.00127 -0.05215 0.03065

In2 moved by 0.00244 0.00237 0.01461
F1 0.00114 -0.00058 -0.00206
F2 0.00203 -0.00283 -0.00429
F3 -0.00233 0.00006 -0.00651
F4 -0.00078 0.00263 -0.00364
F5 0.00197 -0.00073 -0.00713
F6 0.00290 -0.00001 -0.00188
F7 -0.00433 0.01065 -0.01158
F8 -0.01573 -0.00802 -0.00551
F9 -0.00445 0.00440 0.00516
F10 -0.00353 0.01035 0.00945
F11 -0.00048 -0.00056 -0.00120
F12 0.02998 0.05040 0.03925
F13 0.01404 -0.00976 0.01497
F14 0.03124 -0.00399 0.03426
F15 -0.00162 -0.00544 -0.00050
F16 0.00411 -0.00260 -0.01366
F17 -0.02218 0.00736 0.01953
F18 -0.00127 0.00449 0.00184
F19 0.00220 0.00286 -0.00987
F20 -0.00035 0.00324 -0.00323
F21 -0.00019 0.00148 -0.00410
F22 -0.00647 -0.00392 0.02771
F23 -0.00670 0.00537 0.02806
F24 0.00229 -0.00128 -0.00440
F25 -0.00225 0.00561 -0.00436
F26 -0.00218 -0.00337 -0.00597
F27 -0.00039 0.00268 -0.00584
F28 0.00260 -0.00088 -0.00476
F29 -0.00324 -0.00095 -0.00497
F30 -0.00022 -0.00377 -0.01066
F31 -0.00035 -0.00104 -0.00558
F32 0.00230 -0.00389 -0.00564
F33 -0.00152 -0.01457 0.01133
F34 -0.00328 0.00265 0.00653
F35 0.00733 -0.00256 0.01899
F36 -0.00230 0.00239 0.00453
F37 -0.00257 -0.01452 0.01185
F38 0.00559 0.00140 -0.00471
F39 -0.00014 0.00246 -0.00432
F40 0.00929 0.00703 0.00338
F41 0.00305 -0.00615 -0.00718
F42 0.00516 0.00364 0.00876
F43 -0.00520 -0.00881 -0.00630
F44 -0.00040 -0.00007 0.00304
F45 0.00318 0.00423 0.00656
F46 -0.00249 0.00042 0.01567
Zr1 -0.01207 -0.04139 -0.01718
Zr2 0.00220 0.04817 -0.00109
In1 -0.00178 0.00228 0.01724
In2 -0.05414 -0.05700 -0.21495
In3 0.00164 -0.00826 0.01689
In4 0.00112 -0.00119 0.01331
In5 0.00188 0.00798 -0.03151
In6 0.00054 0.00528 0.01675
Ta1 0.00924 0.00049 0.02791
Ta2 0.02223 0.04356 0.03166
Ta3 -0.00086 -0.00153 0.02310
Ta4 -0.00347 -0.03392 -0.00313

In2 moved by -0.00244 -0.00237 -0.01461
F1 0.00212 -0.01030 0.01013
F2 -0.00504 0.00331 0.01120
F3 0.00221 0.00076 0.00849
F4 -0.00106 -0.00311 0.00573
F5 -0.00222 0.00108 0.00518
F6 0.01001 0.00422 0.00967
F7 -0.00276 0.00604 -0.00251
F8 -0.01350 -0.00771 0.00046
F9 -0.00473 0.00060 0.00789
F10 0.00258 -0.00587 -0.01258
F11 -0.00030 -0.00121 0.00091
F12 -0.02682 -0.05011 -0.04074
F13 -0.01691 0.01294 -0.01128
F14 -0.03073 0.00230 -0.03283
F15 0.01194 0.01210 0.00372
F16 -0.00212 0.00019 0.00357
F17 0.02414 -0.00823 -0.02443
F18 0.00124 -0.00468 0.00039
F19 0.00064 -0.00348 0.00914
F20 0.00022 -0.00292 0.00317
F21 0.00340 -0.00150 0.00785
F22 0.00094 0.00116 -0.03258
F23 0.00582 -0.00574 -0.02667
F24 -0.00333 0.00131 0.00537
F25 -0.00045 0.00227 0.00146
F26 0.00135 0.00002 0.00286
F27 -0.00086 -0.00119 0.00581
F28 -0.00110 0.00265 0.00497
F29 0.00091 0.00290 0.00393
F30 0.00067 0.00094 0.00350
F31 -0.00054 -0.00297 0.00248
F32 -0.00403 0.00567 0.01385
F33 -0.00070 0.01795 -0.01315
F34 0.00783 -0.00610 -0.01279
F35 -0.00595 0.00215 -0.01836
F36 0.00148 -0.00310 -0.00510
F37 0.00197 0.01606 -0.01342
F38 0.00349 0.00184 0.00027
F39 0.00139 -0.00268 0.00737
F40 0.00782 -0.00047 0.00451
F41 -0.00203 0.00477 0.00593
F42 -0.00338 -0.00172 -0.00747
F43 0.00394 0.00875 0.00855
F44 0.00048 -0.00649 0.00430
F45 -0.00777 -0.00586 -0.00837
F46 0.00221 -0.00100 -0.01150
Zr1 0.01149 0.04138 0.01389
Zr2 -0.00343 -0.04599 0.00316
In1 0.00038 0.00084 -0.02025
In2 0.05500 0.05814 0.21540
In3 -0.00066 0.01027 -0.02093
In4 0.00141 -0.00081 -0.01525
In5 -0.00264 -0.00911 0.03171
In6 0.00082 -0.00751 -0.01359
Ta1 0.00862 0.00264 -0.03123
Ta2 -0.02874 -0.05199 -0.03031
Ta3 -0.00068 -0.00299 -0.02043
Ta4 -0.00405 0.02956 -0.00103

In3 moved by 0.01500 0.00000 -0.00001
F1 0.00181 -0.00533 0.00383
F2 0.00088 -0.00225 0.00008
F3 0.07429 0.05199 0.02421
F4 0.01016 -0.02180 0.01167
F5 0.01654 -0.01171 -0.03978
F6 0.00694 0.00311 0.00477
F7 -0.00347 0.00853 -0.00747
F8 -0.01462 -0.00789 -0.00285
F9 -0.00436 0.00239 0.00599
F10 -0.00066 0.00225 -0.00186
F11 -0.00446 -0.00270 0.00076
F12 -0.00087 -0.00106 -0.00266
F13 0.00138 -0.00474 0.00640
F14 -0.00334 0.00137 -0.00651
F15 0.00509 0.00325 0.00135
F16 0.00143 -0.00142 -0.00582
F17 0.00100 -0.00046 -0.00353
F18 0.02204 -0.02863 -0.04729
F19 0.02090 -0.02609 0.01092
F20 0.07431 0.03763 0.01526
F21 0.00151 0.00021 0.00146
F22 -0.00176 -0.00086 -0.00069
F23 0.00030 -0.00101 0.00081
F24 -0.00068 -0.00130 0.00160
F25 -0.00191 0.00462 -0.00158
F26 0.00038 -0.00190 -0.00038
F27 -0.00474 -0.00121 0.00068
F28 0.00009 0.00207 0.00099
F29 -0.00199 0.00118 -0.00170
F30 0.00014 -0.00191 -0.00446
F31 -0.00235 -0.00302 -0.00089
F32 -0.00061 0.00078 0.00352
F33 -0.00103 0.00202 -0.00136
F34 0.00261 -0.00197 -0.00370
F35 -0.00205 -0.00051 0.00240
F36 0.00064 -0.00167 -0.00329
F37 -0.00051 0.00167 -0.00143
F38 0.00488 0.00180 -0.00291
F39 -0.00104 0.00320 -0.00572
F40 0.00838 0.00321 0.00367
F41 -0.00028 0.00126 0.00016
F42 -0.00109 -0.00002 0.00065
F43 0.00029 -0.00035 0.00252
F44 -0.00001 -0.00306 0.00332
F45 -0.00263 -0.00109 -0.00147
F46 0.00009 -0.00057 0.00126
Zr1 0.04424 0.00498 0.01271
Zr2 -0.01347 -0.00189 0.00700
In1 0.03214 0.00119 0.00917
In2 0.00592 0.00029 0.00086
In3 -0.27157 0.00814 -0.00059
In4 -0.00426 -0.00177 0.00031
In5 -0.00134 -0.00063 0.00164
In6 0.00345 -0.00009 -0.00185
Ta1 0.00679 0.00161 0.00107
Ta2 -0.00341 -0.00405 0.00296
Ta3 0.00354 -0.00360 0.00568
Ta4 -0.00365 -0.00220 0.00008

In3 moved by -0.01500 0.00000 0.00001
F1 0.00145 -0.00554 0.00423
F2 -0.00387 0.00272 0.00681
F3 -0.06876 -0.04667 -0.01927
F4 -0.01256 0.02163 -0.00976
F5 -0.01697 0.01275 0.03953
F6 0.00597 0.00111 0.00303
F7 -0.00362 0.00817 -0.00663
F8 -0.01462 -0.00784 -0.00220
F9 -0.00483 0.00263 0.00710
F10 -0.00054 0.00149 -0.00073
F11 0.00371 0.00100 -0.00109
F12 0.00111 -0.00231 -0.00073
F13 -0.00346 0.00768 -0.00450
F14 0.00218 -0.00121 0.00645
F15 0.00526 0.00340 0.00190
F16 0.00057 -0.00099 -0.00431
F17 -0.00031 0.00008 -0.00093
F18 -0.02133 0.02678 0.04686
F19 -0.01749 0.02595 -0.01194
F20 -0.08139 -0.04166 -0.01860
F21 0.00171 -0.00027 0.00231
F22 -0.00152 -0.00059 -0.00021
F23 -0.00169 0.00107 0.00040
F24 -0.00039 0.00135 -0.00064
F25 -0.00078 0.00328 -0.00132
F26 -0.00125 -0.00145 -0.00276
F27 0.00348 0.00273 -0.00073
F28 0.00144 -0.00033 -0.00080
F29 -0.00031 0.00078 0.00068
F30 0.00030 -0.00093 -0.00270
F31 0.00145 -0.00101 -0.00220
F32 -0.00119 0.00100 0.00472
F33 -0.00121 0.00126 -0.00038
F34 0.00194 -0.00149 -0.00253
F35 0.00299 -0.00052 -0.00166
F36 -0.00147 0.00100 0.00276
F37 -0.00008 -0.00011 -0.00020
F38 0.00420 0.00145 -0.00153
F39 0.00229 -0.00340 0.00867
F40 0.00877 0.00340 0.00424
F41 0.00131 -0.00261 -0.00143
F42 0.00289 0.00199 0.00065
F43 -0.00157 0.00030 -0.00026
F44 0.00010 -0.00355 0.00405
F45 -0.00194 -0.00053 -0.00031
F46 -0.00039 0.00001 0.00294
Zr1 -0.04503 -0.00523 -0.01600
Zr2 0.01216 0.00367 -0.00432
In1 -0.03338 0.00213 -0.01185
In2 -0.00150 0.00202 -0.00052
In3 0.27344 -0.00608 -0.00199
In4 0.00688 -0.00013 -0.00234
In5 0.00059 -0.00052 -0.00153
In6 -0.00211 -0.00220 0.00506
Ta1 0.01104 0.00153 -0.00432
Ta2 -0.00266 -0.00409 -0.00175
Ta3 -0.00507 -0.00095 -0.00297
Ta4 -0.00391 -0.00216 -0.00444

In3 moved by 0.00078 0.01498 -0.00002
F1 0.00181 -0.01175 0.00760
F2 0.00117 -0.00398 -0.00342
F3 0.05540 0.04652 0.01763
F4 -0.02872 0.09453 -0.04156
F5 -0.01537 0.01991 0.02833
F6 0.00407 -0.00040 0.00017
F7 -0.00345 0.00810 -0.00807
F8 -0.01554 -0.00959 -0.00300
F9 -0.00470 0.00226 0.00689
F10 -0.00065 0.00007 0.00103
F11 0.00055 -0.01122 -0.00013
F12 0.00408 -0.00080 0.00552
F13 -0.00789 0.00435 0.01236
F14 0.00187 0.01330 -0.00468
F15 0.00538 0.00385 0.00129
F16 0.00180 -0.00222 -0.00660
F17 0.00025 0.00105 -0.00216
F18 -0.02617 0.03080 0.04358
F19 -0.04008 0.08082 -0.03058
F20 0.04937 0.03479 0.01152
F21 0.00135 0.00066 0.00141
F22 -0.00132 0.00046 -0.00032
F23 -0.00241 0.00159 0.00687
F24 -0.00724 0.00497 0.00813
F25 -0.00145 0.00441 0.00001
F26 -0.00465 -0.01059 -0.00242
F27 0.00034 -0.01082 0.00003
F28 0.00434 -0.01064 -0.00271
F29 0.00336 0.00306 0.00699
F30 0.00070 -0.00056 -0.00251
F31 0.00100 0.00362 -0.00484
F32 -0.00068 0.00112 0.00358
F33 -0.00112 0.00330 -0.00288
F34 0.00262 -0.00324 -0.00377
F35 0.00018 0.00705 -0.00549
F36 0.00121 -0.00579 -0.00727
F37 0.00062 -0.01221 0.00577
F38 0.00418 0.00280 -0.00184
F39 0.00261 0.01112 -0.00313
F40 0.00847 0.00286 0.00416
F41 0.00490 -0.01255 -0.00398
F42 -0.00243 -0.00386 -0.00405
F43 -0.00533 -0.00839 -0.00164
F44 0.00016 -0.00410 0.00403
F45 -0.00267 -0.00205 -0.00118
F46 0.00108 -0.00053 -0.00266
Zr1 -0.00489 0.00425 0.04002
Zr2 0.00880 0.04542 -0.04324
In1 -0.00019 0.00201 0.02996
In2 0.00415 -0.01181 -0.00750
In3 -0.00702 -0.36202 -0.02626
In4 0.00936 0.02808 -0.03222
In5 -0.00035 0.00868 0.00719
In6 -0.00274 0.03336 0.00654
Ta1 0.00832 0.01249 0.00597
Ta2 -0.00308 -0.00799 0.00293
Ta3 0.00047 -0.01648 -0.00542
Ta4 -0.00380 0.00194 -0.00396

In3 moved by -0.00078 -0.01498 0.00002
F1 0.00145 0.00092 0.00041
F2 -0.00419 0.00449 0.01031
F3 -0.05247 -0.04475 -0.01427
F4 0.02911 -0.10270 0.04899
F5 0.01483 -0.01993 -0.02984
F6 0.00885 0.00463 0.00763
F7 -0.00364 0.00861 -0.00603
F8 -0.01370 -0.00614 -0.00206
F9 -0.00449 0.00277 0.00621
F10 -0.00054 0.00367 -0.00361
F11 -0.00136 0.00941 -0.00011
F12 -0.00380 -0.00254 -0.00888
F13 0.00563 -0.00126 -0.01043
F14 -0.00303 -0.01309 0.00450
F15 0.00497 0.00280 0.00196
F16 0.00021 -0.00018 -0.00354
F17 0.00045 -0.00144 -0.00231
F18 0.02742 -0.03106 -0.04304
F19 0.04015 -0.07501 0.02549
F20 -0.05175 -0.03480 -0.01261
F21 0.00188 -0.00072 0.00236
F22 -0.00197 -0.00191 -0.00058
F23 0.00100 -0.00150 -0.00564
F24 0.00623 -0.00498 -0.00720
F25 -0.00123 0.00346 -0.00291
F26 0.00381 0.00726 -0.00074
F27 -0.00155 0.01241 -0.00014
F28 -0.00284 0.01240 0.00287
F29 -0.00568 -0.00114 -0.00804
F30 -0.00025 -0.00228 -0.00464
F31 -0.00191 -0.00767 0.00178
F32 -0.00111 0.00067 0.00465
F33 -0.00113 -0.00001 0.00114
F34 0.00193 -0.00021 -0.00245
F35 0.00075 -0.00807 0.00620
F36 -0.00195 0.00505 0.00677
F37 -0.00121 0.01373 -0.00735
F38 0.00489 0.00043 -0.00259
F39 -0.00137 -0.01141 0.00621
F40 0.00868 0.00375 0.00375
F41 -0.00384 0.01118 0.00275
F42 0.00419 0.00578 0.00534
F43 0.00404 0.00835 0.00393
F44 -0.00007 -0.00251 0.00334
F45 -0.00189 0.00043 -0.00060
F46 -0.00137 -0.00005 0.00685
Zr1 0.00420 -0.00390 -0.04289
Zr2 -0.01002 -0.04342 0.04538
In1 -0.00112 0.00086 -0.03301
In2 0.00029 0.01403 0.00787
In3 0.00692 0.36504 0.02189
In4 -0.00681 -0.03020 0.03060
In5 -0.00040 -0.00978 -0.00711
In6 0.00409 -0.03566 -0.00334
Ta1 0.00952 -0.00942 -0.00918
Ta2 -0.00298 -0.00015 -0.00169
Ta3 -0.00203 0.01208 0.00808
Ta4 -0.00376 -0.00630 -0.00041

In3 moved by 0.00244 0.00237 0.01461
F1 0.00152 -0.00545 0.00348
F2 0.00117 -0.00595 -0.00374
F3 0.05863 0.03875 0.03556
F4 0.01113 -0.04076 0.03267
F5 -0.03678 0.03027 0.08952
F6 0.00244 -0.00276 -0.00196
F7 -0.00378 0.00845 -0.01057
F8 -0.01614 -0.00928 -0.00479
F9 -0.00206 0.00126 0.00061
F10 -0.00061 0.00631 -0.00696
F11 -0.00196 -0.01601 0.01272
F12 0.00065 0.00114 -0.00277
F13 -0.00101 0.01192 -0.00123
F14 -0.00633 0.00315 -0.00956
F15 0.00382 0.00239 -0.00155
F16 0.00353 -0.00316 -0.01173
F17 0.00473 -0.00247 -0.01127
F18 -0.04132 0.04332 0.07777
F19 0.01861 -0.03294 0.02659
F20 0.05705 0.03016 0.03238
F21 0.00022 0.00274 -0.00293
F22 -0.00501 -0.00226 -0.00681
F23 -0.00057 0.00116 -0.00272
F24 0.00089 0.00448 -0.00294
F25 -0.00331 0.00842 -0.00520
F26 0.00359 0.00135 0.00615
F27 -0.00120 -0.01437 0.01059
F28 -0.00189 0.00360 0.00681
F29 -0.00123 0.00344 -0.00135
F30 -0.00029 -0.00345 -0.01298
F31 0.00010 0.00163 -0.00955
F32 0.00245 -0.00067 -0.00354
F33 -0.00146 0.00541 -0.00749
F34 0.00555 -0.00456 -0.00952
F35 -0.00031 0.00218 -0.00763
F36 0.00169 -0.00768 -0.00399
F37 -0.00017 0.00089 -0.00186
F38 0.00588 0.00285 -0.00582
F39 -0.00380 0.00709 -0.01215
F40 0.00675 0.00249 0.00087
F41 -0.00374 0.00428 0.00823
F42 -0.00225 -0.00492 -0.00430
F43 0.00405 0.00351 0.00989
F44 -0.00049 -0.00051 -0.00037
F45 -0.00547 -0.00348 -0.00625
F46 0.00231 -0.00295 -0.00540
Zr1 -0.00785 0.03516 0.02532
Zr2 -0.00296 -0.02743 -0.00068
In1 -0.00749 0.02871 0.01867
In2 0.00213 -0.00823 0.01932
In3 -0.04200 -0.07926 -0.32475
In4 -0.00249 -0.02065 -0.00356
In5 -0.00162 0.00658 0.01618
In6 0.00246 0.00835 -0.03036
Ta1 0.00951 0.01070 0.02112
Ta2 -0.00281 -0.00372 0.02983
Ta3 0.00082 -0.01603 0.03175
Ta4 -0.00330 -0.00317 0.02225

In3 moved by -0.00244 -0.00237 -0.01461
F1 0.00174 -0.00545 0.00460
F2 -0.00420 0.00640 0.01064
F3 -0.05605 -0.03621 -0.03333
F4 -0.01292 0.03906 -0.03073
F5 0.03244 -0.02730 -0.08570
F6 0.01048 0.00697 0.00976
F7 -0.00331 0.00823 -0.00352
F8 -0.01309 -0.00646 -0.00026
F9 -0.00713 0.00376 0.01247
F10 -0.00059 -0.00257 0.00437
F11 0.00119 0.01431 -0.01311
F12 -0.00043 -0.00453 -0.00066
F13 -0.00117 -0.00901 0.00300
F14 0.00536 -0.00295 0.00949
F15 0.00653 0.00427 0.00480
F16 -0.00153 0.00075 0.00160
F17 -0.00404 0.00208 0.00682
F18 0.04560 -0.04685 -0.07973
F19 -0.01584 0.03342 -0.02719
F20 -0.05991 -0.03124 -0.03267
F21 0.00301 -0.00280 0.00670
F22 0.00173 0.00081 0.00591
F23 -0.00082 -0.00111 0.00389
F24 -0.00195 -0.00438 0.00393
F25 0.00061 -0.00051 0.00231
F26 -0.00444 -0.00471 -0.00925
F27 -0.00004 0.01587 -0.01058
F28 0.00340 -0.00186 -0.00660
F29 -0.00106 -0.00145 0.00036
F30 0.00073 0.00062 0.00582
F31 -0.00101 -0.00566 0.00644
F32 -0.00424 0.00245 0.01177
F33 -0.00078 -0.00212 0.00575
F34 -0.00100 0.00110 0.00329
F35 0.00123 -0.00320 0.00838
F36 -0.00245 0.00703 0.00343
F37 -0.00043 0.00070 0.00020
F38 0.00319 0.00040 0.00137
F39 0.00491 -0.00729 0.01507
F40 0.01039 0.00412 0.00703
F41 0.00478 -0.00563 -0.00952
F42 0.00402 0.00689 0.00558
F43 -0.00536 -0.00356 -0.00767
F44 0.00058 -0.00608 0.00773
F45 0.00090 0.00186 0.00447
F46 -0.00261 0.00240 0.00960
Zr1 0.00712 -0.03539 -0.02804
Zr2 0.00172 0.02932 0.00352
In1 0.00616 -0.02538 -0.02180
In2 0.00226 0.01063 -0.01896
In3 0.04302 0.08177 0.31890
In4 0.00507 0.01862 0.00139
In5 0.00086 -0.00778 -0.01606
In6 -0.00111 -0.01064 0.03356
Ta1 0.00831 -0.00751 -0.02440
Ta2 -0.00325 -0.00441 -0.02861
Ta3 -0.00231 0.01138 -0.02900
Ta4 -0.00426 -0.00120 -0.02657

In4 moved by 0.01500 0.00000 -0.00001
F1 0.01183 0.00451 -0.00554
F2 -0.00028 -0.00053 0.00200
F3 -0.00147 -0.00127 0.00062
F4 0.02225 0.03116 -0.03717
F5 0.00204 -0.00005 -0.00331
F6 0.00605 0.00095 0.00401
F7 -0.00228 0.00568 -0.00629
F8 -0.01134 -0.00623 -0.00249
F9 -0.00436 0.00253 0.00610
F10 -0.00059 0.00203 -0.00142
F11 -0.00336 0.00192 -0.00392
F12 0.00006 -0.00182 -0.00176
F13 -0.00091 0.00119 0.00116
F14 -0.00048 0.00022 -0.00009
F15 0.00515 0.00322 0.00166
F16 0.00090 -0.00144 -0.00407
F17 0.00028 -0.00016 -0.00212
F18 -0.00193 0.00052 0.00376
F19 0.00159 -0.00102 0.00002
F20 0.00208 0.00142 0.00013
F21 0.00165 -0.00008 0.00200
F22 -0.00161 -0.00072 -0.00034
F23 -0.00060 -0.00002 0.00049
F24 0.02720 -0.04333 -0.01376
F25 -0.00962 0.00539 -0.00082
F26 0.09439 0.02622 0.04678
F27 -0.00343 -0.00298 0.00074
F28 0.01689 -0.03136 -0.02109
F29 0.08874 0.00218 0.05521
F30 0.00100 -0.00106 -0.00622
F31 -0.00391 -0.00104 0.00045
F32 -0.00102 0.00081 0.00434
F33 -0.00110 0.00153 -0.00081
F34 0.00239 -0.00179 -0.00329
F35 0.00036 -0.00056 0.00059
F36 -0.00032 -0.00006 -0.00047
F37 -0.00017 0.00082 -0.00100
F38 0.00363 -0.00329 -0.00619
F39 -0.00458 -0.00512 0.00074
F40 0.00870 0.00344 0.00402
F41 0.00300 -0.00332 -0.00380
F42 0.00076 0.00109 0.00042
F43 -0.00056 0.00059 0.00261
F44 0.00008 -0.00320 0.00351
F45 -0.00234 -0.00084 -0.00102
F46 -0.00019 -0.00026 0.00212
Zr1 0.00112 -0.00248 -0.00093
Zr2 -0.00217 0.00246 0.00153
In1 0.00325 0.00301 -0.00069
In2 0.00228 0.00125 0.00001
In3 -0.00507 0.00939 -0.00629
In4 -0.31971 -0.02811 -0.01888
In5 -0.00038 -0.00061 0.00029
In6 0.03231 0.00851 0.00897
Ta1 -0.00042 0.01048 -0.00654
Ta2 -0.00292 -0.00373 0.00004
Ta3 0.05145 0.01650 0.00739
Ta4 -0.00428 -0.00254 -0.00141

In4 moved by -0.01500 0.00000 0.00001
F1 -0.00820 -0.01540 0.01355
F2 -0.00270 0.00098 0.00489
F3 0.00136 0.00210 0.00139
F4 -0.02468 -0.03095 0.03853
F5 -0.00231 0.00041 0.00137
F6 0.00682 0.00323 0.00376
F7 -0.00479 0.01096 -0.00779
F8 -0.01783 -0.00947 -0.00257
F9 -0.00483 0.00249 0.00699
F10 -0.00061 0.00171 -0.00117
F11 0.00260 -0.00363 0.00361
F12 0.00020 -0.00154 -0.00161
F13 -0.00128 0.00185 0.00066
F14 -0.00068 -0.00005 -0.00007
F15 0.00519 0.00344 0.00159
F16 0.00109 -0.00097 -0.00604
F17 0.00041 -0.00022 -0.00234
F18 0.00196 -0.00078 -0.00164
F19 0.00130 0.00043 -0.00075
F20 -0.00225 -0.00116 -0.00025
F21 0.00158 0.00002 0.00177
F22 -0.00168 -0.00073 -0.00056
F23 -0.00080 0.00010 0.00071
F24 -0.03008 0.04645 0.01657
F25 0.00695 0.00245 -0.00209
F26 -0.10326 -0.03303 -0.05529
F27 0.00220 0.00451 -0.00075
F28 -0.01528 0.03186 0.02024
F29 -0.08386 0.00139 -0.05052
F30 -0.00054 -0.00179 -0.00095
F31 0.00300 -0.00297 -0.00355
F32 -0.00077 0.00097 0.00390
F33 -0.00114 0.00175 -0.00093
F34 0.00216 -0.00167 -0.00294
F35 0.00057 -0.00049 0.00016
F36 -0.00051 -0.00063 -0.00011
F37 -0.00041 0.00072 -0.00061
F38 0.00546 0.00647 0.00168
F39 0.00581 0.00480 0.00228
F40 0.00845 0.00317 0.00389
F41 -0.00197 0.00195 0.00255
F42 0.00103 0.00088 0.00088
F43 -0.00074 -0.00063 -0.00038
F44 0.00001 -0.00341 0.00386
F45 -0.00223 -0.00078 -0.00076
F46 -0.00011 -0.00031 0.00209
Zr1 -0.00165 0.00249 -0.00205
Zr2 0.00103 -0.00061 0.00097
In1 -0.00464 0.00016 -0.00233
In2 0.00215 0.00104 0.00038
In3 0.00608 -0.00743 0.00234
In4 0.32503 0.02544 0.01668
In5 -0.00038 -0.00053 -0.00017
In6 -0.03117 -0.01106 -0.00606
Ta1 0.01817 -0.00712 0.00316
Ta2 -0.00315 -0.00439 0.00118
Ta3 -0.05282 -0.02065 -0.00440
Ta4 -0.00329 -0.00183 -0.00293

In4 moved by 0.00078 0.01498 -0.00002
F1 0.02277 0.03094 -0.02522
F2 0.00369 -0.01087 0.00084
F3 -0.00267 -0.00710 0.00090
F4 0.03899 0.06752 -0.07122
F5 0.00380 -0.01101 -0.00152
F6 0.00081 -0.00780 0.00162
F7 0.00029 -0.00547 -0.00221
F8 -0.01152 -0.01060 0.00170
F9 -0.00439 0.00371 0.00627
F10 -0.00065 0.00307 -0.00223
F11 0.00032 0.00998 -0.00773
F12 -0.00095 -0.00288 -0.00282
F13 -0.00019 -0.00134 0.00130
F14 -0.00027 -0.00098 0.00152
F15 0.00487 0.00232 0.00175
F16 -0.00101 -0.00191 0.00175
F17 0.00002 -0.00031 -0.00155
F18 -0.00441 0.00157 0.00817
F19 0.00130 -0.00644 0.00308
F20 0.00476 0.00166 0.00835
F21 0.00235 -0.00156 0.00377
F22 -0.00155 -0.00096 0.00007
F23 -0.00014 -0.00056 -0.00032
F24 -0.03591 0.05624 0.01913
F25 -0.00355 0.01416 -0.00879
F26 0.04661 0.02400 0.02321
F27 -0.00038 -0.01268 0.00244
F28 -0.02300 0.06465 0.03553
F29 0.02401 0.01483 0.01501
F30 -0.00218 -0.00450 -0.01160
F31 -0.00141 -0.01281 -0.00312
F32 -0.00117 -0.00040 0.00437
F33 -0.00097 0.00065 -0.00033
F34 0.00267 -0.00166 -0.00392
F35 0.00042 -0.00134 0.00152
F36 -0.00099 0.00169 0.00017
F37 -0.00033 0.00217 -0.00260
F38 0.00323 0.00117 -0.00617
F39 -0.00339 -0.01097 -0.00081
F40 0.00872 0.00426 0.00372
F41 0.00227 -0.00460 -0.00669
F42 0.00137 0.00241 0.00072
F43 -0.00406 -0.00443 -0.00617
F44 -0.00031 -0.00152 0.00186
F45 -0.00257 -0.00069 -0.00162
F46 -0.00046 -0.00005 0.00265
Zr1 0.00016 -0.00975 -0.00851
Zr2 0.00104 0.01186 0.00813
In1 -0.00224 0.03945 -0.00105
In2 0.00197 0.00328 -0.00034
In3 -0.00060 0.03065 -0.02711
In4 -0.04176 -0.31519 0.00554
In5 -0.00024 -0.00209 0.00099
In6 -0.00918 0.00358 0.03122
Ta1 0.00152 0.05907 -0.03795
Ta2 -0.00326 0.00106 -0.00251
Ta3 -0.00856 0.00392 0.04490
Ta4 -0.00368 -0.00738 0.00191

In4 moved by -0.00078 -0.01498 0.00002
F1 -0.02079 -0.04546 0.03723
F2 -0.00672 0.01139 0.00600
F3 0.00257 0.00794 0.00113
F4 -0.03856 -0.06514 0.06837
F5 -0.00401 0.01128 -0.00038
F6 0.01208 0.01201 0.00612
F7 -0.00738 0.02213 -0.01189
F8 -0.01772 -0.00513 -0.00679
F9 -0.00481 0.00130 0.00683
F10 -0.00054 0.00067 -0.00036
F11 -0.00109 -0.01167 0.00733
F12 0.00121 -0.00048 -0.00055
F13 -0.00200 0.00437 0.00053
F14 -0.00088 0.00117 -0.00168
F15 0.00548 0.00433 0.00150
F16 0.00302 -0.00050 -0.01190
F17 0.00068 -0.00007 -0.00292
F18 0.00441 -0.00180 -0.00603
F19 0.00159 0.00583 -0.00377
F20 -0.00489 -0.00135 -0.00844
F21 0.00087 0.00151 -0.00001
F22 -0.00174 -0.00049 -0.00097
F23 -0.00126 0.00064 0.00154
F24 0.03152 -0.05372 -0.01599
F25 0.00087 -0.00625 0.00593
F26 -0.04829 -0.02690 -0.02688
F27 -0.00083 0.01411 -0.00239
F28 0.02717 -0.06598 -0.03871
F29 -0.02663 -0.01326 -0.01620
F30 0.00262 0.00169 0.00448
F31 0.00054 0.00889 -0.00004
F32 -0.00061 0.00218 0.00385
F33 -0.00127 0.00265 -0.00142
F34 0.00188 -0.00179 -0.00231
F35 0.00051 0.00030 -0.00078
F36 0.00016 -0.00237 -0.00075
F37 -0.00025 -0.00064 0.00100
F38 0.00573 0.00213 0.00171
F39 0.00449 0.01075 0.00373
F40 0.00843 0.00234 0.00419
F41 -0.00120 0.00319 0.00541
F42 0.00041 -0.00044 0.00057
F43 0.00275 0.00436 0.00840
F44 0.00040 -0.00508 0.00550
F45 -0.00200 -0.00093 -0.00016
F46 0.00016 -0.00052 0.00155
Zr1 -0.00068 0.00967 0.00558
Zr2 -0.00219 -0.00996 -0.00566
In1 0.00083 -0.03631 -0.00195
In2 0.00245 -0.00099 0.00073
In3 0.00166 -0.02861 0.02282
In4 0.04516 0.31480 -0.00447
In5 -0.00052 0.00096 -0.00086
In6 0.01055 -0.00560 -0.02805
Ta1 0.01629 -0.05602 0.03506
Ta2 -0.00280 -0.00920 0.00379
Ta3 0.00711 -0.00894 -0.04226
Ta4 -0.00388 0.00302 -0.00626

In4 moved by 0.00244 0.00237 0.01461
F1 -0.01093 -0.02523 0.03406
F2 -0.00612 0.00356 0.01358
F3 0.00346 0.00284 0.00873
F4 -0.03249 -0.04558 0.06705
F5 -0.00505 0.00299 0.01034
F6 0.01217 0.00716 0.01098
F7 -0.00463 0.01190 -0.00772
F8 -0.01392 -0.00294 -0.00344
F9 -0.00151 0.00115 -0.00093
F10 -0.00061 0.00639 -0.00745
F11 0.00099 0.00555 -0.01103
F12 -0.00247 -0.00300 -0.00590
F13 -0.00029 0.00062 -0.00116
F14 -0.00015 0.00300 -0.00386
F15 0.00401 0.00237 -0.00084
F16 0.00132 0.00047 -0.00724
F17 0.00345 -0.00210 -0.00869
F18 0.00196 0.00103 -0.00300
F19 0.00184 -0.00080 -0.00037
F20 -0.00196 0.00338 -0.00434
F21 0.00047 0.00240 -0.00182
F22 -0.00426 -0.00216 -0.00538
F23 0.00093 -0.00109 -0.00477
F24 -0.02924 0.03142 0.02671
F25 0.00162 -0.00008 -0.00632
F26 0.08171 0.02649 0.05169
F27 -0.00018 -0.01376 0.01064
F28 -0.02328 0.04794 0.04596
F29 0.08095 0.00825 0.05743
F30 -0.00154 -0.00559 -0.01388
F31 -0.00207 -0.01239 0.00333
F32 0.00143 -0.00044 -0.00127
F33 -0.00135 0.00506 -0.00647
F34 0.00610 -0.00464 -0.01048
F35 -0.00065 0.00181 -0.00433
F36 0.00023 -0.00028 -0.00569
F37 -0.00033 0.00298 -0.00572
F38 -0.00105 -0.00511 -0.00610
F39 0.00162 -0.01258 0.01539
F40 0.00673 0.00266 0.00053
F41 0.00312 -0.00701 -0.00765
F42 -0.00168 -0.00067 -0.00472
F43 -0.00418 -0.00499 -0.00537
F44 -0.00046 -0.00061 -0.00076
F45 -0.00581 -0.00340 -0.00688
F46 0.00114 -0.00088 -0.00361
Zr1 -0.00102 -0.00732 0.02189
Zr2 0.00043 0.00874 0.01875
In1 0.00297 0.01385 -0.03276
In2 0.00113 0.00015 0.01477
In3 0.00078 -0.02367 -0.00425
In4 -0.07410 -0.04879 -0.31511
In5 -0.00114 0.00111 0.01761
In6 -0.00202 0.02579 0.02143
Ta1 0.01043 -0.03399 -0.00115
Ta2 -0.00223 -0.00386 0.02263
Ta3 0.00978 0.04488 0.02111
Ta4 -0.00402 -0.00299 0.02591

In4 moved by -0.00244 -0.00237 -0.01461
F1 0.01371 0.01278 -0.02543
F2 0.00311 -0.00308 -0.00666
F3 -0.00358 -0.00200 -0.00675
F4 0.03226 0.04796 -0.06647
F5 0.00480 -0.00262 -0.01230
F6 0.00073 -0.00297 -0.00318
F7 -0.00244 0.00474 -0.00635
F8 -0.01527 -0.01274 -0.00160
F9 -0.00767 0.00387 0.01399
F10 -0.00059 -0.00264 0.00486
F11 -0.00175 -0.00726 0.01070
F12 0.00273 -0.00035 0.00252
F13 -0.00190 0.00242 0.00296
F14 -0.00101 -0.00283 0.00370
F15 0.00633 0.00428 0.00409
F16 0.00066 -0.00286 -0.00284
F17 -0.00276 0.00172 0.00423
F18 -0.00193 -0.00131 0.00510
F19 0.00106 0.00023 -0.00038
F20 0.00181 -0.00316 0.00421
F21 0.00276 -0.00246 0.00559
F22 0.00098 0.00071 0.00449
F23 -0.00233 0.00117 0.00597
F24 0.02710 -0.03051 -0.02581
F25 -0.00421 0.00788 0.00348
F26 -0.08753 -0.03152 -0.05621
F27 -0.00105 0.01526 -0.01068
F28 0.02680 -0.04901 -0.04714
F29 -0.07782 -0.00547 -0.05624
F30 0.00197 0.00274 0.00676
F31 0.00116 0.00836 -0.00639
F32 -0.00322 0.00221 0.00951
F33 -0.00090 -0.00179 0.00474
F34 -0.00155 0.00118 0.00425
F35 0.00158 -0.00286 0.00508
F36 -0.00105 -0.00043 0.00514
F37 -0.00025 -0.00143 0.00410
F38 0.00988 0.00823 0.00162
F39 -0.00039 0.01232 -0.01228
F40 0.01042 0.00395 0.00738
F41 -0.00206 0.00567 0.00639
F42 0.00347 0.00263 0.00602
F43 0.00287 0.00495 0.00759
F44 0.00056 -0.00599 0.00812
F45 0.00124 0.00178 0.00510
F46 -0.00144 0.00031 0.00782
Zr1 0.00047 0.00736 -0.02485
Zr2 -0.00158 -0.00692 -0.01623
In1 -0.00437 -0.01073 0.02973
In2 0.00329 0.00214 -0.01437
In3 0.00027 0.02576 0.00040
In4 0.07394 0.04848 0.31491
In5 0.00038 -0.00225 -0.01751
In6 0.00323 -0.02823 -0.01808
Ta1 0.00732 0.03717 -0.00233
Ta2 -0.00383 -0.00426 -0.02143
Ta3 -0.01087 -0.04922 -0.01884
Ta4 -0.00356 -0.00139 -0.03021

In5 moved by 0.01500 0.00000 -0.00001
F1 0.00165 -0.00565 0.00431
F2 -0.00168 0.00041 0.00384
F3 0.00003 0.00043 0.00128
F4 -0.00082 -0.00040 0.00136
F5 -0.00026 0.00026 -0.00058
F6 0.00663 0.00222 0.00420
F7 -0.00354 0.00830 -0.00688
F8 -0.01452 -0.00784 -0.00235
F9 -0.00896 0.00352 0.00923
F10 -0.00402 0.00279 -0.00148
F11 -0.00320 -0.00103 -0.00351
F12 -0.00079 -0.00214 -0.00214
F13 -0.00045 0.00088 0.00044
F14 -0.00274 0.00258 0.00213
F15 0.00909 0.00520 0.00120
F16 0.00083 -0.00113 -0.00465
F17 0.00261 0.00019 -0.00486
F18 -0.00062 -0.00069 0.00028
F19 0.00118 -0.00101 0.00075
F20 -0.00063 0.00081 -0.00016
F21 0.00322 -0.00255 0.00308
F22 -0.00242 -0.00198 -0.00078
F23 0.00078 -0.00052 -0.00106
F24 -0.00066 0.00006 0.00073
F25 -0.00127 0.00380 -0.00128
F26 -0.00052 -0.00162 -0.00150
F27 -0.00070 0.00067 0.00030
F28 0.00083 0.00094 0.00022
F29 -0.00107 0.00104 -0.00031
F30 0.00036 -0.00129 -0.00341
F31 -0.00044 -0.00204 -0.00135
F32 -0.00089 0.00036 0.00500
F33 0.01503 0.00886 -0.01371
F34 0.02631 -0.02473 -0.01173
F35 -0.00587 -0.00492 0.00031
F36 0.00446 0.00077 -0.00555
F37 0.00506 0.01011 -0.00545
F38 0.00445 0.00162 -0.00209
F39 0.00067 -0.00023 0.00182
F40 0.00497 0.00327 0.00598
F41 -0.00022 -0.00072 0.00064
F42 0.07954 -0.00469 0.05295
F43 0.00060 0.00103 0.00142
F44 -0.00421 -0.00301 0.00519
F45 -0.00446 -0.00035 0.00130
F46 0.08853 -0.07334 0.01982
Zr1 0.06035 0.00731 -0.01442
Zr2 -0.00446 0.00638 -0.00207
In1 -0.00060 0.00147 -0.00246
In2 0.00576 -0.00050 0.00222
In3 -0.00048 0.00112 -0.00315
In4 0.00126 -0.00087 -0.00178
In5 -0.30026 0.06670 -0.01147
In6 0.00194 -0.00235 0.00174
Ta1 0.00890 0.00150 -0.00308
Ta2 -0.01583 0.00697 -0.00333
Ta3 -0.00082 -0.00219 0.00042
Ta4 0.05233 -0.00380 -0.01553

In5 moved by -0.01500 0.00000 0.00001
F1 0.00160 -0.00521 0.00374
F2 -0.00133 0.00007 0.00307
F3 -0.00016 0.00038 0.00072
F4 -0.00103 -0.00009 0.00073
F5 0.00002 0.00009 -0.00138
F6 0.00628 0.00199 0.00359
F7 -0.00355 0.00840 -0.00721
F8 -0.01471 -0.00790 -0.00271
F9 -0.00022 0.00150 0.00387
F10 0.00282 0.00098 -0.00111
F11 0.00240 -0.00070 0.00316
F12 0.00101 -0.00123 -0.00125
F13 -0.00171 0.00213 0.00136
F14 0.00157 -0.00242 -0.00232
F15 0.00120 0.00143 0.00205
F16 0.00118 -0.00127 -0.00548
F17 -0.00194 -0.00057 0.00041
F18 0.00063 0.00042 0.00186
F19 0.00170 0.00040 -0.00145
F20 0.00048 -0.00052 0.00005
F21 -0.00001 0.00252 0.00067
F22 -0.00085 0.00054 -0.00011
F23 -0.00215 0.00058 0.00224
F24 -0.00038 -0.00003 0.00023
F25 -0.00143 0.00408 -0.00162
F26 -0.00031 -0.00173 -0.00162
F27 -0.00055 0.00084 -0.00032
F28 0.00068 0.00084 -0.00001
F29 -0.00126 0.00091 -0.00074
F30 0.00009 -0.00155 -0.00375
F31 -0.00046 -0.00199 -0.00175
F32 -0.00090 0.00142 0.00322
F33 -0.01755 -0.00515 0.01157
F34 -0.01957 0.01888 0.00362
F35 0.00675 0.00378 0.00043
F36 -0.00542 -0.00125 0.00521
F37 -0.00525 -0.00796 0.00347
F38 0.00462 0.00161 -0.00235
F39 0.00058 0.00001 0.00123
F40 0.01215 0.00334 0.00195
F41 0.00124 -0.00066 -0.00188
F42 -0.07038 0.00769 -0.04612
F43 -0.00187 -0.00105 0.00084
F44 0.00429 -0.00355 0.00221
F45 -0.00086 -0.00219 -0.00422
F46 -0.09530 0.07929 -0.01581
Zr1 -0.06061 -0.00696 0.01205
Zr2 0.00327 -0.00430 0.00446
In1 -0.00081 0.00166 -0.00056
In2 -0.00133 0.00281 -0.00182
In3 0.00146 0.00098 -0.00088
In4 0.00127 -0.00114 -0.00015
In5 0.29691 -0.07341 0.00951
In6 -0.00059 0.00003 0.00146
Ta1 0.00895 0.00161 -0.00017
Ta2 0.00987 -0.01528 0.00468
Ta3 -0.00072 -0.00231 0.00225
Ta4 -0.05979 -0.00083 0.01088

In5 moved by 0.00078 0.01498 -0.00002
F1 0.00174 -0.00632 0.00449
F2 -0.00181 0.00020 0.00411
F3 -0.00041 -0.00109 0.00042
F4 -0.00082 0.00118 -0.00128
F5 0.00020 -0.00073 -0.00154
F6 0.00672 0.00209 0.00450
F7 -0.00313 0.00705 -0.00549
F8 -0.01481 -0.00865 -0.00220
F9 -0.00002 -0.00169 -0.00257
F10 -0.00089 -0.00982 0.00059
F11 0.00143 0.00813 -0.00759
F12 -0.00490 -0.01152 -0.00312
F13 0.00536 -0.00858 0.00017
F14 -0.00042 -0.00990 -0.00225
F15 0.00773 0.00135 0.00651
F16 0.00090 -0.00252 -0.00483
F17 0.00396 -0.00903 -0.00341
F18 0.00402 -0.00462 -0.00572
F19 -0.00093 -0.00890 0.00610
F20 -0.00282 -0.00307 -0.00583
F21 0.00577 -0.01140 0.00825
F22 -0.00564 -0.00918 -0.00181
F23 0.00395 -0.01238 -0.00202
F24 -0.00005 0.00006 -0.00045
F25 -0.00209 0.00545 -0.00296
F26 -0.00037 -0.00067 -0.00169
F27 -0.00082 -0.00067 0.00187
F28 0.00050 0.00216 0.00087
F29 -0.00157 0.00083 -0.00134
F30 0.00016 0.00014 -0.00380
F31 -0.00007 -0.00094 -0.00172
F32 -0.00340 0.00008 0.01095
F33 0.02046 0.02150 -0.02035
F34 -0.02035 0.02690 0.00602
F35 -0.00546 -0.01354 -0.00211
F36 -0.00087 0.01358 0.00455
F37 0.01868 0.08381 -0.04331
F38 0.00520 0.00214 -0.00300
F39 0.00059 0.00033 0.00076
F40 0.00379 -0.00171 -0.00094
F41 -0.00403 0.00178 0.00756
F42 0.01581 0.01273 0.00811
F43 0.00424 0.00125 0.00868
F44 -0.00175 0.00635 -0.00361
F45 0.00237 0.01643 0.00760
F46 -0.07395 0.06644 -0.00922
Zr1 -0.01358 0.00661 0.04222
Zr2 -0.00436 0.05459 -0.03423
In1 -0.00064 0.00275 -0.00207
In2 0.00013 0.03917 0.00328
In3 0.00039 0.01025 0.00378
In4 0.00122 -0.00252 0.00094
In5 0.05623 -0.30818 0.03475
In6 0.00122 -0.01031 -0.00370
Ta1 0.00859 0.00601 -0.00517
Ta2 -0.01020 0.04665 -0.03898
Ta3 -0.00123 -0.00648 0.00544
Ta4 0.00004 0.01644 0.04580

In5 moved by -0.00078 -0.01498 0.00002
F1 0.00152 -0.00455 0.00356
F2 -0.00120 0.00028 0.00280
F3 0.00028 0.00191 0.00157
F4 -0.00102 -0.00167 0.00337
F5 -0.00044 0.00109 -0.00041
F6 0.00619 0.00212 0.00329
F7 -0.00396 0.00965 -0.00860
F8 -0.01443 -0.00708 -0.00286
F9 -0.00914 0.00668 0.01563
F10 -0.00029 0.01348 -0.00311
F11 -0.00221 -0.00990 0.00732
F12 0.00515 0.00819 -0.00030
F13 -0.00753 0.01160 0.00161
F14 -0.00068 0.01015 0.00201
F15 0.00262 0.00530 -0.00324
F16 0.00110 0.00011 -0.00529
F17 -0.00325 0.00862 -0.00099
F18 -0.00406 0.00442 0.00789
F19 0.00381 0.00833 -0.00685
F20 0.00271 0.00340 0.00576
F21 -0.00255 0.01137 -0.00448
F22 0.00237 0.00775 0.00095
F23 -0.00538 0.01254 0.00317
F24 -0.00099 -0.00003 0.00141
F25 -0.00061 0.00243 0.00007
F26 -0.00046 -0.00268 -0.00143
F27 -0.00043 0.00218 -0.00190
F28 0.00100 -0.00039 -0.00067
F29 -0.00075 0.00112 0.00030
F30 0.00029 -0.00297 -0.00336
F31 -0.00083 -0.00308 -0.00139
F32 0.00160 0.00171 -0.00270
F33 -0.02155 -0.01615 0.01584
F34 0.02672 -0.03127 -0.01352
F35 0.00618 0.01249 0.00275
F36 -0.00016 -0.01428 -0.00499
F37 -0.02071 -0.09040 0.04757
F38 0.00387 0.00110 -0.00144
F39 0.00067 -0.00055 0.00229
F40 0.01329 0.00827 0.00885
F41 0.00510 -0.00318 -0.00887
F42 -0.01457 -0.01104 -0.00713
F43 -0.00556 -0.00130 -0.00648
F44 0.00185 -0.01295 0.01097
F45 -0.00796 -0.01872 -0.01063
F46 0.06947 -0.06509 0.01335
Zr1 0.01312 -0.00728 -0.04514
Zr2 0.00317 -0.05287 0.03708
In1 -0.00077 0.00037 -0.00095
In2 0.00433 -0.03688 -0.00289
In3 0.00059 -0.00822 -0.00780
In4 0.00131 0.00051 -0.00288
In5 -0.05249 0.31350 -0.03486
In6 0.00012 0.00810 0.00689
Ta1 0.00926 -0.00288 0.00190
Ta2 0.00420 -0.05479 0.03992
Ta3 -0.00031 0.00196 -0.00277
Ta4 -0.00760 -0.02056 -0.05018

In5 moved by 0.00244 0.00237 0.01461
F1 0.00126 -0.00161 -0.00142
F2 0.00101 -0.00180 -0.00236
F3 -0.00191 -0.00131 -0.00396
F4 -0.00065 0.00180 -0.00534
F5 0.00177 -0.00143 -0.00628
F6 0.00387 0.00073 -0.00046
F7 -0.00422 0.01054 -0.01013
F8 -0.01577 -0.00857 -0.00476
F9 -0.00135 -0.00231 -0.00155
F10 -0.00180 -0.01508 0.01014
F11 0.00161 0.00447 -0.01065
F12 0.00533 0.00072 0.00565
F13 -0.00191 0.00087 0.00393
F14 -0.00127 -0.01096 0.00829
F15 0.00591 0.00870 0.00074
F16 0.00307 -0.00295 -0.01063
F17 -0.00600 0.00398 0.00930
F18 0.00341 -0.00718 -0.00670
F19 0.00180 -0.00070 -0.00123
F20 -0.00249 -0.00605 -0.00872
F21 0.00005 0.00373 0.00029
F22 0.00405 0.00414 0.00785
F23 -0.00417 0.00206 0.01192
F24 0.00321 -0.00190 -0.00569
F25 -0.00251 0.00574 -0.00553
F26 -0.00267 -0.00291 -0.00745
F27 -0.00047 0.00364 -0.00466
F28 0.00252 0.00032 -0.00515
F29 -0.00405 -0.00201 -0.00626
F30 -0.00036 -0.00309 -0.01402
F31 0.00012 0.00033 -0.00587
F32 -0.00046 0.00248 0.00188
F33 -0.01723 -0.00678 0.02644
F34 -0.01816 0.01544 0.01891
F35 0.00044 -0.01302 0.01400
F36 0.01056 -0.00216 0.04931
F37 -0.00710 -0.03364 0.02698
F38 0.00596 0.00158 -0.00565
F39 -0.00023 0.00246 -0.00449
F40 0.00236 -0.00341 0.00063
F41 0.00042 0.00309 -0.00194
F42 0.07358 0.00317 0.05385
F43 0.00008 0.00372 0.00004
F44 -0.00092 -0.00339 -0.00157
F45 0.00181 0.00887 0.02198
F46 0.00097 -0.00410 0.03075
Zr1 -0.01688 0.05700 -0.00228
Zr2 -0.00180 -0.02079 -0.00885
In1 -0.00196 0.00112 0.01350
In2 0.00513 0.01239 -0.03196
In3 0.00188 0.00946 0.01347
In4 0.00149 -0.00031 0.01660
In5 -0.04992 -0.00433 -0.25887
In6 0.00032 -0.00952 0.01852
Ta1 0.00986 0.00141 0.01956
Ta2 -0.00002 -0.04226 0.00229
Ta3 -0.00144 -0.00243 0.02996
Ta4 0.01389 0.04204 0.02765

In5 moved by -0.00244 -0.00237 -0.01461
F1 0.00200 -0.00924 0.00946
F2 -0.00402 0.00228 0.00927
F3 0.00178 0.00212 0.00596
F4 -0.00119 -0.00229 0.00742
F5 -0.00201 0.00178 0.00433
F6 0.00904 0.00347 0.00824
F7 -0.00287 0.00615 -0.00397
F8 -0.01347 -0.00716 -0.00030
F9 -0.00780 0.00732 0.01461
F10 0.00063 0.01887 -0.01277
F11 -0.00239 -0.00622 0.01032
F12 -0.00509 -0.00410 -0.00903
F13 -0.00026 0.00214 -0.00210
F14 0.00014 0.01112 -0.00841
F15 0.00439 -0.00213 0.00249
F16 -0.00106 0.00055 0.00049
F17 0.00670 -0.00435 -0.01379
F18 -0.00345 0.00689 0.00884
F19 0.00108 0.00007 0.00056
F20 0.00237 0.00633 0.00862
F21 0.00316 -0.00375 0.00344
F22 -0.00734 -0.00559 -0.00877
F23 0.00278 -0.00200 -0.01074
F24 -0.00425 0.00193 0.00665
F25 -0.00018 0.00215 0.00265
F26 0.00183 -0.00043 0.00433
F27 -0.00078 -0.00213 0.00464
F28 -0.00102 0.00147 0.00535
F29 0.00173 0.00396 0.00522
F30 0.00081 0.00026 0.00691
F31 -0.00102 -0.00436 0.00277
F32 -0.00132 -0.00072 0.00631
F33 0.01570 0.01162 -0.02912
F34 0.02388 -0.01974 -0.02546
F35 0.00045 0.01194 -0.01320
F36 -0.01292 0.00278 -0.04526
F37 0.00627 0.03417 -0.02870
F38 0.00312 0.00166 0.00121
F39 0.00149 -0.00270 0.00754
F40 0.01475 0.01001 0.00725
F41 0.00060 -0.00442 0.00072
F42 -0.06668 -0.00063 -0.05038
F43 -0.00134 -0.00371 0.00225
F44 0.00102 -0.00314 0.00892
F45 -0.00857 -0.01267 -0.02608
F46 -0.00040 0.00284 -0.02618
Zr1 0.01628 -0.05682 -0.00100
Zr2 0.00060 0.02280 0.01108
In1 0.00055 0.00203 -0.01653
In2 -0.00071 -0.01011 0.03236
In3 -0.00091 -0.00731 -0.01750
In4 0.00104 -0.00170 -0.01851
In5 0.04559 0.00444 0.25572
In6 0.00103 0.00717 -0.01533
Ta1 0.00799 0.00171 -0.02279
Ta2 -0.00593 0.03412 -0.00082
Ta3 -0.00010 -0.00207 -0.02735
Ta4 -0.02173 -0.04665 -0.03185

In6 moved by 0.01500 0.00000 -0.00001
F1 -0.00117 -0.00626 0.00567
F2 -0.00057 -0.00118 0.00379
F3 0.00079 0.00030 0.00181
F4 -0.00327 0.00539 -0.00011
F5 -0.00093 0.00115 -0.00096
F6 0.00536 0.00160 0.00270
F7 -0.00361 0.00805 -0.00679
F8 -0.01497 -0.00817 -0.00220
F9 -0.00470 0.00258 0.00680
F10 -0.00058 0.00166 -0.00099
F11 0.00514 -0.00225 0.00019
F12 -0.00007 -0.00036 -0.00059
F13 -0.00352 0.00032 -0.00125
F14 -0.00022 0.00039 0.00010
F15 0.00521 0.00335 0.00171
F16 0.00084 -0.00122 -0.00473
F17 0.00020 -0.00006 -0.00195
F18 0.00024 -0.00007 0.00072
F19 -0.00072 0.00427 -0.00022
F20 0.00014 0.00020 0.00034
F21 0.00166 -0.00013 0.00206
F22 -0.00155 -0.00062 -0.00028
F23 -0.00171 0.00032 0.00227
F24 -0.00012 -0.00164 -0.00151
F25 -0.00104 0.00407 -0.00134
F26 0.02089 0.03506 0.03729
F27 0.00919 -0.01077 0.00803
F28 0.07358 -0.00385 -0.04510
F29 0.00211 0.00400 0.00278
F30 0.00020 -0.00136 -0.00324
F31 -0.00017 -0.00179 -0.00184
F32 -0.00098 0.00092 0.00430
F33 -0.00114 0.00154 -0.00074
F34 0.00207 -0.00170 -0.00293
F35 0.00044 -0.00041 0.00019
F36 -0.00038 -0.00157 0.00049
F37 -0.00358 -0.00003 0.00126
F38 0.00454 0.00187 -0.00204
F39 0.00089 0.00023 0.00142
F40 0.00865 0.00334 0.00407
F41 0.06639 -0.01861 -0.04469
F42 0.00097 0.00153 0.00039
F43 0.01806 0.01790 0.03440
F44 0.00007 -0.00341 0.00381
F45 -0.00209 -0.00073 -0.00059
F46 0.00011 -0.00042 0.00229
Zr1 -0.00351 0.00022 -0.00173
Zr2 0.04634 -0.00655 -0.00612
In1 -0.00409 -0.00036 0.00079
In2 0.00166 0.00082 0.00019
In3 0.00328 -0.00252 -0.00004
In4 0.03290 -0.01244 -0.00692
In5 0.00089 -0.00007 -0.00062
In6 -0.25964 -0.00575 0.01537
Ta1 0.01139 0.00344 -0.00348
Ta2 -0.00303 -0.00409 -0.00018
Ta3 -0.00290 -0.00403 0.00104
Ta4 -0.00392 -0.00212 -0.00309

In6 moved by -0.01500 0.00000 0.00001
F1 0.00443 -0.00461 0.00238
F2 -0.00247 0.00169 0.00312
F3 -0.00097 0.00050 0.00016
F4 0.00144 -0.00595 0.00218
F5 0.00072 -0.00083 -0.00102
F6 0.00758 0.00262 0.00512
F7 -0.00348 0.00865 -0.00731
F8 -0.01426 -0.00756 -0.00286
F9 -0.00449 0.00244 0.00629
F10 -0.00062 0.00208 -0.00160
F11 -0.00580 -0.00025 -0.00006
F12 0.00032 -0.00298 -0.00278
F13 0.00133 0.00272 0.00308
F14 -0.00092 -0.00019 -0.00026
F15 0.00514 0.00330 0.00154
F16 0.00116 -0.00118 -0.00541
F17 0.00049 -0.00033 -0.00251
F18 -0.00027 -0.00016 0.00145
F19 0.00360 -0.00479 -0.00049
F20 -0.00024 0.00010 -0.00044
F21 0.00156 0.00006 0.00171
F22 -0.00174 -0.00083 -0.00062
F23 0.00031 -0.00023 -0.00107
F24 -0.00091 0.00169 0.00248
F25 -0.00166 0.00381 -0.00156
F26 -0.02145 -0.03685 -0.03867
F27 -0.01084 0.01265 -0.00833
F28 -0.07852 0.00713 0.05045
F29 -0.00446 -0.00208 -0.00385
F30 0.00024 -0.00148 -0.00393
F31 -0.00073 -0.00224 -0.00126
F32 -0.00081 0.00086 0.00393
F33 -0.00111 0.00174 -0.00100
F34 0.00247 -0.00176 -0.00329
F35 0.00048 -0.00063 0.00054
F36 -0.00039 0.00084 -0.00104
F37 0.00298 0.00157 -0.00284
F38 0.00454 0.00136 -0.00240
F39 0.00036 -0.00046 0.00163
F40 0.00850 0.00327 0.00384
F41 -0.06030 0.01470 0.03880
F42 0.00078 0.00043 0.00087
F43 -0.02036 -0.01948 -0.03462
F44 0.00002 -0.00320 0.00355
F45 -0.00248 -0.00089 -0.00119
F46 -0.00040 -0.00016 0.00192
Zr1 0.00289 -0.00039 -0.00108
Zr2 -0.04734 0.00820 0.00832
In1 0.00274 0.00361 -0.00388
In2 0.00276 0.00145 0.00021
In3 -0.00229 0.00461 -0.00398
In4 -0.03056 0.01068 0.00532
In5 -0.00163 -0.00105 0.00071
In6 0.26350 0.00487 -0.01231
Ta1 0.00643 -0.00035 0.00026
Ta2 -0.00303 -0.00405 0.00141
Ta3 0.00138 -0.00045 0.00165
Ta4 -0.00364 -0.00225 -0.00127

In6 moved by 0.00078 0.01498 -0.00002
F1 0.00057 0.00461 -0.00313
F2 -0.00710 0.00289 0.01170
F3 -0.00536 -0.01093 -0.00138
F4 0.00059 -0.01076 0.00053
F5 0.00392 -0.00894 -0.00286
F6 0.01170 0.00482 0.01164
F7 -0.00358 0.00850 -0.00580
F8 -0.01355 -0.00573 -0.00200
F9 -0.00453 0.00281 0.00629
F10 -0.00057 0.00350 -0.00337
F11 -0.00760 0.08982 -0.05068
F12 -0.00367 -0.00498 -0.00759
F13 0.00113 -0.00572 -0.00323
F14 -0.00329 -0.00998 0.00254
F15 0.00500 0.00281 0.00198
F16 0.00005 0.00009 -0.00317
F17 0.00047 -0.00129 -0.00226
F18 0.00455 -0.00963 -0.00066
F19 0.00343 -0.00945 -0.00107
F20 -0.00462 -0.00994 -0.00204
F21 0.00191 -0.00077 0.00247
F22 -0.00194 -0.00173 -0.00055
F23 0.00112 -0.00183 -0.00437
F24 0.00344 -0.00600 -0.00574
F25 -0.00114 0.00354 -0.00271
F26 0.03430 0.05651 0.05356
F27 -0.01710 0.07022 -0.04329
F28 -0.01515 0.01777 0.01045
F29 -0.00207 -0.00215 -0.00538
F30 -0.00013 -0.00228 -0.00476
F31 -0.00125 -0.00731 0.00052
F32 -0.00116 0.00064 0.00476
F33 -0.00108 -0.00021 0.00129
F34 0.00189 -0.00003 -0.00232
F35 0.00215 -0.00664 0.00404
F36 -0.00460 -0.00001 0.00676
F37 -0.00127 0.01153 -0.00858
F38 0.00496 0.00052 -0.00278
F39 0.00033 -0.00606 0.00388
F40 0.00869 0.00376 0.00380
F41 -0.02644 0.01630 0.01624
F42 0.00574 0.00350 0.00907
F43 0.02109 0.02475 0.03166
F44 -0.00007 -0.00256 0.00336
F45 -0.00195 0.00038 -0.00067
F46 -0.00115 -0.00009 0.00608
Zr1 0.00623 0.04135 -0.03771
Zr2 0.00976 0.01412 0.03629
In1 0.00407 0.03409 -0.02519
In2 0.00096 0.01222 0.00513
In3 0.00169 0.03532 0.00208
In4 0.01271 0.00232 0.02412
In5 -0.00151 -0.00972 -0.00688
In6 -0.01993 -0.32541 -0.01425
Ta1 0.00832 -0.01244 -0.01121
Ta2 -0.00300 -0.00018 -0.00203
Ta3 -0.00226 0.01021 0.00812
Ta4 -0.00367 -0.00616 -0.00068

In6 moved by -0.00078 -0.01498 0.00002
F1 0.00268 -0.01553 0.01124
F2 0.00411 -0.00243 -0.00483
F3 0.00525 0.01181 0.00331
F4 -0.00234 0.01031 0.00146
F5 -0.00413 0.00926 0.00085
F6 0.00120 -0.00062 -0.00386
F7 -0.00350 0.00818 -0.00829
F8 -0.01569 -0.01001 -0.00305
F9 -0.00467 0.00221 0.00681
F10 -0.00063 0.00024 0.00077
F11 0.00657 -0.08433 0.04438
F12 0.00389 0.00159 0.00419
F13 -0.00326 0.00868 0.00510
F14 0.00215 0.01016 -0.00267
F15 0.00535 0.00384 0.00127
F16 0.00195 -0.00250 -0.00696
F17 0.00022 0.00090 -0.00220
F18 -0.00458 0.00938 0.00288
F19 -0.00062 0.00880 0.00047
F20 0.00448 0.01019 0.00199
F21 0.00132 0.00070 0.00130
F22 -0.00135 0.00027 -0.00034
F23 -0.00251 0.00189 0.00556
F24 -0.00449 0.00607 0.00670
F25 -0.00156 0.00436 -0.00019
F26 -0.03259 -0.05794 -0.05306
F27 0.01716 -0.07420 0.04832
F28 0.01724 -0.01630 -0.01057
F29 -0.00024 0.00413 0.00434
F30 0.00057 -0.00056 -0.00241
F31 0.00036 0.00330 -0.00364
F32 -0.00063 0.00114 0.00348
F33 -0.00116 0.00350 -0.00302
F34 0.00266 -0.00342 -0.00391
F35 -0.00123 0.00558 -0.00327
F36 0.00375 -0.00067 -0.00728
F37 0.00069 -0.00995 0.00692
F38 0.00411 0.00272 -0.00166
F39 0.00092 0.00586 -0.00089
F40 0.00846 0.00284 0.00411
F41 0.02768 -0.01729 -0.01772
F42 -0.00394 -0.00152 -0.00774
F43 -0.02361 -0.02498 -0.03108
F44 0.00016 -0.00405 0.00400
F45 -0.00262 -0.00200 -0.00111
F46 0.00084 -0.00047 -0.00186
Zr1 -0.00676 -0.04134 0.03447
Zr2 -0.01092 -0.01181 -0.03374
In1 -0.00546 -0.03102 0.02243
In2 0.00346 -0.00989 -0.00476
In3 -0.00072 -0.03321 -0.00612
In4 -0.01017 -0.00463 -0.02600
In5 0.00074 0.00852 0.00698
In6 0.01806 0.31948 0.01676
Ta1 0.00952 0.01566 0.00795
Ta2 -0.00307 -0.00794 0.00325
Ta3 0.00074 -0.01478 -0.00539
Ta4 -0.00389 0.00179 -0.00366

In6 moved by 0.00244 0.00237 0.01461
F1 -0.00059 0.00322 -0.00687
F2 0.00014 0.00224 -0.00029
F3 0.00542 0.00343 0.01205
F4 -0.00292 -0.01397 0.01328
F5 -0.00387 0.00345 0.00607
F6 0.00442 0.00330 0.00019
F7 -0.00487 0.01265 -0.01115
F8 -0.01515 -0.00710 -0.00575
F9 -0.00174 0.00082 -0.00010
F10 -0.00057 0.00592 -0.00803
F11 0.00323 -0.04137 0.03811
F12 -0.00548 -0.00731 -0.00912
F13 0.00124 -0.00841 -0.00033
F14 0.00015 -0.00111 0.00034
F15 0.00402 0.00270 -0.00106
F16 0.00350 -0.00241 -0.01229
F17 0.00371 -0.00293 -0.00899
F18 -0.00524 0.00382 0.00901
F19 -0.00010 -0.01407 0.01292
F20 0.00480 0.00342 0.01090
F21 0.00027 0.00248 -0.00271
F22 -0.00466 -0.00292 -0.00589
F23 0.00237 -0.00348 -0.00723
F24 0.00353 -0.00661 -0.00604
F25 -0.00171 0.00368 -0.00492
F26 0.04962 0.06785 0.08310
F27 0.01043 -0.03692 0.04119
F28 -0.05015 0.01121 0.04354
F29 -0.00298 -0.00617 -0.00709
F30 -0.00031 -0.00336 -0.01146
F31 -0.00024 -0.00201 -0.00305
F32 0.00197 -0.00020 -0.00247
F33 -0.00152 0.00592 -0.00661
F34 0.00600 -0.00393 -0.01067
F35 -0.00028 -0.00047 -0.00154
F36 -0.00109 0.00426 -0.00117
F37 -0.00127 0.00668 -0.00968
F38 0.00586 0.00049 -0.00490
F39 0.00058 -0.00176 0.00226
F40 0.00653 0.00219 0.00051
F41 -0.04911 0.01657 0.04314
F42 0.00042 0.00494 -0.00232
F43 0.04004 0.03350 0.07090
F44 -0.00048 -0.00026 -0.00044
F45 -0.00564 -0.00271 -0.00691
F46 0.00048 0.00036 -0.00112
Zr1 -0.00195 -0.02234 -0.00228
Zr2 0.02027 0.04251 0.02920
In1 -0.00304 -0.01665 -0.00417
In2 0.00053 0.00923 0.01535
In3 -0.00227 0.01088 -0.03326
In4 0.01534 0.02637 0.01591
In5 -0.00023 -0.00707 0.01660
In6 -0.02967 -0.06993 -0.36420
Ta1 0.01076 -0.00959 0.02594
Ta2 -0.00231 -0.00433 0.02558
Ta3 -0.00256 0.00804 0.02275
Ta4 -0.00363 -0.00275 0.02529

In6 moved by -0.00244 -0.00237 -0.01461
F1 0.00380 -0.01409 0.01491
F2 -0.00318 -0.00171 0.00724
F3 -0.00557 -0.00264 -0.01008
F4 0.00109 0.01349 -0.01118
F5 0.00365 -0.00313 -0.00802
F6 0.00851 0.00095 0.00763
F7 -0.00222 0.00406 -0.00294
F8 -0.01406 -0.00861 0.00068
F9 -0.00745 0.00420 0.01318
F10 -0.00062 -0.00218 0.00544
F11 -0.00386 0.04145 -0.03872
F12 0.00568 0.00399 0.00573
F13 -0.00340 0.01147 0.00216
F14 -0.00129 0.00132 -0.00052
F15 0.00633 0.00395 0.00431
F16 -0.00151 0.00001 0.00216
F17 -0.00301 0.00255 0.00452
F18 0.00524 -0.00406 -0.00687
F19 0.00299 0.01350 -0.01369
F20 -0.00493 -0.00313 -0.01103
F21 0.00296 -0.00254 0.00647
F22 0.00137 0.00147 0.00499
F23 -0.00376 0.00357 0.00841
F24 -0.00460 0.00665 0.00703
F25 -0.00098 0.00418 0.00203
F26 -0.04591 -0.06535 -0.08118
F27 -0.01149 0.03625 -0.04056
F28 0.04984 -0.00917 -0.04302
F29 0.00069 0.00807 0.00603
F30 0.00076 0.00052 0.00431
F31 -0.00066 -0.00202 -0.00003
F32 -0.00376 0.00198 0.01070
F33 -0.00073 -0.00264 0.00487
F34 -0.00145 0.00047 0.00446
F35 0.00119 -0.00056 0.00226
F36 0.00029 -0.00498 0.00056
F37 0.00069 -0.00511 0.00806
F38 0.00321 0.00274 0.00046
F39 0.00068 0.00151 0.00082
F40 0.01062 0.00442 0.00739
F41 0.05241 -0.01870 -0.04504
F42 0.00134 -0.00305 0.00360
F43 -0.04642 -0.03759 -0.07417
F44 0.00057 -0.00634 0.00781
F45 0.00107 0.00108 0.00513
F46 -0.00078 -0.00094 0.00530
Zr1 0.00141 0.02230 -0.00042
Zr2 -0.02160 -0.04081 -0.02659
In1 0.00166 0.01981 0.00100
In2 0.00388 -0.00699 -0.01495
In3 0.00326 -0.00880 0.02926
In4 -0.01272 -0.02826 -0.01794
In5 -0.00055 0.00598 -0.01649
In6 0.03086 0.06672 0.36778
Ta1 0.00708 0.01262 -0.02920
Ta2 -0.00375 -0.00381 -0.02433
Ta3 0.00103 -0.01247 -0.02010
Ta4 -0.00393 -0.00161 -0.02964

Ta1 moved by 0.01500 0.00000 -0.00001
F1 0.02716 -0.02256 0.01507
F2 0.01346 -0.00071 -0.01862
F3 0.00000 0.00207 0.00340
F4 -0.00046 -0.00027 0.00113
F5 0.00287 -0.00304 -0.00527
F6 0.10932 0.03537 0.05277
F7 0.04267 -0.07770 0.03371
F8 0.29841 0.14515 0.05208
F9 -0.00201 0.00116 0.00328
F10 -0.00024 0.00233 -0.00150
F11 -0.00044 -0.00046 -0.00073
F12 -0.00001 -0.00178 -0.00191
F13 -0.00100 0.00138 0.00088
F14 -0.00054 0.00016 -0.00031
F15 0.00404 0.00331 -0.00020
F16 0.10927 -0.06643 -0.15971
F17 0.00055 -0.00011 -0.00325
F18 0.00005 -0.00004 0.00102
F19 0.00167 -0.00019 -0.00063
F20 -0.00035 0.00001 -0.00053
F21 -0.00316 0.00504 -0.00723
F22 -0.00325 -0.00157 -0.00018
F23 -0.00067 -0.00001 0.00044
F24 -0.00188 0.00106 0.00126
F25 -0.00355 0.00488 -0.00125
F26 -0.00194 -0.00105 -0.00356
F27 -0.00650 0.00219 -0.00530
F28 0.00195 -0.00093 0.00042
F29 0.00041 -0.00122 0.00133
F30 -0.00063 -0.00087 -0.00220
F31 -0.00751 -0.01211 0.00190
F32 -0.00641 0.00021 0.00979
F33 -0.00164 0.00274 -0.00183
F34 0.00271 -0.00178 -0.00354
F35 0.00041 -0.00056 0.00024
F36 -0.00036 -0.00034 -0.00054
F37 -0.00030 0.00102 -0.00112
F38 0.00333 0.00221 -0.00188
F39 -0.00164 0.00292 0.00076
F40 0.01008 0.00546 0.00545
F41 0.00105 -0.00097 -0.00132
F42 0.00075 0.00092 0.00036
F43 -0.00105 -0.00024 0.00066
F44 0.00033 -0.00296 0.00342
F45 -0.00223 -0.00072 -0.00106
F46 -0.00004 -0.00028 0.00169
Zr1 -0.00027 -0.00022 -0.00028
Zr2 -0.00073 0.00133 0.00216
In1 0.05481 0.00694 0.00862
In2 0.00170 0.00143 0.00053
In3 -0.00163 0.00055 -0.00098
In4 -0.00801 -0.00789 0.00333
In5 -0.00040 -0.00091 0.00105
In6 0.00315 -0.00186 0.00314
Ta1 -0.64353 -0.00468 0.01107
Ta2 0.01229 -0.01078 0.00501
Ta3 0.00953 0.00010 -0.00037
Ta4 -0.00961 -0.00468 -0.00069

Ta1 moved by -0.01500 0.00000 0.00001
F1 -0.02312 0.01043 -0.00605
F2 -0.01654 0.00090 0.02444
F3 -0.00013 -0.00125 -0.00141
F4 -0.00139 -0.00022 0.00096
F5 -0.00310 0.00337 0.00329
F6 -0.10764 -0.03648 -0.05233
F7 -0.05110 0.09504 -0.04794
F8 -0.30343 -0.14660 -0.05224
F9 -0.00716 0.00387 0.00981
F10 -0.00095 0.00141 -0.00109
F11 -0.00033 -0.00127 0.00040
F12 0.00028 -0.00158 -0.00146
F13 -0.00120 0.00166 0.00094
F14 -0.00061 0.00001 0.00015
F15 0.00635 0.00337 0.00348
F16 -0.10783 0.06672 0.15530
F17 0.00015 -0.00027 -0.00123
F18 -0.00005 -0.00021 0.00114
F19 0.00122 -0.00040 -0.00009
F20 0.00022 0.00027 0.00042
F21 0.00637 -0.00504 0.01084
F22 -0.00005 0.00012 -0.00071
F23 -0.00074 0.00009 0.00078
F24 0.00084 -0.00103 -0.00031
F25 0.00084 0.00296 -0.00164
F26 0.00109 -0.00231 0.00044
F27 0.00526 -0.00063 0.00527
F28 -0.00042 0.00270 -0.00023
F29 -0.00270 0.00314 -0.00237
F30 0.00108 -0.00198 -0.00498
F31 0.00666 0.00815 -0.00495
F32 0.00462 0.00160 -0.00165
F33 -0.00060 0.00056 0.00009
F34 0.00183 -0.00167 -0.00268
F35 0.00051 -0.00049 0.00051
F36 -0.00047 -0.00035 -0.00004
F37 -0.00029 0.00052 -0.00049
F38 0.00578 0.00100 -0.00258
F39 0.00291 -0.00318 0.00228
F40 0.00706 0.00116 0.00246
F41 -0.00001 -0.00041 0.00006
F42 0.00104 0.00105 0.00093
F43 -0.00024 0.00020 0.00159
F44 -0.00024 -0.00365 0.00396
F45 -0.00233 -0.00089 -0.00071
F46 -0.00026 -0.00029 0.00252
Zr1 -0.00024 0.00020 -0.00269
Zr2 -0.00043 0.00054 0.00032
In1 -0.05627 -0.00410 -0.01189
In2 0.00272 0.00087 -0.00015
In3 0.00262 0.00154 -0.00304
In4 0.01056 0.00585 -0.00519
In5 -0.00036 -0.00024 -0.00095
In6 -0.00181 -0.00041 0.00000
Ta1 0.64955 -0.00263 -0.01701
Ta2 -0.01841 0.00252 -0.00367
Ta3 -0.01116 -0.00452 0.00309
Ta4 0.00203 0.00030 -0.00370

Ta1 moved by 0.00078 0.01498 -0.00002
F1 -0.03078 0.09772 -0.04561
F2 -0.01247 0.03610 0.03343
F3 -0.00233 -0.00279 -0.00517
F4 -0.00175 -0.00949 0.00592
F5 0.00201 -0.00590 -0.00937
F6 0.05776 0.04339 0.03186
F7 -0.08181 0.31209 -0.13671
F8 0.16165 0.10995 0.02849
F9 -0.00106 -0.00331 -0.00343
F10 -0.00067 0.00427 -0.00415
F11 -0.00078 -0.00387 0.00373
F12 0.00016 -0.00111 -0.00196
F13 -0.00133 0.00231 0.00018
F14 -0.00087 -0.00055 0.00030
F15 0.01047 0.00583 0.00818
F16 -0.06162 0.07043 0.10456
F17 -0.00225 0.00319 0.00183
F18 0.00043 -0.00150 0.00069
F19 0.00164 0.00177 -0.00329
F20 -0.00059 -0.00188 -0.00101
F21 -0.00040 0.01210 -0.00253
F22 0.00153 0.00292 0.00221
F23 -0.00073 0.00077 0.00032
F24 0.00743 -0.01488 -0.00433
F25 0.00875 -0.01919 0.00194
F26 0.00624 -0.00082 0.01006
F27 0.00053 0.01517 -0.01112
F28 -0.00700 0.00639 0.01259
F29 -0.01123 -0.01923 -0.00582
F30 0.00095 -0.01102 -0.00845
F31 -0.00682 -0.02662 -0.00044
F32 -0.00751 0.00625 0.01759
F33 -0.00055 -0.00101 0.00236
F34 0.00436 -0.00443 -0.00627
F35 0.00074 -0.00094 0.00117
F36 -0.00026 -0.00094 0.00036
F37 -0.00033 0.00142 -0.00132
F38 0.00697 -0.00856 -0.00386
F39 0.00209 -0.01557 0.00366
F40 0.00623 0.00019 0.00041
F41 0.00017 0.00145 0.00045
F42 0.00089 0.00029 0.00097
F43 0.00005 0.00186 0.00242
F44 0.00074 -0.01018 0.00572
F45 -0.00443 -0.00346 -0.00337
F46 -0.00024 -0.00110 0.00311
Zr1 0.00009 0.00466 -0.00405
Zr2 -0.00098 -0.00406 0.00279
In1 -0.00628 0.02123 0.03847
In2 0.00248 -0.00245 -0.00040
In3 0.00042 0.01199 0.00554
In4 0.00951 0.05575 -0.04813
In5 -0.00043 0.00387 -0.00077
In6 0.00270 -0.01536 -0.00774
Ta1 -0.03063 -0.71526 -0.01266
Ta2 -0.00565 -0.02959 -0.02339
Ta3 -0.00963 0.08559 0.00859
Ta4 -0.00558 0.01609 0.01548

Ta1 moved by -0.00078 -0.01498 0.00002
F1 0.03110 -0.09926 0.04643
F2 0.00966 -0.03509 -0.02685
F3 0.00220 0.00358 0.00717
F4 -0.00009 0.00899 -0.00379
F5 -0.00222 0.00621 0.00744
F6 -0.04622 -0.03891 -0.02490
F7 0.08291 -0.31746 0.13512
F8 -0.18427 -0.12572 -0.03214
F9 -0.00811 0.00831 0.01641
F10 -0.00053 -0.00048 0.00154
F11 0.00001 0.00215 -0.00407
F12 0.00011 -0.00225 -0.00141
F13 -0.00086 0.00073 0.00164
F14 -0.00029 0.00071 -0.00045
F15 -0.00017 0.00076 -0.00497
F16 0.06317 -0.07445 -0.11355
F17 0.00293 -0.00358 -0.00627
F18 -0.00044 0.00125 0.00149
F19 0.00126 -0.00238 0.00257
F20 0.00046 0.00217 0.00090
F21 0.00368 -0.01223 0.00639
F22 -0.00482 -0.00438 -0.00308
F23 -0.00068 -0.00068 0.00089
F24 -0.00851 0.01497 0.00535
F25 -0.01138 0.02694 -0.00483
F26 -0.00712 -0.00251 -0.01320
F27 -0.00178 -0.01365 0.01102
F28 0.00851 -0.00460 -0.01238
F29 0.00895 0.02116 0.00489
F30 -0.00052 0.00819 0.00127
F31 0.00598 0.02253 -0.00255
F32 0.00578 -0.00456 -0.00944
F33 -0.00169 0.00424 -0.00407
F34 0.00020 0.00096 0.00002
F35 0.00019 -0.00011 -0.00041
F36 -0.00057 0.00026 -0.00094
F37 -0.00026 0.00013 -0.00030
F38 0.00200 0.01184 -0.00056
F39 -0.00087 0.01532 -0.00054
F40 0.01093 0.00644 0.00749
F41 0.00088 -0.00283 -0.00174
F42 0.00090 0.00168 0.00033
F43 -0.00135 -0.00190 -0.00018
F44 -0.00065 0.00361 0.00161
F45 -0.00015 0.00183 0.00157
F46 -0.00006 0.00053 0.00109
Zr1 -0.00061 -0.00469 0.00107
Zr2 -0.00018 0.00594 -0.00029
In1 0.00501 -0.01768 -0.04149
In2 0.00194 0.00472 0.00076
In3 0.00056 -0.00987 -0.00962
In4 -0.00704 -0.05769 0.04586
In5 -0.00032 -0.00499 0.00090
In6 -0.00134 0.01301 0.01096
Ta1 0.03805 0.73163 0.00302
Ta2 -0.00041 0.02177 0.02450
Ta3 0.00821 -0.09009 -0.00600
Ta4 -0.00204 -0.02055 -0.01966

Ta1 moved by 0.00244 0.00237 0.01461
F1 0.02454 -0.06334 0.06626
F2 -0.02089 0.02416 0.09593
F3 -0.00430 -0.00708 -0.00971
F4 -0.00064 0.00050 -0.00103
F5 0.00131 -0.00813 -0.00854
F6 0.13006 0.05475 0.10405
F7 0.02555 -0.07833 0.06588
F8 0.09243 0.05043 0.05067
F9 -0.00223 -0.00500 -0.00012
F10 -0.00028 0.00255 -0.00786
F11 0.00081 0.00544 -0.00916
F12 -0.00449 -0.00400 -0.00962
F13 0.00056 0.00045 -0.00557
F14 -0.00063 0.00263 -0.00662
F15 0.00524 0.00773 -0.00206
F16 -0.16033 0.12414 0.29550
F17 0.00706 -0.00359 -0.01614
F18 0.00438 -0.00327 -0.00703
F19 0.00268 0.00361 -0.01002
F20 -0.00330 -0.00292 -0.00891
F21 -0.00802 0.01406 -0.01574
F22 -0.00647 -0.00264 -0.01203
F23 0.00214 -0.00263 -0.00955
F24 -0.00577 0.00219 0.00872
F25 0.00274 -0.00601 0.00874
F26 -0.00168 0.00224 -0.00488
F27 0.00016 0.00922 -0.01641
F28 0.00311 0.00653 -0.00601
F29 0.00530 0.00591 0.00909
F30 0.00022 0.00267 0.01291
F31 -0.00454 -0.01996 0.01378
F32 0.00386 0.00666 -0.00262
F33 -0.00252 0.01324 -0.01252
F34 0.00617 -0.00523 -0.01078
F35 -0.00121 0.00262 -0.00759
F36 0.00087 -0.00099 -0.00596
F37 -0.00055 0.00612 -0.00861
F38 0.00098 0.00211 0.00445
F39 0.00212 -0.01514 0.01392
F40 0.00489 -0.00297 -0.00009
F41 0.00500 -0.00381 -0.01057
F42 -0.00232 -0.00093 -0.00583
F43 -0.00567 -0.00330 -0.00856
F44 0.00067 -0.00581 0.00474
F45 -0.00624 -0.00420 -0.00691
F46 0.00187 -0.00053 -0.00578
Zr1 -0.00217 -0.00131 0.02963
Zr2 0.00035 0.00299 0.03685
In1 -0.01470 0.05655 0.01869
In2 0.00026 0.00431 0.02944
In3 0.00280 0.00993 0.02049
In4 -0.00354 -0.02837 -0.00047
In5 -0.00179 -0.00328 0.02201
In6 -0.00043 -0.01267 0.02971
Ta1 -0.07522 -0.12465 -0.70479
Ta2 0.00192 -0.03658 0.05220
Ta3 0.00266 0.01356 -0.05600
Ta4 -0.00277 0.01937 0.02044

Ta1 moved by -0.00244 -0.00237 -0.01461
F1 -0.02178 0.05432 -0.05790
F2 0.02213 -0.02724 -0.09581
F3 0.00416 0.00793 0.01167
F4 -0.00121 -0.00097 0.00307
F5 -0.00153 0.00855 0.00659
F6 -0.12478 -0.05329 -0.09827
F7 -0.03288 0.09418 -0.08116
F8 -0.11922 -0.06487 -0.05684
F9 -0.00698 0.00997 0.01322
F10 -0.00091 0.00115 0.00530
F11 -0.00158 -0.00718 0.00884
F12 0.00476 0.00064 0.00625
F13 -0.00275 0.00259 0.00740
F14 -0.00053 -0.00245 0.00647
F15 0.00513 -0.00104 0.00535
F16 0.14918 -0.11827 -0.28967
F17 -0.00637 0.00323 0.01169
F18 -0.00439 0.00303 0.00919
F19 0.00021 -0.00419 0.00932
F20 0.00316 0.00321 0.00880
F21 0.01097 -0.01394 0.01925
F22 0.00321 0.00121 0.01113
F23 -0.00355 0.00271 0.01077
F24 0.00476 -0.00215 -0.00784
F25 -0.00544 0.01393 -0.01162
F26 0.00084 -0.00564 0.00171
F27 -0.00135 -0.00772 0.01644
F28 -0.00161 -0.00485 0.00619
F29 -0.00764 -0.00393 -0.01021
F30 0.00024 -0.00550 -0.02002
F31 0.00370 0.01599 -0.01695
F32 -0.00567 -0.00481 0.01095
F33 0.00027 -0.00992 0.01078
F34 -0.00164 0.00178 0.00459
F35 0.00214 -0.00366 0.00835
F36 -0.00169 0.00030 0.00539
F37 -0.00003 -0.00459 0.00702
F38 0.00810 0.00111 -0.00889
F39 -0.00090 0.01496 -0.01098
F40 0.01226 0.00955 0.00800
F41 -0.00396 0.00243 0.00932
F42 0.00411 0.00290 0.00714
F43 0.00439 0.00327 0.01083
F44 -0.00057 -0.00083 0.00266
F45 0.00169 0.00258 0.00516
F46 -0.00218 -0.00003 0.00999
Zr1 0.00165 0.00127 -0.03261
Zr2 -0.00151 -0.00112 -0.03442
In1 0.01326 -0.05393 -0.02158
In2 0.00416 -0.00202 -0.02907
In3 -0.00180 -0.00793 -0.02452
In4 0.00614 0.02648 -0.00113
In5 0.00103 0.00213 -0.02194
In6 0.00177 0.01050 -0.02656
Ta1 0.10793 0.12384 0.69628
Ta2 -0.00787 0.02805 -0.05101
Ta3 -0.00426 -0.01811 0.05880
Ta4 -0.00481 -0.02361 -0.02491

Ta2 moved by 0.01500 0.00000 -0.00001
F1 0.00117 -0.00482 0.00343
F2 -0.00142 0.00018 0.00281
F3 -0.00013 0.00037 0.00081
F4 -0.00088 -0.00008 0.00081
F5 -0.00019 0.00021 -0.00095
F6 0.00513 0.00148 0.00401
F7 -0.00807 0.01183 -0.01258
F8 -0.01615 -0.00808 -0.00494
F9 -0.00658 0.00448 0.00816
F10 -0.00643 0.00249 -0.00066
F11 -0.00037 -0.00079 -0.00050
F12 0.00097 0.00028 0.00040
F13 -0.00108 0.00123 -0.00011
F14 -0.00405 -0.00276 0.00505
F15 0.26143 0.15774 0.06310
F16 -0.00433 -0.00212 -0.00035
F17 0.02095 -0.01183 -0.03151
F18 0.00020 -0.00013 0.00012
F19 0.00177 0.00008 -0.00047
F20 -0.00010 -0.00016 0.00018
F21 0.06433 -0.09969 0.06219
F22 0.08738 0.04895 0.02812
F23 0.00388 -0.00465 -0.00545
F24 -0.00054 0.00027 0.00035
F25 -0.00146 0.00421 -0.00175
F26 -0.00052 -0.00174 -0.00181
F27 -0.00059 0.00075 -0.00012
F28 0.00086 0.00082 -0.00017
F29 -0.00121 0.00093 -0.00080
F30 0.00298 -0.00074 -0.00522
F31 0.00059 -0.00049 -0.00076
F32 0.13560 -0.06525 -0.16987
F33 0.02807 -0.01502 0.00912
F34 -0.00066 0.00152 -0.00087
F35 -0.00404 0.00412 -0.01015
F36 0.00008 -0.00072 0.00060
F37 0.00025 0.00030 -0.00081
F38 0.00503 0.00147 -0.00268
F39 0.00102 0.00028 0.00135
F40 0.00714 0.00163 0.00420
F41 0.00083 -0.00090 -0.00089
F42 -0.00149 0.00115 -0.00135
F43 -0.00081 -0.00012 0.00089
F44 -0.00294 -0.00356 0.00408
F45 -0.00169 -0.00148 0.00049
F46 0.00163 -0.00521 0.00820
Zr1 0.00816 0.00046 -0.00128
Zr2 -0.00422 0.00072 0.00321
In1 -0.00138 0.00191 -0.00185
In2 0.05713 0.00353 0.01700
In3 0.00012 0.00102 -0.00174
In4 0.00138 -0.00123 -0.00014
In5 -0.01321 -0.00705 0.00624
In6 0.00067 -0.00111 0.00231
Ta1 0.02432 -0.00180 0.00130
Ta2 -0.64179 -0.00610 0.02494
Ta3 -0.00337 -0.00449 0.00371
Ta4 0.00661 -0.00226 -0.00744

Ta2 moved by -0.01500 0.00000 0.00001
F1 0.00208 -0.00606 0.00463
F2 -0.00160 0.00030 0.00411
F3 -0.00001 0.00045 0.00118
F4 -0.00096 -0.00040 0.00127
F5 -0.00006 0.00014 -0.00102
F6 0.00779 0.00273 0.00377
F7 0.00097 0.00482 -0.00142
F8 -0.01314 -0.00766 -0.00015
F9 -0.00263 0.00054 0.00495
F10 0.00524 0.00129 -0.00198
F11 -0.00039 -0.00093 0.00017
F12 -0.00070 -0.00363 -0.00375
F13 -0.00111 0.00181 0.00193
F14 0.00289 0.00290 -0.00518
F15 -0.26998 -0.16573 -0.06549
F16 0.00631 -0.00030 -0.00969
F17 -0.02094 0.01248 0.02930
F18 -0.00020 -0.00013 0.00203
F19 0.00113 -0.00067 -0.00026
F20 -0.00003 0.00044 -0.00030
F21 -0.05974 0.10050 -0.05920
F22 -0.08204 -0.04458 -0.02414
F23 -0.00530 0.00475 0.00666
F24 -0.00049 -0.00025 0.00060
F25 -0.00123 0.00367 -0.00115
F26 -0.00032 -0.00161 -0.00132
F27 -0.00067 0.00076 0.00009
F28 0.00065 0.00096 0.00037
F29 -0.00112 0.00102 -0.00025
F30 -0.00255 -0.00211 -0.00196
F31 -0.00148 -0.00353 -0.00236
F32 -0.13469 0.06379 0.16981
F33 -0.03095 0.01889 -0.01150
F34 0.00522 -0.00497 -0.00536
F35 0.00494 -0.00520 0.01084
F36 -0.00092 0.00004 -0.00119
F37 -0.00084 0.00125 -0.00080
F38 0.00403 0.00178 -0.00176
F39 0.00023 -0.00049 0.00169
F40 0.01002 0.00498 0.00371
F41 0.00021 -0.00048 -0.00038
F42 0.00330 0.00083 0.00265
F43 -0.00048 0.00009 0.00137
F44 0.00304 -0.00298 0.00328
F45 -0.00290 -0.00015 -0.00227
F46 -0.00200 0.00472 -0.00408
Zr1 -0.00867 -0.00048 -0.00162
Zr2 0.00305 0.00114 -0.00072
In1 -0.00002 0.00121 -0.00116
In2 -0.05254 -0.00101 -0.01627
In3 0.00087 0.00108 -0.00229
In4 0.00115 -0.00077 -0.00178
In5 0.01247 0.00596 -0.00621
In6 0.00067 -0.00119 0.00088
Ta1 -0.00638 0.00501 -0.00466
Ta2 0.64311 0.00719 -0.01575
Ta3 0.00185 -0.00001 -0.00100
Ta4 -0.01415 -0.00216 0.00310

Ta2 moved by 0.00078 0.01498 -0.00002
F1 0.00228 -0.00879 0.00740
F2 -0.00386 0.00408 0.00739
F3 -0.00010 0.00122 0.00055
F4 -0.00095 -0.00031 0.00103
F5 0.00008 0.00088 -0.00149
F6 0.00978 0.00567 0.00716
F7 -0.00476 0.02095 -0.01067
F8 -0.00947 -0.00615 0.00452
F9 0.00138 -0.00953 0.00076
F10 0.00179 -0.02362 0.00517
F11 -0.00060 -0.00287 0.00271
F12 -0.00319 -0.00519 -0.00738
F13 -0.00023 0.00224 -0.00256
F14 0.00122 0.01047 -0.00661
F15 0.18821 0.15051 0.04676
F16 -0.00301 0.00439 0.00884
F17 -0.02279 0.04353 0.04021
F18 -0.00184 0.00233 0.00238
F19 0.00159 0.00160 -0.00249
F20 0.00099 0.00206 0.00122
F21 -0.09754 0.27190 -0.14842
F22 0.05756 0.05591 0.02122
F23 0.00145 -0.00721 -0.01188
F24 0.00155 -0.00167 -0.00157
F25 0.00072 -0.00275 -0.00060
F26 -0.00034 -0.00247 -0.00124
F27 -0.00062 0.00069 0.00039
F28 0.00065 0.00013 0.00043
F29 -0.00293 -0.00265 -0.00238
F30 -0.00012 -0.00908 -0.02036
F31 -0.00015 0.00088 -0.00565
F32 -0.05605 0.05667 0.08185
F33 -0.03747 0.08933 -0.03960
F34 0.01151 -0.01835 -0.01004
F35 0.00297 0.01808 -0.00573
F36 -0.00272 0.00094 0.00575
F37 -0.00023 -0.01027 0.00422
F38 0.00377 0.00010 -0.00423
F39 -0.00010 0.00198 -0.00094
F40 -0.00137 -0.01051 0.00138
F41 0.00172 -0.00315 -0.00205
F42 0.00648 0.00249 0.00966
F43 -0.00214 -0.00240 -0.00033
F44 0.00329 -0.02837 0.00870
F45 -0.01267 -0.01672 -0.00686
F46 -0.01063 0.00463 0.01923
Zr1 0.00239 -0.02118 -0.01710
Zr2 -0.00122 0.01420 0.01482
In1 -0.00025 -0.00482 -0.00015
In2 0.00252 0.00218 0.05020
In3 0.00050 -0.00288 -0.00105
In4 0.00160 0.00408 -0.00163
In5 0.01004 0.04919 -0.04857
In6 0.00065 0.00274 0.00072
Ta1 0.00306 -0.02409 -0.02934
Ta2 -0.03668 -0.70080 0.00686
Ta3 -0.00090 0.01219 0.02390
Ta4 -0.00481 0.08758 0.00547

Ta2 moved by -0.00078 -0.01498 0.00002
F1 0.00097 -0.00202 0.00062
F2 0.00087 -0.00361 -0.00052
F3 -0.00003 -0.00040 0.00144
F4 -0.00089 -0.00019 0.00106
F5 -0.00033 -0.00054 -0.00048
F6 0.00312 -0.00146 0.00060
F7 -0.00236 -0.00423 -0.00349
F8 -0.01973 -0.00953 -0.00957
F9 -0.01053 0.01450 0.01233
F10 -0.00293 0.02743 -0.00787
F11 -0.00017 0.00113 -0.00303
F12 0.00345 0.00185 0.00399
F13 -0.00197 0.00083 0.00438
F14 -0.00237 -0.01031 0.00650
F15 -0.18732 -0.14620 -0.04602
F16 0.00497 -0.00669 -0.01892
F17 0.02305 -0.04466 -0.04406
F18 0.00184 -0.00258 -0.00021
F19 0.00131 -0.00218 0.00175
F20 -0.00112 -0.00178 -0.00134
F21 0.09238 -0.25636 0.13997
F22 -0.05772 -0.05649 -0.02050
F23 -0.00290 0.00735 0.01305
F24 -0.00261 0.00170 0.00255
F25 -0.00341 0.01062 -0.00225
F26 -0.00049 -0.00088 -0.00189
F27 -0.00063 0.00082 -0.00043
F28 0.00086 0.00166 -0.00024
F29 0.00062 0.00462 0.00136
F30 0.00056 0.00631 0.01345
F31 -0.00077 -0.00497 0.00256
F32 0.05382 -0.05330 -0.07331
F33 0.03852 -0.09386 0.04437
F34 -0.00693 0.01485 0.00374
F35 -0.00206 -0.01922 0.00654
F36 0.00191 -0.00165 -0.00633
F37 -0.00035 0.01184 -0.00587
F38 0.00531 0.00313 -0.00019
F39 0.00136 -0.00224 0.00400
F40 0.01841 0.01703 0.00651
F41 -0.00067 0.00177 0.00077
F42 -0.00467 -0.00056 -0.00835
F43 0.00083 0.00236 0.00256
F44 -0.00322 0.02190 -0.00133
F45 0.00810 0.01511 0.00501
F46 0.01033 -0.00521 -0.01514
Zr1 -0.00292 0.02125 0.01413
Zr2 0.00007 -0.01238 -0.01224
In1 -0.00115 0.00798 -0.00282
In2 0.00185 -0.00024 -0.04992
In3 0.00049 0.00497 -0.00298
In4 0.00093 -0.00612 -0.00030
In5 -0.01077 -0.05038 0.04908
In6 0.00069 -0.00503 0.00249
Ta1 0.01478 0.02694 0.02627
Ta2 0.04300 0.68593 -0.00028
Ta3 -0.00063 -0.01662 -0.02149
Ta4 -0.00272 -0.09200 -0.00969

Ta2 moved by 0.00244 0.00237 0.01461
F1 0.00027 0.00627 -0.00727
F2 0.00399 -0.00364 -0.00919
F3 -0.00366 -0.00196 -0.00889
F4 -0.00057 0.00373 -0.00747
F5 0.00333 -0.00258 -0.01068
F6 0.00128 -0.00025 -0.00633
F7 -0.00864 0.01974 -0.02048
F8 -0.01607 -0.00477 -0.00740
F9 -0.01105 0.00720 0.01954
F10 -0.00035 -0.02309 0.01838
F11 0.00108 0.00626 -0.01022
F12 -0.00449 -0.00821 -0.00889
F13 0.00214 -0.00213 -0.00633
F14 0.00101 0.00705 -0.01336
F15 0.12802 0.08370 0.06509
F16 0.00462 0.00369 -0.01135
F17 -0.04234 0.04583 0.10648
F18 0.00502 -0.00262 -0.00939
F19 0.00230 0.00335 -0.00949
F20 -0.00406 -0.00229 -0.01139
F21 0.05300 -0.11444 0.10542
F22 0.09987 0.06022 0.07495
F23 0.00059 -0.00942 -0.00911
F24 0.00381 -0.00301 -0.00629
F25 -0.00021 0.00157 -0.00178
F26 -0.00354 -0.00353 -0.00939
F27 -0.00029 0.00522 -0.00918
F28 0.00357 -0.00044 -0.00762
F29 -0.00385 -0.00178 -0.00640
F30 -0.00065 -0.01102 -0.01423
F31 -0.00189 -0.00558 -0.00829
F32 -0.15591 0.09053 0.25365
F33 0.02645 -0.05066 0.05675
F34 -0.00578 0.00508 0.00987
F35 -0.00618 0.00837 -0.01532
F36 -0.00075 0.00147 -0.00436
F37 -0.00033 0.00018 -0.00152
F38 0.00410 -0.00055 -0.00402
F39 -0.00100 0.00139 -0.00611
F40 0.01217 0.00423 0.01124
F41 0.00449 -0.00453 -0.00900
F42 0.00034 0.00465 -0.00179
F43 -0.00510 -0.00398 -0.00696
F44 0.00092 -0.01791 0.01494
F45 0.00493 0.00383 0.01098
F46 0.00224 0.00815 0.00012
Zr1 -0.00080 -0.01808 0.03550
Zr2 -0.00071 0.01419 0.03119
In1 -0.00241 0.00506 0.02851
In2 -0.00791 0.03892 0.03881
In3 0.00275 0.00258 0.02670
In4 0.00080 -0.00325 0.02171
In5 -0.00463 -0.03201 0.00155
In6 -0.00009 -0.00303 0.02708
Ta1 0.01458 -0.02640 0.04921
Ta2 -0.09311 -0.11396 -0.69013
Ta3 0.00077 0.01626 0.02745
Ta4 -0.00206 0.01639 -0.06549

Ta2 moved by -0.00244 -0.00237 -0.01461
F1 0.00299 -0.01715 0.01531
F2 -0.00698 0.00411 0.01608
F3 0.00353 0.00277 0.01086
F4 -0.00127 -0.00421 0.00954
F5 -0.00357 0.00292 0.00870
F6 0.01161 0.00444 0.01410
F7 0.00170 -0.00316 0.00650
F8 -0.01316 -0.01099 0.00232
F9 0.00186 -0.00218 -0.00647
F10 -0.00086 0.02673 -0.02084
F11 -0.00185 -0.00796 0.00987
F12 0.00476 0.00484 0.00554
F13 -0.00431 0.00513 0.00813
F14 -0.00213 -0.00686 0.01316
F15 -0.12114 -0.07928 -0.06076
F16 -0.00260 -0.00615 0.00112
F17 0.03770 -0.04226 -0.10434
F18 -0.00502 0.00238 0.01152
F19 0.00059 -0.00395 0.00875
F20 0.00392 0.00257 0.01125
F21 -0.05061 0.11802 -0.10130
F22 -0.09810 -0.05883 -0.07544
F23 -0.00201 0.00942 0.01028
F24 -0.00484 0.00305 0.00723
F25 -0.00250 0.00635 -0.00114
F26 0.00269 0.00017 0.00626
F27 -0.00096 -0.00371 0.00914
F28 -0.00206 0.00222 0.00781
F29 0.00151 0.00372 0.00534
F30 0.00110 0.00827 0.00708
F31 0.00100 0.00161 0.00520
F32 0.16677 -0.09433 -0.25772
F33 -0.02810 0.05191 -0.05852
F34 0.01030 -0.00853 -0.01602
F35 0.00692 -0.00935 0.01592
F36 -0.00009 -0.00213 0.00382
F37 -0.00025 0.00130 -0.00004
F38 0.00499 0.00379 -0.00044
F39 0.00226 -0.00160 0.00913
F40 0.00498 0.00238 -0.00333
F41 -0.00344 0.00314 0.00772
F42 0.00147 -0.00263 0.00312
F43 0.00380 0.00393 0.00921
F44 -0.00083 0.01127 -0.00759
F45 -0.00948 -0.00546 -0.01270
F46 -0.00257 -0.00861 0.00421
Zr1 0.00034 0.01784 -0.03840
Zr2 -0.00048 -0.01218 -0.02866
In1 0.00099 -0.00193 -0.03150
In2 0.01246 -0.03629 -0.03835
In3 -0.00176 -0.00049 -0.03067
In4 0.00173 0.00125 -0.02357
In5 0.00383 0.03076 -0.00174
In6 0.00143 0.00074 -0.02385
Ta1 0.00317 0.02979 -0.05234
Ta2 0.07836 0.10491 0.69526
Ta3 -0.00233 -0.02087 -0.02469
Ta4 -0.00548 -0.02065 0.06097

Ta3 moved by 0.01500 0.00000 -0.00001
F1 -0.00248 -0.00113 0.00272
F2 -0.00166 0.00268 0.00434
F3 -0.00115 0.00160 -0.00352
F4 -0.00600 -0.00132 0.00085
F5 -0.00269 -0.00128 0.00279
F6 0.00186 -0.00208 0.00247
F7 -0.00541 0.01667 -0.00846
F8 -0.01468 -0.00831 -0.00234
F9 -0.00650 0.00154 0.01103
F10 -0.00093 0.00096 -0.00051
F11 -0.00022 -0.00134 0.00059
F12 0.00024 -0.00166 -0.00154
F13 -0.00116 0.00161 0.00080
F14 -0.00060 -0.00004 0.00004
F15 0.00636 0.00398 0.00199
F16 -0.00055 0.00016 -0.00433
F17 0.00055 -0.00032 -0.00244
F18 0.00015 -0.00039 0.00088
F19 0.00124 -0.00031 -0.00027
F20 0.00001 0.00002 0.00055
F21 0.00187 -0.00004 0.00179
F22 -0.00169 -0.00077 -0.00059
F23 -0.00078 0.00003 0.00071
F24 0.02935 0.00519 -0.01888
F25 0.09044 -0.11473 0.05300
F26 0.00406 0.00368 0.00340
F27 -0.00005 0.00114 0.00032
F28 0.00069 -0.00036 -0.00181
F29 0.02092 0.01594 0.00120
F30 0.03453 0.00684 0.02123
F31 0.06857 0.04964 0.00448
F32 -0.00032 0.00022 0.00223
F33 -0.00109 0.00189 -0.00107
F34 0.00149 -0.00159 -0.00218
F35 0.00050 -0.00057 0.00043
F36 -0.00049 -0.00032 -0.00008
F37 -0.00030 0.00065 -0.00056
F38 0.30106 -0.00375 -0.07303
F39 0.04199 0.00343 0.01477
F40 0.00562 0.00246 0.00150
F41 0.00012 -0.00025 -0.00005
F42 0.00103 0.00111 0.00089
F43 -0.00048 0.00017 0.00128
F44 -0.00203 -0.00525 0.00625
F45 -0.00201 -0.00067 -0.00044
F46 -0.00018 -0.00019 0.00232
Zr1 -0.00048 0.00032 -0.00246
Zr2 -0.00039 0.00051 0.00072
In1 -0.02344 -0.00088 -0.01715
In2 0.00227 0.00150 0.00000
In3 0.00480 0.00209 -0.00135
In4 0.05338 -0.01179 0.00240
In5 -0.00043 -0.00103 -0.00060
In6 -0.00147 -0.00256 0.00031
Ta1 0.01924 -0.00790 0.00179
Ta2 -0.00563 -0.00414 0.00257
Ta3 -0.61228 0.04681 -0.00141
Ta4 0.00521 0.00215 -0.00757

Ta3 moved by -0.01500 0.00000 0.00001
F1 0.00574 -0.00967 0.00531
F2 -0.00140 -0.00217 0.00257
F3 0.00100 -0.00080 0.00550
F4 0.00420 0.00085 0.00123
F5 0.00252 0.00157 -0.00476
F6 0.01114 0.00640 0.00534
F7 -0.00169 -0.00011 -0.00564
F8 -0.01458 -0.00742 -0.00273
F9 -0.00269 0.00350 0.00197
F10 -0.00026 0.00279 -0.00208
F11 -0.00056 -0.00040 -0.00091
F12 0.00003 -0.00170 -0.00183
F13 -0.00103 0.00143 0.00103
F14 -0.00056 0.00021 -0.00019
F15 0.00397 0.00269 0.00128
F16 0.00258 -0.00258 -0.00583
F17 0.00013 -0.00005 -0.00200
F18 -0.00016 0.00014 0.00130
F19 0.00165 -0.00029 -0.00045
F20 -0.00013 0.00026 -0.00064
F21 0.00134 -0.00001 0.00197
F22 -0.00158 -0.00066 -0.00028
F23 -0.00063 0.00005 0.00051
F24 -0.02571 -0.00644 0.01567
F25 -0.09253 0.11783 -0.05345
F26 -0.00490 -0.00701 -0.00651
F27 -0.00120 0.00039 -0.00036
F28 0.00080 0.00216 0.00202
F29 -0.02334 -0.01464 -0.00252
F30 -0.03458 -0.01039 -0.03001
F31 -0.06802 -0.04978 -0.00824
F32 -0.00147 0.00161 0.00605
F33 -0.00115 0.00139 -0.00064
F34 0.00307 -0.00186 -0.00405
F35 0.00044 -0.00048 0.00033
F36 -0.00035 -0.00036 -0.00049
F37 -0.00029 0.00088 -0.00104
F38 -0.32203 0.00742 0.07699
F39 -0.04088 -0.00362 -0.01176
F40 0.01159 0.00416 0.00644
F41 0.00092 -0.00112 -0.00121
F42 0.00076 0.00086 0.00042
F43 -0.00081 -0.00020 0.00098
F44 0.00216 -0.00133 0.00105
F45 -0.00257 -0.00096 -0.00133
F46 -0.00013 -0.00038 0.00190
Zr1 -0.00003 -0.00035 -0.00057
Zr2 -0.00077 0.00136 0.00173
In1 0.02208 0.00404 0.01438
In2 0.00216 0.00079 0.00035
In3 -0.00381 0.00003 -0.00275
In4 -0.05089 0.00940 -0.00483
In5 -0.00033 -0.00010 0.00066
In6 0.00281 0.00023 0.00285
Ta1 -0.00146 0.01104 -0.00502
Ta2 -0.00041 -0.00411 -0.00145
Ta3 0.63469 -0.04794 0.00038
Ta4 -0.01288 -0.00656 0.00334

Ta3 moved by 0.00078 0.01498 -0.00002
F1 0.00343 -0.03494 0.01368
F2 0.00622 -0.01454 -0.00136
F3 0.00345 0.00061 0.01048
F4 0.00029 0.01573 -0.00982
F5 -0.00765 0.00508 0.01272
F6 -0.00611 -0.01584 -0.00268
F7 0.00371 -0.01644 -0.00340
F8 -0.02438 -0.02185 -0.00272
F9 -0.01002 0.00513 0.01782
F10 -0.00037 -0.00140 0.00191
F11 0.00000 0.00169 -0.00360
F12 0.00019 -0.00221 -0.00124
F13 -0.00087 0.00069 0.00192
F14 -0.00028 0.00071 -0.00026
F15 0.00397 0.00137 -0.00094
F16 0.00462 -0.01000 -0.00964
F17 0.00230 -0.00254 -0.00539
F18 -0.00041 0.00155 0.00145
F19 0.00134 -0.00306 0.00325
F20 0.00038 0.00262 0.00120
F21 0.00283 -0.00495 0.00287
F22 -0.00384 -0.00313 -0.00286
F23 -0.00071 -0.00067 0.00107
F24 -0.01481 0.03506 0.00855
F25 -0.11050 0.25534 -0.09757
F26 -0.00094 -0.00608 -0.00920
F27 -0.00090 -0.01052 0.00604
F28 0.00412 -0.00717 -0.00892
F29 -0.00006 0.05913 0.00624
F30 0.01321 0.07522 0.10033
F31 0.07144 0.14162 -0.00169
F32 0.00245 -0.00352 -0.00507
F33 -0.00141 0.00402 -0.00387
F34 -0.00019 0.00114 0.00057
F35 0.00022 -0.00008 -0.00029
F36 -0.00062 0.00029 -0.00077
F37 -0.00025 -0.00012 -0.00007
F38 0.02658 0.04665 -0.00756
F39 -0.01122 0.04912 -0.01587
F40 0.01251 0.00456 0.00978
F41 0.00107 -0.00278 -0.00185
F42 0.00099 0.00176 0.00052
F43 -0.00136 -0.00177 -0.00006
F44 -0.00100 0.00455 0.00228
F45 0.00034 0.00209 0.00183
F46 -0.00010 0.00051 0.00148
Zr1 -0.00057 -0.00489 0.00016
Zr2 -0.00025 0.00645 -0.00104
In1 0.00215 0.05433 -0.06113
In2 0.00220 0.00441 0.00038
In3 -0.00060 -0.01313 -0.01350
In4 0.02244 0.00408 0.04332
In5 -0.00032 -0.00483 0.00045
In6 -0.00122 0.01138 0.01021
Ta1 0.01172 0.08876 0.00019
Ta2 -0.00543 0.01035 0.01782
Ta3 0.00665 -0.69152 0.01907
Ta4 -0.00442 -0.01802 -0.02522

Ta3 moved by -0.00078 -0.01498 0.00002
F1 -0.00022 0.02404 -0.00552
F2 -0.00927 0.01510 0.00837
F3 -0.00358 0.00027 -0.00856
F4 -0.00212 -0.01627 0.01189
F5 0.00737 -0.00467 -0.01463
F6 0.01901 0.02006 0.01053
F7 -0.01069 0.03299 -0.01074
F8 -0.00473 0.00626 -0.00235
F9 0.00089 -0.00020 -0.00484
F10 -0.00083 0.00509 -0.00447
F11 -0.00078 -0.00345 0.00329
F12 0.00007 -0.00114 -0.00213
F13 -0.00132 0.00236 -0.00010
F14 -0.00088 -0.00054 0.00010
F15 0.00640 0.00535 0.00419
F16 -0.00263 0.00762 -0.00053
F17 -0.00160 0.00216 0.00091
F18 0.00041 -0.00181 0.00071
F19 0.00155 0.00249 -0.00398
F20 -0.00052 -0.00235 -0.00132
F21 0.00038 0.00494 0.00084
F22 0.00055 0.00168 0.00195
F23 -0.00069 0.00075 0.00015
F24 0.01321 -0.03463 -0.00692
F25 0.11841 -0.26295 0.10364
F26 0.00008 0.00271 0.00613
F27 -0.00035 0.01204 -0.00603
F28 -0.00261 0.00891 0.00915
F29 -0.00463 -0.06151 -0.01053
F30 -0.01282 -0.07880 -0.10502
F31 -0.06489 -0.13332 -0.00337
F32 -0.00421 0.00531 0.01320
F33 -0.00084 -0.00068 0.00212
F34 0.00473 -0.00461 -0.00678
F35 0.00071 -0.00097 0.00103
F36 -0.00021 -0.00098 0.00020
F37 -0.00033 0.00164 -0.00152
F38 -0.01621 -0.04303 0.00287
F39 0.01139 -0.04756 0.01645
F40 0.00459 0.00199 -0.00192
F41 -0.00004 0.00142 0.00060
F42 0.00081 0.00021 0.00078
F43 0.00008 0.00174 0.00233
F44 0.00111 -0.01130 0.00521
F45 -0.00491 -0.00372 -0.00358
F46 -0.00020 -0.00107 0.00274
Zr1 0.00006 0.00487 -0.00314
Zr2 -0.00091 -0.00460 0.00349
In1 -0.00376 -0.05121 0.05726
In2 0.00222 -0.00211 0.00001
In3 0.00162 0.01520 0.00953
In4 -0.02016 -0.00573 -0.04553
In5 -0.00044 0.00367 -0.00040
In6 0.00257 -0.01366 -0.00714
Ta1 0.00604 -0.08569 -0.00348
Ta2 -0.00069 -0.01869 -0.01643
Ta3 -0.02305 0.69230 -0.01951
Ta4 -0.00314 0.01408 0.02078

Ta3 moved by 0.00244 0.00237 0.01461
F1 -0.00036 -0.02757 0.02297
F2 -0.00864 0.00941 0.01733
F3 -0.00273 0.00369 -0.00875
F4 -0.00255 0.00581 -0.01413
F5 -0.00071 0.00631 -0.00315
F6 0.01019 0.00247 0.01248
F7 0.00106 -0.00620 0.00412
F8 -0.01354 -0.00925 0.00350
F9 -0.00076 0.00640 0.00204
F10 -0.00088 0.01199 -0.01198
F11 0.00075 0.00343 -0.00982
F12 -0.00368 -0.00286 -0.00855
F13 -0.00020 0.00178 -0.00472
F14 -0.00065 0.00280 -0.00625
F15 0.00186 -0.00352 -0.00268
F16 -0.00400 0.00179 0.00718
F17 0.00454 -0.00368 -0.01091
F18 0.00539 -0.00296 -0.00886
F19 0.00236 0.00540 -0.00900
F20 -0.00403 -0.00214 -0.01149
F21 0.00277 -0.00271 0.00322
F22 -0.00585 -0.00385 -0.00691
F23 0.00159 -0.00102 -0.00787
F24 -0.02954 0.00816 0.06600
F25 0.04347 -0.06402 0.07516
F26 -0.00335 -0.01057 -0.01070
F27 -0.00002 0.00094 -0.00025
F28 0.00350 -0.00664 -0.00744
F29 0.00604 0.03019 0.04367
F30 0.03903 0.11987 0.36850
F31 0.01726 0.00134 0.05039
F32 0.00081 -0.00720 -0.00254
F33 -0.00100 0.00254 -0.00818
F34 0.00765 -0.00485 -0.01439
F35 -0.00102 0.00171 -0.00659
F36 0.00153 -0.00204 -0.00699
F37 -0.00058 0.00649 -0.00921
F38 -0.00898 0.01040 0.04798
F39 0.04033 -0.00377 0.08347
F40 0.00661 0.00652 0.00035
F41 0.00411 -0.00427 -0.00833
F42 -0.00324 -0.00253 -0.00715
F43 -0.00453 -0.00314 -0.00634
F44 -0.00359 0.00911 -0.00794
F45 -0.00681 -0.00317 -0.01114
F46 0.00228 -0.00219 -0.00682
Zr1 -0.00269 0.00216 0.03386
Zr2 0.00049 -0.00086 0.03170
In1 -0.02019 -0.04359 -0.01405
In2 0.00025 -0.00068 0.02273
In3 0.00521 -0.00778 0.02710
In4 0.01835 0.04028 0.01895
In5 -0.00125 0.00277 0.02825
In6 -0.00025 0.00723 0.02325
Ta1 0.00921 0.02113 -0.05924
Ta2 -0.00149 0.02046 0.02579
Ta3 -0.09765 -0.09087 -0.74750
Ta4 -0.00189 -0.02866 0.03985

Ta3 moved by -0.00244 -0.00237 -0.01461
F1 0.00363 0.01662 -0.01492
F2 0.00559 -0.00890 -0.01043
F3 0.00258 -0.00292 0.01065
F4 0.00081 -0.00623 0.01618
F5 0.00056 -0.00604 0.00105
F6 0.00279 0.00185 -0.00466
F7 -0.00810 0.02279 -0.01809
F8 -0.01569 -0.00650 -0.00853
F9 -0.00842 -0.00130 0.01114
F10 -0.00032 -0.00820 0.00935
F11 -0.00152 -0.00511 0.00944
F12 0.00393 -0.00050 0.00514
F13 -0.00198 0.00125 0.00651
F14 -0.00051 -0.00263 0.00607
F15 0.00845 0.01007 0.00589
F16 0.00597 -0.00420 -0.01720
F17 -0.00383 0.00327 0.00641
F18 -0.00537 0.00269 0.01099
F19 0.00054 -0.00598 0.00823
F20 0.00387 0.00240 0.01134
F21 0.00048 0.00258 0.00061
F22 0.00254 0.00237 0.00599
F23 -0.00298 0.00110 0.00904
F24 0.03201 -0.00905 -0.06774
F25 -0.04560 0.07040 -0.07860
F26 0.00244 0.00724 0.00753
F27 -0.00123 0.00060 0.00015
F28 -0.00197 0.00840 0.00755
F29 -0.01078 -0.03272 -0.04790
F30 -0.03563 -0.11077 -0.34459
F31 -0.01852 -0.00594 -0.05353
F32 -0.00261 0.00885 0.01074
F33 -0.00124 0.00071 0.00641
F34 -0.00310 0.00141 0.00814
F35 0.00194 -0.00277 0.00731
F36 -0.00234 0.00134 0.00639
F37 -0.00001 -0.00492 0.00755
F38 0.01982 -0.00729 -0.05292
F39 -0.04194 0.00731 -0.08604
F40 0.01054 0.00015 0.00759
F41 -0.00304 0.00288 0.00702
F42 0.00501 0.00449 0.00841
F43 0.00321 0.00308 0.00854
F44 0.00359 -0.01553 0.01519
F45 0.00225 0.00157 0.00932
F46 -0.00257 0.00162 0.01098
Zr1 0.00217 -0.00219 -0.03668
Zr2 -0.00165 0.00273 -0.02906
In1 0.01900 0.04697 0.01145
In2 0.00417 0.00298 -0.02226
In3 -0.00424 0.00995 -0.03103
In4 -0.01598 -0.04249 -0.02056
In5 0.00049 -0.00391 -0.02799
In6 0.00158 -0.00957 -0.01991
Ta1 0.00857 -0.01788 0.05570
Ta2 -0.00456 -0.02822 -0.02448
Ta3 0.09289 0.07816 0.73130
Ta4 -0.00565 0.02388 -0.04416

Ta4 moved by 0.01500 0.00000 -0.00001
F1 0.00194 -0.00495 0.00382
F2 -0.00106 0.00002 0.00295
F3 -0.00013 0.00038 0.00084
F4 -0.00091 -0.00023 0.00096
F5 -0.00005 0.00014 -0.00116
F6 0.00641 0.00210 0.00374
F7 -0.00322 0.00818 -0.00705
F8 -0.01311 -0.00603 -0.00152
F9 0.13779 -0.07468 -0.16054
F10 0.02040 -0.00885 0.00661
F11 -0.00015 -0.00076 0.00010
F12 -0.00059 -0.00151 -0.00353
F13 -0.00091 0.00141 0.00129
F14 -0.00037 0.00016 -0.00069
F15 0.00386 0.00191 0.00181
F16 0.00390 -0.00314 -0.00886
F17 -0.00125 0.00119 -0.00138
F18 0.00012 -0.00011 0.00105
F19 0.00142 -0.00015 -0.00072
F20 -0.00008 0.00011 -0.00015
F21 -0.00151 0.00352 0.00082
F22 -0.00203 -0.00247 0.00052
F23 -0.00115 -0.00169 0.00330
F24 -0.00009 0.00011 -0.00006
F25 -0.00534 0.00719 -0.00537
F26 -0.00045 -0.00172 -0.00163
F27 -0.00061 0.00085 -0.00016
F28 0.00076 0.00089 0.00007
F29 -0.00192 0.00060 -0.00053
F30 -0.00251 -0.00144 -0.00380
F31 -0.00027 -0.00184 -0.00176
F32 -0.00223 0.00159 0.00495
F33 -0.00513 0.00566 -0.00181
F34 0.03433 -0.01222 -0.04281
F35 0.00114 -0.00063 0.00046
F36 -0.00054 -0.00060 -0.00137
F37 -0.00668 0.00286 -0.00415
F38 0.00273 -0.00022 -0.00047
F39 0.00031 -0.00008 0.00123
F40 0.28104 0.12964 0.10662
F41 0.00056 -0.00069 -0.00087
F42 0.00430 0.00611 0.00664
F43 -0.00095 -0.00018 0.00101
F44 0.02982 -0.05391 0.02860
F45 0.06280 0.02348 0.03128
F46 0.00256 -0.00651 -0.00306
Zr1 -0.00466 -0.00195 0.00072
Zr2 0.00317 -0.00045 0.00127
In1 -0.00072 0.00150 -0.00098
In2 -0.00386 -0.00101 0.00183
In3 0.00062 0.00101 -0.00155
In4 0.00077 -0.00088 -0.00115
In5 0.05570 0.00045 0.00896
In6 0.00053 -0.00102 0.00174
Ta1 0.00311 0.00009 0.00062
Ta2 0.00736 -0.00572 0.00094
Ta3 0.00824 -0.00332 0.00187
Ta4 -0.61325 -0.00216 0.03053

Ta4 moved by -0.01500 0.00000 0.00001
F1 0.00131 -0.00591 0.00423
F2 -0.00195 0.00046 0.00395
F3 -0.00001 0.00044 0.00115
F4 -0.00093 -0.00026 0.00113
F5 -0.00019 0.00021 -0.00080
F6 0.00650 0.00210 0.00404
F7 -0.00388 0.00853 -0.00705
F8 -0.01612 -0.00970 -0.00354
F9 -0.14354 0.07553 0.16504
F10 -0.02222 0.01426 -0.01067
F11 -0.00062 -0.00097 -0.00043
F12 0.00086 -0.00185 0.00016
F13 -0.00128 0.00164 0.00051
F14 -0.00079 0.00002 0.00052
F15 0.00652 0.00477 0.00144
F16 -0.00192 0.00073 -0.00126
F17 0.00194 -0.00156 -0.00308
F18 -0.00012 -0.00014 0.00112
F19 0.00147 -0.00043 -0.00001
F20 -0.00005 0.00018 0.00004
F21 0.00474 -0.00353 0.00295
F22 -0.00127 0.00103 -0.00142
F23 -0.00030 0.00181 -0.00213
F24 -0.00095 -0.00008 0.00102
F25 0.00265 0.00065 0.00254
F26 -0.00039 -0.00164 -0.00150
F27 -0.00065 0.00066 0.00013
F28 0.00075 0.00089 0.00013
F29 -0.00040 0.00134 -0.00051
F30 0.00294 -0.00141 -0.00329
F31 -0.00063 -0.00218 -0.00133
F32 0.00042 0.00020 0.00329
F33 0.00289 -0.00233 0.00003
F34 -0.03125 0.01022 0.03988
F35 -0.00021 -0.00041 0.00028
F36 -0.00029 -0.00008 0.00080
F37 0.00608 -0.00139 0.00256
F38 0.00641 0.00346 -0.00401
F39 0.00095 -0.00014 0.00182
F40 -0.28448 -0.13543 -0.10853
F41 0.00049 -0.00069 -0.00041
F42 -0.00251 -0.00413 -0.00531
F43 -0.00035 0.00014 0.00123
F44 -0.02866 0.04451 -0.02017
F45 -0.06036 -0.02083 -0.02782
F46 -0.00290 0.00599 0.00729
Zr1 0.00415 0.00190 -0.00370
Zr2 -0.00435 0.00231 0.00130
In1 -0.00069 0.00163 -0.00203
In2 0.00831 0.00332 -0.00150
In3 0.00036 0.00107 -0.00247
In4 0.00176 -0.00113 -0.00076
In5 -0.05644 -0.00130 -0.00858
In6 0.00081 -0.00126 0.00146
Ta1 0.01475 0.00304 -0.00386
Ta2 -0.01342 -0.00254 0.00029
Ta3 -0.00986 -0.00113 0.00073
Ta4 0.61690 0.00944 -0.02489

Ta4 moved by 0.00078 0.01498 -0.00002
F1 0.00141 -0.00272 0.00094
F2 0.00057 -0.00282 0.00014
F3 0.00010 -0.00034 0.00177
F4 -0.00091 -0.00031 0.00131
F5 -0.00039 -0.00049 -0.00024
F6 0.00380 -0.00068 0.00118
F7 -0.00208 0.00142 -0.00550
F8 -0.01607 -0.00990 -0.00491
F9 -0.07685 0.07467 0.09974
F10 -0.02015 0.09891 -0.05123
F11 -0.00025 0.00093 -0.00273
F12 0.00883 0.00148 0.01266
F13 -0.00236 0.00037 0.00495
F14 -0.00131 -0.00864 0.00334
F15 -0.00717 -0.01377 0.00009
F16 0.00482 -0.00795 -0.01649
F17 0.00891 -0.01633 -0.00853
F18 0.00152 -0.00245 -0.00009
F19 0.00153 -0.00259 0.00226
F20 -0.00093 -0.00156 -0.00124
F21 0.00879 -0.02240 0.00708
F22 -0.01456 -0.01836 -0.00647
F23 -0.00883 0.00283 0.01509
F24 -0.00263 0.00195 0.00284
F25 -0.00328 0.01386 -0.00435
F26 -0.00041 -0.00081 -0.00164
F27 -0.00066 0.00071 -0.00010
F28 0.00077 0.00170 0.00004
F29 0.00040 0.00509 0.00161
F30 0.00252 0.00220 0.01350
F31 -0.00082 -0.00614 0.00218
F32 0.00393 -0.00832 -0.00042
F33 0.00346 -0.02350 0.00580
F34 -0.02391 0.03716 0.03130
F35 0.00051 -0.01017 0.00344
F36 0.00172 -0.00227 -0.00487
F37 0.00000 0.01771 -0.01310
F38 0.00014 0.00379 0.00311
F39 0.00088 -0.00246 0.00422
F40 0.15952 0.10975 0.06407
F41 -0.00072 0.00231 0.00101
F42 -0.00301 -0.00494 -0.00762
F43 0.00116 0.00305 0.00296
F44 -0.05023 0.33825 -0.15900
F45 0.04277 0.04443 0.02468
F46 0.00179 -0.00944 -0.00741
Zr1 -0.00183 0.01878 0.01013
Zr2 -0.00339 -0.01736 -0.01464
In1 -0.00093 0.00747 -0.00325
In2 0.01129 0.05063 -0.04177
In3 0.00048 0.00517 -0.00369
In4 0.00088 -0.00617 -0.00091
In5 0.00109 0.01787 0.04320
In6 0.00073 -0.00513 0.00162
Ta1 0.00617 0.01998 0.01782
Ta2 -0.00251 0.08569 0.00518
Ta3 0.00404 -0.01871 -0.02369
Ta4 -0.03833 -0.74142 -0.00540

Ta4 moved by -0.00078 -0.01498 0.00002
F1 0.00185 -0.00819 0.00714
F2 -0.00359 0.00331 0.00680
F3 -0.00023 0.00116 0.00022
F4 -0.00093 -0.00018 0.00077
F5 0.00015 0.00084 -0.00171
F6 0.00912 0.00489 0.00663
F7 -0.00500 0.01525 -0.00855
F8 -0.01319 -0.00585 -0.00013
F9 0.06817 -0.06789 -0.08748
F10 0.02073 -0.10464 0.05670
F11 -0.00051 -0.00265 0.00238
F12 -0.00852 -0.00482 -0.01596
F13 0.00018 0.00264 -0.00313
F14 0.00016 0.00879 -0.00351
F15 0.01738 0.02028 0.00314
F16 -0.00285 0.00557 0.00648
F17 -0.00813 0.01587 0.00393
F18 -0.00152 0.00219 0.00224
F19 0.00136 0.00198 -0.00297
F20 0.00079 0.00184 0.00112
F21 -0.00562 0.02243 -0.00329
F22 0.01126 0.01692 0.00546
F23 0.00739 -0.00275 -0.01391
F24 0.00160 -0.00191 -0.00189
F25 0.00055 -0.00591 0.00140
F26 -0.00043 -0.00254 -0.00149
F27 -0.00060 0.00079 0.00008
F28 0.00073 0.00009 0.00016
F29 -0.00274 -0.00315 -0.00267
F30 -0.00205 -0.00496 -0.02054
F31 -0.00006 0.00215 -0.00528
F32 -0.00568 0.01006 0.00865
F33 -0.00564 0.02680 -0.00765
F34 0.02836 -0.04136 -0.03736
F35 0.00040 0.00911 -0.00273
F36 -0.00255 0.00160 0.00428
F37 -0.00058 -0.01618 0.01155
F38 0.00892 -0.00050 -0.00754
F39 0.00038 0.00226 -0.00119
F40 -0.14765 -0.10285 -0.05841
F41 0.00175 -0.00368 -0.00226
F42 0.00481 0.00693 0.00891
F43 -0.00244 -0.00308 -0.00069
F44 0.04552 -0.32126 0.15174
F45 -0.04563 -0.04595 -0.02532
F46 -0.00213 0.00891 0.01154
Zr1 0.00131 -0.01882 -0.01299
Zr2 0.00221 0.01929 0.01706
In1 -0.00048 -0.00436 0.00021
In2 -0.00683 -0.04822 0.04237
In3 0.00051 -0.00307 -0.00034
In4 0.00165 0.00418 -0.00099
In5 -0.00188 -0.01935 -0.04302
In6 0.00061 0.00283 0.00155
Ta1 0.01172 -0.01677 -0.02126
Ta2 -0.00350 -0.09373 -0.00380
Ta3 -0.00558 0.01396 0.02637
Ta4 0.03693 0.72171 0.00921

Ta4 moved by 0.00244 0.00237 0.01461
F1 0.00155 -0.00394 -0.00270
F2 0.00201 -0.00328 -0.00445
F3 -0.00301 -0.00069 -0.00752
F4 -0.00056 0.00372 -0.00769
F5 0.00263 -0.00102 -0.00913
F6 0.00257 -0.00053 -0.00189
F7 -0.00287 0.00640 -0.00641
F8 -0.01733 -0.01240 -0.00514
F9 -0.15916 0.10124 0.23477
F10 0.01619 -0.06402 0.07398
F11 0.00041 0.00313 -0.00959
F12 -0.00324 0.00215 -0.00785
F13 -0.00168 0.00384 -0.00317
F14 -0.00111 -0.00012 -0.00139
F15 0.00778 0.00350 0.00822
F16 0.00382 -0.00926 -0.01312
F17 -0.00807 0.00651 0.01200
F18 0.00444 -0.00333 -0.00658
F19 0.00281 0.00593 -0.00997
F20 -0.00355 -0.00277 -0.00937
F21 0.00679 -0.01623 0.01491
F22 0.00598 0.00297 0.01218
F23 0.00102 0.00631 -0.00252
F24 0.00472 -0.00172 -0.00979
F25 -0.00828 0.01529 -0.01331
F26 -0.00386 -0.00481 -0.01013
F27 -0.00026 0.00471 -0.00789
F28 0.00390 -0.00182 -0.00828
F29 -0.00570 -0.00286 -0.01041
F30 -0.00014 0.00351 -0.00727
F31 0.00159 0.00480 -0.00701
F32 -0.00654 0.00292 0.01657
F33 -0.00011 -0.02267 0.01947
F34 -0.05247 0.03422 0.09977
F35 0.00107 -0.00285 0.00142
F36 0.00330 -0.00468 -0.00690
F37 -0.00086 0.01336 -0.01791
F38 0.01049 0.00487 -0.00913
F39 -0.00018 0.00578 -0.00896
F40 0.17237 0.08738 0.10285
F41 0.00479 -0.00369 -0.01040
F42 -0.00552 -0.01059 -0.01145
F43 -0.00522 -0.00260 -0.00859
F44 0.01916 -0.09867 0.08633
F45 0.09301 0.04886 0.08660
F46 0.00136 -0.01034 -0.00278
Zr1 -0.00185 0.01546 0.02567
Zr2 0.00288 -0.01431 0.03676
In1 -0.00279 -0.00164 0.02110
In2 -0.00038 -0.02346 -0.00167
In3 0.00273 -0.00013 0.02216
In4 0.00189 0.00217 0.02633
In5 -0.00430 0.05024 0.03240
In6 -0.00021 -0.00023 0.02903
Ta1 0.00908 0.02127 0.02153
Ta2 -0.00653 0.01751 -0.06231
Ta3 -0.00390 -0.02701 0.04403
Ta4 -0.08065 -0.12639 -0.70540

Ta4 moved by -0.00244 -0.00237 -0.01461
F1 0.00170 -0.00688 0.01073
F2 -0.00500 0.00376 0.01133
F3 0.00287 0.00150 0.00949
F4 -0.00128 -0.00421 0.00976
F5 -0.00286 0.00136 0.00716
F6 0.01033 0.00474 0.00965
F7 -0.00423 0.01033 -0.00772
F8 -0.01191 -0.00330 0.00007
F9 0.16149 -0.10222 -0.23140
F10 -0.01715 0.06526 -0.07646
F11 -0.00118 -0.00487 0.00924
F12 0.00348 -0.00544 0.00445
F13 -0.00052 -0.00079 0.00500
F14 -0.00005 0.00028 0.00125
F15 0.00258 0.00317 -0.00496
F16 -0.00181 0.00691 0.00299
F17 0.00873 -0.00687 -0.01637
F18 -0.00444 0.00307 0.00874
F19 0.00008 -0.00649 0.00922
F20 0.00341 0.00305 0.00924
F21 -0.00357 0.01618 -0.01117
F22 -0.00924 -0.00443 -0.01302
F23 -0.00243 -0.00616 0.00381
F24 -0.00574 0.00173 0.01074
F25 0.00571 -0.00751 0.01051
F26 0.00302 0.00145 0.00699
F27 -0.00099 -0.00319 0.00784
F28 -0.00239 0.00359 0.00847
F29 0.00337 0.00478 0.00936
F30 0.00057 -0.00639 -0.00005
F31 -0.00249 -0.00882 0.00388
F32 0.00476 -0.00113 -0.00836
F33 -0.00214 0.02591 -0.02111
F34 0.05190 -0.03470 -0.10087
F35 -0.00013 0.00177 -0.00063
F36 -0.00411 0.00396 0.00631
F37 0.00023 -0.01180 0.01624
F38 -0.00146 -0.00168 0.00469
F39 0.00143 -0.00601 0.01200
F40 -0.16291 -0.08449 -0.09522
F41 -0.00374 0.00231 0.00910
F42 0.00735 0.01248 0.01274
F43 0.00392 0.00256 0.01081
F44 -0.01891 0.09332 -0.07785
F45 -0.09116 -0.04724 -0.08579
F46 -0.00169 0.00972 0.00701
Zr1 0.00133 -0.01537 -0.02862
Zr2 -0.00399 0.01604 -0.03419
In1 0.00138 0.00477 -0.02405
In2 0.00475 0.02560 0.00183
In3 -0.00174 0.00221 -0.02615
In4 0.00064 -0.00417 -0.02822
In5 0.00364 -0.05096 -0.03233
In6 0.00155 -0.00206 -0.02577
Ta1 0.00879 -0.01827 -0.02467
Ta2 0.00046 -0.02563 0.06341
Ta3 0.00235 0.02273 -0.04119
Ta4 0.06744 0.12654 0.70213
```

### The modes' shifts

Each relaxed mode's eigenvector was applied to the two cells' dynamical matrices, which gives its frequency in each to first order and keeps the modes paired. The bulk modulus from the two cells is 0.5070/0.02400 = 21.1 GPa. For the highest mode the slope is (746.28 − 746.99)/0.5070 = -1.39 cm⁻¹ per GPa, and its Grüneisen parameter, the modulus times the slope over the frequency, is 21.1 × -1.39/747.0 = -0.04. An error bar is half the difference between the slopes from squeezing and from stretching, so it holds both the noise and the curvature.

| cm⁻¹ | Symmetry | Squeezed | Stretched | Slope (cm⁻¹ per GPa) | Grüneisen parameter | Kinetic energy and motion |
| --- | --- | --- | --- | --- | --- | --- |
| 37.33 | A | 38.87 | 36.29 | 5.08 ± 1.24 | 2.88 | Ta 44%, F 41% |
| 38.35 | A | 38.87 | 38.28 | 1.16 ± 0.96 | 0.64 | F 38%, In 29%, Ta 24% |
| 42.28 | A | 42.95 | 41.92 | 2.04 ± 0.70 | 1.02 | Ta 41%, F 39%, In 20% |
| 45.48 | A | 46.78 | 44.62 | 4.28 ± 1.08 | 1.99 | Ta 44%, F 44% |
| 46.25 | A | 47.94 | 45.24 | 5.31 ± 1.61 | 2.42 | F 42%, Ta 38%, In 17% |
| 48.77 | A | 50.92 | 47.32 | 7.10 ± 1.71 | 3.08 | F 49%, Ta 34% |
| 54.53 | A | 56.00 | 53.53 | 4.87 ± 1.13 | 1.89 | F 47%, Ta 39% |
| 55.48 | A | 57.22 | 54.75 | 4.86 ± 2.21 | 1.85 | F 48%, Ta 36%, In 16% |
| 57.20 | A | 58.88 | 56.09 | 5.50 ± 1.38 | 2.03 | F 56%, Ta 22% |
| 60.28 | A | 61.70 | 59.82 | 3.72 ± 2.08 | 1.30 | F 71% |
| 65.07 | A | 66.52 | 64.30 | 4.37 ± 1.52 | 1.42 | F 68%, Ta 19% |
| 65.97 | A | 67.11 | 65.29 | 3.59 ± 1.07 | 1.15 | F 52%, Ta 22%, In 20% |
| 70.27 | A | 72.37 | 68.76 | 7.12 ± 1.49 | 2.14 | F 52%, Ta 29%, In 16% |
| 71.50 | A | 72.60 | 71.28 | 2.59 ± 1.87 | 0.77 | F 59%, In 23%, Ta 15% |
| 73.97 | A | 74.75 | 73.73 | 2.00 ± 1.17 | 0.57 | F 70% |
| 76.33 | A | 79.22 | 74.68 | 8.95 ± 2.85 | 2.48 | F 72% |
| 77.31 | A | 79.62 | 75.91 | 7.31 ± 2.16 | 2.00 | F 71% |
| 78.90 | A | 80.48 | 77.96 | 4.97 ± 1.50 | 1.33 | F 56%, In 26% |
| 81.38 | A | 83.37 | 80.30 | 6.07 ± 2.11 | 1.58 | F 77%, In 18% |
| 84.09 | A | 84.82 | 83.94 | 1.73 ± 1.24 | 0.44 | F 66%, Ta 16% |
| 86.95 | A | 87.91 | 86.51 | 2.78 ± 1.16 | 0.67 | F 69%, In 21% |
| 88.66 | A | 90.60 | 87.34 | 6.43 ± 1.52 | 1.53 | F 67% |
| 91.85 | A | 94.79 | 89.67 | 10.10 ± 1.97 | 2.32 | F 77% |
| 93.24 | A | 94.55 | 92.50 | 4.06 ± 1.31 | 0.92 | F 75% |
| 97.78 | A | 100.54 | 96.20 | 8.54 ± 2.71 | 1.85 | F 70%, In 20% |
| 101.48 | A | 104.18 | 99.63 | 8.98 ± 2.12 | 1.87 | F 89% |
| 103.15 | A | 104.39 | 102.32 | 4.08 ± 1.02 | 0.84 | F 74%, In 15% |
| 104.16 | A | 105.59 | 103.26 | 4.59 ± 1.26 | 0.93 | F 74%, In 18% |
| 105.19 | A | 107.60 | 103.48 | 8.13 ± 1.80 | 1.63 | F 73%, In 19% |
| 108.35 | A | 110.21 | 106.97 | 6.39 ± 1.24 | 1.25 | F 78% |
| 111.39 | A | 112.45 | 110.85 | 3.16 ± 1.17 | 0.60 | F 75%, In 19% |
| 112.77 | A | 114.92 | 111.23 | 7.28 ± 1.54 | 1.36 | F 84% |
| 115.33 | A | 116.65 | 114.40 | 4.43 ± 0.99 | 0.81 | F 77% |
| 117.98 | A | 119.44 | 116.76 | 5.29 ± 0.72 | 0.95 | F 67%, In 19% |
| 120.67 | A | 121.79 | 119.94 | 3.65 ± 0.93 | 0.64 | F 78%, In 15% |
| 125.25 | A | 126.34 | 124.57 | 3.48 ± 0.98 | 0.59 | F 74%, In 20% |
| 125.66 | A | 127.64 | 124.23 | 6.73 ± 1.42 | 1.13 | F 73%, In 21% |
| 128.27 | A | 130.50 | 126.61 | 7.68 ± 1.50 | 1.27 | F 78% |
| 132.53 | A | 134.23 | 131.44 | 5.50 ± 1.46 | 0.88 | F 80% |
| 134.20 | A | 135.25 | 133.54 | 3.35 ± 0.93 | 0.53 | F 74%, In 19% |
| 136.96 | A | 138.91 | 135.59 | 6.55 ± 1.42 | 1.01 | F 85% |
| 138.76 | A | 139.44 | 138.49 | 1.87 ± 0.90 | 0.28 | F 79%, In 17% |
| 140.14 | A | 141.08 | 139.69 | 2.73 ± 1.11 | 0.41 | F 73%, In 23% |
| 143.02 | A | 143.89 | 142.45 | 2.84 ± 0.74 | 0.42 | F 77%, In 18% |
| 145.14 | A | 145.82 | 144.79 | 2.03 ± 0.72 | 0.30 | F 65%, In 28% |
| 148.27 | A | 149.75 | 147.20 | 5.02 ± 1.07 | 0.72 | F 72%, In 18% |
| 150.29 | A | 151.87 | 149.12 | 5.43 ± 1.07 | 0.76 | F 75%, In 19% |
| 150.94 | A | 152.18 | 150.15 | 4.00 ± 1.10 | 0.56 | F 71%, In 23% |
| 155.92 | A | 157.66 | 154.67 | 5.90 ± 1.26 | 0.80 | F 77%, In 17% |
| 157.96 | A | 158.78 | 157.53 | 2.47 ± 0.89 | 0.33 | F 85% |
| 160.65 | A | 161.22 | 160.34 | 1.73 ± 0.57 | 0.23 | F 73%, In 18% |
| 162.79 | A | 164.37 | 161.46 | 5.74 ± 0.77 | 0.74 | F 64%, In 27% |
| 164.73 | A | 166.33 | 163.51 | 5.57 ± 1.02 | 0.71 | F 80% |
| 166.88 | A | 167.96 | 166.10 | 3.67 ± 0.75 | 0.46 | F 67%, In 27% |
| 168.59 | A | 169.59 | 167.83 | 3.49 ± 0.63 | 0.44 | F 66%, In 26% |
| 172.51 | A | 173.50 | 171.79 | 3.36 ± 0.69 | 0.41 | F 83% |
| 175.34 | A | 176.36 | 174.57 | 3.53 ± 0.66 | 0.43 | F 80% |
| 175.50 | A | 176.88 | 174.44 | 4.80 ± 0.88 | 0.58 | F 67%, In 23% |
| 178.84 | A | 180.37 | 177.63 | 5.39 ± 0.86 | 0.64 | F 77%, In 16% |
| 180.67 | A | 181.60 | 179.98 | 3.19 ± 0.60 | 0.37 | F 81% |
| 184.95 | A | 185.93 | 184.17 | 3.46 ± 0.58 | 0.40 | F 76%, In 19% |
| 186.21 | A | 186.91 | 185.73 | 2.32 ± 0.54 | 0.26 | F 69%, In 20% |
| 189.43 | A | 190.68 | 188.47 | 4.36 ± 0.77 | 0.49 | F 78% |
| 191.30 | A | 192.85 | 189.97 | 5.69 ± 0.72 | 0.63 | F 78%, In 17% |
| 193.02 | A | 194.47 | 191.80 | 5.27 ± 0.68 | 0.58 | F 75%, In 18% |
| 195.60 | A | 196.64 | 194.78 | 3.67 ± 0.61 | 0.40 | F 77% |
| 197.46 | A | 199.45 | 195.71 | 7.38 ± 0.81 | 0.79 | F 82% |
| 202.08 | A | 202.81 | 201.69 | 2.21 ± 0.77 | 0.23 | F 78% |
| 206.90 | A | 208.41 | 205.62 | 5.50 ± 0.69 | 0.56 | F 81% |
| 211.31 | A | 213.30 | 209.48 | 7.54 ± 0.69 | 0.75 | F 77%, In 16% |
| 211.97 | A | 213.71 | 210.48 | 6.36 ± 0.80 | 0.63 | F 82% |
| 215.05 | A | 215.67 | 214.59 | 2.13 ± 0.40 | 0.21 | F 83% |
| 216.85 | A | 218.36 | 215.53 | 5.60 ± 0.66 | 0.55 | F 76% |
| 219.21 | A | 220.25 | 218.41 | 3.63 ± 0.66 | 0.35 | F 81% |
| 222.13 | A | 224.39 | 220.02 | 8.63 ± 0.70 | 0.82 | F 83% |
| 225.10 | A | 226.83 | 223.69 | 6.19 ± 0.92 | 0.58 | F 70% |
| 226.65 | A | 227.65 | 225.92 | 3.41 ± 0.70 | 0.32 | F 73% |
| 229.63 | A | 232.34 | 227.29 | 9.95 ± 1.19 | 0.92 | F 86% |
| 230.84 | A | 232.08 | 229.76 | 4.57 ± 0.52 | 0.42 | F 69%, In 16% |
| 233.72 | A | 235.15 | 232.44 | 5.34 ± 0.53 | 0.48 | F 84% |
| 238.39 | A | 239.79 | 237.19 | 5.13 ± 0.62 | 0.45 | F 76% |
| 240.29 | A | 242.10 | 238.69 | 6.72 ± 0.72 | 0.59 | F 74% |
| 242.50 | A | 244.53 | 240.62 | 7.72 ± 0.66 | 0.67 | F 82% |
| 244.00 | A | 246.09 | 242.10 | 7.87 ± 0.73 | 0.68 | F 73%, In 20% |
| 246.20 | A | 247.83 | 244.89 | 5.78 ± 0.90 | 0.50 | F 74% |
| 247.22 | A | 248.85 | 245.75 | 6.11 ± 0.59 | 0.52 | F 84% |
| 253.57 | A | 255.28 | 252.06 | 6.33 ± 0.70 | 0.53 | F 76% |
| 257.83 | A | 259.35 | 256.44 | 5.75 ± 0.51 | 0.47 | F 82% |
| 260.04 | A | 261.57 | 258.63 | 5.79 ± 0.51 | 0.47 | F 85% |
| 264.08 | A | 265.87 | 262.45 | 6.73 ± 0.61 | 0.54 | F 82% |
| 268.22 | A | 269.90 | 266.67 | 6.36 ± 0.57 | 0.50 | F 79% |
| 270.52 | A | 272.21 | 268.97 | 6.40 ± 0.59 | 0.50 | F 88% |
| 271.81 | A | 273.36 | 270.33 | 5.99 ± 0.43 | 0.47 | F 83% |
| 276.27 | A | 278.19 | 274.48 | 7.32 ± 0.61 | 0.56 | F 89% |
| 276.94 | A | 279.24 | 274.74 | 8.88 ± 0.60 | 0.68 | F 85% |
| 278.79 | A | 280.53 | 277.14 | 6.69 ± 0.52 | 0.51 | F 84% |
| 279.69 | A | 281.38 | 278.15 | 6.37 ± 0.58 | 0.48 | F 92% |
| 282.77 | A | 284.60 | 281.08 | 6.93 ± 0.58 | 0.52 | F 91% |
| 285.71 | A | 288.14 | 283.35 | 9.45 ± 0.61 | 0.70 | F 73%, In 21% |
| 288.24 | A | 290.66 | 285.93 | 9.32 ± 0.68 | 0.68 | F 84% |
| 290.90 | A | 293.19 | 288.76 | 8.73 ± 0.72 | 0.63 | F 88% |
| 292.59 | A | 295.09 | 290.11 | 9.83 ± 0.48 | 0.71 | F 65%, In 18%, Zr 16% |
| 293.54 | A | 295.48 | 291.66 | 7.52 ± 0.49 | 0.54 | F 88% |
| 298.42 | A | 300.93 | 296.00 | 9.72 ± 0.63 | 0.69 | F 88% |
| 300.41 | A | 303.10 | 297.88 | 10.30 ± 0.81 | 0.72 | F 85% |
| 301.80 | A | 303.69 | 300.03 | 7.23 ± 0.58 | 0.51 | F 87% |
| 303.10 | A | 305.56 | 300.75 | 9.48 ± 0.66 | 0.66 | F 81% |
| 305.00 | A | 307.20 | 302.92 | 8.44 ± 0.63 | 0.58 | F 86% |
| 306.58 | A | 308.91 | 304.31 | 9.08 ± 0.53 | 0.63 | F 89% |
| 309.82 | A | 311.90 | 307.82 | 8.04 ± 0.53 | 0.55 | F 84% |
| 311.38 | A | 313.89 | 308.94 | 9.75 ± 0.58 | 0.66 | F 86% |
| 313.66 | A | 316.86 | 310.65 | 12.25 ± 0.93 | 0.82 | F 90% |
| 323.28 | A | 325.39 | 321.17 | 8.32 ± 0.36 | 0.54 | F 76% |
| 325.47 | A | 327.13 | 323.91 | 6.35 ± 0.49 | 0.41 | F 79% |
| 329.55 | A | 330.65 | 328.57 | 4.10 ± 0.43 | 0.26 | F 85% |
| 333.54 | A | 335.70 | 331.42 | 8.43 ± 0.48 | 0.53 | F 80% |
| 337.96 | A | 339.44 | 336.50 | 5.79 ± 0.31 | 0.36 | F 74%, Zr 16% |
| 344.40 | A | 346.08 | 342.80 | 6.48 ± 0.48 | 0.40 | F 93% |
| 353.81 | A | 356.17 | 351.38 | 9.46 ± 0.32 | 0.56 | F 85% |
| 357.63 | A | 358.74 | 356.44 | 4.53 ± 0.06 | 0.27 | F 75% |
| 372.26 | A | 374.23 | 370.34 | 7.67 ± 0.44 | 0.44 | F 96% |
| 375.20 | A | 375.38 | 374.98 | 0.79 ± 0.04 | 0.04 | F 96% |
| 381.21 | A | 381.93 | 380.43 | 2.97 ± 0.01 | 0.16 | F 87% |
| 406.19 | A | 406.86 | 405.37 | 2.93 ± 0.17 | 0.15 | F 89% |
| 414.86 | A | 415.99 | 413.57 | 4.78 ± 0.12 | 0.24 | F 97% |
| 422.86 | A | 424.00 | 421.59 | 4.74 ± 0.05 | 0.24 | F 95% |
| 431.52 | A | 432.79 | 430.01 | 5.47 ± 0.25 | 0.27 | F 93% |
| 435.59 | A | 436.68 | 434.17 | 4.95 ± 0.40 | 0.24 | F 95% |
| 437.15 | A | 438.28 | 435.86 | 4.77 ± 0.10 | 0.23 | F 96% |
| 442.18 | A | 442.82 | 441.38 | 2.84 ± 0.21 | 0.14 | F 90% |
| 448.37 | A | 449.86 | 446.73 | 6.18 ± 0.01 | 0.29 | F 94% |
| 456.30 | A | 456.95 | 455.44 | 2.98 ± 0.31 | 0.14 | F 93% |
| 460.24 | A | 462.09 | 457.96 | 8.14 ± 0.47 | 0.37 | F 91%; stretches Ta–F |
| 465.62 | A | 466.64 | 464.26 | 4.71 ± 0.44 | 0.21 | F 93% |
| 471.22 | A | 472.81 | 469.29 | 6.93 ± 0.36 | 0.31 | F 94% |
| 472.79 | A | 473.73 | 471.50 | 4.40 ± 0.49 | 0.20 | F 93% |
| 481.95 | A | 483.91 | 479.59 | 8.52 ± 0.40 | 0.37 | F 93% |
| 483.70 | A | 484.52 | 482.53 | 3.91 ± 0.52 | 0.17 | F 95% |
| 487.01 | A | 487.59 | 486.10 | 2.93 ± 0.52 | 0.13 | F 95%; stretches Ta–F |
| 491.06 | A | 491.80 | 489.92 | 3.70 ± 0.62 | 0.16 | F 94% |
| 492.39 | A | 494.45 | 490.19 | 8.41 ± 0.12 | 0.36 | F 87% |
| 497.00 | A | 498.17 | 495.49 | 5.28 ± 0.41 | 0.22 | F 93% |
| 504.46 | A | 505.84 | 502.74 | 6.12 ± 0.42 | 0.26 | F 91% |
| 509.91 | A | 510.58 | 508.75 | 3.61 ± 0.81 | 0.15 | F 93% |
| 513.34 | A | 515.47 | 510.93 | 8.95 ± 0.13 | 0.37 | F 91% |
| 523.93 | A | 525.67 | 521.78 | 7.68 ± 0.46 | 0.31 | F 90% |
| 525.65 | A | 527.02 | 523.90 | 6.16 ± 0.49 | 0.25 | F 90%; stretches Ta–F |
| 534.58 | A | 536.09 | 532.59 | 6.91 ± 0.65 | 0.27 | F 92% |
| 538.87 | A | 540.67 | 536.72 | 7.79 ± 0.35 | 0.31 | F 89% |
| 545.41 | A | 547.01 | 543.37 | 7.17 ± 0.54 | 0.28 | F 91% |
| 555.61 | A | 557.81 | 552.93 | 9.63 ± 0.50 | 0.37 | F 91%; stretches Ta–F |
| 588.15 | A | 589.12 | 586.82 | 4.53 ± 0.51 | 0.16 | F 96% |
| 596.70 | A | 597.51 | 595.48 | 4.01 ± 0.60 | 0.14 | F 93% |
| 610.15 | A | 611.00 | 608.89 | 4.15 ± 0.64 | 0.14 | F 95% |
| 616.82 | A | 617.64 | 615.65 | 3.92 ± 0.49 | 0.13 | F 91% |
| 618.62 | A | 618.96 | 617.82 | 2.26 ± 0.81 | 0.08 | F 92%; stretches Ta–F |
| 629.88 | A | 630.63 | 628.70 | 3.80 ± 0.67 | 0.13 | F 92% |
| 634.03 | A | 634.02 | 633.55 | 0.92 ± 0.91 | 0.03 | F 92%; stretches Ta–F |
| 636.00 | A | 637.24 | 634.36 | 5.67 ± 0.55 | 0.19 | F 91% |
| 643.03 | A | 642.41 | 643.06 | -1.28 ± 1.22 | -0.04 | F 90%; stretches Ta–F |
| 653.07 | A | 654.72 | 651.08 | 7.19 ± 0.36 | 0.23 | F 95% |
| 671.64 | A | 670.70 | 672.08 | -2.72 ± 1.10 | -0.09 | F 91%; stretches Ta–F |
| 678.10 | A | 677.03 | 677.93 | -1.76 ± 2.55 | -0.05 | F 90%; stretches Ta–F |
| 683.19 | A | 682.50 | 682.74 | -0.46 ± 2.27 | -0.01 | F 90%; stretches Ta–F |
| 688.33 | A | 688.31 | 687.67 | 1.26 ± 1.30 | 0.04 | F 90%; stretches Ta–F |
| 694.03 | A | 694.12 | 692.75 | 2.71 ± 2.23 | 0.08 | F 91%; stretches Ta–F |
| 710.93 | A | 710.17 | 711.04 | -1.72 ± 1.35 | -0.05 | F 93%; stretches Ta–F |
| 716.44 | A | 716.28 | 715.99 | 0.58 ± 1.18 | 0.02 | F 89%; stretches Ta–F |
| 739.20 | A | 738.68 | 739.12 | -0.87 ± 1.23 | -0.02 | F 96%; stretches Ta–F |
| 743.45 | A | 742.99 | 743.06 | -0.14 ± 1.66 | 0.00 | F 96%; stretches Ta–F |
| 747.01 | A | 746.28 | 746.99 | -1.39 ± 1.55 | -0.04 | F 95%; stretches Ta–F |

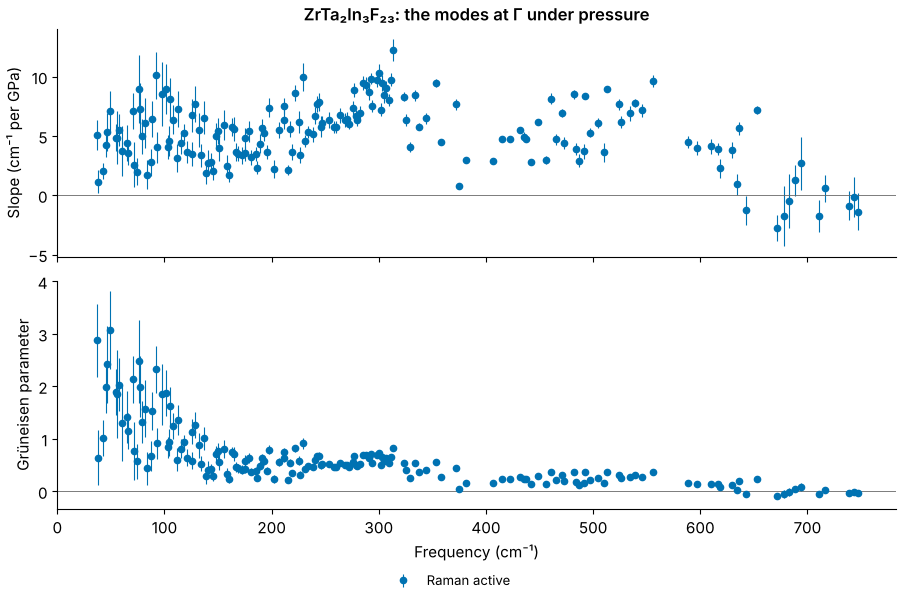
The slope with pressure (top) and the Grüneisen parameter (bottom) of each mode at Γ of polymorph F2 of ZrTa2In3F23. An error bar is half the difference between the slopes from squeezing and from stretching.

The error bars are numerical, and rounded up. They leave out the functional's own error, which is usually the larger, and all effects of temperature.


```
Our DFT code, r²SCAN+rVV10, the forces in the squeezed cell: 58 atoms (P1 at rest), 5×3×2 k-points, 500 eV, 4 s (median of 349 runs) on one NVIDIA H100 GPU
Our DFT code, r²SCAN+rVV10, the forces in the stretched cell: 58 atoms (P1 at rest), 5×3×2 k-points, 500 eV, 4 s (median of 349 runs) on one NVIDIA H100 GPU
```

## Thermal expansion and heat capacity of polymorph F2

The phonons here are calculated in the learned interatomic potential that was used for the structure search.

A harmonic crystal doesn't expand. A real one does because its frequencies change with strain, so that straining it can lower the phonons' free energy at the cost of some elastic energy. Two routes are taken. The first expands to first order about the static structure, which gives every direction. The second finds the least of the free energy over several volumes, which also gives the bulk modulus against temperature, but it keeps the static shape of the cell at each volume. Neither includes the change of frequency that the phonons' own amplitudes bring.

Polymorph F2's values are those of ordering F2-1 (P1, 58 atoms) alone. It stands for 100% of the weight at 300 K, which is its own and that of any other orderings that weren't calculated and are assigned to it. It is periodic, so disorder among the sites isn't included.

### Polymorph F2

The ordering (P1, 58 atoms) was taken from DFT and relaxed again in the learned potential, since phonons need a structure at rest in the forces that are used. Its volume went from 13.764 to 14.358 Å³ per atom, a change of 4.3%, and the furthest that an atom moved within the cell was 0.543 Å. The conventional cell is then a = 5.364, b = 9.736 and c = 16.421 Å, with α = 79.7°, β = 81.0° and γ = 86.4°.

The force constants come from moving each of the 58 atoms of the primitive cell by ±0.02 Å along three axes, in a supercell of 3016 atoms whose shortest repeat is 37.1 Å. On a mesh of 12×6×4 wave vectors, which avoids Γ, the frequencies reach 23.12 THz and average 8.84 THz. As interpolated, the lowest is imaginary, at 0.33i THz, and the 0.03% of the modes that are imaginary or under 0.1 THz are left out of every sum.

The softest interpolated modes were calculated again in supercells that hold their wave vectors, which are given in the conventional cell's reciprocal axes.

| q | Atoms in the supercell | Lowest mode as interpolated (THz) | Calculated directly (THz) |
| --- | --- | --- | --- |
| (−1/18, 1/9, −1/9) | 1044 | 0.32i | 0.26 |
| (0, 1/6, 0) | 348 | 0.33i | 0.22 |

The mesh's modes are spread as follows, per atom of the crystal. Each mode is divided among the elements by their shares of its kinetic energy.

| Frequency (THz) | All | F | Zr | In | Ta |
| --- | --- | --- | --- | --- | --- |
| 0.00 to 0.77 | 0.0158 | 0.0063 | 0.0009 | 0.0038 | 0.0048 |
| 0.77 to 1.54 | 0.1365 | 0.0679 | 0.0035 | 0.0198 | 0.0453 |
| 1.54 to 2.31 | 0.1825 | 0.1116 | 0.0062 | 0.0267 | 0.0380 |
| 2.31 to 3.08 | 0.1809 | 0.1290 | 0.0076 | 0.0274 | 0.0168 |
| 3.08 to 3.85 | 0.1735 | 0.1282 | 0.0063 | 0.0265 | 0.0124 |
| 3.85 to 4.62 | 0.1729 | 0.1247 | 0.0045 | 0.0353 | 0.0084 |
| 4.62 to 5.39 | 0.1923 | 0.1431 | 0.0058 | 0.0370 | 0.0064 |
| 5.39 to 6.16 | 0.1747 | 0.1368 | 0.0054 | 0.0272 | 0.0053 |
| 6.16 to 6.94 | 0.1655 | 0.1302 | 0.0054 | 0.0167 | 0.0132 |
| 6.94 to 7.71 | 0.1651 | 0.1298 | 0.0054 | 0.0164 | 0.0135 |
| 7.71 to 8.48 | 0.1858 | 0.1555 | 0.0068 | 0.0173 | 0.0062 |
| 8.48 to 9.25 | 0.1809 | 0.1525 | 0.0074 | 0.0158 | 0.0052 |
| 9.25 to 10.02 | 0.0945 | 0.0740 | 0.0078 | 0.0107 | 0.0019 |
| 10.02 to 10.79 | 0.0752 | 0.0585 | 0.0083 | 0.0071 | 0.0013 |
| 10.79 to 11.56 | 0.0502 | 0.0430 | 0.0033 | 0.0034 | 0.0005 |
| 11.56 to 12.33 | 0.0256 | 0.0228 | 0.0020 | 0.0008 | 0.0001 |
| 12.33 to 13.10 | 0.0551 | 0.0509 | 0.0022 | 0.0014 | 0.0007 |
| 13.10 to 13.87 | 0.0685 | 0.0645 | 0.0014 | 0.0020 | 0.0006 |
| 13.87 to 14.64 | 0.0878 | 0.0818 | 0.0024 | 0.0024 | 0.0012 |
| 14.64 to 15.41 | 0.1037 | 0.0965 | 0.0028 | 0.0032 | 0.0012 |
| 15.41 to 16.18 | 0.0826 | 0.0752 | 0.0033 | 0.0027 | 0.0015 |
| 16.18 to 16.95 | 0.0653 | 0.0593 | 0.0012 | 0.0021 | 0.0026 |
| 16.95 to 17.72 | 0.0182 | 0.0165 | 0.0002 | 0.0006 | 0.0009 |
| 17.72 to 18.49 | 0.0274 | 0.0256 | 0.0006 | 0.0007 | 0.0005 |
| 18.49 to 19.27 | 0.0693 | 0.0645 | 0.0016 | 0.0019 | 0.0013 |
| 19.27 to 20.04 | 0.0571 | 0.0530 | 0.0008 | 0.0009 | 0.0024 |
| 20.04 to 20.81 | 0.0403 | 0.0367 | 0.0002 | 0.0002 | 0.0032 |
| 20.81 to 21.58 | 0.0468 | 0.0422 | 0.0000 | 0.0000 | 0.0046 |
| 21.58 to 22.35 | 0.0538 | 0.0487 | 0.0000 | 0.0001 | 0.0049 |
| 22.35 to 23.12 | 0.0517 | 0.0496 | 0.0000 | 0.0001 | 0.0021 |

#### Heat capacity and entropy

With x = hν/kT, a mode adds k·x²eˣ/(eˣ − 1)² to the heat capacity, k[x/(eˣ − 1) − ln(1 − e⁻ˣ)] to the entropy, and hν/2 + kT ln(1 − e⁻ˣ) to the free energy. These are averaged over the mesh, and given per atom. The mean square frequency is 113.37 THz², which corresponds to a Debye temperature of (h/k)·√(5⟨ν²⟩/3) = 660 K.

| T (K) | Free energy (meV) | Energy (meV) | Entropy (k) | Cv (k) | Cv (J/(g K)) |
| --- | --- | --- | --- | --- | --- |
| 0 | 54.82 | 54.82 | 0.0000 | 0.0000 | 0.0000 |
| 30 | 54.71 | 55.08 | 0.1432 | 0.2859 | 0.0558 |
| 40 | 54.54 | 55.39 | 0.2464 | 0.4393 | 0.0858 |
| 50 | 54.28 | 55.83 | 0.3610 | 0.5933 | 0.1159 |
| 75 | 53.17 | 57.51 | 0.6719 | 0.9582 | 0.1872 |
| 100 | 51.38 | 59.92 | 0.9918 | 1.2712 | 0.2483 |
| 125 | 48.90 | 62.95 | 1.3042 | 1.5304 | 0.2989 |
| 150 | 45.77 | 66.49 | 1.6028 | 1.7450 | 0.3408 |
| 200 | 37.65 | 74.75 | 2.1525 | 2.0721 | 0.4047 |
| 250 | 27.31 | 84.20 | 2.6408 | 2.2999 | 0.4492 |
| 300 | 14.98 | 94.47 | 3.0751 | 2.4601 | 0.4805 |
| 350 | 0.87 | 105.33 | 3.4634 | 2.5746 | 0.5029 |
| 400 | −14.81 | 116.62 | 3.8130 | 2.6580 | 0.5191 |
| 450 | −31.94 | 128.21 | 4.1298 | 2.7201 | 0.5313 |
| 500 | −50.36 | 140.03 | 4.4189 | 2.7672 | 0.5405 |
| 600 | −90.70 | 164.18 | 4.9297 | 2.8324 | 0.5532 |
| 700 | −135.12 | 188.78 | 5.3697 | 2.8740 | 0.5613 |
| 800 | −183.09 | 213.68 | 5.7554 | 2.9020 | 0.5668 |
| 900 | −234.19 | 238.77 | 6.0984 | 2.9216 | 0.5706 |
| 1000 | −288.09 | 264.01 | 6.4070 | 2.9359 | 0.5734 |

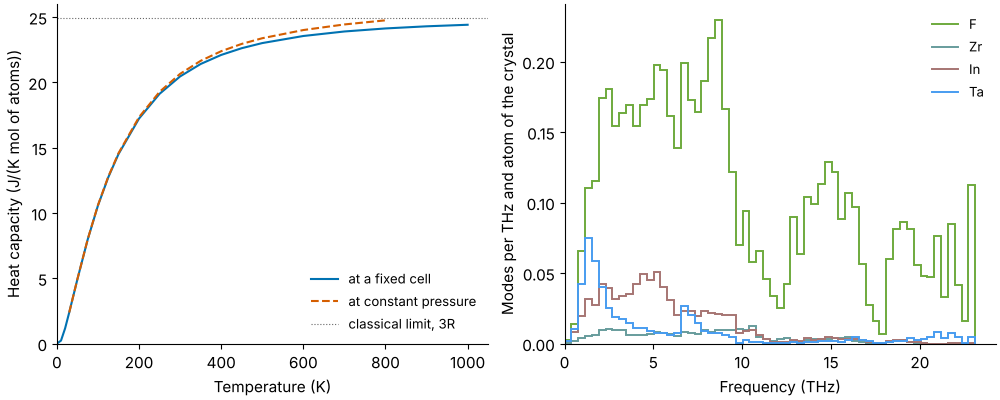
The lattice's heat capacity in F2 (left), and the density of the phonons from which it comes, divided among the elements by their shares of each mode's kinetic energy (right). The curve at constant pressure ends before the strain from warming passes 1.7% in the mean or 3% in one direction.

#### Stiffness

The cell was strained by ±0.6% in each of the six Voigt directions, with shears as engineering strains, and its atoms were relaxed each time. x, y and z are the Cartesian axes in which the conventional cell's unit vectors are a = (1.000, 0.000, −0.001), b = (0.063, 0.998, 0.002), c = (0.158, 0.167, 0.973). Stresses are in GPa, and positive in tension.

| Strain | xx | yy | zz | yz | xz | xy | Energy (meV/atom) | Largest shift (Å) |
| --- | --- | --- | --- | --- | --- | --- | --- | --- |
| +xx | 0.190 | 0.070 | 0.040 | −0.024 | 0.008 | 0.000 | 0.051 | 0.065 |
| −xx | −0.180 | −0.068 | −0.032 | 0.028 | −0.005 | 0.005 | 0.049 | 0.076 |
| +yy | 0.066 | 0.372 | 0.062 | −0.016 | −0.005 | 0.009 | 0.103 | 0.034 |
| −yy | −0.072 | −0.373 | −0.065 | 0.019 | 0.011 | −0.008 | 0.103 | 0.036 |
| +zz | 0.034 | 0.060 | 0.148 | −0.020 | 0.005 | 0.004 | 0.044 | 0.051 |
| −zz | −0.039 | −0.067 | −0.165 | 0.022 | −0.005 | −0.004 | 0.046 | 0.051 |
| +yz | −0.026 | −0.019 | −0.022 | 0.020 | 0.017 | −0.003 | 0.008 | 0.060 |
| −yz | 0.025 | 0.017 | 0.021 | −0.022 | −0.012 | 0.005 | 0.009 | 0.061 |
| +xz | 0.004 | −0.009 | 0.000 | 0.015 | 0.080 | 0.027 | 0.024 | 0.049 |
| −xz | −0.009 | 0.006 | −0.010 | −0.015 | −0.071 | −0.025 | 0.022 | 0.048 |
| +xy | −0.002 | 0.009 | 0.005 | −0.005 | 0.028 | 0.100 | 0.030 | 0.027 |
| −xy | 0.003 | −0.008 | −0.004 | 0.004 | −0.025 | −0.099 | 0.029 | 0.028 |

Each column of the stiffness is the difference between two such stresses over 0.012. So C₁₁ = (0.190 − (−0.180))/0.012 = 30.9 GPa. Making the matrix symmetric and giving it the relaxed structure's symmetry changes no entry by more than 0.1 GPa.

| C (GPa) | xx | yy | zz | yz | xz | xy |
| --- | --- | --- | --- | --- | --- | --- |
| xx | 30.9 | 11.5 | 6.1 | −4.3 | 1.1 | −0.4 |
| yy | 11.5 | 62.1 | 10.6 | −2.9 | −1.3 | 1.4 |
| zz | 6.1 | 10.6 | 26.1 | −3.6 | 0.8 | 0.7 |
| yz | −4.3 | −2.9 | −3.6 | 3.5 | 2.5 | −0.7 |
| xz | 1.1 | −1.3 | 0.8 | 2.5 | 12.6 | 4.4 |
| xy | −0.4 | 1.4 | 0.7 | −0.7 | 4.4 | 16.6 |

Its least eigenvalue is 1.6 GPa, so it resists every strain. Its inverse is the compliance S, and one over the sum of S's upper left nine entries is the static bulk modulus under even pressure, 10.9 GPa.

#### Grüneisen parameters

The force constants were calculated again in each of the twelve strained cells. A mode with eigenvector e and angular frequency ω then has γᵢ = −⟨e|∂D/∂εᵢ|e⟩/(2ω²) = −∂ln ω/∂εᵢ, where D is the dynamical matrix, and its volume parameter is the mean of γ along x, y and z. The optical modes at Γ are these. Modes within 0.005 THz share their mean. No separate long-range electric term is added to the phonons, so the splitting of longitudinal from transverse optical modes is missing at Γ and rough near it.

| Mode | THz | Mostly | γ xx | γ yy | γ zz | γ volume |
| --- | --- | --- | --- | --- | --- | --- |
| 4 | 0.81 | F 56% | −5.99 | 1.57 | −3.27 | −2.56 |
| 5 | 1.07 | F 66% | −0.59 | 2.78 | 4.37 | 2.19 |
| 6 | 1.12 | F 51% | −1.51 | 1.12 | 2.88 | 0.83 |
| 7 | 1.20 | F 55% | 2.56 | 1.67 | 4.95 | 3.06 |
| 8 | 1.26 | F 51% | 2.51 | 2.13 | 3.18 | 2.61 |
| 9 | 1.33 | F 59% | −1.44 | 2.29 | 2.88 | 1.24 |
| 10 | 1.44 | F 50% | −0.13 | 1.12 | 1.73 | 0.91 |
| 11 | 1.51 | F 55% | 1.14 | 1.59 | 0.96 | 1.23 |
| 12 | 1.56 | F 52% | −0.09 | −0.85 | 0.16 | −0.26 |
| 13 | 1.66 | F 49% | 0.69 | 0.96 | 2.58 | 1.41 |
| 14 | 1.84 | F 65% | 0.82 | 1.39 | 1.37 | 1.19 |
| 15 | 1.88 | F 67% | 2.34 | 1.34 | 2.01 | 1.90 |
| 16 | 1.95 | F 60% | 0.74 | 0.48 | 1.31 | 0.84 |
| 17 | 1.97 | F 57% | 1.02 | 2.09 | 0.81 | 1.31 |
| 18 | 2.15 | F 79% | 2.15 | 3.26 | 2.94 | 2.78 |
| 19 | 2.19 | F 72% | 1.02 | 1.23 | 2.98 | 1.74 |
| 20 | 2.23 | F 67% | 0.80 | 1.25 | 1.28 | 1.11 |
| 21 | 2.27 | F 73% | 1.36 | 1.69 | 1.94 | 1.66 |
| 22 | 2.32 | F 81% | 3.70 | 1.90 | 3.27 | 2.96 |
| 23 | 2.38 | F 76% | 1.99 | 1.16 | 3.31 | 2.15 |
| 24 | 2.45 | F 65% | 0.33 | 0.70 | 1.48 | 0.83 |
| 25 | 2.53 | F 84% | 1.91 | 1.23 | 2.51 | 1.88 |
| 26 | 2.61 | F 69% | 1.12 | 1.30 | 1.67 | 1.37 |
| 27 | 2.70 | F 69% | −1.15 | −0.69 | 1.25 | −0.20 |
| 28 | 2.73 | F 65% | 0.94 | 0.31 | 1.24 | 0.83 |
| 29 | 2.91 | F 70% | −0.03 | 1.18 | 1.50 | 0.88 |
| 30 | 2.98 | F 80% | 0.66 | 0.67 | 1.59 | 0.97 |
| 31 | 3.05 | F 74% | 0.30 | 0.31 | 1.21 | 0.60 |
| 32 | 3.10 | F 78% | 0.81 | 0.96 | 0.55 | 0.77 |
| 33 | 3.16 | F 80% | 0.01 | 0.78 | 0.30 | 0.36 |
| 34 | 3.29 | F 82% | 1.01 | 0.49 | 1.01 | 0.84 |
| 35 | 3.36 | F 65% | −0.09 | 0.28 | 1.26 | 0.48 |
| 36 | 3.39 | F 79% | 0.12 | 1.44 | 1.05 | 0.87 |
| 37 | 3.51 | F 64% | 0.43 | 0.60 | 0.23 | 0.42 |
| 38 | 3.62 | F 77% | 0.65 | 0.05 | 0.78 | 0.49 |
| 39 | 3.69 | F 77% | −0.25 | 0.39 | 1.38 | 0.51 |
| 40 | 3.77 | F 85% | 0.54 | 1.02 | 0.51 | 0.69 |
| 41 | 3.79 | F 69% | 0.52 | 0.73 | 0.79 | 0.68 |
| 42 | 3.94 | F 79% | 0.63 | 0.90 | 0.70 | 0.75 |
| 43 | 4.02 | F 80% | 0.69 | 0.87 | 0.45 | 0.67 |
| 44 | 4.09 | F 75% | −0.34 | 0.79 | 0.41 | 0.28 |
| 45 | 4.22 | F 77% | 0.66 | 0.50 | 0.37 | 0.51 |
| 46 | 4.28 | F 85% | 0.28 | 1.24 | 0.88 | 0.80 |
| 47 | 4.38 | F 72% | 0.30 | 0.66 | 0.45 | 0.47 |
| 48 | 4.42 | F 78% | −0.46 | 0.02 | 0.45 | 0.00 |
| 49 | 4.46 | F 62% | −0.57 | 0.15 | 0.10 | −0.11 |
| 50 | 4.57 | F 73% | 0.44 | 0.47 | 0.14 | 0.35 |
| 51 | 4.64 | F 73% | −0.51 | 0.24 | 0.19 | −0.03 |
| 52 | 4.71 | F 67% | 0.16 | 0.17 | 0.02 | 0.11 |
| 53 | 4.85 | F 75% | 0.69 | 0.22 | 0.14 | 0.35 |
| 54 | 4.93 | F 80% | 0.71 | 0.87 | 0.24 | 0.61 |
| 55 | 4.96 | F 68% | 0.36 | 0.26 | 0.31 | 0.31 |
| 56 | 5.03 | F 87% | 0.17 | 0.30 | 0.24 | 0.23 |
| 57 | 5.08 | F 60% | 0.38 | 0.35 | 0.38 | 0.37 |
| 58 | 5.15 | F 70% | 0.04 | 0.19 | 0.28 | 0.17 |
| 59 | 5.26 | F 79% | −0.06 | 0.40 | 0.50 | 0.28 |
| 60 | 5.29 | F 66% | −0.05 | 0.07 | 0.37 | 0.13 |
| 61 | 5.37 | F 81% | 0.54 | 0.24 | 0.27 | 0.35 |
| 62 | 5.42 | F 70% | −0.11 | 0.08 | 0.11 | 0.03 |
| 63 | 5.55 | F 87% | 0.10 | 0.04 | 0.36 | 0.17 |
| 64 | 5.59 | F 70% | 0.51 | 0.08 | 0.41 | 0.33 |
| 65 | 5.68 | F 70% | 0.79 | 0.67 | 0.36 | 0.61 |
| 66 | 5.73 | F 65% | 0.13 | 0.13 | 0.26 | 0.17 |
| 67 | 5.73 | F 81% | 0.18 | 0.43 | 0.14 | 0.25 |
| 68 | 5.82 | F 76% | 0.52 | 0.55 | 0.34 | 0.47 |
| 69 | 5.87 | F 83% | 0.62 | 0.52 | 0.34 | 0.50 |
| 70 | 5.98 | F 77% | 0.42 | 0.59 | 0.24 | 0.42 |
| 71 | 6.14 | F 67% | 0.43 | 0.38 | 0.25 | 0.36 |
| 72 | 6.24 | F 72% | 0.63 | 0.37 | 0.44 | 0.48 |
| 73 | 6.32 | F 81% | 0.75 | 0.38 | 0.20 | 0.44 |
| 74 | 6.34 | F 80% | 0.59 | 0.76 | 0.38 | 0.58 |
| 75 | 6.48 | F 82% | 0.87 | 0.72 | 0.26 | 0.62 |
| 76 | 6.51 | F 79% | 0.70 | 0.24 | 0.53 | 0.49 |
| 77 | 6.58 | F 75% | 0.83 | 0.16 | 0.49 | 0.49 |
| 78 | 6.60 | F 86% | 0.34 | 0.73 | 0.29 | 0.45 |
| 79 | 6.73 | F 78% | 0.35 | −0.05 | 0.10 | 0.13 |
| 80 | 6.79 | F 72% | 0.40 | 0.13 | 0.45 | 0.33 |
| 81 | 6.91 | F 70% | 0.93 | 0.51 | 0.36 | 0.60 |
| 82 | 6.95 | F 74% | 0.46 | 0.60 | 0.27 | 0.44 |
| 83 | 7.01 | F 76% | 0.88 | 0.89 | 0.50 | 0.76 |
| 84 | 7.08 | F 61% | 0.68 | 0.52 | 0.36 | 0.52 |
| 85 | 7.19 | F 81% | 0.85 | 0.01 | 0.19 | 0.35 |
| 86 | 7.24 | F 70% | 0.84 | 0.22 | 0.30 | 0.45 |
| 87 | 7.36 | F 77% | 0.72 | 0.42 | 0.28 | 0.47 |
| 88 | 7.41 | F 82% | 0.38 | 0.38 | 0.32 | 0.36 |
| 89 | 7.51 | F 79% | 0.37 | 0.38 | 0.37 | 0.37 |
| 90 | 7.62 | F 71% | 0.72 | 0.26 | 0.24 | 0.41 |
| 91 | 7.75 | F 80% | 0.53 | 0.55 | 0.48 | 0.52 |
| 92 | 7.83 | F 84% | 0.46 | 0.55 | 0.30 | 0.44 |
| 93 | 7.87 | F 83% | 0.56 | 0.24 | 0.18 | 0.32 |
| 94 | 7.99 | F 78% | 0.75 | 0.44 | 0.49 | 0.56 |
| 95 | 8.09 | F 83% | 0.47 | 0.46 | 0.56 | 0.50 |
| 96 | 8.12 | F 83% | 0.85 | 0.36 | 0.39 | 0.54 |
| 97 | 8.18 | F 85% | 0.56 | 0.54 | 0.45 | 0.52 |
| 98 | 8.25 | F 86% | 0.39 | 0.48 | 0.42 | 0.43 |
| 99 | 8.27 | F 82% | 0.51 | 0.33 | 0.46 | 0.44 |
| 100 | 8.39 | F 83% | 0.66 | 0.34 | 0.32 | 0.44 |
| 101 | 8.45 | F 83% | 0.85 | 0.72 | 0.27 | 0.61 |
| 102 | 8.52 | F 88% | 0.46 | 0.54 | 0.27 | 0.42 |
| 103 | 8.56 | F 86% | 0.80 | 0.33 | 0.23 | 0.45 |
| 104 | 8.67 | F 89% | 0.26 | 0.48 | 0.34 | 0.36 |
| 105 | 8.69 | F 73% | 0.79 | 0.40 | 0.41 | 0.53 |
| 106 | 8.73 | F 85% | 0.66 | 0.54 | 0.26 | 0.48 |
| 107 | 8.79 | F 84% | 0.65 | 0.42 | 0.33 | 0.47 |
| 108 | 8.90 | F 80% | 0.74 | 0.69 | 0.42 | 0.62 |
| 109 | 8.98 | F 83% | 0.39 | 0.68 | 0.28 | 0.45 |
| 110 | 9.07 | F 90% | 0.81 | 0.56 | 0.84 | 0.74 |
| 111 | 9.11 | F 84% | 0.47 | 0.59 | 0.34 | 0.47 |
| 112 | 9.19 | F 83% | 0.39 | 0.38 | 0.29 | 0.35 |
| 113 | 9.24 | F 86% | 0.08 | 0.56 | 0.15 | 0.26 |
| 114 | 9.32 | F 83% | 0.45 | 0.48 | 0.36 | 0.43 |
| 115 | 9.40 | F 81% | 0.11 | 0.46 | 0.19 | 0.25 |
| 116 | 9.55 | F 72% | 0.57 | 0.62 | 0.56 | 0.58 |
| 117 | 9.92 | F 85% | 0.09 | 0.02 | 0.51 | 0.21 |
| 118 | 9.99 | F 88% | 0.39 | 0.09 | 0.56 | 0.35 |
| 119 | 10.04 | F 77% | 0.64 | 0.38 | 0.11 | 0.37 |
| 120 | 10.28 | F 85% | 0.26 | 0.50 | 0.41 | 0.39 |
| 121 | 10.35 | F 79% | 0.20 | 0.08 | 0.30 | 0.19 |
| 122 | 10.57 | F 67% | 0.53 | 0.43 | 0.27 | 0.41 |
| 123 | 10.98 | F 77% | 0.03 | 0.27 | 0.18 | 0.16 |
| 124 | 11.16 | F 94% | −0.07 | 0.47 | 0.30 | 0.23 |
| 125 | 11.64 | F 96% | −0.27 | −0.07 | 0.03 | −0.10 |
| 126 | 11.80 | F 88% | 0.00 | 0.34 | 0.29 | 0.21 |
| 127 | 12.57 | F 91% | −0.11 | 0.45 | 0.15 | 0.16 |
| 128 | 12.85 | F 96% | 0.09 | 0.45 | 0.26 | 0.27 |
| 129 | 12.97 | F 95% | 0.28 | 0.56 | 0.16 | 0.33 |
| 130 | 13.25 | F 92% | 0.27 | 0.50 | 0.20 | 0.32 |
| 131 | 13.44 | F 97% | 0.14 | 0.32 | 0.11 | 0.19 |
| 132 | 13.50 | F 96% | 0.07 | 0.32 | 0.11 | 0.17 |
| 133 | 13.57 | F 90% | 0.29 | 0.38 | 0.16 | 0.28 |
| 134 | 13.83 | F 96% | 0.27 | 0.60 | 0.15 | 0.34 |
| 135 | 13.89 | F 91% | 0.44 | 0.59 | 0.20 | 0.41 |
| 136 | 14.12 | F 94% | 0.12 | 0.18 | 0.06 | 0.12 |
| 137 | 14.37 | F 94% | 0.05 | 0.31 | 0.15 | 0.17 |
| 138 | 14.43 | F 92% | 0.19 | 0.42 | 0.14 | 0.25 |
| 139 | 14.57 | F 92% | 0.20 | 0.38 | 0.25 | 0.27 |
| 140 | 14.80 | F 93% | 0.25 | 0.62 | 0.30 | 0.39 |
| 141 | 14.89 | F 92% | 0.27 | 0.59 | 0.27 | 0.38 |
| 142 | 14.98 | F 93% | 0.12 | 0.48 | 0.25 | 0.29 |
| 143 | 15.03 | F 91% | 0.21 | 0.53 | 0.29 | 0.34 |
| 144 | 15.18 | F 95% | 0.09 | 0.36 | 0.11 | 0.19 |
| 145 | 15.37 | F 91% | 0.12 | 0.48 | 0.13 | 0.24 |
| 146 | 15.50 | F 92% | 0.63 | 0.62 | 0.17 | 0.47 |
| 147 | 15.55 | F 93% | 0.11 | 0.42 | 0.05 | 0.20 |
| 148 | 15.81 | F 92% | −0.04 | 0.34 | 0.14 | 0.15 |
| 149 | 15.97 | F 88% | 0.58 | 0.76 | 0.15 | 0.50 |
| 150 | 16.10 | F 92% | 0.22 | 0.36 | 0.06 | 0.22 |
| 151 | 16.30 | F 93% | 0.18 | 0.39 | 0.23 | 0.27 |
| 152 | 16.52 | F 91% | 0.27 | 0.87 | 0.18 | 0.44 |
| 153 | 16.73 | F 91% | 0.32 | 0.18 | 0.22 | 0.24 |
| 154 | 16.93 | F 90% | 0.26 | 0.50 | 0.24 | 0.33 |
| 155 | 18.18 | F 96% | 0.15 | 0.30 | 0.19 | 0.21 |
| 156 | 18.55 | F 93% | 0.16 | 0.24 | 0.11 | 0.17 |
| 157 | 18.87 | F 95% | 0.19 | 0.26 | 0.08 | 0.18 |
| 158 | 19.09 | F 92% | 0.19 | 0.13 | 0.12 | 0.15 |
| 159 | 19.16 | F 92% | 0.03 | 0.14 | −0.04 | 0.04 |
| 160 | 19.47 | F 91% | 0.16 | 0.37 | −0.01 | 0.17 |
| 161 | 19.59 | F 89% | −0.08 | 0.18 | −0.08 | 0.01 |
| 162 | 19.71 | F 91% | 0.07 | 0.30 | 0.05 | 0.14 |
| 163 | 19.92 | F 94% | −0.06 | 0.13 | 0.09 | 0.05 |
| 164 | 20.15 | F 95% | 0.15 | 0.71 | 0.17 | 0.34 |
| 165 | 20.61 | F 91% | 0.17 | 0.02 | −0.06 | 0.04 |
| 166 | 20.74 | F 91% | 0.19 | −0.01 | −0.03 | 0.05 |
| 167 | 20.87 | F 91% | 0.04 | 0.04 | 0.03 | 0.04 |
| 168 | 21.01 | F 91% | 0.09 | 0.07 | 0.04 | 0.07 |
| 169 | 21.41 | F 90% | −0.33 | 0.21 | −0.11 | −0.08 |
| 170 | 21.91 | F 93% | 0.04 | 0.04 | −0.02 | 0.02 |
| 171 | 22.13 | F 89% | −0.11 | 0.27 | 0.11 | 0.09 |
| 172 | 22.77 | F 96% | 0.04 | 0.03 | −0.01 | 0.02 |
| 173 | 22.90 | F 96% | −0.07 | 0.05 | −0.08 | −0.03 |
| 174 | 23.08 | F 94% | −0.03 | 0.11 | −0.03 | 0.02 |

Over the whole mesh, with the branches numbered by frequency at each wave vector:

| Branch | Range (THz) | Mean γ | Its standard deviation | Heat capacity at 300 K (k) | Mostly |
| --- | --- | --- | --- | --- | --- |
| 1 | 0.33i to 0.92 | −2.69 | 3.65 | 0.957 | F 48% |
| 2 | 0.10 to 1.08 | 0.45 | 1.95 | 0.991 | F 46% |
| 3 | 0.27 to 1.27 | 0.25 | 1.41 | 0.998 | F 45% |
| 4 | 0.85 to 1.33 | 0.27 | 0.97 | 0.997 | F 49% |
| 5 | 1.00 to 1.42 | 0.80 | 0.56 | 0.997 | F 49% |
| 6 | 1.07 to 1.49 | 0.99 | 0.54 | 0.996 | F 49% |
| 7 | 1.14 to 1.57 | 1.06 | 0.55 | 0.996 | F 49% |
| 8 | 1.17 to 1.63 | 1.12 | 0.51 | 0.996 | F 50% |
| 9 | 1.26 to 1.71 | 1.10 | 0.50 | 0.995 | F 51% |
| 10 | 1.32 to 1.78 | 0.93 | 0.44 | 0.995 | F 51% |
| 11 | 1.42 to 1.85 | 1.05 | 0.48 | 0.994 | F 55% |
| 12 | 1.51 to 1.93 | 0.85 | 0.40 | 0.993 | F 57% |
| 13 | 1.64 to 2.03 | 1.01 | 0.46 | 0.993 | F 59% |
| 14 | 1.75 to 2.09 | 1.18 | 0.48 | 0.992 | F 61% |
| 15 | 1.82 to 2.14 | 1.37 | 0.49 | 0.992 | F 63% |
| 16 | 1.93 to 2.20 | 1.40 | 0.46 | 0.991 | F 66% |
| 17 | 1.97 to 2.27 | 1.32 | 0.47 | 0.990 | F 65% |
| 18 | 2.06 to 2.31 | 1.21 | 0.54 | 0.990 | F 65% |
| 19 | 2.13 to 2.38 | 1.32 | 0.54 | 0.989 | F 67% |
| 20 | 2.19 to 2.47 | 1.34 | 0.60 | 0.989 | F 68% |
| 21 | 2.27 to 2.55 | 1.23 | 0.61 | 0.988 | F 68% |
| 22 | 2.31 to 2.61 | 1.25 | 0.63 | 0.987 | F 70% |
| 23 | 2.38 to 2.69 | 1.21 | 0.52 | 0.987 | F 71% |
| 24 | 2.43 to 2.73 | 1.20 | 0.56 | 0.986 | F 73% |
| 25 | 2.50 to 2.82 | 1.18 | 0.43 | 0.985 | F 74% |
| 26 | 2.57 to 2.87 | 0.90 | 0.34 | 0.984 | F 74% |
| 27 | 2.64 to 2.93 | 0.80 | 0.31 | 0.984 | F 73% |
| 28 | 2.74 to 3.05 | 0.91 | 0.24 | 0.982 | F 72% |
| 29 | 2.85 to 3.12 | 0.65 | 0.25 | 0.981 | F 71% |
| 30 | 2.91 to 3.18 | 0.74 | 0.27 | 0.981 | F 70% |
| 31 | 3.00 to 3.26 | 0.65 | 0.33 | 0.979 | F 70% |
| 32 | 3.07 to 3.33 | 0.54 | 0.20 | 0.978 | F 72% |
| 33 | 3.12 to 3.41 | 0.61 | 0.30 | 0.977 | F 73% |
| 34 | 3.19 to 3.46 | 0.63 | 0.27 | 0.976 | F 74% |
| 35 | 3.30 to 3.52 | 0.62 | 0.28 | 0.975 | F 75% |
| 36 | 3.41 to 3.59 | 0.58 | 0.25 | 0.974 | F 75% |
| 37 | 3.49 to 3.66 | 0.64 | 0.22 | 0.973 | F 75% |
| 38 | 3.55 to 3.73 | 0.61 | 0.20 | 0.972 | F 75% |
| 39 | 3.67 to 3.84 | 0.57 | 0.19 | 0.971 | F 75% |
| 40 | 3.72 to 3.90 | 0.51 | 0.17 | 0.970 | F 74% |
| 41 | 3.80 to 3.97 | 0.43 | 0.21 | 0.968 | F 74% |
| 42 | 3.90 to 4.01 | 0.39 | 0.17 | 0.967 | F 72% |
| 43 | 3.99 to 4.10 | 0.34 | 0.19 | 0.966 | F 72% |
| 44 | 4.06 to 4.18 | 0.32 | 0.11 | 0.965 | F 72% |
| 45 | 4.16 to 4.29 | 0.42 | 0.13 | 0.963 | F 74% |
| 46 | 4.23 to 4.35 | 0.45 | 0.18 | 0.962 | F 72% |
| 47 | 4.31 to 4.40 | 0.38 | 0.16 | 0.961 | F 74% |
| 48 | 4.36 to 4.46 | 0.39 | 0.12 | 0.959 | F 71% |
| 49 | 4.43 to 4.55 | 0.28 | 0.11 | 0.958 | F 71% |
| 50 | 4.51 to 4.62 | 0.34 | 0.15 | 0.957 | F 71% |
| 51 | 4.61 to 4.71 | 0.30 | 0.14 | 0.955 | F 74% |
| 52 | 4.67 to 4.78 | 0.25 | 0.14 | 0.954 | F 71% |
| 53 | 4.76 to 4.87 | 0.34 | 0.13 | 0.952 | F 74% |
| 54 | 4.83 to 4.95 | 0.34 | 0.13 | 0.951 | F 75% |
| 55 | 4.90 to 5.00 | 0.30 | 0.14 | 0.949 | F 75% |
| 56 | 4.96 to 5.08 | 0.33 | 0.14 | 0.948 | F 76% |
| 57 | 5.03 to 5.16 | 0.29 | 0.14 | 0.947 | F 75% |
| 58 | 5.07 to 5.20 | 0.31 | 0.09 | 0.946 | F 74% |
| 59 | 5.15 to 5.29 | 0.32 | 0.16 | 0.944 | F 75% |
| 60 | 5.24 to 5.35 | 0.27 | 0.12 | 0.942 | F 75% |
| 61 | 5.29 to 5.40 | 0.38 | 0.11 | 0.941 | F 75% |
| 62 | 5.36 to 5.48 | 0.29 | 0.14 | 0.940 | F 76% |
| 63 | 5.43 to 5.56 | 0.43 | 0.16 | 0.938 | F 78% |
| 64 | 5.50 to 5.63 | 0.44 | 0.20 | 0.936 | F 79% |
| 65 | 5.59 to 5.69 | 0.39 | 0.17 | 0.935 | F 80% |
| 66 | 5.65 to 5.75 | 0.38 | 0.14 | 0.933 | F 77% |
| 67 | 5.72 to 5.83 | 0.40 | 0.13 | 0.932 | F 79% |
| 68 | 5.79 to 5.90 | 0.48 | 0.12 | 0.930 | F 79% |
| 69 | 5.87 to 5.98 | 0.42 | 0.09 | 0.929 | F 79% |
| 70 | 5.91 to 6.09 | 0.42 | 0.13 | 0.926 | F 78% |
| 71 | 6.01 to 6.16 | 0.42 | 0.12 | 0.925 | F 78% |
| 72 | 6.14 to 6.26 | 0.46 | 0.12 | 0.922 | F 81% |
| 73 | 6.19 to 6.38 | 0.55 | 0.10 | 0.920 | F 82% |
| 74 | 6.27 to 6.46 | 0.50 | 0.11 | 0.918 | F 80% |
| 75 | 6.41 to 6.54 | 0.53 | 0.10 | 0.915 | F 80% |
| 76 | 6.52 to 6.61 | 0.40 | 0.11 | 0.913 | F 79% |
| 77 | 6.59 to 6.70 | 0.31 | 0.13 | 0.911 | F 79% |
| 78 | 6.64 to 6.75 | 0.34 | 0.08 | 0.909 | F 78% |
| 79 | 6.72 to 6.84 | 0.41 | 0.09 | 0.907 | F 76% |
| 80 | 6.80 to 6.90 | 0.39 | 0.13 | 0.906 | F 76% |
| 81 | 6.86 to 6.97 | 0.40 | 0.11 | 0.904 | F 77% |
| 82 | 6.94 to 7.03 | 0.47 | 0.11 | 0.902 | F 76% |
| 83 | 6.99 to 7.11 | 0.50 | 0.11 | 0.900 | F 76% |
| 84 | 7.07 to 7.17 | 0.50 | 0.13 | 0.899 | F 76% |
| 85 | 7.14 to 7.26 | 0.42 | 0.10 | 0.897 | F 79% |
| 86 | 7.23 to 7.37 | 0.39 | 0.07 | 0.894 | F 79% |
| 87 | 7.31 to 7.46 | 0.39 | 0.05 | 0.892 | F 78% |
| 88 | 7.35 to 7.51 | 0.40 | 0.06 | 0.890 | F 80% |
| 89 | 7.46 to 7.60 | 0.43 | 0.05 | 0.887 | F 80% |
| 90 | 7.55 to 7.71 | 0.44 | 0.07 | 0.885 | F 81% |
| 91 | 7.65 to 7.81 | 0.47 | 0.08 | 0.882 | F 83% |
| 92 | 7.69 to 7.87 | 0.49 | 0.10 | 0.880 | F 81% |
| 93 | 7.75 to 7.98 | 0.52 | 0.09 | 0.878 | F 81% |
| 94 | 7.83 to 8.05 | 0.45 | 0.07 | 0.875 | F 79% |
| 95 | 7.90 to 8.12 | 0.48 | 0.06 | 0.874 | F 84% |
| 96 | 7.98 to 8.17 | 0.48 | 0.06 | 0.872 | F 83% |
| 97 | 8.06 to 8.22 | 0.49 | 0.06 | 0.870 | F 86% |
| 98 | 8.10 to 8.33 | 0.46 | 0.06 | 0.868 | F 87% |
| 99 | 8.18 to 8.36 | 0.46 | 0.06 | 0.866 | F 86% |
| 100 | 8.23 to 8.47 | 0.47 | 0.06 | 0.863 | F 84% |
| 101 | 8.35 to 8.50 | 0.49 | 0.09 | 0.862 | F 85% |
| 102 | 8.42 to 8.56 | 0.48 | 0.08 | 0.859 | F 84% |
| 103 | 8.49 to 8.61 | 0.47 | 0.07 | 0.858 | F 85% |
| 104 | 8.54 to 8.69 | 0.40 | 0.05 | 0.856 | F 88% |
| 105 | 8.59 to 8.74 | 0.39 | 0.05 | 0.854 | F 87% |
| 106 | 8.63 to 8.80 | 0.43 | 0.07 | 0.853 | F 86% |
| 107 | 8.77 to 8.84 | 0.45 | 0.10 | 0.850 | F 85% |
| 108 | 8.83 to 8.95 | 0.44 | 0.08 | 0.847 | F 84% |
| 109 | 8.91 to 9.06 | 0.40 | 0.05 | 0.845 | F 83% |
| 110 | 8.96 to 9.11 | 0.45 | 0.06 | 0.842 | F 84% |
| 111 | 9.07 to 9.19 | 0.46 | 0.07 | 0.839 | F 80% |
| 112 | 9.17 to 9.28 | 0.45 | 0.08 | 0.837 | F 79% |
| 113 | 9.25 to 9.43 | 0.54 | 0.09 | 0.834 | F 78% |
| 114 | 9.32 to 9.49 | 0.52 | 0.09 | 0.830 | F 76% |
| 115 | 9.42 to 9.64 | 0.45 | 0.10 | 0.827 | F 80% |
| 116 | 9.54 to 9.77 | 0.37 | 0.07 | 0.822 | F 78% |
| 117 | 9.91 to 9.98 | 0.34 | 0.06 | 0.813 | F 78% |
| 118 | 9.97 to 10.17 | 0.38 | 0.11 | 0.809 | F 85% |
| 119 | 10.03 to 10.28 | 0.30 | 0.11 | 0.807 | F 78% |
| 120 | 10.29 to 10.46 | 0.34 | 0.08 | 0.799 | F 83% |
| 121 | 10.37 to 10.62 | 0.14 | 0.12 | 0.795 | F 73% |
| 122 | 10.54 to 10.92 | 0.55 | 0.07 | 0.787 | F 69% |
| 123 | 10.99 to 11.12 | 0.13 | 0.04 | 0.775 | F 88% |
| 124 | 11.13 to 11.42 | 0.17 | 0.06 | 0.768 | F 89% |
| 125 | 11.50 to 11.64 | 0.06 | 0.12 | 0.758 | F 92% |
| 126 | 11.81 to 12.24 | 0.16 | 0.03 | 0.741 | F 85% |
| 127 | 12.46 to 12.61 | 0.13 | 0.03 | 0.723 | F 89% |
| 128 | 12.69 to 12.91 | 0.21 | 0.03 | 0.712 | F 95% |
| 129 | 12.89 to 13.13 | 0.33 | 0.03 | 0.706 | F 92% |
| 130 | 13.05 to 13.32 | 0.34 | 0.02 | 0.700 | F 95% |
| 131 | 13.29 to 13.55 | 0.29 | 0.05 | 0.689 | F 95% |
| 132 | 13.52 to 13.64 | 0.29 | 0.06 | 0.684 | F 93% |
| 133 | 13.57 to 13.90 | 0.27 | 0.05 | 0.678 | F 94% |
| 134 | 13.76 to 14.03 | 0.17 | 0.12 | 0.672 | F 94% |
| 135 | 13.90 to 14.26 | 0.22 | 0.09 | 0.665 | F 93% |
| 136 | 14.12 to 14.41 | 0.23 | 0.11 | 0.660 | F 93% |
| 137 | 14.33 to 14.50 | 0.29 | 0.06 | 0.654 | F 94% |
| 138 | 14.43 to 14.63 | 0.31 | 0.04 | 0.649 | F 93% |
| 139 | 14.57 to 14.76 | 0.32 | 0.05 | 0.644 | F 93% |
| 140 | 14.73 to 14.93 | 0.34 | 0.04 | 0.638 | F 94% |
| 141 | 14.87 to 15.07 | 0.32 | 0.06 | 0.634 | F 93% |
| 142 | 14.94 to 15.13 | 0.27 | 0.06 | 0.631 | F 93% |
| 143 | 15.05 to 15.25 | 0.22 | 0.05 | 0.626 | F 93% |
| 144 | 15.18 to 15.41 | 0.25 | 0.09 | 0.620 | F 93% |
| 145 | 15.36 to 15.53 | 0.25 | 0.07 | 0.615 | F 92% |
| 146 | 15.50 to 15.83 | 0.37 | 0.08 | 0.608 | F 90% |
| 147 | 15.58 to 15.87 | 0.35 | 0.09 | 0.603 | F 91% |
| 148 | 15.76 to 16.06 | 0.29 | 0.07 | 0.598 | F 91% |
| 149 | 15.98 to 16.20 | 0.33 | 0.06 | 0.591 | F 91% |
| 150 | 16.12 to 16.34 | 0.27 | 0.04 | 0.586 | F 91% |
| 151 | 16.32 to 16.54 | 0.28 | 0.05 | 0.580 | F 91% |
| 152 | 16.44 to 16.71 | 0.34 | 0.06 | 0.574 | F 90% |
| 153 | 16.57 to 17.10 | 0.32 | 0.05 | 0.565 | F 91% |
| 154 | 17.00 to 17.95 | 0.28 | 0.04 | 0.544 | F 91% |
| 155 | 18.06 to 18.52 | 0.18 | 0.02 | 0.513 | F 94% |
| 156 | 18.17 to 18.79 | 0.19 | 0.03 | 0.505 | F 94% |
| 157 | 18.45 to 18.95 | 0.16 | 0.03 | 0.499 | F 93% |
| 158 | 18.67 to 19.10 | 0.17 | 0.03 | 0.493 | F 93% |
| 159 | 18.91 to 19.24 | 0.18 | 0.06 | 0.486 | F 92% |
| 160 | 19.07 to 19.57 | 0.20 | 0.04 | 0.478 | F 93% |
| 161 | 19.39 to 19.68 | 0.04 | 0.03 | 0.471 | F 93% |
| 162 | 19.45 to 19.80 | 0.03 | 0.03 | 0.466 | F 93% |
| 163 | 19.92 to 20.12 | 0.21 | 0.14 | 0.454 | F 93% |
| 164 | 20.06 to 20.25 | 0.17 | 0.15 | 0.449 | F 91% |
| 165 | 20.62 to 20.74 | 0.01 | 0.02 | 0.431 | F 91% |
| 166 | 20.75 to 20.96 | 0.03 | 0.02 | 0.425 | F 90% |
| 167 | 20.88 to 21.15 | 0.01 | 0.03 | 0.420 | F 90% |
| 168 | 21.06 to 21.63 | −0.04 | 0.04 | 0.406 | F 90% |
| 169 | 21.41 to 21.82 | 0.03 | 0.05 | 0.399 | F 91% |
| 170 | 21.82 to 21.98 | 0.04 | 0.01 | 0.393 | F 92% |
| 171 | 22.02 to 22.21 | 0.03 | 0.02 | 0.387 | F 89% |
| 172 | 22.69 to 22.84 | 0.03 | 0.01 | 0.367 | F 96% |
| 173 | 22.79 to 22.98 | 0.01 | 0.03 | 0.364 | F 96% |
| 174 | 22.84 to 23.12 | 0.00 | 0.02 | 0.361 | F 95% |

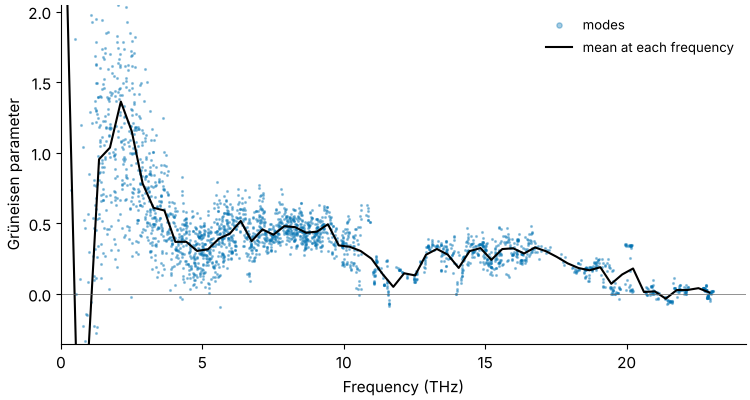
The volume Grüneisen parameters of 2,500 modes of F2 picked at random from the mesh, of which 37 lie outside the plot. A positive one softens as the crystal swells. Modes with a negative one hold 2.8% of the heat capacity at 300 K.

#### Expansion to first order

Warming at a fixed cell builds up a thermal pressure, positive in compression, whose slope with temperature is Σ c·γᵢ/V over the modes, where c is a mode's heat capacity. Letting the cell yield turns that into α = S·Σ c·γ/V. At 300 K, Cv = 2.4601 k per atom and V = 14.358 Å³ per atom, so Cv/V = 2.3656 MPa/K.

| Direction | γ, weighted by heat capacity | Thermal pressure's slope (MPa/K) | α (10⁻⁶/K) |
| --- | --- | --- | --- |
| xx | 0.424 | 1.003 | 22.73 |
| yy | 0.517 | 1.222 | 9.52 |
| zz | 0.492 | 1.163 | 36.62 |
| yz | −0.105 | −0.247 | 6.09 |
| xz | −0.020 | −0.047 | −6.49 |
| xy | −0.038 | −0.090 | −5.34 |

The first three add up to a volume coefficient of 68.9×10⁻⁶/K, and the shears are engineering strains. The tensor's principal values are 8.8, 22.3, 37.8×10⁻⁶/K. Zero-point motion alone swells the static cell by 1.22% in volume. The heat capacity at constant pressure adds T·V·α·C·α, which is 0.0238 k per atom at 300 K.

| T (K) | γ = αBV/Cv | α along a (10⁻⁶/K) | along b | along c | α volume | Volume over the static one (%) | Cp (J/(K mol of atoms)) |
| --- | --- | --- | --- | --- | --- | --- | --- |
| 30 | 0.016 | −5.74 | 1.98 | −3.39 | 0.40 | 1.203 | 2.379 |
| 40 | 0.198 | −3.62 | 2.51 | 1.11 | 7.67 | 1.207 | 3.656 |
| 50 | 0.272 | −1.35 | 2.97 | 5.09 | 14.20 | 1.218 | 4.940 |
| 75 | 0.333 | 4.41 | 4.01 | 13.31 | 28.12 | 1.272 | 7.983 |
| 100 | 0.349 | 9.42 | 4.95 | 19.65 | 39.10 | 1.356 | 10.599 |
| 125 | 0.351 | 13.25 | 5.79 | 24.32 | 47.36 | 1.465 | 12.771 |
| 150 | 0.348 | 16.06 | 6.55 | 27.68 | 53.47 | 1.591 | 14.575 |
| 200 | 0.336 | 19.59 | 7.76 | 31.83 | 61.42 | 1.881 | 17.337 |
| 250 | 0.326 | 21.56 | 8.64 | 34.07 | 66.03 | 2.200 | 19.276 |
| 300 | 0.318 | 22.73 | 9.26 | 35.37 | 68.87 | 2.538 | 20.653 |
| 350 | 0.312 | 23.47 | 9.70 | 36.18 | 70.72 | 2.887 | 21.648 |
| 400 | 0.307 | 23.96 | 10.02 | 36.71 | 71.98 | 3.244 | 22.386 |
| 450 | 0.304 | 24.31 | 10.25 | 37.07 | 72.87 | 3.606 | 22.945 |
| 500 | 0.301 | 24.56 | 10.43 | 37.33 | 73.52 | 3.973 | 23.379 |
| 600 | 0.298 | 24.88 | 10.68 | 37.66 | 74.39 | 4.712 | 24.006 |
| 700 | 0.296 | 25.08 | 10.84 | 37.87 | 74.93 | 5.459 | 24.434 |
| 800 | 0.294 | 25.21 | 10.94 | 38.00 | 75.28 | 6.210 | 24.749 |

Under 30 K the mesh is too coarse for the few modes that count. By 900 K the strain from warming has passed 1.7% in the mean or 3% in one direction, and a theory of first order gives no value.

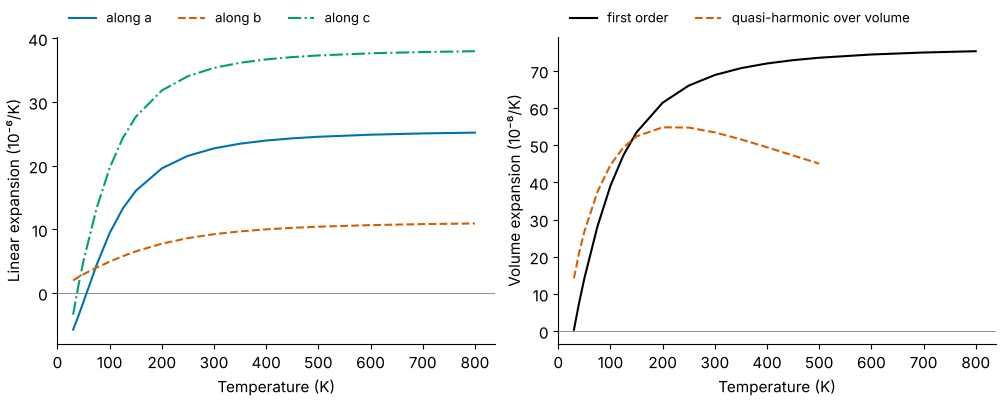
The coefficients of thermal expansion of F2, along the conventional cell's axes to first order (left) and of its volume (right). The first-order curves end before the strain from warming passes 1.7% in the mean or 3% in one direction. The quasi-harmonic curve ends where its least free energy leaves the volumes in the fit, or at 1,000 K.

#### The quasi-harmonic approximation over volume

At each of these volumes the cell's shape and the atoms were relaxed in the static potential, and the phonons were calculated again. Energies are in meV per atom, the static one being measured from the static minimum.

| Change (%) | Volume (Å³/atom) | Static energy | Static pressure (GPa) | Lowest mode (THz) | Mean (THz) | Phonons' free energy at 0 K | 300 K | 600 K | 900 K | In the fit |
| --- | --- | --- | --- | --- | --- | --- | --- | --- | --- | --- |
| −3.5 | 13.856 | 0.71 | 0.505 | 0.27i | 8.921 | 55.34 | 16.36 | −88.11 | −230.37 | yes |
| −2.0 | 14.071 | 0.21 | 0.247 | 0.29i | 8.880 | 55.09 | 15.64 | −89.47 | −232.39 | yes |
| −1.0 | 14.215 | 0.05 | 0.111 | 0.30i | 8.857 | 54.94 | 15.26 | −90.17 | −233.40 | yes |
| 0.0 | 14.358 | 0.00 | 0.000 | 0.33i | 8.837 | 54.82 | 14.96 | −90.73 | −234.24 | yes |
| 1.0 | 14.502 | 0.05 | −0.120 | 0.32i | 8.817 | 54.70 | 14.70 | −91.22 | −234.96 | yes |
| 2.0 | 14.646 | 0.22 | −0.254 | 0.32i | 8.796 | 54.57 | 14.39 | −91.80 | −235.82 | yes |
| 3.5 | 14.861 | 0.68 | −0.419 | 0.33i | 8.769 | 54.40 | 13.94 | −92.65 | −237.08 | yes |
| 5.0 | 15.076 | 1.31 | −0.494 | 0.33i | 8.753 | 54.30 | 13.64 | −93.21 | −237.90 | no |
| 7.0 | 15.364 | 1.76 | −0.520 | 0.31i | 8.759 | 54.34 | 13.81 | −92.85 | −237.37 | no |
| 9.5 | 15.722 | 2.99 | −0.523 | 0.33i | 8.750 | 54.28 | 13.50 | −93.46 | −238.26 | no |

Modes that are imaginary or under 0.1 THz are left out of the sums, and take their entropy with them. So the fit uses the longest run of volumes round the static one in which a real lowest mode keeps a third of its frequency, the share that is left out changes by under 0.05%, the cell relaxed, and the results lie on smooth curves.

The static energy is fitted by a third-order Birch–Murnaghan curve, which gives the calculated pressures within 0.04 GPa, and the phonons' free energy by a parabola, which misses it at 300 K by at most 0.059 meV per atom. Their sum F is least at the equilibrium volume. There B = V·∂²F/∂V², α = (∂s/∂V)/B with s the entropy, and Cp = Cv + T·V·B·α².

| T (K) | Volume (Å³/atom) | B (GPa) | α volume (10⁻⁶/K) | The same to first order | Cp (J/(K mol of atoms)) |
| --- | --- | --- | --- | --- | --- |
| 0 | 14.5105 | 13.3 | 0.0 | 0.0 | 0.000 |
| 50 | 14.5183 | 13.4 | 26.8 | 14.2 | 4.975 |
| 75 | 14.5301 | 13.5 | 37.4 | 28.1 | 8.024 |
| 100 | 14.5451 | 13.7 | 44.7 | 39.1 | 10.640 |
| 125 | 14.5622 | 13.8 | 49.4 | 47.4 | 12.809 |
| 150 | 14.5808 | 14.0 | 52.4 | 53.5 | 14.605 |
| 200 | 14.6203 | 14.4 | 54.8 | 61.4 | 17.346 |
| 250 | 14.6605 | 14.8 | 54.7 | 66.0 | 19.257 |
| 300 | 14.7002 | 15.2 | 53.4 | 68.9 | 20.602 |
| 350 | 14.7389 | 15.6 | 51.6 | 70.7 | 21.563 |
| 400 | 14.7761 | 16.0 | 49.4 | 72.0 | 22.264 |
| 450 | 14.8120 | 16.4 | 47.2 | 72.9 | 22.786 |
| 500 | 14.8462 | 16.9 | 45.0 | 73.5 | 23.181 |

By 600 K the least free energy has left the volumes in the fit, and no value is given.

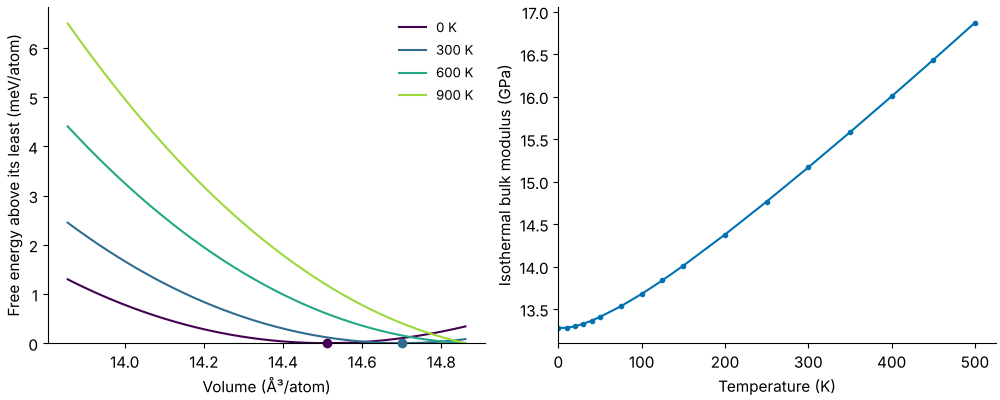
The fitted quasi-harmonic free energy of F2 against volume, each curve measured from its own lowest value, with a dot on each minimum that lies inside the range (left). The bulk modulus is the curvature at the minimum (right).

#### Error bars

The first-order calculation was repeated with a supercell of 1276 atoms, a mesh of 8×4×2 and strains of ±1.0%. Its lowest mode is 0.51i THz. At 300 K the two runs give the following.

| Run | α along a (10⁻⁶/K) | along b | along c | α volume | γ = αBV/Cv | Static B (GPa) | Cp (J/(K mol of atoms)) | Entropy (J/(K mol of atoms)) |
| --- | --- | --- | --- | --- | --- | --- | --- | --- |
| Main | 22.73 | 9.26 | 35.37 | 68.87 | 0.32 | 10.91 | 20.65 | 25.57 |
| Repeated | 27.45 | 9.03 | 39.97 | 75.91 | 0.36 | 11.28 | 20.67 | 25.60 |

The fit over volume was repeated without an outer volume.

| Fit | B (GPa) | α volume (10⁻⁶/K) |
| --- | --- | --- |
| All volumes | 15.17 | 53.44 |
| Without the smallest | 13.94 | 64.54 |

The potential was tested against r²SCAN+rVV10 in a cell of 58 atoms of F2, at rest and with every atom moved at random by about 0.06 Å along each axis, one way and then the opposite way. The part of the forces that changes sign is harmonic, and the part that keeps its sign is anharmonic.

| Part | DFT's rms force (eV/Å) | The potential's over DFT's, by least squares | Rms miss |
| --- | --- | --- | --- |
| Harmonic | 1.4290 | 0.98 | 3% |
| Anharmonic | 0.3400 | 0.97 | 3% |

Scaling each set of constants to match DFT gives a further row. The expansion goes as the cubic constants over the square of the harmonic ones, γ as their plain ratio, B as the harmonic ones, and the entropy as −1.5R times their logarithm.

| Value | Source | Arithmetic | Change |
| --- | --- | --- | --- |
| Volume expansion, first order (10⁻⁶/K) | supercell, mesh and strain | 75.91 − 68.87 | 7.04 |
| Volume expansion, first order (10⁻⁶/K) | the two theories | 53.44 − 68.87 | −15.43 |
| Volume expansion, first order (10⁻⁶/K) | the overall force ratio to DFT | 68.87 × (0.98²/0.97 − 1) | −0.68 |
| Volume expansion, quasi-harmonic over volume (10⁻⁶/K) | the two theories | 68.87 − 53.44 | 15.43 |
| Volume expansion, quasi-harmonic over volume (10⁻⁶/K) | the fit's range | 64.54 − 53.44 | 11.10 |
| Volume expansion, quasi-harmonic over volume (10⁻⁶/K) | the overall force ratio to DFT | 53.44 × (0.98²/0.97 − 1) | −0.53 |
| Grüneisen parameter, αBV/Cv | supercell, mesh and strain | 0.36 − 0.32 | 0.04 |
| Grüneisen parameter, αBV/Cv | the two theories | −15.43 × 0.0046, which is BV/Cv in 10⁶ K | −0.07 |
| Grüneisen parameter, αBV/Cv | the overall force ratio to DFT | 0.32 × (0.98/0.97 − 1) | 0.00 |
| Cp (J/(K mol of atoms)) | supercell, mesh and strain | 20.67 − 20.65 | 0.02 |
| Cp (J/(K mol of atoms)) | the expansion's bar | 2 × 16.97/68.87 × 0.20, which is Cp − Cv | 0.10 |
| Vibrational entropy (J/(K mol of atoms)) | supercell, mesh and strain | 25.60 − 25.57 | 0.03 |
| Vibrational entropy (J/(K mol of atoms)) | the overall force ratio to DFT | 1.5R × ln 0.98 | −0.25 |
| Static bulk modulus (GPa) | supercell, mesh and strain | 11.28 − 10.91 | 0.37 |
| Static bulk modulus (GPa) | the overall force ratio to DFT | 10.91 × (1/0.98 − 1) | 0.22 |
| Bulk modulus, quasi-harmonic over volume (GPa) | the fit's range | 13.94 − 15.17 | −1.23 |
| Bulk modulus, quasi-harmonic over volume (GPa) | the overall force ratio to DFT | 15.17 × (1/0.98 − 1) | 0.31 |

A value's bar is the root of the sum of the squares of its changes, and at least one in the last place that is printed.

### The polymorph's values

| At 300 K | Value | Error bar | The bar covers |
| --- | --- | --- | --- |
| Volume expansion, first order (10⁻⁶/K) | 68.9 | ±17.0 | supercell, mesh and strain; the two theories; the overall force ratio to DFT |
| Volume expansion, quasi-harmonic over volume (10⁻⁶/K) | 53.4 | ±19.0 | the two theories; the fit's range; the overall force ratio to DFT |
| Grüneisen parameter, αBV/Cv | 0.32 | ±0.08 | supercell, mesh and strain; the two theories; the overall force ratio to DFT |
| Cp (J/(K mol of atoms)) | 20.65 | ±0.10 | supercell, mesh and strain; the expansion's bar |
| Vibrational entropy (J/(K mol of atoms)) | 25.57 | ±0.25 | supercell, mesh and strain; the overall force ratio to DFT |
| Static bulk modulus (GPa) | 10.9 | ±0.4 | supercell, mesh and strain; the overall force ratio to DFT |
| Bulk modulus, quasi-harmonic over volume (GPa) | 15.2 | ±1.3 | the fit's range; the overall force ratio to DFT |
| Cp (J/(g K)) | 0.485 | ±0.002 | supercell, mesh and strain; the expansion's bar |
| Debye temperature of the hot limit, from the mean square frequency (K) | 660 | not calculated | nothing |

The linear expansion of F2 at 300 K, to first order and in 10⁻⁶/K, is:

| Run | Along a | Along b | Along c | Least principal value | Middle | Greatest |
| --- | --- | --- | --- | --- | --- | --- |
| Main | 22.7 | 9.3 | 35.4 | 8.8 | 22.3 | 37.8 |
| Repeated with other settings | 27.5 | 9.0 | 40.0 | 5.4 | 25.4 | 45.1 |

As a test, six supercells were drawn from the harmonic phonons' own distribution of displacements, with zero-point motion. This is the rms force that the harmonic constants miss in them, as a share of the whole, at the first of 100, 300 and 600 K where it passes 40%. The test's supercell is smaller than the phonons', and has harmonic constants of its own. A large share need not shift an element's mean frequency much.

| T (K) | All atoms of F2 | F | Zr | In | Ta |
| --- | --- | --- | --- | --- | --- |
| 300 | 43% | 46% | 26% | 35% | 42% |

No bar covers anharmonicity beyond the quasi-harmonic level or the functional's error. The test against DFT enters only as overall ratios of the forces in a fixed cell, and strains nothing, so the potential's error can be far over these bars, most of all in the bulk modulus. For these phonons DFT's structure of F2 was relaxed afresh in the learned potential, which changed it by 4.3% in volume and up to 0.54 Å in an atom's place. The phonons are those of the result, which can differ from the search's structure too. With the force constants interpolated between the supercell's own wave vectors, F2 has imaginary modes down to 0.33i THz, which are left out of any sum that meets them. At q = (0, 1/6, 0) in the conventional cell's reciprocal axes, interpolation gives 0.33i THz, and a supercell that holds that wave vector gives 0.22 THz. So that mode is an artefact of the interpolation. False softness tends to overstate the atoms' thermal motion, and makes other values that hang on the lowest modes less sure. In F2 43% of the rms force at 300 K isn't harmonic, so its values at that temperature and above are rough. No separate long-range electric term is added to the phonons, so the splitting of longitudinal from transverse optical modes is missing at Γ and rough near it. Values above room temperature assume that the phase survives.

The route over volume fits a parabola to the phonons' free energy and entropy. On the same volumes, other polynomials give:

| T (K) | Fit | Volume expansion (10⁻⁶/K) | Bulk modulus (GPa) |
| --- | --- | --- | --- |
| 300 | Parabola, as above | 53.4 | 15.2 |
| 300 | Cubic | 187.6 | 5.5 |
| 300 | Quartic | 106.3 | 9.2 |



The quasi-harmonic bulk modulus rises on warming here, which is suspect. The scan over volume keeps the shape of least static energy at each volume, and not that of least free energy. In another structure, where that was tested by freeing all six strains, it had left the expansion above 300 K too low. So the quasi-harmonic values are rough, most of all when hot.

## Optical properties of ZrTa2In3F23 in polymorph F2

Values are for ordering F2-1 (P1) alone. It stands for 100% of this polymorph's weight at 300 K, which includes any orderings that have no DFT of their own.

#### Set-up

The cell has 58 atoms, and these vectors in Å, which fix the axes x, y and z and all fractional coordinates: a₁ = (5.2471, -0.0237, 0.0134); a₂ = (0.5511, 9.7438, -0.0451); a₃ = (2.5834, 2.6236, 15.6044). The ground state is that of r²SCAN+rVV10 in VASP, at 600 eV on a 3×2×1 mesh, with 476 valence electrons.

```
       N       E                     dE             d eps       ncg     rms          rms(c)
DAV:   1    -0.705951014875E+03   -0.70595E+03   -0.15462E+01  4424   0.269E+01    0.918E+01
DAV:   2    -0.705397462439E+03    0.55355E+00   -0.19631E+00  4664   0.146E+01    0.560E+01
DAV:   3    -0.705439709594E+03   -0.42247E-01   -0.87792E-01  4624   0.663E+00    0.299E+00
DAV:   4    -0.705401429227E+03    0.38280E-01   -0.29276E-01  4416   0.603E+00    0.140E+00
DAV:   5    -0.705404506052E+03   -0.30768E-02   -0.44881E-02  4656   0.170E+00    0.118E+00
DAV:   6    -0.705405307842E+03   -0.80179E-03   -0.77514E-03  4672   0.726E-01    0.104E+00
DAV:   7    -0.705404834752E+03    0.47309E-03   -0.35261E-03  4584   0.592E-01    0.656E-02
DAV:   8    -0.705404826670E+03    0.80820E-05   -0.65460E-04  3832   0.214E-01    0.112E-01
DAV:   9    -0.705404843897E+03   -0.17227E-04   -0.63016E-05  2176   0.103E-01
   1 F= -.70540484E+03 E0= -.70540484E+03  d E =-.121236E-11
```

Its density was then held while many empty bands were found on other meshes. ε₂ is the sum of the squared dipoles of all the vertical transitions at each energy, broadened by Gaussians of 0.1 eV, since tetrahedra need too much memory in so large a cell. This treats electrons and holes as independent, so it has no excitons, no local fields and no transitions that need a phonon. These are the optical run's main settings.

```
ENCUT = 600
NBANDS = 466
ISMEAR = 0
SIGMA = 0.1
METAGGA = R2SCAN
LUSE_VDW = True
BPARAM = 11.95
CPARAM = 0.0093
ICHARG = 11
LOPTICS = True
OMEGAMAX = 120
NEDOS = 12001
CSHIFT = 1e-06
```

#### Convergence

On the 3×2×1 mesh VASP's real part begins with the static tensor:

```
  frequency dependent      REAL DIELECTRIC FUNCTION (independent particle, no local field effects) density-density
     E(ev)        X           Y           Z
    0.000000    2.323887    2.323634    2.294924
```

On the 4×3×2 mesh VASP's real part begins with the static tensor:

```
  frequency dependent      REAL DIELECTRIC FUNCTION (independent particle, no local field effects) density-density
     E(ev)        X           Y           Z
    0.000000    2.323302    2.323567    2.294907
```

| Mesh | Distinct points | Bands | Complete to (eV) | Least direct gap (eV) | ε₁(0) along x | Along y | Along z | Mean |
| --- | --- | --- | --- | --- | --- | --- | --- | --- |
| 3×2×1 | 4 | 480 | 29.88 | 5.569 | 2.324 | 2.324 | 2.295 | 2.314 |
| 4×3×2 | 14 | 480 | 29.76 | 5.569 | 2.323 | 2.324 | 2.295 | 2.314 |

A run is complete up to its top band's lowest level, measured from the valence top. VASP rounds the number of bands up to suit its processors, so two meshes can have unlike numbers. The finer mesh is the one used from here on. As a check, the static limit was also summed directly from the dipoles at the mesh's points, as ε = 1 + (8π e²/V) Σ w r²/ΔE, where r² is the squared dipole as a mean over x, y and z, with e² = 14.400 eV Å, V = 798.31 Å³ and w each point's weight with its spins. That gives 2.314, against 2.314 from VASP. Up to 27 eV, where both runs are complete, this sum is 2.211 on the coarser mesh and 2.211 on the finer. The table shows how this sum and the oscillator strengths build up with the transitions' energy.

| Up to (eV) | ε₁(0) so far | Electrons' worth of strength |
| --- | --- | --- |
| 6 | 1.001 | 0.01 |
| 7 | 1.035 | 0.91 |
| 8 | 1.217 | 7.00 |
| 9 | 1.384 | 13.82 |
| 10 | 1.474 | 18.57 |
| 11 | 1.574 | 24.95 |
| 12 | 1.677 | 32.82 |
| 13 | 1.778 | 41.95 |
| 14 | 1.840 | 48.42 |
| 16 | 1.914 | 58.05 |
| 18 | 1.978 | 68.80 |
| 20 | 2.041 | 81.90 |
| 22 | 2.101 | 97.16 |
| 24 | 2.153 | 112.91 |
| 26 | 2.194 | 128.02 |
| 28 | 2.228 | 142.36 |
| 30 | 2.253 | 154.27 |
| all | 2.314 | 204.57 |

A complete set of bands would give about the cell's 476 electrons, so 271 are missing, all in transitions above 29.76 eV. One electron's strength at the energy ΔE adds (4π e² ħ²/mV)/ΔE² = 1.73 eV²/ΔE² to the static permittivity. So the permittivity here is too low, by at most 271 × 1.73/29.76² = 0.53, and by less as far as those transitions lie higher.

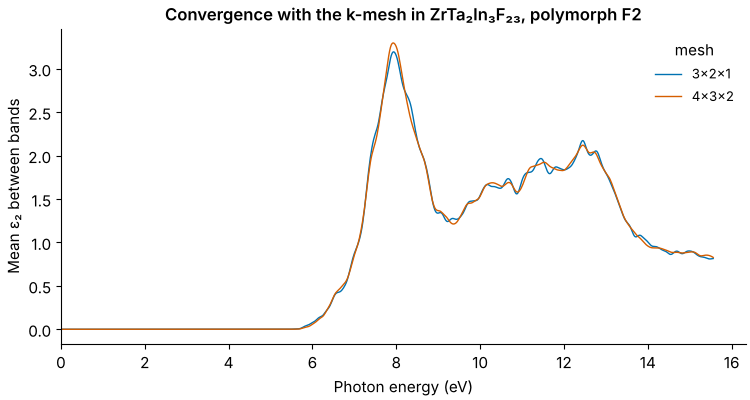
The mean ε₂ of transitions between bands on each k-mesh, as calculated, with no shift and no further smoothing.

#### The gap

The band edges were sought on the finer mesh and in a further run at the held density, at Γ and at the band edges' own points. These are VASP's levels in eV round the gap, where the edges and the least direct gap lie.

```
 k-point    10 :       0.5000    0.0000    0.5000
  band No.  band energies     occupation
    237      -1.2863      2.00000
    238      -1.2517      2.00000
    239       4.6603      0.00000
    240       4.7469      0.00000
 k-point     1 :       0.0000    0.0000    0.0000
  band No.  band energies     occupation
    237      -1.3133      2.00000
    238      -1.2965      2.00000
    239       4.2721      0.00000
    240       4.7026      0.00000
```

So r²SCAN+rVV10 has the valence top at (0.5, 0, 0.5) and the conduction bottom at Γ, and its gap is 4.2721 − (-1.2517) = 5.524 eV. The least direct gap is 5.569 eV, at Γ.

A semilocal functional tends to make gaps too narrow, so the levels were calculated again in the hybrid HSE06. A gap needs fewer k-points than a spectrum does. It was run at 500 eV on a 3×2×1 mesh, with the band edges' own points added at no weight where the mesh lacks them. r²SCAN was run first with the same settings and no rVV10, to give the starting orbitals and a gap to compare with.

```
 k-point     5 :       0.4000    0.0000    0.5000
  band No.  band energies     occupation
    237      -1.2780      2.00000
    238      -1.2495      2.00000
    239       4.6646      0.00000
    240       4.7534      0.00000
 k-point     1 :       0.0000    0.0000    0.0000
  band No.  band energies     occupation
    237      -1.3038      2.00000
    238      -1.2904      2.00000
    239       4.3179      0.00000
    240       4.7134      0.00000
```

Its gap is 4.3179 − (-1.2495) = 5.567 eV, and its least direct gap among these few points 5.608 eV. The hybrid then took these settings and cycles.

```
ENCUT = 500
NBANDS = 272
GGA = PE
LHFCALC = True
HFSCREEN = 0.20787
PRECFOCK = Fast
```

```
       N       E                     dE             d eps       ncg     rms          rms(c)
DAV:   1    -0.436375766459E+03   -0.43638E+03   -0.88737E+00  5248   0.130E+01    0.141E+02
DAV:   2    -0.436470656275E+03   -0.94890E-01   -0.86387E-01  5440   0.570E+00    0.152E+02
DAV:   3    -0.436460537265E+03    0.10119E-01   -0.15634E-01  5296   0.264E+00    0.149E+02
DAV:   4    -0.436460542182E+03   -0.49164E-05   -0.47474E-02  4720   0.129E+00    0.129E+02
DAV:   5    -0.436463075971E+03   -0.25338E-02   -0.18330E-02  3904   0.861E-01    0.109E+02
DAV:   6    -0.436465672486E+03   -0.25965E-02   -0.84468E-03  2944   0.689E-01    0.881E+01
DAV:   7    -0.436468158508E+03   -0.24860E-02   -0.52186E-03  2128   0.603E-01    0.687E+01
DAV:   8    -0.436469969795E+03   -0.18113E-02   -0.40588E-03  2128   0.632E-01    0.534E+01
DAV:   9    -0.436471386646E+03   -0.14169E-02   -0.35211E-03  2128   0.592E-01    0.421E+01
DAV:  10    -0.436472187208E+03   -0.80056E-03   -0.25701E-03  1936   0.612E-01    0.331E+01
DAV:  11    -0.436472773307E+03   -0.58610E-03   -0.22214E-03  1840   0.553E-01    0.265E+01
DAV:  12    -0.436473232093E+03   -0.45879E-03   -0.17884E-03  1840   0.563E-01
   1 F= -.43647323E+03 E0= -.43647323E+03  d E =-.635155E-53
```

These are its levels at every point that was run.

```
 k-point     1 :       0.0000    0.0000    0.0000
  band No.  band energies     occupation
    237      -2.3747      2.00000
    238      -2.3648      2.00000
    239       4.6866      0.00000
    240       5.1489      0.00000
 k-point     2 :       0.3333    0.0000    0.0000
  band No.  band energies     occupation
    237      -2.3492      2.00000
    238      -2.3421      2.00000
    239       5.0707      0.00000
    240       5.1816      0.00000
 k-point     3 :       0.0000    0.5000    0.0000
  band No.  band energies     occupation
    237      -2.3822      2.00000
    238      -2.3640      2.00000
    239       5.0019      0.00000
    240       5.1887      0.00000
 k-point     4 :       0.3333    0.5000    0.0000
  band No.  band energies     occupation
    237      -2.3503      2.00000
    238      -2.3460      2.00000
    239       5.0804      0.00000
    240       5.1898      0.00000
 k-point     5 :       0.4000    0.0000    0.5000
  band No.  band energies     occupation
    237      -2.3454      2.00000
    238      -2.3362      2.00000
    239       5.0918      0.00000
    240       5.1863      0.00000
```

The valence top lies at (0.4, 0, 0.5) and the conduction bottom at Γ, so the gap is 4.6866 − (-2.3362) = 7.023 eV. Among these points the least direct gap is 7.051 eV, at Γ. At the same settings the hybrid thus changes the gap by +1.455 eV. Those settings, with no rVV10, a lower cutoff and fewer points, take the gap from r²SCAN+rVV10's 5.524 to 5.567 eV, which no error bar here covers. Against the gap of the spectrum's own bands, HSE06's lies 7.0228 − 5.5238 = 1.4990 eV higher. Moving all their empty levels up by that puts their least direct gap at 5.569 + 1.499 = 7.07 eV.

For an error bar both were run again on a 2×1×1 mesh. First r²SCAN, then HSE06:

```
 k-point     2 :       0.5000    0.0000    0.0000
  band No.  band energies     occupation
    237      -1.2764      2.00000
    238      -1.2438      2.00000
    239       4.6682      0.00000
    240       4.7536      0.00000
 k-point     1 :       0.0000    0.0000    0.0000
  band No.  band energies     occupation
    237      -1.3047      2.00000
    238      -1.2885      2.00000
    239       4.3180      0.00000
    240       4.7115      0.00000
```

```
 k-point     2 :       0.5000    0.0000    0.0000
  band No.  band energies     occupation
    237      -2.3433      2.00000
    238      -2.3340      2.00000
    239       5.1008      0.00000
    240       5.1909      0.00000
 k-point     1 :       0.0000    0.0000    0.0000
  band No.  band energies     occupation
    237      -2.3753      2.00000
    238      -2.3652      2.00000
    239       4.6910      0.00000
    240       5.1508      0.00000
```

Here the gaps are 4.3180 − (-1.2438) = 5.562 eV and 4.6910 − (-2.3340) = 7.025 eV, so the hybrid's change is +1.463 eV. HSE06's gaps on the two meshes differ by |7.0228 − 7.0250| = 0.0022 eV.

Heavy atoms' orbitals make up part of the band edges, so r²SCAN was also run with spinors and spin–orbit coupling, self-consistently on a 3×2×1 mesh with the band edges' own points added. These are the edges without the coupling, and then with it, where each level holds one electron.

```
 k-point     5 :       0.4000    0.0000    0.5000
  band No.  band energies     occupation
    237      -1.2795      2.00000
    238      -1.2487      2.00000
    239       4.6633      0.00000
    240       4.7520      0.00000
 k-point     1 :       0.0000    0.0000    0.0000
  band No.  band energies     occupation
    237      -1.3050      2.00000
    238      -1.2899      2.00000
    239       4.3180      0.00000
    240       4.7120      0.00000
```

```
 k-point     7 :       0.4000    0.0000    0.5000
  band No.  band energies     occupation
    473      -1.2744      1.00000
    474      -1.2723      1.00000
    475      -1.2564      1.00000
    476      -1.2546      1.00000
    477       4.5257      0.00000
    478       4.5611      0.00000
    479       4.6545      0.00000
    480       4.6759      0.00000
 k-point     1 :       0.0000    0.0000    0.0000
  band No.  band energies     occupation
    473      -1.3019      1.00000
    474      -1.3019      1.00000
    475      -1.2930      1.00000
    476      -1.2930      1.00000
    477       4.3074      0.00000
    478       4.3074      0.00000
    479       4.5883      0.00000
    480       4.5883      0.00000
```

The gap goes from 4.3180 − (-1.2487) = 5.567 eV to 4.3074 − (-1.2546) = 5.562 eV, a change of -0.005 eV. Added to HSE06's gap, that gives 7.02 eV. The spectrum below leaves the coupling out.

#### Which transitions are allowed

A transition's oscillator strength along an axis is f = ΔE |r|² / (ħ²/2m), with r the dipole between its two states, read from VASP's file WAVEDER. It is added up over degenerate levels, for one spin. ħ²/2m is 3.810 eV Å². Here and below, physical constants are CODATA's. V1 is the highest filled band and C1 the lowest empty one. Here a transition counts as allowed if f reaches 0.05 along some axis, as forbidden if it stays under 0.001, and as weak in between. These are the lowest at the points of the further run, among those from at most the 11 highest filled bands to at most the 7 lowest empty ones, with r²SCAN+rVV10's own energies.

At Γ:

| ΔE (eV) | From | To | r² along x, y, z (Å²) | f along x | f along y | f along z | Kind |
| --- | --- | --- | --- | --- | --- | --- | --- |
| 5.569 | V1 (F p 98%) | C1 (In s 63%, F p 15% and F s 11%) | 0.0001, 0.0001, 0.0009 | 0.0001 | 0.0001 | 0.0014 | weak |
| 5.585 | V2 (F p 99%) | C1 (In s 63%, F p 15% and F s 11%) | 0.0003, 0.0022, 0.0003 | 0.0005 | 0.0032 | 0.0004 | weak |
| 5.606 | V3 (F p 98%) | C1 (In s 63%, F p 15% and F s 11%) | 0.0000, 0.0005, 0.0003 | 0.0001 | 0.0007 | 0.0004 | forbidden |
| 5.662 | V4 (F p 99%) | C1 (In s 63%, F p 15% and F s 11%) | 0.0010, 0.0000, 0.0010 | 0.0015 | 0.0000 | 0.0014 | weak |
| 5.798 | V5 (F p 98%) | C1 (In s 63%, F p 15% and F s 11%) | 0.0006, 0.0002, 0.0146 | 0.0009 | 0.0003 | 0.0221 | weak |
| 5.809 | V6 (F p 98%) | C1 (In s 63%, F p 15% and F s 11%) | 0.0003, 0.0041, 0.0057 | 0.0004 | 0.0062 | 0.0087 | weak |
| 5.838 | V7 (F p 97%) | C1 (In s 63%, F p 15% and F s 11%) | 0.0043, 0.0037, 0.0028 | 0.0065 | 0.0056 | 0.0043 | weak |
| 5.864 | V8 (F p 98%) | C1 (In s 63%, F p 15% and F s 11%) | 0.0019, 0.0024, 0.0320 | 0.0030 | 0.0037 | 0.0493 | weak |
| 5.924 | V9 (F p 97%) | C1 (In s 63%, F p 15% and F s 11%) | 0.0005, 0.0013, 0.0067 | 0.0007 | 0.0020 | 0.0104 | weak |
| 5.979 | V10 (F p 97%) | C1 (In s 63%, F p 15% and F s 11%) | 0.0004, 0.0023, 0.0258 | 0.0006 | 0.0037 | 0.0405 | weak |
| 5.999 | V1 (F p 98%) | C2 (Ta d 74% and F p 19%) | 0.0001, 0.0002, 0.0000 | 0.0001 | 0.0003 | 0.0000 | forbidden |
| 6.001 | V11 (F p 98%) | C1 (In s 63%, F p 15% and F s 11%) | 0.0128, 0.0000, 0.0047 | 0.0201 | 0.0000 | 0.0073 | weak |

At (0.4, 0, 0.5):

| ΔE (eV) | From | To | r² along x, y, z (Å²) | f along x | f along y | f along z | Kind |
| --- | --- | --- | --- | --- | --- | --- | --- |
| 5.909 | V1 (F p 98%) | C1 (Ta d 68% and F p 19%) | 0.0000, 0.0000, 0.0001 | 0.0000 | 0.0001 | 0.0002 | forbidden |
| 5.943 | V2 (F p 99%) | C1 (Ta d 68% and F p 19%) | 0.0005, 0.0005, 0.0002 | 0.0008 | 0.0008 | 0.0003 | forbidden |
| 5.996 | V3 (F p 98%) | C1 (Ta d 68% and F p 19%) | 0.0000, 0.0001, 0.0000 | 0.0000 | 0.0002 | 0.0001 | forbidden |
| 6.000 | V1 (F p 98%) | C2 (Ta d 75% and F p 20%) | 0.0000, 0.0000, 0.0000 | 0.0001 | 0.0001 | 0.0000 | forbidden |
| 6.033 | V2 (F p 99%) | C2 (Ta d 75% and F p 20%) | 0.0003, 0.0003, 0.0001 | 0.0004 | 0.0005 | 0.0001 | forbidden |
| 6.034 | V4 (F p 99%) | C1 (Ta d 68% and F p 19%) | 0.0002, 0.0009, 0.0009 | 0.0003 | 0.0014 | 0.0014 | weak |
| 6.087 | V3 (F p 98%) | C2 (Ta d 75% and F p 20%) | 0.0000, 0.0000, 0.0001 | 0.0000 | 0.0001 | 0.0001 | forbidden |
| 6.102 | V5 (F p 98%) | C1 (Ta d 68% and F p 19%) | 0.0001, 0.0002, 0.0000 | 0.0001 | 0.0003 | 0.0000 | forbidden |
| 6.124 | V4 (F p 99%) | C2 (Ta d 75% and F p 20%) | 0.0001, 0.0007, 0.0001 | 0.0001 | 0.0011 | 0.0001 | weak |
| 6.131 | V1 (F p 98%) | C3 (Ta d 71% and F p 19%) | 0.0000, 0.0000, 0.0001 | 0.0000 | 0.0000 | 0.0002 | forbidden |
| 6.164 | V2 (F p 99%) | C3 (Ta d 71% and F p 19%) | 0.0000, 0.0002, 0.0001 | 0.0000 | 0.0003 | 0.0002 | forbidden |
| 6.185 | V1 (F p 98%) | C4 (Ta d 73% and F p 20%) | 0.0000, 0.0000, 0.0000 | 0.0000 | 0.0000 | 0.0000 | forbidden |

The lowest transition, at Γ, goes from F p 98% to In s 63%, F p 15% and F s 11%. It is weak, with f = 0.001 along z. None of the transitions listed is allowed.

#### The spectrum

These are rows of VASP's imaginary part, every 0.1 eV and then every 0.5, on the 4×3×2 mesh, from just under the gap, before any shift.

```
  frequency dependent IMAGINARY DIELECTRIC FUNCTION (independent particle, no local field effects) density-density
     E(ev)      X         Y         Z
    5.300000    0.000000    0.000000    0.000000
    5.400000    0.000012    0.000055    0.000036
    5.500000    0.000214    0.000875    0.000465
    5.600000    0.000888    0.002057    0.001291
    5.700000    0.002380    0.003526    0.007337
    5.800000    0.008720    0.012232    0.033050
    5.900000    0.019387    0.019497    0.054494
    6.000000    0.040781    0.044281    0.087831
    6.100000    0.072116    0.099628    0.103189
    6.200000    0.115527    0.153545    0.132457
    6.300000    0.200980    0.175141    0.181023
    6.400000    0.266158    0.261772    0.268012
    6.500000    0.348134    0.363365    0.398860
    6.600000    0.387711    0.417748    0.518888
    6.700000    0.447065    0.476881    0.553885
    6.800000    0.509502    0.584012    0.574261
    6.900000    0.604374    0.745097    0.698257
    7.000000    0.752629    0.954854    0.842582
    7.100000    1.006613    1.135294    0.882914
    7.200000    1.360130    1.480923    0.930230
    7.300000    1.822106    1.906545    1.135239
    7.400000    2.224048    2.237829    1.448255
    7.500000    2.566442    2.320136    1.560903
    7.600000    2.923261    2.539003    1.764986
    7.700000    3.118464    2.872567    2.249857
    7.800000    3.231442    3.186310    2.839257
    7.900000    3.429429    3.308338    3.140328
    8.000000    3.468910    3.072932    3.214769
    8.100000    3.218156    2.814415    3.092499
    8.200000    2.844885    2.596092    2.839936
    8.300000    2.510230    2.413399    2.592513
    8.400000    2.249298    2.221915    2.489523
    8.500000    2.132909    2.001386    2.390876
    8.600000    2.040983    1.904511    2.164094
    8.700000    1.830122    1.802312    2.014747
    8.800000    1.560096    1.626707    1.702321
    8.900000    1.416636    1.430151    1.410089
    9.000000    1.361693    1.410098    1.328057
    9.100000    1.346439    1.367190    1.306202
    9.200000    1.298708    1.297913    1.268960
    9.300000    1.200527    1.250166    1.234773
    9.400000    1.178317    1.210354    1.259647
    9.500000    1.228231    1.267337    1.330901
    9.600000    1.284763    1.455927    1.372582
    9.700000    1.303117    1.598343    1.438971
    9.800000    1.284908    1.638707    1.435504
    9.900000    1.287335    1.716961    1.441667
   10.000000    1.322295    1.681571    1.593592
   10.100000    1.416399    1.716235    1.772711
   10.200000    1.514738    1.687566    1.834975
   10.300000    1.595808    1.735202    1.736108
   10.400000    1.567907    1.775157    1.662911
   10.500000    1.524707    1.756167    1.661971
   10.600000    1.559905    1.658182    1.790165
   10.700000    1.575107    1.632423    1.854148
   10.800000    1.541742    1.568562    1.781930
   10.900000    1.546368    1.538498    1.663084
   11.000000    1.671028    1.579601    1.693134
   11.100000    1.891193    1.673117    1.756154
   11.200000    1.960934    1.807315    1.828439
   11.300000    1.846359    1.884764    1.913073
   11.400000    1.836810    1.868481    1.988303
   11.500000    1.925502    1.833370    1.995629
   11.600000    1.927336    1.841873    1.937986
   11.700000    1.854416    1.869273    1.876815
   11.800000    1.856847    1.861826    1.810554
   11.900000    1.918733    1.853169    1.727644
   12.000000    1.976198    1.839111    1.684599
   12.100000    1.990519    1.894847    1.752757
   12.200000    2.081833    1.913828    1.837429
   12.300000    2.196978    2.005882    1.848828
   12.400000    2.286290    2.130031    1.894911
   12.500000    2.242793    2.131901    1.927583
   12.600000    2.112921    2.078612    1.910512
   12.700000    2.071776    2.099412    1.961566
   12.800000    1.979376    2.066093    1.922783
   12.900000    1.842806    1.972826    1.821479
   13.000000    1.760770    1.856726    1.791664
   13.100000    1.666675    1.781243    1.738521
   13.200000    1.546640    1.642311    1.595162
   13.300000    1.434881    1.500635    1.447658
   13.400000    1.308055    1.340396    1.334694
   13.500000    1.241108    1.204712    1.251032
   13.600000    1.205326    1.113520    1.169498
   13.700000    1.138995    1.082693    1.090913
   13.800000    1.068656    1.055475    1.049969
   13.900000    1.009341    0.994877    1.007597
   14.000000    0.975130    0.939928    0.958410
   14.100000    0.965789    0.920053    0.931350
   14.200000    0.980939    0.914352    0.917023
   14.300000    0.991317    0.917871    0.887849
   14.400000    0.959626    0.902859    0.886568
   14.500000    0.926567    0.882804    0.884811
   14.600000    0.902321    0.890489    0.859850
   14.700000    0.897310    0.903319    0.863884
   14.800000    0.895686    0.873172    0.869526
   14.900000    0.910051    0.872658    0.870998
   15.000000    0.923982    0.874132    0.871606
   15.100000    0.928987    0.857399    0.872852
   15.200000    0.888321    0.830164    0.861158
   15.300000    0.865301    0.814544    0.864869
   15.400000    0.861118    0.832978    0.870025
   15.500000    0.858034    0.825829    0.839633
   16.000000    0.837577    0.800543    0.783914
   16.500000    0.841561    0.803813    0.842756
   17.000000    0.852124    0.858755    0.837056
   17.500000    0.911553    0.897189    0.866989
   18.000000    0.917308    0.946620    0.894248
   18.500000    0.893055    0.944980    0.885720
   19.000000    0.901790    0.942073    0.969066
   19.500000    0.909815    0.943492    0.998479
   20.000000    0.949376    0.961552    1.019845
   20.500000    0.974697    0.946587    1.007190
   21.000000    0.998221    1.009110    1.004945
   21.500000    1.006437    0.990404    0.972226
   22.000000    0.987572    0.987058    0.982547
   22.500000    0.999715    0.944747    0.983060
   23.000000    0.908527    0.915623    0.939568
   23.500000    0.886574    0.880006    0.941956
```

Every transition under 30 eV was moved up by the 1.499 eV that brings the gap to HSE06's, with its dipole kept, and ε₁ was found again. That takes the mean static permittivity from 2.31 to 2.17, with principal values from 2.15 to 2.19.

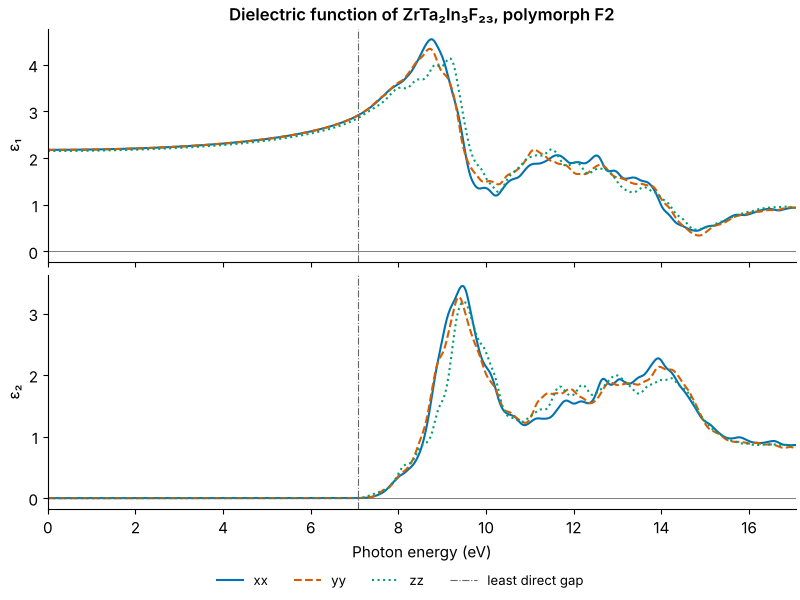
The real (top) and imaginary (bottom) diagonal parts of the dielectric tensor from independent transitions in r²SCAN+rVV10, moved up by 1.50 eV to HSE06's gap, smoothed by 0.05 eV.

The table gives the tensor that results, in the axes above, each value as a mean over 0.02 eV. The complex index is n + ik = √ε, the absorption coefficient is α = 4πk/λ, and the reflectance face on is |(√ε − 1)/(√ε + 1)|². In the table n, k and α are those of the mean of the tensor's diagonal, and R is the mean over its three principal polarisations.

| Energy (eV) | ε₁ xx | ε₁ yy | ε₁ zz | ε₁ xy | ε₁ xz | ε₁ yz | ε₂ xx | ε₂ yy | ε₂ zz | ε₂ xy | ε₂ xz | ε₂ yz | n | k | α (1/µm) | R (%) |
| --- | --- | --- | --- | --- | --- | --- | --- | --- | --- | --- | --- | --- | --- | --- | --- | --- |
| 0.0 | 2.18 | 2.18 | 2.15 | -0.01 | -0.01 | -0.01 | 0.00 | 0.00 | 0.00 | 0.00 | 0.00 | 0.00 | 1.473 | 0.000 | 0.00 | 3.7 |
| 0.5 | 2.18 | 2.18 | 2.15 | -0.01 | -0.01 | -0.01 | 0.00 | 0.00 | 0.00 | 0.00 | 0.00 | 0.00 | 1.473 | 0.000 | 0.00 | 3.7 |
| 1.0 | 2.18 | 2.18 | 2.16 | -0.01 | -0.01 | -0.01 | 0.00 | 0.00 | 0.00 | 0.00 | 0.00 | 0.00 | 1.475 | 0.000 | 0.00 | 3.7 |
| 1.5 | 2.19 | 2.19 | 2.17 | -0.01 | -0.01 | -0.01 | 0.00 | 0.00 | 0.00 | 0.00 | 0.00 | 0.00 | 1.478 | 0.000 | 0.00 | 3.7 |
| 2.0 | 2.21 | 2.21 | 2.18 | -0.01 | -0.01 | -0.01 | 0.00 | 0.00 | 0.00 | 0.00 | 0.00 | 0.00 | 1.483 | 0.000 | 0.00 | 3.8 |
| 2.5 | 2.23 | 2.22 | 2.20 | -0.01 | -0.01 | -0.01 | 0.00 | 0.00 | 0.00 | 0.00 | 0.00 | 0.00 | 1.489 | 0.000 | 0.00 | 3.9 |
| 3.0 | 2.25 | 2.25 | 2.22 | -0.01 | -0.01 | -0.01 | 0.00 | 0.00 | 0.00 | 0.00 | 0.00 | 0.00 | 1.496 | 0.000 | 0.00 | 4.0 |
| 3.5 | 2.28 | 2.28 | 2.25 | -0.01 | -0.01 | -0.01 | 0.00 | 0.00 | 0.00 | 0.00 | 0.00 | 0.00 | 1.506 | 0.000 | 0.00 | 4.1 |
| 4.0 | 2.31 | 2.31 | 2.28 | -0.02 | -0.01 | -0.01 | 0.00 | 0.00 | 0.00 | 0.00 | 0.00 | 0.00 | 1.517 | 0.000 | 0.00 | 4.2 |
| 4.5 | 2.36 | 2.36 | 2.32 | -0.02 | -0.01 | -0.01 | 0.00 | 0.00 | 0.00 | 0.00 | 0.00 | 0.00 | 1.532 | 0.000 | 0.00 | 4.4 |
| 5.0 | 2.41 | 2.41 | 2.38 | -0.02 | -0.01 | -0.01 | 0.00 | 0.00 | 0.00 | 0.00 | 0.00 | 0.00 | 1.549 | 0.000 | 0.00 | 4.6 |
| 5.5 | 2.48 | 2.48 | 2.44 | -0.02 | -0.01 | -0.01 | 0.00 | 0.00 | 0.00 | 0.00 | 0.00 | 0.00 | 1.571 | 0.000 | 0.00 | 4.9 |
| 6.0 | 2.57 | 2.57 | 2.53 | -0.02 | -0.01 | -0.01 | 0.00 | 0.00 | 0.00 | 0.00 | 0.00 | 0.00 | 1.599 | 0.000 | 0.00 | 5.3 |
| 6.1 | 2.59 | 2.59 | 2.55 | -0.02 | -0.01 | -0.01 | 0.00 | 0.00 | 0.00 | 0.00 | 0.00 | 0.00 | 1.606 | 0.000 | 0.00 | 5.4 |
| 6.2 | 2.62 | 2.62 | 2.57 | -0.02 | -0.01 | -0.01 | 0.00 | 0.00 | 0.00 | 0.00 | 0.00 | 0.00 | 1.613 | 0.000 | 0.00 | 5.5 |
| 6.3 | 2.64 | 2.64 | 2.59 | -0.02 | -0.01 | -0.01 | 0.00 | 0.00 | 0.00 | 0.00 | 0.00 | 0.00 | 1.620 | 0.000 | 0.00 | 5.6 |
| 6.4 | 2.67 | 2.67 | 2.62 | -0.02 | -0.01 | -0.02 | 0.00 | 0.00 | 0.00 | 0.00 | 0.00 | 0.00 | 1.628 | 0.000 | 0.00 | 5.7 |
| 6.5 | 2.70 | 2.70 | 2.64 | -0.02 | -0.01 | -0.02 | 0.00 | 0.00 | 0.00 | 0.00 | 0.00 | 0.00 | 1.637 | 0.000 | 0.00 | 5.8 |
| 6.6 | 2.73 | 2.73 | 2.67 | -0.02 | -0.01 | -0.02 | 0.00 | 0.00 | 0.00 | 0.00 | 0.00 | 0.00 | 1.646 | 0.000 | 0.00 | 6.0 |
| 6.7 | 2.76 | 2.76 | 2.70 | -0.02 | -0.01 | -0.02 | 0.00 | 0.00 | 0.00 | 0.00 | 0.00 | 0.00 | 1.655 | 0.000 | 0.00 | 6.1 |
| 6.8 | 2.79 | 2.80 | 2.74 | -0.02 | -0.01 | -0.02 | 0.00 | 0.00 | 0.00 | 0.00 | 0.00 | 0.00 | 1.666 | 0.000 | 0.00 | 6.2 |
| 6.9 | 2.83 | 2.84 | 2.78 | -0.02 | -0.01 | -0.02 | 0.00 | 0.00 | 0.00 | 0.00 | 0.00 | 0.00 | 1.678 | 0.000 | 0.00 | 6.4 |
| 7.0 | 2.88 | 2.88 | 2.82 | -0.02 | -0.01 | -0.02 | 0.00 | 0.00 | 0.00 | 0.00 | 0.00 | 0.00 | 1.691 | 0.000 | 0.00 | 6.6 |
| 7.1 | 2.92 | 2.93 | 2.87 | -0.02 | -0.01 | -0.02 | 0.00 | 0.00 | 0.00 | 0.00 | 0.00 | 0.00 | 1.705 | 0.000 | 0.03 | 6.8 |
| 7.2 | 2.98 | 2.99 | 2.93 | -0.02 | -0.01 | -0.02 | 0.00 | 0.00 | 0.01 | 0.00 | 0.00 | 0.00 | 1.722 | 0.001 | 0.10 | 7.0 |
| 7.3 | 3.04 | 3.05 | 2.99 | -0.03 | -0.01 | -0.01 | 0.01 | 0.01 | 0.03 | 0.00 | 0.00 | 0.00 | 1.740 | 0.005 | 0.39 | 7.3 |
| 7.4 | 3.12 | 3.12 | 3.05 | -0.03 | -0.01 | -0.01 | 0.02 | 0.02 | 0.05 | 0.00 | 0.01 | 0.00 | 1.759 | 0.009 | 0.66 | 7.6 |
| 7.5 | 3.20 | 3.22 | 3.11 | -0.03 | -0.01 | -0.02 | 0.04 | 0.05 | 0.09 | 0.00 | 0.01 | 0.01 | 1.781 | 0.016 | 1.24 | 7.9 |
| 7.6 | 3.28 | 3.30 | 3.16 | -0.03 | 0.00 | -0.02 | 0.07 | 0.10 | 0.10 | -0.01 | 0.00 | 0.02 | 1.803 | 0.026 | 1.99 | 8.2 |
| 7.7 | 3.37 | 3.35 | 3.25 | 0.00 | 0.00 | -0.03 | 0.11 | 0.15 | 0.13 | -0.01 | 0.02 | 0.02 | 1.823 | 0.036 | 2.83 | 8.5 |
| 7.8 | 3.47 | 3.45 | 3.35 | -0.01 | -0.01 | -0.04 | 0.20 | 0.17 | 0.18 | 0.03 | 0.03 | 0.03 | 1.851 | 0.050 | 3.92 | 8.9 |
| 7.9 | 3.53 | 3.56 | 3.45 | -0.03 | -0.03 | -0.08 | 0.27 | 0.26 | 0.27 | 0.03 | 0.02 | 0.02 | 1.875 | 0.071 | 5.69 | 9.3 |
| 8.0 | 3.59 | 3.62 | 3.51 | -0.04 | -0.02 | -0.06 | 0.35 | 0.36 | 0.40 | 0.04 | 0.03 | -0.03 | 1.893 | 0.098 | 7.96 | 9.6 |
| 8.1 | 3.64 | 3.67 | 3.50 | -0.08 | -0.05 | -0.03 | 0.39 | 0.42 | 0.52 | 0.02 | 0.05 | -0.02 | 1.902 | 0.116 | 9.56 | 9.8 |
| 8.2 | 3.75 | 3.78 | 3.49 | -0.06 | -0.08 | -0.04 | 0.45 | 0.48 | 0.55 | -0.02 | 0.01 | 0.00 | 1.921 | 0.129 | 10.68 | 10.1 |
| 8.3 | 3.85 | 3.91 | 3.58 | -0.03 | -0.04 | -0.05 | 0.51 | 0.58 | 0.57 | 0.01 | 0.00 | 0.01 | 1.950 | 0.142 | 11.95 | 10.6 |
| 8.4 | 4.02 | 4.06 | 3.68 | -0.08 | -0.06 | -0.07 | 0.61 | 0.75 | 0.70 | 0.02 | 0.05 | 0.00 | 1.988 | 0.172 | 14.62 | 11.2 |
| 8.5 | 4.20 | 4.14 | 3.68 | -0.10 | -0.12 | -0.09 | 0.76 | 0.96 | 0.85 | -0.02 | 0.01 | 0.00 | 2.013 | 0.212 | 18.30 | 11.7 |
| 8.6 | 4.40 | 4.24 | 3.69 | -0.06 | -0.11 | -0.12 | 1.01 | 1.14 | 0.89 | -0.06 | -0.03 | -0.04 | 2.042 | 0.247 | 21.56 | 12.3 |
| 8.7 | 4.54 | 4.37 | 3.81 | -0.03 | -0.13 | -0.09 | 1.36 | 1.48 | 0.93 | 0.00 | -0.04 | -0.08 | 2.081 | 0.302 | 26.65 | 13.1 |
| 8.8 | 4.55 | 4.30 | 4.00 | -0.10 | -0.15 | -0.07 | 1.83 | 1.91 | 1.14 | -0.03 | -0.11 | -0.07 | 2.106 | 0.386 | 34.45 | 14.0 |
| 8.9 | 4.37 | 4.03 | 3.99 | 0.00 | -0.09 | -0.11 | 2.23 | 2.24 | 1.45 | -0.11 | -0.17 | -0.06 | 2.086 | 0.473 | 42.65 | 14.4 |
| 9.0 | 4.19 | 3.82 | 3.94 | 0.06 | 0.01 | -0.13 | 2.58 | 2.33 | 1.57 | 0.07 | -0.18 | -0.15 | 2.063 | 0.522 | 47.65 | 14.6 |
| 9.1 | 3.88 | 3.77 | 4.09 | -0.12 | 0.03 | -0.08 | 2.92 | 2.55 | 1.77 | 0.10 | -0.12 | -0.20 | 2.064 | 0.585 | 53.91 | 15.3 |
| 9.2 | 3.50 | 3.56 | 4.17 | -0.14 | 0.04 | -0.02 | 3.12 | 2.87 | 2.25 | 0.02 | -0.15 | -0.25 | 2.047 | 0.670 | 62.51 | 16.0 |
| 9.3 | 3.19 | 3.21 | 3.88 | -0.18 | 0.14 | 0.06 | 3.24 | 3.19 | 2.84 | 0.00 | -0.15 | -0.26 | 2.006 | 0.770 | 72.60 | 16.8 |
| 9.4 | 2.80 | 2.60 | 3.33 | -0.18 | 0.20 | 0.16 | 3.43 | 3.31 | 3.14 | -0.08 | 0.00 | -0.25 | 1.911 | 0.861 | 82.07 | 17.2 |
| 9.5 | 2.26 | 2.13 | 2.80 | -0.17 | 0.11 | 0.30 | 3.47 | 3.07 | 3.22 | -0.11 | 0.10 | -0.15 | 1.794 | 0.907 | 87.32 | 17.0 |
| 9.6 | 1.73 | 1.88 | 2.30 | -0.17 | 0.02 | 0.29 | 3.21 | 2.81 | 3.09 | -0.16 | 0.13 | 0.05 | 1.672 | 0.908 | 88.36 | 16.1 |
| 9.7 | 1.47 | 1.72 | 2.00 | -0.12 | -0.09 | 0.14 | 2.84 | 2.59 | 2.83 | -0.26 | 0.10 | 0.14 | 1.579 | 0.872 | 85.72 | 14.8 |
| 9.8 | 1.35 | 1.62 | 1.85 | 0.00 | -0.12 | 0.06 | 2.52 | 2.42 | 2.60 | -0.26 | 0.00 | 0.07 | 1.514 | 0.829 | 82.35 | 13.6 |
| 9.9 | 1.35 | 1.49 | 1.77 | 0.04 | -0.11 | 0.11 | 2.25 | 2.22 | 2.49 | -0.23 | -0.04 | 0.08 | 1.470 | 0.790 | 79.23 | 12.6 |
| 10.0 | 1.37 | 1.49 | 1.56 | 0.11 | -0.12 | 0.03 | 2.13 | 2.00 | 2.39 | -0.22 | -0.09 | 0.13 | 1.432 | 0.758 | 76.85 | 11.8 |
| 10.1 | 1.29 | 1.52 | 1.45 | 0.18 | -0.07 | -0.01 | 2.04 | 1.90 | 2.16 | -0.16 | -0.16 | 0.07 | 1.396 | 0.728 | 74.57 | 11.0 |
| 10.2 | 1.18 | 1.47 | 1.34 | 0.20 | 0.01 | -0.01 | 1.83 | 1.81 | 2.01 | -0.05 | -0.17 | 0.06 | 1.347 | 0.698 | 72.15 | 10.2 |
| 10.3 | 1.23 | 1.42 | 1.25 | 0.16 | 0.05 | -0.03 | 1.56 | 1.62 | 1.70 | 0.02 | -0.13 | 0.06 | 1.300 | 0.625 | 65.28 | 8.5 |
| 10.4 | 1.37 | 1.53 | 1.39 | 0.10 | 0.06 | -0.05 | 1.41 | 1.43 | 1.41 | 0.09 | -0.11 | 0.03 | 1.313 | 0.540 | 56.92 | 6.9 |
| 10.5 | 1.49 | 1.66 | 1.58 | 0.01 | 0.07 | -0.03 | 1.36 | 1.41 | 1.33 | 0.08 | -0.10 | 0.01 | 1.354 | 0.505 | 53.74 | 6.6 |
| 10.6 | 1.55 | 1.67 | 1.68 | -0.01 | 0.09 | -0.04 | 1.34 | 1.37 | 1.31 | 0.03 | -0.08 | 0.03 | 1.369 | 0.489 | 52.56 | 6.5 |
| 10.7 | 1.57 | 1.74 | 1.75 | -0.01 | 0.08 | -0.06 | 1.30 | 1.30 | 1.27 | 0.04 | -0.06 | 0.00 | 1.381 | 0.467 | 50.67 | 6.2 |
| 10.8 | 1.64 | 1.82 | 1.85 | -0.07 | 0.08 | -0.05 | 1.20 | 1.25 | 1.23 | 0.03 | -0.07 | -0.01 | 1.401 | 0.438 | 47.94 | 6.0 |
| 10.9 | 1.77 | 1.95 | 1.97 | -0.09 | 0.12 | -0.06 | 1.18 | 1.21 | 1.26 | -0.01 | -0.07 | -0.03 | 1.440 | 0.423 | 46.71 | 6.1 |
| 11.0 | 1.86 | 2.12 | 2.02 | -0.10 | 0.14 | -0.04 | 1.23 | 1.27 | 1.33 | -0.05 | -0.03 | -0.05 | 1.478 | 0.431 | 48.10 | 6.6 |
| 11.1 | 1.88 | 2.20 | 2.05 | -0.10 | 0.14 | -0.05 | 1.28 | 1.45 | 1.37 | -0.12 | 0.02 | -0.04 | 1.501 | 0.456 | 51.31 | 7.1 |
| 11.2 | 1.88 | 2.13 | 2.07 | -0.02 | 0.10 | -0.06 | 1.30 | 1.60 | 1.44 | -0.19 | 0.05 | -0.10 | 1.502 | 0.481 | 54.61 | 7.4 |
| 11.3 | 1.91 | 2.08 | 2.05 | 0.10 | 0.06 | 0.01 | 1.29 | 1.64 | 1.44 | -0.16 | 0.03 | -0.14 | 1.499 | 0.486 | 55.62 | 7.5 |
| 11.4 | 1.95 | 1.99 | 2.13 | 0.14 | 0.06 | 0.09 | 1.29 | 1.72 | 1.45 | -0.04 | -0.01 | -0.12 | 1.506 | 0.493 | 56.98 | 7.7 |
| 11.5 | 2.03 | 1.93 | 2.21 | 0.04 | 0.12 | 0.13 | 1.32 | 1.68 | 1.60 | 0.04 | -0.01 | -0.04 | 1.520 | 0.504 | 58.80 | 8.0 |
| 11.6 | 2.07 | 1.90 | 2.12 | -0.03 | 0.14 | 0.12 | 1.42 | 1.72 | 1.77 | -0.03 | 0.04 | 0.04 | 1.523 | 0.536 | 63.06 | 8.5 |
| 11.7 | 2.06 | 1.86 | 1.95 | 0.01 | 0.12 | 0.06 | 1.52 | 1.69 | 1.83 | -0.06 | 0.10 | 0.09 | 1.505 | 0.557 | 66.08 | 8.6 |
| 11.8 | 1.98 | 1.87 | 1.82 | 0.01 | 0.04 | -0.02 | 1.59 | 1.74 | 1.73 | -0.04 | 0.13 | 0.10 | 1.488 | 0.567 | 67.84 | 8.6 |
| 11.9 | 1.89 | 1.79 | 1.85 | 0.00 | -0.01 | -0.08 | 1.57 | 1.78 | 1.67 | -0.06 | 0.06 | 0.05 | 1.472 | 0.568 | 68.55 | 8.5 |
| 12.0 | 1.90 | 1.68 | 1.90 | 0.02 | 0.07 | -0.08 | 1.53 | 1.75 | 1.67 | -0.06 | 0.01 | -0.02 | 1.464 | 0.563 | 68.46 | 8.4 |
| 12.1 | 1.92 | 1.66 | 1.92 | 0.03 | 0.10 | -0.04 | 1.56 | 1.66 | 1.79 | -0.06 | 0.11 | -0.05 | 1.468 | 0.568 | 69.67 | 8.5 |
| 12.2 | 1.88 | 1.66 | 1.78 | 0.05 | 0.00 | -0.02 | 1.58 | 1.64 | 1.86 | -0.06 | 0.14 | -0.04 | 1.454 | 0.581 | 71.84 | 8.6 |
| 12.3 | 1.90 | 1.65 | 1.65 | 0.08 | -0.03 | -0.04 | 1.54 | 1.57 | 1.78 | -0.02 | 0.06 | -0.05 | 1.434 | 0.568 | 70.77 | 8.2 |
| 12.4 | 1.98 | 1.75 | 1.69 | 0.02 | 0.02 | -0.01 | 1.55 | 1.53 | 1.66 | 0.04 | 0.02 | -0.08 | 1.450 | 0.545 | 68.50 | 8.0 |
| 12.5 | 2.07 | 1.82 | 1.77 | -0.07 | 0.06 | 0.01 | 1.67 | 1.58 | 1.70 | 0.00 | 0.08 | -0.08 | 1.482 | 0.556 | 70.45 | 8.4 |
| 12.6 | 2.02 | 1.87 | 1.77 | -0.08 | -0.01 | 0.04 | 1.89 | 1.68 | 1.76 | -0.09 | 0.12 | -0.08 | 1.497 | 0.593 | 75.74 | 9.1 |
| 12.7 | 1.78 | 1.83 | 1.77 | -0.03 | -0.02 | 0.06 | 1.96 | 1.81 | 1.82 | -0.18 | 0.07 | -0.06 | 1.481 | 0.630 | 81.04 | 9.6 |
| 12.8 | 1.71 | 1.72 | 1.72 | 0.10 | 0.01 | 0.08 | 1.85 | 1.89 | 1.91 | -0.20 | 0.08 | -0.03 | 1.460 | 0.644 | 83.59 | 9.7 |
| 12.9 | 1.74 | 1.61 | 1.62 | 0.15 | 0.01 | 0.05 | 1.84 | 1.86 | 1.99 | -0.10 | 0.10 | 0.02 | 1.445 | 0.656 | 85.80 | 9.9 |
| 13.0 | 1.70 | 1.59 | 1.48 | 0.14 | -0.02 | 0.01 | 1.93 | 1.83 | 2.00 | -0.06 | 0.13 | -0.01 | 1.429 | 0.672 | 88.59 | 10.1 |
| 13.1 | 1.57 | 1.57 | 1.37 | 0.15 | -0.07 | 0.03 | 1.93 | 1.84 | 1.94 | -0.02 | 0.11 | -0.03 | 1.402 | 0.679 | 90.19 | 10.1 |
| 13.2 | 1.55 | 1.53 | 1.31 | 0.14 | -0.09 | 0.04 | 1.85 | 1.87 | 1.87 | -0.01 | 0.10 | -0.03 | 1.385 | 0.673 | 90.09 | 9.9 |
| 13.3 | 1.58 | 1.47 | 1.27 | 0.15 | -0.11 | 0.07 | 1.86 | 1.86 | 1.81 | 0.02 | 0.07 | -0.03 | 1.375 | 0.670 | 90.37 | 9.8 |
| 13.4 | 1.59 | 1.44 | 1.27 | 0.12 | -0.11 | 0.07 | 1.92 | 1.85 | 1.72 | 0.08 | 0.04 | 0.02 | 1.371 | 0.668 | 90.71 | 9.7 |
| 13.5 | 1.53 | 1.45 | 1.34 | 0.08 | -0.09 | 0.04 | 1.98 | 1.84 | 1.69 | 0.07 | 0.03 | 0.03 | 1.373 | 0.667 | 91.31 | 9.6 |
| 13.6 | 1.50 | 1.44 | 1.39 | 0.08 | -0.10 | 0.02 | 1.99 | 1.90 | 1.75 | 0.08 | 0.03 | 0.02 | 1.382 | 0.681 | 93.83 | 9.9 |
| 13.7 | 1.48 | 1.41 | 1.34 | 0.05 | -0.10 | 0.02 | 2.09 | 1.91 | 1.84 | 0.11 | 0.01 | 0.03 | 1.381 | 0.704 | 97.82 | 10.4 |
| 13.8 | 1.38 | 1.41 | 1.28 | 0.00 | -0.10 | -0.01 | 2.19 | 2.00 | 1.85 | 0.10 | 0.01 | 0.02 | 1.376 | 0.732 | 102.34 | 10.9 |
| 13.9 | 1.21 | 1.29 | 1.25 | -0.04 | -0.10 | 0.01 | 2.28 | 2.13 | 1.90 | 0.07 | 0.01 | -0.01 | 1.359 | 0.774 | 108.98 | 11.8 |
| 14.0 | 0.96 | 1.11 | 1.14 | -0.01 | -0.12 | 0.02 | 2.25 | 2.14 | 1.92 | 0.02 | 0.00 | 0.01 | 1.309 | 0.803 | 113.89 | 12.4 |
| 14.1 | 0.85 | 1.01 | 1.08 | 0.01 | -0.14 | 0.03 | 2.11 | 2.08 | 1.91 | 0.06 | -0.04 | 0.01 | 1.273 | 0.799 | 114.24 | 12.3 |
| 14.2 | 0.77 | 0.92 | 0.99 | -0.06 | -0.12 | 0.00 | 2.07 | 2.10 | 1.96 | 0.09 | -0.08 | 0.05 | 1.249 | 0.817 | 117.60 | 12.8 |
| 14.3 | 0.64 | 0.76 | 0.83 | -0.11 | -0.09 | -0.06 | 1.98 | 2.07 | 1.92 | 0.02 | -0.10 | 0.01 | 1.196 | 0.831 | 120.48 | 13.3 |
| 14.4 | 0.57 | 0.63 | 0.76 | -0.07 | -0.07 | -0.04 | 1.84 | 1.97 | 1.83 | -0.05 | -0.08 | -0.06 | 1.150 | 0.818 | 119.34 | 13.1 |
| 14.5 | 0.54 | 0.54 | 0.69 | -0.03 | -0.10 | 0.01 | 1.76 | 1.86 | 1.79 | -0.04 | -0.09 | -0.07 | 1.115 | 0.807 | 118.64 | 13.0 |
| 14.6 | 0.49 | 0.47 | 0.58 | -0.04 | -0.08 | 0.05 | 1.66 | 1.78 | 1.73 | -0.05 | -0.16 | -0.04 | 1.075 | 0.803 | 118.76 | 13.2 |
| 14.7 | 0.46 | 0.38 | 0.48 | 0.00 | 0.01 | 0.04 | 1.55 | 1.64 | 1.60 | -0.08 | -0.18 | -0.01 | 1.024 | 0.779 | 116.11 | 12.9 |
| 14.8 | 0.44 | 0.35 | 0.47 | 0.04 | 0.06 | 0.04 | 1.44 | 1.50 | 1.45 | -0.05 | -0.11 | 0.00 | 0.984 | 0.743 | 111.46 | 12.3 |
| 14.9 | 0.47 | 0.34 | 0.48 | 0.02 | 0.05 | 0.03 | 1.31 | 1.34 | 1.33 | -0.03 | -0.09 | 0.01 | 0.955 | 0.695 | 104.98 | 11.3 |
| 15.0 | 0.52 | 0.40 | 0.51 | 0.02 | 0.07 | 0.02 | 1.24 | 1.20 | 1.25 | -0.03 | -0.07 | 0.00 | 0.948 | 0.649 | 98.69 | 10.1 |
| 15.1 | 0.55 | 0.48 | 0.53 | 0.03 | 0.06 | 0.03 | 1.21 | 1.11 | 1.17 | -0.03 | -0.03 | 0.00 | 0.947 | 0.614 | 94.00 | 9.2 |
| 15.2 | 0.55 | 0.55 | 0.57 | 0.03 | 0.04 | 0.02 | 1.14 | 1.08 | 1.09 | -0.02 | -0.02 | 0.01 | 0.946 | 0.583 | 89.84 | 8.3 |
| 15.3 | 0.59 | 0.57 | 0.62 | 0.03 | 0.03 | 0.02 | 1.07 | 1.05 | 1.05 | -0.02 | -0.03 | 0.01 | 0.950 | 0.555 | 86.14 | 7.6 |
| 15.4 | 0.64 | 0.60 | 0.65 | 0.04 | 0.03 | 0.02 | 1.01 | 0.99 | 1.01 | -0.02 | -0.03 | 0.01 | 0.951 | 0.528 | 82.36 | 6.9 |
| 15.5 | 0.70 | 0.65 | 0.68 | 0.05 | 0.03 | 0.02 | 0.98 | 0.94 | 0.96 | 0.00 | -0.02 | 0.01 | 0.962 | 0.498 | 78.30 | 6.1 |
| 15.6 | 0.75 | 0.71 | 0.73 | 0.03 | 0.02 | 0.02 | 0.97 | 0.92 | 0.93 | 0.01 | -0.03 | 0.00 | 0.980 | 0.479 | 75.69 | 5.5 |
| 15.7 | 0.79 | 0.76 | 0.76 | 0.01 | 0.04 | 0.02 | 0.98 | 0.91 | 0.92 | 0.01 | -0.04 | 0.00 | 0.995 | 0.471 | 74.98 | 5.3 |
| 15.8 | 0.78 | 0.78 | 0.80 | 0.01 | 0.06 | 0.03 | 0.99 | 0.92 | 0.89 | -0.01 | -0.02 | 0.01 | 1.002 | 0.466 | 74.59 | 5.2 |
| 15.9 | 0.78 | 0.79 | 0.84 | 0.03 | 0.05 | 0.02 | 0.96 | 0.90 | 0.89 | 0.01 | 0.01 | 0.03 | 1.005 | 0.456 | 73.54 | 4.9 |
| 16.0 | 0.80 | 0.82 | 0.85 | 0.01 | 0.02 | 0.01 | 0.92 | 0.88 | 0.89 | 0.02 | 0.01 | 0.03 | 1.009 | 0.445 | 72.11 | 4.7 |
| 16.1 | 0.83 | 0.86 | 0.87 | -0.01 | 0.02 | 0.00 | 0.90 | 0.89 | 0.86 | 0.00 | -0.01 | 0.03 | 1.021 | 0.433 | 70.73 | 4.4 |
| 16.2 | 0.86 | 0.85 | 0.91 | 0.00 | 0.03 | -0.02 | 0.90 | 0.90 | 0.86 | -0.02 | 0.00 | 0.02 | 1.029 | 0.431 | 70.76 | 4.4 |
| 16.3 | 0.89 | 0.86 | 0.92 | 0.02 | 0.02 | -0.02 | 0.89 | 0.87 | 0.87 | -0.03 | 0.00 | 0.00 | 1.035 | 0.425 | 70.14 | 4.2 |
| 16.4 | 0.91 | 0.89 | 0.94 | 0.04 | 0.02 | 0.00 | 0.91 | 0.87 | 0.87 | -0.01 | 0.00 | -0.02 | 1.044 | 0.423 | 70.34 | 4.2 |
| 16.5 | 0.91 | 0.89 | 0.94 | 0.03 | 0.02 | 0.01 | 0.92 | 0.87 | 0.87 | 0.01 | -0.01 | 0.00 | 1.047 | 0.425 | 71.11 | 4.2 |
| 16.6 | 0.89 | 0.88 | 0.95 | 0.01 | 0.03 | 0.01 | 0.93 | 0.86 | 0.88 | 0.01 | 0.00 | 0.01 | 1.043 | 0.426 | 71.69 | 4.2 |
| 16.7 | 0.87 | 0.89 | 0.95 | 0.01 | 0.03 | 0.00 | 0.89 | 0.83 | 0.86 | -0.01 | 0.01 | 0.01 | 1.037 | 0.415 | 70.18 | 4.0 |
| 16.8 | 0.91 | 0.93 | 0.97 | 0.02 | 0.01 | -0.01 | 0.86 | 0.81 | 0.86 | 0.00 | 0.02 | 0.00 | 1.048 | 0.404 | 68.81 | 3.8 |
| 16.9 | 0.92 | 0.95 | 0.95 | 0.01 | 0.01 | 0.00 | 0.86 | 0.83 | 0.87 | 0.01 | 0.00 | -0.02 | 1.052 | 0.406 | 69.55 | 3.8 |
| 17.0 | 0.94 | 0.93 | 0.94 | 0.00 | 0.02 | 0.01 | 0.86 | 0.83 | 0.84 | 0.00 | 0.00 | 0.00 | 1.048 | 0.402 | 69.27 | 3.8 |
| 17.5 | 1.01 | 1.03 | 1.03 | 0.02 | 0.00 | 0.00 | 0.84 | 0.80 | 0.78 | -0.01 | 0.02 | -0.01 | 1.079 | 0.374 | 66.38 | 3.3 |
| 18.0 | 1.01 | 1.08 | 1.08 | 0.01 | -0.01 | 0.02 | 0.84 | 0.80 | 0.84 | 0.01 | -0.01 | 0.01 | 1.094 | 0.379 | 69.17 | 3.4 |
| 18.5 | 1.08 | 1.10 | 1.07 | 0.01 | 0.00 | 0.01 | 0.85 | 0.86 | 0.84 | 0.00 | 0.01 | 0.02 | 1.109 | 0.383 | 71.81 | 3.5 |
| 19.0 | 1.06 | 1.11 | 1.12 | 0.03 | -0.01 | 0.02 | 0.91 | 0.90 | 0.87 | 0.01 | 0.02 | 0.02 | 1.122 | 0.398 | 76.65 | 3.7 |
| 19.5 | 1.04 | 1.08 | 1.13 | 0.02 | 0.01 | 0.00 | 0.92 | 0.95 | 0.90 | 0.01 | -0.02 | 0.00 | 1.119 | 0.411 | 81.18 | 3.9 |
| 20.0 | 1.03 | 1.01 | 1.11 | 0.00 | -0.02 | 0.00 | 0.89 | 0.95 | 0.89 | 0.01 | 0.01 | 0.01 | 1.104 | 0.412 | 83.46 | 3.9 |
| 20.5 | 1.02 | 1.01 | 1.13 | -0.01 | -0.02 | 0.03 | 0.90 | 0.94 | 0.97 | 0.01 | -0.01 | 0.00 | 1.110 | 0.422 | 87.64 | 4.1 |
| 21.0 | 0.99 | 0.99 | 1.06 | -0.02 | 0.00 | 0.01 | 0.91 | 0.94 | 1.00 | 0.01 | -0.03 | 0.02 | 1.096 | 0.433 | 92.24 | 4.3 |
| 21.5 | 1.02 | 0.96 | 1.00 | 0.01 | 0.01 | 0.01 | 0.95 | 0.96 | 1.02 | -0.02 | -0.03 | 0.01 | 1.093 | 0.446 | 97.29 | 4.5 |
| 22.0 | 0.96 | 0.95 | 0.92 | 0.02 | 0.00 | 0.01 | 0.97 | 0.95 | 1.01 | -0.01 | -0.01 | 0.02 | 1.073 | 0.455 | 101.47 | 4.7 |
| 22.5 | 0.92 | 0.92 | 0.90 | 0.02 | 0.02 | 0.00 | 1.00 | 1.01 | 1.01 | 0.00 | -0.02 | 0.02 | 1.065 | 0.471 | 107.52 | 5.1 |
| 23.0 | 0.88 | 0.81 | 0.86 | 0.01 | -0.01 | 0.02 | 1.01 | 0.99 | 0.97 | -0.02 | -0.01 | 0.02 | 1.039 | 0.477 | 111.13 | 5.2 |
| 23.5 | 0.79 | 0.80 | 0.85 | 0.00 | 0.03 | -0.01 | 0.98 | 0.99 | 0.98 | 0.00 | -0.01 | 0.04 | 1.021 | 0.482 | 114.70 | 5.4 |
| 24.0 | 0.71 | 0.73 | 0.77 | 0.02 | 0.02 | -0.01 | 1.00 | 0.94 | 0.98 | 0.01 | 0.02 | 0.03 | 0.990 | 0.493 | 119.80 | 5.8 |
| 24.5 | 0.67 | 0.71 | 0.73 | 0.00 | 0.02 | -0.02 | 0.91 | 0.92 | 0.94 | 0.00 | -0.01 | 0.01 | 0.965 | 0.477 | 118.55 | 5.6 |
| 25.0 | 0.66 | 0.69 | 0.69 | -0.01 | 0.01 | -0.05 | 0.89 | 0.88 | 0.94 | 0.02 | 0.01 | -0.01 | 0.953 | 0.474 | 120.12 | 5.6 |

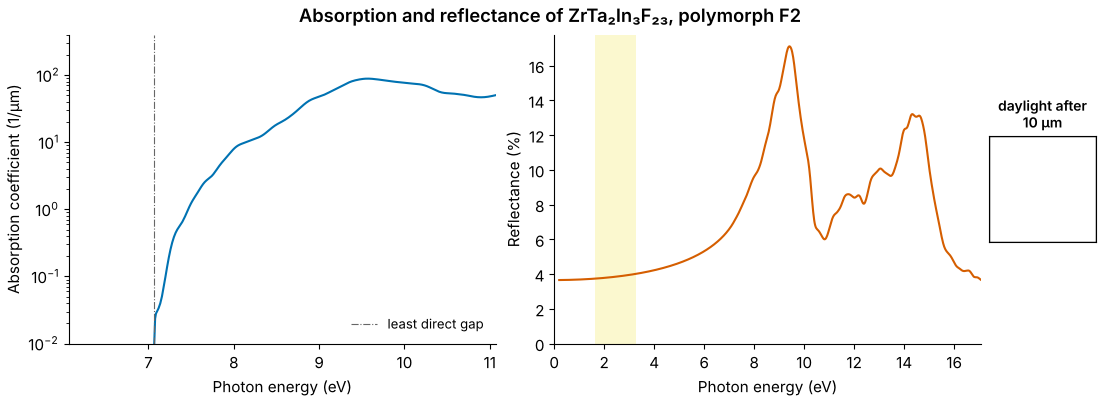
The absorption coefficient of the mean permittivity (left), and the reflectance face on as a mean over polarisations, smoothed by 0.05 eV (middle), moved up by 1.50 eV to HSE06's gap. Yellow marks the visible range. The square is the colour of daylight after 10 µm of the crystal, with no loss to reflection.

Daylight that has passed 10 µm of the crystal has the CIELAB coordinates L* 100, a* 0, b* 0, which is colourless. With no shift it has L* 100, a* 0, b* 0, which is colourless. Daylight and the eye are the CIE's standards, D65 and the observer of 1931.

These are the most prominent peaks of the mean ε₂ between bands below 17 eV, after smoothing by 0.1 eV. The shares are those of the transitions within 0.25 eV of each, by the shells on which they start and end.

| Energy (eV) | ε₂ | Largest shares |
| --- | --- | --- |
| 9.44 | 3.20 | F p → Ta d 50%, F p → F p 18% and F p → In s 15% |
| 13.96 | 2.08 | F p → Ta d 31%, F p → F p 21% and F p → In p 12% |

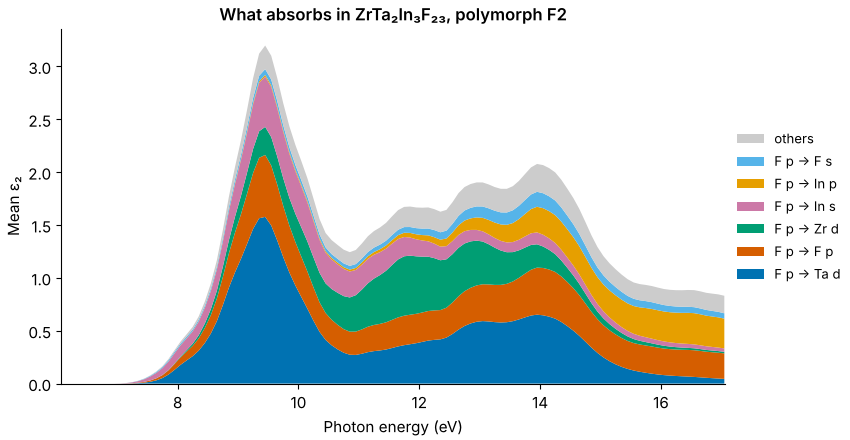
The mean ε₂, moved up by 1.50 eV to HSE06's gap, smoothed by 0.1 eV and split by the shells on which its transitions start and end. The shares are those at the coarser mesh's points, by the states' weights in the atoms' spheres.

#### Energy loss and films

A fast electron loses energy in proportion to −Im(1/ε), which peaks at a plasmon, where ε₁ passes through zero. A peak at which ε₁ stays far from zero comes from transitions between bands, and the main plasmon can lie above the range shown. Local fields, which are left out, move such peaks, and transitions above 30 eV count here only by their static part.

A free-standing film of thickness d passes the share |(1 − r²) e^(iδ) / (1 − r² e^(2iδ))|² of the light, with r = (√ε − 1)/(√ε + 1) and δ = 2π √ε d/λ. The table gives it in %, for the mean permittivity.

| Wavelength (nm) | 50 nm | 200 nm | 1000 nm |
| --- | --- | --- | --- |
| 193 | 94.6 | 81.8 | 97.3 |
| 248 | 85.2 | 83.0 | 83.1 |
| 355 | 85.7 | 89.5 | 85.0 |
| 405 | 87.4 | 85.4 | 86.7 |
| 486 | 89.9 | 93.4 | 97.5 |
| 589 | 92.3 | 100.0 | 99.8 |
| 656 | 93.5 | 98.6 | 86.0 |
| 1064 | 97.2 | 86.6 | 93.7 |
| 1550 | 98.6 | 87.9 | 98.6 |
| 2500 | 99.5 | 93.3 | 95.7 |

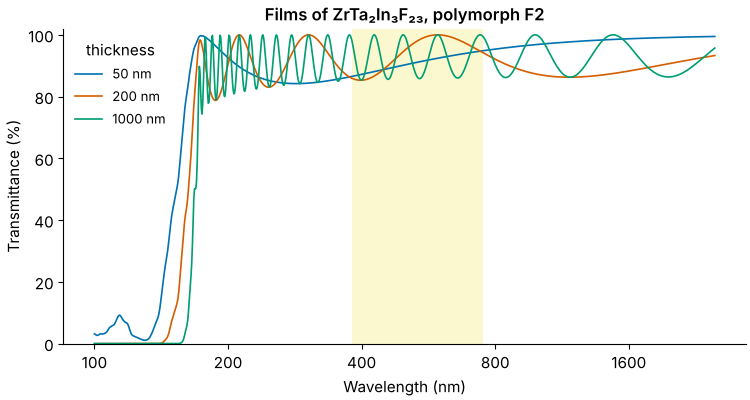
The transmittance of free-standing films of fine grains, with their interference fringes, moved up by 1.50 eV to HSE06's gap. Yellow marks the visible range.

#### Refractive index

Under the gap the principal indices are the roots of the tensor's eigenvalues, and the birefringence is the greatest less the least. The lattice's part, which lowers the index in the infrared, is left out.

| Wavelength (nm) | Least | Middle | Greatest | Mean | Birefringence |
| --- | --- | --- | --- | --- | --- |
| 193 | 1.617 | 1.631 | 1.642 | 1.630 | 0.025 |
| 248 | 1.539 | 1.550 | 1.559 | 1.549 | 0.020 |
| 355 | 1.497 | 1.506 | 1.514 | 1.505 | 0.017 |
| 405 | 1.489 | 1.498 | 1.505 | 1.497 | 0.016 |
| 486 | 1.481 | 1.490 | 1.497 | 1.489 | 0.016 |
| 589 | 1.476 | 1.484 | 1.491 | 1.484 | 0.015 |
| 656 | 1.474 | 1.482 | 1.489 | 1.482 | 0.015 |
| 1064 | 1.469 | 1.476 | 1.483 | 1.476 | 0.015 |
| 1550 | 1.467 | 1.475 | 1.482 | 1.474 | 0.015 |
| 2500 | 1.466 | 1.474 | 1.481 | 1.473 | 0.015 |
| 5000 | 1.466 | 1.473 | 1.480 | 1.473 | 0.015 |

The Abbe number is (n₅₈₉ − 1)/(n₄₈₆ − n₆₅₆) = 0.4839/0.00769 = 63. Infrared phonons and excitons, which are missing, would both lower it.

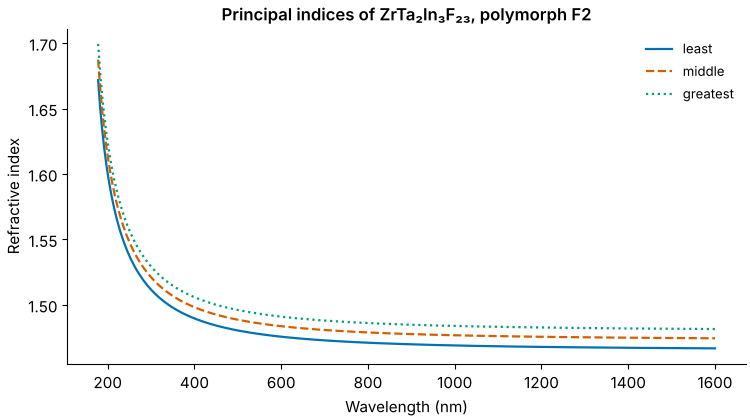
The three principal refractive indices where the crystal doesn't absorb by direct transitions, moved up by 1.50 eV to HSE06's gap. The lattice's part is left out.

Up to 5.30 eV the mean permittivity fits Sellmeier's form n² = 1.4259 + 0.7435 λ²/(λ² − 0.01455), with λ in µm, and misses by 1.0e-04 as a root mean square. From it come the group index, n − λ dn/dλ, and the dispersion of the group velocity, λ³/(2πc²) d²n/dλ². The lattice's part, which turns the dispersion negative in the infrared, is left out.

| Wavelength (nm) | Index | Group index | Dispersion (fs²/mm) |
| --- | --- | --- | --- |
| 248 | 1.549 | 1.744 | 352 |
| 355 | 1.505 | 1.578 | 159 |
| 405 | 1.497 | 1.550 | 128 |
| 486 | 1.489 | 1.524 | 97 |
| 589 | 1.484 | 1.507 | 75 |
| 656 | 1.482 | 1.500 | 66 |
| 1064 | 1.476 | 1.483 | 38 |
| 1550 | 1.474 | 1.477 | 26 |
| 2500 | 1.473 | 1.475 | 16 |

#### Excitons

The gap is indirect, so this is the exciton between the two band edges, and not the one that light makes directly. The band structure's run gave the edges' curvatures along x, y and z, as inverse masses in units of the free electron's: 0.058, 0.016, 0.005 for holes and 1.197, 1.323, 0.126 for electrons. Their means are 0.026 and 0.882, so the reduced mass is μ = 1/(0.026 + 0.882) = 1.101. With the electronic permittivity ε = 2.17, the hydrogen model binds an exciton by 13.606 eV × μ/ε² = 3183 meV, at a radius of 0.529 Å × ε/μ = 1.0 Å. That radius is under 8 Å, the least at which the model is trusted here, so the number only says that the exciton is tightly bound.

#### Error bars

Each value was found again from the coarser mesh's spectrum, and with the gap raised by its own error bar. Its error bar is the root of the sum of the two changes' squares. That covers the sampling of the Brillouin zone alone. The last column has each value with r²SCAN+rVV10's own gap, and so shows how much it hangs on the functional. Neither covers excitons, local fields or the lattice's motion.

|  | Finer mesh | Coarser mesh | Gap raised by its error bar | ± | With no shift |
| --- | --- | --- | --- | --- | --- |
| Mean electronic permittivity after the shift | 2.169 | 2.169 | 2.169 | 0.000 | 2.314 |
| Least principal permittivity | 2.147 | 2.147 | 2.147 | 0.000 | 2.288 |
| Greatest principal permittivity | 2.191 | 2.191 | 2.191 | 0.000 | 2.339 |
| Mean index at 589 nm | 1.4839 | 1.4840 | 1.4839 | 0.0001 | 1.5383 |
| Birefringence at 589 nm without local fields | 0.0154 | 0.0154 | 0.0153 | 0.0001 | 0.0181 |
| Abbe number | 62.9 | 62.9 | 63.0 | 0.1 | 44.3 |
| Energy at which absorption first reaches 1 per µm (eV) | 7.465 | 7.383 | 7.467 | 0.082 | 6.005 |
| Absorption 0.5 eV above the least direct gap (1/µm) | 1.71 | 2.09 | 1.71 | 0.37 | 1.36 |
| Absorption 1 eV above the least direct gap (1/µm) | 9.19 | 8.97 | 9.19 | 0.22 | 7.43 |
| Reflectance at 589 nm (%) | 3.80 | 3.80 | 3.80 | 0.00 | 4.50 |

The error bar of HSE06's gaps is the 0.0022 eV between its two meshes, and covers the mesh alone.

#### Limits

The shift rests on HSE06. Another hybrid can give another gap, which the error bars don't cover.

The exciton's radius is too small for the hydrogen model, so its binding is only a rough size.

Local fields differ between the axes, so they can change the birefringence by far more than its error bar here. A self-consistent response to a field includes them, and this spectrum doesn't.

Gaussians at a few k-points give the absorption just above the edge as separate bumps, and what they spill under the least direct gap is cut from ε₂ but kept in ε₁. So the onset and any thin film's efficiency are rough.



Further known sources of error: the limited number of empty bands.

## The gap against temperature of ZrTa2In3F23 in polymorph F2

Structure: F2-1 (P1), 58 atoms; these results are for that ordering alone

Atoms move even at 0 K, and that moves the band edges. The shift is found here by freezing the motion. In a supercell every phonon is given its root mean square amplitude at a temperature, with a random sign, and DFT gives the levels of that one arrangement. Each pattern of signs is calculated forward and reversed, which cancels every term that is odd in the displacements, and several patterns show how much is left of the cross terms between modes. The same signs serve at every temperature. Freezing the atoms is sound between levels that lie far more than a phonon's energy apart, and is rough for closer ones.

The levels are from VASP with r²SCAN+rVV10 at a cutoff of 500 eV. The density is summed at the one wave vector (¼, ¼, ¼) of the supercell, which can split degenerate levels a little, and the wave vectors of the band edges are added with no weight. The weighted point alone sets the Fermi level, so the occupations that VASP prints at the others mean nothing, and the edges are found by counting bands. Only differences from the same supercell at rest are used. A single edge's shift is measured from the cell's mean electrostatic potential, and only the gap's is free of that reference.

### The supercells and their phonons

A displaced supercell samples only the phonons whose waves fit it, so it should be wide in every direction. Among the multiples of the cell of its size, the roundest was taken, and a smaller one to show how much the size matters.

| Supercell | Atoms | Rows, in the cell's vectors | Lengths (Å) | Volume (Å³) |
| --- | --- | --- | --- | --- |
| Main | 116 | 2 0 0; −1 1 0; 0 0 1 | 10.49, 10.84, 16.03 | 1597 |
| Small | 58 | 1 0 0; 0 1 0; 0 0 1 | 5.25, 9.76, 16.03 | 798 |

The phonons come from PET-MAD, a potential learned from r²SCAN, which is the one meant here unless another is named, by displacements of 0.02 Å at DFT's lattice. Its atoms were first relaxed, and moved by at most 0.044 Å. The modes are then laid on DFT's own positions. The main supercell has 345 modes besides the translations, all real. Their frequencies in THz are:

```
1.04 1.09 1.12 1.18 1.22 1.28 1.31 1.34 1.35 1.40 1.49 1.50 1.55 1.58 1.65 1.68
1.69 1.69 1.74 1.77 1.89 1.90 1.94 1.97 2.01 2.05 2.08 2.08 2.13 2.19 2.19 2.24
2.27 2.29 2.30 2.31 2.38 2.44 2.45 2.58 2.59 2.60 2.63 2.64 2.72 2.73 2.74 2.78
2.79 2.85 2.93 3.00 3.04 3.05 3.06 3.10 3.16 3.17 3.18 3.20 3.28 3.31 3.33 3.37
3.41 3.42 3.47 3.50 3.52 3.57 3.64 3.64 3.67 3.71 3.74 3.75 3.79 3.84 3.84 3.94
3.95 4.00 4.03 4.05 4.07 4.12 4.14 4.16 4.20 4.27 4.31 4.34 4.34 4.40 4.41 4.47
4.50 4.57 4.63 4.63 4.66 4.68 4.70 4.75 4.76 4.86 4.88 4.89 4.90 4.98 4.98 5.01
5.04 5.15 5.15 5.19 5.23 5.24 5.27 5.32 5.37 5.38 5.46 5.50 5.51 5.55 5.63 5.66
5.68 5.71 5.72 5.78 5.79 5.82 5.87 5.90 5.91 6.00 6.02 6.14 6.17 6.23 6.30 6.30
6.32 6.39 6.43 6.44 6.50 6.51 6.64 6.67 6.68 6.70 6.70 6.72 6.75 6.80 6.87 6.89
6.91 6.95 6.99 7.08 7.11 7.12 7.15 7.18 7.23 7.28 7.30 7.33 7.38 7.38 7.45 7.50
7.56 7.56 7.67 7.69 7.72 7.74 7.85 7.89 7.93 7.99 7.99 8.01 8.02 8.08 8.11 8.17
8.21 8.23 8.26 8.28 8.29 8.29 8.31 8.40 8.46 8.55 8.56 8.61 8.63 8.63 8.74 8.76
8.76 8.79 8.88 8.91 8.95 8.95 9.00 9.03 9.07 9.12 9.16 9.18 9.24 9.27 9.31 9.35
9.46 9.49 9.63 9.63 9.75 9.77 9.83 9.86 9.99 10.01 10.14 10.15 10.24 10.30 10.40 10.60
10.81 10.90 10.95 11.06 11.11 11.19 11.29 11.47 11.81 12.03 12.10 12.35 12.49 12.69 12.72 12.87
12.96 13.07 13.11 13.12 13.30 13.33 13.44 13.50 13.53 13.66 13.79 13.94 13.94 14.14 14.15 14.20
14.23 14.27 14.38 14.49 14.53 14.57 14.59 14.59 14.73 14.73 14.78 14.84 14.94 14.96 15.16 15.22
15.33 15.46 15.51 15.60 15.71 15.72 15.77 15.85 15.97 16.04 16.10 16.21 16.23 16.33 16.36 16.51
16.61 17.55 17.66 17.67 17.95 18.05 18.24 18.38 18.44 18.56 18.63 18.79 18.84 18.93 19.05 19.15
19.28 19.40 19.58 19.67 19.68 19.95 20.01 20.08 20.16 20.30 20.34 20.45 20.62 20.72 20.90 21.05
21.06 21.33 21.35 21.67 21.69 21.73 21.84 22.00 22.04
```

A mode of angular frequency ω has the mean square amplitude σ² = (ħ/2ω) coth(ħω/2kT), in coordinates weighted by the square root of the mass. Summed over the modes, that gives each element's root mean square displacement along one axis, in pm:

| T (K) | F | Zr | In | Ta |
| --- | --- | --- | --- | --- |
| 0 | 6.7 | 3.3 | 3.4 | 3.2 |
| 75 | 7.9 | 4.0 | 4.3 | 4.4 |
| 150 | 9.8 | 5.1 | 5.6 | 6.0 |
| 300 | 13.2 | 7.0 | 7.7 | 8.4 |
| 600 | 18.4 | 9.8 | 10.9 | 11.8 |

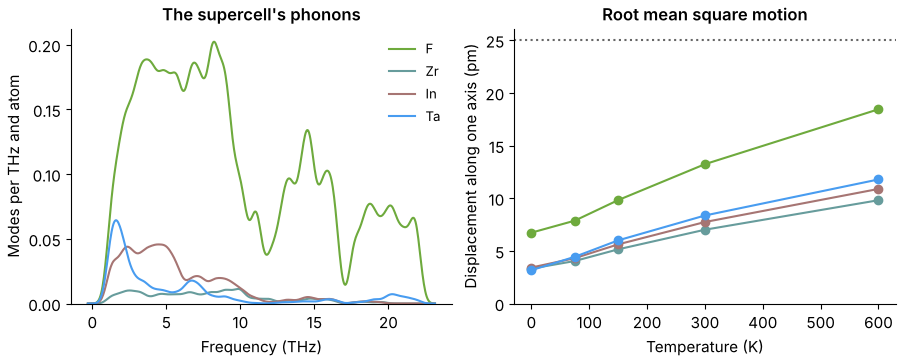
The phonons from which the supercell of 116 atoms is displaced, divided among the elements by their shares of each mode's kinetic energy (left), and each element's harmonic motion (right). Temperatures at which any element passes the dotted line aren't used.

Harmonic motion is taken as a guide only up to 25 pm, and the supercells are displaced as at 0, 300 and 600 K.

### The main supercell, of 116 atoms

At rest its 952 electrons fill 476 bands. VASP's settings, its cycles and its levels round the gap were:

```
ENCUT = 500
EDIFF = 3.48e-05
NBANDS = 581
ISMEAR = 0
SIGMA = 0.02
METAGGA = R2SCAN
LUSE_VDW = True
BPARAM = 11.95
CPARAM = 0.0093
ISYM = -1
```

```
       N       E                     dE             d eps       ncg     rms          rms(c)
DAV:   1    -0.141334574049E+04   -0.14133E+04   -0.29770E+01  6790   0.242E+01    0.112E+02
DAV:   2    -0.141096195924E+04    0.23838E+01   -0.59898E+00  6940   0.156E+01    0.635E+01
DAV:   3    -0.141108464701E+04   -0.12269E+00   -0.20242E+00  6940   0.822E+00    0.584E+00
DAV:   4    -0.141103319821E+04    0.51449E-01   -0.55346E-01  6170   0.545E+00    0.157E+00
DAV:   5    -0.141103520592E+04   -0.20077E-02   -0.69413E-02  7000   0.135E+00    0.161E+00
DAV:   6    -0.141103533693E+04   -0.13100E-03   -0.12535E-02  6990   0.606E-01    0.950E-01
DAV:   7    -0.141103584082E+04   -0.50390E-03   -0.29668E-03  6790   0.403E-01    0.185E-01
DAV:   8    -0.141103562683E+04    0.21399E-03   -0.72151E-04  5740   0.125E-01    0.876E-02
DAV:   9    -0.141103560173E+04    0.25101E-04   -0.10073E-04  3120   0.106E-01    0.105E-01
DAV:  10    -0.141103559734E+04    0.43911E-05   -0.84953E-05  3050   0.877E-02    0.311E-02
DAV:  11    -0.141103558689E+04    0.10452E-04   -0.34209E-05  2790   0.744E-02    0.221E-02
DAV:  12    -0.141103558876E+04   -0.18725E-05   -0.18700E-05  2790   0.555E-02
   1 F= -.14110356E+04 E0= -.14110356E+04  d E =-.290410E-17
```

```
 k-point     3 :       0.0000    0.0000    0.0000
  band No.  band energies     occupation
    471      -1.3335      2.00000
    472      -1.3305      2.00000
    473      -1.3109      2.00000
    474      -1.2961      2.00000
    475      -1.2833      2.00000
    476      -1.2532      2.00000
    477       4.2752      0.00000
    478       4.6507      0.00000
    479       4.7026      0.00000
    480       4.7474      0.00000
    481       4.7927      0.00000
    482       4.8649      0.00000
```
The first 9 valence levels, from the gap outwards: −1.2532 −1.2833 −1.2961 −1.3109 −1.3305 −1.3335 −1.3750 −1.3860 −1.4504

In the supercell's zone the valence edge lies at Γ, and the conduction edge at Γ. The gap at rest is 4.2752 − (−1.2532) = 5.5284 eV, the energy is −1411.0356 eV, and the root mean square force 0.012 eV/Å.

Vibrations mix levels that are closer than a phonon's energy, which here reaches 91 meV. So each edge is followed as the mean of a group of levels, cut off at the widest spacing that starts within 91 meV of the edge and ends beyond 35 meV. That is the mean of 6 levels within 0.080 eV for the valence edge, at −1.3013 eV, and one level for the conduction edge, at 4.2752 eV. Their separation at rest is 5.5764 eV, and its change is taken as the gap's shift.

#### Main supercell at 0 K

Pattern 1, forward: 13 cycles, energy −1407.8840 eV, root mean square force 0.663 eV/Å.

```
 k-point     3 :       0.0000    0.0000    0.0000
  band No.  band energies     occupation
    471      -1.2550      2.00000
    472      -1.2375      2.00000
    473      -1.1435      2.00000
    474      -1.1225      2.00000
    475      -1.0774      2.00000
    476      -1.0394      2.00000
    477       4.2313      0.00000
    478       4.5749      0.00000
    479       4.7365      0.00000
    480       4.8834      0.00000
    481       4.9015      0.00000
    482       4.9336      0.00000
```
The first 9 valence levels, from the gap outwards: −1.0394 −1.0774 −1.1225 −1.1435 −1.2375 −1.2550 −1.3275 −1.3565 −1.3907

Pattern 1, reversed: 30 cycles, energy −1407.8602 eV, root mean square force 0.655 eV/Å.

```
 k-point     3 :       0.0000    0.0000    0.0000
  band No.  band energies     occupation
    471      -1.1839      2.00000
    472      -1.1712      2.00000
    473      -1.1142      2.00000
    474      -1.1069      2.00000
    475      -1.0692      2.00000
    476      -0.9650      2.00000
    477       4.0592      0.00000
    478       4.3695      0.00000
    479       4.3943      0.00000
    480       4.4953      0.00000
    481       4.5363      0.00000
    482       4.5979      0.00000
```
The first 9 valence levels, from the gap outwards: −0.9650 −1.0692 −1.1069 −1.1142 −1.1712 −1.1839 −1.2537 −1.2688 −1.3287

Pattern 2, forward: 12 cycles, energy −1407.9183 eV, root mean square force 0.653 eV/Å.

```
 k-point     3 :       0.0000    0.0000    0.0000
  band No.  band energies     occupation
    471      -1.2295      2.00000
    472      -1.1570      2.00000
    473      -1.1243      2.00000
    474      -1.0681      2.00000
    475      -0.9434      2.00000
    476      -0.9153      2.00000
    477       4.1819      0.00000
    478       4.5294      0.00000
    479       4.6083      0.00000
    480       4.7614      0.00000
    481       4.7851      0.00000
    482       4.8371      0.00000
```
The first 9 valence levels, from the gap outwards: −0.9153 −0.9434 −1.0681 −1.1243 −1.1570 −1.2295 −1.2522 −1.3131 −1.3409

Pattern 2, reversed: 12 cycles, energy −1407.8269 eV, root mean square force 0.692 eV/Å.

```
 k-point     3 :       0.0000    0.0000    0.0000
  band No.  band energies     occupation
    471      -1.3087      2.00000
    472      -1.2446      2.00000
    473      -1.2307      2.00000
    474      -1.2155      2.00000
    475      -1.1729      2.00000
    476      -1.0100      2.00000
    477       4.1934      0.00000
    478       4.3985      0.00000
    479       4.5463      0.00000
    480       4.6502      0.00000
    481       4.7163      0.00000
    482       4.7840      0.00000
```
The first 9 valence levels, from the gap outwards: −1.0100 −1.1729 −1.2155 −1.2307 −1.2446 −1.3087 −1.3230 −1.3617 −1.3737

Pattern 3, forward: 13 cycles, energy −1407.9286 eV, root mean square force 0.629 eV/Å.

```
 k-point     3 :       0.0000    0.0000    0.0000
  band No.  band energies     occupation
    471      -1.1918      2.00000
    472      -1.1477      2.00000
    473      -1.0700      2.00000
    474      -1.0635      2.00000
    475      -1.0375      2.00000
    476      -1.0183      2.00000
    477       4.0875      0.00000
    478       4.2779      0.00000
    479       4.4043      0.00000
    480       4.5331      0.00000
    481       4.6269      0.00000
    482       4.6790      0.00000
```
The first 9 valence levels, from the gap outwards: −1.0183 −1.0375 −1.0635 −1.0700 −1.1477 −1.1918 −1.2119 −1.2627 −1.2954

Pattern 3, reversed: 12 cycles, energy −1407.8130 eV, root mean square force 0.731 eV/Å.

```
 k-point     3 :       0.0000    0.0000    0.0000
  band No.  band energies     occupation
    471      -1.3756      2.00000
    472      -1.3624      2.00000
    473      -1.3469      2.00000
    474      -1.2717      2.00000
    475      -1.2548      2.00000
    476      -1.1554      2.00000
    477       4.3659      0.00000
    478       4.6571      0.00000
    479       4.7180      0.00000
    480       4.7716      0.00000
    481       4.7864      0.00000
    482       4.8408      0.00000
```
The first 9 valence levels, from the gap outwards: −1.1554 −1.2548 −1.2717 −1.3469 −1.3624 −1.3756 −1.4013 −1.4097 −1.4295

| Pattern | Separation, forward (eV) | Reversed (eV) | Their mean (eV) | Less that at rest (meV) | Valence edge's shift (meV) | Conduction edge's shift (meV) |
| --- | --- | --- | --- | --- | --- | --- |
| 1 | 5.3772 | 5.1609 | 5.2691 | −307.4 | +177.4 | −130.0 |
| 2 | 5.2548 | 5.3905 | 5.3226 | −253.8 | +166.2 | −87.6 |
| 3 | 5.1756 | 5.6604 | 5.4180 | −158.4 | +109.9 | −48.5 |

The mean shift of the gap is −239.9 meV, with a standard error of 43.6 meV over the 3 patterns.

#### Main supercell at 300 K

Pattern 1, forward: 12 cycles, energy −1405.4715 eV, root mean square force 0.747 eV/Å.

```
 k-point     3 :       0.0000    0.0000    0.0000
  band No.  band energies     occupation
    471      -1.2319      2.00000
    472      -1.1963      2.00000
    473      -1.1318      2.00000
    474      -1.0448      2.00000
    475      -0.9231      2.00000
    476      -0.8845      2.00000
    477       4.1413      0.00000
    478       4.4108      0.00000
    479       4.5792      0.00000
    480       4.7420      0.00000
    481       4.7965      0.00000
    482       4.8525      0.00000
```
The first 9 valence levels, from the gap outwards: −0.8845 −0.9231 −1.0448 −1.1318 −1.1963 −1.2319 −1.2582 −1.2678 −1.3076

Pattern 1, reversed: 12 cycles, energy −1405.1536 eV, root mean square force 0.756 eV/Å.

```
 k-point     3 :       0.0000    0.0000    0.0000
  band No.  band energies     occupation
    471      -1.0975      2.00000
    472      -1.0680      2.00000
    473      -1.0455      2.00000
    474      -1.0340      2.00000
    475      -1.0038      2.00000
    476      -0.8110      2.00000
    477       3.9556      0.00000
    478       4.1651      0.00000
    479       4.3404      0.00000
    480       4.3972      0.00000
    481       4.4869      0.00000
    482       4.5618      0.00000
```
The first 9 valence levels, from the gap outwards: −0.8110 −1.0038 −1.0340 −1.0455 −1.0680 −1.0975 −1.1130 −1.1494 −1.2862

Pattern 2, forward: 12 cycles, energy −1405.4186 eV, root mean square force 0.733 eV/Å.

```
 k-point     3 :       0.0000    0.0000    0.0000
  band No.  band energies     occupation
    471      -1.0756      2.00000
    472      -1.0655      2.00000
    473      -1.0527      2.00000
    474      -0.9516      2.00000
    475      -0.7657      2.00000
    476      -0.7596      2.00000
    477       4.0904      0.00000
    478       4.4760      0.00000
    479       4.5728      0.00000
    480       4.6717      0.00000
    481       4.6818      0.00000
    482       4.7176      0.00000
```
The first 9 valence levels, from the gap outwards: −0.7596 −0.7657 −0.9516 −1.0527 −1.0655 −1.0756 −1.1524 −1.1878 −1.2060

Pattern 2, reversed: 12 cycles, energy −1405.2208 eV, root mean square force 0.781 eV/Å.

```
 k-point     3 :       0.0000    0.0000    0.0000
  band No.  band energies     occupation
    471      -1.2301      2.00000
    472      -1.2080      2.00000
    473      -1.1876      2.00000
    474      -1.1311      2.00000
    475      -1.0897      2.00000
    476      -0.9904      2.00000
    477       4.1292      0.00000
    478       4.3889      0.00000
    479       4.5810      0.00000
    480       4.6044      0.00000
    481       4.6783      0.00000
    482       4.6993      0.00000
```
The first 9 valence levels, from the gap outwards: −0.9904 −1.0897 −1.1311 −1.1876 −1.2080 −1.2301 −1.2442 −1.2775 −1.2966

Pattern 3, forward: 12 cycles, energy −1405.2598 eV, root mean square force 0.735 eV/Å.

```
 k-point     3 :       0.0000    0.0000    0.0000
  band No.  band energies     occupation
    471      -1.0734      2.00000
    472      -1.0210      2.00000
    473      -1.0171      2.00000
    474      -0.9719      2.00000
    475      -0.9467      2.00000
    476      -0.9267      2.00000
    477       3.9423      0.00000
    478       4.0559      0.00000
    479       4.1384      0.00000
    480       4.3913      0.00000
    481       4.4354      0.00000
    482       4.4761      0.00000
```
The first 9 valence levels, from the gap outwards: −0.9267 −0.9467 −0.9719 −1.0171 −1.0210 −1.0734 −1.0871 −1.1582 −1.1990

Pattern 3, reversed: 12 cycles, energy −1405.2554 eV, root mean square force 0.803 eV/Å.

```
 k-point     3 :       0.0000    0.0000    0.0000
  band No.  band energies     occupation
    471      -1.2971      2.00000
    472      -1.2638      2.00000
    473      -1.2399      2.00000
    474      -1.2319      2.00000
    475      -1.2074      2.00000
    476      -1.0705      2.00000
    477       4.3148      0.00000
    478       4.4993      0.00000
    479       4.5913      0.00000
    480       4.6423      0.00000
    481       4.7126      0.00000
    482       4.7678      0.00000
```
The first 9 valence levels, from the gap outwards: −1.0705 −1.2074 −1.2319 −1.2399 −1.2638 −1.2971 −1.3137 −1.3638 −1.3668

| Pattern | Separation, forward (eV) | Reversed (eV) | Their mean (eV) | Less that at rest (meV) | Valence edge's shift (meV) | Conduction edge's shift (meV) |
| --- | --- | --- | --- | --- | --- | --- |
| 1 | 5.2100 | 4.9656 | 5.0878 | −488.6 | +261.9 | −226.8 |
| 2 | 5.0355 | 5.2687 | 5.1521 | −424.3 | +258.9 | −165.4 |
| 3 | 4.9351 | 5.5332 | 5.2342 | −342.3 | +195.6 | −146.7 |

The mean shift of the gap is −418.4 meV, with a standard error of 42.4 meV over the 3 patterns.

#### Main supercell at 600 K

Pattern 1, forward: 12 cycles, energy −1400.7137 eV, root mean square force 0.973 eV/Å.

```
 k-point     3 :       0.0000    0.0000    0.0000
  band No.  band energies     occupation
    471      -1.0576      2.00000
    472      -0.9644      2.00000
    473      -0.9010      2.00000
    474      -0.8955      2.00000
    475      -0.6922      2.00000
    476      -0.6567      2.00000
    477       4.0090      0.00000
    478       4.1760      0.00000
    479       4.4364      0.00000
    480       4.5707      0.00000
    481       4.6607      0.00000
    482       4.7149      0.00000
```
The first 9 valence levels, from the gap outwards: −0.6567 −0.6922 −0.8955 −0.9010 −0.9644 −1.0576 −1.0675 −1.0705 −1.1333

Pattern 1, reversed: 12 cycles, energy −1400.0026 eV, root mean square force 0.982 eV/Å.

```
 k-point     3 :       0.0000    0.0000    0.0000
  band No.  band energies     occupation
    471      -0.9028      2.00000
    472      -0.8914      2.00000
    473      -0.8769      2.00000
    474      -0.8681      2.00000
    475      -0.8475      2.00000
    476      -0.5591      2.00000
    477       3.7709      0.00000
    478       3.9085      0.00000
    479       4.1618      0.00000
    480       4.2637      0.00000
    481       4.3298      0.00000
    482       4.4410      0.00000
```
The first 9 valence levels, from the gap outwards: −0.5591 −0.8475 −0.8681 −0.8769 −0.8914 −0.9028 −0.9316 −1.0021 −1.0622

Pattern 2, forward: 12 cycles, energy −1400.6584 eV, root mean square force 0.945 eV/Å.

```
 k-point     3 :       0.0000    0.0000    0.0000
  band No.  band energies     occupation
    471      -0.8915      2.00000
    472      -0.8117      2.00000
    473      -0.7950      2.00000
    474      -0.7222      2.00000
    475      -0.5501      2.00000
    476      -0.5165      2.00000
    477       3.9581      0.00000
    478       4.3902      0.00000
    479       4.4810      0.00000
    480       4.5416      0.00000
    481       4.5666      0.00000
    482       4.6057      0.00000
```
The first 9 valence levels, from the gap outwards: −0.5165 −0.5501 −0.7222 −0.7950 −0.8117 −0.8915 −0.9064 −0.9513 −1.0553

Pattern 2, reversed: 12 cycles, energy −1400.3030 eV, root mean square force 1.004 eV/Å.

```
 k-point     3 :       0.0000    0.0000    0.0000
  band No.  band energies     occupation
    471      -1.1122      2.00000
    472      -1.0960      2.00000
    473      -1.0403      2.00000
    474      -0.9928      2.00000
    475      -0.9618      2.00000
    476      -0.8802      2.00000
    477       4.0168      0.00000
    478       4.3329      0.00000
    479       4.4999      0.00000
    480       4.5053      0.00000
    481       4.5406      0.00000
    482       4.5854      0.00000
```
The first 9 valence levels, from the gap outwards: −0.8802 −0.9618 −0.9928 −1.0403 −1.0960 −1.1122 −1.1185 −1.1320 −1.1657

Pattern 3, forward: 12 cycles, energy −1400.2724 eV, root mean square force 0.953 eV/Å.

```
 k-point     3 :       0.0000    0.0000    0.0000
  band No.  band energies     occupation
    471      -0.8706      2.00000
    472      -0.8455      2.00000
    473      -0.8313      2.00000
    474      -0.7564      2.00000
    475      -0.7410      2.00000
    476      -0.5912      2.00000
    477       3.7437      0.00000
    478       3.8201      0.00000
    479       3.8432      0.00000
    480       4.1846      0.00000
    481       4.2332      0.00000
    482       4.2816      0.00000
```
The first 9 valence levels, from the gap outwards: −0.5912 −0.7410 −0.7564 −0.8313 −0.8455 −0.8706 −0.9258 −0.9964 −1.0462

Pattern 3, reversed: 13 cycles, energy −1400.0061 eV, root mean square force 1.048 eV/Å.

```
 k-point     3 :       0.0000    0.0000    0.0000
  band No.  band energies     occupation
    471      -1.1394      2.00000
    472      -1.1245      2.00000
    473      -1.0674      2.00000
    474      -1.0381      2.00000
    475      -0.9853      2.00000
    476      -0.9652      2.00000
    477       4.2225      0.00000
    478       4.2737      0.00000
    479       4.4193      0.00000
    480       4.5106      0.00000
    481       4.5484      0.00000
    482       4.6631      0.00000
```
The first 9 valence levels, from the gap outwards: −0.9652 −0.9853 −1.0381 −1.0674 −1.1245 −1.1394 −1.1486 −1.1922 −1.2135

| Pattern | Separation, forward (eV) | Reversed (eV) | Their mean (eV) | Less that at rest (meV) | Valence edge's shift (meV) | Conduction edge's shift (meV) |
| --- | --- | --- | --- | --- | --- | --- |
| 1 | 4.8702 | 4.5952 | 4.7327 | −843.7 | +458.5 | −385.2 |
| 2 | 4.6726 | 5.0307 | 4.8516 | −724.8 | +437.1 | −287.7 |
| 3 | 4.5164 | 5.2758 | 4.8961 | −680.4 | +388.3 | −292.1 |

The mean shift of the gap is −749.6 meV, with a standard error of 48.8 meV over the 3 patterns.

### The small supercell, of 58 atoms

At rest its 476 electrons fill 238 bands. VASP's settings, its cycles and its levels round the gap were:

```
ENCUT = 500
EDIFF = 1.74e-05
NBANDS = 291
ISMEAR = 0
SIGMA = 0.02
METAGGA = R2SCAN
LUSE_VDW = True
BPARAM = 11.95
CPARAM = 0.0093
ISYM = -1
```

```
       N       E                     dE             d eps       ncg     rms          rms(c)
DAV:   1    -0.707100030130E+03   -0.70710E+03   -0.16875E+01  3435   0.191E+01    0.103E+02
DAV:   2    -0.705448250098E+03    0.16518E+01   -0.45319E+00  3555   0.162E+01    0.582E+01
DAV:   3    -0.705542735498E+03   -0.94485E-01   -0.11015E+00  3585   0.760E+00    0.672E+00
DAV:   4    -0.705523775507E+03    0.18960E-01   -0.22036E-01  3330   0.402E+00    0.127E+00
DAV:   5    -0.705524546960E+03   -0.77145E-03   -0.35418E-02  3600   0.135E+00    0.535E-01
DAV:   6    -0.705524663737E+03   -0.11678E-03   -0.67681E-03  3600   0.659E-01    0.243E-01
DAV:   7    -0.705524885393E+03   -0.22166E-03   -0.11619E-03  3600   0.274E-01    0.194E-01
DAV:   8    -0.705524852309E+03    0.33084E-04   -0.33095E-04  2760   0.140E-01    0.654E-02
DAV:   9    -0.705524818535E+03    0.33773E-04   -0.84238E-05  1800   0.966E-02    0.144E-02
DAV:  10    -0.705524814382E+03    0.41530E-05   -0.46371E-05  1980   0.661E-02    0.265E-02
DAV:  11    -0.705524813871E+03    0.51166E-06   -0.11235E-05  1575   0.533E-02    0.872E-03
DAV:  12    -0.705524817339E+03   -0.34681E-05   -0.74363E-06  1530   0.566E-02
   1 F= -.70552482E+03 E0= -.70552482E+03  d E =-.147217E-21
```

```
 k-point     2 :       0.4000    0.0000   -0.5000
  band No.  band energies     occupation
    233      -1.5296      2.00000
    234      -1.4464      2.00000
    235      -1.3757      2.00000
    236      -1.3424      2.00000
    237      -1.2849      2.00000
    238      -1.2548      2.00000
    239       4.6553      0.00000
    240       4.7451      0.00000
    241       4.8730      0.00000
    242       4.9297      0.00000
    243       4.9956      0.00000
    244       5.0494      0.00000
 k-point     3 :       0.0000    0.0000    0.0000
  band No.  band energies     occupation
    233      -1.5362      2.00000
    234      -1.5246      2.00000
    235      -1.3858      2.00000
    236      -1.3335      2.00000
    237      -1.3103      2.00000
    238      -1.2961      2.00000
    239       4.2754      0.00000
    240       4.7035      0.00000
    241       4.7938      0.00000
    242       4.9037      0.00000
    243       4.9255      0.00000
    244       4.9913      0.00000
```

In the supercell's zone the valence edge lies at (0.4, 0, −0.5), and the conduction edge at Γ. The gap at rest is 4.2754 − (−1.2548) = 5.5302 eV, the energy is −705.5248 eV, and the root mean square force 0.015 eV/Å.

Vibrations mix levels that are closer than a phonon's energy, which here reaches 91 meV. So each edge is followed as the mean of a group of levels, cut off at the widest spacing that starts within 91 meV of the edge and ends beyond 35 meV. That is the mean of 2 levels within 0.030 eV for the valence edge, at −1.2698 eV, and one level for the conduction edge, at 4.2754 eV. Their separation at rest is 5.5453 eV, and its change is taken as the gap's shift.

#### Small supercell at 300 K

Pattern 1, forward: 12 cycles, energy −702.5506 eV, root mean square force 0.807 eV/Å.

```
 k-point     2 :       0.4000    0.0000   -0.5000
  band No.  band energies     occupation
    233      -1.3305      2.00000
    234      -1.2646      2.00000
    235      -1.1923      2.00000
    236      -1.1569      2.00000
    237      -1.1059      2.00000
    238      -1.0613      2.00000
    239       3.5833      0.00000
    240       3.8587      0.00000
    241       3.9260      0.00000
    242       4.9049      0.00000
    243       4.9857      0.00000
    244       5.0960      0.00000
 k-point     3 :       0.0000    0.0000    0.0000
  band No.  band energies     occupation
    233      -1.3481      2.00000
    234      -1.2811      2.00000
    235      -1.2086      2.00000
    236      -1.1790      2.00000
    237      -1.1062      2.00000
    238      -1.0638      2.00000
    239       3.6621      0.00000
    240       3.7971      0.00000
    241       3.9059      0.00000
    242       4.3310      0.00000
    243       4.9869      0.00000
    244       5.0644      0.00000
```

Pattern 1, reversed: 12 cycles, energy −702.5238 eV, root mean square force 0.717 eV/Å.

```
 k-point     2 :       0.4000    0.0000   -0.5000
  band No.  band energies     occupation
    233      -1.2647      2.00000
    234      -1.2603      2.00000
    235      -1.2019      2.00000
    236      -1.0578      2.00000
    237      -0.9387      2.00000
    238      -0.8866      2.00000
    239       4.4903      0.00000
    240       4.5812      0.00000
    241       4.6710      0.00000
    242       4.7077      0.00000
    243       4.8111      0.00000
    244       4.9233      0.00000
 k-point     3 :       0.0000    0.0000    0.0000
  band No.  band energies     occupation
    233      -1.2715      2.00000
    234      -1.2399      2.00000
    235      -1.1804      2.00000
    236      -1.0348      2.00000
    237      -0.9502      2.00000
    238      -0.9100      2.00000
    239       3.8883      0.00000
    240       4.5997      0.00000
    241       4.6278      0.00000
    242       4.6499      0.00000
    243       4.7936      0.00000
    244       4.8603      0.00000
```

Pattern 2, forward: 12 cycles, energy −702.6447 eV, root mean square force 0.799 eV/Å.

```
 k-point     2 :       0.4000    0.0000   -0.5000
  band No.  band energies     occupation
    233      -1.2593      2.00000
    234      -1.1967      2.00000
    235      -1.1586      2.00000
    236      -1.0144      2.00000
    237      -1.0040      2.00000
    238      -0.6864      2.00000
    239       4.4992      0.00000
    240       4.6104      0.00000
    241       4.8236      0.00000
    242       4.9454      0.00000
    243       4.9889      0.00000
    244       5.0733      0.00000
 k-point     3 :       0.0000    0.0000    0.0000
  band No.  band energies     occupation
    233      -1.2539      2.00000
    234      -1.1915      2.00000
    235      -1.1642      2.00000
    236      -1.0465      2.00000
    237      -1.0235      2.00000
    238      -0.6862      2.00000
    239       3.7841      0.00000
    240       4.7061      0.00000
    241       4.8108      0.00000
    242       4.8345      0.00000
    243       5.0005      0.00000
    244       5.0907      0.00000
```

Pattern 2, reversed: 12 cycles, energy −702.5797 eV, root mean square force 0.844 eV/Å.

```
 k-point     2 :       0.4000    0.0000   -0.5000
  band No.  band energies     occupation
    233      -1.2858      2.00000
    234      -1.2366      2.00000
    235      -1.1343      2.00000
    236      -1.0506      2.00000
    237      -0.9641      2.00000
    238      -0.9413      2.00000
    239       4.3077      0.00000
    240       4.4856      0.00000
    241       4.5439      0.00000
    242       4.6356      0.00000
    243       4.6563      0.00000
    244       4.6943      0.00000
 k-point     3 :       0.0000    0.0000    0.0000
  band No.  band energies     occupation
    233      -1.2719      2.00000
    234      -1.2375      2.00000
    235      -1.0856      2.00000
    236      -1.0641      2.00000
    237      -1.0153      2.00000
    238      -0.9458      2.00000
    239       4.1265      0.00000
    240       4.4474      0.00000
    241       4.5255      0.00000
    242       4.6022      0.00000
    243       4.6314      0.00000
    244       4.6890      0.00000
```

| Pattern | Separation, forward (eV) | Reversed (eV) | Their mean (eV) | Less that at rest (meV) | Valence edge's shift (meV) | Conduction edge's shift (meV) |
| --- | --- | --- | --- | --- | --- | --- |
| 1 | 4.7457 | 4.8010 | 4.7733 | −771.9 | +271.7 | −500.2 |
| 2 | 4.6293 | 5.0792 | 4.8543 | −691.0 | +370.9 | −320.1 |

The mean shift of the gap is −731.5 meV, with a standard error of 40.5 meV over the 2 patterns.

### Wider groups of levels

Displacements also make the edge's levels repel those a little further out. That narrows the gap in the real crystal too, but a supercell holds only a few of those levels, and one that happens to lie close can push far too hard. In a flat band the outermost level is also just that of the site which the displacements favour most. The mean of a wider group, cut off at the widest spacing between 0.15 and 0.35 eV from the edge, has none of these effects among its own levels, real or not, though it keeps those with deeper ones, and may take in other bands that move differently. Its difference from the edge's own shift is counted as an error. In the main supercell the wide groups have 9 and 1 of the valence and conduction levels, whose means lie 5.6106 eV apart at rest. In the small supercell the wide groups have 5 and 1 of the valence and conduction levels, whose means lie 5.6162 eV apart at rest.

| Supercell | T (K) | Pattern | Separation, forward (eV) | Reversed (eV) | Their mean less that at rest (meV) |
| --- | --- | --- | --- | --- | --- |
| Main | 0 | 1 | 5.4480 | 5.2216 | −275.9 |
| Main | 0 | 2 | 5.3312 | 5.4424 | −223.8 |
| Main | 0 | 3 | 5.2318 | 5.7000 | −144.7 |
| Main | 300 | 1 | 5.2797 | 5.0232 | −459.2 |
| Main | 300 | 2 | 5.1145 | 5.3131 | −396.8 |
| Main | 300 | 3 | 4.9869 | 5.5765 | −329.0 |
| Main | 600 | 1 | 4.9466 | 4.6533 | −810.7 |
| Main | 600 | 2 | 4.7581 | 5.0723 | −695.4 |
| Main | 600 | 3 | 4.5886 | 5.3196 | −656.5 |
| Small | 300 | 1 | 4.8183 | 4.9574 | −728.4 |
| Small | 300 | 2 | 4.7961 | 5.1919 | −622.2 |

### The amplitudes against DFT's forces

The displaced supercells also test the amplitudes. DFT's forces F do the work W = −F·u against the displacements u, which for harmonic motion is twice the energy E above rest. So 2E − W/2 is the quadratic part of DFT's energy, which should equal the potential's harmonic energy, and W/2 − E is the quartic part.

| T (K) | Pattern | Potential's harmonic energy (eV) | E, mean of the pair (eV) | W, mean of the pair (eV) | Quadratic part (eV) | Quartic part (eV) |
| --- | --- | --- | --- | --- | --- | --- |
| 0 | 1 | 3.120 | 3.164 | 6.379 | 3.138 | 0.026 |
| 0 | 2 | 3.120 | 3.163 | 6.376 | 3.138 | 0.025 |
| 0 | 3 | 3.120 | 3.165 | 6.410 | 3.125 | 0.040 |
| 300 | 1 | 5.400 | 5.723 | 12.122 | 5.385 | 0.338 |
| 300 | 2 | 5.400 | 5.716 | 11.914 | 5.475 | 0.241 |
| 300 | 3 | 5.400 | 5.778 | 12.321 | 5.396 | 0.382 |
| 600 | 1 | 9.423 | 10.677 | 23.649 | 9.530 | 1.147 |
| 600 | 2 | 9.423 | 10.555 | 23.107 | 9.556 | 0.999 |
| 600 | 3 | 9.423 | 10.896 | 24.543 | 9.521 | 1.375 |

The mean work over twice the potential's mean harmonic energy is r = 1.024 at 0 K, r = 1.122 at 300 K and r = 1.261 at 600 K. A ratio above 1, from either part, means that DFT's own amplitudes would be smaller. Their squares, and with them the shift, go as 1/√r at 0 K and nearer to 1/r when warm.

### Polar waves longer than the supercell

A periodic supercell holds no wave longer than itself, and so misses the long-range field of those longitudinal optical phonons, which binds a free electron and a free hole. That part is added by Fröhlich's model, to lowest order, over a sphere of wave vectors with the volume of the supercell's zone. Its radius is q = (6π²/1597)^(1/3) = 0.3335 Å⁻¹. A phonon of energy ħω and strength s moves an edge of mass m into the gap by s (e²k/π) [(n + 1) arctan(q/k) + (n/2) ln|(q − k)/(q + k)|], where k = √(2mω/ħ), n is its Bose occupation and e² = 14.400 eV Å. The second term, for absorption, works against the first, so this part need not grow on warming. Its singularity at q = k is rounded off over a tenth of k.

The phonons and strengths are the poles of the inverse of the direction-averaged permittivity, from this structure's Born charges, modes at Γ and electronic permittivity, ε∞ = 2.320. Those three are taken from the calculation of the permittivity and Born charges, by perturbation theory and finite displacements. The strengths add up to 0.2762, which is 1/ε∞ less the inverse of the static permittivity. The bands' curvatures are second differences of VASP's r²SCAN levels in the relaxed structure, at each edge and 0.05 Å⁻¹ to either side of it:

| Inverse mass (1/mₑ) | Along x | Along y | Along z |
| --- | --- | --- | --- |
| Holes | 0.058 | 0.016 | 0.005 |
| Electrons | 1.197 | 1.323 | 0.126 |

The masses are the inverses of these, and are capped at 50 electron masses. An inverse mass under 0.1 means that the level moves by under 1 meV over that step, or the wrong way, so it shows little more than that the band is flat there. The formula is averaged over 400 directions d, along each of which the inverse mass is the sum of d²/m over x, y and z.

| Phonon (meV) | Strength s | Hole at 0 K (meV) | Electron at 0 K (meV) | Hole at 300 K (meV) | Electron at 300 K (meV) | Hole at 600 K (meV) | Electron at 600 K (meV) |
| --- | --- | --- | --- | --- | --- | --- | --- |
| 4.63 | 0.0004 | 0.4 | 0.1 | 0.9 | 0.6 | 1.5 | 1.1 |
| 5.25 | 0.0005 | 0.4 | 0.1 | 0.8 | 0.6 | 1.2 | 1.2 |
| 5.64 | 0.0001 | 0.1 | 0.0 | 0.2 | 0.2 | 0.2 | 0.3 |
| 5.74 | 0.0001 | 0.1 | 0.0 | 0.2 | 0.2 | 0.3 | 0.4 |
| 6.78 | 0.0006 | 0.6 | 0.2 | 0.5 | 0.8 | 0.4 | 1.4 |
| 6.88 | 0.0002 | 0.2 | 0.1 | 0.2 | 0.3 | 0.1 | 0.5 |
| 7.10 | 0.0004 | 0.4 | 0.1 | 0.3 | 0.5 | 0.1 | 0.9 |
| 7.49 | 0.0005 | 0.5 | 0.2 | 0.3 | 0.6 | −0.1 | 1.1 |
| 8.08 | 0.0005 | 0.5 | 0.2 | 0.1 | 0.5 | −0.3 | 1.0 |
| 8.19 | 0.0004 | 0.4 | 0.1 | 0.1 | 0.4 | −0.3 | 0.8 |
| 8.90 | 0.0010 | 1.1 | 0.3 | 0.1 | 1.1 | −1.1 | 1.9 |
| 9.21 | 0.0012 | 1.3 | 0.4 | 0.0 | 1.3 | −1.6 | 2.4 |
| 9.48 | 0.0003 | 0.3 | 0.1 | 0.0 | 0.3 | −0.4 | 0.6 |
| 9.61 | 0.0008 | 0.9 | 0.3 | 0.0 | 0.8 | −1.1 | 1.5 |
| 9.82 | 0.0012 | 1.4 | 0.5 | 0.0 | 1.3 | −1.7 | 2.3 |
| 10.12 | 0.0009 | 1.0 | 0.3 | 0.0 | 0.9 | −1.3 | 1.7 |
| 10.48 | 0.0018 | 2.0 | 0.7 | 0.0 | 1.8 | −2.6 | 3.3 |
| 10.79 | 0.0002 | 0.3 | 0.1 | 0.0 | 0.3 | −0.4 | 0.4 |
| 11.43 | 0.0009 | 1.0 | 0.3 | 0.0 | 0.9 | −1.2 | 1.5 |
| 11.58 | 0.0007 | 0.9 | 0.3 | 0.0 | 0.7 | −1.0 | 1.3 |
| 12.17 | 0.0011 | 1.2 | 0.4 | 0.1 | 1.0 | −1.4 | 1.8 |
| 12.60 | 0.0004 | 0.5 | 0.2 | 0.0 | 0.4 | −0.5 | 0.6 |
| 12.80 | 0.0002 | 0.2 | 0.1 | 0.0 | 0.2 | −0.3 | 0.3 |
| 12.93 | 0.0003 | 0.4 | 0.1 | 0.0 | 0.3 | −0.4 | 0.5 |
| 13.07 | 0.0008 | 1.0 | 0.4 | 0.1 | 0.8 | −1.0 | 1.4 |
| 13.44 | 0.0001 | 0.1 | 0.1 | 0.0 | 0.1 | −0.1 | 0.2 |
| 13.99 | 0.0002 | 0.3 | 0.1 | 0.1 | 0.2 | −0.3 | 0.4 |
| 14.35 | 0.0009 | 1.0 | 0.4 | 0.2 | 0.8 | −0.9 | 1.3 |
| 14.66 | 0.0006 | 0.7 | 0.3 | 0.2 | 0.5 | −0.6 | 0.9 |
| 15.00 | 0.0007 | 0.9 | 0.3 | 0.2 | 0.7 | −0.7 | 1.1 |
| 15.54 | 0.0001 | 0.2 | 0.1 | 0.0 | 0.1 | −0.1 | 0.2 |
| 15.59 | 0.0002 | 0.3 | 0.1 | 0.1 | 0.2 | −0.2 | 0.3 |
| 15.94 | 0.0006 | 0.7 | 0.3 | 0.2 | 0.5 | −0.4 | 0.8 |
| 16.47 | 0.0005 | 0.6 | 0.2 | 0.2 | 0.5 | −0.4 | 0.8 |
| 16.66 | 0.0003 | 0.4 | 0.2 | 0.1 | 0.3 | −0.2 | 0.5 |
| 16.99 | 0.0001 | 0.1 | 0.0 | 0.0 | 0.1 | −0.1 | 0.1 |
| 17.24 | 0.0005 | 0.6 | 0.2 | 0.2 | 0.4 | −0.3 | 0.7 |
| 17.40 | 0.0005 | 0.6 | 0.2 | 0.2 | 0.4 | −0.3 | 0.7 |
| 17.75 | 0.0002 | 0.3 | 0.1 | 0.1 | 0.2 | −0.1 | 0.3 |
| 18.01 | 0.0001 | 0.2 | 0.1 | 0.1 | 0.1 | −0.1 | 0.2 |
| 18.45 | 0.0007 | 0.9 | 0.3 | 0.4 | 0.6 | −0.3 | 1.0 |
| 18.65 | 0.0001 | 0.2 | 0.1 | 0.1 | 0.1 | −0.1 | 0.2 |
| 18.79 | 0.0012 | 1.5 | 0.6 | 0.7 | 1.0 | −0.5 | 1.6 |
| 19.34 | 0.0001 | 0.1 | 0.1 | 0.1 | 0.1 | 0.0 | 0.2 |
| 19.63 | 0.0005 | 0.7 | 0.3 | 0.3 | 0.5 | −0.1 | 0.7 |
| 19.93 | 0.0001 | 0.1 | 0.1 | 0.1 | 0.1 | 0.0 | 0.2 |
| 20.23 | 0.0004 | 0.6 | 0.2 | 0.3 | 0.4 | −0.1 | 0.6 |
| 20.44 | 0.0002 | 0.2 | 0.1 | 0.1 | 0.1 | 0.0 | 0.2 |
| 20.72 | 0.0001 | 0.2 | 0.1 | 0.1 | 0.1 | 0.0 | 0.2 |
| 21.18 | 0.0024 | 3.1 | 1.2 | 1.8 | 2.0 | −0.2 | 3.1 |
| 21.44 | 0.0009 | 1.2 | 0.5 | 0.7 | 0.8 | 0.0 | 1.2 |
| 21.84 | 0.0013 | 1.6 | 0.7 | 1.0 | 1.0 | 0.0 | 1.6 |
| 22.20 | 0.0004 | 0.5 | 0.2 | 0.3 | 0.3 | 0.0 | 0.5 |
| 22.42 | 0.0003 | 0.3 | 0.1 | 0.2 | 0.2 | 0.0 | 0.3 |
| 22.98 | 0.0002 | 0.3 | 0.1 | 0.2 | 0.2 | 0.0 | 0.3 |
| 23.16 | 0.0006 | 0.8 | 0.3 | 0.5 | 0.5 | 0.1 | 0.8 |
| 23.53 | 0.0003 | 0.4 | 0.1 | 0.2 | 0.2 | 0.1 | 0.3 |
| 23.78 | 0.0003 | 0.4 | 0.2 | 0.3 | 0.3 | 0.1 | 0.4 |
| 23.99 | 0.0003 | 0.4 | 0.2 | 0.3 | 0.3 | 0.1 | 0.4 |
| 24.36 | 0.0002 | 0.3 | 0.1 | 0.2 | 0.2 | 0.1 | 0.3 |
| 24.95 | 0.0012 | 1.6 | 0.7 | 1.2 | 1.0 | 0.4 | 1.5 |
| 25.43 | 0.0045 | 5.9 | 2.5 | 4.4 | 3.6 | 1.8 | 5.4 |
| 25.79 | 0.0031 | 4.1 | 1.7 | 3.1 | 2.5 | 1.3 | 3.7 |
| 26.24 | 0.0002 | 0.2 | 0.1 | 0.2 | 0.1 | 0.1 | 0.2 |
| 26.43 | 0.0024 | 3.1 | 1.3 | 2.4 | 1.9 | 1.1 | 2.8 |
| 26.69 | 0.0003 | 0.4 | 0.2 | 0.3 | 0.3 | 0.2 | 0.4 |
| 27.02 | 0.0011 | 1.5 | 0.6 | 1.2 | 0.9 | 0.6 | 1.3 |
| 27.34 | 0.0019 | 2.6 | 1.1 | 2.0 | 1.5 | 1.1 | 2.2 |
| 27.66 | 0.0016 | 2.2 | 0.9 | 1.7 | 1.3 | 0.9 | 1.9 |
| 28.07 | 0.0011 | 1.5 | 0.6 | 1.2 | 0.9 | 0.7 | 1.3 |
| 28.15 | 0.0018 | 2.4 | 1.0 | 1.9 | 1.4 | 1.1 | 2.1 |
| 28.58 | 0.0009 | 1.3 | 0.5 | 1.0 | 0.7 | 0.6 | 1.1 |
| 28.64 | 0.0008 | 1.0 | 0.4 | 0.8 | 0.6 | 0.5 | 0.9 |
| 29.32 | 0.0038 | 5.2 | 2.3 | 4.3 | 3.0 | 2.7 | 4.4 |
| 29.64 | 0.0015 | 2.0 | 0.9 | 1.6 | 1.2 | 1.0 | 1.7 |
| 29.84 | 0.0009 | 1.2 | 0.5 | 1.0 | 0.7 | 0.6 | 1.0 |
| 30.20 | 0.0012 | 1.7 | 0.7 | 1.4 | 1.0 | 0.9 | 1.4 |
| 30.28 | 0.0008 | 1.1 | 0.5 | 0.9 | 0.6 | 0.6 | 0.9 |
| 30.61 | 0.0003 | 0.4 | 0.2 | 0.3 | 0.2 | 0.2 | 0.3 |
| 31.00 | 0.0072 | 9.7 | 4.3 | 8.3 | 5.6 | 5.7 | 8.0 |
| 31.58 | 0.0033 | 4.4 | 2.0 | 3.8 | 2.5 | 2.7 | 3.6 |
| 32.02 | 0.0008 | 1.1 | 0.5 | 1.0 | 0.7 | 0.7 | 0.9 |
| 32.40 | 0.0030 | 4.1 | 1.9 | 3.6 | 2.4 | 2.6 | 3.3 |
| 32.81 | 0.0012 | 1.7 | 0.8 | 1.5 | 1.0 | 1.1 | 1.3 |
| 33.46 | 0.0022 | 2.9 | 1.3 | 2.6 | 1.7 | 1.9 | 2.3 |
| 33.57 | 0.0009 | 1.2 | 0.6 | 1.1 | 0.7 | 0.8 | 1.0 |
| 33.81 | 0.0032 | 4.3 | 2.0 | 3.8 | 2.4 | 2.9 | 3.4 |
| 34.39 | 0.0008 | 1.1 | 0.5 | 1.0 | 0.6 | 0.8 | 0.9 |
| 34.59 | 0.0003 | 0.4 | 0.2 | 0.3 | 0.2 | 0.3 | 0.3 |
| 34.78 | 0.0022 | 3.1 | 1.4 | 2.8 | 1.7 | 2.1 | 2.4 |
| 35.45 | 0.0003 | 0.4 | 0.2 | 0.4 | 0.2 | 0.3 | 0.3 |
| 35.85 | 0.0011 | 1.5 | 0.7 | 1.3 | 0.8 | 1.0 | 1.1 |
| 36.10 | 0.0003 | 0.4 | 0.2 | 0.4 | 0.2 | 0.3 | 0.3 |
| 36.36 | 0.0002 | 0.2 | 0.1 | 0.2 | 0.1 | 0.2 | 0.2 |
| 36.68 | 0.0048 | 6.7 | 3.1 | 6.1 | 3.8 | 4.9 | 5.1 |
| 37.01 | 0.0002 | 0.3 | 0.1 | 0.2 | 0.2 | 0.2 | 0.2 |
| 37.28 | 0.0003 | 0.4 | 0.2 | 0.4 | 0.3 | 0.3 | 0.3 |
| 37.48 | 0.0004 | 0.6 | 0.3 | 0.5 | 0.3 | 0.4 | 0.4 |
| 37.70 | 0.0009 | 1.2 | 0.6 | 1.1 | 0.7 | 0.9 | 0.9 |
| 37.95 | 0.0008 | 1.1 | 0.5 | 1.0 | 0.6 | 0.8 | 0.8 |
| 38.25 | 0.0044 | 6.1 | 2.9 | 5.6 | 3.4 | 4.7 | 4.6 |
| 38.53 | 0.0030 | 4.1 | 1.9 | 3.8 | 2.3 | 3.2 | 3.1 |
| 38.66 | 0.0025 | 3.5 | 1.7 | 3.3 | 2.0 | 2.7 | 2.6 |
| 39.04 | 0.0061 | 8.4 | 4.0 | 7.8 | 4.7 | 6.5 | 6.3 |
| 40.15 | 0.0010 | 1.3 | 0.6 | 1.2 | 0.7 | 1.1 | 1.0 |
| 40.50 | 0.0033 | 4.6 | 2.2 | 4.3 | 2.6 | 3.7 | 3.4 |
| 40.96 | 0.0029 | 4.0 | 1.9 | 3.8 | 2.2 | 3.2 | 2.9 |
| 41.38 | 0.0006 | 0.9 | 0.4 | 0.8 | 0.5 | 0.7 | 0.6 |
| 42.02 | 0.0027 | 3.7 | 1.8 | 3.5 | 2.1 | 3.1 | 2.7 |
| 42.73 | 0.0007 | 0.9 | 0.5 | 0.9 | 0.5 | 0.8 | 0.7 |
| 43.92 | 0.0009 | 1.2 | 0.6 | 1.2 | 0.7 | 1.0 | 0.9 |
| 44.40 | 0.0012 | 1.6 | 0.8 | 1.5 | 0.9 | 1.4 | 1.1 |
| 46.20 | 0.0005 | 0.8 | 0.4 | 0.7 | 0.4 | 0.7 | 0.5 |
| 47.41 | 0.0019 | 2.7 | 1.3 | 2.6 | 1.5 | 2.3 | 1.9 |
| 50.45 | 0.0009 | 1.2 | 0.6 | 1.2 | 0.7 | 1.1 | 0.9 |
| 51.47 | 0.0003 | 0.4 | 0.2 | 0.4 | 0.2 | 0.3 | 0.3 |
| 52.51 | 0.0006 | 0.8 | 0.4 | 0.8 | 0.5 | 0.8 | 0.6 |
| 53.76 | 0.0019 | 2.7 | 1.4 | 2.7 | 1.5 | 2.5 | 1.8 |
| 54.04 | 0.0005 | 0.7 | 0.4 | 0.7 | 0.4 | 0.7 | 0.5 |
| 54.87 | 0.0004 | 0.6 | 0.3 | 0.6 | 0.4 | 0.6 | 0.4 |
| 55.61 | 0.0001 | 0.2 | 0.1 | 0.2 | 0.1 | 0.2 | 0.1 |
| 56.61 | 0.0002 | 0.3 | 0.2 | 0.3 | 0.2 | 0.3 | 0.2 |
| 57.11 | 0.0003 | 0.4 | 0.2 | 0.4 | 0.2 | 0.4 | 0.3 |
| 57.78 | 0.0003 | 0.4 | 0.2 | 0.4 | 0.2 | 0.3 | 0.2 |
| 58.84 | 0.0011 | 1.5 | 0.8 | 1.5 | 0.8 | 1.4 | 1.0 |
| 59.89 | 0.0003 | 0.5 | 0.3 | 0.5 | 0.3 | 0.5 | 0.3 |
| 60.01 | 0.0003 | 0.4 | 0.2 | 0.4 | 0.2 | 0.4 | 0.3 |
| 60.50 | 0.0004 | 0.6 | 0.3 | 0.6 | 0.3 | 0.6 | 0.4 |
| 61.29 | 0.0008 | 1.2 | 0.6 | 1.2 | 0.7 | 1.1 | 0.8 |
| 61.88 | 0.0012 | 1.8 | 0.9 | 1.7 | 1.0 | 1.6 | 1.1 |
| 62.92 | 0.0011 | 1.6 | 0.8 | 1.5 | 0.9 | 1.5 | 1.0 |
| 63.39 | 0.0006 | 0.9 | 0.5 | 0.9 | 0.5 | 0.8 | 0.6 |
| 64.12 | 0.0028 | 4.0 | 2.2 | 3.9 | 2.2 | 3.7 | 2.6 |
| 65.44 | 0.0022 | 3.2 | 1.7 | 3.2 | 1.8 | 3.0 | 2.1 |
| 66.42 | 0.0004 | 0.6 | 0.3 | 0.5 | 0.3 | 0.5 | 0.4 |
| 67.19 | 0.0007 | 1.1 | 0.6 | 1.1 | 0.6 | 1.0 | 0.7 |
| 68.82 | 0.0004 | 0.6 | 0.3 | 0.6 | 0.3 | 0.5 | 0.4 |
| 72.03 | 0.0229 | 33.0 | 18.5 | 32.7 | 19.0 | 31.7 | 21.1 |
| 73.67 | 0.0092 | 13.3 | 7.5 | 13.2 | 7.7 | 12.8 | 8.5 |
| 74.67 | 0.0289 | 41.8 | 23.6 | 41.5 | 24.2 | 40.3 | 26.6 |
| 75.70 | 0.0017 | 2.5 | 1.4 | 2.4 | 1.4 | 2.4 | 1.6 |
| 76.62 | 0.0014 | 2.1 | 1.2 | 2.1 | 1.2 | 2.0 | 1.3 |
| 76.86 | 0.0068 | 9.8 | 5.6 | 9.8 | 5.7 | 9.5 | 6.3 |
| 78.12 | 0.0003 | 0.5 | 0.3 | 0.5 | 0.3 | 0.5 | 0.3 |
| 78.71 | 0.0007 | 1.1 | 0.6 | 1.0 | 0.6 | 1.0 | 0.7 |
| 79.09 | 0.0043 | 6.3 | 3.6 | 6.2 | 3.7 | 6.1 | 4.0 |
| 80.12 | 0.0091 | 13.2 | 7.6 | 13.1 | 7.7 | 12.8 | 8.4 |
| 81.06 | 0.0025 | 3.6 | 2.1 | 3.6 | 2.1 | 3.5 | 2.3 |
| 83.46 | 0.0021 | 3.1 | 1.8 | 3.1 | 1.8 | 3.0 | 2.0 |
| 84.09 | 0.0002 | 0.3 | 0.2 | 0.3 | 0.2 | 0.3 | 0.2 |
| 85.03 | 0.0016 | 2.3 | 1.4 | 2.3 | 1.4 | 2.3 | 1.5 |
| 85.86 | 0.0029 | 4.2 | 2.4 | 4.2 | 2.5 | 4.1 | 2.6 |
| 86.80 | 0.0233 | 34.0 | 20.0 | 33.9 | 20.2 | 33.2 | 21.6 |
| 88.31 | 0.0051 | 7.5 | 4.4 | 7.5 | 4.5 | 7.3 | 4.8 |
| 88.91 | 0.0030 | 4.3 | 2.6 | 4.3 | 2.6 | 4.2 | 2.7 |
| 92.29 | 0.0019 | 2.7 | 1.6 | 2.7 | 1.7 | 2.7 | 1.7 |
| 92.72 | 0.0027 | 3.9 | 2.3 | 3.9 | 2.3 | 3.8 | 2.5 |
| Sum | 0.2762 | 383.2 | 195.4 | 340.5 | 230.8 | 271.2 | 293.9 |

Both edges move into the gap, so its shift is minus their sum. A band isn't parabolic over the whole sphere, so the sum is repeated with every mass halved and doubled, and the larger change is its error bar.

| T (K) | Shift of the gap (meV) | With the masses halved | Doubled | Error bar |
| --- | --- | --- | --- | --- |
| 0 | −578.6 | −509.1 | −643.0 | 69.5 |
| 300 | −571.4 | −512.7 | −639.0 | 67.6 |
| 600 | −565.1 | −508.7 | −638.9 | 73.8 |

Fröhlich's coupling constant, the sum of s e²k/2ħω averaged over directions, is 28.56 for holes and 5.81 for electrons with these masses. The carriers' calculation uses its own bands' thermally averaged masses and one effective phonon, so its constants differ.

### Thermal expansion

The gap's change with volume hasn't been calculated, so the shifts are at a fixed lattice.

### Error bars and the sum

The sampling error is the standard error over the patterns. The error from the choice of levels is the difference from the wide groups' mean shifts, of −214.8 meV at 0 K, −395.0 meV at 300 K and −720.9 meV at 600 K. The error from the size is the difference between the two supercells' wide groups at 300 K, |−395.0 − (−675.3)| = 280.3 meV, or that difference's standard error of 65.0 meV if it is more. It includes the smaller supercell's sampling noise and its coarser sum over the electrons' wave vectors, and tests no direction in which the two are equally long. At another temperature it is multiplied by the ratio of the wide groups' shifts, capped at 2. The error from the amplitudes is the shift times |1/√r − 1| at 0 K, and times |1/r − 1| above.

| T (K) | Sampling (meV) | Choice of levels (meV) | Supercell's size, by the wider groups (meV) | Amplitudes (meV) | In quadrature (meV) | DFT's restoring work over the harmonic one |
| --- | --- | --- | --- | --- | --- | --- |
| 0 | 43.6 | 25.1 | 152.5 | 2.8 | 160.5 | 1.02 |
| 300 | 42.4 | 23.4 | 280.3 | 45.5 | 288.1 | 1.12 |
| 600 | 48.8 | 28.8 | 511.6 | 155.2 | 537.6 | 1.26 |

The parts add up as follows, and their bars in quadrature.

| T (K) | In the supercell (meV) | By longer polar waves (meV) | In all (meV) |
| --- | --- | --- | --- |
| 0 | −240 ± 161 | −579 ± 70 | −819 ± 175 |
| 300 | −418 ± 288 | −571 ± 68 | −989 ± 296 |
| 600 | −750 ± 538 | −565 ± 74 | −1315 ± 543 |

Between 300 and 600 K the slope is (−1315 − (−989))/300 = −1.087 meV/K. The patterns' own slopes in the supercell are −1.184, −1.002 and −1.127 meV/K, with a standard error of 0.054. The errors from the levels, the size and the amplitudes change between those temperatures by 0.018, 0.771 and 0.366 meV/K, and all four in quadrature give ±0.855 meV/K.

If one phonon of energy E did it all, the supercell's shift would be A coth(E/2kT). A least-squares fit to the three temperatures gives A = −241.2 meV and E = 34.4 meV, and misses by at most 4.0 meV. Fitted one at a time, the patterns give 39.7, 38.2 and 24.3 meV, a standard error of 4.9. Fitted in the same way, the wider groups of levels give 31.8. The supercell's mean phonon has 36.2 meV.

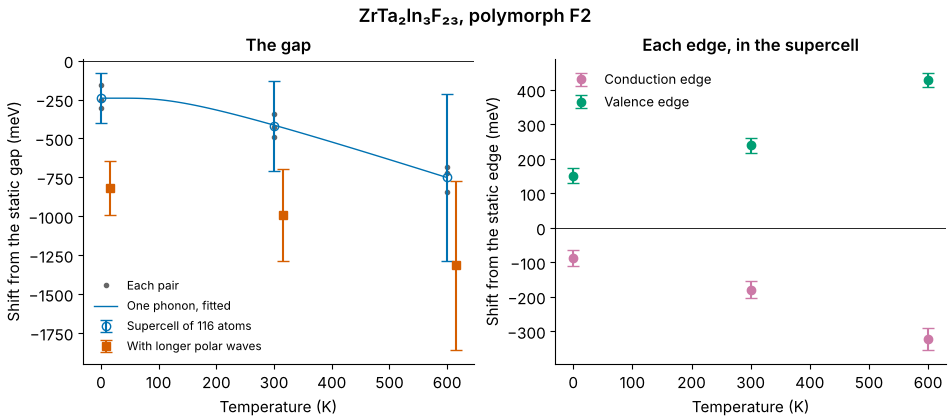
The gap's shift from its value with the atoms at rest, with its error bars (left), and each edge's shift in the main supercell, with its standard error (right). Points of one temperature are set a little apart.

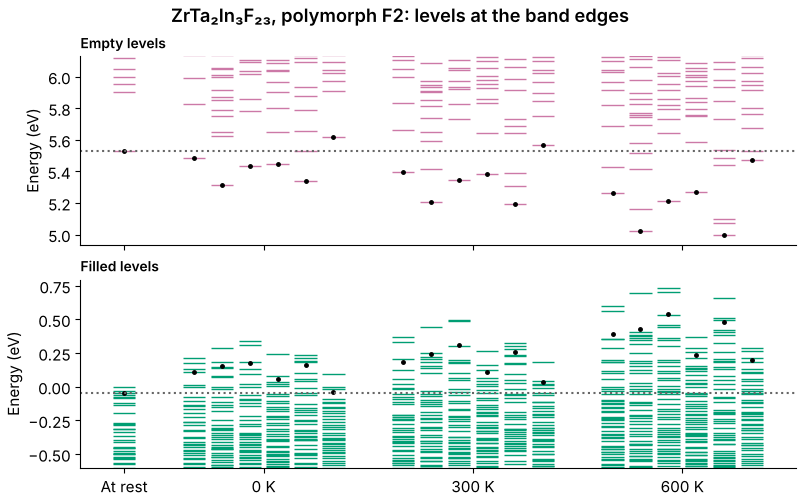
The levels at each band edge's wave vector in the main supercell, at rest and in each displaced arrangement that is used, measured from the highest filled level at rest. Black dots are the means that stand for the edges, and the dotted lines are those at rest.

### Limits

No bar covers the functional's error in the coupling. Self-trapping and spin–orbit coupling are left out. Each edge is followed at one wave vector, and another may pass it.

At 600 K DFT's restoring work is over 1.25 times the harmonic one. The amplitudes' error is then one-sided, towards a smaller shift.

Fröhlich's coupling constant is 28.6 for holes and 5.8 for electrons, from the masses at the very edges and summed over all polar phonons (thermally averaged masses and one effective phonon, as used for mobility, give other values). The longer polar waves are taken only to lowest order, which no bar covers.

The longer polar waves' part is for a free electron and a free hole, and would be smaller for a bound pair. Its bar is from halving and doubling the masses.

Thermal expansion is left out.

### Wall time and hardware

Phonons by finite displacements in PET-MAD, supercells of 116 and 58 atoms: 151 s of wall time on 16 virtual x86-64 CPUs (Intel(R) Xeon(R) Processor @ 2.80GHz), loading included
